# Simulated properties of Ba12Zr2Ti2Si3Ge3Pb2O36, polymorph F1 (part 2 of 4)

The nominal charges in Ba12Zr2Ti2Si3Ge3Pb2O36 are Ba +2, Zr +4, Ti +4, Si +4, Ge +4, Pb +4 and O -2. A structure search gave the polymorphs and their orderings their names. “The learned potential” is the interatomic potential of that search. PET-MAD and PET-OMat are open learned potentials, and are named wherever they're used. Our DFT code, like VASP, is a plane-wave DFT code. These logs supplement a report on the compound, whose other calculations supply the inputs that aren't derived here.

F1-1, one ordering of polymorph F1, as relaxed in r²SCAN+rVV10 with no U, in fractional coordinates:
P1; a 10.023, b 10.153, c 10.263, α 60.7, β 80.9, γ 71.4
Ba 0.873 0.408 0.982
Ba 0.616 0.151 0.998
Ba 0.377 0.559 0.679
Ba 0.112 0.318 0.669
Ba 0.863 0.696 0.337
Ba 0.638 0.467 0.339
Ba 0.387 0.852 0.995
Ba 0.130 0.610 0.984
Ba 0.887 0.013 0.670
Ba 0.635 0.754 0.680
Ba 0.367 0.199 0.337
Ba 0.136 0.971 0.328
Zr 0.001 0.997 0.003
Zr 0.502 0.168 0.664
Ti 0.003 0.334 0.330
Ti 0.497 0.838 0.333
Si 0.501 0.473 0.056
Si 0.766 0.347 0.690
Si 0.006 0.697 0.609
Ge 0.264 0.217 0.983
Ge 0.737 0.801 0.985
Ge 0.239 0.953 0.679
Pb 0.252 0.584 0.333
Pb 0.752 0.085 0.332
O 0.160 0.408 0.887
O 0.386 0.210 0.834
O 0.421 0.421 0.972
O 0.148 0.105 0.998
O 0.116 0.282 0.201
O 0.372 0.084 0.141
O 0.607 0.658 0.460
O 0.860 0.393 0.537
O 0.921 0.568 0.690
O 0.655 0.266 0.670
O 0.675 0.453 0.767
O 0.881 0.204 0.824
O 0.111 0.781 0.163
O 0.378 0.533 0.160
O 0.370 0.745 0.295
O 0.128 0.427 0.371
O 0.127 0.637 0.504
O 0.394 0.388 0.503
O 0.616 0.957 0.837
O 0.843 0.707 0.888
O 0.852 0.896 0.004
O 0.588 0.601 0.975
O 0.629 0.775 0.143
O 0.888 0.515 0.207
O 0.128 0.089 0.524
O 0.383 0.894 0.460
O 0.351 0.069 0.663
O 0.089 0.752 0.689
O 0.118 0.957 0.831
O 0.346 0.763 0.776
O 0.615 0.309 0.172
O 0.885 0.071 0.153
O 0.873 0.207 0.369
O 0.630 0.963 0.298
O 0.618 0.101 0.510
O 0.890 0.861 0.494
Ba has 9 to 11 O at 2.61–3.21 Å (uncounted ones from 3.16); Zr has 6 O at 2.06–2.13 Å; Ti has 4 O at 1.76–2.00 Å; Si has 4 O at 1.60–1.67 Å; Ge has 4 O at 1.73–1.83 Å; Pb has 6 O at 2.13–2.21 Å.
By those neighbours, the Ba polyhedra share corners, edges and faces with one another and form a three-dimensional network; no two Zr share an anion; no two Ti share an anion; no two Si share an anion; no two Ge share an anion; no two Pb share an anion. All the bonds between cations and anions together form a three-dimensional network.

A calculation below may use another cell or other axes, or relax the structure again.

## The vibrations under pressure: polymorph F1 of Ba12Zr2Ti2Si3Ge3Pb2O36

The state of this polymorph that was run is F1-1.

The modes are from r²SCAN+rVV10, in our DFT code.

Pressure shortens bonds and usually raises their frequencies, and a mode that falls instead may point to a coming distortion. The elastic constants and the atoms' shifts under strain, from strained cells, gave the cell and the atoms for a small pressure of each sign. Each of those cells then had its force constants calculated as the relaxed one had, by displacements of 0.015 Å in r²SCAN+rVV10, in our DFT code.

### The squeezed cell

Its vectors, as rows in Å, are:

```
 9.9840  -0.0016   0.0016
 3.2173   9.5770   0.0014
 1.6131   4.7284   8.9017
```

It returned this stress in GPa, positive in tension:

```
-1.1223  -0.0039   0.0005
-0.0039  -1.1238  -0.0005
 0.0005  -0.0005  -1.1276
```

So its pressure is +1.1243 GPa from the relaxed cell's 0.0003, at a volume -1.20% from it. The largest force left on an atom is 11.1 meV/Å. Its displaced cells returned these forces in eV/Å, with the shifts in Å:

```
at rest
O1 0.00149 -0.00666 0.00228
O2 -0.00219 0.00211 0.00239
O3 -0.00086 -0.00027 0.00214
O4 -0.00065 -0.00113 -0.00100
O5 0.00299 -0.00266 -0.00153
O6 -0.00075 -0.00103 -0.00117
O7 0.00073 0.00032 -0.00094
O8 -0.00028 -0.00157 0.00033
O9 -0.00035 -0.00106 -0.00298
O10 -0.00063 0.00003 -0.00005
O11 -0.00041 -0.00218 0.00028
O12 -0.00060 0.00057 -0.00011
O13 -0.00068 0.00091 -0.00042
O14 0.00024 -0.00018 -0.00050
O15 -0.00117 -0.00056 -0.00044
O16 0.00077 0.00053 0.00024
O17 -0.00008 0.00040 0.00101
O18 0.00066 -0.00099 0.00077
O19 0.00053 0.00022 0.00019
O20 -0.00019 0.00359 0.00097
O21 0.00096 0.00080 -0.00003
O22 0.00083 0.00065 0.00246
O23 0.00071 0.00199 -0.00115
O24 -0.00193 0.00070 -0.00013
O25 0.00050 0.00214 0.00060
O26 -0.00464 0.00425 0.00382
O27 0.00091 0.00133 0.00124
O28 0.00108 -0.00020 -0.00227
O29 0.00181 -0.00149 -0.00154
O30 -0.00161 0.00704 -0.00215
O31 -0.00140 0.00146 -0.00173
O32 0.00142 -0.00337 -0.00228
O33 -0.00086 -0.00103 -0.00069
O34 0.00071 0.00120 0.00080
O35 -0.00125 0.00343 0.00195
O36 0.00197 -0.00152 0.00105
Si1 0.00073 -0.00070 -0.00316
Si2 -0.00025 0.00227 -0.00053
Si3 -0.00202 0.00112 0.00374
Ti1 -0.00093 0.00100 0.00280
Ti2 0.00351 -0.00356 -0.00364
Ge1 -0.00223 0.00809 -0.00056
Ge2 0.00020 -0.00562 0.00142
Ge3 0.00329 -0.01046 -0.00169
Zr1 -0.00133 0.00280 -0.00035
Zr2 0.00142 -0.00215 -0.00011
Ba1 0.00032 0.00138 -0.00026
Ba2 -0.00015 0.00010 0.00022
Ba3 -0.00002 0.00038 0.00191
Ba4 -0.00080 0.00092 -0.00045
Ba5 0.00035 0.00032 -0.00043
Ba6 -0.00023 -0.00019 0.00067
Ba7 0.00090 -0.00146 0.00086
Ba8 -0.00014 -0.00071 -0.00213
Ba9 0.00021 -0.00038 -0.00042
Ba10 0.00003 -0.00112 0.00072
Ba11 0.00033 0.00005 0.00023
Ba12 -0.00047 0.00046 -0.00047
Pb1 -0.00010 -0.00028 0.00012
Pb2 -0.00039 -0.00003 0.00016

O1 moved by 0.01500 0.00000 0.00000
O1 -0.11307 0.09240 -0.05406
O2 0.01116 -0.03171 -0.00873
O3 0.01940 0.00701 0.01017
O4 -0.00104 0.02032 -0.00860
O5 -0.00139 -0.00412 -0.00800
O6 -0.00172 -0.00555 0.00381
O7 0.00313 -0.00038 -0.00180
O8 0.00172 -0.00151 0.00069
O9 0.00766 -0.00697 0.00931
O10 0.00304 0.00034 -0.00046
O11 0.00417 -0.00218 0.00124
O12 0.00241 0.00159 0.00078
O13 -0.00085 0.00346 -0.00146
O14 0.00028 0.00205 0.00128
O15 -0.00235 -0.00094 -0.00074
O16 -0.00102 0.00017 0.00205
O17 -0.00346 0.00076 0.00275
O18 -0.00087 -0.00079 -0.00177
O19 0.00325 -0.00359 0.00145
O20 0.00014 -0.00081 0.00120
O21 0.00272 0.00113 -0.00016
O22 0.00634 0.00079 0.00267
O23 0.00183 0.00078 -0.00135
O24 -0.00227 -0.00080 -0.00089
O25 -0.00054 0.00329 0.00018
O26 -0.00458 0.00486 0.00355
O27 -0.00183 0.00066 0.00036
O28 -0.00273 -0.00207 -0.00177
O29 0.00115 0.00093 -0.00057
O30 -0.00171 0.00982 -0.00221
O31 0.00405 0.00059 -0.00005
O32 0.00343 -0.00229 -0.00408
O33 0.00031 -0.00078 -0.00154
O34 0.00258 0.00128 0.00123
O35 0.00063 0.00082 -0.00025
O36 0.00213 -0.00379 0.00277
Si1 -0.00715 -0.00641 -0.00862
Si2 -0.00537 0.00191 -0.00169
Si3 0.00371 0.00704 -0.00284
Ti1 -0.00120 0.00186 0.00457
Ti2 0.00152 -0.00121 -0.00492
Ge1 0.06882 -0.08041 0.05412
Ge2 -0.00275 -0.00253 0.00114
Ge3 0.00668 -0.01248 -0.00152
Zr1 -0.00770 -0.00389 0.00077
Zr2 -0.00322 0.00678 0.00994
Ba1 0.00015 0.00568 -0.00072
Ba2 -0.00624 0.00235 -0.00118
Ba3 0.00042 -0.00290 0.00773
Ba4 0.00478 -0.00205 -0.00443
Ba5 -0.00090 0.00070 -0.00144
Ba6 -0.00195 0.00070 0.00159
Ba7 0.00284 -0.00088 0.00012
Ba8 0.00651 0.00284 0.00023
Ba9 -0.00062 -0.00002 -0.00049
Ba10 -0.00347 0.00021 -0.00003
Ba11 0.00143 -0.00104 -0.00169
Ba12 0.00193 -0.00043 0.00091
Pb1 0.00392 -0.00159 0.00015
Pb2 -0.00424 0.00103 0.00134

O1 moved by -0.01500 0.00000 0.00000
O1 0.11744 -0.10404 0.05776
O2 -0.01559 0.03552 0.01338
O3 -0.02070 -0.00742 -0.00576
O4 0.00000 -0.02246 0.00655
O5 0.00744 -0.00126 0.00475
O6 0.00020 0.00341 -0.00609
O7 -0.00166 0.00102 -0.00011
O8 -0.00226 -0.00163 -0.00005
O9 -0.00848 0.00493 -0.01547
O10 -0.00431 -0.00029 0.00036
O11 -0.00500 -0.00220 -0.00071
O12 -0.00359 -0.00049 -0.00100
O13 -0.00051 -0.00164 0.00059
O14 0.00017 -0.00237 -0.00225
O15 0.00000 -0.00017 -0.00013
O16 0.00256 0.00089 -0.00158
O17 0.00331 0.00003 -0.00071
O18 0.00218 -0.00119 0.00332
O19 -0.00219 0.00403 -0.00106
O20 -0.00050 0.00805 0.00073
O21 -0.00077 0.00048 0.00010
O22 -0.00472 0.00058 0.00225
O23 -0.00040 0.00321 -0.00096
O24 -0.00155 0.00220 0.00066
O25 0.00153 0.00099 0.00101
O26 -0.00471 0.00365 0.00409
O27 0.00364 0.00200 0.00213
O28 0.00495 0.00166 -0.00274
O29 0.00246 -0.00390 -0.00249
O30 -0.00154 0.00428 -0.00208
O31 -0.00687 0.00232 -0.00333
O32 -0.00056 -0.00451 -0.00047
O33 -0.00200 -0.00127 0.00016
O34 -0.00117 0.00112 0.00037
O35 -0.00312 0.00604 0.00416
O36 0.00181 0.00074 -0.00067
Si1 0.00867 0.00498 0.00227
Si2 0.00486 0.00268 0.00066
Si3 -0.00780 -0.00479 0.01032
Ti1 -0.00074 0.00020 0.00105
Ti2 0.00552 -0.00592 -0.00235
Ge1 -0.07451 0.09502 -0.05406
Ge2 0.00313 -0.00874 0.00168
Ge3 -0.00009 -0.00845 -0.00188
Zr1 0.00488 0.00949 -0.00147
Zr2 0.00610 -0.01110 -0.01020
Ba1 -0.00040 -0.00283 0.00052
Ba2 0.00595 -0.00211 0.00161
Ba3 -0.00010 0.00371 -0.00410
Ba4 -0.00648 0.00380 0.00340
Ba5 0.00158 -0.00005 0.00058
Ba6 0.00148 -0.00108 -0.00028
Ba7 -0.00101 -0.00208 0.00160
Ba8 -0.00688 -0.00425 -0.00452
Ba9 0.00103 -0.00074 -0.00035
Ba10 0.00353 -0.00247 0.00150
Ba11 -0.00075 0.00113 0.00214
Ba12 -0.00287 0.00135 -0.00183
Pb1 -0.00408 0.00102 0.00009
Pb2 0.00344 -0.00105 -0.00105

O1 moved by 0.00478 0.01422 0.00000
O1 0.05451 -0.30889 0.10978
O2 -0.02933 0.02604 0.01411
O3 0.01315 -0.00070 0.00642
O4 0.02265 0.04217 -0.02047
O5 -0.00014 -0.00741 0.00300
O6 -0.00406 -0.00207 -0.00522
O7 0.00128 0.00092 -0.00250
O8 0.00130 -0.00225 0.00187
O9 -0.00401 -0.00512 -0.00458
O10 -0.00214 -0.00047 0.00091
O11 0.00094 -0.00413 0.00003
O12 0.00244 0.00039 0.00104
O13 0.00113 0.01039 -0.00119
O14 0.00263 0.00173 0.00264
O15 -0.00094 0.00022 -0.00151
O16 0.00108 0.00086 0.00488
O17 -0.00057 -0.00264 -0.00112
O18 0.00053 -0.00304 0.00409
O19 -0.00210 0.00426 -0.00096
O20 -0.00441 0.00594 0.00094
O21 0.00378 0.00553 -0.00018
O22 0.00266 0.00208 0.00263
O23 0.00014 0.00308 -0.00157
O24 -0.00376 0.00030 0.00218
O25 0.00131 0.00385 0.00091
O26 -0.00431 0.00455 0.00215
O27 0.00260 0.00535 0.00221
O28 -0.00214 0.00851 -0.01393
O29 0.00350 0.00565 -0.00075
O30 0.00105 0.01058 -0.00420
O31 0.00105 -0.00033 0.00093
O32 0.00383 -0.00474 -0.00534
O33 -0.00197 -0.00184 -0.00049
O34 0.00091 0.00177 0.00005
O35 -0.00303 0.00607 0.00481
O36 -0.00023 -0.00062 -0.00135
Si1 -0.00470 -0.00351 -0.00657
Si2 -0.00144 0.00537 -0.00123
Si3 0.00573 0.00377 0.01201
Ti1 -0.00042 0.00068 -0.00094
Ti2 0.00425 -0.00572 -0.00061
Ge1 -0.06040 0.20789 -0.10491
Ge2 0.00228 -0.01014 0.00149
Ge3 0.00092 -0.01672 -0.00036
Zr1 -0.01964 -0.01287 0.00237
Zr2 0.00696 -0.01055 -0.01142
Ba1 0.00211 0.00825 -0.00116
Ba2 0.00172 0.00297 0.00145
Ba3 -0.00266 0.00575 0.00613
Ba4 -0.00276 0.00594 -0.00816
Ba5 0.00063 -0.00011 -0.00089
Ba6 -0.00013 -0.00027 -0.00029
Ba7 0.00134 -0.00823 0.00180
Ba8 0.00765 0.02468 0.00843
Ba9 0.00138 -0.00399 0.00019
Ba10 -0.00030 -0.00185 0.00135
Ba11 0.00002 0.00147 -0.00169
Ba12 -0.00085 0.00106 0.00458
Pb1 -0.00089 -0.00069 -0.00249
Pb2 -0.00015 0.00086 0.00072

O1 moved by -0.00478 -0.01422 0.00000
O1 -0.05829 0.30362 -0.11395
O2 0.02538 -0.02187 -0.00944
O3 -0.01487 0.00002 -0.00216
O4 -0.02446 -0.04548 0.01905
O5 0.00616 0.00195 -0.00633
O6 0.00253 0.00011 0.00276
O7 0.00017 -0.00026 0.00062
O8 -0.00187 -0.00087 -0.00123
O9 0.00334 0.00292 -0.00133
O10 0.00087 0.00055 -0.00102
O11 -0.00176 -0.00022 0.00054
O12 -0.00367 0.00079 -0.00130
O13 -0.00246 -0.00850 0.00045
O14 -0.00208 -0.00213 -0.00363
O15 -0.00136 -0.00131 0.00065
O16 0.00044 0.00016 -0.00440
O17 0.00042 0.00343 0.00319
O18 0.00079 0.00107 -0.00252
O19 0.00315 -0.00380 0.00133
O20 0.00395 0.00124 0.00099
O21 -0.00195 -0.00392 0.00012
O22 -0.00099 -0.00082 0.00229
O23 0.00127 0.00091 -0.00073
O24 -0.00011 0.00104 -0.00238
O25 -0.00030 0.00044 0.00025
O26 -0.00497 0.00395 0.00548
O27 -0.00075 -0.00268 0.00027
O28 0.00428 -0.00877 0.00919
O29 0.00014 -0.00859 -0.00240
O30 -0.00424 0.00348 -0.00013
O31 -0.00384 0.00324 -0.00440
O32 -0.00102 -0.00195 0.00081
O33 0.00026 -0.00022 -0.00091
O34 0.00048 0.00063 0.00155
O35 0.00054 0.00079 -0.00091
O36 0.00415 -0.00244 0.00345
Si1 0.00614 0.00218 0.00029
Si2 0.00096 -0.00085 0.00018
Si3 -0.00972 -0.00145 -0.00451
Ti1 -0.00148 0.00145 0.00657
Ti2 0.00279 -0.00146 -0.00665
Ge1 0.06238 -0.20065 0.11196
Ge2 -0.00182 -0.00111 0.00133
Ge3 0.00561 -0.00420 -0.00296
Zr1 0.01712 0.01842 -0.00306
Zr2 -0.00409 0.00620 0.01115
Ba1 -0.00154 -0.00541 0.00063
Ba2 -0.00197 -0.00281 -0.00102
Ba3 0.00276 -0.00489 -0.00243
Ba4 0.00096 -0.00451 0.00695
Ba5 0.00009 0.00075 -0.00001
Ba6 -0.00034 -0.00010 0.00162
Ba7 0.00039 0.00529 -0.00008
Ba8 -0.00752 -0.02388 -0.01175
Ba9 -0.00094 0.00321 -0.00099
Ba10 0.00036 -0.00038 0.00009
Ba11 0.00065 -0.00134 0.00218
Ba12 -0.00013 -0.00017 -0.00552
Pb1 0.00064 0.00014 0.00263
Pb2 -0.00063 -0.00094 -0.00040

O1 moved by 0.00237 0.00695 0.01308
O1 -0.01962 -0.03809 -0.08149
O2 -0.02266 0.02550 0.00272
O3 0.01040 0.00059 0.00177
O4 0.00269 0.00474 -0.01237
O5 -0.00583 0.00375 0.03031
O6 0.00174 -0.00768 -0.00009
O7 0.00084 -0.00068 0.00084
O8 0.00194 -0.00123 0.00312
O9 0.00829 -0.00766 0.00210
O10 -0.00189 0.00008 0.00044
O11 -0.00038 -0.00278 -0.00123
O12 0.00125 0.00141 -0.00172
O13 0.00026 0.00517 0.00128
O14 0.00177 0.00125 0.00174
O15 -0.00190 -0.00135 0.00053
O16 0.00379 0.00377 0.00641
O17 -0.00040 -0.00157 0.00710
O18 0.00002 -0.00083 0.00471
O19 -0.00167 0.00350 -0.00146
O20 -0.00253 0.00481 -0.00102
O21 0.00092 0.00272 -0.00051
O22 0.00171 0.00208 0.00200
O23 0.00046 0.00240 -0.00142
O24 -0.00521 0.00424 -0.00062
O25 0.00131 0.00297 0.00339
O26 -0.00472 0.00345 0.00494
O27 0.00173 0.00474 0.00206
O28 -0.00016 -0.00561 -0.00455
O29 0.00308 0.00188 -0.00355
O30 -0.00032 0.00698 -0.00455
O31 -0.00023 0.00057 -0.00006
O32 0.00168 -0.00422 -0.00304
O33 -0.00436 -0.00292 0.00098
O34 0.00163 0.00120 0.00137
O35 -0.00255 0.00545 0.00479
O36 0.00237 -0.00379 0.00289
Si1 -0.00248 -0.00303 -0.00554
Si2 -0.00126 0.00308 -0.00043
Si3 -0.00240 0.01037 -0.00066
Ti1 0.00432 -0.00889 -0.00675
Ti2 0.00231 -0.00071 -0.00683
Ge1 0.01566 -0.00934 0.04718
Ge2 0.00233 -0.00853 0.00332
Ge3 0.00161 -0.01263 -0.00076
Zr1 -0.00459 -0.00254 0.00266
Zr2 0.00655 -0.01035 -0.00803
Ba1 -0.00011 0.00407 0.00700
Ba2 0.00008 0.00183 0.00313
Ba3 0.00441 0.00530 0.00468
Ba4 -0.00511 -0.00033 -0.00499
Ba5 -0.00025 -0.00081 -0.00308
Ba6 0.00086 -0.00091 -0.00121
Ba7 0.00027 -0.00384 0.00261
Ba8 0.00611 0.02093 0.01299
Ba9 0.00048 -0.00110 -0.00017
Ba10 -0.00072 -0.00043 0.00159
Ba11 -0.00217 -0.00005 -0.00396
Ba12 0.00065 0.00382 -0.00214
Pb1 -0.00028 -0.00255 -0.00657
Pb2 0.00028 0.00182 -0.00176

O1 moved by -0.00237 -0.00695 -0.01308
O1 0.02332 0.02227 0.08761
O2 0.01836 -0.02118 0.00232
O3 -0.01210 -0.00119 0.00244
O4 -0.00375 -0.00660 0.01033
O5 0.01165 -0.00910 -0.03280
O6 -0.00325 0.00560 -0.00229
O7 0.00060 0.00134 -0.00273
O8 -0.00256 -0.00188 -0.00247
O9 -0.00909 0.00560 -0.00809
O10 0.00060 -0.00002 -0.00053
O11 -0.00044 -0.00157 0.00181
O12 -0.00246 -0.00027 0.00154
O13 -0.00161 -0.00328 -0.00215
O14 -0.00125 -0.00163 -0.00275
O15 -0.00042 0.00024 -0.00141
O16 -0.00222 -0.00270 -0.00598
O17 0.00025 0.00241 -0.00515
O18 0.00134 -0.00116 -0.00314
O19 0.00272 -0.00305 0.00185
O20 0.00211 0.00237 0.00296
O21 0.00100 -0.00109 0.00044
O22 -0.00005 -0.00079 0.00292
O23 0.00096 0.00159 -0.00089
O24 0.00130 -0.00281 0.00031
O25 -0.00031 0.00126 -0.00219
O26 -0.00457 0.00505 0.00269
O27 0.00013 -0.00209 0.00044
O28 0.00234 0.00524 -0.00002
O29 0.00056 -0.00480 0.00049
O30 -0.00288 0.00709 0.00025
O31 -0.00257 0.00235 -0.00343
O32 0.00118 -0.00253 -0.00154
O33 0.00260 0.00083 -0.00237
O34 -0.00022 0.00121 0.00023
O35 0.00005 0.00142 -0.00086
O36 0.00155 0.00075 -0.00080
Si1 0.00393 0.00167 -0.00075
Si2 0.00080 0.00145 -0.00067
Si3 -0.00159 -0.00815 0.00813
Ti1 -0.00610 0.01087 0.01236
Ti2 0.00473 -0.00645 -0.00042
Ge1 -0.02089 0.02665 -0.05001
Ge2 -0.00190 -0.00273 -0.00048
Ge3 0.00493 -0.00826 -0.00263
Zr1 0.00175 0.00800 -0.00339
Zr2 -0.00370 0.00599 0.00769
Ba1 0.00065 -0.00127 -0.00755
Ba2 -0.00034 -0.00165 -0.00269
Ba3 -0.00436 -0.00449 -0.00098
Ba4 0.00325 0.00163 0.00359
Ba5 0.00096 0.00143 0.00222
Ba6 -0.00131 0.00054 0.00255
Ba7 0.00153 0.00086 -0.00089
Ba8 -0.00611 -0.02091 -0.01694
Ba9 -0.00004 0.00033 -0.00067
Ba10 0.00078 -0.00182 -0.00015
Ba11 0.00279 0.00019 0.00442
Ba12 -0.00161 -0.00287 0.00125
Pb1 0.00002 0.00198 0.00685
Pb2 -0.00105 -0.00187 0.00211

O2 moved by 0.01500 0.00000 0.00000
O1 0.01488 -0.03980 -0.00593
O2 -0.16614 0.09589 0.11687
O3 -0.00303 0.00465 0.00398
O4 0.03136 0.00592 -0.01982
O5 0.00444 -0.00547 -0.00609
O6 -0.01215 0.00053 -0.00793
O7 0.00026 0.00138 -0.00191
O8 0.00724 -0.00106 -0.00055
O9 0.00211 -0.00366 -0.00141
O10 0.01871 -0.00041 -0.00930
O11 0.00296 0.00042 -0.00003
O12 0.00643 -0.00040 0.00180
O13 -0.00003 0.00239 -0.00223
O14 -0.00089 0.00187 -0.00071
O15 -0.00218 0.00038 -0.00185
O16 -0.00016 0.00045 0.00199
O17 -0.00098 -0.00027 0.00240
O18 -0.00652 0.00415 -0.00560
O19 0.00777 -0.01932 0.00459
O20 0.00259 -0.00011 0.00202
O21 0.00787 0.00107 0.00076
O22 0.00069 0.00152 0.00263
O23 0.00009 0.00124 0.00064
O24 -0.00038 -0.00048 0.00013
O25 0.00116 0.00247 0.00087
O26 -0.00582 0.00578 0.00351
O27 -0.00549 0.00848 0.00873
O28 0.00134 -0.00190 -0.00077
O29 0.00330 0.00082 0.00009
O30 -0.00230 0.00901 -0.00164
O31 -0.00112 0.00376 -0.00186
O32 0.00820 -0.00554 -0.00380
O33 0.00308 0.00012 -0.00177
O34 -0.00190 -0.00092 0.00288
O35 0.00652 -0.00910 -0.01170
O36 0.00410 -0.00400 0.00227
Si1 0.00090 -0.00397 -0.00352
Si2 -0.01404 -0.00200 -0.00034
Si3 -0.00342 0.00449 0.00041
Ti1 -0.00537 0.00250 0.00440
Ti2 0.00861 -0.00577 -0.00226
Ge1 0.07323 -0.02605 -0.05215
Ge2 -0.00561 -0.00081 -0.00540
Ge3 0.00336 -0.01301 -0.00268
Zr1 -0.02193 -0.00389 0.00077
Zr2 0.03289 -0.01086 -0.01438
Ba1 -0.00584 0.00382 0.00056
Ba2 0.00966 -0.00067 -0.00141
Ba3 0.00588 -0.00383 0.00132
Ba4 -0.00702 0.00110 -0.00941
Ba5 -0.00138 0.00138 -0.00087
Ba6 -0.00124 -0.00114 0.00298
Ba7 0.00736 -0.00759 0.00205
Ba8 0.00119 0.00345 -0.00094
Ba9 -0.00460 0.00200 -0.00024
Ba10 0.00032 0.00005 0.00076
Ba11 0.00352 0.00042 0.00076
Ba12 -0.00085 0.00058 0.00317
Pb1 0.00380 -0.00264 0.00208
Pb2 -0.00543 0.00259 0.00310

O2 moved by -0.01500 0.00000 0.00000
O1 -0.01188 0.02690 0.01054
O2 0.16327 -0.09393 -0.11646
O3 0.00125 -0.00516 0.00030
O4 -0.03328 -0.00823 0.01835
O5 0.00156 0.00013 0.00302
O6 0.01067 -0.00264 0.00532
O7 0.00116 -0.00072 0.00001
O8 -0.00782 -0.00206 0.00115
O9 -0.00280 0.00156 -0.00455
O10 -0.01972 0.00040 0.00897
O11 -0.00379 -0.00474 0.00058
O12 -0.00762 0.00153 -0.00203
O13 -0.00131 -0.00060 0.00141
O14 0.00137 -0.00222 -0.00028
O15 -0.00016 -0.00150 0.00098
O16 0.00174 0.00060 -0.00155
O17 0.00085 0.00107 -0.00038
O18 0.00781 -0.00615 0.00737
O19 -0.00677 0.01962 -0.00421
O20 -0.00298 0.00729 -0.00009
O21 -0.00598 0.00048 -0.00083
O22 0.00095 -0.00022 0.00229
O23 0.00131 0.00274 -0.00294
O24 -0.00348 0.00187 -0.00040
O25 -0.00013 0.00179 0.00033
O26 -0.00348 0.00274 0.00412
O27 0.00746 -0.00572 -0.00620
O28 0.00085 0.00149 -0.00375
O29 0.00035 -0.00384 -0.00321
O30 -0.00091 0.00507 -0.00267
O31 -0.00170 -0.00080 -0.00159
O32 -0.00533 -0.00119 -0.00070
O33 -0.00478 -0.00217 0.00038
O34 0.00325 0.00331 -0.00122
O35 -0.00898 0.01600 0.01565
O36 -0.00016 0.00095 -0.00016
Si1 0.00060 0.00255 -0.00278
Si2 0.01351 0.00648 -0.00071
Si3 -0.00065 -0.00225 0.00706
Ti1 0.00348 -0.00047 0.00123
Ti2 -0.00149 -0.00143 -0.00499
Ge1 -0.07947 0.04489 0.05560
Ge2 0.00605 -0.01041 0.00825
Ge3 0.00310 -0.00791 -0.00068
Zr1 0.01932 0.00959 -0.00149
Zr2 -0.03005 0.00579 0.01316
Ba1 0.00645 -0.00110 -0.00109
Ba2 -0.00900 0.00093 0.00237
Ba3 -0.00587 0.00467 0.00249
Ba4 0.00503 0.00078 0.00839
Ba5 0.00208 -0.00073 0.00000
Ba6 0.00081 0.00076 -0.00164
Ba7 -0.00564 0.00460 -0.00028
Ba8 -0.00147 -0.00483 -0.00332
Ba9 0.00502 -0.00273 -0.00058
Ba10 -0.00024 -0.00232 0.00069
Ba11 -0.00286 -0.00030 -0.00030
Ba12 -0.00015 0.00034 -0.00413
Pb1 -0.00407 0.00213 -0.00189
Pb2 0.00467 -0.00268 -0.00285

O2 moved by 0.00478 0.01422 0.00000
O1 -0.02633 0.01744 0.01242
O2 0.03517 -0.12630 -0.08403
O3 0.00616 0.00906 0.00894
O4 0.00610 -0.00887 -0.00761
O5 0.00167 -0.00104 0.00266
O6 -0.00270 -0.00941 0.00794
O7 0.00189 0.00001 -0.00223
O8 0.00021 -0.00216 0.00021
O9 -0.00189 -0.00064 -0.00493
O10 -0.00339 -0.00732 -0.00306
O11 0.00159 -0.00270 -0.00102
O12 0.00040 -0.00078 -0.00034
O13 -0.00019 0.00166 -0.00135
O14 0.00071 0.00397 0.00106
O15 -0.00175 -0.00192 -0.00235
O16 0.00143 0.00061 0.00098
O17 -0.00086 -0.00035 -0.00094
O18 0.00239 -0.00992 0.00415
O19 -0.01548 0.01629 -0.00478
O20 -0.00290 0.00764 -0.00009
O21 -0.00016 -0.00051 -0.00119
O22 0.00193 0.00418 0.00240
O23 -0.00029 0.00176 -0.00407
O24 -0.00253 0.00131 -0.00005
O25 0.00308 0.00259 0.00266
O26 -0.00346 0.00666 0.00418
O27 0.01597 0.02179 0.01598
O28 -0.00020 0.00246 -0.00365
O29 0.00454 -0.00080 -0.00293
O30 0.00036 0.01384 -0.00214
O31 0.00040 0.00131 0.00174
O32 0.00371 -0.00457 -0.00254
O33 -0.00268 -0.00198 0.00036
O34 0.00254 0.00271 0.00332
O35 -0.00789 0.01611 0.01537
O36 0.00039 0.00044 0.00011
Si1 -0.00475 -0.00605 -0.00753
Si2 -0.00070 0.00505 0.00102
Si3 0.00024 -0.00093 0.00701
Ti1 0.00026 0.00038 0.00036
Ti2 0.00180 -0.00047 -0.00387
Ge1 -0.00650 0.05594 0.01912
Ge2 0.00609 -0.00973 0.00889
Ge3 -0.00727 -0.01937 -0.00038
Zr1 -0.00497 0.00398 0.00141
Zr2 -0.00077 0.03112 0.01693
Ba1 0.00336 0.00032 -0.00139
Ba2 -0.00070 0.00781 0.00034
Ba3 -0.00312 -0.00541 0.00756
Ba4 -0.00160 0.00890 0.00061
Ba5 0.00049 0.00040 0.00009
Ba6 0.00025 0.00036 0.00065
Ba7 -0.00184 -0.00785 0.00919
Ba8 -0.00029 -0.00762 -0.00414
Ba9 0.00221 -0.00099 -0.00078
Ba10 -0.00052 -0.00585 0.00063
Ba11 -0.00081 -0.00147 -0.00513
Ba12 0.00065 0.00026 -0.00058
Pb1 -0.00096 0.00096 0.00018
Pb2 0.00150 -0.00229 -0.00531

O2 moved by -0.00478 -0.01422 0.00000
O1 0.02888 -0.03063 -0.00781
O2 -0.03985 0.13168 0.09024
O3 -0.00779 -0.00944 -0.00453
O4 -0.00731 0.00673 0.00561
O5 0.00433 -0.00432 -0.00574
O6 0.00117 0.00727 -0.01053
O7 -0.00043 0.00063 0.00033
O8 -0.00077 -0.00098 0.00045
O9 0.00119 -0.00150 -0.00103
O10 0.00204 0.00741 0.00300
O11 -0.00239 -0.00169 0.00158
O12 -0.00159 0.00191 0.00011
O13 -0.00118 0.00019 0.00050
O14 -0.00025 -0.00433 -0.00199
O15 -0.00059 0.00080 0.00149
O16 0.00012 0.00046 -0.00050
O17 0.00069 0.00114 0.00296
O18 -0.00107 0.00794 -0.00241
O19 0.01677 -0.01599 0.00521
O20 0.00253 -0.00047 0.00203
O21 0.00211 0.00212 0.00113
O22 -0.00025 -0.00288 0.00253
O23 0.00173 0.00222 0.00178
O24 -0.00132 0.00009 -0.00021
O25 -0.00212 0.00170 -0.00148
O26 -0.00582 0.00185 0.00338
O27 -0.01439 -0.01949 -0.01385
O28 0.00235 -0.00286 -0.00088
O29 -0.00096 -0.00215 -0.00013
O30 -0.00360 0.00025 -0.00214
O31 -0.00319 0.00159 -0.00518
O32 -0.00085 -0.00218 -0.00203
O33 0.00097 -0.00008 -0.00175
O34 -0.00114 -0.00031 -0.00172
O35 0.00540 -0.00929 -0.01146
O36 0.00354 -0.00349 0.00199
Si1 0.00618 0.00466 0.00117
Si2 0.00021 -0.00044 -0.00205
Si3 -0.00427 0.00319 0.00046
Ti1 -0.00213 0.00161 0.00525
Ti2 0.00525 -0.00672 -0.00335
Ge1 0.00172 -0.04034 -0.02005
Ge2 -0.00571 -0.00151 -0.00609
Ge3 0.01397 -0.00153 -0.00303
Zr1 0.00224 0.00155 -0.00211
Zr2 0.00452 -0.03597 -0.01857
Ba1 -0.00276 0.00246 0.00086
Ba2 0.00051 -0.00758 0.00016
Ba3 0.00318 0.00652 -0.00386
Ba4 -0.00007 -0.00708 -0.00158
Ba5 0.00020 0.00025 -0.00095
Ba6 -0.00071 -0.00073 0.00066
Ba7 0.00357 0.00468 -0.00742
Ba8 0.00005 0.00622 -0.00014
Ba9 -0.00179 0.00021 -0.00005
Ba10 0.00055 0.00362 0.00082
Ba11 0.00148 0.00159 0.00563
Ba12 -0.00161 0.00066 -0.00032
Pb1 0.00076 -0.00148 0.00002
Pb2 -0.00230 0.00224 0.00563

O2 moved by 0.00237 0.00695 0.01308
O1 -0.02167 0.01905 0.00152
O2 0.11986 -0.17530 -0.27685
O3 0.00627 0.01020 0.00555
O4 -0.02176 -0.01144 0.00009
O5 -0.00070 0.00341 0.00543
O6 -0.00077 -0.00131 0.05268
O7 0.00245 -0.00325 0.00077
O8 -0.00132 -0.00311 0.00159
O9 -0.00198 -0.00112 -0.00598
O10 -0.02017 -0.00654 -0.00053
O11 -0.00050 -0.00391 -0.00290
O12 -0.00192 0.00041 -0.00480
O13 -0.00079 -0.00061 0.00091
O14 -0.00001 0.00277 0.00468
O15 -0.00396 -0.00609 0.00171
O16 0.00408 0.00215 0.00234
O17 0.00079 -0.00224 0.00004
O18 0.00521 -0.01356 0.03121
O19 -0.01051 0.01314 -0.01500
O20 -0.00253 0.00687 -0.00062
O21 -0.00199 -0.00218 -0.00160
O22 0.00203 0.00238 0.00236
O23 0.00118 -0.00027 -0.00292
O24 -0.00302 0.00136 0.00071
O25 0.00346 0.00341 0.00339
O26 -0.00332 0.00502 0.00947
O27 0.02391 0.02765 0.01244
O28 0.00053 0.00194 -0.00434
O29 0.00456 -0.00285 -0.00629
O30 0.00018 0.01097 -0.00451
O31 0.00091 0.00177 0.00379
O32 0.00220 -0.00337 -0.00003
O33 -0.00542 -0.00230 0.00144
O34 0.00619 0.00447 0.00618
O35 -0.01651 0.03132 0.03201
O36 -0.00043 0.00118 0.00050
Si1 -0.00410 -0.00575 -0.00810
Si2 0.00764 0.00896 0.00427
Si3 -0.00069 -0.00011 0.00834
Ti1 0.00174 -0.00246 -0.00251
Ti2 -0.00324 0.00872 -0.01351
Ge1 -0.05254 0.07255 0.10657
Ge2 0.00558 -0.00791 0.00942
Ge3 -0.01064 -0.01989 0.00092
Zr1 0.00661 0.01031 0.00314
Zr2 -0.01182 0.02629 0.04832
Ba1 0.00464 -0.00114 -0.00069
Ba2 -0.00370 0.00520 0.00930
Ba3 -0.00155 0.00289 0.01057
Ba4 -0.00637 0.00826 0.00575
Ba5 0.00029 0.00121 -0.00150
Ba6 0.00259 0.00177 -0.00333
Ba7 -0.00058 0.00348 0.00830
Ba8 -0.00084 -0.00766 -0.00361
Ba9 0.00379 -0.00257 0.00079
Ba10 -0.00010 -0.00571 0.00141
Ba11 -0.00385 -0.00755 -0.01040
Ba12 0.00384 0.00050 -0.00604
Pb1 -0.00525 0.00721 -0.00961
Pb2 0.00402 -0.00665 -0.01220

O2 moved by -0.00237 -0.00695 -0.01308
O1 0.02452 -0.03242 0.00273
O2 -0.11972 0.17908 0.27820
O3 -0.00799 -0.01066 -0.00130
O4 0.02063 0.00918 -0.00228
O5 0.00668 -0.00876 -0.00856
O6 -0.00077 -0.00091 -0.05385
O7 -0.00099 0.00385 -0.00260
O8 0.00079 -0.00002 -0.00092
O9 0.00130 -0.00102 0.00005
O10 0.01907 0.00679 0.00056
O11 -0.00033 -0.00043 0.00348
O12 0.00077 0.00073 0.00459
O13 -0.00056 0.00245 -0.00179
O14 0.00050 -0.00312 -0.00575
O15 0.00163 0.00499 -0.00262
O16 -0.00258 -0.00109 -0.00186
O17 -0.00095 0.00305 0.00204
O18 -0.00399 0.01191 -0.03021
O19 0.01153 -0.01257 0.01568
O20 0.00214 0.00032 0.00255
O21 0.00393 0.00379 0.00153
O22 -0.00036 -0.00104 0.00255
O23 0.00023 0.00425 0.00059
O24 -0.00084 0.00006 -0.00100
O25 -0.00250 0.00086 -0.00220
O26 -0.00600 0.00345 -0.00178
O27 -0.02264 -0.02554 -0.01007
O28 0.00166 -0.00237 -0.00016
O29 -0.00095 -0.00010 0.00326
O30 -0.00343 0.00304 0.00025
O31 -0.00374 0.00118 -0.00734
O32 0.00068 -0.00340 -0.00457
O33 0.00379 0.00028 -0.00285
O34 -0.00483 -0.00214 -0.00462
O35 0.01427 -0.02499 -0.02868
O36 0.00441 -0.00429 0.00165
Si1 0.00559 0.00435 0.00183
Si2 -0.00819 -0.00444 -0.00535
Si3 -0.00338 0.00239 -0.00093
Ti1 -0.00363 0.00444 0.00814
Ti2 0.01025 -0.01576 0.00616
Ge1 0.04014 -0.05105 -0.09894
Ge2 -0.00518 -0.00334 -0.00656
Ge3 0.01738 -0.00094 -0.00441
Zr1 -0.00945 -0.00479 -0.00382
Zr2 0.01809 -0.03493 -0.05395
Ba1 -0.00407 0.00391 0.00018
Ba2 0.00390 -0.00494 -0.00849
Ba3 0.00159 -0.00198 -0.00682
Ba4 0.00454 -0.00647 -0.00690
Ba5 0.00039 -0.00056 0.00064
Ba6 -0.00310 -0.00218 0.00470
Ba7 0.00237 -0.00659 -0.00649
Ba8 0.00058 0.00629 -0.00063
Ba9 -0.00341 0.00181 -0.00167
Ba10 0.00016 0.00351 -0.00001
Ba11 0.00455 0.00765 0.01092
Ba12 -0.00476 0.00044 0.00512
Pb1 0.00515 -0.00786 0.00995
Pb2 -0.00490 0.00666 0.01264

O3 moved by 0.01500 0.00000 0.00000
O1 0.02132 0.00133 0.00718
O2 -0.00431 0.01014 0.00663
O3 -0.29821 -0.16195 -0.16253
O4 0.00342 0.00290 -0.00194
O5 0.00808 -0.00420 -0.00682
O6 -0.00063 0.00787 -0.00578
O7 -0.00130 0.00176 -0.00147
O8 0.00158 -0.00292 -0.00105
O9 0.00300 -0.00158 -0.00246
O10 -0.00254 -0.00143 -0.00069
O11 0.00647 -0.00786 -0.00963
O12 0.00178 -0.00165 0.00052
O13 -0.00080 -0.00037 -0.00086
O14 -0.01236 0.00201 0.00145
O15 -0.00188 0.00030 0.00020
O16 0.00072 -0.00002 -0.00005
O17 0.00079 0.00052 0.00199
O18 -0.00024 0.00039 0.00171
O19 0.00019 0.00144 -0.00073
O20 0.00504 0.00369 0.00088
O21 0.00373 -0.00102 -0.00008
O22 0.01803 0.02229 0.00648
O23 0.00133 0.00370 -0.00017
O24 0.00120 0.00001 -0.00035
O25 0.00101 0.00194 0.00066
O26 -0.00626 0.00502 0.00447
O27 -0.00032 0.00140 0.00125
O28 0.00313 -0.00145 0.00063
O29 0.00204 -0.00297 -0.00145
O30 -0.00546 0.00476 -0.00156
O31 0.02901 -0.00554 0.04026
O32 0.00432 -0.00649 -0.00335
O33 0.00474 0.00026 0.00033
O34 -0.00215 -0.00128 0.00211
O35 -0.00302 0.00505 0.00609
O36 0.00380 -0.00263 0.00217
Si1 0.23477 0.14415 0.11350
Si2 -0.00181 0.00838 0.00191
Si3 -0.00575 0.00191 0.00130
Ti1 -0.00706 0.00308 0.00626
Ti2 0.00932 -0.00650 -0.00263
Ge1 -0.01425 -0.01270 0.00155
Ge2 -0.00521 -0.00741 0.00192
Ge3 0.00344 -0.00963 -0.00242
Zr1 -0.00665 0.00553 0.00062
Zr2 0.00732 -0.00742 -0.00377
Ba1 -0.00998 0.00308 0.00161
Ba2 0.01124 -0.00085 0.00206
Ba3 0.00793 0.00109 0.00284
Ba4 -0.00317 -0.00038 -0.00241
Ba5 -0.00101 0.00123 -0.00037
Ba6 -0.00140 -0.00360 -0.00275
Ba7 0.00425 -0.00663 0.00101
Ba8 -0.00355 0.00607 -0.00265
Ba9 -0.00146 0.00101 -0.00117
Ba10 -0.00102 -0.00286 0.00605
Ba11 0.00597 -0.00010 0.00484
Ba12 -0.00224 0.00053 -0.00001
Pb1 0.00163 -0.00183 -0.00183
Pb2 -0.00657 0.01043 -0.00946

O3 moved by -0.01500 0.00000 0.00000
O1 -0.01879 -0.01477 -0.00281
O2 -0.00003 -0.00601 -0.00192
O3 0.28566 0.14916 0.15615
O4 -0.00473 -0.00519 -0.00005
O5 -0.00214 -0.00113 0.00382
O6 -0.00081 -0.01002 0.00353
O7 0.00274 -0.00112 -0.00042
O8 -0.00214 -0.00021 0.00170
O9 -0.00371 -0.00054 -0.00353
O10 0.00126 0.00150 0.00060
O11 -0.00727 0.00345 0.01008
O12 -0.00299 0.00279 -0.00074
O13 -0.00053 0.00218 0.00004
O14 0.01278 -0.00288 -0.00290
O15 -0.00048 -0.00147 -0.00107
O16 0.00087 0.00110 0.00052
O17 -0.00091 0.00027 0.00003
O18 0.00156 -0.00234 -0.00020
O19 0.00088 -0.00098 0.00110
O20 -0.00545 0.00350 0.00105
O21 -0.00184 0.00267 0.00002
O22 -0.01610 -0.02052 -0.00147
O23 0.00009 0.00030 -0.00213
O24 -0.00508 0.00139 0.00011
O25 0.00001 0.00232 0.00055
O26 -0.00304 0.00349 0.00319
O27 0.00213 0.00123 0.00123
O28 -0.00094 0.00105 -0.00519
O29 0.00160 0.00000 -0.00165
O30 0.00227 0.00921 -0.00266
O31 -0.03145 0.00834 -0.04282
O32 -0.00148 -0.00028 -0.00122
O33 -0.00643 -0.00231 -0.00171
O34 0.00353 0.00366 -0.00052
O35 0.00050 0.00182 -0.00214
O36 0.00013 -0.00041 -0.00008
Si1 -0.22229 -0.13303 -0.10968
Si2 0.00134 -0.00384 -0.00299
Si3 0.00170 0.00034 0.00620
Ti1 0.00518 -0.00111 -0.00070
Ti2 -0.00226 -0.00062 -0.00468
Ge1 0.00989 0.02911 -0.00269
Ge2 0.00560 -0.00390 0.00091
Ge3 0.00310 -0.01124 -0.00097
Zr1 0.00400 0.00009 -0.00131
Zr2 -0.00447 0.00310 0.00357
Ba1 0.01062 -0.00032 -0.00213
Ba2 -0.01149 0.00078 -0.00159
Ba3 -0.00800 -0.00034 0.00095
Ba4 0.00157 0.00223 0.00153
Ba5 0.00170 -0.00059 -0.00050
Ba6 0.00097 0.00320 0.00407
Ba7 -0.00242 0.00372 0.00069
Ba8 0.00286 -0.00719 -0.00160
Ba9 0.00188 -0.00178 0.00034
Ba10 0.00110 0.00062 -0.00458
Ba11 -0.00538 0.00016 -0.00429
Ba12 0.00128 0.00042 -0.00095
Pb1 -0.00194 0.00136 0.00217
Pb2 0.00578 -0.01041 0.00977

O3 moved by 0.00478 0.01422 0.00000
O1 0.01462 -0.00671 0.00497
O2 0.00174 0.01228 0.01008
O3 -0.24991 -0.27754 -0.16910
O4 0.00362 0.00247 -0.00121
O5 0.00553 -0.00553 -0.00430
O6 0.00662 0.01056 -0.00931
O7 0.00017 0.00139 -0.00066
O8 -0.00036 -0.00140 0.00154
O9 0.00069 -0.00214 -0.00240
O10 -0.00107 0.00075 0.00263
O11 -0.00289 -0.00609 0.00118
O12 -0.00243 0.00101 0.00055
O13 -0.00321 0.00464 -0.00209
O14 -0.00230 0.03656 0.04259
O15 0.00234 0.00544 0.00100
O16 -0.00212 -0.00098 0.00177
O17 0.00022 0.00060 0.00197
O18 0.00187 -0.00227 0.00692
O19 0.00147 0.00394 0.00019
O20 0.00181 0.00514 0.00022
O21 -0.00155 0.00601 -0.00006
O22 0.02625 0.01491 0.00694
O23 0.00232 0.00607 -0.00066
O24 -0.00105 0.00016 0.00092
O25 0.00006 0.00301 -0.00047
O26 -0.00465 0.00364 0.00175
O27 0.00343 0.00538 0.00072
O28 0.00060 -0.00163 -0.00306
O29 0.00020 0.00123 -0.00055
O30 -0.00500 0.01586 -0.01280
O31 0.00154 -0.01222 0.00482
O32 0.00026 -0.00392 -0.00356
O33 -0.00035 -0.00159 -0.00049
O34 0.00000 0.00158 -0.00296
O35 -0.00181 0.00430 0.00332
O36 0.00206 -0.00153 0.00054
Si1 0.21533 0.20749 0.12317
Si2 0.00146 0.00248 -0.00289
Si3 -0.00221 0.00233 0.00309
Ti1 -0.00120 0.00395 0.00393
Ti2 0.00254 -0.00966 -0.00010
Ge1 -0.02368 -0.00468 -0.00085
Ge2 -0.00465 -0.01329 0.00130
Ge3 0.00483 -0.01532 0.00042
Zr1 0.00086 -0.00164 0.00109
Zr2 0.00128 -0.00799 -0.00856
Ba1 -0.00417 0.00572 0.00091
Ba2 0.00136 0.00861 0.00025
Ba3 0.00286 0.00784 0.00236
Ba4 -0.00191 -0.00034 -0.00307
Ba5 0.00082 -0.00064 -0.00048
Ba6 -0.00337 -0.00110 -0.00352
Ba7 0.00026 -0.01180 0.00191
Ba8 0.00628 0.00608 0.00018
Ba9 0.00066 -0.00135 -0.00065
Ba10 -0.00237 -0.00044 0.00682
Ba11 0.00172 0.00617 0.00476
Ba12 -0.00182 0.00000 0.00111
Pb1 0.00683 -0.00985 -0.01145
Pb2 -0.00044 0.00405 -0.00062

O3 moved by -0.00478 -0.01422 0.00000
O1 -0.01183 -0.00652 -0.00049
O2 -0.00620 -0.00824 -0.00546
O3 0.23109 0.26724 0.16049
O4 -0.00496 -0.00474 -0.00079
O5 0.00046 0.00022 0.00124
O6 -0.00825 -0.01285 0.00719
O7 0.00129 -0.00078 -0.00120
O8 -0.00021 -0.00172 -0.00089
O9 -0.00140 0.00003 -0.00357
O10 -0.00017 -0.00066 -0.00275
O11 0.00198 0.00181 -0.00054
O12 0.00124 0.00015 -0.00080
O13 0.00183 -0.00282 0.00123
O14 0.00267 -0.03651 -0.04275
O15 -0.00466 -0.00654 -0.00185
O16 0.00364 0.00201 -0.00130
O17 -0.00036 0.00020 0.00006
O18 -0.00053 0.00030 -0.00532
O19 -0.00039 -0.00353 0.00018
O20 -0.00216 0.00204 0.00171
O21 0.00352 -0.00448 -0.00001
O22 -0.02407 -0.01344 -0.00191
O23 -0.00089 -0.00210 -0.00163
O24 -0.00280 0.00123 -0.00118
O25 0.00094 0.00127 0.00166
O26 -0.00464 0.00487 0.00591
O27 -0.00163 -0.00274 0.00174
O28 0.00159 0.00123 -0.00145
O29 0.00341 -0.00422 -0.00254
O30 0.00173 -0.00173 0.00839
O31 -0.00482 0.01517 -0.00870
O32 0.00259 -0.00279 -0.00097
O33 -0.00141 -0.00048 -0.00092
O34 0.00143 0.00085 0.00460
O35 -0.00067 0.00253 0.00052
O36 0.00187 -0.00152 0.00156
Si1 -0.19677 -0.19868 -0.11735
Si2 -0.00197 0.00199 0.00184
Si3 -0.00185 -0.00009 0.00438
Ti1 -0.00064 -0.00193 0.00167
Ti2 0.00444 0.00258 -0.00728
Ge1 0.01951 0.02093 -0.00025
Ge2 0.00501 0.00207 0.00153
Ge3 0.00174 -0.00557 -0.00383
Zr1 -0.00354 0.00724 -0.00179
Zr2 0.00152 0.00377 0.00846
Ba1 0.00482 -0.00296 -0.00146
Ba2 -0.00124 -0.00930 0.00024
Ba3 -0.00293 -0.00711 0.00147
Ba4 0.00033 0.00217 0.00218
Ba5 -0.00013 0.00129 -0.00039
Ba6 0.00290 0.00076 0.00485
Ba7 0.00156 0.00887 -0.00019
Ba8 -0.00671 -0.00739 -0.00446
Ba9 -0.00024 0.00059 -0.00017
Ba10 0.00244 -0.00179 -0.00536
Ba11 -0.00112 -0.00613 -0.00419
Ba12 0.00090 0.00091 -0.00207
Pb1 -0.00697 0.00927 0.01167
Pb2 -0.00031 -0.00425 0.00103

O3 moved by 0.00237 0.00695 0.01308
O1 0.01485 -0.00505 0.00119
O2 0.00132 0.01271 0.00631
O3 -0.26754 -0.24573 -0.26221
O4 0.00205 0.00163 -0.00242
O5 0.00230 -0.00417 -0.00329
O6 0.00016 0.00070 -0.00633
O7 -0.00058 0.00007 0.00287
O8 -0.00104 -0.00002 0.00306
O9 0.00003 -0.00191 -0.00260
O10 -0.00066 0.00277 0.00224
O11 -0.01086 0.00036 0.00519
O12 -0.00265 0.00279 -0.00139
O13 -0.00347 0.00470 -0.00235
O14 0.00122 0.05558 0.04214
O15 0.00224 0.00530 0.00337
O16 -0.00220 0.00066 0.00254
O17 0.00254 0.00112 0.00396
O18 0.00252 0.00065 0.00884
O19 0.00083 0.00221 0.00008
O20 0.00057 0.00423 0.00007
O21 -0.00043 0.00318 -0.00043
O22 0.00998 0.00484 -0.00483
O23 0.00163 0.00395 -0.00132
O24 -0.00152 0.00128 -0.00038
O25 0.00044 0.00116 0.00216
O26 -0.00622 0.00162 0.00639
O27 0.00093 0.00164 0.00332
O28 0.00349 -0.00250 -0.00233
O29 0.00238 -0.00195 -0.00260
O30 -0.00250 0.00021 -0.00370
O31 0.03719 -0.01047 0.02485
O32 0.00237 -0.00601 -0.00443
O33 0.00220 -0.00083 0.00121
O34 -0.00081 -0.00149 -0.00034
O35 -0.00195 0.00480 0.00674
O36 0.00301 -0.00280 0.00244
Si1 0.21069 0.18451 0.17692
Si2 0.00263 -0.00342 -0.00398
Si3 -0.00452 0.00255 0.00186
Ti1 -0.00089 0.00105 0.00238
Ti2 0.00316 -0.00447 -0.00570
Ge1 -0.01398 -0.00147 0.00776
Ge2 -0.00179 -0.00890 0.00210
Ge3 0.00243 -0.00784 -0.00316
Zr1 -0.00069 0.00069 0.00444
Zr2 0.00212 -0.00939 -0.00899
Ba1 -0.00316 0.00355 0.00387
Ba2 0.00178 0.00458 0.00802
Ba3 0.00225 0.00447 0.01870
Ba4 -0.00202 -0.00080 -0.00299
Ba5 0.00085 -0.00022 -0.00151
Ba6 -0.00407 -0.00409 -0.00420
Ba7 0.00005 -0.00767 0.00467
Ba8 0.00353 0.00380 0.00606
Ba9 -0.00010 -0.00049 -0.00146
Ba10 0.00206 0.00225 0.00198
Ba11 0.00642 0.00701 -0.00886
Ba12 -0.00129 0.00135 -0.00134
Pb1 0.00732 -0.01324 -0.01626
Pb2 -0.00460 0.01094 -0.00831

O3 moved by -0.00237 -0.00695 -0.01308
O1 -0.01205 -0.00823 0.00341
O2 -0.00576 -0.00868 -0.00157
O3 0.24685 0.23102 0.25895
O4 -0.00335 -0.00390 0.00043
O5 0.00371 -0.00115 0.00021
O6 -0.00158 -0.00268 0.00400
O7 0.00208 0.00058 -0.00479
O8 0.00047 -0.00310 -0.00241
O9 -0.00075 -0.00020 -0.00335
O10 -0.00057 -0.00271 -0.00232
O11 0.01013 -0.00469 -0.00458
O12 0.00144 -0.00165 0.00118
O13 0.00206 -0.00284 0.00144
O14 -0.00071 -0.05463 -0.04229
O15 -0.00450 -0.00633 -0.00429
O16 0.00369 0.00036 -0.00208
O17 -0.00277 -0.00032 -0.00195
O18 -0.00118 -0.00271 -0.00725
O19 0.00026 -0.00181 0.00034
O20 -0.00095 0.00295 0.00188
O21 0.00231 -0.00158 0.00035
O22 -0.00853 -0.00377 0.00961
O23 -0.00020 0.00001 -0.00102
O24 -0.00234 0.00013 0.00009
O25 0.00057 0.00310 -0.00096
O26 -0.00305 0.00694 0.00125
O27 0.00085 0.00096 -0.00084
O28 -0.00135 0.00214 -0.00216
O29 0.00123 -0.00105 -0.00049
O30 -0.00069 0.01381 -0.00044
O31 -0.03950 0.01320 -0.02821
O32 0.00047 -0.00074 -0.00014
O33 -0.00390 -0.00123 -0.00260
O34 0.00224 0.00392 0.00192
O35 -0.00054 0.00204 -0.00285
O36 0.00090 -0.00024 -0.00034
Si1 -0.19033 -0.17256 -0.17478
Si2 -0.00315 0.00795 0.00290
Si3 0.00053 -0.00034 0.00559
Ti1 -0.00096 0.00097 0.00325
Ti2 0.00378 -0.00272 -0.00152
Ge1 0.00958 0.01765 -0.00903
Ge2 0.00221 -0.00229 0.00073
Ge3 0.00414 -0.01305 -0.00025
Zr1 -0.00194 0.00492 -0.00510
Zr2 0.00068 0.00523 0.00877
Ba1 0.00384 -0.00083 -0.00441
Ba2 -0.00204 -0.00458 -0.00759
Ba3 -0.00262 -0.00375 -0.01673
Ba4 0.00045 0.00265 0.00207
Ba5 -0.00014 0.00086 0.00066
Ba6 0.00356 0.00374 0.00557
Ba7 0.00172 0.00479 -0.00291
Ba8 -0.00394 -0.00515 -0.01037
Ba9 0.00052 -0.00027 0.00061
Ba10 -0.00200 -0.00451 -0.00061
Ba11 -0.00575 -0.00686 0.00946
Ba12 0.00036 -0.00046 0.00043
Pb1 -0.00739 0.01269 0.01650
Pb2 0.00385 -0.01102 0.00867

O4 moved by 0.01500 0.00000 0.00000
O1 0.00082 0.01831 -0.00723
O2 0.03040 -0.00163 -0.02602
O3 0.00319 0.00289 0.00281
O4 -0.35322 -0.18174 0.01663
O5 -0.00211 0.00318 0.00404
O6 0.04066 0.00605 0.02728
O7 0.00364 -0.00197 0.00005
O8 0.00022 -0.00194 0.00337
O9 -0.00230 -0.00063 -0.00352
O10 0.00828 0.00024 0.00066
O11 0.00334 -0.00525 0.00115
O12 0.01628 -0.00709 0.01869
O13 -0.00746 0.02109 -0.01824
O14 -0.00108 0.00096 0.00110
O15 -0.00459 -0.00383 0.00163
O16 0.00101 0.00335 -0.00051
O17 -0.00124 0.00034 -0.00122
O18 0.00036 -0.00033 -0.00196
O19 0.00737 -0.00333 0.00302
O20 0.00151 0.00582 0.00259
O21 0.03941 0.02138 0.00059
O22 0.00349 -0.00237 0.00264
O23 0.00751 0.00067 -0.00307
O24 -0.00256 0.00272 -0.00143
O25 -0.00117 0.00267 0.00325
O26 -0.00447 0.00332 0.00585
O27 -0.00351 -0.00172 0.00041
O28 -0.00012 0.00284 -0.00357
O29 -0.00431 0.01615 0.01553
O30 -0.00431 0.00953 -0.00218
O31 0.00213 -0.00106 0.00006
O32 0.02638 -0.01881 -0.02823
O33 -0.00321 -0.00394 -0.00134
O34 0.01132 0.00237 0.00173
O35 0.00163 0.00064 -0.00041
O36 0.00108 -0.00058 -0.00113
Si1 -0.00200 -0.00117 -0.00632
Si2 -0.01064 0.00853 -0.01066
Si3 0.00078 -0.00066 0.00671
Ti1 0.00369 -0.00251 -0.00015
Ti2 -0.00455 0.00668 -0.01248
Ge1 0.14319 0.08710 -0.00871
Ge2 -0.01467 -0.01160 -0.00050
Ge3 0.01302 -0.01453 -0.00923
Zr1 0.06144 0.02692 0.00211
Zr2 -0.00900 0.01174 0.01487
Ba1 0.00296 0.00955 -0.00226
Ba2 -0.01587 0.00318 0.00068
Ba3 -0.00281 -0.00301 0.00487
Ba4 0.01079 0.00321 0.00022
Ba5 -0.00256 -0.00114 0.00331
Ba6 -0.00195 0.00054 0.00095
Ba7 0.00760 0.00395 0.00040
Ba8 0.00069 -0.01044 -0.00410
Ba9 -0.00222 -0.00235 -0.00418
Ba10 -0.00159 -0.00034 0.00050
Ba11 -0.00062 -0.00456 -0.00406
Ba12 0.01122 0.00138 -0.00192
Pb1 0.00778 -0.00537 0.00683
Pb2 -0.00903 0.00661 0.01011

O4 moved by -0.01500 0.00000 0.00000
O1 0.00186 -0.03170 0.01177
O2 -0.03424 0.00593 0.03030
O3 -0.00496 -0.00342 0.00145
O4 0.34597 0.17385 -0.01767
O5 0.00808 -0.00867 -0.00722
O6 -0.04137 -0.00794 -0.02894
O7 -0.00219 0.00260 -0.00192
O8 -0.00074 -0.00118 -0.00277
O9 0.00164 -0.00153 -0.00243
O10 -0.00958 -0.00018 -0.00081
O11 -0.00418 0.00095 -0.00060
O12 -0.01772 0.00841 -0.01929
O13 0.00643 -0.01937 0.01759
O14 0.00156 -0.00132 -0.00212
O15 0.00223 0.00274 -0.00252
O16 0.00051 -0.00230 0.00104
O17 0.00109 0.00046 0.00328
O18 0.00092 -0.00162 0.00348
O19 -0.00637 0.00375 -0.00268
O20 -0.00191 0.00127 -0.00068
O21 -0.03832 -0.02018 -0.00065
O22 -0.00184 0.00368 0.00227
O23 -0.00617 0.00329 0.00081
O24 -0.00127 -0.00137 0.00120
O25 0.00216 0.00158 -0.00209
O26 -0.00488 0.00520 0.00182
O27 0.00528 0.00439 0.00208
O28 0.00232 -0.00327 -0.00096
O29 0.00824 -0.01918 -0.01878
O30 0.00109 0.00454 -0.00211
O31 -0.00496 0.00404 -0.00356
O32 -0.02393 0.01248 0.02425
O33 0.00159 0.00192 -0.00006
O34 -0.01000 0.00000 -0.00009
O35 -0.00411 0.00621 0.00429
O36 0.00290 -0.00251 0.00328
Si1 0.00349 -0.00025 0.00004
Si2 0.01019 -0.00408 0.00974
Si3 -0.00487 0.00295 0.00073
Ti1 -0.00568 0.00459 0.00582
Ti2 0.01166 -0.01378 0.00512
Ge1 -0.13483 -0.06047 0.00628
Ge2 0.01522 0.00050 0.00335
Ge3 -0.00645 -0.00639 0.00588
Zr1 -0.07125 -0.02605 -0.00281
Zr2 0.01191 -0.01601 -0.01503
Ba1 -0.00252 -0.00667 0.00173
Ba2 0.01563 -0.00304 -0.00025
Ba3 0.00282 0.00376 -0.00106
Ba4 -0.01245 -0.00140 -0.00128
Ba5 0.00324 0.00183 -0.00424
Ba6 0.00149 -0.00092 0.00039
Ba7 -0.00553 -0.00721 0.00132
Ba8 -0.00096 0.00914 -0.00015
Ba9 0.00262 0.00163 0.00341
Ba10 0.00166 -0.00190 0.00094
Ba11 0.00132 0.00463 0.00452
Ba12 -0.01216 -0.00043 0.00113
Pb1 -0.00796 0.00482 -0.00662
Pb2 0.00825 -0.00676 -0.00990

O4 moved by 0.00478 0.01422 0.00000
O1 0.02182 0.03885 -0.01826
O2 0.01478 -0.00920 -0.01366
O3 0.00427 0.00304 0.00344
O4 -0.28450 -0.24025 0.02239
O5 0.00066 0.00876 0.01067
O6 0.02395 -0.00674 0.01597
O7 0.00238 -0.00108 -0.00127
O8 -0.00064 -0.00163 0.00204
O9 -0.00233 0.00042 -0.00596
O10 0.00286 -0.00072 0.00019
O11 0.00104 -0.00413 0.00019
O12 0.00555 -0.00888 0.01002
O13 0.00186 0.02489 -0.02140
O14 -0.00041 0.00361 0.00014
O15 -0.00527 -0.00359 -0.00297
O16 0.00350 0.00484 -0.00133
O17 0.00011 -0.00055 -0.00306
O18 0.00089 -0.00104 -0.00085
O19 0.00295 -0.00236 0.00370
O20 0.00068 0.00892 0.00194
O21 0.03380 0.01906 0.00062
O22 -0.00027 0.00522 0.00266
O23 0.00305 0.00146 -0.00411
O24 -0.00313 0.00459 -0.00141
O25 0.00022 0.00184 0.00531
O26 -0.00430 0.00344 0.00528
O27 -0.00331 -0.00140 0.00347
O28 0.00090 0.00484 -0.00435
O29 0.00635 0.02276 0.02128
O30 -0.00316 0.01202 -0.00056
O31 -0.00021 0.00107 -0.00060
O32 0.00932 -0.01846 -0.01487
O33 -0.00366 -0.00300 0.00034
O34 0.00575 0.00101 0.00171
O35 -0.00002 0.00219 0.00161
O36 0.00118 -0.00052 -0.00047
Si1 -0.00160 -0.00486 -0.00538
Si2 -0.00490 0.00616 -0.00535
Si3 -0.00043 -0.00134 0.00906
Ti1 0.00381 -0.00579 -0.00360
Ti2 0.00111 0.00583 -0.00822
Ge1 0.11713 0.11902 -0.01208
Ge2 -0.00898 -0.01321 -0.00042
Ge3 0.01151 -0.01669 -0.01419
Zr1 0.04114 0.04500 0.00112
Zr2 -0.00239 0.00821 0.00626
Ba1 0.01045 -0.00332 -0.00033
Ba2 -0.00916 0.00374 0.00081
Ba3 -0.00477 -0.00247 0.00625
Ba4 0.00575 0.00916 0.00314
Ba5 -0.00215 -0.00071 0.00361
Ba6 -0.00004 -0.00102 0.00144
Ba7 0.00703 0.00340 0.00142
Ba8 -0.00254 -0.01615 -0.00515
Ba9 -0.00255 -0.00181 -0.00459
Ba10 0.00032 -0.00224 0.00007
Ba11 -0.00147 -0.00292 -0.00387
Ba12 0.00509 0.00680 -0.00271
Pb1 0.00463 -0.00708 0.01052
Pb2 -0.00368 0.00307 0.00441

O4 moved by -0.00478 -0.01422 0.00000
O1 -0.01843 -0.05111 0.02214
O2 -0.01921 0.01332 0.01844
O3 -0.00599 -0.00361 0.00084
O4 0.27524 0.23345 -0.02273
O5 0.00535 -0.01401 -0.01363
O6 -0.02534 0.00447 -0.01820
O7 -0.00093 0.00173 -0.00062
O8 0.00009 -0.00150 -0.00137
O9 0.00161 -0.00257 -0.00001
O10 -0.00413 0.00079 -0.00027
O11 -0.00186 -0.00024 0.00037
O12 -0.00662 0.01015 -0.01026
O13 -0.00326 -0.02346 0.02097
O14 0.00093 -0.00399 -0.00115
O15 0.00297 0.00252 0.00209
O16 -0.00197 -0.00380 0.00188
O17 -0.00028 0.00135 0.00510
O18 0.00042 -0.00094 0.00242
O19 -0.00193 0.00282 -0.00336
O20 -0.00110 -0.00178 -0.00003
O21 -0.03241 -0.01781 -0.00068
O22 0.00192 -0.00391 0.00226
O23 -0.00168 0.00254 0.00183
O24 -0.00074 -0.00320 0.00116
O25 0.00079 0.00242 -0.00417
O26 -0.00501 0.00508 0.00235
O27 0.00516 0.00411 -0.00099
O28 0.00126 -0.00524 -0.00022
O29 -0.00279 -0.02616 -0.02489
O30 -0.00003 0.00203 -0.00375
O31 -0.00260 0.00184 -0.00286
O32 -0.00628 0.01187 0.01029
O33 0.00193 0.00092 -0.00173
O34 -0.00434 0.00141 -0.00012
O35 -0.00248 0.00468 0.00230
O36 0.00275 -0.00252 0.00256
Si1 0.00305 0.00349 -0.00093
Si2 0.00440 -0.00158 0.00427
Si3 -0.00358 0.00358 -0.00155
Ti1 -0.00567 0.00779 0.00918
Ti2 0.00594 -0.01302 0.00095
Ge1 -0.10842 -0.09579 0.00982
Ge2 0.00950 0.00200 0.00327
Ge3 -0.00506 -0.00421 0.01094
Zr1 -0.04943 -0.04167 -0.00163
Zr2 0.00528 -0.01260 -0.00655
Ba1 -0.00982 0.00622 -0.00020
Ba2 0.00890 -0.00357 -0.00038
Ba3 0.00471 0.00326 -0.00241
Ba4 -0.00735 -0.00729 -0.00418
Ba5 0.00287 0.00135 -0.00453
Ba6 -0.00042 0.00065 -0.00012
Ba7 -0.00502 -0.00675 0.00030
Ba8 0.00226 0.01477 0.00087
Ba9 0.00301 0.00104 0.00381
Ba10 -0.00025 -0.00001 0.00138
Ba11 0.00212 0.00305 0.00434
Ba12 -0.00603 -0.00583 0.00186
Pb1 -0.00491 0.00657 -0.01038
Pb2 0.00290 -0.00309 -0.00407

O4 moved by 0.00237 0.00695 0.01308
O1 0.00466 -0.00070 -0.00930
O2 -0.01047 -0.00386 -0.00100
O3 0.00082 0.00144 0.00145
O4 -0.12335 -0.10141 -0.05653
O5 0.00233 0.01046 0.00653
O6 0.03079 0.00112 0.00920
O7 0.00240 -0.00187 0.00043
O8 0.00106 -0.00180 0.00346
O9 -0.00090 -0.00306 -0.00342
O10 0.00094 -0.00023 0.00119
O11 0.00082 -0.00432 0.00028
O12 0.00988 -0.00385 0.00612
O13 -0.00457 0.00352 -0.00927
O14 0.00005 0.00129 -0.00073
O15 -0.00210 -0.00499 -0.00071
O16 0.00272 0.00398 0.00463
O17 -0.00114 -0.00254 0.00189
O18 0.00043 -0.00191 0.00260
O19 0.00101 0.00025 0.00084
O20 0.00037 0.00622 0.00102
O21 0.01623 0.00921 -0.00026
O22 0.00038 0.00286 0.00219
O23 0.00191 0.00096 -0.00349
O24 -0.00287 0.00339 -0.00133
O25 0.00160 0.00462 0.00674
O26 -0.00258 0.00381 0.00644
O27 -0.00192 0.00233 0.00413
O28 0.00101 0.00178 -0.00090
O29 0.01015 0.02157 0.01305
O30 -0.00316 0.01058 -0.00105
O31 -0.00135 0.00228 -0.00198
O32 -0.00588 -0.00929 -0.00591
O33 -0.00298 -0.00055 0.00094
O34 0.00369 0.00087 0.00213
O35 -0.00162 0.00467 0.00412
O36 0.00096 -0.00192 0.00268
Si1 -0.00007 -0.00298 -0.00291
Si2 -0.00439 0.00696 -0.00530
Si3 -0.00063 0.00260 0.00318
Ti1 0.00165 -0.00719 -0.00348
Ti2 -0.00055 0.00475 -0.00877
Ge1 0.04533 0.05180 0.02612
Ge2 -0.00403 -0.00934 0.00255
Ge3 0.00817 -0.01754 -0.01340
Zr1 0.01948 0.02286 0.02063
Zr2 0.00369 -0.00238 -0.00347
Ba1 0.00426 -0.00059 0.00365
Ba2 -0.00480 0.00194 0.00466
Ba3 -0.00113 0.00075 0.00198
Ba4 0.00145 0.00541 -0.00367
Ba5 -0.00036 0.00126 0.00012
Ba6 -0.00009 -0.00029 0.00021
Ba7 0.00407 0.00121 0.00688
Ba8 -0.00135 -0.00693 -0.00150
Ba9 -0.00203 -0.00246 -0.00425
Ba10 0.00010 -0.00164 -0.00047
Ba11 -0.00155 -0.00402 -0.00381
Ba12 0.00115 0.00178 -0.00495
Pb1 0.00226 0.00070 0.00105
Pb2 0.00006 -0.00155 -0.00118

O4 moved by -0.00237 -0.00695 -0.01308
O1 -0.00178 -0.01286 0.01384
O2 0.00605 0.00814 0.00590
O3 -0.00257 -0.00199 0.00282
O4 0.12176 0.09940 0.05504
O5 0.00368 -0.01555 -0.00947
O6 -0.03178 -0.00325 -0.01148
O7 -0.00094 0.00251 -0.00231
O8 -0.00165 -0.00132 -0.00280
O9 0.00020 0.00095 -0.00253
O10 -0.00222 0.00030 -0.00128
O11 -0.00165 -0.00003 0.00030
O12 -0.01114 0.00500 -0.00632
O13 0.00328 -0.00153 0.00832
O14 0.00044 -0.00165 -0.00029
O15 -0.00024 0.00384 -0.00018
O16 -0.00114 -0.00290 -0.00420
O17 0.00099 0.00333 0.00014
O18 0.00091 -0.00008 -0.00104
O19 0.00005 0.00019 -0.00045
O20 -0.00076 0.00096 0.00091
O21 -0.01429 -0.00760 0.00017
O22 0.00127 -0.00154 0.00274
O23 -0.00048 0.00302 0.00118
O24 -0.00101 -0.00196 0.00104
O25 -0.00058 -0.00033 -0.00553
O26 -0.00666 0.00468 0.00121
O27 0.00379 0.00033 -0.00164
O28 0.00115 -0.00221 -0.00358
O29 -0.00677 -0.02499 -0.01632
O30 -0.00005 0.00348 -0.00323
O31 -0.00145 0.00064 -0.00149
O32 0.00883 0.00245 0.00120
O33 0.00120 -0.00152 -0.00234
O34 -0.00224 0.00156 -0.00054
O35 -0.00087 0.00220 -0.00020
O36 0.00293 -0.00113 -0.00059
Si1 0.00153 0.00159 -0.00340
Si2 0.00391 -0.00241 0.00422
Si3 -0.00340 -0.00034 0.00425
Ti1 -0.00345 0.00910 0.00905
Ti2 0.00753 -0.01185 0.00150
Ge1 -0.04877 -0.03528 -0.02821
Ge2 0.00442 -0.00193 0.00028
Ge3 -0.00167 -0.00333 0.01003
Zr1 -0.02319 -0.01756 -0.02084
Zr2 -0.00087 -0.00197 0.00317
Ba1 -0.00365 0.00340 -0.00416
Ba2 0.00450 -0.00175 -0.00422
Ba3 0.00110 0.00004 0.00181
Ba4 -0.00310 -0.00352 0.00228
Ba5 0.00105 -0.00064 -0.00096
Ba6 -0.00036 -0.00008 0.00112
Ba7 -0.00221 -0.00423 -0.00514
Ba8 0.00108 0.00555 -0.00276
Ba9 0.00249 0.00169 0.00341
Ba10 -0.00004 -0.00061 0.00190
Ba11 0.00216 0.00411 0.00428
Ba12 -0.00207 -0.00076 0.00461
Pb1 -0.00246 -0.00126 -0.00073
Pb2 -0.00083 0.00153 0.00157

O5 moved by 0.01500 0.00000 0.00000
O1 -0.00297 -0.00847 -0.00591
O2 -0.00076 0.00024 -0.00110
O3 0.00427 0.00069 -0.00014
O4 -0.00575 -0.00188 -0.00045
O5 -0.12634 0.07919 0.07644
O6 0.00789 -0.01795 -0.00554
O7 0.00303 -0.00305 0.00015
O8 0.00218 -0.00529 -0.00670
O9 -0.00232 -0.00080 -0.00243
O10 0.00206 0.00062 -0.00112
O11 0.00198 -0.00252 0.00016
O12 -0.00081 0.00147 -0.00129
O13 -0.00182 0.00201 -0.00003
O14 0.00238 0.00258 -0.00038
O15 -0.00206 -0.00135 0.00003
O16 -0.01470 0.00735 0.00893
O17 -0.00108 0.00132 0.00064
O18 0.00152 0.00028 0.00066
O19 0.00202 -0.00095 0.00101
O20 -0.00059 0.00182 0.00357
O21 0.00032 -0.00026 0.00045
O22 0.00404 0.00058 0.00246
O23 0.00326 -0.00144 -0.00071
O24 0.01161 -0.02731 0.00551
O25 -0.00521 0.00362 0.00281
O26 -0.00506 -0.00030 0.00478
O27 0.00116 0.00167 0.00338
O28 -0.00064 0.00028 -0.00421
O29 0.00069 0.00027 -0.00072
O30 -0.00141 0.00735 -0.00247
O31 0.00470 0.00060 -0.00098
O32 0.00210 0.00043 0.00019
O33 0.02934 0.00355 -0.01991
O34 0.00411 -0.00049 0.00107
O35 0.00707 0.00248 0.00243
O36 0.00131 -0.00012 -0.00048
Si1 -0.00612 -0.00255 -0.00346
Si2 -0.00329 0.00223 0.00292
Si3 0.00139 0.00016 0.00534
Ti1 0.08263 -0.05703 -0.06685
Ti2 -0.00089 0.00455 -0.00642
Ge1 0.00238 0.02155 0.01658
Ge2 -0.00284 -0.00103 -0.00211
Ge3 0.00498 -0.01038 -0.00268
Zr1 0.00276 -0.00012 -0.00230
Zr2 -0.00339 -0.00175 0.00017
Ba1 -0.00025 -0.00028 -0.00822
Ba2 -0.00472 0.00158 0.00191
Ba3 -0.00091 0.00060 0.00357
Ba4 0.00218 0.00045 0.00052
Ba5 0.00109 0.00462 0.00077
Ba6 -0.00743 0.00302 0.00205
Ba7 0.00042 -0.00029 0.00096
Ba8 0.00499 -0.00640 0.00106
Ba9 0.00099 -0.00171 0.00314
Ba10 -0.00186 -0.00011 -0.00030
Ba11 0.00551 0.00128 -0.00129
Ba12 0.00969 0.00361 -0.00434
Pb1 0.00172 -0.00244 -0.00099
Pb2 -0.01454 -0.00575 -0.00013

O5 moved by -0.01500 0.00000 0.00000
O1 0.00586 -0.00480 0.01057
O2 -0.00364 0.00401 0.00588
O3 -0.00595 -0.00123 0.00435
O4 0.00444 -0.00036 -0.00155
O5 0.13142 -0.08690 -0.08264
O6 -0.00933 0.01563 0.00317
O7 -0.00156 0.00366 -0.00202
O8 -0.00271 0.00212 0.00727
O9 0.00164 -0.00133 -0.00355
O10 -0.00330 -0.00055 0.00101
O11 -0.00280 -0.00186 0.00037
O12 -0.00038 -0.00034 0.00106
O13 0.00046 -0.00018 -0.00081
O14 -0.00189 -0.00288 -0.00063
O15 -0.00030 0.00024 -0.00090
O16 0.01609 -0.00633 -0.00852
O17 0.00093 -0.00052 0.00138
O18 -0.00020 -0.00221 0.00090
O19 -0.00094 0.00138 -0.00061
O20 0.00022 0.00536 -0.00162
O21 0.00160 0.00185 -0.00051
O22 -0.00237 0.00074 0.00246
O23 -0.00181 0.00540 -0.00160
O24 -0.01537 0.02881 -0.00565
O25 0.00613 0.00071 -0.00183
O26 -0.00428 0.00874 0.00288
O27 0.00061 0.00099 -0.00085
O28 0.00282 -0.00068 -0.00033
O29 0.00293 -0.00324 -0.00239
O30 -0.00183 0.00673 -0.00183
O31 -0.00745 0.00232 -0.00250
O32 0.00077 -0.00720 -0.00476
O33 -0.03141 -0.00553 0.01892
O34 -0.00268 0.00286 0.00053
O35 -0.00946 0.00438 0.00155
O36 0.00265 -0.00294 0.00258
Si1 0.00754 0.00111 -0.00283
Si2 0.00273 0.00232 -0.00393
Si3 -0.00546 0.00209 0.00213
Ti1 -0.08438 0.06156 0.07498
Ti2 0.00792 -0.01160 -0.00089
Ge1 -0.00667 -0.00539 -0.01766
Ge2 0.00321 -0.01017 0.00491
Ge3 0.00170 -0.01055 -0.00068
Zr1 -0.00546 0.00575 0.00162
Zr2 0.00622 -0.00260 -0.00046
Ba1 0.00060 0.00306 0.00751
Ba2 0.00439 -0.00135 -0.00145
Ba3 0.00090 0.00017 0.00027
Ba4 -0.00377 0.00137 -0.00142
Ba5 -0.00041 -0.00392 -0.00163
Ba6 0.00691 -0.00342 -0.00071
Ba7 0.00140 -0.00264 0.00076
Ba8 -0.00514 0.00503 -0.00539
Ba9 -0.00060 0.00095 -0.00398
Ba10 0.00191 -0.00213 0.00174
Ba11 -0.00375 -0.00122 0.00224
Ba12 -0.01055 -0.00286 0.00344
Pb1 -0.00183 0.00185 0.00120
Pb2 0.01366 0.00576 0.00047

O5 moved by 0.00478 0.01422 0.00000
O1 -0.00129 -0.01142 0.00920
O2 -0.00438 0.00405 0.00703
O3 -0.00070 -0.00236 0.00132
O4 0.00333 0.00804 0.00715
O5 0.04216 -0.16840 -0.08467
O6 -0.01448 0.00895 0.00205
O7 -0.00163 0.00341 -0.00189
O8 -0.00410 0.00210 0.00850
O9 0.00045 -0.00062 -0.00191
O10 -0.00173 -0.00022 0.00139
O11 -0.00060 -0.00132 0.00183
O12 0.00009 0.00040 0.00271
O13 0.00050 0.00717 -0.00223
O14 0.00285 -0.00052 -0.00198
O15 -0.00271 0.00402 -0.00029
O16 0.01874 0.02704 0.02019
O17 0.00168 0.00722 0.00019
O18 0.00255 -0.00143 0.00362
O19 -0.00008 0.00088 0.00012
O20 -0.00179 0.00325 -0.00194
O21 0.00269 0.00365 -0.00073
O22 0.00130 0.00016 0.00151
O23 -0.00189 0.00531 -0.00150
O24 -0.02395 0.02696 -0.00599
O25 0.00006 -0.00341 -0.00362
O26 -0.00893 0.00483 0.00237
O27 0.00020 0.00094 0.00177
O28 0.00125 -0.00086 -0.00537
O29 0.00284 0.00095 -0.00189
O30 -0.00095 0.00724 -0.00331
O31 -0.00090 0.00026 -0.00222
O32 0.00584 -0.00270 -0.00228
O33 -0.00395 -0.01955 -0.00835
O34 -0.00051 0.00148 0.00017
O35 -0.00137 0.00330 0.00283
O36 0.00451 -0.00140 -0.00009
Si1 -0.00081 0.00107 -0.00180
Si2 0.00232 0.00187 -0.00575
Si3 -0.00320 0.00077 0.00505
Ti1 -0.03222 0.10928 0.08223
Ti2 0.00907 -0.01010 -0.00104
Ge1 0.01104 0.00110 -0.02351
Ge2 0.00276 -0.01018 0.00548
Ge3 0.00443 -0.01073 -0.00014
Zr1 -0.00962 -0.00559 -0.00211
Zr2 0.00255 -0.00241 -0.00389
Ba1 -0.00301 0.00880 -0.00270
Ba2 0.00176 0.00008 -0.00111
Ba3 0.00094 0.00010 0.00247
Ba4 -0.00229 -0.00008 -0.00692
Ba5 0.00051 -0.00775 -0.00208
Ba6 0.00449 -0.00108 -0.00075
Ba7 0.00153 -0.00473 0.00035
Ba8 -0.00239 0.00354 0.00546
Ba9 -0.00059 0.00065 0.00031
Ba10 0.00033 -0.00084 0.00126
Ba11 0.00546 0.00956 0.00380
Ba12 0.00339 0.00815 -0.00103
Pb1 -0.00992 -0.01268 0.00065
Pb2 -0.00165 0.00380 0.00212

O5 moved by -0.00478 -0.01422 0.00000
O1 0.00424 -0.00180 -0.00452
O2 0.00002 0.00019 -0.00227
O3 -0.00104 0.00181 0.00297
O4 -0.00466 -0.01047 -0.00934
O5 -0.03319 0.16264 0.07770
O6 0.01318 -0.01104 -0.00439
O7 0.00310 -0.00279 0.00002
O8 0.00358 -0.00524 -0.00793
O9 -0.00116 -0.00151 -0.00402
O10 0.00048 0.00028 -0.00151
O11 -0.00022 -0.00304 -0.00126
O12 -0.00131 0.00075 -0.00297
O13 -0.00188 -0.00538 0.00136
O14 -0.00236 0.00012 0.00097
O15 0.00043 -0.00520 -0.00059
O16 -0.01710 -0.02564 -0.01933
O17 -0.00188 -0.00651 0.00191
O18 -0.00121 -0.00057 -0.00206
O19 0.00116 -0.00045 0.00026
O20 0.00140 0.00392 0.00390
O21 -0.00081 -0.00208 0.00065
O22 0.00036 0.00113 0.00342
O23 0.00333 -0.00135 -0.00081
O24 0.01989 -0.02555 0.00585
O25 0.00092 0.00781 0.00461
O26 -0.00029 0.00370 0.00529
O27 0.00161 0.00171 0.00069
O28 0.00091 0.00047 0.00088
O29 0.00078 -0.00394 -0.00127
O30 -0.00227 0.00684 -0.00099
O31 -0.00191 0.00267 -0.00122
O32 -0.00308 -0.00403 -0.00229
O33 0.00234 0.01756 0.00686
O34 0.00193 0.00094 0.00144
O35 -0.00112 0.00356 0.00104
O36 -0.00064 -0.00163 0.00221
Si1 0.00227 -0.00244 -0.00452
Si2 -0.00283 0.00267 0.00474
Si3 -0.00078 0.00148 0.00234
Ti1 0.02752 -0.10594 -0.07335
Ti2 -0.00212 0.00299 -0.00625
Ge1 -0.01567 0.01492 0.02254
Ge2 -0.00236 -0.00101 -0.00266
Ge3 0.00217 -0.01022 -0.00318
Zr1 0.00707 0.01126 0.00149
Zr2 0.00028 -0.00185 0.00369
Ba1 0.00355 -0.00613 0.00208
Ba2 -0.00206 0.00011 0.00155
Ba3 -0.00100 0.00069 0.00132
Ba4 0.00070 0.00192 0.00601
Ba5 0.00022 0.00844 0.00122
Ba6 -0.00499 0.00074 0.00209
Ba7 0.00025 0.00183 0.00140
Ba8 0.00224 -0.00460 -0.01001
Ba9 0.00102 -0.00144 -0.00113
Ba10 -0.00027 -0.00141 0.00017
Ba11 -0.00463 -0.00960 -0.00326
Ba12 -0.00469 -0.00852 0.00070
Pb1 0.00970 0.01224 -0.00038
Pb2 0.00089 -0.00397 -0.00183

O5 moved by 0.00237 0.00695 0.01308
O1 -0.00537 -0.00280 0.03451
O2 -0.00720 0.00823 0.00959
O3 -0.00542 -0.00228 0.00137
O4 0.00617 0.01279 0.00504
O5 0.09452 -0.18656 -0.22780
O6 -0.01476 0.01258 -0.00274
O7 -0.00156 0.00324 -0.00113
O8 -0.00487 0.00400 0.01085
O9 0.00097 -0.00164 0.00111
O10 -0.00201 0.00058 0.00231
O11 -0.00029 -0.00028 0.00367
O12 0.00049 0.00115 0.00337
O13 -0.00017 0.00514 -0.00444
O14 0.00163 -0.00165 -0.00427
O15 -0.00163 0.00202 -0.00103
O16 0.02594 0.02988 0.01380
O17 0.00068 0.00511 0.00377
O18 0.00284 -0.00126 0.00450
O19 -0.00007 0.00063 0.00094
O20 -0.00028 0.00120 -0.00207
O21 0.00297 0.00309 -0.00098
O22 0.00146 -0.00081 0.00118
O23 -0.00198 0.00555 -0.00230
O24 -0.01845 0.02286 -0.03446
O25 0.00396 -0.00693 0.01808
O26 -0.00595 0.00299 0.00243
O27 0.00229 0.00183 0.00334
O28 0.00178 -0.00255 -0.00017
O29 0.00209 -0.00022 0.00354
O30 -0.00169 0.00574 -0.00074
O31 -0.00215 0.00153 -0.00527
O32 0.00500 -0.00368 -0.00568
O33 -0.02334 -0.01897 -0.00157
O34 -0.00070 0.00143 -0.00049
O35 -0.00315 0.00409 0.00481
O36 0.00379 -0.00332 0.00230
Si1 0.00230 0.00177 0.00088
Si2 0.00307 0.00025 -0.00827
Si3 -0.00379 0.00296 -0.00063
Ti1 -0.07824 0.14585 0.19845
Ti2 0.00778 -0.00938 0.00117
Ge1 0.01883 -0.02211 -0.02732
Ge2 0.00250 -0.00953 0.00721
Ge3 -0.00068 -0.00730 -0.00852
Zr1 -0.01150 -0.00548 -0.00032
Zr2 0.00331 -0.00534 -0.00775
Ba1 -0.01086 0.00851 -0.00314
Ba2 0.00304 -0.00107 -0.00053
Ba3 0.00291 0.00081 -0.00125
Ba4 -0.00398 -0.00318 -0.01062
Ba5 0.00056 -0.00785 -0.00181
Ba6 0.00582 -0.00251 -0.00009
Ba7 0.00186 -0.00461 0.00063
Ba8 0.00067 0.01169 0.00040
Ba9 0.00102 0.00142 -0.00410
Ba10 0.00018 0.00011 -0.00027
Ba11 0.00865 0.00803 0.01263
Ba12 -0.00296 -0.00189 0.01071
Pb1 -0.01037 -0.01065 0.00283
Pb2 0.00434 0.00681 0.00439

O5 moved by -0.00237 -0.00695 -0.01308
O1 0.00848 -0.01041 -0.03073
O2 0.00288 -0.00404 -0.00484
O3 0.00367 0.00173 0.00294
O4 -0.00754 -0.01531 -0.00714
O5 -0.08061 0.17091 0.21556
O6 0.01344 -0.01476 0.00059
O7 0.00300 -0.00258 -0.00077
O8 0.00428 -0.00707 -0.01015
O9 -0.00167 -0.00046 -0.00711
O10 0.00073 -0.00053 -0.00242
O11 -0.00056 -0.00408 -0.00311
O12 -0.00170 -0.00003 -0.00359
O13 -0.00118 -0.00332 0.00360
O14 -0.00116 0.00125 0.00326
O15 -0.00072 -0.00311 0.00017
O16 -0.02400 -0.02837 -0.01325
O17 -0.00082 -0.00424 -0.00177
O18 -0.00150 -0.00074 -0.00295
O19 0.00113 -0.00019 -0.00057
O20 -0.00009 0.00601 0.00397
O21 -0.00106 -0.00149 0.00090
O22 0.00016 0.00212 0.00375
O23 0.00338 -0.00155 0.00001
O24 0.01457 -0.02138 0.03335
O25 -0.00293 0.01109 -0.01677
O26 -0.00338 0.00558 0.00521
O27 -0.00049 0.00081 -0.00089
O28 0.00041 0.00219 -0.00436
O29 0.00152 -0.00279 -0.00666
O30 -0.00155 0.00834 -0.00355
O31 -0.00069 0.00139 0.00183
O32 -0.00215 -0.00307 0.00116
O33 0.02164 0.01663 -0.00005
O34 0.00209 0.00100 0.00211
O35 0.00062 0.00276 -0.00094
O36 0.00016 0.00028 -0.00021
Si1 -0.00078 -0.00314 -0.00722
Si2 -0.00354 0.00430 0.00720
Si3 -0.00027 -0.00077 0.00816
Ti1 0.06771 -0.13352 -0.18222
Ti2 -0.00071 0.00220 -0.00851
Ge1 -0.02366 0.03856 0.02645
Ge2 -0.00206 -0.00177 -0.00433
Ge3 0.00725 -0.01362 0.00519
Zr1 0.00890 0.01115 -0.00040
Zr2 -0.00046 0.00111 0.00758
Ba1 0.01135 -0.00578 0.00242
Ba2 -0.00333 0.00126 0.00095
Ba3 -0.00297 -0.00006 0.00509
Ba4 0.00238 0.00504 0.00973
Ba5 0.00013 0.00843 0.00094
Ba6 -0.00623 0.00214 0.00141
Ba7 -0.00006 0.00170 0.00109
Ba8 -0.00095 -0.01303 -0.00486
Ba9 -0.00060 -0.00217 0.00329
Ba10 -0.00010 -0.00237 0.00174
Ba11 -0.00736 -0.00802 -0.01193
Ba12 0.00198 0.00263 -0.01169
Pb1 0.01011 0.01008 -0.00255
Pb2 -0.00512 -0.00689 -0.00408

O6 moved by 0.01500 0.00000 0.00000
O1 0.00055 -0.00981 0.00695
O2 -0.01361 0.00394 0.00371
O3 -0.00082 0.00753 -0.00102
O4 0.03993 0.01094 0.02064
O5 0.01158 -0.02005 -0.00994
O6 -0.17144 0.04056 -0.12382
O7 0.00437 -0.00593 0.00303
O8 0.00171 -0.00312 -0.00062
O9 0.00152 -0.00172 -0.00215
O10 -0.00057 -0.00062 -0.00173
O11 0.00157 -0.00145 -0.00132
O12 0.00628 -0.00114 0.00042
O13 0.00018 0.00370 -0.00214
O14 -0.00094 0.00272 0.00044
O15 -0.00543 0.00281 -0.00342
O16 -0.00158 0.00018 0.00008
O17 0.00015 0.00116 0.00077
O18 -0.00014 0.00056 0.00056
O19 -0.00016 -0.00077 -0.00105
O20 0.00096 0.00258 0.00091
O21 0.00792 0.00074 -0.00009
O22 0.00154 0.00207 0.00231
O23 0.00311 -0.00456 -0.00254
O24 0.00071 -0.00309 0.00141
O25 -0.00114 0.00175 -0.00052
O26 -0.01055 0.00549 0.00794
O27 -0.00078 0.00156 0.00273
O28 0.00153 -0.00085 -0.00219
O29 0.00245 0.00101 0.00033
O30 -0.00264 0.00824 -0.00164
O31 0.00069 0.00371 -0.00079
O32 0.00842 -0.00568 -0.00440
O33 0.00249 -0.00092 -0.00132
O34 0.01859 0.00010 0.01282
O35 -0.00095 0.00516 0.00393
O36 0.00634 -0.00245 0.00153
Si1 -0.00093 -0.00595 -0.00441
Si2 -0.00374 0.00420 0.00072
Si3 -0.00388 0.00216 0.00303
Ti1 -0.00570 0.00814 0.00756
Ti2 0.01003 0.01010 -0.01562
Ge1 0.09698 -0.03336 0.09955
Ge2 -0.00347 -0.00292 0.00381
Ge3 0.00657 -0.01212 -0.00326
Zr1 -0.02309 -0.00443 -0.00005
Zr2 0.00471 -0.00408 -0.00071
Ba1 -0.00444 0.00323 -0.00087
Ba2 0.01039 0.00018 -0.00158
Ba3 0.00342 0.00019 0.00241
Ba4 -0.00141 0.00038 -0.00450
Ba5 -0.00291 0.00259 -0.00049
Ba6 -0.00079 0.00082 0.00075
Ba7 0.00677 -0.00627 0.00025
Ba8 0.00164 0.00091 -0.00201
Ba9 -0.00164 0.00059 0.00018
Ba10 -0.00085 -0.00147 -0.00062
Ba11 0.00819 -0.00066 0.00141
Ba12 0.00064 -0.00043 0.00608
Pb1 0.00200 -0.00315 0.00042
Pb2 -0.01037 -0.00298 -0.00183

O6 moved by -0.01500 0.00000 0.00000
O1 0.00247 -0.00350 -0.00246
O2 0.00921 0.00035 0.00146
O3 -0.00100 -0.00808 0.00530
O4 -0.04211 -0.01351 -0.02327
O5 -0.00563 0.01491 0.00695
O6 0.17138 -0.04482 0.12795
O7 -0.00285 0.00655 -0.00489
O8 -0.00227 -0.00001 0.00125
O9 -0.00221 -0.00041 -0.00381
O10 -0.00075 0.00067 0.00159
O11 -0.00240 -0.00287 0.00184
O12 -0.00743 0.00227 -0.00071
O13 -0.00150 -0.00193 0.00134
O14 0.00142 -0.00308 -0.00144
O15 0.00320 -0.00381 0.00249
O16 0.00314 0.00087 0.00039
O17 -0.00029 -0.00039 0.00126
O18 0.00146 -0.00253 0.00100
O19 0.00119 0.00121 0.00141
O20 -0.00136 0.00461 0.00102
O21 -0.00603 0.00080 0.00002
O22 0.00009 -0.00076 0.00261
O23 -0.00172 0.00850 0.00024
O24 -0.00457 0.00449 -0.00167
O25 0.00217 0.00252 0.00172
O26 0.00119 0.00307 -0.00043
O27 0.00262 0.00112 -0.00025
O28 0.00065 0.00044 -0.00233
O29 0.00119 -0.00403 -0.00346
O30 -0.00056 0.00584 -0.00266
O31 -0.00352 -0.00075 -0.00267
O32 -0.00558 -0.00105 -0.00013
O33 -0.00421 -0.00113 -0.00007
O34 -0.01693 0.00226 -0.01098
O35 -0.00158 0.00175 0.00002
O36 -0.00243 -0.00061 0.00060
Si1 0.00246 0.00454 -0.00187
Si2 0.00325 0.00034 -0.00170
Si3 -0.00018 0.00012 0.00442
Ti1 0.00381 -0.00614 -0.00195
Ti2 -0.00286 -0.01744 0.00855
Ge1 -0.10320 0.05203 -0.10673
Ge2 0.00392 -0.00830 -0.00097
Ge3 -0.00005 -0.00877 -0.00010
Zr1 0.02048 0.01015 -0.00066
Zr2 -0.00174 -0.00033 0.00039
Ba1 0.00506 -0.00051 0.00035
Ba2 -0.00937 -0.00004 0.00132
Ba3 -0.00345 0.00060 0.00141
Ba4 -0.00024 0.00145 0.00361
Ba5 0.00360 -0.00193 -0.00039
Ba6 0.00035 -0.00120 0.00058
Ba7 -0.00503 0.00326 0.00143
Ba8 -0.00193 -0.00230 -0.00226
Ba9 0.00207 -0.00134 -0.00100
Ba10 0.00093 -0.00079 0.00206
Ba11 -0.00752 0.00082 -0.00086
Ba12 -0.00215 0.00135 -0.00675
Pb1 -0.00229 0.00262 -0.00020
Pb2 0.00960 0.00288 0.00212

O6 moved by 0.00478 0.01422 0.00000
O1 -0.00310 -0.00733 -0.00289
O2 -0.00435 -0.00610 0.00718
O3 0.00772 0.01115 -0.00336
O4 0.01913 -0.00494 0.01133
O5 -0.01025 0.00710 0.00538
O6 -0.01535 -0.07473 0.01879
O7 -0.00309 0.00619 -0.00558
O8 -0.00121 -0.00064 0.00083
O9 -0.00117 -0.00042 -0.00461
O10 -0.00070 -0.00002 -0.00053
O11 0.00013 -0.00238 -0.00117
O12 0.00162 -0.00042 0.00093
O13 0.00137 0.00261 -0.00046
O14 0.00056 0.00563 0.00104
O15 0.00677 0.01437 -0.00951
O16 0.00110 0.00392 0.00084
O17 0.00118 0.00014 -0.00102
O18 0.00147 0.00271 0.00035
O19 -0.00046 -0.00020 0.00221
O20 -0.00100 0.00473 0.00110
O21 0.00183 0.00057 0.00074
O22 0.00259 0.00459 0.00249
O23 -0.00468 0.00790 0.00020
O24 -0.00440 0.00408 -0.00163
O25 -0.00039 0.00058 0.00199
O26 -0.00528 -0.00172 -0.00155
O27 0.00093 0.00103 0.00465
O28 0.00108 0.00055 -0.00374
O29 0.00235 -0.00030 0.00022
O30 -0.00093 0.00870 -0.00199
O31 0.00172 0.00166 -0.00050
O32 0.00343 -0.00501 -0.00288
O33 -0.00225 -0.00225 0.00004
O34 -0.00139 -0.00435 0.00234
O35 0.00022 0.00322 0.00356
O36 0.00287 -0.00152 0.00016
Si1 -0.00571 -0.00838 -0.00736
Si2 -0.00033 0.00256 0.00021
Si3 -0.00216 0.00043 0.00645
Ti1 0.00387 -0.00446 -0.00122
Ti2 0.01742 -0.00623 0.01233
Ge1 -0.00704 0.05337 -0.02689
Ge2 0.00313 -0.00774 -0.00184
Ge3 0.00337 -0.00924 -0.00337
Zr1 -0.00952 0.00055 -0.00159
Zr2 0.00091 -0.00305 -0.00330
Ba1 0.00166 0.00193 0.00000
Ba2 0.00275 0.00751 -0.00213
Ba3 -0.00082 0.00003 0.00701
Ba4 -0.00027 0.00196 -0.00135
Ba5 0.00139 -0.00053 -0.00010
Ba6 0.00034 -0.00348 0.00075
Ba7 -0.00072 -0.01244 -0.00631
Ba8 0.00035 -0.00568 -0.00150
Ba9 0.00023 -0.00030 -0.00096
Ba10 0.00045 -0.00119 0.00150
Ba11 0.00325 0.01253 0.00221
Ba12 -0.00248 0.00753 0.00194
Pb1 -0.00591 -0.00793 0.00121
Pb2 -0.00225 0.00314 -0.00061

O6 moved by -0.00478 -0.01422 0.00000
O1 0.00600 -0.00599 0.00736
O2 -0.00008 0.01044 -0.00196
O3 -0.00930 -0.01153 0.00746
O4 -0.02025 0.00293 -0.01332
O5 0.01610 -0.01245 -0.00843
O6 0.01300 0.07284 -0.02348
O7 0.00460 -0.00563 0.00377
O8 0.00065 -0.00250 -0.00017
O9 0.00047 -0.00171 -0.00134
O10 -0.00057 0.00008 0.00044
O11 -0.00095 -0.00200 0.00175
O12 -0.00282 0.00155 -0.00114
O13 -0.00276 -0.00074 -0.00042
O14 -0.00008 -0.00599 -0.00204
O15 -0.00926 -0.01576 0.00882
O16 0.00043 -0.00284 -0.00036
O17 -0.00136 0.00068 0.00307
O18 -0.00012 -0.00471 0.00129
O19 0.00153 0.00067 -0.00184
O20 0.00062 0.00246 0.00083
O21 0.00012 0.00107 -0.00081
O22 -0.00090 -0.00330 0.00243
O23 0.00618 -0.00396 -0.00252
O24 0.00054 -0.00269 0.00136
O25 0.00138 0.00369 -0.00079
O26 -0.00404 0.01027 0.00915
O27 0.00091 0.00166 -0.00211
O28 0.00108 -0.00095 -0.00079
O29 0.00125 -0.00264 -0.00329
O30 -0.00231 0.00537 -0.00234
O31 -0.00449 0.00123 -0.00295
O32 -0.00057 -0.00175 -0.00170
O33 0.00053 0.00017 -0.00143
O34 0.00277 0.00679 -0.00079
O35 -0.00270 0.00366 0.00039
O36 0.00106 -0.00152 0.00193
Si1 0.00712 0.00698 0.00102
Si2 -0.00017 0.00201 -0.00130
Si3 -0.00187 0.00181 0.00102
Ti1 -0.00572 0.00647 0.00684
Ti2 -0.01032 -0.00103 -0.01946
Ge1 0.00320 -0.03797 0.02687
Ge2 -0.00277 -0.00352 0.00470
Ge3 0.00323 -0.01169 -0.00003
Zr1 0.00675 0.00494 0.00093
Zr2 0.00197 -0.00138 0.00289
Ba1 -0.00105 0.00086 -0.00053
Ba2 -0.00296 -0.00733 0.00253
Ba3 0.00081 0.00077 -0.00319
Ba4 -0.00135 -0.00014 0.00039
Ba5 -0.00070 0.00116 -0.00076
Ba6 -0.00083 0.00312 0.00057
Ba7 0.00248 0.00940 0.00805
Ba8 -0.00059 0.00426 -0.00275
Ba9 0.00019 -0.00047 0.00012
Ba10 -0.00040 -0.00106 -0.00005
Ba11 -0.00236 -0.01166 -0.00107
Ba12 0.00146 -0.00665 -0.00276
Pb1 0.00578 0.00737 -0.00098
Pb2 0.00144 -0.00315 0.00094

O6 moved by 0.00237 0.00695 0.01308
O1 0.00357 -0.01211 0.00283
O2 -0.00895 0.00849 0.05274
O3 -0.00079 -0.00099 -0.00162
O4 0.03334 0.00446 0.00699
O5 -0.00723 0.00627 -0.00145
O6 -0.11497 0.01634 -0.24657
O7 0.00635 -0.00885 0.00473
O8 -0.00003 -0.00212 0.00267
O9 0.00047 -0.00228 -0.00153
O10 -0.00296 -0.00045 0.00193
O11 -0.00042 -0.00374 0.00192
O12 0.00060 0.00003 0.00189
O13 -0.00090 0.00352 -0.00426
O14 0.00104 0.00224 -0.00260
O15 -0.00514 -0.00458 -0.00393
O16 0.00064 0.00419 0.00130
O17 -0.00021 -0.00051 0.00227
O18 0.00236 -0.00073 0.00805
O19 -0.00151 0.00328 0.00077
O20 -0.00041 0.00447 0.00096
O21 0.00314 0.00279 -0.00059
O22 0.00094 0.00229 0.00205
O23 -0.00063 0.00314 -0.00471
O24 -0.00344 0.00270 -0.00176
O25 -0.00097 0.00303 0.00413
O26 -0.00308 -0.00316 0.02168
O27 0.00341 0.00481 0.00689
O28 0.00104 -0.00090 -0.00084
O29 0.00229 0.00095 0.00110
O30 -0.00164 0.00832 0.00076
O31 0.00030 0.00178 -0.00403
O32 0.00352 -0.00558 -0.00755
O33 -0.00272 -0.00165 -0.00029
O34 0.01708 0.00040 0.00408
O35 -0.00142 0.00810 0.00887
O36 0.00217 -0.00220 0.00290
Si1 -0.00037 -0.00242 -0.00031
Si2 0.00006 0.00496 -0.00391
Si3 -0.00233 0.00304 0.00104
Ti1 0.00300 -0.00375 0.00011
Ti2 -0.00544 0.02063 -0.00095
Ge1 0.08190 -0.02578 0.15319
Ge2 0.00124 -0.00853 0.00305
Ge3 0.00362 -0.01326 -0.00815
Zr1 -0.01315 -0.00380 0.00318
Zr2 0.00721 -0.01633 -0.02095
Ba1 -0.00104 0.00334 0.00130
Ba2 -0.00020 0.00298 0.01069
Ba3 0.00265 0.00490 -0.00165
Ba4 -0.00375 0.00074 -0.00643
Ba5 -0.00109 0.00117 0.00061
Ba6 -0.00001 0.00032 0.00101
Ba7 0.00000 -0.01241 0.00145
Ba8 0.00034 -0.00036 -0.00010
Ba9 0.00072 -0.00127 -0.00243
Ba10 -0.00137 -0.00148 -0.00252
Ba11 0.00255 0.00596 0.00745
Ba12 0.00519 0.00356 0.00347
Pb1 0.00008 -0.00177 0.00029
Pb2 -0.00465 -0.00219 0.00079

O6 moved by -0.00237 -0.00695 -0.01308
O1 -0.00061 -0.00121 0.00175
O2 0.00476 -0.00430 -0.04926
O3 -0.00099 0.00033 0.00592
O4 -0.03512 -0.00672 -0.00900
O5 0.01320 -0.01167 -0.00171
O6 0.11921 -0.02456 0.25143
O7 -0.00481 0.00941 -0.00654
O8 -0.00053 -0.00101 -0.00202
O9 -0.00116 0.00015 -0.00443
O10 0.00175 0.00053 -0.00202
O11 -0.00040 -0.00062 -0.00133
O12 -0.00182 0.00111 -0.00209
O13 -0.00046 -0.00169 0.00342
O14 -0.00055 -0.00260 0.00157
O15 0.00287 0.00360 0.00297
O16 0.00085 -0.00311 -0.00083
O17 0.00006 0.00132 -0.00025
O18 -0.00103 -0.00115 -0.00655
O19 0.00261 -0.00287 -0.00033
O20 0.00003 0.00272 0.00099
O21 -0.00125 -0.00119 0.00053
O22 0.00071 -0.00101 0.00287
O23 0.00201 0.00094 0.00243
O24 -0.00043 -0.00129 0.00149
O25 0.00193 0.00124 -0.00292
O26 -0.00620 0.01150 -0.01372
O27 -0.00162 -0.00218 -0.00437
O28 0.00113 0.00049 -0.00368
O29 0.00131 -0.00391 -0.00417
O30 -0.00159 0.00575 -0.00504
O31 -0.00309 0.00114 0.00052
O32 -0.00067 -0.00116 0.00299
O33 0.00102 -0.00040 -0.00111
O34 -0.01552 0.00194 -0.00248
O35 -0.00101 -0.00128 -0.00498
O36 0.00178 -0.00087 -0.00079
Si1 0.00187 0.00107 -0.00593
Si2 -0.00058 -0.00042 0.00282
Si3 -0.00172 -0.00078 0.00642
Ti1 -0.00485 0.00576 0.00553
Ti2 0.01254 -0.02791 -0.00592
Ge1 -0.09236 0.04739 -0.16187
Ge2 -0.00084 -0.00272 -0.00029
Ge3 0.00301 -0.00764 0.00473
Zr1 0.01049 0.00939 -0.00387
Zr2 -0.00448 0.01212 0.02079
Ba1 0.00166 -0.00058 -0.00183
Ba2 0.00001 -0.00275 -0.01032
Ba3 -0.00269 -0.00415 0.00545
Ba4 0.00219 0.00106 0.00551
Ba5 0.00179 -0.00053 -0.00146
Ba6 -0.00047 -0.00071 0.00035
Ba7 0.00173 0.00939 0.00014
Ba8 -0.00061 -0.00103 -0.00416
Ba9 -0.00030 0.00051 0.00158
Ba10 0.00142 -0.00075 0.00395
Ba11 -0.00150 -0.00472 -0.00607
Ba12 -0.00625 -0.00264 -0.00429
Pb1 -0.00030 0.00112 -0.00002
Pb2 0.00382 0.00215 -0.00043

O7 moved by 0.01500 0.00000 0.00000
O1 0.00389 -0.00689 0.00211
O2 -0.00263 0.00348 0.00372
O3 -0.00288 -0.00020 0.00094
O4 0.00229 -0.00036 -0.00002
O5 0.00529 -0.00594 -0.00282
O6 0.00289 -0.00635 0.00745
O7 -0.13287 0.09093 -0.08620
O8 0.00652 -0.01633 0.00567
O9 0.00432 -0.00053 -0.00081
O10 -0.00504 -0.00069 -0.00025
O11 -0.00443 -0.00441 0.00894
O12 0.00037 -0.00085 0.00290
O13 0.00784 0.00025 -0.00138
O14 -0.00039 0.00122 0.00100
O15 0.03045 0.00364 0.02016
O16 0.00390 -0.00143 0.00015
O17 0.00598 -0.00062 0.00025
O18 0.00090 0.00282 -0.00138
O19 -0.00068 0.00225 -0.00097
O20 0.00032 0.00383 0.00139
O21 0.00170 0.00131 -0.00217
O22 -0.00120 0.00077 0.00448
O23 -0.00478 0.00274 -0.00497
O24 -0.00177 -0.00443 -0.00078
O25 0.00301 -0.00115 0.00024
O26 0.00841 -0.02392 -0.00151
O27 0.00023 0.00034 0.00079
O28 0.00430 -0.00051 -0.00226
O29 0.00332 -0.00258 -0.00248
O30 -0.00236 0.00524 -0.00482
O31 -0.00259 0.00247 -0.00194
O32 0.00242 -0.00261 -0.00240
O33 -0.00132 -0.00171 -0.00106
O34 -0.01189 0.01194 -0.00944
O35 -0.00242 0.00504 0.00190
O36 0.00472 0.00112 0.00137
Si1 0.00468 -0.00127 -0.00395
Si2 0.00431 0.01015 -0.01142
Si3 -0.00903 0.00022 0.00346
Ti1 -0.00515 0.00841 0.00404
Ti2 0.08512 -0.06829 0.06835
Ge1 -0.00541 0.00839 -0.00350
Ge2 0.00116 -0.00549 0.00287
Ge3 0.00025 -0.00574 0.00231
Zr1 -0.00629 0.00270 -0.00012
Zr2 0.00572 -0.00573 0.00151
Ba1 -0.00067 0.00178 -0.00175
Ba2 0.00282 -0.00080 -0.00009
Ba3 0.00185 -0.00148 0.00813
Ba4 -0.00504 0.00226 -0.00207
Ba5 0.00620 0.00201 0.00031
Ba6 0.00921 0.00423 0.00450
Ba7 0.00200 -0.00283 -0.00262
Ba8 -0.00208 0.00048 -0.00103
Ba9 -0.00056 0.00064 -0.00039
Ba10 0.00497 -0.00579 -0.00319
Ba11 0.00157 0.00378 -0.00082
Ba12 -0.00751 0.00352 -0.00167
Pb1 -0.01392 -0.00609 0.00036
Pb2 -0.00001 -0.00294 0.00102

O7 moved by -0.01500 0.00000 0.00000
O1 -0.00090 -0.00645 0.00248
O2 -0.00173 0.00074 0.00107
O3 0.00116 -0.00036 0.00335
O4 -0.00355 -0.00188 -0.00198
O5 0.00071 0.00059 -0.00024
O6 -0.00433 0.00420 -0.00965
O7 0.13317 -0.09262 0.08724
O8 -0.00709 0.01301 -0.00495
O9 -0.00499 -0.00158 -0.00510
O10 0.00377 0.00077 0.00013
O11 0.00352 0.00009 -0.00849
O12 -0.00159 0.00201 -0.00312
O13 -0.00910 0.00159 0.00045
O14 0.00090 -0.00160 -0.00200
O15 -0.03317 -0.00469 -0.02146
O16 -0.00233 0.00244 0.00034
O17 -0.00608 0.00142 0.00180
O18 0.00045 -0.00481 0.00293
O19 0.00175 -0.00182 0.00138
O20 -0.00073 0.00337 0.00055
O21 0.00017 0.00029 0.00206
O22 0.00285 0.00053 0.00046
O23 0.00610 0.00130 0.00287
O24 -0.00214 0.00576 0.00051
O25 -0.00198 0.00539 0.00096
O26 -0.01755 0.03251 0.00904
O27 0.00160 0.00230 0.00169
O28 -0.00212 0.00014 -0.00226
O29 0.00031 -0.00040 -0.00062
O30 -0.00085 0.00884 0.00049
O31 -0.00020 0.00046 -0.00151
O32 0.00041 -0.00410 -0.00216
O33 -0.00042 -0.00035 -0.00033
O34 0.01313 -0.00952 0.01106
O35 -0.00007 0.00183 0.00199
O36 -0.00078 -0.00410 0.00074
Si1 -0.00323 -0.00011 -0.00237
Si2 -0.00469 -0.00566 0.01035
Si3 0.00494 0.00199 0.00397
Ti1 0.00329 -0.00633 0.00155
Ti2 -0.07758 0.06366 -0.07808
Ge1 0.00087 0.00780 0.00233
Ge2 -0.00066 -0.00576 -0.00007
Ge3 0.00628 -0.01514 -0.00565
Zr1 0.00361 0.00284 -0.00050
Zr2 -0.00290 0.00145 -0.00174
Ba1 0.00133 0.00098 0.00121
Ba2 -0.00311 0.00098 0.00052
Ba3 -0.00227 0.00227 -0.00401
Ba4 0.00342 -0.00040 0.00114
Ba5 -0.00430 -0.00142 -0.00169
Ba6 -0.00957 -0.00477 -0.00321
Ba7 -0.00024 -0.00009 0.00434
Ba8 0.00179 -0.00188 -0.00323
Ba9 0.00100 -0.00141 -0.00044
Ba10 -0.00478 0.00360 0.00471
Ba11 -0.00092 -0.00363 0.00127
Ba12 0.00651 -0.00262 0.00072
Pb1 0.01362 0.00560 -0.00013
Pb2 -0.00071 0.00283 -0.00066

O7 moved by 0.00478 0.01422 0.00000
O1 0.00159 -0.00592 0.00081
O2 -0.00135 0.00192 -0.00086
O3 -0.00015 0.00037 0.00088
O4 -0.00188 -0.00156 -0.00231
O5 0.00055 0.00045 -0.00042
O6 -0.00547 0.00516 -0.01143
O7 0.04695 -0.18112 0.09472
O8 -0.01284 0.00702 -0.00390
O9 0.00003 -0.00298 -0.00249
O10 0.00202 0.00697 -0.00682
O11 -0.00363 -0.00646 -0.00798
O12 -0.00219 0.00203 -0.00415
O13 -0.00066 0.00064 -0.00077
O14 0.00215 0.00009 0.00055
O15 -0.00076 -0.01873 0.00854
O16 -0.00001 0.00100 0.00066
O17 0.00075 -0.00087 0.00136
O18 0.00544 0.00062 -0.00003
O19 0.00143 0.00199 0.00121
O20 0.00054 0.00386 0.00235
O21 -0.00003 0.00025 -0.00028
O22 0.00097 0.00026 0.00581
O23 -0.00040 -0.00325 0.00482
O24 -0.00662 0.00199 0.00097
O25 -0.00221 0.00545 0.00084
O26 -0.02755 0.03150 0.01020
O27 0.00247 0.00404 0.00203
O28 0.00153 -0.00077 -0.00139
O29 0.00123 -0.00092 -0.00134
O30 -0.00323 0.00625 0.00094
O31 0.00079 0.00885 -0.00058
O32 0.00346 -0.00383 -0.00514
O33 -0.00274 0.00351 -0.00091
O34 0.02100 0.02921 -0.01950
O35 -0.00011 0.00948 0.00382
O36 0.00438 -0.00218 0.00251
Si1 -0.00034 -0.00093 -0.00475
Si2 0.00763 -0.00316 0.01598
Si3 -0.00362 0.00292 0.00271
Ti1 0.00458 -0.00500 0.00158
Ti2 -0.03580 0.11248 -0.09190
Ge1 0.00080 0.00722 0.00463
Ge2 0.00182 -0.00614 -0.00092
Ge3 0.00608 -0.01520 -0.00657
Zr1 -0.00029 0.00334 0.00272
Zr2 -0.00520 -0.00988 0.00222
Ba1 0.00119 0.00107 -0.00097
Ba2 -0.00150 -0.00071 0.00618
Ba3 -0.00345 0.00800 0.00540
Ba4 0.00089 0.00076 0.00078
Ba5 0.00684 0.00926 -0.00440
Ba6 0.00388 0.00773 0.00207
Ba7 0.00002 -0.00045 -0.00035
Ba8 0.00010 -0.00047 -0.00265
Ba9 0.00076 -0.00331 -0.00003
Ba10 -0.00119 0.00586 -0.00456
Ba11 0.00017 -0.00801 0.00169
Ba12 0.00415 0.00016 0.00084
Pb1 -0.00252 0.00256 -0.00192
Pb2 -0.01045 -0.01239 -0.00045

O7 moved by -0.00478 -0.01422 0.00000
O1 0.00139 -0.00740 0.00375
O2 -0.00305 0.00233 0.00569
O3 -0.00160 -0.00093 0.00336
O4 0.00060 -0.00069 0.00032
O5 0.00545 -0.00580 -0.00265
O6 0.00405 -0.00727 0.00922
O7 -0.04223 0.18106 -0.09224
O8 0.01244 -0.01013 0.00459
O9 -0.00074 0.00085 -0.00349
O10 -0.00329 -0.00703 0.00687
O11 0.00279 0.00219 0.00841
O12 0.00100 -0.00088 0.00394
O13 -0.00071 0.00118 -0.00005
O14 -0.00172 -0.00044 -0.00157
O15 -0.00150 0.01772 -0.00934
O16 0.00156 0.00008 -0.00018
O17 -0.00091 0.00168 0.00067
O18 -0.00421 -0.00260 0.00161
O19 -0.00036 -0.00158 -0.00076
O20 -0.00092 0.00333 -0.00041
O21 0.00194 0.00135 0.00024
O22 0.00067 0.00104 -0.00093
O23 0.00182 0.00737 -0.00693
O24 0.00284 -0.00056 -0.00124
O25 0.00322 -0.00120 0.00036
O26 0.01804 -0.02297 -0.00265
O27 -0.00068 -0.00140 0.00047
O28 0.00064 0.00036 -0.00315
O29 0.00239 -0.00205 -0.00174
O30 0.00001 0.00782 -0.00527
O31 -0.00365 -0.00602 -0.00297
O32 -0.00060 -0.00295 0.00057
O33 0.00109 -0.00564 -0.00046
O34 -0.01942 -0.02644 0.02071
O35 -0.00240 -0.00266 0.00012
O36 -0.00044 -0.00090 -0.00040
Si1 0.00188 -0.00046 -0.00148
Si2 -0.00827 0.00761 -0.01717
Si3 -0.00042 -0.00065 0.00476
Ti1 -0.00652 0.00701 0.00401
Ti2 0.03954 -0.11815 0.08076
Ge1 -0.00528 0.00895 -0.00579
Ge2 -0.00139 -0.00513 0.00370
Ge3 0.00049 -0.00566 0.00320
Zr1 -0.00239 0.00229 -0.00343
Zr2 0.00815 0.00565 -0.00254
Ba1 -0.00058 0.00171 0.00049
Ba2 0.00120 0.00092 -0.00575
Ba3 0.00331 -0.00733 -0.00148
Ba4 -0.00248 0.00106 -0.00170
Ba5 -0.00596 -0.00877 0.00345
Ba6 -0.00468 -0.00947 -0.00138
Ba7 0.00178 -0.00250 0.00207
Ba8 -0.00037 -0.00095 -0.00160
Ba9 -0.00036 0.00257 -0.00083
Ba10 0.00143 -0.00768 0.00640
Ba11 0.00052 0.00815 -0.00124
Ba12 -0.00513 0.00079 -0.00179
Pb1 0.00236 -0.00322 0.00220
Pb2 0.00964 0.01246 0.00075

O7 moved by 0.00237 0.00695 0.01308
O1 0.00080 -0.00749 0.00412
O2 -0.00262 0.00113 0.00312
O3 -0.00099 0.00044 0.00524
O4 -0.00038 -0.00192 -0.00011
O5 0.00275 -0.00235 -0.00071
O6 0.00043 -0.00352 0.00181
O7 -0.05303 0.02303 -0.14829
O8 0.00047 -0.00533 -0.00430
O9 0.00392 -0.00152 -0.00307
O10 -0.00275 -0.00397 -0.00207
O11 0.00459 -0.01248 0.02255
O12 0.00187 -0.00343 0.00147
O13 0.00115 0.00022 0.00140
O14 0.00060 0.00175 0.00173
O15 0.01998 -0.00132 0.00693
O16 0.00078 0.00051 -0.00032
O17 0.00097 -0.00094 -0.00206
O18 0.00162 -0.00007 -0.00262
O19 0.00126 0.00118 0.00565
O20 0.00083 0.00522 0.00410
O21 -0.00109 0.00004 0.00151
O22 0.00008 0.00194 0.00790
O23 -0.00388 0.00610 0.02112
O24 -0.00475 0.00237 0.00015
O25 0.00049 0.00207 -0.00020
O26 -0.01083 0.00989 -0.02384
O27 0.00081 0.00207 0.00100
O28 0.00076 0.00069 -0.00257
O29 0.00170 -0.00105 -0.00062
O30 -0.00336 0.00954 -0.00215
O31 -0.00016 0.00362 0.00159
O32 0.00120 -0.00351 -0.00146
O33 -0.00185 0.00097 -0.00136
O34 -0.00579 -0.00108 -0.00610
O35 -0.00055 0.00565 -0.00014
O36 0.00313 -0.00062 -0.00115
Si1 0.00124 -0.00222 -0.00827
Si2 -0.00546 0.01909 0.00022
Si3 -0.00479 0.00076 0.00605
Ti1 0.00055 -0.00008 0.00437
Ti2 0.04691 -0.04304 0.11099
Ge1 -0.00284 0.00994 -0.00328
Ge2 0.00546 -0.00886 -0.00703
Ge3 0.00373 -0.01153 0.00014
Zr1 -0.00199 0.00524 -0.00385
Zr2 0.00278 -0.00252 0.00155
Ba1 -0.00149 0.00083 -0.00393
Ba2 0.00132 0.00273 -0.00309
Ba3 0.00700 0.00105 0.00173
Ba4 -0.00177 0.00201 0.00015
Ba5 -0.00331 0.00203 0.00820
Ba6 0.00569 0.01157 0.01296
Ba7 -0.00071 -0.00228 -0.00369
Ba8 0.00001 -0.00163 -0.00374
Ba9 -0.00015 -0.00071 -0.00008
Ba10 -0.00276 -0.00627 -0.00353
Ba11 0.00030 -0.00009 0.00069
Ba12 -0.00170 0.00188 0.00041
Pb1 -0.00598 -0.00336 0.00246
Pb2 -0.00026 -0.00233 0.00234

O7 moved by -0.00237 -0.00695 -0.01308
O1 0.00218 -0.00584 0.00046
O2 -0.00177 0.00311 0.00169
O3 -0.00077 -0.00100 -0.00094
O4 -0.00089 -0.00033 -0.00187
O5 0.00324 -0.00300 -0.00235
O6 -0.00183 0.00134 -0.00396
O7 0.05521 -0.02321 0.14621
O8 -0.00108 0.00228 0.00491
O9 -0.00456 -0.00063 -0.00291
O10 0.00149 0.00404 0.00195
O11 -0.00534 0.00786 -0.02157
O12 -0.00304 0.00453 -0.00169
O13 -0.00251 0.00160 -0.00222
O14 -0.00015 -0.00209 -0.00272
O15 -0.02237 0.00039 -0.00773
O16 0.00077 0.00055 0.00080
O17 -0.00111 0.00173 0.00406
O18 -0.00032 -0.00187 0.00415
O19 -0.00019 -0.00066 -0.00530
O20 -0.00116 0.00198 -0.00213
O21 0.00305 0.00159 -0.00156
O22 0.00154 -0.00066 -0.00291
O23 0.00538 -0.00214 -0.02386
O24 0.00092 -0.00096 -0.00039
O25 0.00054 0.00218 0.00138
O26 0.00156 -0.00162 0.03138
O27 0.00099 0.00060 0.00147
O28 0.00142 -0.00109 -0.00197
O29 0.00191 -0.00191 -0.00246
O30 0.00009 0.00456 -0.00217
O31 -0.00267 -0.00078 -0.00505
O32 0.00162 -0.00324 -0.00306
O33 0.00017 -0.00306 -0.00003
O34 0.00694 0.00316 0.00785
O35 -0.00194 0.00120 0.00400
O36 0.00081 -0.00243 0.00319
Si1 0.00029 0.00085 0.00192
Si2 0.00495 -0.01447 -0.00114
Si3 0.00070 0.00148 0.00146
Ti1 -0.00246 0.00208 0.00120
Ti2 -0.04048 0.03818 -0.11844
Ge1 -0.00167 0.00625 0.00208
Ge2 -0.00513 -0.00241 0.00981
Ge3 0.00285 -0.00937 -0.00346
Zr1 -0.00071 0.00036 0.00310
Zr2 0.00009 -0.00184 -0.00175
Ba1 0.00209 0.00196 0.00336
Ba2 -0.00160 -0.00253 0.00346
Ba3 -0.00711 -0.00028 0.00225
Ba4 0.00017 -0.00017 -0.00105
Ba5 0.00416 -0.00140 -0.00904
Ba6 -0.00645 -0.01323 -0.01212
Ba7 0.00255 -0.00069 0.00538
Ba8 -0.00030 0.00021 -0.00054
Ba9 0.00054 -0.00007 -0.00074
Ba10 0.00301 0.00446 0.00538
Ba11 0.00036 0.00026 -0.00023
Ba12 0.00069 -0.00093 -0.00135
Pb1 0.00575 0.00275 -0.00221
Pb2 -0.00044 0.00240 -0.00196

O8 moved by 0.01500 0.00000 0.00000
O1 0.00348 -0.00563 0.00399
O2 0.00537 0.00010 0.00092
O3 0.00101 -0.00098 0.00130
O4 -0.00020 -0.00168 0.00077
O5 0.00544 -0.00755 -0.00464
O6 0.00125 -0.00268 -0.00036
O7 0.00755 -0.01526 0.00700
O8 -0.20441 0.01994 0.15021
O9 0.00024 0.00735 0.00035
O10 0.05272 0.01813 -0.03268
O11 -0.00107 -0.00926 -0.01060
O12 -0.01390 -0.00003 0.00334
O13 -0.00016 0.00227 -0.00210
O14 0.00399 -0.00121 -0.00121
O15 0.00185 -0.00065 0.00011
O16 0.01581 -0.00043 -0.01042
O17 0.00237 0.00255 0.00002
O18 0.00790 -0.00337 0.00326
O19 0.00133 0.00328 -0.00208
O20 -0.00138 0.00477 0.00063
O21 -0.00104 0.00080 -0.00150
O22 0.00134 -0.00008 0.00231
O23 -0.00099 0.00137 -0.00025
O24 -0.00684 0.00106 -0.00412
O25 0.00291 -0.00424 0.00192
O26 -0.00217 0.00076 0.00234
O27 0.00800 0.00130 0.00125
O28 0.00190 0.00130 -0.00209
O29 0.00131 -0.00258 -0.00052
O30 -0.00047 0.00596 -0.00212
O31 -0.00102 0.00245 -0.00148
O32 0.00051 -0.00189 -0.00207
O33 -0.00563 0.00103 0.00158
O34 -0.00155 0.00133 0.00081
O35 -0.00050 0.00673 0.00407
O36 0.00097 0.00144 0.00013
Si1 -0.00142 0.00058 -0.00242
Si2 0.12924 -0.02333 -0.11716
Si3 -0.00428 -0.00390 0.00518
Ti1 0.00479 0.01686 0.01773
Ti2 -0.00068 0.00321 -0.00788
Ge1 -0.00644 0.01004 -0.00105
Ge2 0.00374 -0.00722 0.00316
Ge3 -0.00050 -0.00768 -0.00395
Zr1 0.00149 0.00172 -0.00039
Zr2 -0.02305 -0.01075 -0.00047
Ba1 0.00404 0.00110 -0.00077
Ba2 -0.00046 -0.00053 0.00506
Ba3 -0.00511 0.00285 0.00241
Ba4 0.00682 0.00037 0.00023
Ba5 0.00872 0.00005 -0.00190
Ba6 0.00225 -0.00083 -0.00692
Ba7 -0.00105 -0.00058 0.00042
Ba8 -0.00091 -0.00091 -0.00096
Ba9 0.00662 -0.00581 -0.00007
Ba10 0.00204 0.00089 0.00036
Ba11 -0.00283 0.00207 0.00033
Ba12 -0.00111 0.00121 -0.00048
Pb1 -0.00994 -0.00261 0.00184
Pb2 0.00213 -0.00319 -0.00035

O8 moved by -0.01500 0.00000 0.00000
O1 -0.00051 -0.00764 0.00061
O2 -0.00969 0.00413 0.00392
O3 -0.00272 0.00042 0.00296
O4 -0.00116 -0.00059 -0.00273
O5 0.00056 0.00219 0.00156
O6 -0.00273 0.00062 -0.00196
O7 -0.00606 0.01599 -0.00890
O8 0.20600 -0.02453 -0.15793
O9 -0.00104 -0.00945 -0.00629
O10 -0.05505 -0.01854 0.03346
O11 0.00040 0.00490 0.01118
O12 0.01265 0.00132 -0.00427
O13 -0.00124 -0.00039 0.00121
O14 -0.00350 0.00083 0.00017
O15 -0.00418 -0.00045 -0.00098
O16 -0.01405 0.00146 0.01069
O17 -0.00255 -0.00170 0.00200
O18 -0.00657 0.00141 -0.00174
O19 -0.00023 -0.00290 0.00251
O20 0.00101 0.00242 0.00130
O21 0.00299 0.00083 0.00142
O22 0.00033 0.00136 0.00259
O23 0.00244 0.00261 -0.00205
O24 0.00292 0.00039 0.00391
O25 -0.00194 0.00847 -0.00072
O26 -0.00711 0.00772 0.00530
O27 -0.00620 0.00129 0.00124
O28 0.00025 -0.00168 -0.00244
O29 0.00225 -0.00037 -0.00254
O30 -0.00276 0.00812 -0.00217
O31 -0.00176 0.00045 -0.00199
O32 0.00233 -0.00486 -0.00252
O33 0.00396 -0.00302 -0.00291
O34 0.00297 0.00106 0.00080
O35 -0.00196 0.00007 -0.00020
O36 0.00295 -0.00448 0.00197
Si1 0.00287 -0.00194 -0.00386
Si2 -0.13216 0.02973 0.12424
Si3 0.00029 0.00611 0.00226
Ti1 -0.00645 -0.01494 -0.01224
Ti2 0.00767 -0.01031 0.00056
Ge1 0.00198 0.00612 -0.00015
Ge2 -0.00340 -0.00401 -0.00035
Ge3 0.00712 -0.01319 0.00054
Zr1 -0.00399 0.00373 -0.00015
Zr2 0.02594 0.00658 0.00025
Ba1 -0.00338 0.00168 0.00026
Ba2 0.00008 0.00071 -0.00464
Ba3 0.00504 -0.00211 0.00141
Ba4 -0.00711 0.00136 -0.00056
Ba5 -0.00798 0.00067 0.00091
Ba6 -0.00326 0.00043 0.00792
Ba7 0.00285 -0.00233 0.00129
Ba8 0.00065 -0.00052 -0.00330
Ba9 -0.00624 0.00494 -0.00074
Ba10 -0.00199 -0.00308 0.00108
Ba11 0.00348 -0.00195 0.00014
Ba12 0.00019 -0.00029 -0.00047
Pb1 0.00974 0.00199 -0.00155
Pb2 -0.00299 0.00316 0.00070

O8 moved by 0.00478 0.01422 0.00000
O1 0.00218 -0.00706 0.00353
O2 0.00068 0.00073 0.00054
O3 -0.00155 0.00009 0.00346
O4 -0.00086 -0.00125 -0.00068
O5 0.00027 0.00061 0.00154
O6 -0.00158 -0.00013 -0.00202
O7 -0.01105 0.00857 -0.00705
O8 -0.04526 -0.07976 0.01976
O9 0.00847 0.01016 0.00243
O10 0.03315 -0.00216 -0.01937
O11 -0.01060 -0.00250 0.01302
O12 -0.00513 -0.00944 -0.01448
O13 0.00075 0.00135 -0.00280
O14 0.00101 -0.00023 0.00017
O15 -0.00232 -0.00169 -0.00111
O16 0.00040 -0.00413 -0.00142
O17 0.00291 0.00040 -0.00021
O18 0.00320 -0.00279 0.00203
O19 0.00107 0.00202 -0.00191
O20 0.00033 0.00537 0.00075
O21 0.00114 0.00100 -0.00344
O22 0.00071 0.00145 0.00392
O23 -0.00042 0.00070 -0.00253
O24 -0.00301 -0.00427 0.00335
O25 -0.00417 0.00693 -0.00032
O26 -0.00685 0.00729 0.00523
O27 0.00253 0.00148 0.00057
O28 0.00278 0.00364 -0.00225
O29 0.00074 -0.00143 -0.00316
O30 -0.00233 0.00815 -0.00218
O31 -0.00041 0.00134 -0.00001
O32 0.00211 -0.00080 -0.00263
O33 0.00431 0.01082 0.00756
O34 0.00083 0.00464 0.00018
O35 0.00064 0.00589 0.00272
O36 0.00247 0.00415 -0.00033
Si1 0.00076 -0.00123 -0.00560
Si2 0.01715 0.06107 0.00201
Si3 -0.00870 -0.00560 0.00740
Ti1 0.01358 -0.00086 -0.01358
Ti2 0.00799 -0.00861 0.00002
Ge1 -0.00234 0.00862 -0.00108
Ge2 0.00064 -0.00533 0.00361
Ge3 0.00566 -0.01282 0.00076
Zr1 -0.00071 0.00011 0.00465
Zr2 -0.01001 -0.00628 0.00064
Ba1 -0.00036 0.00148 -0.00506
Ba2 0.00006 0.00131 0.00198
Ba3 0.00129 0.00134 0.00166
Ba4 0.00045 0.00857 0.00052
Ba5 0.00391 0.01214 -0.00259
Ba6 -0.00075 0.00699 -0.00201
Ba7 0.00085 -0.00154 0.00148
Ba8 -0.00001 -0.00083 -0.00248
Ba9 -0.00067 -0.01319 0.00577
Ba10 0.00100 -0.00689 -0.00017
Ba11 0.00084 -0.00058 -0.00019
Ba12 -0.00002 -0.00229 -0.00051
Pb1 -0.00256 0.00239 0.00074
Pb2 -0.00520 -0.00709 -0.00082

O8 moved by -0.00478 -0.01422 0.00000
O1 0.00080 -0.00628 0.00102
O2 -0.00505 0.00350 0.00423
O3 -0.00017 -0.00065 0.00081
O4 -0.00045 -0.00101 -0.00134
O5 0.00574 -0.00599 -0.00464
O6 0.00009 -0.00193 -0.00033
O7 0.01242 -0.00797 0.00519
O8 0.04330 0.07618 -0.01594
O9 -0.00904 -0.01212 -0.00824
O10 -0.03447 0.00251 0.01932
O11 0.00969 -0.00192 -0.01238
O12 0.00393 0.01078 0.01375
O13 -0.00209 0.00050 0.00190
O14 -0.00052 -0.00014 -0.00117
O15 -0.00002 0.00057 0.00024
O16 0.00114 0.00519 0.00192
O17 -0.00304 0.00037 0.00223
O18 -0.00186 0.00081 -0.00047
O19 -0.00001 -0.00156 0.00228
O20 -0.00074 0.00181 0.00122
O21 0.00079 0.00064 0.00332
O22 0.00094 -0.00015 0.00100
O23 0.00183 0.00328 0.00021
O24 -0.00088 0.00569 -0.00359
O25 0.00523 -0.00269 0.00153
O26 -0.00243 0.00120 0.00241
O27 -0.00069 0.00120 0.00192
O28 -0.00058 -0.00404 -0.00228
O29 0.00287 -0.00151 0.00009
O30 -0.00088 0.00593 -0.00211
O31 -0.00241 0.00160 -0.00347
O32 0.00075 -0.00597 -0.00201
O33 -0.00613 -0.01310 -0.00911
O34 0.00056 -0.00221 0.00142
O35 -0.00316 0.00100 0.00122
O36 0.00147 -0.00718 0.00243
Si1 0.00071 -0.00015 -0.00069
Si2 -0.01633 -0.05683 -0.00506
Si3 0.00460 0.00784 0.00009
Ti1 -0.01547 0.00276 0.01916
Ti2 -0.00096 0.00151 -0.00733
Ge1 -0.00213 0.00757 -0.00001
Ge2 -0.00022 -0.00593 -0.00077
Ge3 0.00089 -0.00811 -0.00418
Zr1 -0.00191 0.00535 -0.00515
Zr2 0.01276 0.00189 -0.00089
Ba1 0.00102 0.00131 0.00454
Ba2 -0.00039 -0.00113 -0.00148
Ba3 -0.00137 -0.00055 0.00216
Ba4 -0.00193 -0.00675 -0.00143
Ba5 -0.00296 -0.01078 0.00101
Ba6 0.00019 -0.00740 0.00320
Ba7 0.00095 -0.00138 0.00025
Ba8 -0.00027 -0.00058 -0.00180
Ba9 0.00105 0.01234 -0.00664
Ba10 -0.00090 0.00465 0.00159
Ba11 -0.00019 0.00067 0.00065
Ba12 -0.00094 0.00322 -0.00042
Pb1 0.00234 -0.00291 -0.00050
Pb2 0.00448 0.00703 0.00116

O8 moved by 0.00237 0.00695 0.01308
O1 0.00216 -0.00554 0.00491
O2 -0.00150 0.00156 0.00278
O3 -0.00240 0.00142 0.00492
O4 0.00194 -0.00051 0.00144
O5 -0.00436 0.00843 0.00640
O6 -0.00195 0.00013 0.00053
O7 -0.00029 -0.00122 -0.00641
O8 0.11783 -0.06902 -0.31935
O9 0.00808 0.00993 -0.00199
O10 -0.01153 -0.00861 -0.00691
O11 -0.01496 0.00830 0.01541
O12 0.00068 -0.02006 0.05653
O13 0.00052 -0.00345 0.00459
O14 0.00071 0.00052 0.00202
O15 -0.00044 -0.00117 -0.00061
O16 -0.01375 -0.00330 0.00132
O17 0.00122 0.00010 -0.00226
O18 0.00097 -0.00049 -0.00341
O19 0.00036 -0.00071 0.00084
O20 0.00042 0.00414 0.00308
O21 -0.00155 -0.00317 0.00272
O22 0.00066 0.00236 0.00550
O23 0.00093 -0.00024 0.00147
O24 -0.00521 0.00345 0.01729
O25 -0.00316 0.00645 -0.00388
O26 -0.00529 0.00513 0.00347
O27 0.00018 -0.00042 -0.00006
O28 0.00254 0.00178 -0.00275
O29 0.00322 -0.00496 -0.00291
O30 -0.00210 0.00733 -0.00234
O31 -0.00023 0.00256 0.00148
O32 0.00063 -0.00011 0.00531
O33 0.00851 0.01568 0.00492
O34 0.00095 0.00042 0.00144
O35 0.00076 0.00292 -0.00144
O36 0.00153 0.00114 -0.00249
Si1 0.00112 -0.00329 -0.00851
Si2 -0.10299 0.07033 0.23169
Si3 -0.00687 -0.00353 0.00998
Ti1 0.02396 -0.02806 -0.01568
Ti2 0.00374 -0.00312 -0.00310
Ge1 -0.00218 0.00531 -0.00511
Ge2 0.00085 -0.00262 -0.00268
Ge3 0.00471 -0.01002 0.00307
Zr1 -0.00853 0.01555 -0.01868
Zr2 0.00429 0.00117 0.00459
Ba1 -0.00341 -0.00339 -0.00864
Ba2 0.00396 0.00138 -0.00517
Ba3 0.00303 -0.00098 0.00360
Ba4 -0.00165 0.00511 0.01153
Ba5 0.00066 0.00571 0.00515
Ba6 -0.00647 0.00368 0.00232
Ba7 0.00037 -0.00064 -0.00063
Ba8 0.00120 -0.00036 -0.00553
Ba9 -0.00028 -0.00019 0.00736
Ba10 0.00031 -0.00753 0.00243
Ba11 0.00218 -0.00135 0.00077
Ba12 -0.00021 -0.00259 -0.00042
Pb1 0.00160 0.00430 0.00114
Pb2 -0.00548 -0.00561 -0.00100

O8 moved by -0.00237 -0.00695 -0.01308
O1 0.00083 -0.00780 -0.00039
O2 -0.00285 0.00265 0.00195
O3 0.00066 -0.00198 -0.00066
O4 -0.00320 -0.00174 -0.00346
O5 0.01048 -0.01398 -0.00962
O6 0.00048 -0.00222 -0.00286
O7 0.00189 0.00168 0.00462
O8 -0.10691 0.06443 0.30498
O9 -0.00870 -0.01197 -0.00398
O10 0.01088 0.00882 0.00641
O11 0.01381 -0.01253 -0.01464
O12 -0.00199 0.02063 -0.05576
O13 -0.00188 0.00527 -0.00541
O14 -0.00024 -0.00089 -0.00304
O15 -0.00187 0.00007 -0.00024
O16 0.01544 0.00443 -0.00080
O17 -0.00139 0.00068 0.00430
O18 0.00038 -0.00151 0.00502
O19 0.00072 0.00119 -0.00050
O20 -0.00081 0.00308 -0.00119
O21 0.00344 0.00475 -0.00277
O22 0.00099 -0.00105 -0.00059
O23 0.00050 0.00425 -0.00378
O24 0.00140 -0.00204 -0.01799
O25 0.00416 -0.00216 0.00513
O26 -0.00399 0.00335 0.00416
O27 0.00167 0.00311 0.00254
O28 -0.00037 -0.00217 -0.00178
O29 0.00041 0.00198 -0.00021
O30 -0.00112 0.00676 -0.00196
O31 -0.00259 0.00035 -0.00495
O32 0.00221 -0.00667 -0.00989
O33 -0.01041 -0.01804 -0.00636
O34 0.00045 0.00196 0.00017
O35 -0.00327 0.00398 0.00540
O36 0.00240 -0.00422 0.00461
Si1 0.00036 0.00190 0.00221
Si2 0.09064 -0.06338 -0.21748
Si3 0.00283 0.00581 -0.00250
Ti1 -0.02594 0.03012 0.02103
Ti2 0.00323 -0.00395 -0.00425
Ge1 -0.00232 0.01090 0.00407
Ge2 -0.00042 -0.00867 0.00557
Ge3 0.00185 -0.01092 -0.00643
Zr1 0.00583 -0.00986 0.01795
Zr2 -0.00164 -0.00558 -0.00486
Ba1 0.00404 0.00615 0.00814
Ba2 -0.00423 -0.00116 0.00563
Ba3 -0.00307 0.00178 0.00024
Ba4 0.00038 -0.00329 -0.01228
Ba5 0.00007 -0.00507 -0.00611
Ba6 0.00569 -0.00415 -0.00135
Ba7 0.00142 -0.00230 0.00237
Ba8 -0.00149 -0.00107 0.00130
Ba9 0.00070 -0.00071 -0.00819
Ba10 -0.00024 0.00527 -0.00097
Ba11 -0.00154 0.00146 -0.00034
Ba12 -0.00075 0.00354 -0.00054
Pb1 -0.00180 -0.00488 -0.00093
Pb2 0.00478 0.00560 0.00129

O9 moved by 0.01500 0.00000 0.00000
O1 0.00958 -0.01329 0.01436
O2 0.00026 -0.00034 0.00136
O3 0.00249 -0.00030 0.00200
O4 -0.00262 -0.00254 -0.00053
O5 0.00100 -0.00114 -0.00045
O6 0.00112 -0.00253 0.00022
O7 0.00537 -0.00084 0.00367
O8 0.00038 0.00742 0.00501
O9 -0.33007 -0.16981 0.17022
O10 0.00287 0.00396 0.00101
O11 0.01935 0.00731 -0.00494
O12 -0.00285 0.00667 -0.00304
O13 -0.00265 0.00253 -0.00442
O14 0.00212 -0.00123 -0.00159
O15 0.00469 0.00095 -0.00188
O16 -0.00212 -0.00202 -0.00100
O17 0.03379 -0.00869 -0.04053
O18 0.00350 -0.00421 0.00198
O19 0.00088 -0.00154 0.00020
O20 -0.00418 0.00052 -0.00037
O21 -0.00074 0.00031 0.00003
O22 0.00337 -0.00038 -0.00084
O23 0.00139 0.00162 -0.00132
O24 -0.00377 0.00183 -0.00127
O25 0.00110 0.00366 -0.00031
O26 -0.00144 0.00377 0.00441
O27 0.00324 -0.00037 0.00130
O28 0.01682 0.01990 -0.00577
O29 0.00171 -0.00046 -0.00079
O30 0.00412 0.00699 -0.00225
O31 -0.00030 0.00166 -0.00262
O32 0.00062 -0.00172 -0.00318
O33 -0.00179 -0.00025 -0.00139
O34 0.00096 0.00065 0.00131
O35 -0.00151 0.00182 0.00260
O36 -0.01030 0.00202 -0.00181
Si1 -0.00351 -0.00050 -0.00108
Si2 -0.00641 -0.01405 -0.00227
Si3 0.25296 0.15416 -0.12502
Ti1 0.00467 -0.00150 0.00262
Ti2 -0.00277 -0.00184 -0.00724
Ge1 -0.00333 0.01365 -0.00248
Ge2 0.00026 -0.00423 0.00238
Ge3 -0.00244 -0.01202 -0.00229
Zr1 0.00427 -0.00139 0.00242
Zr2 -0.00356 0.00114 -0.00110
Ba1 0.00789 0.00183 -0.00125
Ba2 -0.00246 -0.00091 0.00203
Ba3 -0.00977 0.00167 0.00001
Ba4 0.01009 0.00071 -0.00211
Ba5 0.00561 -0.00015 -0.00559
Ba6 -0.00203 -0.00007 0.00034
Ba7 -0.00078 0.00006 0.00188
Ba8 -0.00084 -0.00246 -0.00692
Ba9 0.00374 -0.00527 -0.00072
Ba10 -0.00153 0.00244 0.00165
Ba11 -0.00106 0.00099 0.00003
Ba12 -0.00152 -0.00284 0.00280
Pb1 -0.00555 0.01020 0.01055
Pb2 0.00166 -0.00156 0.00202

O9 moved by -0.01500 0.00000 0.00000
O1 -0.00655 -0.00011 -0.00965
O2 -0.00465 0.00456 0.00341
O3 -0.00423 -0.00025 0.00229
O4 0.00132 0.00029 -0.00149
O5 0.00496 -0.00417 -0.00259
O6 -0.00261 0.00046 -0.00256
O7 -0.00393 0.00147 -0.00559
O8 -0.00090 -0.01061 -0.00442
O9 0.31686 0.15446 -0.16458
O10 -0.00413 -0.00392 -0.00113
O11 -0.02060 -0.01183 0.00567
O12 0.00167 -0.00558 0.00283
O13 0.00126 -0.00068 0.00352
O14 -0.00164 0.00086 0.00060
O15 -0.00699 -0.00205 0.00099
O16 0.00363 0.00306 0.00150
O17 -0.03347 0.00929 0.04161
O18 -0.00217 0.00220 -0.00041
O19 0.00022 0.00197 0.00020
O20 0.00383 0.00656 0.00223
O21 0.00264 0.00126 -0.00010
O22 -0.00170 0.00167 0.00580
O23 0.00006 0.00235 -0.00099
O24 -0.00010 -0.00042 0.00100
O25 -0.00010 0.00064 0.00149
O26 -0.00787 0.00473 0.00321
O27 -0.00146 0.00308 0.00119
O28 -0.01438 -0.01986 0.00115
O29 0.00190 -0.00249 -0.00228
O30 -0.00737 0.00711 -0.00203
O31 -0.00247 0.00125 -0.00084
O32 0.00221 -0.00501 -0.00134
O33 0.00005 -0.00186 0.00001
O34 0.00050 0.00176 0.00029
O35 -0.00095 0.00503 0.00128
O36 0.01412 -0.00552 0.00432
Si1 0.00498 -0.00088 -0.00526
Si2 0.00593 0.01872 0.00125
Si3 -0.24420 -0.13841 0.12143
Ti1 -0.00650 0.00348 0.00299
Ti2 0.00977 -0.00530 -0.00001
Ge1 -0.00111 0.00251 0.00141
Ge2 0.00011 -0.00698 0.00045
Ge3 0.00900 -0.00896 -0.00110
Zr1 -0.00692 0.00695 -0.00312
Zr2 0.00641 -0.00543 0.00087
Ba1 -0.00728 0.00090 0.00079
Ba2 0.00215 0.00111 -0.00162
Ba3 0.00973 -0.00088 0.00381
Ba4 -0.01164 0.00089 0.00118
Ba5 -0.00499 0.00077 0.00463
Ba6 0.00154 -0.00029 0.00100
Ba7 0.00258 -0.00300 -0.00016
Ba8 0.00059 0.00105 0.00262
Ba9 -0.00329 0.00451 -0.00010
Ba10 0.00103 -0.00423 -0.00025
Ba11 0.00171 -0.00091 0.00043
Ba12 0.00061 0.00374 -0.00373
Pb1 0.00536 -0.01067 -0.01027
Pb2 -0.00256 0.00159 -0.00177

O9 moved by 0.00478 0.01422 0.00000
O1 -0.00163 -0.01084 0.00101
O2 -0.00387 0.00260 0.00180
O3 -0.00029 -0.00120 0.00174
O4 -0.00084 -0.00022 -0.00381
O5 0.00261 -0.00183 -0.00207
O6 -0.00078 -0.00065 -0.00239
O7 0.00272 -0.00212 0.00107
O8 0.00781 0.00967 0.00770
O9 -0.26584 -0.27613 0.17096
O10 0.00320 0.00342 0.00006
O11 0.01431 -0.00150 -0.00323
O12 0.00235 0.00773 -0.00562
O13 -0.00109 0.00134 -0.00123
O14 0.00040 -0.00022 0.00001
O15 -0.00082 -0.00120 -0.00060
O16 0.00011 0.00106 0.00408
O17 0.00125 -0.01293 -0.00310
O18 -0.00032 -0.00136 0.00177
O19 -0.00108 0.00289 -0.00086
O20 -0.00394 0.01265 0.01267
O21 0.00319 0.00446 0.00070
O22 0.00065 -0.00085 0.00323
O23 0.00021 0.00298 0.00014
O24 -0.00205 0.00024 0.00143
O25 0.00209 0.00629 0.00014
O26 -0.00371 0.00388 0.00285
O27 -0.00164 0.00640 0.00127
O28 0.02528 0.01286 -0.00625
O29 0.00279 0.00202 -0.00156
O30 0.00030 0.00854 -0.00138
O31 -0.00106 0.00179 -0.00269
O32 0.00237 -0.00403 -0.00802
O33 0.00220 0.00445 -0.00214
O34 -0.00186 -0.00010 -0.00062
O35 -0.00367 0.00696 0.00345
O36 0.00187 0.03249 -0.04281
Si1 0.00040 0.00029 -0.00270
Si2 -0.01485 -0.00779 0.00116
Si3 0.22526 0.21013 -0.12831
Ti1 -0.00229 -0.00419 0.00041
Ti2 0.00342 -0.00113 -0.00446
Ge1 -0.00056 0.00787 0.00204
Ge2 0.00180 -0.01048 -0.00039
Ge3 -0.00180 -0.01818 -0.00150
Zr1 -0.00227 -0.00158 0.00626
Zr2 0.00372 -0.00639 -0.00136
Ba1 0.00293 0.00861 -0.00092
Ba2 -0.00103 -0.00114 0.00270
Ba3 -0.00375 0.00450 0.00090
Ba4 0.00072 0.00759 -0.00052
Ba5 0.00147 0.00673 -0.00549
Ba6 -0.00157 -0.00047 -0.00094
Ba7 0.00131 -0.00233 0.00110
Ba8 -0.00235 0.00009 -0.00790
Ba9 -0.00022 -0.01077 -0.00138
Ba10 0.00448 0.00698 -0.00137
Ba11 0.00080 -0.00100 0.00019
Ba12 -0.00393 -0.00031 0.00367
Pb1 0.00029 0.00324 0.00048
Pb2 0.00680 -0.00979 0.01065

O9 moved by -0.00478 -0.01422 0.00000
O1 0.00451 -0.00240 0.00348
O2 -0.00049 0.00165 0.00300
O3 -0.00145 0.00066 0.00253
O4 -0.00044 -0.00202 0.00183
O5 0.00337 -0.00351 -0.00101
O6 -0.00072 -0.00141 0.00005
O7 -0.00124 0.00278 -0.00294
O8 -0.00853 -0.01300 -0.00723
O9 0.24769 0.26518 -0.16431
O10 -0.00449 -0.00335 -0.00016
O11 -0.01534 -0.00279 0.00386
O12 -0.00362 -0.00671 0.00548
O13 -0.00026 0.00047 0.00043
O14 0.00009 -0.00014 -0.00102
O15 -0.00154 0.00007 -0.00025
O16 0.00145 0.00003 -0.00365
O17 -0.00188 0.01377 0.00549
O18 0.00165 -0.00059 -0.00025
O19 0.00215 -0.00247 0.00124
O20 0.00349 -0.00540 -0.01058
O21 -0.00129 -0.00288 -0.00076
O22 0.00102 0.00215 0.00167
O23 0.00122 0.00101 -0.00243
O24 -0.00181 0.00117 -0.00170
O25 -0.00108 -0.00202 0.00104
O26 -0.00556 0.00461 0.00480
O27 0.00351 -0.00381 0.00121
O28 -0.02258 -0.01307 0.00161
O29 0.00082 -0.00500 -0.00150
O30 -0.00347 0.00553 -0.00291
O31 -0.00173 0.00113 -0.00078
O32 0.00049 -0.00271 0.00342
O33 -0.00391 -0.00649 0.00073
O34 0.00324 0.00248 0.00223
O35 0.00116 -0.00011 0.00047
O36 0.00198 -0.03519 0.04406
Si1 0.00105 -0.00169 -0.00361
Si2 0.01455 0.01236 -0.00224
Si3 -0.21172 -0.19855 0.12397
Ti1 0.00041 0.00620 0.00525
Ti2 0.00361 -0.00597 -0.00284
Ge1 -0.00392 0.00824 -0.00316
Ge2 -0.00140 -0.00074 0.00324
Ge3 0.00833 -0.00271 -0.00189
Zr1 -0.00041 0.00723 -0.00704
Zr2 -0.00090 0.00211 0.00113
Ba1 -0.00232 -0.00589 0.00039
Ba2 0.00073 0.00133 -0.00227
Ba3 0.00372 -0.00372 0.00295
Ba4 -0.00192 -0.00663 -0.00043
Ba5 -0.00083 -0.00615 0.00451
Ba6 0.00112 0.00009 0.00229
Ba7 0.00048 -0.00059 0.00061
Ba8 0.00208 -0.00149 0.00360
Ba9 0.00066 0.00998 0.00054
Ba10 -0.00458 -0.00915 0.00282
Ba11 -0.00015 0.00110 0.00028
Ba12 0.00297 0.00127 -0.00460
Pb1 -0.00046 -0.00391 -0.00032
Pb2 -0.00754 0.00971 -0.01031

O9 moved by 0.00237 0.00695 0.01308
O1 0.01084 -0.01388 0.00755
O2 -0.00163 0.00009 0.00002
O3 -0.00011 -0.00035 0.00203
O4 -0.00122 -0.00327 -0.00137
O5 0.00330 -0.00145 0.00181
O6 -0.00003 -0.00260 0.00049
O7 0.00356 -0.00103 -0.00028
O8 0.00656 0.00786 0.00235
O9 0.02059 -0.02758 -0.10347
O10 0.00094 0.00060 -0.00146
O11 0.00059 -0.00419 -0.00459
O12 -0.00009 0.00031 -0.00346
O13 -0.00060 0.00020 0.00325
O14 -0.00068 0.00106 0.00138
O15 -0.00383 -0.00143 0.00145
O16 0.00158 0.00373 0.00285
O17 -0.03562 0.00006 0.01901
O18 -0.00131 0.00116 -0.00014
O19 -0.00166 0.00345 -0.00187
O20 -0.00307 0.02036 0.01133
O21 0.00357 0.00464 0.00264
O22 -0.00216 0.00162 0.00316
O23 0.00036 0.00401 0.00181
O24 -0.00040 0.00288 0.00436
O25 0.00113 0.00421 -0.00005
O26 -0.00426 0.00323 0.00262
O27 -0.00020 0.00387 0.00088
O28 0.01601 0.00889 -0.01355
O29 0.00239 0.00015 -0.00166
O30 -0.00045 0.00782 -0.00233
O31 -0.00334 0.00094 0.00028
O32 0.00069 -0.00636 0.00014
O33 -0.00102 -0.00146 0.00156
O34 0.00120 -0.00035 0.00166
O35 -0.00077 0.00308 0.00138
O36 -0.00169 -0.02323 0.00427
Si1 0.00308 -0.00094 -0.00465
Si2 -0.00731 0.00089 0.00735
Si3 -0.00301 0.02104 0.06078
Ti1 -0.00175 -0.00342 -0.00200
Ti2 0.00316 -0.00081 -0.00524
Ge1 -0.00295 0.01370 -0.00151
Ge2 0.00248 -0.01327 -0.00205
Ge3 0.00045 -0.01462 -0.00090
Zr1 -0.00224 0.00429 -0.00107
Zr2 0.00276 -0.00406 0.00362
Ba1 0.00039 0.00451 0.01756
Ba2 -0.00008 0.00059 0.00022
Ba3 -0.00037 0.00229 0.00502
Ba4 -0.00083 0.00350 0.00714
Ba5 -0.00488 -0.00098 -0.01369
Ba6 -0.00083 -0.00146 -0.00187
Ba7 0.00169 -0.00223 0.00006
Ba8 -0.00445 -0.00339 -0.00671
Ba9 0.00042 -0.00433 0.00246
Ba10 0.00189 0.00168 0.00688
Ba11 0.00030 -0.00045 -0.00083
Ba12 0.00061 0.00334 -0.00134
Pb1 0.00390 -0.00700 -0.00805
Pb2 -0.00159 0.00411 -0.00520

O9 moved by -0.00237 -0.00695 -0.01308
O1 -0.00780 0.00052 -0.00302
O2 -0.00273 0.00414 0.00474
O3 -0.00163 -0.00020 0.00224
O4 -0.00006 0.00101 -0.00063
O5 0.00270 -0.00389 -0.00485
O6 -0.00147 0.00053 -0.00282
O7 -0.00214 0.00170 -0.00160
O8 -0.00722 -0.01114 -0.00173
O9 -0.01889 0.02752 0.09406
O10 -0.00222 -0.00054 0.00137
O11 -0.00140 -0.00014 0.00513
O12 -0.00111 0.00081 0.00324
O13 -0.00073 0.00161 -0.00408
O14 0.00115 -0.00142 -0.00238
O15 0.00148 0.00031 -0.00231
O16 0.00000 -0.00266 -0.00237
O17 0.03573 0.00087 -0.01682
O18 0.00262 -0.00313 0.00169
O19 0.00271 -0.00299 0.00222
O20 0.00264 -0.01287 -0.00922
O21 -0.00162 -0.00299 -0.00273
O22 0.00379 -0.00031 0.00174
O23 0.00103 -0.00001 -0.00410
O24 -0.00344 -0.00151 -0.00460
O25 -0.00013 0.00005 0.00126
O26 -0.00504 0.00528 0.00504
O27 0.00202 -0.00122 0.00160
O28 -0.01380 -0.00933 0.00892
O29 0.00123 -0.00314 -0.00144
O30 -0.00278 0.00625 -0.00198
O31 0.00050 0.00198 -0.00373
O32 0.00215 -0.00042 -0.00464
O33 -0.00072 -0.00066 -0.00292
O34 0.00022 0.00278 -0.00004
O35 -0.00171 0.00375 0.00252
O36 0.00563 0.01996 -0.00176
Si1 -0.00158 -0.00046 -0.00165
Si2 0.00685 0.00363 -0.00845
Si3 -0.00337 -0.02037 -0.05166
Ti1 -0.00014 0.00546 0.00757
Ti2 0.00389 -0.00635 -0.00206
Ge1 -0.00150 0.00245 0.00042
Ge2 -0.00207 0.00203 0.00492
Ge3 0.00614 -0.00626 -0.00249
Zr1 -0.00047 0.00132 0.00039
Zr2 0.00009 -0.00022 -0.00382
Ba1 -0.00007 -0.00192 -0.01675
Ba2 -0.00021 -0.00040 0.00022
Ba3 0.00037 -0.00154 -0.00119
Ba4 -0.00068 -0.00200 -0.00801
Ba5 0.00555 0.00156 0.01270
Ba6 0.00039 0.00109 0.00319
Ba7 0.00012 -0.00069 0.00167
Ba8 0.00413 0.00197 0.00247
Ba9 -0.00001 0.00363 -0.00326
Ba10 -0.00192 -0.00391 -0.00540
Ba11 0.00035 0.00055 0.00128
Ba12 -0.00153 -0.00240 0.00035
Pb1 -0.00407 0.00638 0.00822
Pb2 0.00074 -0.00405 0.00537

O10 moved by 0.01500 0.00000 0.00000
O1 0.00515 -0.00945 0.00169
O2 0.01689 -0.00709 -0.01842
O3 -0.00274 -0.00013 0.00234
O4 0.00827 -0.00044 -0.00114
O5 0.00566 -0.00473 -0.00249
O6 -0.00063 -0.00113 -0.00381
O7 -0.00368 0.00452 -0.00479
O8 0.05406 0.01624 -0.03200
O9 0.00312 0.00182 -0.00332
O10 -0.42097 -0.19920 -0.02774
O11 0.00178 0.02758 0.01134
O12 0.04358 0.00004 0.03455
O13 0.00224 -0.00206 0.00218
O14 -0.00029 0.00056 0.00147
O15 -0.00279 -0.00311 0.00010
O16 0.00984 0.00130 -0.00077
O17 0.00338 -0.00198 -0.00076
O18 0.02248 -0.01424 0.02497
O19 -0.00472 0.01719 -0.01620
O20 -0.00280 0.00596 0.00115
O21 -0.00354 -0.00231 0.00092
O22 -0.00053 0.00308 0.00359
O23 -0.00107 0.00251 -0.00357
O24 -0.00151 -0.00044 -0.00169
O25 0.00727 0.00056 0.00236
O26 -0.00498 0.00603 0.00492
O27 0.03784 0.02114 0.00054
O28 0.00392 -0.00373 -0.00240
O29 0.00874 -0.00529 -0.00418
O30 0.00012 0.00900 -0.00365
O31 -0.00261 0.00150 0.00019
O32 0.00085 -0.00251 0.00081
O33 -0.00393 -0.00391 -0.00277
O34 0.00059 0.00387 0.00168
O35 -0.00724 0.02293 0.01796
O36 0.00083 -0.00047 -0.00041
Si1 0.00343 -0.00219 -0.00537
Si2 0.19165 0.09198 0.01510
Si3 -0.00473 0.00113 0.00643
Ti1 -0.00839 0.00946 0.00996
Ti2 0.00743 -0.00665 -0.00114
Ge1 -0.01207 0.01430 0.00959
Ge2 0.00993 -0.00957 0.00831
Ge3 -0.01134 -0.01623 -0.00004
Zr1 -0.01239 0.01649 -0.01698
Zr2 0.05781 0.01618 -0.00012
Ba1 -0.00258 -0.00252 -0.00341
Ba2 0.01236 0.00183 -0.00137
Ba3 0.00244 0.00842 0.00327
Ba4 -0.01677 0.00349 -0.00080
Ba5 -0.00045 -0.00451 0.00446
Ba6 0.01208 0.00069 0.00281
Ba7 -0.00161 -0.00321 0.00436
Ba8 -0.00178 0.00028 -0.00206
Ba9 0.00757 0.00583 0.00091
Ba10 0.00123 -0.01024 0.00230
Ba11 -0.00252 -0.00150 -0.00338
Ba12 -0.00231 0.00116 -0.00065
Pb1 -0.00887 0.00661 -0.00837
Pb2 0.00731 -0.00480 -0.00642

O10 moved by -0.01500 0.00000 0.00000
O1 -0.00219 -0.00381 0.00288
O2 -0.02155 0.01155 0.02364
O3 0.00106 -0.00045 0.00192
O4 -0.00960 -0.00182 -0.00081
O5 0.00030 -0.00060 -0.00057
O6 -0.00081 -0.00094 0.00152
O7 0.00514 -0.00404 0.00302
O8 -0.05371 -0.01890 0.03190
O9 -0.00387 -0.00393 -0.00262
O10 0.40820 0.19032 0.02536
O11 -0.00303 -0.03221 -0.01091
O12 -0.04413 0.00123 -0.03419
O13 -0.00359 0.00388 -0.00301
O14 0.00082 -0.00097 -0.00253
O15 0.00054 0.00204 -0.00097
O16 -0.00838 -0.00028 0.00121
O17 -0.00356 0.00284 0.00282
O18 -0.02149 0.01263 -0.02397
O19 0.00608 -0.01684 0.01676
O20 0.00242 0.00122 0.00077
O21 0.00541 0.00392 -0.00100
O22 0.00221 -0.00181 0.00133
O23 0.00249 0.00144 0.00130
O24 -0.00241 0.00186 0.00141
O25 -0.00637 0.00370 -0.00120
O26 -0.00428 0.00242 0.00270
O27 -0.03682 -0.01889 0.00195
O28 -0.00176 0.00337 -0.00213
O29 -0.00520 0.00231 0.00113
O30 -0.00336 0.00499 -0.00063
O31 -0.00019 0.00142 -0.00367
O32 0.00195 -0.00420 -0.00534
O33 0.00217 0.00188 0.00141
O34 0.00080 -0.00148 -0.00013
O35 0.00506 -0.01618 -0.01424
O36 0.00310 -0.00257 0.00253
Si1 -0.00202 0.00085 -0.00092
Si2 -0.17403 -0.07430 -0.01341
Si3 0.00071 0.00108 0.00101
Ti1 0.00663 -0.00744 -0.00432
Ti2 -0.00052 -0.00039 -0.00621
Ge1 0.00765 0.00178 -0.01085
Ge2 -0.00954 -0.00167 -0.00551
Ge3 0.01807 -0.00453 -0.00336
Zr1 0.00980 -0.01086 0.01621
Zr2 -0.06190 -0.02473 -0.00023
Ba1 0.00327 0.00526 0.00290
Ba2 -0.01274 -0.00166 0.00196
Ba3 -0.00268 -0.00755 0.00056
Ba4 0.01523 -0.00172 -0.00010
Ba5 0.00119 0.00513 -0.00532
Ba6 -0.01256 -0.00103 -0.00166
Ba7 0.00339 0.00033 -0.00270
Ba8 0.00152 -0.00169 -0.00220
Ba9 -0.00688 -0.00694 -0.00173
Ba10 -0.00117 0.00811 -0.00088
Ba11 0.00316 0.00164 0.00391
Ba12 0.00138 -0.00024 -0.00030
Pb1 0.00869 -0.00725 0.00873
Pb2 -0.00809 0.00473 0.00677

O10 moved by 0.00478 0.01422 0.00000
O1 0.00296 -0.00817 0.00242
O2 0.00361 -0.00802 -0.00763
O3 -0.00286 0.00093 0.00481
O4 0.00239 -0.00173 -0.00095
O5 0.00439 -0.00375 -0.00110
O6 -0.00132 -0.00091 -0.00253
O7 -0.00136 0.00892 -0.01028
O8 0.03429 -0.00428 -0.01815
O9 0.00451 0.00197 -0.00429
O10 -0.32313 -0.26836 -0.03552
O11 0.03247 0.05628 0.02748
O12 0.01788 -0.01068 0.01500
O13 0.00042 -0.00025 -0.00011
O14 -0.00048 0.00085 0.00085
O15 -0.00331 -0.00212 -0.00141
O16 0.00501 0.00022 -0.00065
O17 0.00100 0.00014 -0.00019
O18 0.00750 -0.01403 0.01256
O19 0.00601 0.02300 -0.02134
O20 -0.00148 0.00845 -0.00045
O21 -0.00297 -0.00177 -0.00202
O22 0.00034 0.00486 0.00435
O23 0.00035 0.00196 -0.00549
O24 -0.00130 -0.00025 -0.00116
O25 0.00253 0.00132 0.00336
O26 -0.00564 0.00765 0.00491
O27 0.03064 0.01777 0.00059
O28 0.00006 0.00456 -0.00242
O29 0.00414 -0.00397 -0.00468
O30 -0.00092 0.01188 -0.00293
O31 -0.00134 0.00053 0.00190
O32 0.00159 -0.00352 -0.00056
O33 -0.00463 -0.00388 0.00173
O34 0.00304 0.00507 0.00247
O35 0.00188 0.02577 0.02048
O36 0.00148 0.00197 0.00060
Si1 0.00232 -0.00296 -0.00767
Si2 0.14288 0.13740 0.01649
Si3 -0.00470 -0.00294 0.00546
Ti1 -0.00311 0.00895 0.00610
Ti2 0.00723 -0.00941 0.00180
Ge1 -0.00603 0.01159 0.00363
Ge2 0.00813 -0.01178 0.01285
Ge3 -0.00493 -0.01749 -0.00032
Zr1 -0.00505 0.01214 -0.00664
Zr2 0.03823 0.03616 -0.00001
Ba1 -0.00484 -0.00182 -0.00506
Ba2 0.00684 0.00797 -0.00430
Ba3 0.01038 -0.00485 0.00219
Ba4 -0.00948 0.00411 -0.00099
Ba5 -0.00137 -0.00287 0.00399
Ba6 0.00578 0.00559 0.00465
Ba7 -0.00177 -0.00273 0.00460
Ba8 0.00005 -0.00173 -0.00142
Ba9 0.00517 0.00679 -0.00058
Ba10 -0.00187 -0.01622 0.00347
Ba11 -0.00197 -0.00087 -0.00352
Ba12 -0.00034 -0.00027 -0.00125
Pb1 -0.00329 0.00277 -0.00327
Pb2 0.00396 -0.00593 -0.00979

O10 moved by -0.00478 -0.01422 0.00000
O1 0.00002 -0.00515 0.00214
O2 -0.00785 0.01239 0.01242
O3 0.00112 -0.00151 -0.00054
O4 -0.00370 -0.00052 -0.00107
O5 0.00157 -0.00156 -0.00195
O6 -0.00016 -0.00115 0.00018
O7 0.00283 -0.00827 0.00836
O8 -0.03477 0.00088 0.01875
O9 -0.00520 -0.00412 -0.00168
O10 0.31009 0.26252 0.03271
O11 -0.03254 -0.05926 -0.02610
O12 -0.01937 0.01170 -0.01540
O13 -0.00180 0.00209 -0.00076
O14 0.00096 -0.00122 -0.00183
O15 0.00097 0.00099 0.00054
O16 -0.00346 0.00086 0.00114
O17 -0.00116 0.00065 0.00222
O18 -0.00603 0.01221 -0.01102
O19 -0.00503 -0.02298 0.02223
O20 0.00113 -0.00129 0.00240
O21 0.00492 0.00342 0.00195
O22 0.00131 -0.00356 0.00062
O23 0.00108 0.00201 0.00325
O24 -0.00259 0.00167 0.00091
O25 -0.00158 0.00296 -0.00219
O26 -0.00365 0.00083 0.00272
O27 -0.02928 -0.01541 0.00189
O28 0.00211 -0.00496 -0.00211
O29 -0.00057 0.00104 0.00164
O30 -0.00233 0.00215 -0.00134
O31 -0.00147 0.00240 -0.00538
O32 0.00125 -0.00323 -0.00402
O33 0.00294 0.00187 -0.00312
O34 -0.00165 -0.00269 -0.00094
O35 -0.00444 -0.01932 -0.01697
O36 0.00247 -0.00505 0.00150
Si1 -0.00082 0.00158 0.00133
Si2 -0.12713 -0.12499 -0.01538
Si3 0.00065 0.00520 0.00201
Ti1 0.00127 -0.00702 -0.00052
Ti2 -0.00020 0.00229 -0.00908
Ge1 0.00157 0.00462 -0.00473
Ge2 -0.00785 0.00055 -0.01015
Ge3 0.01161 -0.00339 -0.00308
Zr1 0.00245 -0.00665 0.00605
Zr2 -0.04036 -0.04232 -0.00043
Ba1 0.00545 0.00460 0.00452
Ba2 -0.00716 -0.00775 0.00485
Ba3 -0.01042 0.00576 0.00164
Ba4 0.00794 -0.00231 0.00008
Ba5 0.00206 0.00354 -0.00487
Ba6 -0.00625 -0.00593 -0.00340
Ba7 0.00360 -0.00020 -0.00293
Ba8 -0.00032 0.00031 -0.00285
Ba9 -0.00449 -0.00805 -0.00026
Ba10 0.00192 0.01400 -0.00201
Ba11 0.00265 0.00096 0.00403
Ba12 -0.00059 0.00120 0.00032
Pb1 0.00310 -0.00330 0.00350
Pb2 -0.00483 0.00592 0.01023

O10 moved by 0.00237 0.00695 0.01308
O1 0.00186 -0.00640 0.00235
O2 -0.00724 -0.00303 -0.00167
O3 -0.00242 0.00300 0.00441
O4 0.00152 -0.00143 0.00014
O5 0.00275 -0.00155 0.00034
O6 -0.00249 -0.00093 0.00037
O7 -0.00047 -0.00174 -0.00415
O8 -0.01228 -0.01092 -0.00579
O9 0.00297 0.00021 -0.00509
O10 -0.18153 -0.15514 -0.10113
O11 0.02568 0.04710 0.00917
O12 0.03425 -0.00396 0.01428
O13 0.00087 -0.00162 0.00223
O14 0.00015 0.00114 0.00233
O15 -0.00166 -0.00272 0.00016
O16 0.00245 0.00057 0.00059
O17 0.00097 -0.00071 -0.00038
O18 0.01439 -0.00876 0.00947
O19 -0.00319 0.00071 -0.00714
O20 -0.00008 0.00496 0.00051
O21 -0.00050 -0.00289 0.00073
O22 0.00051 0.00320 0.00544
O23 -0.00068 -0.00072 0.00052
O24 -0.00344 0.00049 0.00127
O25 0.00149 0.00258 0.00108
O26 -0.00486 0.00538 0.00397
O27 0.01737 0.01056 0.00016
O28 0.00055 0.00214 -0.00271
O29 0.00394 -0.00427 -0.00428
O30 -0.00137 0.00938 -0.00303
O31 -0.00026 0.00339 0.00298
O32 0.00197 -0.00246 0.00148
O33 -0.00383 0.00039 0.00163
O34 0.00136 0.00199 0.00656
O35 0.00521 0.02406 0.01285
O36 0.00156 0.00053 0.00037
Si1 0.00095 -0.00431 -0.00830
Si2 0.08381 0.08023 0.05880
Si3 -0.00369 -0.00061 0.00585
Ti1 0.00104 0.00129 0.00163
Ti2 0.00533 -0.00207 -0.00387
Ge1 -0.00254 0.00710 -0.00090
Ge2 0.00341 -0.00472 0.00174
Ge3 -0.00137 -0.01408 0.00116
Zr1 -0.00790 0.01330 -0.01104
Zr2 0.02050 0.01701 0.02132
Ba1 -0.00366 -0.00223 -0.00482
Ba2 0.00500 0.00388 -0.00704
Ba3 0.00582 -0.00202 0.00601
Ba4 -0.00473 0.00230 0.00365
Ba5 0.00057 0.00173 -0.00056
Ba6 0.00344 0.00491 -0.00249
Ba7 0.00044 -0.00087 0.00114
Ba8 -0.00003 -0.00115 -0.00258
Ba9 0.00273 0.00314 0.00531
Ba10 -0.00083 -0.01026 0.00413
Ba11 -0.00138 -0.00188 -0.00308
Ba12 -0.00046 -0.00024 -0.00169
Pb1 -0.00374 0.00441 -0.00498
Pb2 0.00178 -0.00734 -0.00940

O10 moved by -0.00237 -0.00695 -0.01308
O1 0.00112 -0.00693 0.00220
O2 0.00299 0.00721 0.00631
O3 0.00066 -0.00353 -0.00014
O4 -0.00278 -0.00083 -0.00216
O5 0.00322 -0.00377 -0.00339
O6 0.00096 -0.00113 -0.00273
O7 0.00193 0.00232 0.00231
O8 0.01138 0.00773 0.00666
O9 -0.00366 -0.00235 -0.00088
O10 0.17593 0.15230 0.10136
O11 -0.02603 -0.05042 -0.00861
O12 -0.03504 0.00502 -0.01450
O13 -0.00223 0.00345 -0.00308
O14 0.00032 -0.00149 -0.00333
O15 -0.00068 0.00161 -0.00102
O16 -0.00094 0.00050 -0.00010
O17 -0.00113 0.00151 0.00241
O18 -0.01316 0.00685 -0.00792
O19 0.00433 -0.00010 0.00743
O20 -0.00032 0.00225 0.00142
O21 0.00242 0.00448 -0.00081
O22 0.00114 -0.00188 -0.00053
O23 0.00213 0.00472 -0.00286
O24 -0.00040 0.00092 -0.00152
O25 -0.00051 0.00170 0.00013
O26 -0.00444 0.00312 0.00368
O27 -0.01559 -0.00793 0.00228
O28 0.00162 -0.00253 -0.00182
O29 -0.00033 0.00130 0.00119
O30 -0.00186 0.00470 -0.00127
O31 -0.00254 -0.00046 -0.00645
O32 0.00089 -0.00430 -0.00604
O33 0.00216 -0.00246 -0.00302
O34 0.00003 0.00037 -0.00489
O35 -0.00787 -0.01749 -0.00904
O36 0.00239 -0.00359 0.00174
Si1 0.00054 0.00289 0.00200
Si2 -0.07921 -0.07317 -0.06069
Si3 -0.00036 0.00286 0.00160
Ti1 -0.00291 0.00064 0.00391
Ti2 0.00172 -0.00502 -0.00346
Ge1 -0.00193 0.00912 -0.00013
Ge2 -0.00298 -0.00653 0.00116
Ge3 0.00794 -0.00686 -0.00456
Zr1 0.00520 -0.00769 0.01037
Zr2 -0.01884 -0.02177 -0.02112
Ba1 0.00427 0.00498 0.00430
Ba2 -0.00527 -0.00355 0.00809
Ba3 -0.00588 0.00287 -0.00216
Ba4 0.00316 -0.00047 -0.00454
Ba5 0.00012 -0.00104 -0.00034
Ba6 -0.00398 -0.00528 0.00328
Ba7 0.00136 -0.00207 0.00061
Ba8 -0.00024 -0.00026 -0.00168
Ba9 -0.00226 -0.00402 -0.00613
Ba10 0.00089 0.00800 -0.00269
Ba11 0.00207 0.00196 0.00353
Ba12 -0.00048 0.00117 0.00075
Pb1 0.00356 -0.00496 0.00521
Pb2 -0.00263 0.00732 0.00973

O11 moved by 0.01500 0.00000 0.00000
O1 0.00606 -0.00679 0.00156
O2 0.00119 0.00306 0.00115
O3 0.00596 -0.00511 -0.00846
O4 0.00311 -0.00087 -0.00041
O5 0.00538 -0.00366 -0.00126
O6 0.00124 -0.00114 -0.00148
O7 -0.00320 -0.00177 0.00665
O8 -0.00107 -0.01204 -0.01050
O9 0.01981 0.00796 -0.01027
O10 0.00191 0.03353 0.01139
O11 -0.12369 0.10122 0.04159
O12 0.01111 -0.04291 0.01275
O13 0.00105 -0.00149 0.00164
O14 0.00057 -0.00247 -0.00210
O15 0.00007 -0.00035 0.00039
O16 0.00293 0.00061 -0.00038
O17 0.00570 -0.00058 -0.00033
O18 0.00281 -0.00034 0.00281
O19 -0.00014 0.00292 -0.00118
O20 -0.00053 0.00641 0.00099
O21 -0.00190 -0.00009 0.00108
O22 -0.00285 -0.00098 0.00185
O23 -0.00044 0.00308 -0.00077
O24 -0.00169 0.00113 0.00022
O25 0.00179 0.00078 0.00076
O26 -0.00463 0.00258 0.00437
O27 0.00328 0.00178 0.00134
O28 0.00610 0.00025 -0.00250
O29 0.00482 -0.00529 -0.00269
O30 -0.00114 0.00295 -0.00247
O31 -0.00445 0.00175 -0.00345
O32 -0.00039 -0.00316 0.00030
O33 -0.00221 -0.00167 -0.00047
O34 -0.00119 0.00092 -0.00084
O35 -0.00148 0.00625 0.00345
O36 0.00194 0.00065 -0.00084
Si1 0.00609 0.00545 0.00336
Si2 0.08424 -0.08691 -0.04385
Si3 -0.00958 -0.00330 0.00875
Ti1 -0.00352 0.00411 0.00458
Ti2 0.00303 -0.00223 -0.00557
Ge1 -0.00811 0.00786 0.00090
Ge2 0.00389 -0.00769 0.00158
Ge3 -0.00008 -0.00758 -0.00124
Zr1 -0.00654 0.01134 -0.01142
Zr2 -0.00731 -0.00955 -0.00131
Ba1 0.00178 -0.00251 -0.00573
Ba2 0.00522 -0.00380 0.00537
Ba3 -0.00382 0.00501 0.00052
Ba4 -0.00823 0.00349 0.00087
Ba5 0.00129 -0.00131 0.00242
Ba6 0.00274 -0.00106 -0.00093
Ba7 -0.00005 -0.00111 0.00097
Ba8 -0.00337 0.00059 -0.00157
Ba9 0.00282 0.00029 0.00053
Ba10 0.00694 0.00074 -0.00077
Ba11 -0.00096 0.00046 0.00110
Ba12 -0.00223 0.00133 -0.00130
Pb1 -0.00409 0.00078 -0.00090
Pb2 0.00400 -0.00151 -0.00019

O11 moved by -0.01500 0.00000 0.00000
O1 -0.00310 -0.00655 0.00302
O2 -0.00555 0.00113 0.00361
O3 -0.00778 0.00464 0.01292
O4 -0.00441 -0.00140 -0.00159
O5 0.00060 -0.00166 -0.00177
O6 -0.00272 -0.00094 -0.00084
O7 0.00475 0.00234 -0.00837
O8 0.00040 0.00887 0.01111
O9 -0.02014 -0.00991 0.00418
O10 -0.00289 -0.03341 -0.01146
O11 0.12464 -0.10475 -0.04090
O12 -0.01252 0.04362 -0.01283
O13 -0.00242 0.00332 -0.00250
O14 -0.00008 0.00212 0.00111
O15 -0.00237 -0.00076 -0.00127
O16 -0.00139 0.00045 0.00086
O17 -0.00588 0.00136 0.00230
O18 -0.00147 -0.00168 -0.00126
O19 0.00122 -0.00248 0.00155
O20 0.00012 0.00080 0.00094
O21 0.00381 0.00169 -0.00115
O22 0.00453 0.00228 0.00306
O23 0.00186 0.00090 -0.00153
O24 -0.00218 0.00028 -0.00046
O25 -0.00079 0.00350 0.00044
O26 -0.00462 0.00591 0.00325
O27 -0.00143 0.00089 0.00115
O28 -0.00396 -0.00059 -0.00203
O29 -0.00121 0.00235 -0.00040
O30 -0.00206 0.01118 -0.00182
O31 0.00167 0.00117 0.00000
O32 0.00322 -0.00359 -0.00486
O33 0.00048 -0.00038 -0.00091
O34 0.00260 0.00148 0.00246
O35 -0.00101 0.00062 0.00048
O36 0.00197 -0.00367 0.00292
Si1 -0.00470 -0.00688 -0.00969
Si2 -0.08630 0.09069 0.04221
Si3 0.00561 0.00554 -0.00126
Ti1 0.00168 -0.00214 0.00097
Ti2 0.00392 -0.00484 -0.00174
Ge1 0.00365 0.00835 -0.00204
Ge2 -0.00348 -0.00356 0.00126
Ge3 0.00665 -0.01337 -0.00214
Zr1 0.00391 -0.00577 0.01078
Zr2 0.01000 0.00525 0.00110
Ba1 -0.00080 0.00534 0.00546
Ba2 -0.00565 0.00393 -0.00481
Ba3 0.00310 -0.00414 0.00311
Ba4 0.00666 -0.00161 -0.00177
Ba5 -0.00057 0.00196 -0.00329
Ba6 -0.00322 0.00068 0.00223
Ba7 0.00184 -0.00181 0.00075
Ba8 0.00311 -0.00203 -0.00272
Ba9 -0.00237 -0.00111 -0.00137
Ba10 -0.00694 -0.00295 0.00223
Ba11 0.00160 -0.00035 -0.00065
Ba12 0.00129 -0.00042 0.00037
Pb1 0.00389 -0.00131 0.00117
Pb2 -0.00476 0.00145 0.00051

O11 moved by 0.00478 0.01422 0.00000
O1 0.00296 -0.00865 0.00243
O2 0.00132 0.00113 0.00039
O3 -0.00403 -0.00401 0.00357
O4 -0.00240 -0.00200 -0.00210
O5 0.00343 -0.00201 0.00017
O6 0.00056 -0.00148 -0.00287
O7 -0.00265 -0.00402 -0.00717
O8 -0.00726 -0.00281 0.00846
O9 0.01513 -0.00068 -0.00786
O10 0.02819 0.05827 0.02545
O11 0.05326 -0.39857 -0.12178
O12 -0.03376 0.03305 -0.01235
O13 -0.00240 0.00353 -0.00336
O14 -0.00218 0.00090 0.00207
O15 -0.00232 -0.00142 -0.00074
O16 0.00070 0.00100 0.00122
O17 0.00223 -0.00157 -0.00174
O18 0.00335 -0.00266 0.00419
O19 0.00237 0.00747 -0.00137
O20 0.00259 0.00768 0.00297
O21 0.00281 0.00495 -0.00135
O22 -0.00269 0.00871 0.01387
O23 0.00154 0.00335 -0.00148
O24 -0.00159 0.00113 0.00197
O25 -0.00029 0.00342 0.00119
O26 -0.00657 0.00442 0.00177
O27 0.00388 0.00590 0.00136
O28 0.00254 0.00190 -0.00249
O29 -0.00144 0.00312 -0.00063
O30 -0.00583 0.00979 -0.00204
O31 -0.00184 -0.00137 0.00074
O32 0.00132 -0.00591 -0.00574
O33 -0.00080 -0.00026 0.00075
O34 0.00136 0.00180 -0.00346
O35 0.00094 0.01348 0.00327
O36 0.00386 0.00073 -0.00195
Si1 0.00903 0.00208 -0.01142
Si2 -0.05111 0.27818 0.10370
Si3 -0.00744 -0.00181 0.00732
Ti1 0.00017 -0.00141 -0.00088
Ti2 0.00453 -0.00457 0.00033
Ge1 -0.00323 0.01166 0.00066
Ge2 -0.00210 -0.01228 0.00048
Ge3 0.00556 -0.01548 -0.00202
Zr1 0.00521 -0.00555 0.01314
Zr2 -0.02032 -0.01811 -0.00242
Ba1 -0.00265 0.00693 -0.00444
Ba2 -0.00379 0.00402 0.01072
Ba3 0.00159 0.00747 0.00261
Ba4 0.00191 0.00439 -0.00150
Ba5 -0.00007 0.00247 0.00150
Ba6 -0.00095 0.00073 -0.00550
Ba7 0.00206 -0.00503 0.00045
Ba8 -0.00048 -0.00176 -0.00279
Ba9 0.00106 -0.00876 -0.00166
Ba10 0.00549 0.01874 -0.00577
Ba11 0.00058 -0.00063 0.00037
Ba12 -0.00023 0.00024 0.00040
Pb1 0.00026 0.00090 -0.00057
Pb2 -0.00140 -0.00068 0.00197

O11 moved by -0.00478 -0.01422 0.00000
O1 0.00002 -0.00466 0.00213
O2 -0.00571 0.00316 0.00443
O3 0.00232 0.00339 0.00065
O4 0.00108 -0.00025 0.00011
O5 0.00254 -0.00330 -0.00322
O6 -0.00205 -0.00059 0.00053
O7 0.00414 0.00451 0.00553
O8 0.00664 -0.00007 -0.00764
O9 -0.01573 -0.00157 0.00188
O10 -0.03004 -0.05955 -0.02631
O11 -0.06307 0.41044 0.13393
O12 0.03302 -0.03192 0.01214
O13 0.00103 -0.00169 0.00251
O14 0.00264 -0.00127 -0.00306
O15 0.00000 0.00031 -0.00012
O16 0.00082 0.00006 -0.00074
O17 -0.00237 0.00236 0.00377
O18 -0.00205 0.00074 -0.00268
O19 -0.00128 -0.00701 0.00182
O20 -0.00293 -0.00051 -0.00099
O21 -0.00087 -0.00332 0.00129
O22 0.00430 -0.00729 -0.00873
O23 -0.00011 0.00064 -0.00079
O24 -0.00227 0.00027 -0.00222
O25 0.00128 0.00087 -0.00001
O26 -0.00274 0.00402 0.00582
O27 -0.00213 -0.00323 0.00112
O28 -0.00035 -0.00232 -0.00204
O29 0.00502 -0.00606 -0.00243
O30 0.00253 0.00429 -0.00225
O31 -0.00097 0.00427 -0.00424
O32 0.00152 -0.00083 0.00116
O33 -0.00089 -0.00178 -0.00214
O34 0.00003 0.00057 0.00503
O35 -0.00341 -0.00657 0.00053
O36 0.00012 -0.00380 0.00402
Si1 -0.00748 -0.00337 0.00508
Si2 0.05926 -0.29063 -0.11565
Si3 0.00337 0.00409 0.00013
Ti1 -0.00200 0.00334 0.00642
Ti2 0.00247 -0.00245 -0.00764
Ge1 -0.00123 0.00449 -0.00179
Ge2 0.00245 0.00102 0.00229
Ge3 0.00108 -0.00544 -0.00136
Zr1 -0.00784 0.01109 -0.01377
Zr2 0.02335 0.01377 0.00218
Ba1 0.00344 -0.00404 0.00407
Ba2 0.00333 -0.00411 -0.01005
Ba3 -0.00172 -0.00660 0.00121
Ba4 -0.00343 -0.00258 0.00060
Ba5 0.00078 -0.00178 -0.00240
Ba6 0.00044 -0.00114 0.00681
Ba7 -0.00023 0.00207 0.00124
Ba8 0.00020 0.00037 -0.00149
Ba9 -0.00071 0.00798 0.00082
Ba10 -0.00514 -0.01894 0.00648
Ba11 0.00010 0.00072 0.00012
Ba12 -0.00072 0.00069 -0.00134
Pb1 -0.00044 -0.00147 0.00081
Pb2 0.00057 0.00064 -0.00153

O11 moved by 0.00237 0.00695 0.01308
O1 0.00308 -0.00816 0.00094
O2 -0.00072 0.00052 -0.00115
O3 -0.01106 0.00157 0.00731
O4 -0.00073 -0.00190 -0.00151
O5 0.00314 -0.00091 0.00194
O6 -0.00148 -0.00213 0.00034
O7 0.00663 -0.01177 0.02189
O8 -0.01304 0.01247 0.01299
O9 0.00255 -0.00255 -0.00849
O10 0.02309 0.04978 0.00843
O11 0.05995 -0.31944 -0.19345
O12 -0.00635 -0.00043 -0.01276
O13 -0.00109 0.00128 -0.00023
O14 -0.00256 0.00297 0.00368
O15 0.00091 0.00029 0.00089
O16 -0.00039 0.00104 0.00185
O17 0.00101 -0.00063 -0.00004
O18 0.00299 -0.00174 0.00328
O19 0.00110 0.00428 -0.00306
O20 0.00130 0.00768 0.00050
O21 0.00184 0.00134 -0.00023
O22 -0.00171 0.01349 0.01126
O23 0.00079 0.00265 0.00105
O24 -0.00152 0.00210 0.00345
O25 -0.00011 0.00317 0.00073
O26 -0.00342 0.00093 0.00132
O27 0.00368 0.00409 0.00084
O28 0.00157 0.00031 -0.00293
O29 0.00134 -0.00074 -0.00225
O30 -0.00344 0.00835 -0.00399
O31 -0.00162 0.00046 0.00538
O32 0.00197 -0.00585 -0.00129
O33 0.00011 0.00088 0.00175
O34 -0.00160 -0.00132 0.00239
O35 -0.00004 0.00890 0.00441
O36 0.00263 -0.00097 0.00024
Si1 0.00926 -0.00639 -0.01546
Si2 -0.06080 0.24942 0.15440
Si3 -0.00405 0.00056 0.00496
Ti1 0.00171 -0.00469 -0.00465
Ti2 -0.00039 0.00503 -0.00913
Ge1 -0.00215 0.01092 0.00033
Ge2 -0.00033 -0.00980 0.00114
Ge3 0.00341 -0.01232 0.00030
Zr1 -0.00100 0.00318 0.00320
Zr2 -0.01606 -0.01274 0.00073
Ba1 -0.00622 0.00160 -0.00051
Ba2 0.00216 0.00648 0.00353
Ba3 0.00027 0.00478 0.00940
Ba4 0.00215 0.00219 0.00195
Ba5 0.00286 0.00302 -0.00405
Ba6 -0.00256 -0.00268 -0.00753
Ba7 0.00175 -0.00427 0.00062
Ba8 0.00009 -0.00228 -0.00203
Ba9 0.00157 -0.00588 0.00067
Ba10 0.00107 0.00209 0.00679
Ba11 0.00116 0.00043 -0.00199
Ba12 -0.00129 0.00091 -0.00141
Pb1 -0.00032 -0.00076 -0.00253
Pb2 -0.00112 0.00119 -0.00423

O11 moved by -0.00237 -0.00695 -0.01308
O1 -0.00008 -0.00517 0.00359
O2 -0.00365 0.00373 0.00594
O3 0.00919 -0.00214 -0.00303
O4 -0.00058 -0.00037 -0.00050
O5 0.00287 -0.00443 -0.00498
O6 -0.00001 0.00007 -0.00269
O7 -0.00523 0.01260 -0.02402
O8 0.01275 -0.01589 -0.01251
O9 -0.00338 0.00038 0.00253
O10 -0.02479 -0.05071 -0.00847
O11 -0.06833 0.33477 0.20042
O12 0.00483 0.00210 0.01246
O13 -0.00028 0.00057 -0.00064
O14 0.00302 -0.00332 -0.00467
O15 -0.00326 -0.00141 -0.00175
O16 0.00196 0.00003 -0.00138
O17 -0.00116 0.00144 0.00210
O18 -0.00167 -0.00021 -0.00174
O19 -0.00004 -0.00388 0.00345
O20 -0.00169 -0.00047 0.00141
O21 0.00009 0.00030 0.00014
O22 0.00333 -0.01193 -0.00621
O23 0.00064 0.00135 -0.00335
O24 -0.00233 -0.00069 -0.00371
O25 0.00112 0.00109 0.00048
O26 -0.00588 0.00757 0.00635
O27 -0.00189 -0.00146 0.00165
O28 0.00060 -0.00074 -0.00161
O29 0.00224 -0.00219 -0.00083
O30 0.00021 0.00571 -0.00032
O31 -0.00121 0.00245 -0.00877
O32 0.00087 -0.00094 -0.00330
O33 -0.00184 -0.00296 -0.00313
O34 0.00301 0.00373 -0.00081
O35 -0.00245 -0.00207 -0.00050
O36 0.00130 -0.00210 0.00188
Si1 -0.00766 0.00495 0.00909
Si2 0.06831 -0.26426 -0.16211
Si3 0.00001 0.00171 0.00248
Ti1 -0.00360 0.00671 0.01026
Ti2 0.00741 -0.01217 0.00181
Ge1 -0.00232 0.00528 -0.00144
Ge2 0.00070 -0.00148 0.00169
Ge3 0.00318 -0.00857 -0.00372
Zr1 -0.00159 0.00235 -0.00373
Zr2 0.01902 0.00849 -0.00096
Ba1 0.00718 0.00125 0.00034
Ba2 -0.00251 -0.00632 -0.00296
Ba3 -0.00043 -0.00395 -0.00558
Ba4 -0.00374 -0.00037 -0.00290
Ba5 -0.00218 -0.00241 0.00319
Ba6 0.00211 0.00229 0.00888
Ba7 0.00006 0.00133 0.00111
Ba8 -0.00038 0.00085 -0.00222
Ba9 -0.00117 0.00513 -0.00153
Ba10 -0.00101 -0.00428 -0.00536
Ba11 -0.00051 -0.00032 0.00244
Ba12 0.00034 0.00004 0.00045
Pb1 0.00013 0.00017 0.00276
Pb2 0.00033 -0.00119 0.00453

O12 moved by 0.01500 0.00000 0.00000
O1 0.00449 -0.00443 0.00270
O2 0.00484 0.00080 0.00027
O3 0.00153 -0.00300 0.00081
O4 0.01646 -0.00045 0.00771
O5 0.00276 -0.00184 -0.00065
O6 0.00610 -0.00099 -0.00102
O7 0.00173 -0.00171 0.00278
O8 -0.01353 -0.00194 0.00471
O9 -0.00263 0.00286 -0.00406
O10 0.04280 0.00493 0.02873
O11 0.01150 -0.04118 0.01250
O12 -0.20141 0.11000 -0.13600
O13 0.00649 -0.01166 0.01347
O14 0.00234 -0.00263 -0.00162
O15 0.00245 0.00041 0.00054
O16 -0.00116 -0.00156 -0.00201
O17 0.00042 0.00297 0.00119
O18 0.00729 -0.00328 0.00320
O19 0.00222 0.00307 -0.00178
O20 -0.00096 0.00558 0.00031
O21 -0.00572 0.00737 -0.00726
O22 0.00111 -0.00077 0.00114
O23 0.00130 0.00225 -0.00150
O24 -0.00325 0.00208 -0.00013
O25 -0.00017 0.00124 -0.00125
O26 -0.00315 0.00311 0.00347
O27 0.00821 0.00187 0.00040
O28 0.00061 0.00088 -0.00249
O29 0.01054 -0.02196 -0.00473
O30 0.00122 0.00331 -0.00332
O31 -0.00210 0.00079 -0.00288
O32 -0.00556 0.00175 0.00416
O33 -0.00217 -0.00029 0.00089
O34 -0.00009 0.00124 -0.00093
O35 -0.00055 0.00533 0.00405
O36 0.00093 0.00043 0.00146
Si1 -0.00063 0.00265 -0.00043
Si2 0.10576 -0.04065 0.06250
Si3 -0.00153 -0.00210 0.00396
Ti1 0.00381 -0.00001 0.00227
Ti2 -0.00063 -0.00222 -0.00497
Ge1 -0.01456 0.00469 -0.00085
Ge2 0.00059 -0.00841 0.00284
Ge3 -0.00281 -0.00575 0.00549
Zr1 0.02962 -0.00134 0.00916
Zr2 -0.02171 -0.01006 -0.00127
Ba1 0.00583 -0.00328 0.00043
Ba2 -0.00475 0.00003 0.00991
Ba3 -0.00595 0.00347 0.00114
Ba4 0.00817 -0.00031 0.00129
Ba5 0.00337 0.00025 -0.00089
Ba6 -0.00012 0.00023 -0.00347
Ba7 -0.00394 0.00051 0.00069
Ba8 0.00037 0.00067 -0.00211
Ba9 0.00830 -0.00678 -0.00116
Ba10 0.00107 0.00285 -0.00020
Ba11 -0.00153 0.00106 0.00066
Ba12 -0.00140 -0.00042 -0.00263
Pb1 -0.00570 0.00274 -0.00291
Pb2 0.00348 -0.00238 -0.00227

O12 moved by -0.01500 0.00000 0.00000
O1 -0.00152 -0.00885 0.00188
O2 -0.00921 0.00343 0.00451
O3 -0.00325 0.00247 0.00346
O4 -0.01755 -0.00186 -0.00950
O5 0.00319 -0.00346 -0.00238
O6 -0.00761 -0.00107 -0.00127
O7 -0.00024 0.00232 -0.00464
O8 0.01302 -0.00129 -0.00354
O9 0.00189 -0.00495 -0.00190
O10 -0.04492 -0.00490 -0.02961
O11 -0.01213 0.03722 -0.01203
O12 0.20267 -0.11233 0.14166
O13 -0.00780 0.01350 -0.01433
O14 -0.00184 0.00226 0.00060
O15 -0.00476 -0.00152 -0.00141
O16 0.00264 0.00260 0.00243
O17 -0.00060 -0.00212 0.00083
O18 -0.00596 0.00132 -0.00171
O19 -0.00112 -0.00268 0.00220
O20 0.00059 0.00161 0.00164
O21 0.00777 -0.00565 0.00714
O22 0.00056 0.00206 0.00377
O23 0.00016 0.00172 -0.00080
O24 -0.00063 -0.00065 -0.00012
O25 0.00114 0.00304 0.00245
O26 -0.00614 0.00538 0.00417
O27 -0.00641 0.00074 0.00208
O28 0.00155 -0.00126 -0.00204
O29 -0.00696 0.01879 0.00164
O30 -0.00444 0.01077 -0.00097
O31 -0.00068 0.00213 -0.00057
O32 0.00837 -0.00852 -0.00891
O33 0.00045 -0.00178 -0.00227
O34 0.00152 0.00116 0.00256
O35 -0.00191 0.00149 -0.00018
O36 0.00299 -0.00347 0.00062
Si1 0.00207 -0.00404 -0.00588
Si2 -0.10911 0.04907 -0.06979
Si3 -0.00248 0.00431 0.00351
Ti1 -0.00557 0.00195 0.00328
Ti2 0.00761 -0.00487 -0.00235
Ge1 0.01006 0.01142 -0.00028
Ge2 -0.00030 -0.00284 -0.00004
Ge3 0.00942 -0.01514 -0.00888
Zr1 -0.03212 0.00620 -0.00875
Zr2 0.02463 0.00588 0.00107
Ba1 -0.00513 0.00611 -0.00093
Ba2 0.00398 0.00025 -0.00931
Ba3 0.00588 -0.00274 0.00268
Ba4 -0.00875 0.00225 -0.00268
Ba5 -0.00266 0.00042 0.00002
Ba6 -0.00041 -0.00061 0.00481
Ba7 0.00573 -0.00340 0.00102
Ba8 -0.00063 -0.00211 -0.00217
Ba9 -0.00794 0.00592 0.00026
Ba10 -0.00102 -0.00505 0.00163
Ba11 0.00219 -0.00096 -0.00020
Ba12 0.00048 0.00133 0.00168
Pb1 0.00553 -0.00332 0.00322
Pb2 -0.00435 0.00237 0.00264

O12 moved by 0.00478 0.01422 0.00000
O1 0.00344 -0.00650 0.00343
O2 -0.00086 0.00065 0.00226
O3 -0.00220 -0.00001 0.00391
O4 -0.00261 -0.00794 0.00199
O5 0.00378 -0.00287 -0.00051
O6 -0.00017 -0.00146 -0.00119
O7 -0.00030 0.00158 -0.00485
O8 -0.00517 -0.01166 -0.01492
O9 0.00476 0.00550 -0.00749
O10 0.01285 -0.00933 0.01033
O11 -0.03798 0.03174 -0.01440
O12 0.04059 -0.14674 0.09171
O13 -0.00587 0.01104 -0.01162
O14 -0.00119 0.00152 0.00030
O15 -0.00267 -0.00139 -0.00137
O16 0.00223 0.00157 -0.00224
O17 0.00125 0.00071 -0.00185
O18 0.00295 -0.00232 0.00148
O19 0.00342 0.00092 0.00120
O20 0.00186 0.00988 0.00087
O21 0.01385 0.02036 -0.01577
O22 -0.00044 0.00320 0.00387
O23 0.00324 0.00240 -0.00321
O24 -0.00085 0.00251 -0.00061
O25 -0.00079 0.00168 0.00335
O26 -0.00528 0.00498 0.00385
O27 0.00041 0.00017 0.00225
O28 0.00157 0.00345 -0.00211
O29 -0.01332 0.01209 0.00145
O30 -0.00414 0.01067 -0.00116
O31 -0.00200 0.00084 -0.00011
O32 0.00244 -0.01076 -0.00245
O33 -0.00142 -0.00234 0.00144
O34 0.00122 0.00134 0.00014
O35 -0.00038 0.00425 0.00301
O36 0.00267 0.00236 0.00059
Si1 0.00300 -0.00243 -0.00608
Si2 -0.00429 0.07634 -0.02978
Si3 -0.00663 -0.00390 0.00684
Ti1 -0.00220 0.00414 0.00305
Ti2 0.00459 -0.00426 -0.00131
Ge1 -0.00310 0.01028 -0.00178
Ge2 -0.00994 -0.01367 0.00041
Ge3 0.00866 -0.01400 -0.00823
Zr1 0.00018 0.03124 -0.01071
Zr2 -0.00402 -0.00152 -0.00172
Ba1 -0.00409 -0.00673 -0.00670
Ba2 -0.00034 0.00792 -0.00089
Ba3 0.00335 -0.00065 0.00298
Ba4 -0.00232 0.00778 -0.00041
Ba5 -0.00078 -0.00132 0.00471
Ba6 0.00102 -0.00018 0.00069
Ba7 0.00241 -0.00192 0.00134
Ba8 -0.00030 -0.00516 -0.00188
Ba9 -0.00052 -0.00442 -0.00735
Ba10 -0.00041 -0.00857 0.00264
Ba11 0.00044 0.00010 -0.00027
Ba12 -0.00006 0.00073 -0.00073
Pb1 0.00143 -0.00225 0.00452
Pb2 -0.00098 0.00042 -0.00089

O12 moved by -0.00478 -0.01422 0.00000
O1 -0.00044 -0.00684 0.00113
O2 -0.00349 0.00357 0.00252
O3 0.00048 -0.00055 0.00037
O4 0.00125 0.00570 -0.00402
O5 0.00220 -0.00245 -0.00253
O6 -0.00130 -0.00061 -0.00116
O7 0.00177 -0.00096 0.00298
O8 0.00457 0.00833 0.01592
O9 -0.00542 -0.00753 0.00145
O10 -0.01395 0.00953 -0.01038
O11 0.03651 -0.03582 0.01484
O12 -0.04132 0.14915 -0.09262
O13 0.00449 -0.00921 0.01073
O14 0.00168 -0.00189 -0.00130
O15 0.00034 0.00028 0.00050
O16 -0.00070 -0.00051 0.00272
O17 -0.00139 0.00008 0.00386
O18 -0.00160 0.00034 0.00008
O19 -0.00238 -0.00044 -0.00084
O20 -0.00226 -0.00269 0.00106
O21 -0.01215 -0.01912 0.01609
O22 0.00208 -0.00190 0.00105
O23 -0.00185 0.00159 0.00093
O24 -0.00301 -0.00110 0.00042
O25 0.00181 0.00261 -0.00217
O26 -0.00400 0.00352 0.00378
O27 0.00144 0.00250 0.00023
O28 0.00062 -0.00386 -0.00243
O29 0.01713 -0.01517 -0.00455
O30 0.00093 0.00340 -0.00314
O31 -0.00081 0.00207 -0.00335
O32 0.00040 0.00399 -0.00227
O33 -0.00031 0.00029 -0.00285
O34 0.00020 0.00107 0.00146
O35 -0.00213 0.00263 0.00090
O36 0.00124 -0.00542 0.00143
Si1 -0.00152 0.00106 -0.00024
Si2 0.00324 -0.07240 0.02824
Si3 0.00256 0.00616 0.00067
Ti1 0.00036 -0.00220 0.00248
Ti2 0.00242 -0.00287 -0.00599
Ge1 -0.00137 0.00594 0.00065
Ge2 0.01046 0.00244 0.00244
Ge3 -0.00211 -0.00691 0.00487
Zr1 -0.00221 -0.02591 0.01094
Zr2 0.00677 -0.00287 0.00150
Ba1 0.00480 0.00971 0.00624
Ba2 -0.00004 -0.00774 0.00140
Ba3 -0.00342 0.00145 0.00085
Ba4 0.00086 -0.00591 -0.00056
Ba5 0.00149 0.00199 -0.00562
Ba6 -0.00151 -0.00019 0.00059
Ba7 -0.00061 -0.00102 0.00038
Ba8 -0.00001 0.00376 -0.00241
Ba9 0.00081 0.00320 0.00636
Ba10 0.00050 0.00634 -0.00118
Ba11 0.00021 0.00000 0.00073
Ba12 -0.00089 0.00020 -0.00019
Pb1 -0.00163 0.00170 -0.00426
Pb2 0.00019 -0.00045 0.00127

O12 moved by 0.00237 0.00695 0.01308
O1 0.00322 -0.00575 0.00063
O2 0.00015 0.00063 -0.00227
O3 -0.00096 0.00028 0.00137
O4 0.01510 -0.00070 0.00172
O5 0.00236 0.00020 0.00105
O6 0.00005 -0.00045 0.00031
O7 0.00285 -0.00367 0.00073
O8 0.00064 -0.02027 0.05529
O9 -0.00045 -0.00214 -0.00580
O10 0.03579 -0.00058 0.01194
O11 -0.00728 -0.00102 -0.01343
O12 -0.10045 0.05250 -0.22561
O13 0.00737 -0.01455 0.01658
O14 0.00103 -0.00092 -0.00014
O15 0.00135 -0.00038 0.00057
O16 -0.00257 -0.00120 0.00291
O17 -0.00066 0.00016 0.00307
O18 0.00294 -0.00228 0.00332
O19 0.00076 0.00237 -0.00341
O20 0.00001 0.00608 -0.00156
O21 -0.00737 -0.00635 -0.00251
O22 0.00023 0.00134 0.00205
O23 0.00026 0.00105 -0.00035
O24 -0.00246 0.00225 0.00414
O25 -0.00141 0.00415 0.00165
O26 -0.00430 0.00438 0.00463
O27 0.00301 0.00301 0.00074
O28 0.00058 0.00213 -0.00237
O29 -0.00174 -0.00061 -0.01205
O30 -0.00184 0.00754 -0.00276
O31 -0.00269 0.00338 -0.00066
O32 -0.00186 0.00203 0.02544
O33 0.00132 0.00325 0.00379
O34 -0.00185 -0.00037 0.00225
O35 -0.00021 0.00580 0.00423
O36 0.00283 -0.00036 0.00515
Si1 0.00137 -0.00151 -0.00244
Si2 0.05066 -0.00816 0.10702
Si3 -0.00249 0.00037 0.00323
Ti1 0.00372 -0.00622 -0.00540
Ti2 0.00224 -0.00077 -0.00646
Ge1 -0.00923 0.00439 0.00207
Ge2 0.00396 -0.00488 0.00328
Ge3 0.00370 -0.01213 -0.00025
Zr1 0.01033 0.00915 0.02901
Zr2 -0.01225 -0.00871 0.00174
Ba1 -0.00188 -0.00818 0.00187
Ba2 0.00437 0.00096 0.00611
Ba3 -0.00095 0.00209 0.00270
Ba4 0.00418 0.00339 0.00821
Ba5 0.00345 0.00633 -0.00612
Ba6 -0.00372 -0.00021 -0.00551
Ba7 -0.00077 -0.00008 0.00234
Ba8 -0.00025 -0.00064 -0.00124
Ba9 0.00109 -0.01080 0.00021
Ba10 0.00014 -0.00157 0.00146
Ba11 0.00048 -0.00080 -0.00140
Ba12 -0.00247 -0.00095 -0.00435
Pb1 -0.00299 0.00434 -0.00653
Pb2 0.00356 -0.00631 -0.01014

O12 moved by -0.00237 -0.00695 -0.01308
O1 -0.00024 -0.00756 0.00391
O2 -0.00451 0.00360 0.00704
O3 -0.00076 -0.00084 0.00288
O4 -0.01622 -0.00157 -0.00370
O5 0.00364 -0.00553 -0.00412
O6 -0.00152 -0.00160 -0.00265
O7 -0.00139 0.00430 -0.00257
O8 -0.00116 0.01772 -0.05573
O9 -0.00029 -0.00004 -0.00015
O10 -0.03745 0.00078 -0.01207
O11 0.00677 -0.00383 0.01411
O12 0.10246 -0.05445 0.22846
O13 -0.00866 0.01629 -0.01728
O14 -0.00053 0.00053 -0.00089
O15 -0.00365 -0.00072 -0.00144
O16 0.00411 0.00225 -0.00240
O17 0.00050 0.00064 -0.00100
O18 -0.00162 0.00031 -0.00176
O19 0.00030 -0.00193 0.00380
O20 -0.00040 0.00113 0.00349
O21 0.00931 0.00806 0.00229
O22 0.00141 -0.00005 0.00285
O23 0.00117 0.00293 -0.00197
O24 -0.00140 -0.00083 -0.00441
O25 0.00244 0.00012 -0.00042
O26 -0.00498 0.00412 0.00303
O27 -0.00122 -0.00035 0.00176
O28 0.00161 -0.00255 -0.00215
O29 0.00518 -0.00210 0.00900
O30 -0.00140 0.00658 -0.00152
O31 -0.00014 -0.00044 -0.00283
O32 0.00467 -0.00874 -0.02951
O33 -0.00302 -0.00529 -0.00518
O34 0.00321 0.00276 -0.00065
O35 -0.00230 0.00107 -0.00031
O36 0.00111 -0.00275 -0.00301
Si1 0.00011 0.00013 -0.00381
Si2 -0.05496 0.01676 -0.11191
Si3 -0.00154 0.00192 0.00420
Ti1 -0.00562 0.00822 0.01102
Ti2 0.00478 -0.00634 -0.00085
Ge1 0.00472 0.01176 -0.00316
Ge2 -0.00360 -0.00641 -0.00046
Ge3 0.00290 -0.00881 -0.00326
Zr1 -0.01226 -0.00486 -0.02850
Zr2 0.01512 0.00440 -0.00198
Ba1 0.00261 0.01113 -0.00216
Ba2 -0.00480 -0.00078 -0.00553
Ba3 0.00085 -0.00132 0.00110
Ba4 -0.00571 -0.00154 -0.00917
Ba5 -0.00274 -0.00569 0.00526
Ba6 0.00327 -0.00017 0.00685
Ba7 0.00258 -0.00284 -0.00059
Ba8 -0.00004 -0.00079 -0.00301
Ba9 -0.00084 0.00972 -0.00130
Ba10 -0.00004 -0.00060 -0.00004
Ba11 0.00018 0.00090 0.00185
Ba12 0.00149 0.00188 0.00340
Pb1 0.00278 -0.00489 0.00676
Pb2 -0.00427 0.00620 0.01043

O13 moved by 0.01500 0.00000 0.00000
O1 0.00131 -0.00471 0.00235
O2 -0.00157 0.00244 0.00198
O3 -0.00101 -0.00289 0.00037
O4 -0.00767 0.00384 -0.00689
O5 0.00185 -0.00103 -0.00162
O6 0.00007 0.00088 -0.00260
O7 0.00918 -0.00250 0.00114
O8 0.00026 -0.00026 0.00093
O9 -0.00229 -0.00085 -0.00266
O10 0.00229 0.00023 0.00110
O11 0.00133 -0.00458 0.00078
O12 0.00655 -0.00735 0.01203
O13 -0.11150 0.06200 -0.08064
O14 0.00832 -0.01332 -0.00443
O15 0.02855 0.00993 0.01033
O16 -0.00856 -0.00059 -0.00136
O17 -0.00648 0.00469 0.00526
O18 0.00051 -0.00188 0.00167
O19 0.00718 0.00032 0.00104
O20 0.00172 0.00565 0.00211
O21 0.02699 0.00117 0.01320
O22 0.00373 -0.00118 0.00088
O23 0.00757 0.00176 -0.00263
O24 -0.00146 0.00537 -0.00167
O25 -0.00032 0.00327 0.00208
O26 -0.00389 0.00626 0.00533
O27 0.00053 0.00164 0.00093
O28 0.00018 0.00134 -0.00086
O29 -0.00562 0.00314 0.00330
O30 -0.00327 0.00746 -0.00285
O31 0.00190 -0.00277 -0.00079
O32 0.00637 -0.01911 -0.00751
O33 -0.00206 -0.00217 -0.00082
O34 0.00776 0.00254 -0.00060
O35 -0.00053 0.00310 0.00236
O36 0.00039 -0.00159 -0.00065
Si1 -0.00495 0.00662 0.00209
Si2 -0.00464 0.00544 -0.00410
Si3 0.00267 -0.00286 0.00282
Ti1 0.00447 -0.00152 0.00464
Ti2 -0.01426 -0.01084 -0.00627
Ge1 -0.00160 0.00665 0.00051
Ge2 -0.01365 -0.01223 0.00023
Ge3 0.00651 -0.01275 -0.00421
Zr1 0.02810 -0.01194 0.01335
Zr2 -0.00183 -0.00117 -0.00115
Ba1 0.00038 0.00270 -0.00055
Ba2 -0.00471 0.00315 0.00034
Ba3 -0.00049 0.00047 -0.00011
Ba4 0.00204 0.00123 -0.00180
Ba5 -0.00078 -0.00141 0.00406
Ba6 -0.00477 0.00164 -0.00031
Ba7 -0.00530 -0.00127 0.00884
Ba8 0.00512 -0.00412 -0.00224
Ba9 0.00007 -0.00159 -0.00340
Ba10 -0.00166 -0.00049 0.00114
Ba11 0.00048 0.00119 -0.00035
Ba12 0.00493 -0.00574 -0.00164
Pb1 0.04045 -0.02590 0.03374
Pb2 -0.00492 0.00451 0.00382

O13 moved by -0.01500 0.00000 0.00000
O1 0.00164 -0.00860 0.00222
O2 -0.00284 0.00181 0.00281
O3 -0.00073 0.00233 0.00389
O4 0.00622 -0.00621 0.00495
O5 0.00413 -0.00430 -0.00144
O6 -0.00160 -0.00292 0.00023
O7 -0.00775 0.00314 -0.00299
O8 -0.00081 -0.00290 -0.00023
O9 0.00162 -0.00128 -0.00329
O10 -0.00354 -0.00016 -0.00120
O11 -0.00214 0.00020 -0.00021
O12 -0.00774 0.00839 -0.01214
O13 0.10952 -0.05956 0.07826
O14 -0.00775 0.01274 0.00337
O15 -0.03028 -0.01089 -0.01092
O16 0.01011 0.00164 0.00184
O17 0.00630 -0.00385 -0.00323
O18 0.00076 -0.00006 -0.00017
O19 -0.00608 0.00012 -0.00070
O20 -0.00209 0.00152 -0.00018
O21 -0.02536 0.00053 -0.01357
O22 -0.00207 0.00245 0.00404
O23 -0.00614 0.00221 0.00032
O24 -0.00239 -0.00403 0.00142
O25 0.00131 0.00101 -0.00085
O26 -0.00544 0.00230 0.00235
O27 0.00124 0.00102 0.00155
O28 0.00200 -0.00174 -0.00366
O29 0.00921 -0.00609 -0.00614
O30 0.00001 0.00664 -0.00144
O31 -0.00468 0.00567 -0.00266
O32 -0.00343 0.01234 0.00290
O33 0.00035 0.00010 -0.00057
O34 -0.00630 -0.00008 0.00219
O35 -0.00196 0.00376 0.00155
O36 0.00357 -0.00145 0.00276
Si1 0.00640 -0.00798 -0.00839
Si2 0.00408 -0.00087 0.00298
Si3 -0.00677 0.00514 0.00466
Ti1 -0.00641 0.00355 0.00092
Ti2 0.02120 0.00359 -0.00105
Ge1 -0.00273 0.00955 -0.00161
Ge2 0.01403 0.00103 0.00261
Ge3 0.00017 -0.00823 0.00075
Zr1 -0.03065 0.01838 -0.01488
Zr2 0.00469 -0.00314 0.00093
Ba1 0.00023 0.00008 0.00002
Ba2 0.00439 -0.00298 0.00011
Ba3 0.00048 0.00029 0.00391
Ba4 -0.00363 0.00062 0.00087
Ba5 0.00093 0.00209 -0.00457
Ba6 0.00429 -0.00196 0.00163
Ba7 0.00742 -0.00171 -0.00718
Ba8 -0.00540 0.00264 -0.00204
Ba9 0.00030 0.00083 0.00256
Ba10 0.00172 -0.00176 0.00029
Ba11 0.00020 -0.00110 0.00081
Ba12 -0.00577 0.00671 0.00078
Pb1 -0.04015 0.02401 -0.03165
Pb2 0.00407 -0.00456 -0.00347

O13 moved by 0.00478 0.01422 0.00000
O1 0.00386 0.00258 0.00186
O2 -0.00055 0.00246 0.00019
O3 -0.00210 0.00302 0.00370
O4 0.01643 0.01834 -0.01315
O5 0.00366 0.00378 -0.00029
O6 0.00221 0.00034 0.00032
O7 0.00280 -0.00064 -0.00090
O8 0.00115 -0.00113 -0.00446
O9 0.00055 -0.00106 -0.00389
O10 -0.00251 -0.00014 -0.00181
O11 -0.00214 0.00044 -0.00056
O12 -0.01027 0.01225 -0.01843
O13 0.02197 -0.11326 0.07885
O14 -0.01134 0.01047 0.00338
O15 -0.00018 -0.00841 0.00382
O16 0.01224 0.01791 -0.01137
O17 0.00198 -0.00511 -0.00085
O18 -0.00020 -0.00042 -0.00089
O19 0.00051 -0.00023 -0.00019
O20 0.00126 0.00250 0.00145
O21 -0.00557 -0.00996 0.00314
O22 -0.00132 0.00062 0.00438
O23 0.00063 0.00108 -0.00003
O24 0.00180 0.00212 0.00003
O25 0.00162 0.00580 -0.00077
O26 -0.00315 0.00398 0.00425
O27 0.00141 0.00123 0.00012
O28 0.00201 -0.00159 0.00047
O29 0.00471 -0.01099 -0.00921
O30 -0.00181 0.00498 -0.00117
O31 -0.00511 0.00620 -0.00273
O32 -0.01150 0.01580 0.00480
O33 0.00327 0.00391 -0.00093
O34 -0.00180 -0.00067 0.00192
O35 -0.00135 0.00346 0.00103
O36 0.00223 -0.00339 0.00349
Si1 0.00704 -0.00752 -0.00824
Si2 0.00397 -0.00064 0.00665
Si3 -0.00564 0.00350 0.00328
Ti1 -0.01349 -0.01099 0.00217
Ti2 0.00405 -0.00087 -0.00474
Ge1 -0.01285 -0.00165 0.00090
Ge2 0.00160 -0.00200 0.00050
Ge3 0.00112 -0.00748 0.00149
Zr1 -0.00394 0.04809 -0.02302
Zr2 0.00247 -0.00268 0.00316
Ba1 -0.00062 -0.00373 -0.00001
Ba2 0.00263 -0.00108 0.00026
Ba3 0.00091 -0.00008 0.00161
Ba4 -0.00229 0.00008 0.00719
Ba5 -0.00190 0.00719 -0.00083
Ba6 0.00053 -0.00021 0.00175
Ba7 -0.00126 0.00635 0.00007
Ba8 -0.00207 -0.00391 -0.00931
Ba9 0.00078 0.00141 0.00040
Ba10 0.00012 -0.00122 0.00046
Ba11 0.00149 -0.00495 0.00106
Ba12 -0.00577 -0.00557 -0.00915
Pb1 -0.00667 0.02715 -0.01495
Pb2 0.00438 -0.00543 -0.00619

O13 moved by -0.00478 -0.01422 0.00000
O1 -0.00087 -0.01592 0.00268
O2 -0.00379 0.00174 0.00457
O3 0.00040 -0.00358 0.00058
O4 -0.01751 -0.02032 0.01092
O5 0.00231 -0.00911 -0.00275
O6 -0.00367 -0.00242 -0.00264
O7 -0.00133 0.00127 -0.00100
O8 -0.00172 -0.00198 0.00510
O9 -0.00124 -0.00106 -0.00209
O10 0.00125 0.00019 0.00171
O11 0.00131 -0.00479 0.00111
O12 0.00902 -0.01100 0.01810
O13 -0.02279 0.11379 -0.07789
O14 0.01197 -0.01092 -0.00442
O15 -0.00217 0.00725 -0.00471
O16 -0.01081 -0.01706 0.01208
O17 -0.00214 0.00592 0.00283
O18 0.00151 -0.00152 0.00241
O19 0.00058 0.00065 0.00062
O20 -0.00166 0.00472 0.00049
O21 0.00773 0.01151 -0.00306
O22 0.00298 0.00070 0.00053
O23 0.00079 0.00292 -0.00228
O24 -0.00570 -0.00069 -0.00028
O25 -0.00061 -0.00151 0.00203
O26 -0.00612 0.00449 0.00339
O27 0.00040 0.00142 0.00238
O28 0.00014 0.00118 -0.00506
O29 -0.00111 0.00798 0.00631
O30 -0.00140 0.00913 -0.00313
O31 0.00231 -0.00327 -0.00073
O32 0.01419 -0.02242 -0.00933
O33 -0.00501 -0.00598 -0.00044
O34 0.00319 0.00305 -0.00031
O35 -0.00114 0.00339 0.00288
O36 0.00170 0.00032 -0.00139
Si1 -0.00558 0.00612 0.00192
Si2 -0.00446 0.00519 -0.00770
Si3 0.00157 -0.00119 0.00424
Ti1 0.01168 0.01300 0.00341
Ti2 0.00302 -0.00617 -0.00254
Ge1 0.00828 0.01781 -0.00202
Ge2 -0.00127 -0.00936 0.00233
Ge3 0.00548 -0.01348 -0.00493
Zr1 0.00003 -0.04105 0.02009
Zr2 0.00036 -0.00156 -0.00342
Ba1 0.00128 0.00647 -0.00050
Ba2 -0.00294 0.00131 0.00017
Ba3 -0.00096 0.00085 0.00225
Ba4 0.00070 0.00175 -0.00808
Ba5 0.00252 -0.00659 0.00004
Ba6 -0.00099 -0.00019 -0.00042
Ba7 0.00315 -0.00928 0.00159
Ba8 0.00171 0.00206 0.00485
Ba9 -0.00036 -0.00218 -0.00127
Ba10 -0.00005 -0.00103 0.00098
Ba11 -0.00086 0.00507 -0.00062
Ba12 0.00487 0.00671 0.00825
Pb1 0.00696 -0.02767 0.01571
Pb2 -0.00514 0.00539 0.00649

O13 moved by 0.00237 0.00695 0.01308
O1 0.00173 -0.00264 0.00420
O2 -0.00298 0.00197 0.00313
O3 -0.00186 -0.00006 0.00183
O4 -0.00805 -0.00599 -0.00524
O5 0.00365 -0.00126 -0.00406
O6 -0.00083 0.00014 -0.00428
O7 0.00097 -0.00022 0.00108
O8 -0.00103 -0.00303 0.00414
O9 -0.00340 -0.00067 0.00067
O10 0.00072 -0.00051 0.00158
O11 0.00056 -0.00423 0.00151
O12 0.00683 -0.00816 0.01337
O13 -0.05956 0.04133 -0.12880
O14 -0.00160 0.00044 -0.00643
O15 0.02045 0.00491 0.00108
O16 -0.00680 -0.00808 -0.00021
O17 -0.00327 0.00466 0.02124
O18 0.00105 -0.00262 0.00202
O19 0.00212 -0.00025 0.00242
O20 0.00208 0.00558 0.00209
O21 0.02216 0.00055 0.00398
O22 0.00088 0.00127 0.00207
O23 0.00291 0.00151 -0.00554
O24 -0.00217 0.00167 -0.00330
O25 0.00090 0.00341 0.00757
O26 -0.00388 0.00691 0.00641
O27 -0.00117 0.00052 0.00342
O28 0.00246 0.00466 0.00413
O29 -0.00280 -0.00045 0.02401
O30 -0.00400 0.00992 0.00074
O31 -0.00197 0.00220 -0.00270
O32 0.00045 -0.00402 -0.01436
O33 -0.00224 -0.00132 -0.00007
O34 0.00348 0.00390 -0.00076
O35 -0.00161 0.00443 0.00370
O36 -0.00007 0.00182 0.00217
Si1 0.00081 -0.00089 -0.00213
Si2 -0.00318 0.00611 -0.00627
Si3 0.00499 -0.00976 -0.00534
Ti1 0.00438 0.00304 0.00454
Ti2 -0.00580 -0.01026 -0.00312
Ge1 0.00134 0.00867 0.00199
Ge2 -0.00830 -0.01064 0.00301
Ge3 0.00902 -0.01583 -0.01352
Zr1 0.00766 -0.00126 0.03688
Zr2 0.00096 -0.00020 -0.00457
Ba1 -0.00016 0.00158 0.00007
Ba2 -0.00191 0.00197 0.00182
Ba3 -0.00156 -0.00024 -0.00253
Ba4 0.00110 0.00520 -0.00602
Ba5 0.00328 0.00230 0.00553
Ba6 -0.00118 0.00197 0.00116
Ba7 0.00714 -0.00031 0.00635
Ba8 -0.00157 -0.00865 -0.00216
Ba9 -0.00193 -0.00208 -0.00545
Ba10 0.00044 -0.00221 -0.00143
Ba11 -0.00054 -0.00002 0.00067
Ba12 -0.00327 -0.01013 -0.00111
Pb1 0.02417 -0.01429 0.04719
Pb2 -0.00003 -0.00232 0.00163

O13 moved by -0.00237 -0.00695 -0.01308
O1 0.00122 -0.01078 0.00036
O2 -0.00140 0.00225 0.00166
O3 0.00015 -0.00049 0.00247
O4 0.00665 0.00357 0.00335
O5 0.00232 -0.00404 0.00102
O6 -0.00067 -0.00221 0.00193
O7 0.00050 0.00085 -0.00296
O8 0.00046 -0.00010 -0.00349
O9 0.00265 -0.00146 -0.00661
O10 -0.00197 0.00057 -0.00168
O11 -0.00137 -0.00015 -0.00094
O12 -0.00800 0.00921 -0.01355
O13 0.05757 -0.03876 0.12752
O14 0.00212 -0.00083 0.00543
O15 -0.02256 -0.00601 -0.00199
O16 0.00832 0.00914 0.00065
O17 0.00310 -0.00383 -0.01871
O18 0.00024 0.00067 -0.00053
O19 -0.00106 0.00068 -0.00203
O20 -0.00249 0.00162 -0.00015
O21 -0.02033 0.00114 -0.00402
O22 0.00077 0.00003 0.00287
O23 -0.00148 0.00247 0.00323
O24 -0.00169 -0.00026 0.00304
O25 0.00011 0.00090 -0.00639
O26 -0.00539 0.00159 0.00123
O27 0.00301 0.00215 -0.00094
O28 -0.00030 -0.00503 -0.00865
O29 0.00644 -0.00242 -0.02743
O30 0.00080 0.00417 -0.00504
O31 -0.00082 0.00071 -0.00076
O32 0.00247 -0.00292 0.00976
O33 0.00050 -0.00075 -0.00134
O34 -0.00204 -0.00148 0.00235
O35 -0.00088 0.00243 0.00020
O36 0.00396 -0.00484 -0.00009
Si1 0.00065 -0.00051 -0.00422
Si2 0.00265 -0.00155 0.00518
Si3 -0.00894 0.01193 0.01275
Ti1 -0.00627 -0.00110 0.00103
Ti2 0.01280 0.00314 -0.00417
Ge1 -0.00573 0.00758 -0.00311
Ge2 0.00868 -0.00062 -0.00019
Ge3 -0.00249 -0.00506 0.01015
Zr1 -0.01071 0.00809 -0.03818
Zr2 0.00186 -0.00408 0.00432
Ba1 0.00081 0.00120 -0.00061
Ba2 0.00158 -0.00177 -0.00140
Ba3 0.00148 0.00102 0.00635
Ba4 -0.00268 -0.00335 0.00510
Ba5 -0.00269 -0.00167 -0.00629
Ba6 0.00071 -0.00234 0.00017
Ba7 -0.00526 -0.00264 -0.00468
Ba8 0.00120 0.00688 -0.00238
Ba9 0.00238 0.00129 0.00462
Ba10 -0.00038 -0.00003 0.00287
Ba11 0.00119 0.00011 -0.00021
Ba12 0.00240 0.01115 0.00034
Pb1 -0.02342 0.01227 -0.04597
Pb2 -0.00077 0.00229 -0.00122

O14 moved by 0.01500 0.00000 0.00000
O1 0.00156 -0.00421 0.00269
O2 -0.00330 0.00301 0.00184
O3 -0.01343 0.00163 0.00491
O4 -0.00195 -0.00139 -0.00085
O5 0.00514 -0.00066 -0.00140
O6 -0.00192 -0.00029 -0.00044
O7 0.00007 0.00260 -0.00159
O8 0.00346 -0.00200 0.00045
O9 0.00154 -0.00153 -0.00413
O10 -0.00119 -0.00054 0.00027
O11 -0.00011 -0.00482 -0.00156
O12 0.00148 -0.00164 0.00157
O13 0.00726 -0.01391 0.00387
O14 -0.16889 0.13299 0.13174
O15 -0.01015 -0.00197 0.00192
O16 0.01519 0.00424 -0.00775
O17 0.00097 -0.00083 -0.00075
O18 -0.00595 0.00330 -0.00428
O19 0.00099 0.00189 -0.00144
O20 0.00596 0.00423 0.00103
O21 0.00464 0.00082 0.00058
O22 0.03467 -0.00838 -0.03806
O23 0.00293 0.00446 -0.00108
O24 0.00398 -0.00058 0.00085
O25 0.00076 0.00334 -0.00021
O26 -0.00562 0.00666 0.00363
O27 -0.00021 0.00189 -0.00009
O28 0.00196 -0.00023 0.00049
O29 0.00083 -0.00201 -0.00007
O30 -0.00497 0.00768 -0.00229
O31 0.01623 -0.03332 0.00306
O32 0.00493 -0.00870 -0.00362
O33 0.00476 -0.00010 -0.00029
O34 -0.00155 -0.00121 0.00162
O35 -0.00241 0.00435 0.00410
O36 0.00362 -0.00243 0.00130
Si1 0.10193 -0.06717 -0.06798
Si2 -0.00201 0.00436 -0.00048
Si3 -0.00518 0.00136 0.00400
Ti1 -0.01464 -0.00427 0.00142
Ti2 0.00914 -0.00479 -0.00397
Ge1 0.00011 0.00686 -0.00089
Ge2 -0.00681 -0.00866 0.00208
Ge3 0.00542 -0.01161 -0.00144
Zr1 -0.00631 0.01188 -0.00635
Zr2 0.00531 -0.00627 0.00254
Ba1 -0.00723 0.00389 0.00084
Ba2 0.00073 0.00290 0.00155
Ba3 0.00243 0.00045 0.00321
Ba4 -0.00139 0.00152 0.00257
Ba5 -0.00400 0.00216 0.00064
Ba6 -0.00596 -0.00404 -0.00737
Ba7 0.00940 -0.00758 0.00038
Ba8 0.00102 -0.00281 -0.00696
Ba9 -0.00156 0.00029 -0.00109
Ba10 -0.00085 -0.00140 0.00677
Ba11 0.00699 -0.00318 -0.00075
Ba12 -0.00057 0.00158 -0.00022
Pb1 0.01889 -0.01564 -0.01637
Pb2 -0.00613 0.00786 -0.00814

O14 moved by -0.01500 0.00000 0.00000
O1 0.00146 -0.00914 0.00186
O2 -0.00105 0.00123 0.00296
O3 0.01171 -0.00157 -0.00014
O4 0.00070 -0.00086 -0.00115
O5 0.00087 -0.00472 -0.00167
O6 0.00045 -0.00176 -0.00191
O7 0.00136 -0.00193 -0.00029
O8 -0.00403 -0.00111 0.00025
O9 -0.00223 -0.00059 -0.00184
O10 -0.00009 0.00061 -0.00035
O11 -0.00076 0.00048 0.00215
O12 -0.00271 0.00280 -0.00181
O13 -0.00881 0.01608 -0.00488
O14 0.16703 -0.12850 -0.12806
O15 0.00789 0.00086 -0.00285
O16 -0.01402 -0.00332 0.00847
O17 -0.00106 0.00154 0.00268
O18 0.00738 -0.00535 0.00590
O19 0.00005 -0.00145 0.00183
O20 -0.00639 0.00297 0.00089
O21 -0.00276 0.00080 -0.00066
O22 -0.03251 0.00954 0.04212
O23 -0.00153 -0.00046 -0.00124
O24 -0.00787 0.00199 -0.00113
O25 0.00026 0.00091 0.00142
O26 -0.00368 0.00186 0.00403
O27 0.00203 0.00076 0.00259
O28 0.00022 -0.00018 -0.00507
O29 0.00282 -0.00097 -0.00304
O30 0.00178 0.00637 -0.00195
O31 -0.01901 0.03585 -0.00654
O32 -0.00210 0.00197 -0.00094
O33 -0.00651 -0.00200 -0.00110
O34 0.00293 0.00362 -0.00002
O35 -0.00010 0.00251 -0.00019
O36 0.00031 -0.00062 0.00080
Si1 -0.09799 0.06028 0.05687
Si2 0.00154 0.00016 -0.00062
Si3 0.00115 0.00091 0.00347
Ti1 0.01288 0.00638 0.00420
Ti2 -0.00205 -0.00236 -0.00331
Ge1 -0.00468 0.00930 -0.00021
Ge2 0.00726 -0.00261 0.00077
Ge3 0.00110 -0.00925 -0.00196
Zr1 0.00367 -0.00636 0.00573
Zr2 -0.00243 0.00197 -0.00280
Ba1 0.00789 -0.00113 -0.00136
Ba2 -0.00098 -0.00280 -0.00110
Ba3 -0.00250 0.00032 0.00052
Ba4 -0.00023 0.00031 -0.00352
Ba5 0.00472 -0.00155 -0.00152
Ba6 0.00578 0.00365 0.00882
Ba7 -0.00758 0.00478 0.00128
Ba8 -0.00195 0.00146 0.00241
Ba9 0.00199 -0.00106 0.00025
Ba10 0.00094 -0.00085 -0.00534
Ba11 -0.00643 0.00320 0.00132
Ba12 -0.00041 -0.00064 -0.00073
Pb1 -0.01911 0.01564 0.01726
Pb2 0.00540 -0.00794 0.00848

O14 moved by 0.00478 0.01422 0.00000
O1 0.00360 -0.00463 0.00295
O2 -0.00060 0.00592 0.00320
O3 -0.00252 0.03577 0.04302
O4 0.00001 0.00224 -0.00138
O5 0.00625 -0.00320 -0.00290
O6 0.00163 0.00410 -0.00141
O7 0.00188 0.00084 0.00081
O8 -0.00006 -0.00143 0.00115
O9 -0.00075 -0.00091 -0.00196
O10 -0.00007 0.00065 0.00092
O11 -0.00248 -0.00118 0.00256
O12 -0.00226 0.00236 -0.00127
O13 -0.01060 0.01111 -0.00408
O14 0.06936 -0.19668 -0.11801
O15 0.00790 0.01643 0.00824
O16 -0.00290 -0.00666 -0.00122
O17 -0.00084 0.00260 0.00395
O18 0.00266 -0.00631 0.00634
O19 0.00321 -0.00002 -0.00088
O20 0.00086 0.00223 0.00104
O21 -0.00044 0.00120 -0.00091
O22 0.00275 -0.01268 -0.00395
O23 0.00364 0.00210 -0.00129
O24 -0.00098 -0.00067 -0.00054
O25 0.00127 0.00208 -0.00054
O26 -0.00384 0.01198 0.00511
O27 0.00049 0.00055 -0.00196
O28 0.00150 -0.00005 -0.00067
O29 0.00075 -0.00228 -0.00364
O30 -0.00235 0.00395 -0.00274
O31 -0.02784 0.02419 -0.00603
O32 -0.00177 0.00137 -0.00103
O33 -0.00282 -0.00232 -0.00172
O34 0.00338 0.00579 -0.00057
O35 -0.00166 0.00215 -0.00147
O36 0.00157 -0.00093 0.00121
Si1 -0.02683 0.09744 0.04821
Si2 0.00072 0.00000 -0.00198
Si3 -0.00189 -0.00007 0.00225
Ti1 -0.00038 0.00505 0.00477
Ti2 -0.00716 -0.01414 -0.00670
Ge1 -0.00710 0.00127 -0.00094
Ge2 -0.00152 -0.00328 0.00272
Ge3 0.00348 -0.00947 0.00062
Zr1 0.00399 -0.00465 0.00504
Zr2 -0.00053 0.00057 -0.00002
Ba1 0.00193 0.00151 -0.00158
Ba2 0.00127 -0.00811 -0.00081
Ba3 -0.00154 -0.00001 -0.00603
Ba4 -0.00042 0.00050 -0.00122
Ba5 0.00165 -0.00019 -0.00135
Ba6 -0.00198 0.00611 0.00045
Ba7 0.00184 0.00590 0.00228
Ba8 -0.00302 0.00645 -0.00294
Ba9 0.00034 0.00003 0.00025
Ba10 0.00023 -0.00043 0.00046
Ba11 -0.00391 -0.00189 0.00639
Ba12 0.00012 -0.00375 -0.00118
Pb1 -0.01188 0.02892 0.02342
Pb2 0.00464 -0.00736 0.00762

O14 moved by -0.00478 -0.01422 0.00000
O1 -0.00062 -0.00865 0.00162
O2 -0.00376 -0.00165 0.00157
O3 0.00085 -0.03676 -0.03957
O4 -0.00131 -0.00446 -0.00063
O5 -0.00029 -0.00211 -0.00017
O6 -0.00311 -0.00614 -0.00095
O7 -0.00038 -0.00024 -0.00266
O8 -0.00051 -0.00170 -0.00050
O9 0.00004 -0.00120 -0.00398
O10 -0.00117 -0.00057 -0.00103
O11 0.00166 -0.00313 -0.00196
O12 0.00104 -0.00119 0.00102
O13 0.00898 -0.00904 0.00305
O14 -0.07151 0.19781 0.11960
O15 -0.00996 -0.01706 -0.00893
O16 0.00433 0.00761 0.00168
O17 0.00072 -0.00187 -0.00200
O18 -0.00123 0.00420 -0.00464
O19 -0.00210 0.00041 0.00127
O20 -0.00128 0.00491 0.00091
O21 0.00232 0.00037 0.00082
O22 -0.00169 0.01408 0.00936
O23 -0.00219 0.00183 -0.00103
O24 -0.00290 0.00208 0.00025
O25 -0.00029 0.00219 0.00176
O26 -0.00546 -0.00348 0.00259
O27 0.00132 0.00209 0.00444
O28 0.00067 -0.00035 -0.00383
O29 0.00285 -0.00073 0.00053
O30 -0.00086 0.01007 -0.00148
O31 0.02528 -0.02121 0.00251
O32 0.00459 -0.00808 -0.00352
O33 0.00108 0.00026 0.00033
O34 -0.00191 -0.00334 0.00216
O35 -0.00081 0.00469 0.00536
O36 0.00235 -0.00212 0.00091
Si1 0.03189 -0.10122 -0.05781
Si2 -0.00122 0.00451 0.00091
Si3 -0.00214 0.00231 0.00519
Ti1 -0.00143 -0.00306 0.00084
Ti2 0.01400 0.00694 -0.00063
Ge1 0.00262 0.01483 -0.00015
Ge2 0.00196 -0.00785 0.00014
Ge3 0.00311 -0.01137 -0.00404
Zr1 -0.00658 0.01018 -0.00566
Zr2 0.00331 -0.00483 -0.00021
Ba1 -0.00122 0.00118 0.00106
Ba2 -0.00159 0.00826 0.00125
Ba3 0.00148 0.00076 0.00979
Ba4 -0.00116 0.00131 0.00030
Ba5 -0.00094 0.00084 0.00047
Ba6 0.00162 -0.00639 0.00101
Ba7 0.00019 -0.00788 -0.00102
Ba8 0.00260 -0.00783 -0.00140
Ba9 0.00009 -0.00078 -0.00109
Ba10 -0.00016 -0.00180 0.00086
Ba11 0.00440 0.00153 -0.00560
Ba12 -0.00103 0.00463 0.00022
Pb1 0.01086 -0.02904 -0.02204
Pb2 -0.00540 0.00724 -0.00725

O14 moved by 0.00237 0.00695 0.01308
O1 0.00405 -0.00330 0.00332
O2 -0.00161 0.00542 0.00728
O3 0.00016 0.05535 0.04324
O4 0.00108 0.00063 -0.00172
O5 0.00471 -0.00432 -0.00525
O6 0.00123 0.00262 -0.00412
O7 0.00261 0.00112 0.00162
O8 -0.00076 -0.00068 0.00294
O9 -0.00149 -0.00020 -0.00085
O10 0.00140 0.00097 0.00260
O11 -0.00281 0.00114 0.00432
O12 -0.00237 0.00250 -0.00069
O13 -0.00894 0.01062 -0.01012
O14 0.14449 -0.24040 -0.25842
O15 0.01103 0.01792 0.00293
O16 -0.01361 -0.00716 0.00213
O17 -0.00188 0.00470 0.00641
O18 0.00545 -0.00649 0.02419
O19 0.00190 -0.00301 0.00357
O20 -0.00067 0.00091 0.00143
O21 -0.00139 0.00041 -0.00131
O22 -0.03246 0.00111 0.01780
O23 0.00133 0.00118 -0.00404
O24 -0.00228 0.00066 -0.00357
O25 0.00065 0.00037 0.00223
O26 -0.00458 0.00719 0.00770
O27 -0.00132 -0.00212 0.00257
O28 0.00216 0.00045 0.00101
O29 0.00259 -0.00410 -0.00257
O30 -0.00043 0.00301 0.00468
O31 -0.01578 0.01441 -0.01594
O32 -0.00076 -0.00010 -0.00237
O33 -0.00352 -0.00339 -0.00125
O34 0.00402 0.00471 -0.00102
O35 -0.00011 0.00040 0.00032
O36 0.00162 -0.00127 0.00225
Si1 -0.05906 0.10343 0.11981
Si2 0.00081 -0.00205 -0.00436
Si3 -0.00164 -0.00101 0.00008
Ti1 0.00636 0.00853 0.00677
Ti2 -0.00902 -0.01212 -0.00463
Ge1 -0.00751 0.00122 0.00062
Ge2 0.00232 -0.00003 0.00369
Ge3 0.00247 -0.00496 -0.00534
Zr1 0.00223 -0.00248 0.00699
Zr2 -0.00311 0.00844 -0.01353
Ba1 0.00425 -0.00145 -0.00003
Ba2 0.00236 -0.00853 0.00060
Ba3 -0.00274 -0.00320 -0.01071
Ba4 0.00062 0.00011 -0.00503
Ba5 0.00251 -0.00160 -0.00065
Ba6 -0.00594 0.00319 0.00506
Ba7 0.00024 0.00804 0.00750
Ba8 -0.00751 0.00473 0.00016
Ba9 0.00014 0.00095 -0.00155
Ba10 0.00154 -0.00044 -0.00607
Ba11 -0.00197 0.00250 0.00826
Ba12 0.00078 -0.00318 -0.00082
Pb1 -0.02464 0.04288 0.05543
Pb2 0.00277 -0.00420 0.00648

O14 moved by -0.00237 -0.00695 -0.01308
O1 -0.00110 -0.01000 0.00125
O2 -0.00278 -0.00121 -0.00245
O3 -0.00194 -0.05733 -0.03984
O4 -0.00237 -0.00289 -0.00028
O5 0.00129 -0.00102 0.00217
O6 -0.00271 -0.00466 0.00178
O7 -0.00111 -0.00048 -0.00348
O8 0.00020 -0.00244 -0.00228
O9 0.00079 -0.00191 -0.00510
O10 -0.00262 -0.00091 -0.00269
O11 0.00200 -0.00546 -0.00372
O12 0.00116 -0.00134 0.00045
O13 0.00738 -0.00861 0.00899
O14 -0.15032 0.24659 0.26114
O15 -0.01298 -0.01848 -0.00375
O16 0.01486 0.00799 -0.00164
O17 0.00180 -0.00402 -0.00451
O18 -0.00395 0.00431 -0.02196
O19 -0.00082 0.00339 -0.00312
O20 0.00027 0.00626 0.00050
O21 0.00329 0.00118 0.00124
O22 0.03423 0.00030 -0.01253
O23 0.00009 0.00279 0.00171
O24 -0.00160 0.00074 0.00327
O25 0.00035 0.00390 -0.00103
O26 -0.00471 0.00141 -0.00003
O27 0.00311 0.00475 -0.00008
O28 0.00000 -0.00085 -0.00553
O29 0.00103 0.00112 -0.00051
O30 -0.00278 0.01108 -0.00898
O31 0.01261 -0.01092 0.01248
O32 0.00356 -0.00658 -0.00217
O33 0.00175 0.00129 -0.00015
O34 -0.00255 -0.00223 0.00261
O35 -0.00237 0.00641 0.00353
O36 0.00231 -0.00178 -0.00015
Si1 0.06999 -0.11470 -0.13377
Si2 -0.00132 0.00656 0.00328
Si3 -0.00241 0.00326 0.00738
Ti1 -0.00815 -0.00646 -0.00114
Ti2 0.01586 0.00486 -0.00271
Ge1 0.00307 0.01496 -0.00175
Ge2 -0.00188 -0.01117 -0.00085
Ge3 0.00411 -0.01595 0.00194
Zr1 -0.00487 0.00802 -0.00764
Zr2 0.00588 -0.01253 0.01314
Ba1 -0.00355 0.00419 -0.00052
Ba2 -0.00270 0.00870 -0.00021
Ba3 0.00269 0.00392 0.01451
Ba4 -0.00219 0.00171 0.00409
Ba5 -0.00180 0.00222 -0.00022
Ba6 0.00563 -0.00346 -0.00350
Ba7 0.00153 -0.01091 -0.00574
Ba8 0.00699 -0.00616 -0.00460
Ba9 0.00028 -0.00170 0.00072
Ba10 -0.00148 -0.00181 0.00745
Ba11 0.00256 -0.00245 -0.00774
Ba12 -0.00170 0.00406 -0.00013
Pb1 0.02152 -0.03953 -0.05109
Pb2 -0.00348 0.00403 -0.00599

O15 moved by 0.01500 0.00000 0.00000
O1 0.00032 -0.00605 0.00132
O2 -0.00320 0.00184 -0.00049
O3 -0.00158 0.00366 0.00405
O4 -0.00402 -0.00434 0.00026
O5 0.00211 -0.00402 -0.00118
O6 -0.00512 0.00882 -0.01023
O7 0.03287 -0.01017 0.02342
O8 0.00274 -0.00381 0.00178
O9 0.00549 -0.00265 -0.00624
O10 -0.00232 -0.00168 0.00059
O11 0.00080 -0.00382 0.00335
O12 0.00300 -0.00223 0.00358
O13 0.02847 -0.00787 0.02335
O14 -0.00872 0.01229 0.00825
O15 -0.20288 -0.09203 -0.01194
O16 0.00369 0.00329 0.00003
O17 0.01538 -0.00855 -0.01446
O18 -0.00877 0.01356 -0.01351
O19 -0.00178 0.00289 -0.00480
O20 0.00179 0.00312 -0.00006
O21 0.01190 0.00287 -0.00056
O22 -0.00204 0.00068 0.00377
O23 0.01916 -0.00649 -0.02106
O24 0.00136 -0.00171 0.00074
O25 -0.00197 0.00332 0.00023
O26 -0.01934 0.02951 0.02210
O27 0.00115 0.00416 0.00207
O28 0.00080 -0.00334 -0.00421
O29 0.00084 -0.00039 0.00198
O30 -0.00335 0.00805 0.00126
O31 -0.00358 0.00487 -0.00419
O32 0.00829 -0.00825 -0.00660
O33 0.00151 -0.00411 -0.00098
O34 0.03086 0.02096 -0.00525
O35 -0.00218 0.00803 0.00553
O36 0.00766 -0.00536 0.00301
Si1 0.01030 -0.00732 -0.00752
Si2 -0.00359 0.00725 -0.00520
Si3 -0.01103 0.01391 0.01071
Ti1 -0.00585 0.00149 0.00279
Ti2 0.04467 0.00419 0.00286
Ge1 0.00456 0.00843 0.00450
Ge2 -0.00582 -0.00512 0.01071
Ge3 0.00801 -0.01659 -0.00785
Zr1 -0.01282 0.01769 -0.01473
Zr2 0.00768 -0.01117 0.00694
Ba1 -0.00114 0.00236 0.00013
Ba2 -0.00142 -0.00119 0.00423
Ba3 0.00854 0.00328 -0.00011
Ba4 -0.00314 -0.00106 0.00130
Ba5 -0.01342 0.00274 0.00215
Ba6 0.00199 0.01344 0.00105
Ba7 0.01231 -0.00040 0.00103
Ba8 -0.00196 -0.00387 -0.00452
Ba9 -0.00133 0.00042 -0.00087
Ba10 -0.00368 -0.00300 -0.00545
Ba11 0.00111 -0.00921 0.00150
Ba12 0.01362 0.00374 0.00106
Pb1 0.05502 0.03029 -0.00803
Pb2 -0.01196 -0.00531 -0.00156

O15 moved by -0.01500 0.00000 0.00000
O1 0.00267 -0.00728 0.00325
O2 -0.00118 0.00238 0.00527
O3 -0.00018 -0.00418 0.00024
O4 0.00281 0.00206 -0.00225
O5 0.00387 -0.00131 -0.00189
O6 0.00351 -0.01098 0.00791
O7 -0.03073 0.01041 -0.02455
O8 -0.00329 0.00064 -0.00113
O9 -0.00619 0.00051 0.00029
O10 0.00101 0.00172 -0.00070
O11 -0.00164 -0.00055 -0.00273
O12 -0.00421 0.00337 -0.00383
O13 -0.03035 0.00979 -0.02469
O14 0.00932 -0.01261 -0.00931
O15 0.19960 0.09123 0.00857
O16 -0.00193 -0.00210 0.00041
O17 -0.01571 0.00942 0.01677
O18 0.01024 -0.01546 0.01506
O19 0.00278 -0.00243 0.00516
O20 -0.00217 0.00407 0.00199
O21 -0.01000 -0.00126 0.00046
O22 0.00365 0.00068 0.00118
O23 -0.01751 0.01032 0.01845
O24 -0.00523 0.00309 -0.00099
O25 0.00297 0.00098 0.00098
O26 0.00943 -0.02080 -0.01416
O27 0.00069 -0.00149 0.00048
O28 0.00139 0.00296 -0.00030
O29 0.00283 -0.00260 -0.00509
O30 0.00016 0.00606 -0.00548
O31 0.00073 -0.00187 0.00068
O32 -0.00540 0.00150 0.00200
O33 -0.00322 0.00206 -0.00042
O34 -0.02896 -0.01825 0.00677
O35 -0.00034 -0.00109 -0.00156
O36 -0.00369 0.00231 -0.00089
Si1 -0.00871 0.00583 0.00117
Si2 0.00309 -0.00263 0.00409
Si3 0.00698 -0.01165 -0.00325
Ti1 0.00397 0.00051 0.00282
Ti2 -0.03226 -0.00746 -0.00938
Ge1 -0.00907 0.00779 -0.00565
Ge2 0.00629 -0.00614 -0.00785
Ge3 -0.00147 -0.00438 0.00437
Zr1 0.01010 -0.01214 0.01414
Zr2 -0.00473 0.00678 -0.00715
Ba1 0.00176 0.00038 -0.00067
Ba2 0.00116 0.00136 -0.00375
Ba3 -0.00853 -0.00246 0.00406
Ba4 0.00151 0.00291 -0.00222
Ba5 0.01403 -0.00205 -0.00299
Ba6 -0.00216 -0.01390 0.00037
Ba7 -0.01052 -0.00254 0.00056
Ba8 0.00165 0.00248 0.00024
Ba9 0.00175 -0.00119 0.00004
Ba10 0.00373 0.00070 0.00678
Ba11 -0.00045 0.00924 -0.00101
Ba12 -0.01493 -0.00231 -0.00190
Pb1 -0.06005 -0.03555 0.00940
Pb2 0.01109 0.00513 0.00186

O15 moved by 0.00478 0.01422 0.00000
O1 0.00074 -0.00557 0.00070
O2 -0.00162 0.00036 -0.00382
O3 -0.00026 0.00667 0.00585
O4 -0.00484 -0.00418 -0.00376
O5 0.00194 0.00176 -0.00107
O6 0.00103 0.01624 -0.01662
O7 0.01470 -0.02281 0.01553
O8 0.00059 -0.00337 0.00072
O9 0.00295 -0.00268 -0.00465
O10 -0.00359 -0.00124 -0.00136
O11 0.00018 -0.00363 0.00264
O12 0.00146 -0.00147 0.00169
O13 0.01850 -0.01291 0.01718
O14 -0.00397 0.02076 0.01300
O15 -0.15142 -0.15586 -0.01477
O16 0.00440 0.00382 0.00008
O17 0.00888 -0.01169 -0.00899
O18 -0.00407 0.02137 -0.02190
O19 -0.00224 0.00310 -0.00398
O20 0.00052 0.00394 0.00093
O21 0.00547 0.00089 0.00012
O22 -0.00256 0.00191 0.00586
O23 0.00501 -0.00602 -0.00921
O24 -0.00247 0.00092 -0.00001
O25 -0.00065 0.00614 0.00278
O26 -0.00231 0.03772 0.02723
O27 0.00385 0.00579 0.00302
O28 0.00033 -0.00271 -0.00185
O29 0.00140 -0.00095 0.00153
O30 -0.00247 0.00782 0.00243
O31 -0.00437 0.00802 -0.00426
O32 0.00487 -0.00730 -0.00772
O33 -0.00301 0.00240 -0.00075
O34 0.03017 0.02007 -0.00521
O35 -0.00271 0.01009 0.00604
O36 0.00424 -0.00461 0.00395
Si1 0.01320 -0.01298 -0.01162
Si2 -0.00114 0.00681 -0.00276
Si3 -0.00742 0.01131 0.00692
Ti1 -0.00248 -0.00462 0.00256
Ti2 0.02038 0.03511 0.00133
Ge1 0.00342 0.00653 0.01051
Ge2 -0.00118 -0.00655 0.00568
Ge3 0.00528 -0.01737 -0.01076
Zr1 -0.00610 0.01684 -0.00845
Zr2 0.00742 -0.01497 0.01180
Ba1 0.00047 0.00062 0.00017
Ba2 -0.00196 -0.00066 0.00502
Ba3 0.00522 0.00704 -0.00033
Ba4 -0.00370 -0.00009 0.00203
Ba5 -0.00804 0.00396 0.00202
Ba6 0.01104 0.00209 0.00240
Ba7 0.00642 0.00626 0.00116
Ba8 -0.00305 -0.00349 -0.00523
Ba9 0.00060 -0.00111 -0.00193
Ba10 -0.00340 -0.00240 -0.00597
Ba11 -0.00233 -0.01366 0.00147
Ba12 0.00901 0.00568 0.00262
Pb1 0.04731 0.05177 -0.00839
Pb2 -0.00763 -0.00889 -0.00154

O15 moved by -0.00478 -0.01422 0.00000
O1 0.00222 -0.00774 0.00385
O2 -0.00277 0.00386 0.00862
O3 -0.00149 -0.00724 -0.00164
O4 0.00356 0.00188 0.00178
O5 0.00401 -0.00711 -0.00198
O6 -0.00250 -0.01809 0.01408
O7 -0.01344 0.02285 -0.01723
O8 -0.00114 0.00024 -0.00006
O9 -0.00361 0.00054 -0.00134
O10 0.00235 0.00131 0.00127
O11 -0.00099 -0.00073 -0.00206
O12 -0.00266 0.00260 -0.00191
O13 -0.01996 0.01500 -0.01825
O14 0.00446 -0.02156 -0.01438
O15 0.15054 0.15573 0.01118
O16 -0.00265 -0.00258 0.00035
O17 -0.00899 0.01262 0.01108
O18 0.00553 -0.02363 0.02388
O19 0.00330 -0.00271 0.00445
O20 -0.00091 0.00325 0.00102
O21 -0.00361 0.00068 -0.00015
O22 0.00424 -0.00055 -0.00096
O23 -0.00383 0.01002 0.00706
O24 -0.00139 0.00050 -0.00026
O25 0.00160 -0.00185 -0.00159
O26 -0.00701 -0.02854 -0.01893
O27 -0.00205 -0.00313 -0.00046
O28 0.00185 0.00229 -0.00268
O29 0.00223 -0.00202 -0.00459
O30 -0.00074 0.00628 -0.00665
O31 0.00158 -0.00509 0.00076
O32 -0.00196 0.00052 0.00311
O33 0.00131 -0.00447 -0.00065
O34 -0.02839 -0.01741 0.00675
O35 0.00023 -0.00321 -0.00209
O36 -0.00027 0.00153 -0.00182
Si1 -0.01178 0.01163 0.00539
Si2 0.00061 -0.00225 0.00167
Si3 0.00334 -0.00897 0.00059
Ti1 0.00063 0.00661 0.00306
Ti2 -0.00825 -0.03897 -0.00797
Ge1 -0.00781 0.00969 -0.01160
Ge2 0.00162 -0.00474 -0.00293
Ge3 0.00134 -0.00361 0.00724
Zr1 0.00340 -0.01117 0.00774
Zr2 -0.00460 0.01074 -0.01217
Ba1 0.00015 0.00213 -0.00069
Ba2 0.00165 0.00088 -0.00455
Ba3 -0.00521 -0.00627 0.00430
Ba4 0.00211 0.00190 -0.00296
Ba5 0.00872 -0.00329 -0.00286
Ba6 -0.01141 -0.00275 -0.00100
Ba7 -0.00465 -0.00925 0.00043
Ba8 0.00279 0.00206 0.00098
Ba9 -0.00018 0.00036 0.00108
Ba10 0.00343 0.00016 0.00735
Ba11 0.00301 0.01369 -0.00098
Ba12 -0.01015 -0.00422 -0.00344
Pb1 -0.05414 -0.05720 0.00996
Pb2 0.00674 0.00881 0.00184

O15 moved by 0.00237 0.00695 0.01308
O1 0.00086 -0.00704 0.00301
O2 -0.00314 -0.00007 0.00244
O3 -0.00001 0.00424 0.00710
O4 -0.00090 -0.00554 -0.00137
O5 0.00289 -0.00051 -0.00197
O6 -0.00248 -0.00025 -0.00761
O7 0.02597 -0.00883 0.01007
O8 0.00062 -0.00323 0.00066
O9 0.00003 -0.00159 -0.00184
O10 -0.00162 -0.00165 0.00037
O11 0.00061 -0.00343 0.00291
O12 0.00126 -0.00158 0.00224
O13 0.01795 -0.00507 0.00770
O14 0.00021 0.01722 0.00531
O15 -0.08538 -0.08652 -0.08001
O16 0.00229 0.00202 -0.00028
O17 -0.00381 -0.00456 -0.00084
O18 -0.00280 0.00011 -0.00545
O19 -0.00270 -0.00001 0.00212
O20 -0.00022 0.00462 0.00195
O21 0.00237 0.00026 0.00091
O22 -0.00189 0.00472 0.00488
O23 -0.00770 0.00029 -0.00266
O24 -0.00239 0.00142 -0.00103
O25 -0.00032 0.00471 0.00236
O26 0.00375 0.03653 0.01875
O27 0.00161 0.00245 0.00675
O28 0.00042 0.00018 -0.00044
O29 0.00310 -0.00097 0.00186
O30 -0.00050 0.01120 0.00412
O31 -0.00351 0.00617 -0.00421
O32 0.00430 -0.00678 -0.00701
O33 -0.00172 0.00069 -0.00082
O34 0.02078 0.01434 -0.00367
O35 -0.00188 0.00691 0.00486
O36 0.00261 -0.00186 0.00226
Si1 0.00763 -0.01113 -0.00827
Si2 -0.00193 0.00623 -0.00329
Si3 -0.00235 0.00187 0.00204
Ti1 -0.00185 -0.00185 0.00327
Ti2 0.01346 0.01494 0.02462
Ge1 0.00031 0.01102 0.00162
Ge2 0.00175 -0.00787 0.00060
Ge3 0.00393 -0.01626 -0.01101
Zr1 -0.00780 0.01333 -0.00609
Zr2 0.00456 -0.00300 -0.00253
Ba1 0.00044 0.00081 -0.00062
Ba2 0.00014 0.00096 0.00225
Ba3 0.00243 0.00283 -0.01140
Ba4 -0.00165 0.00214 -0.00103
Ba5 -0.00482 0.00288 0.00376
Ba6 0.00439 0.00268 0.00736
Ba7 0.00353 0.00258 0.01341
Ba8 -0.00246 -0.00343 -0.00468
Ba9 0.00033 -0.00107 -0.00236
Ba10 -0.00233 -0.00371 -0.00599
Ba11 -0.00076 -0.00796 0.00290
Ba12 0.00497 0.00246 0.00799
Pb1 0.01459 0.01880 0.01351
Pb2 -0.00518 -0.00583 0.00059

O15 moved by -0.00237 -0.00695 -0.01308
O1 0.00212 -0.00629 0.00156
O2 -0.00123 0.00433 0.00233
O3 -0.00172 -0.00482 -0.00283
O4 -0.00040 0.00331 -0.00060
O5 0.00308 -0.00484 -0.00108
O6 0.00096 -0.00194 0.00536
O7 -0.02423 0.00927 -0.01188
O8 -0.00119 0.00010 -0.00001
O9 -0.00070 -0.00054 -0.00415
O10 0.00036 0.00171 -0.00049
O11 -0.00142 -0.00094 -0.00234
O12 -0.00246 0.00272 -0.00246
O13 -0.01951 0.00698 -0.00857
O14 0.00020 -0.01791 -0.00640
O15 0.08091 0.08399 0.08043
O16 -0.00072 -0.00093 0.00076
O17 0.00366 0.00532 0.00283
O18 0.00415 -0.00196 0.00692
O19 0.00383 0.00046 -0.00175
O20 -0.00016 0.00257 0.00000
O21 -0.00049 0.00133 -0.00096
O22 0.00358 -0.00347 0.00005
O23 0.00906 0.00378 0.00053
O24 -0.00149 -0.00001 0.00077
O25 0.00128 -0.00043 -0.00119
O26 -0.01280 -0.02737 -0.01086
O27 0.00023 0.00027 -0.00435
O28 0.00173 -0.00060 -0.00411
O29 0.00047 -0.00198 -0.00495
O30 -0.00275 0.00285 -0.00842
O31 0.00074 -0.00327 0.00076
O32 -0.00144 0.00003 0.00246
O33 -0.00001 -0.00275 -0.00057
O34 -0.01929 -0.01188 0.00531
O35 -0.00060 -0.00004 -0.00095
O36 0.00135 -0.00120 -0.00016
Si1 -0.00619 0.00981 0.00197
Si2 0.00142 -0.00166 0.00223
Si3 -0.00172 0.00044 0.00547
Ti1 0.00001 0.00385 0.00235
Ti2 -0.00420 -0.02068 -0.03210
Ge1 -0.00480 0.00514 -0.00281
Ge2 -0.00136 -0.00338 0.00215
Ge3 0.00273 -0.00468 0.00764
Zr1 0.00516 -0.00774 0.00536
Zr2 -0.00174 -0.00140 0.00241
Ba1 0.00018 0.00195 0.00009
Ba2 -0.00044 -0.00075 -0.00183
Ba3 -0.00243 -0.00201 0.01529
Ba4 0.00005 -0.00034 0.00014
Ba5 0.00551 -0.00224 -0.00461
Ba6 -0.00477 -0.00318 -0.00605
Ba7 -0.00176 -0.00574 -0.01343
Ba8 0.00223 0.00202 0.00041
Ba9 0.00009 0.00031 0.00154
Ba10 0.00234 0.00148 0.00744
Ba11 0.00142 0.00804 -0.00242
Ba12 -0.00605 -0.00128 -0.00892
Pb1 -0.01514 -0.01958 -0.01301
Pb2 0.00437 0.00579 -0.00027

O16 moved by 0.01500 0.00000 0.00000
O1 -0.00031 -0.00574 0.00551
O2 -0.00316 0.00314 0.00585
O3 -0.00095 -0.00329 0.00036
O4 -0.00041 0.00167 -0.00035
O5 -0.01209 0.02132 0.01696
O6 -0.00311 0.00010 -0.00148
O7 0.00385 -0.00155 -0.00051
O8 0.01457 -0.00691 -0.01613
O9 -0.00321 -0.00083 -0.00170
O10 0.00849 0.00144 -0.00049
O11 0.00175 -0.00296 -0.00104
O12 -0.00247 0.00275 -0.00475
O13 -0.01009 0.01617 -0.01553
O14 0.01493 -0.00894 -0.01497
O15 0.00153 0.00214 -0.00067
O16 -0.18860 -0.08800 -0.01227
O17 -0.00912 0.01360 0.01024
O18 0.02922 -0.00991 0.02328
O19 0.00424 -0.00291 0.00421
O20 0.00093 0.00207 0.00411
O21 -0.00134 -0.00132 0.00087
O22 0.00664 -0.00070 -0.00041
O23 0.00387 -0.00037 0.00027
O24 0.03003 -0.01063 0.02335
O25 -0.00417 0.01252 -0.00885
O26 -0.00569 0.00294 0.00427
O27 -0.00277 -0.00199 0.00254
O28 0.00041 0.00400 -0.00036
O29 0.00083 -0.00184 -0.00459
O30 -0.00273 0.00759 -0.00306
O31 0.00419 -0.00234 0.00031
O32 0.00045 0.00130 0.00140
O33 0.02985 0.01955 -0.00765
O34 0.00323 -0.00202 0.00066
O35 0.00574 -0.00147 -0.00245
O36 -0.00041 0.00186 -0.00145
Si1 -0.00842 0.01150 0.00336
Si2 -0.00655 0.00192 0.00871
Si3 0.00784 -0.00589 -0.00085
Ti1 0.03517 0.00244 0.00878
Ti2 -0.00145 -0.00318 -0.00342
Ge1 0.00219 0.00217 -0.00619
Ge2 -0.00445 0.00071 -0.00547
Ge3 0.01029 -0.01028 0.00358
Zr1 0.00561 -0.00586 0.00683
Zr2 -0.00902 0.01322 -0.01413
Ba1 -0.00310 -0.00051 -0.00624
Ba2 -0.00162 0.00098 -0.00044
Ba3 -0.00184 -0.00282 -0.00045
Ba4 0.01053 0.00210 0.00016
Ba5 0.00270 0.01384 0.00049
Ba6 -0.01435 0.00220 0.00365
Ba7 -0.00144 -0.00342 0.00267
Ba8 0.00807 0.00230 -0.00368
Ba9 -0.00102 -0.00164 0.00365
Ba10 -0.00147 -0.00018 0.00121
Ba11 0.01315 0.00448 0.00162
Ba12 0.00052 -0.00877 0.00069
Pb1 0.05656 0.02981 -0.00827
Pb2 -0.01206 -0.00552 -0.00173

O16 moved by -0.01500 0.00000 0.00000
O1 0.00327 -0.00761 -0.00102
O2 -0.00126 0.00111 -0.00105
O3 -0.00080 0.00273 0.00389
O4 -0.00090 -0.00394 -0.00171
O5 0.01871 -0.02683 -0.02031
O6 0.00162 -0.00219 -0.00087
O7 -0.00238 0.00221 -0.00138
O8 -0.01529 0.00389 0.01701
O9 0.00255 -0.00135 -0.00429
O10 -0.00973 -0.00138 0.00042
O11 -0.00257 -0.00139 0.00161
O12 0.00134 -0.00163 0.00454
O13 0.00857 -0.01441 0.01466
O14 -0.01428 0.00850 0.01371
O15 -0.00408 -0.00341 -0.00016
O16 0.19086 0.08885 0.01534
O17 0.00885 -0.01282 -0.00814
O18 -0.02740 0.00782 -0.02126
O19 -0.00317 0.00333 -0.00381
O20 -0.00130 0.00512 -0.00223
O21 0.00331 0.00295 -0.00094
O22 -0.00499 0.00201 0.00531
O23 -0.00247 0.00440 -0.00257
O24 -0.03456 0.01243 -0.02432
O25 0.00529 -0.00813 0.01002
O26 -0.00362 0.00556 0.00339
O27 0.00449 0.00466 -0.00007
O28 0.00178 -0.00443 -0.00418
O29 0.00279 -0.00112 0.00149
O30 -0.00051 0.00650 -0.00124
O31 -0.00703 0.00526 -0.00380
O32 0.00242 -0.00812 -0.00601
O33 -0.03206 -0.02193 0.00636
O34 -0.00182 0.00441 0.00095
O35 -0.00828 0.00833 0.00641
O36 0.00438 -0.00499 0.00360
Si1 0.00989 -0.01289 -0.00965
Si2 0.00598 0.00264 -0.00980
Si3 -0.01199 0.00824 0.00835
Ti1 -0.04235 -0.00422 -0.00403
Ti2 0.00850 -0.00396 -0.00389
Ge1 -0.00661 0.01405 0.00516
Ge2 0.00486 -0.01204 0.00839
Ge3 -0.00366 -0.01068 -0.00693
Zr1 -0.00840 0.01154 -0.00753
Zr2 0.01192 -0.01745 0.01379
Ba1 0.00374 0.00333 0.00582
Ba2 0.00131 -0.00078 0.00088
Ba3 0.00184 0.00356 0.00427
Ba4 -0.01212 -0.00025 -0.00098
Ba5 -0.00232 -0.01307 -0.00144
Ba6 0.01395 -0.00262 -0.00236
Ba7 0.00328 0.00047 -0.00093
Ba8 -0.00839 -0.00376 -0.00071
Ba9 0.00140 0.00089 -0.00452
Ba10 0.00154 -0.00205 0.00024
Ba11 -0.01214 -0.00483 -0.00125
Ba12 -0.00146 0.00975 -0.00166
Pb1 -0.05185 -0.02589 0.00742
Pb2 0.01135 0.00560 0.00208

O16 moved by 0.00478 0.01422 0.00000
O1 0.00057 -0.00591 0.00662
O2 -0.00257 0.00254 0.00520
O3 -0.00142 -0.00254 0.00253
O4 0.00212 0.00318 0.00061
O5 0.00460 0.02883 0.02173
O6 -0.00181 0.00281 0.00091
O7 -0.00011 0.00079 -0.00106
O8 0.00368 -0.00764 -0.00673
O9 -0.00369 0.00032 0.00065
O10 0.00303 -0.00008 -0.00001
O11 0.00035 -0.00199 0.00015
O12 -0.00317 0.00298 -0.00405
O13 -0.00476 0.02377 -0.02409
O14 0.00845 -0.01135 -0.00955
O15 0.00219 0.00257 -0.00060
O16 -0.14397 -0.15152 -0.01362
O17 -0.00366 0.02230 0.01514
O18 0.01904 -0.01431 0.01701
O19 0.00263 -0.00189 0.00206
O20 0.00037 0.00230 0.00338
O21 -0.00257 -0.00088 -0.00129
O22 0.00399 -0.00082 0.00110
O23 0.00169 0.00012 -0.00076
O24 0.01297 -0.02224 0.01576
O25 0.00182 0.01998 -0.01524
O26 -0.00577 0.00887 0.00440
O27 -0.00342 -0.00166 -0.00155
O28 0.00191 0.00713 0.00153
O29 0.00241 -0.00332 -0.00792
O30 -0.00233 0.00805 -0.00364
O31 0.00093 -0.00142 0.00105
O32 0.00001 0.00327 0.00175
O33 0.02906 0.01859 -0.00764
O34 -0.00142 0.00466 0.00066
O35 0.00235 -0.00029 -0.00325
O36 -0.00101 0.00513 -0.00135
Si1 -0.00463 0.00865 -0.00031
Si2 -0.00179 0.00122 0.00364
Si3 0.01033 -0.01163 -0.00517
Ti1 0.01157 0.03491 0.00922
Ti2 0.00207 -0.00917 -0.00372
Ge1 -0.00058 0.00155 -0.00875
Ge2 -0.00157 0.00009 -0.00241
Ge3 0.00910 -0.01237 0.00938
Zr1 0.00539 -0.00957 0.01185
Zr2 -0.00264 0.01155 -0.00758
Ba1 -0.00288 0.00004 -0.00692
Ba2 0.00025 -0.00061 -0.00119
Ba3 -0.00293 -0.00230 -0.00116
Ba4 0.00469 0.00874 0.00042
Ba5 0.01098 0.00399 0.00108
Ba6 -0.00877 0.00352 0.00334
Ba7 -0.00205 -0.00235 0.00345
Ba8 0.00476 0.00588 -0.00443
Ba9 -0.00154 -0.00128 0.00440
Ba10 0.00023 -0.00192 0.00094
Ba11 0.01049 0.00331 0.00303
Ba12 -0.00284 -0.01306 0.00063
Pb1 0.04789 0.04980 -0.00795
Pb2 -0.00800 -0.00931 -0.00166

O16 moved by -0.00478 -0.01422 0.00000
O1 0.00239 -0.00743 -0.00214
O2 -0.00182 0.00169 -0.00045
O3 -0.00031 0.00201 0.00175
O4 -0.00340 -0.00544 -0.00270
O5 0.00143 -0.03482 -0.02545
O6 0.00035 -0.00489 -0.00325
O7 0.00157 -0.00016 -0.00082
O8 -0.00404 0.00452 0.00726
O9 0.00296 -0.00250 -0.00659
O10 -0.00426 0.00017 -0.00013
O11 -0.00117 -0.00239 0.00039
O12 0.00199 -0.00181 0.00374
O13 0.00329 -0.02166 0.02282
O14 -0.00801 0.01088 0.00849
O15 -0.00471 -0.00388 -0.00024
O16 0.14458 0.15205 0.01678
O17 0.00352 -0.02106 -0.01274
O18 -0.01763 0.01211 -0.01527
O19 -0.00156 0.00233 -0.00168
O20 -0.00076 0.00489 -0.00147
O21 0.00447 0.00248 0.00121
O22 -0.00236 0.00213 0.00384
O23 -0.00028 0.00387 -0.00155
O24 -0.01665 0.02423 -0.01618
O25 -0.00083 -0.01593 0.01666
O26 -0.00349 -0.00035 0.00324
O27 0.00522 0.00436 0.00401
O28 0.00027 -0.00751 -0.00599
O29 0.00122 0.00035 0.00481
O30 -0.00089 0.00603 -0.00064
O31 -0.00377 0.00437 -0.00454
O32 0.00282 -0.01004 -0.00634
O33 -0.03118 -0.02093 0.00634
O34 0.00282 -0.00225 0.00095
O35 -0.00490 0.00719 0.00721
O36 0.00493 -0.00820 0.00348
Si1 0.00615 -0.01014 -0.00603
Si2 0.00124 0.00336 -0.00461
Si3 -0.01433 0.01384 0.01256
Ti1 -0.01851 -0.03620 -0.00444
Ti2 0.00495 0.00205 -0.00359
Ge1 -0.00393 0.01469 0.00776
Ge2 0.00200 -0.01134 0.00529
Ge3 -0.00260 -0.00860 -0.01278
Zr1 -0.00805 0.01513 -0.01241
Zr2 0.00554 -0.01591 0.00737
Ba1 0.00355 0.00272 0.00646
Ba2 -0.00055 0.00079 0.00165
Ba3 0.00287 0.00308 0.00497
Ba4 -0.00626 -0.00685 -0.00120
Ba5 -0.01041 -0.00302 -0.00201
Ba6 0.00833 -0.00392 -0.00203
Ba7 0.00384 -0.00056 -0.00171
Ba8 -0.00508 -0.00731 0.00002
Ba9 0.00196 0.00049 -0.00527
Ba10 -0.00016 -0.00032 0.00049
Ba11 -0.00967 -0.00370 -0.00269
Ba12 0.00188 0.01405 -0.00159
Pb1 -0.04193 -0.04604 0.00699
Pb2 0.00732 0.00929 0.00201

O16 moved by 0.00237 0.00695 0.01308
O1 0.00264 -0.00254 0.00835
O2 -0.00081 0.00248 0.00551
O3 -0.00138 0.00011 0.00390
O4 0.00001 -0.00029 0.00506
O5 0.01122 0.02823 0.01376
O6 -0.00140 0.00146 0.00063
O7 0.00025 0.00096 -0.00176
O8 -0.00754 -0.00302 -0.00130
O9 -0.00308 0.00357 -0.00049
O10 0.00032 -0.00055 0.00075
O11 -0.00057 -0.00100 0.00135
O12 -0.00383 0.00010 0.00185
O13 -0.00408 0.00166 -0.00657
O14 -0.00278 -0.00457 -0.00231
O15 0.00035 0.00093 -0.00098
O16 -0.08102 -0.08301 -0.08428
O17 0.00053 0.01842 0.00702
O18 0.01820 -0.00683 0.00780
O19 0.00240 -0.00203 0.00262
O20 0.00078 0.00255 0.00376
O21 -0.00025 -0.00114 0.00048
O22 0.00130 0.00012 0.00360
O23 0.00170 0.00022 -0.00091
O24 0.02303 -0.00952 0.01081
O25 -0.00134 0.00310 -0.00614
O26 -0.00472 0.00643 0.00336
O27 0.00089 -0.00310 0.00076
O28 0.00203 0.00449 0.00261
O29 0.00085 -0.00379 -0.00145
O30 -0.00220 0.00662 -0.00142
O31 -0.00065 0.00114 -0.00053
O32 0.00079 0.00010 0.00057
O33 0.02014 0.01294 -0.00590
O34 -0.00023 0.00300 0.00065
O35 0.00179 0.00019 -0.00269
O36 -0.00025 0.00339 -0.00148
Si1 0.00022 -0.00002 -0.00474
Si2 0.00156 0.00030 -0.00159
Si3 0.00476 -0.00976 -0.00156
Ti1 0.00638 0.01865 0.03264
Ti2 0.00256 -0.00623 -0.00309
Ge1 -0.00207 0.00251 -0.00937
Ge2 -0.00217 -0.00068 -0.00268
Ge3 0.00578 -0.00763 0.00060
Zr1 0.00228 0.00239 -0.00294
Zr2 -0.00478 0.00807 -0.00522
Ba1 -0.00169 -0.00133 -0.00715
Ba2 -0.00005 -0.00055 -0.00167
Ba3 -0.00242 -0.00219 -0.00055
Ba4 0.00181 0.00550 0.01660
Ba5 0.00508 0.00340 0.00661
Ba6 -0.00547 0.00239 0.00504
Ba7 0.00002 -0.00019 0.00028
Ba8 0.00231 0.00163 -0.01524
Ba9 0.00060 0.00042 0.00167
Ba10 0.00025 -0.00179 0.00029
Ba11 0.00611 0.00094 0.00847
Ba12 -0.00135 -0.00748 0.00211
Pb1 0.01270 0.01711 0.01409
Pb2 -0.00549 -0.00626 0.00043

O16 moved by -0.00237 -0.00695 -0.01308
O1 0.00037 -0.01076 -0.00378
O2 -0.00352 0.00174 -0.00074
O3 -0.00034 -0.00064 0.00040
O4 -0.00133 -0.00202 -0.00696
O5 -0.00549 -0.03423 -0.01709
O6 -0.00006 -0.00352 -0.00294
O7 0.00122 -0.00032 -0.00012
O8 0.00702 -0.00016 0.00181
O9 0.00235 -0.00564 -0.00548
O10 -0.00156 0.00062 -0.00087
O11 -0.00025 -0.00336 -0.00080
O12 0.00257 0.00101 -0.00206
O13 0.00270 0.00003 0.00581
O14 0.00324 0.00425 0.00135
O15 -0.00271 -0.00209 0.00011
O16 0.08485 0.08557 0.08336
O17 -0.00059 -0.01730 -0.00490
O18 -0.01672 0.00479 -0.00625
O19 -0.00133 0.00246 -0.00224
O20 -0.00117 0.00465 -0.00183
O21 0.00217 0.00274 -0.00053
O22 0.00032 0.00118 0.00134
O23 -0.00028 0.00377 -0.00139
O24 -0.02716 0.01114 -0.01114
O25 0.00237 0.00131 0.00725
O26 -0.00456 0.00209 0.00428
O27 0.00093 0.00573 0.00169
O28 0.00015 -0.00485 -0.00714
O29 0.00275 0.00079 -0.00164
O30 -0.00102 0.00747 -0.00289
O31 -0.00218 0.00180 -0.00293
O32 0.00205 -0.00686 -0.00513
O33 -0.02196 -0.01508 0.00449
O34 0.00164 -0.00060 0.00096
O35 -0.00429 0.00667 0.00659
O36 0.00416 -0.00642 0.00357
Si1 0.00129 -0.00143 -0.00162
Si2 -0.00205 0.00425 0.00061
Si3 -0.00879 0.01194 0.00901
Ti1 -0.01052 -0.01816 -0.02692
Ti2 0.00445 -0.00090 -0.00422
Ge1 -0.00248 0.01370 0.00824
Ge2 0.00258 -0.01059 0.00552
Ge3 0.00083 -0.01327 -0.00391
Zr1 -0.00492 0.00333 0.00212
Zr2 0.00761 -0.01235 0.00505
Ba1 0.00238 0.00406 0.00662
Ba2 -0.00026 0.00074 0.00209
Ba3 0.00234 0.00295 0.00438
Ba4 -0.00339 -0.00345 -0.01566
Ba5 -0.00448 -0.00261 -0.00745
Ba6 0.00502 -0.00276 -0.00372
Ba7 0.00179 -0.00271 0.00143
Ba8 -0.00263 -0.00311 0.01091
Ba9 -0.00018 -0.00119 -0.00248
Ba10 -0.00017 -0.00046 0.00115
Ba11 -0.00534 -0.00109 -0.00804
Ba12 0.00040 0.00843 -0.00308
Pb1 -0.01255 -0.01744 -0.01406
Pb2 0.00472 0.00619 -0.00010

O17 moved by 0.01500 0.00000 0.00000
O1 -0.00192 -0.00603 0.00217
O2 -0.00312 0.00161 0.00383
O3 -0.00002 -0.00025 0.00505
O4 -0.00181 -0.00052 -0.00233
O5 0.00199 -0.00045 -0.00166
O6 -0.00054 0.00025 -0.00205
O7 0.00677 -0.00083 -0.00023
O8 0.00219 0.00074 0.00015
O9 0.03303 -0.01063 -0.04442
O10 0.00285 0.00000 0.00054
O11 0.00541 -0.00171 0.00022
O12 -0.00008 0.00178 -0.00152
O13 -0.00712 0.00527 -0.00525
O14 0.00122 -0.00130 -0.00213
O15 0.01458 0.00372 -0.00990
O16 -0.00825 -0.00024 0.00294
O17 -0.16679 0.13161 0.13433
O18 0.00884 -0.01594 0.00491
O19 0.00265 -0.00214 0.00190
O20 0.00019 0.00094 -0.00100
O21 0.00028 0.00014 0.00032
O22 0.00273 0.00018 0.00135
O23 0.00460 0.00124 -0.00142
O24 -0.00231 0.00300 -0.00063
O25 -0.00066 0.00292 0.00128
O26 -0.00266 0.00649 0.00410
O27 -0.00056 0.00111 0.00142
O28 -0.01135 0.00232 0.00096
O29 0.00069 -0.00061 -0.00206
O30 -0.00161 0.00939 -0.00175
O31 0.00027 0.00052 -0.00146
O32 0.00037 -0.00239 -0.00022
O33 -0.00302 -0.00349 0.00010
O34 0.00633 0.00204 0.00131
O35 0.00224 -0.00179 0.00060
O36 0.01938 -0.03536 0.00557
Si1 -0.00248 -0.00051 -0.00296
Si2 -0.00574 0.00039 0.00044
Si3 0.09569 -0.06152 -0.05787
Ti1 0.00403 -0.00009 0.00255
Ti2 -0.01063 -0.00908 -0.00505
Ge1 -0.00001 0.00689 -0.00027
Ge2 -0.00187 -0.00363 0.00149
Ge3 0.00584 -0.01168 -0.00208
Zr1 0.00240 -0.00096 0.00197
Zr2 -0.00325 0.00701 -0.00602
Ba1 -0.00078 0.00079 0.00591
Ba2 -0.00191 0.00080 -0.00049
Ba3 0.00122 -0.00162 -0.00293
Ba4 0.00729 -0.00587 -0.00060
Ba5 -0.00636 -0.00350 -0.00827
Ba6 -0.00481 0.00164 0.00175
Ba7 0.00046 -0.00090 0.00394
Ba8 0.00231 -0.00065 -0.00097
Ba9 0.00106 0.00241 0.00097
Ba10 -0.00781 0.00128 0.00174
Ba11 0.00036 0.00108 0.00051
Ba12 0.00657 -0.00279 -0.00147
Pb1 0.01974 -0.01885 -0.01940
Pb2 -0.00612 0.00777 -0.00789

O17 moved by -0.01500 0.00000 0.00000
O1 0.00486 -0.00726 0.00233
O2 -0.00129 0.00263 0.00097
O3 -0.00172 -0.00028 -0.00072
O4 0.00052 -0.00172 0.00032
O5 0.00399 -0.00489 -0.00140
O6 -0.00098 -0.00228 -0.00031
O7 -0.00529 0.00147 -0.00165
O8 -0.00273 -0.00388 0.00051
O9 -0.03422 0.00864 0.03935
O10 -0.00408 0.00005 -0.00063
O11 -0.00618 -0.00266 0.00035
O12 -0.00110 -0.00066 0.00129
O13 0.00566 -0.00337 0.00433
O14 -0.00080 0.00102 0.00122
O15 -0.01651 -0.00468 0.00876
O16 0.00972 0.00129 -0.00241
O17 0.16875 -0.13545 -0.13681
O18 -0.00732 0.01363 -0.00320
O19 -0.00155 0.00254 -0.00150
O20 -0.00053 0.00623 0.00290
O21 0.00165 0.00146 -0.00042
O22 -0.00108 0.00112 0.00357
O23 -0.00318 0.00272 -0.00093
O24 -0.00153 -0.00163 0.00037
O25 0.00163 0.00133 -0.00007
O26 -0.00666 0.00207 0.00357
O27 0.00233 0.00154 0.00107
O28 0.01350 -0.00333 -0.00598
O29 0.00290 -0.00238 -0.00105
O30 -0.00166 0.00472 -0.00253
O31 -0.00307 0.00240 -0.00200
O32 0.00249 -0.00436 -0.00434
O33 0.00132 0.00142 -0.00148
O34 -0.00488 0.00040 0.00029
O35 -0.00472 0.00863 0.00331
O36 -0.01547 0.03268 -0.00345
Si1 0.00394 -0.00090 -0.00336
Si2 0.00520 0.00418 -0.00151
Si3 -0.10188 0.06910 0.06999
Ti1 -0.00594 0.00212 0.00304
Ti2 0.01756 0.00184 -0.00227
Ge1 -0.00441 0.00924 -0.00083
Ge2 0.00224 -0.00758 0.00137
Ge3 0.00085 -0.00921 -0.00132
Zr1 -0.00510 0.00657 -0.00263
Zr2 0.00607 -0.01122 0.00572
Ba1 0.00138 0.00196 -0.00642
Ba2 0.00159 -0.00061 0.00092
Ba3 -0.00063 0.00233 0.00702
Ba4 -0.00891 0.00756 -0.00025
Ba5 0.00673 0.00416 0.00728
Ba6 0.00432 -0.00198 -0.00040
Ba7 0.00136 -0.00202 -0.00218
Ba8 -0.00255 -0.00076 -0.00321
Ba9 -0.00069 -0.00308 -0.00181
Ba10 0.00784 -0.00354 -0.00031
Ba11 0.00032 -0.00099 -0.00005
Ba12 -0.00741 0.00378 0.00041
Pb1 -0.01997 0.01773 0.01898
Pb2 0.00528 -0.00780 0.00819

O17 moved by 0.00478 0.01422 0.00000
O1 0.00074 -0.00958 0.00166
O2 -0.00311 0.00143 0.00038
O3 -0.00047 -0.00011 0.00371
O4 -0.00107 -0.00186 -0.00410
O5 0.00354 0.00461 -0.00016
O6 0.00007 -0.00114 -0.00231
O7 0.00169 -0.00100 -0.00148
O8 0.00251 -0.00147 -0.00005
O9 0.00215 -0.01467 -0.00991
O10 -0.00180 0.00055 -0.00092
O11 0.00053 -0.00366 0.00019
O12 0.00196 0.00048 -0.00100
O13 0.00128 -0.00452 0.00551
O14 -0.00058 0.00209 0.00256
O15 -0.00468 -0.00845 -0.00229
O16 0.01028 0.01750 0.00886
O17 0.07440 -0.20242 -0.12763
O18 -0.00938 0.00922 -0.00275
O19 -0.00112 0.00214 -0.00114
O20 -0.00218 0.00430 0.00316
O21 0.00156 0.00133 0.00094
O22 0.00042 0.00081 0.00347
O23 0.00101 0.00202 -0.00051
O24 -0.00070 0.00115 0.00162
O25 0.00279 0.00746 0.00021
O26 -0.00118 0.00374 0.00248
O27 0.00170 0.00467 0.00084
O28 0.00054 0.03791 0.03998
O29 0.00330 0.00238 -0.00050
O30 0.00061 0.00900 -0.00143
O31 -0.00177 0.00208 -0.00156
O32 0.00096 -0.00462 -0.00563
O33 0.00196 0.00370 -0.00217
O34 -0.00122 -0.00008 -0.00023
O35 -0.00441 0.00813 0.00317
O36 -0.02480 0.02121 -0.00309
Si1 0.00089 -0.00187 -0.00468
Si2 -0.00197 0.00424 0.00095
Si3 -0.03479 0.10378 0.06154
Ti1 -0.01144 -0.00969 0.00000
Ti2 0.00412 0.00056 -0.00156
Ge1 -0.00203 0.00900 0.00172
Ge2 0.00097 -0.00762 -0.00001
Ge3 -0.00203 -0.01757 -0.00201
Zr1 -0.00331 0.00560 -0.00067
Zr2 0.00644 -0.00981 0.00537
Ba1 0.00037 0.00197 -0.00031
Ba2 -0.00002 0.00051 0.00088
Ba3 -0.00280 0.00769 0.00122
Ba4 -0.00065 0.00577 0.00230
Ba5 -0.00155 0.00687 -0.00053
Ba6 0.00122 -0.00066 -0.00028
Ba7 0.00126 -0.00186 0.00000
Ba8 -0.00153 -0.00098 -0.00999
Ba9 0.00189 -0.00863 -0.00165
Ba10 0.00142 -0.00087 -0.00051
Ba11 0.00080 -0.00416 -0.00043
Ba12 -0.00463 -0.00094 0.00560
Pb1 -0.01275 0.03170 0.02570
Pb2 0.00461 -0.00732 0.00749

O17 moved by -0.00478 -0.01422 0.00000
O1 0.00221 -0.00368 0.00282
O2 -0.00125 0.00282 0.00442
O3 -0.00126 -0.00044 0.00053
O4 -0.00021 -0.00038 0.00211
O5 0.00244 -0.00994 -0.00295
O6 -0.00154 -0.00092 -0.00005
O7 -0.00021 0.00163 -0.00038
O8 -0.00310 -0.00161 0.00072
O9 -0.00222 0.01244 0.00341
O10 0.00057 -0.00046 0.00083
O11 -0.00132 -0.00065 0.00037
O12 -0.00320 0.00070 0.00077
O13 -0.00274 0.00648 -0.00652
O14 0.00102 -0.00239 -0.00349
O15 0.00246 0.00746 0.00143
O16 -0.00904 -0.01696 -0.00858
O17 -0.07189 0.20152 0.12704
O18 0.01098 -0.01145 0.00448
O19 0.00222 -0.00174 0.00156
O20 0.00180 0.00284 -0.00127
O21 0.00033 0.00025 -0.00101
O22 0.00125 0.00048 0.00143
O23 0.00042 0.00196 -0.00180
O24 -0.00320 0.00030 -0.00193
O25 -0.00180 -0.00321 0.00102
O26 -0.00809 0.00475 0.00519
O27 0.00012 -0.00204 0.00166
O28 0.00160 -0.03782 -0.04365
O29 0.00029 -0.00540 -0.00257
O30 -0.00382 0.00504 -0.00287
O31 -0.00103 0.00085 -0.00192
O32 0.00186 -0.00211 0.00109
O33 -0.00374 -0.00581 0.00079
O34 0.00265 0.00248 0.00184
O35 0.00194 -0.00131 0.00073
O36 0.02850 -0.02432 0.00525
Si1 0.00057 0.00049 -0.00161
Si2 0.00145 0.00021 -0.00203
Si3 0.02701 -0.09891 -0.05053
Ti1 0.00977 0.01177 0.00564
Ti2 0.00286 -0.00767 -0.00575
Ge1 -0.00244 0.00710 -0.00280
Ge2 -0.00057 -0.00359 0.00285
Ge3 0.00861 -0.00326 -0.00140
Zr1 0.00070 -0.00002 -0.00002
Zr2 -0.00366 0.00559 -0.00568
Ba1 0.00026 0.00076 -0.00009
Ba2 -0.00029 -0.00032 -0.00044
Ba3 0.00290 -0.00695 0.00267
Ba4 -0.00117 -0.00483 -0.00280
Ba5 0.00212 -0.00632 -0.00046
Ba6 -0.00171 0.00028 0.00163
Ba7 0.00052 -0.00105 0.00173
Ba8 0.00127 -0.00040 0.00579
Ba9 -0.00145 0.00791 0.00081
Ba10 -0.00144 -0.00131 0.00194
Ba11 -0.00018 0.00429 0.00090
Ba12 0.00384 0.00233 -0.00687
Pb1 0.01347 -0.03277 -0.02676
Pb2 -0.00543 0.00733 -0.00721

O17 moved by 0.00237 0.00695 0.01308
O1 0.00262 -0.01060 0.00917
O2 -0.00143 -0.00042 0.00135
O3 0.00019 0.00040 0.00540
O4 -0.00281 -0.00456 0.00035
O5 0.00293 0.00017 0.00233
O6 -0.00057 -0.00289 0.00054
O7 0.00053 0.00022 -0.00442
O8 0.00023 -0.00235 -0.00253
O9 -0.03508 0.00031 0.01360
O10 -0.00275 -0.00030 -0.00128
O11 -0.00108 -0.00505 0.00051
O12 0.00081 -0.00214 0.00285
O13 0.00390 -0.00460 0.02302
O14 -0.00168 0.00421 0.00505
O15 -0.01635 -0.00897 0.00174
O16 0.01328 0.01880 0.00361
O17 0.15678 -0.25827 -0.27285
O18 -0.00769 0.00852 -0.00864
O19 -0.00132 0.00230 -0.00064
O20 -0.00253 0.00660 0.00491
O21 0.00327 0.00187 0.00256
O22 -0.00036 0.00152 0.00459
O23 0.00004 0.00295 0.00123
O24 -0.00004 0.00132 0.00246
O25 0.00240 0.00597 -0.00251
O26 -0.00292 0.00249 0.00008
O27 0.00272 0.00308 0.00049
O28 0.00361 0.05788 0.03951
O29 0.00239 0.00211 0.00348
O30 0.00104 0.01033 -0.00105
O31 -0.00175 0.00172 -0.00052
O32 0.00252 -0.00642 -0.00389
O33 0.00257 0.00263 -0.00260
O34 -0.00199 -0.00109 0.00024
O35 -0.00340 0.00665 0.00186
O36 -0.01242 0.01117 -0.01305
Si1 0.00121 -0.00283 -0.00682
Si2 0.00064 0.00705 0.00151
Si3 -0.07337 0.11953 0.13854
Ti1 -0.01293 -0.00790 0.00181
Ti2 0.01142 0.00404 0.00037
Ge1 -0.00304 0.01373 -0.00414
Ge2 0.00101 -0.00968 -0.00225
Ge3 -0.00264 -0.01786 -0.00043
Zr1 -0.00610 0.01291 -0.01357
Zr2 0.00478 -0.00761 0.00721
Ba1 0.00188 0.00228 -0.00715
Ba2 -0.00023 0.00137 -0.00092
Ba3 -0.00742 0.00600 0.00441
Ba4 -0.00129 0.01054 0.00625
Ba5 -0.00509 0.00401 0.00444
Ba6 0.00208 -0.00197 0.00053
Ba7 0.00236 -0.00228 -0.00383
Ba8 -0.00274 -0.00419 -0.01447
Ba9 0.00294 -0.00900 -0.00027
Ba10 0.00400 -0.00387 0.00112
Ba11 0.00143 -0.00352 -0.00010
Ba12 -0.00283 0.00300 0.00780
Pb1 -0.02442 0.04486 0.05674
Pb2 0.00268 -0.00418 0.00628

O17 moved by -0.00237 -0.00695 -0.01308
O1 0.00034 -0.00273 -0.00461
O2 -0.00294 0.00466 0.00342
O3 -0.00191 -0.00094 -0.00114
O4 0.00154 0.00235 -0.00236
O5 0.00304 -0.00559 -0.00541
O6 -0.00093 0.00083 -0.00287
O7 0.00093 0.00042 0.00257
O8 -0.00079 -0.00076 0.00320
O9 0.03423 -0.00254 -0.01991
O10 0.00151 0.00037 0.00118
O11 0.00028 0.00072 0.00005
O12 -0.00202 0.00332 -0.00314
O13 -0.00543 0.00663 -0.02456
O14 0.00208 -0.00445 -0.00592
O15 0.01430 0.00810 -0.00261
O16 -0.01215 -0.01830 -0.00318
O17 -0.15057 0.25236 0.27106
O18 0.00922 -0.01067 0.01047
O19 0.00240 -0.00189 0.00103
O20 0.00214 0.00055 -0.00301
O21 -0.00141 -0.00028 -0.00265
O22 0.00201 -0.00023 0.00033
O23 0.00138 0.00103 -0.00354
O24 -0.00386 0.00009 -0.00275
O25 -0.00141 -0.00172 0.00371
O26 -0.00640 0.00603 0.00759
O27 -0.00091 -0.00042 0.00200
O28 -0.00135 -0.05683 -0.04316
O29 0.00125 -0.00506 -0.00661
O30 -0.00424 0.00373 -0.00325
O31 -0.00105 0.00120 -0.00295
O32 0.00031 -0.00028 -0.00060
O33 -0.00435 -0.00478 0.00122
O34 0.00345 0.00352 0.00138
O35 0.00094 0.00015 0.00203
O36 0.01671 -0.01479 0.01515
Si1 0.00026 0.00143 0.00051
Si2 -0.00117 -0.00254 -0.00257
Si3 0.05966 -0.10685 -0.12298
Ti1 0.01125 0.01003 0.00383
Ti2 -0.00446 -0.01123 -0.00769
Ge1 -0.00143 0.00244 0.00304
Ge2 -0.00059 -0.00154 0.00511
Ge3 0.00918 -0.00306 -0.00294
Zr1 0.00351 -0.00749 0.01303
Zr2 -0.00197 0.00338 -0.00748
Ba1 -0.00125 0.00047 0.00668
Ba2 -0.00008 -0.00119 0.00136
Ba3 0.00760 -0.00521 -0.00042
Ba4 -0.00029 -0.00878 -0.00720
Ba5 0.00561 -0.00348 -0.00552
Ba6 -0.00256 0.00161 0.00080
Ba7 -0.00059 -0.00064 0.00558
Ba8 0.00247 0.00282 0.01023
Ba9 -0.00249 0.00826 -0.00053
Ba10 -0.00400 0.00165 0.00034
Ba11 -0.00080 0.00366 0.00056
Ba12 0.00195 -0.00202 -0.00882
Pb1 0.02736 -0.04973 -0.06094
Pb2 -0.00355 0.00424 -0.00611

O18 moved by 0.01500 0.00000 0.00000
O1 -0.00001 -0.00629 0.00160
O2 -0.00934 0.00634 0.00659
O3 -0.00177 0.00130 0.00358
O4 -0.00091 -0.00079 -0.00140
O5 0.00387 -0.00100 -0.00011
O6 -0.00154 0.00007 0.00032
O7 0.00094 0.00537 -0.00254
O8 0.00695 -0.00132 -0.00077
O9 0.00249 -0.00304 -0.00469
O10 0.02147 -0.00026 0.01202
O11 0.00172 -0.00004 0.00144
O12 0.00601 0.00074 0.00123
O13 -0.00077 0.00004 0.00055
O14 -0.00641 0.00410 0.00382
O15 -0.01069 -0.00244 -0.00171
O16 0.02881 0.01029 0.00978
O17 0.00796 -0.01295 -0.00298
O18 -0.10654 0.05495 -0.06741
O19 0.00744 -0.00842 0.01267
O20 0.00156 0.00127 0.00134
O21 0.00377 0.00111 0.00099
O22 -0.00120 0.00070 0.00271
O23 0.00095 0.00391 -0.00072
O24 0.00753 -0.00240 0.00159
O25 0.00142 0.00403 -0.00071
O26 -0.00587 0.00607 0.00374
O27 -0.00537 0.00736 -0.00517
O28 0.00089 -0.00281 -0.00413
O29 0.00251 -0.00125 -0.00205
O30 -0.00170 0.00926 -0.00214
O31 -0.00304 0.00125 -0.00355
O32 0.00215 -0.00373 -0.00187
O33 0.00626 0.00001 -0.00216
O34 -0.00052 0.00012 0.00068
O35 0.00354 -0.01207 -0.00284
O36 0.00532 -0.00577 0.00201
Si1 0.00569 -0.00478 -0.00394
Si2 -0.01378 -0.00391 -0.00207
Si3 -0.00770 0.00864 0.00923
Ti1 -0.01859 -0.00605 -0.00016
Ti2 0.00968 -0.00638 -0.00169
Ge1 0.00067 0.00603 -0.00275
Ge2 -0.00412 -0.00244 -0.00233
Ge3 0.00345 -0.01208 -0.00065
Zr1 -0.00483 0.00382 -0.00147
Zr2 0.02944 -0.01319 0.01040
Ba1 -0.00132 0.00203 0.00022
Ba2 -0.00014 -0.00102 -0.00260
Ba3 0.00528 -0.00298 0.00178
Ba4 -0.00841 0.00125 0.00775
Ba5 -0.00442 0.00203 -0.00140
Ba6 0.00275 -0.00222 0.00222
Ba7 0.00377 -0.00121 -0.00042
Ba8 -0.00075 -0.00063 -0.00402
Ba9 -0.00418 0.00256 -0.00029
Ba10 0.00001 0.00006 0.00053
Ba11 0.00536 -0.00622 -0.00113
Ba12 -0.00043 0.00177 -0.00109
Pb1 0.03945 -0.02334 0.03052
Pb2 -0.00475 0.00458 0.00366

O18 moved by -0.01500 0.00000 0.00000
O1 0.00303 -0.00704 0.00296
O2 0.00499 -0.00213 -0.00206
O3 0.00003 -0.00184 0.00068
O4 -0.00035 -0.00147 -0.00059
O5 0.00215 -0.00438 -0.00298
O6 0.00006 -0.00214 -0.00268
O7 0.00049 -0.00466 0.00064
O8 -0.00752 -0.00180 0.00144
O9 -0.00319 0.00095 -0.00127
O10 -0.02251 0.00023 -0.01186
O11 -0.00256 -0.00429 -0.00087
O12 -0.00723 0.00039 -0.00141
O13 -0.00052 0.00175 -0.00135
O14 0.00692 -0.00450 -0.00482
O15 0.00833 0.00132 0.00083
O16 -0.02782 -0.00938 -0.00956
O17 -0.00820 0.01396 0.00506
O18 0.10825 -0.05766 0.07077
O19 -0.00638 0.00896 -0.01241
O20 -0.00196 0.00593 0.00058
O21 -0.00186 0.00050 -0.00107
O22 0.00283 0.00061 0.00220
O23 0.00046 0.00011 -0.00163
O24 -0.01135 0.00381 -0.00189
O25 -0.00039 0.00021 0.00194
O26 -0.00343 0.00245 0.00391
O27 0.00735 -0.00460 0.00761
O28 0.00130 0.00242 -0.00039
O29 0.00114 -0.00174 -0.00105
O30 -0.00150 0.00482 -0.00217
O31 0.00021 0.00167 0.00007
O32 0.00069 -0.00302 -0.00269
O33 -0.00802 -0.00214 0.00078
O34 0.00191 0.00230 0.00093
O35 -0.00613 0.01894 0.00680
O36 -0.00140 0.00274 0.00009
Si1 -0.00416 0.00336 -0.00237
Si2 0.01329 0.00841 0.00099
Si3 0.00366 -0.00642 -0.00176
Ti1 0.01680 0.00817 0.00578
Ti2 -0.00256 -0.00078 -0.00557
Ge1 -0.00524 0.01021 0.00171
Ge2 0.00457 -0.00883 0.00522
Ge3 0.00299 -0.00886 -0.00275
Zr1 0.00215 0.00179 0.00078
Zr2 -0.02667 0.00816 -0.00990
Ba1 0.00196 0.00073 -0.00073
Ba2 -0.00012 0.00121 0.00303
Ba3 -0.00531 0.00382 0.00207
Ba4 0.00654 0.00063 -0.00863
Ba5 0.00512 -0.00144 0.00054
Ba6 -0.00248 0.00180 -0.00137
Ba7 -0.00197 -0.00172 0.00216
Ba8 0.00045 -0.00078 -0.00022
Ba9 0.00461 -0.00330 -0.00055
Ba10 0.00007 -0.00234 0.00091
Ba11 -0.00481 0.00627 0.00151
Ba12 -0.00055 -0.00083 0.00015
Pb1 -0.04020 0.02414 -0.03214
Pb2 0.00401 -0.00463 -0.00336

O18 moved by 0.00478 0.01422 0.00000
O1 0.00119 -0.00866 0.00333
O2 0.00042 -0.00709 -0.00543
O3 0.00015 -0.00149 0.00513
O4 -0.00012 -0.00127 -0.00211
O5 0.00443 -0.00293 -0.00112
O6 0.00046 0.00253 -0.00247
O7 0.00443 0.00230 -0.00134
O8 -0.00025 -0.00253 0.00149
O9 -0.00249 -0.00107 -0.00098
O10 -0.00646 -0.00886 0.00221
O11 0.00091 -0.00344 0.00072
O12 -0.00068 0.00003 -0.00040
O13 -0.00158 0.00146 -0.00218
O14 0.00222 -0.00545 -0.00219
O15 0.00960 0.01683 -0.01182
O16 0.00139 -0.00671 0.00405
O17 -0.01158 0.01120 0.00473
O18 0.01956 -0.11313 0.07555
O19 -0.00864 0.01338 -0.01881
O20 -0.00198 0.00620 0.00031
O21 -0.00072 0.00055 -0.00165
O22 0.00181 0.00088 0.00159
O23 0.00243 0.00198 -0.00598
O24 0.00042 -0.00025 -0.00032
O25 0.00350 0.00353 0.00208
O26 -0.00391 0.01102 0.00504
O27 0.01885 0.02117 -0.01068
O28 -0.00017 0.00318 -0.00069
O29 0.00347 -0.00110 -0.00376
O30 0.00064 0.01644 -0.00257
O31 -0.00118 -0.00035 0.00068
O32 0.00130 -0.00337 -0.00319
O33 -0.00325 -0.00303 0.00045
O34 0.00470 0.00601 0.00070
O35 -0.01449 0.02250 0.00899
O36 -0.00178 0.00315 0.00009
Si1 -0.00284 0.00136 -0.00373
Si2 0.00128 0.00558 -0.00117
Si3 0.00419 -0.00573 -0.00146
Ti1 -0.00077 0.00372 0.00161
Ti2 -0.00897 -0.01524 -0.00392
Ge1 -0.00446 0.01122 0.00248
Ge2 0.00423 -0.00862 0.00894
Ge3 -0.00739 -0.02055 -0.00038
Zr1 -0.00031 0.00233 0.00289
Zr2 0.00097 0.03608 -0.01608
Ba1 0.00039 0.00123 -0.00053
Ba2 0.00043 0.00178 0.00092
Ba3 -0.00160 -0.00186 -0.00477
Ba4 -0.00335 0.00861 -0.00093
Ba5 0.00105 0.00027 0.00059
Ba6 -0.00118 0.00665 -0.00069
Ba7 -0.00066 -0.00219 0.00832
Ba8 0.00080 -0.00121 -0.00248
Ba9 0.00292 -0.00151 -0.00036
Ba10 -0.00103 -0.00609 0.00068
Ba11 -0.00489 -0.00645 -0.00842
Ba12 0.00078 -0.00460 0.00031
Pb1 -0.00666 0.02692 -0.01509
Pb2 0.00444 -0.00528 -0.00616

O18 moved by -0.00478 -0.01422 0.00000
O1 0.00178 -0.00467 0.00123
O2 -0.00478 0.01136 0.01002
O3 -0.00186 0.00095 -0.00080
O4 -0.00116 -0.00098 0.00009
O5 0.00152 -0.00236 -0.00192
O6 -0.00196 -0.00461 0.00008
O7 -0.00294 -0.00168 -0.00055
O8 -0.00032 -0.00061 -0.00084
O9 0.00178 -0.00107 -0.00498
O10 0.00500 0.00897 -0.00244
O11 -0.00172 -0.00096 -0.00016
O12 -0.00054 0.00111 0.00014
O13 0.00023 0.00033 0.00136
O14 -0.00173 0.00508 0.00124
O15 -0.01185 -0.01774 0.01073
O16 0.00017 0.00781 -0.00356
O17 0.01130 -0.01031 -0.00268
O18 -0.01872 0.11245 -0.07577
O19 0.00975 -0.01306 0.01930
O20 0.00161 0.00098 0.00164
O21 0.00263 0.00105 0.00158
O22 -0.00016 0.00042 0.00335
O23 -0.00100 0.00198 0.00369
O24 -0.00430 0.00166 0.00007
O25 -0.00254 0.00076 -0.00090
O26 -0.00537 -0.00251 0.00259
O27 -0.01728 -0.01880 0.01341
O28 0.00232 -0.00356 -0.00383
O29 0.00011 -0.00185 0.00070
O30 -0.00388 -0.00234 -0.00170
O31 -0.00162 0.00330 -0.00415
O32 0.00154 -0.00337 -0.00137
O33 0.00155 0.00100 -0.00185
O34 -0.00327 -0.00360 0.00089
O35 0.01216 -0.01579 -0.00513
O36 0.00571 -0.00620 0.00201
Si1 0.00434 -0.00281 -0.00264
Si2 -0.00172 -0.00093 0.00012
Si3 -0.00823 0.00799 0.00894
Ti1 -0.00113 -0.00181 0.00398
Ti2 0.01595 0.00811 -0.00336
Ge1 -0.00003 0.00500 -0.00354
Ge2 -0.00384 -0.00262 -0.00611
Ge3 0.01408 -0.00035 -0.00299
Zr1 -0.00234 0.00323 -0.00356
Zr2 0.00304 -0.04179 0.01801
Ba1 0.00024 0.00152 0.00000
Ba2 -0.00074 -0.00158 -0.00046
Ba3 0.00167 0.00309 0.00880
Ba4 0.00165 -0.00678 0.00009
Ba5 -0.00036 0.00040 -0.00145
Ba6 0.00080 -0.00700 0.00195
Ba7 0.00246 -0.00073 -0.00662
Ba8 -0.00107 -0.00021 -0.00182
Ba9 -0.00250 0.00071 -0.00047
Ba10 0.00106 0.00386 0.00074
Ba11 0.00549 0.00633 0.00884
Ba12 -0.00171 0.00551 -0.00124
Pb1 0.00598 -0.02749 0.01482
Pb2 -0.00525 0.00521 0.00652

O18 moved by 0.00237 0.00695 0.01308
O1 -0.00089 -0.00386 0.00511
O2 -0.00661 0.00248 0.02792
O3 0.00046 0.00446 0.00865
O4 -0.00278 -0.00191 0.00109
O5 0.00359 -0.00015 0.00101
O6 -0.00035 0.00033 0.00575
O7 0.00065 0.00117 -0.00412
O8 0.00193 -0.00162 -0.00395
O9 -0.00034 -0.00049 -0.00342
O10 0.01800 -0.00069 0.00398
O11 0.00202 -0.00022 0.00133
O12 0.00153 0.00023 0.00195
O13 -0.00030 -0.00061 0.00082
O14 -0.00324 0.00378 0.01883
O15 -0.00840 -0.00899 -0.00090
O16 0.02045 0.00532 0.00122
O17 -0.00212 0.00112 -0.00498
O18 -0.05014 0.03345 -0.12154
O19 0.00781 -0.00955 0.01446
O20 0.00087 0.00160 0.00208
O21 0.00221 0.00035 0.00150
O22 -0.00222 0.00081 0.00596
O23 -0.00014 0.00081 0.00260
O24 -0.00180 0.00003 0.00220
O25 0.00036 0.00333 -0.00247
O26 -0.00403 0.00582 0.00127
O27 -0.00649 -0.00320 -0.00348
O28 0.00001 0.00011 -0.00265
O29 0.00103 -0.00159 -0.00083
O30 -0.00142 0.01123 -0.00026
O31 -0.00332 0.00467 -0.00056
O32 0.00108 -0.00237 -0.00057
O33 0.00177 0.00168 -0.00222
O34 -0.00057 0.00103 0.00143
O35 -0.00251 0.00350 -0.00962
O36 0.00133 -0.00073 0.00005
Si1 0.00775 -0.01124 -0.01205
Si2 -0.00921 -0.00240 0.00075
Si3 -0.00181 0.00089 0.00484
Ti1 -0.00939 -0.00585 0.00307
Ti2 0.00906 -0.00192 -0.00195
Ge1 0.00360 0.00284 -0.01206
Ge2 -0.00269 -0.00151 -0.00478
Ge3 0.00677 -0.01005 0.00088
Zr1 -0.00183 0.00458 -0.00462
Zr2 0.00947 -0.00245 0.03251
Ba1 0.00074 0.00038 -0.00237
Ba2 -0.00229 -0.00145 -0.00476
Ba3 -0.00127 -0.00674 0.00242
Ba4 0.00542 0.00203 0.00490
Ba5 -0.00055 0.00254 0.00013
Ba6 0.00079 0.00186 0.00783
Ba7 0.00284 0.00267 -0.00461
Ba8 -0.00165 -0.00140 -0.00651
Ba9 -0.00142 0.00136 0.00122
Ba10 -0.00058 -0.00109 0.00116
Ba11 -0.00262 -0.01052 -0.00035
Ba12 -0.00136 0.00044 -0.00003
Pb1 0.02282 -0.01188 0.04542
Pb2 -0.00002 -0.00242 0.00137

O18 moved by -0.00237 -0.00695 -0.01308
O1 0.00384 -0.00947 -0.00055
O2 0.00220 0.00165 -0.02280
O3 -0.00218 -0.00505 -0.00437
O4 0.00146 -0.00035 -0.00309
O5 0.00237 -0.00517 -0.00406
O6 -0.00115 -0.00243 -0.00807
O7 0.00081 -0.00055 0.00222
O8 -0.00250 -0.00151 0.00459
O9 -0.00035 -0.00164 -0.00255
O10 -0.01918 0.00068 -0.00410
O11 -0.00282 -0.00414 -0.00077
O12 -0.00272 0.00091 -0.00218
O13 -0.00102 0.00242 -0.00161
O14 0.00374 -0.00417 -0.02033
O15 0.00608 0.00786 0.00006
O16 -0.01912 -0.00429 -0.00071
O17 0.00194 -0.00030 0.00701
O18 0.05210 -0.03628 0.12347
O19 -0.00677 0.01007 -0.01413
O20 -0.00126 0.00560 -0.00015
O21 -0.00031 0.00125 -0.00158
O22 0.00392 0.00050 -0.00106
O23 0.00156 0.00316 -0.00490
O24 -0.00209 0.00138 -0.00246
O25 0.00065 0.00095 0.00369
O26 -0.00525 0.00265 0.00638
O27 0.00843 0.00603 0.00586
O28 0.00214 -0.00051 -0.00189
O29 0.00259 -0.00137 -0.00227
O30 -0.00179 0.00297 -0.00404
O31 0.00056 -0.00178 -0.00287
O32 0.00177 -0.00437 -0.00398
O33 -0.00351 -0.00375 0.00084
O34 0.00200 0.00137 0.00019
O35 -0.00006 0.00355 0.01357
O36 0.00259 -0.00230 0.00205
Si1 -0.00638 0.00993 0.00579
Si2 0.00871 0.00697 -0.00180
Si3 -0.00223 0.00137 0.00267
Ti1 0.00757 0.00784 0.00254
Ti2 -0.00201 -0.00515 -0.00532
Ge1 -0.00802 0.01332 0.01093
Ge2 0.00312 -0.00975 0.00764
Ge3 -0.00027 -0.01094 -0.00426
Zr1 -0.00082 0.00101 0.00395
Zr2 -0.00630 -0.00295 -0.03216
Ba1 -0.00011 0.00238 0.00185
Ba2 0.00196 0.00167 0.00519
Ba3 0.00134 0.00789 0.00169
Ba4 -0.00709 -0.00017 -0.00576
Ba5 0.00125 -0.00190 -0.00100
Ba6 -0.00113 -0.00220 -0.00659
Ba7 -0.00106 -0.00562 0.00634
Ba8 0.00141 -0.00003 0.00225
Ba9 0.00186 -0.00213 -0.00204
Ba10 0.00062 -0.00119 0.00031
Ba11 0.00320 0.01052 0.00062
Ba12 0.00042 0.00050 -0.00091
Pb1 -0.02397 0.01276 -0.04614
Pb2 -0.00075 0.00234 -0.00114

O19 moved by 0.01500 0.00000 0.00000
O1 0.00421 -0.01034 0.00122
O2 0.00512 -0.01727 -0.00125
O3 -0.00120 0.00082 0.00194
O4 0.00623 -0.00083 -0.00183
O5 0.00447 -0.00381 -0.00187
O6 -0.00141 -0.00185 -0.00297
O7 -0.00048 0.00166 -0.00061
O8 0.00048 -0.00125 -0.00018
O9 -0.00003 -0.00287 -0.00458
O10 -0.00610 0.00761 -0.00742
O11 -0.00110 -0.00002 -0.00009
O12 0.00105 0.00309 -0.00150
O13 0.00594 -0.00136 0.00143
O14 0.00072 0.00243 -0.00042
O15 -0.00342 -0.00271 -0.00259
O16 0.00447 0.00149 0.00120
O17 0.00202 -0.00206 -0.00018
O18 0.00755 -0.01304 0.01430
O19 -0.16305 0.09412 -0.11374
O20 0.01274 -0.02895 0.00879
O21 0.03359 0.00746 0.01950
O22 -0.00153 0.00506 0.00098
O23 -0.01076 0.00352 0.00464
O24 -0.00060 -0.00197 0.00411
O25 0.00747 0.00224 0.00082
O26 -0.00492 0.00536 0.00489
O27 0.01921 0.00114 0.01117
O28 0.00368 -0.00272 -0.00359
O29 0.00881 -0.00273 -0.00336
O30 0.00147 0.00962 -0.00156
O31 -0.00247 0.00340 -0.00158
O32 0.00206 -0.00180 -0.00046
O33 -0.00165 -0.00110 -0.00232
O34 -0.00039 0.00206 0.00227
O35 -0.00879 0.00867 0.00793
O36 0.00130 -0.00224 -0.00029
Si1 0.00113 -0.00392 -0.00288
Si2 -0.00069 -0.00071 0.00040
Si3 -0.00369 0.00451 0.00683
Ti1 -0.00517 0.00255 0.00133
Ti2 0.00849 -0.00549 -0.00471
Ge1 -0.00813 0.01296 0.00617
Ge2 0.07590 -0.04244 0.05573
Ge3 -0.00947 -0.01438 -0.00240
Zr1 -0.02270 -0.00381 -0.00113
Zr2 0.03224 -0.00910 0.01090
Ba1 0.00155 0.00538 -0.00148
Ba2 0.00686 -0.00595 -0.00093
Ba3 0.00050 0.00154 0.00186
Ba4 -0.00554 0.00319 -0.00062
Ba5 0.00020 0.00050 -0.00393
Ba6 0.00293 0.00009 0.00019
Ba7 0.01106 -0.00243 0.00224
Ba8 -0.00622 0.00174 -0.00304
Ba9 -0.00471 -0.00050 0.00794
Ba10 0.00576 -0.00544 0.00116
Ba11 -0.00058 -0.00091 -0.00208
Ba12 -0.00230 0.00151 0.00003
Pb1 -0.00545 0.00267 -0.00247
Pb2 0.00334 -0.00234 -0.00188

O19 moved by -0.01500 0.00000 0.00000
O1 -0.00123 -0.00297 0.00333
O2 -0.00942 0.02164 0.00601
O3 -0.00051 -0.00138 0.00233
O4 -0.00751 -0.00137 -0.00017
O5 0.00151 -0.00151 -0.00118
O6 -0.00006 -0.00021 0.00064
O7 0.00195 -0.00104 -0.00128
O8 -0.00108 -0.00186 0.00083
O9 -0.00069 0.00076 -0.00138
O10 0.00469 -0.00765 0.00736
O11 0.00026 -0.00434 0.00064
O12 -0.00228 -0.00191 0.00124
O13 -0.00732 0.00317 -0.00222
O14 -0.00022 -0.00285 -0.00057
O15 0.00115 0.00160 0.00178
O16 -0.00294 -0.00044 -0.00072
O17 -0.00218 0.00287 0.00222
O18 -0.00626 0.01102 -0.01271
O19 0.16282 -0.09139 0.10992
O20 -0.01316 0.03573 -0.00681
O21 -0.03108 -0.00582 -0.01904
O22 0.00323 -0.00379 0.00394
O23 0.01218 0.00051 -0.00722
O24 -0.00330 0.00340 -0.00439
O25 -0.00644 0.00203 0.00033
O26 -0.00434 0.00311 0.00273
O27 -0.01760 0.00160 -0.00893
O28 -0.00152 0.00230 -0.00093
O29 -0.00520 -0.00024 0.00027
O30 -0.00469 0.00442 -0.00275
O31 -0.00032 -0.00050 -0.00187
O32 0.00076 -0.00491 -0.00408
O33 -0.00010 -0.00095 0.00090
O34 0.00180 0.00035 -0.00066
O35 0.00632 -0.00178 -0.00378
O36 0.00260 -0.00081 0.00239
Si1 0.00030 0.00257 -0.00343
Si2 0.00031 0.00527 -0.00142
Si3 -0.00032 -0.00226 0.00064
Ti1 0.00334 -0.00059 0.00429
Ti2 -0.00157 -0.00156 -0.00254
Ge1 0.00362 0.00320 -0.00727
Ge2 -0.07387 0.02855 -0.04854
Ge3 0.01606 -0.00647 -0.00096
Zr1 0.01998 0.00931 0.00041
Zr2 -0.02944 0.00554 -0.01210
Ba1 -0.00091 -0.00266 0.00096
Ba2 -0.00709 0.00621 0.00143
Ba3 -0.00056 -0.00075 0.00197
Ba4 0.00394 -0.00139 -0.00028
Ba5 0.00055 0.00015 0.00305
Ba6 -0.00340 -0.00048 0.00114
Ba7 -0.01031 -0.00058 0.00005
Ba8 0.00597 -0.00312 -0.00123
Ba9 0.00557 -0.00032 -0.00891
Ba10 -0.00575 0.00313 0.00026
Ba11 0.00121 0.00101 0.00254
Ba12 0.00135 -0.00059 -0.00097
Pb1 0.00523 -0.00318 0.00264
Pb2 -0.00405 0.00224 0.00215

O19 moved by 0.00478 0.01422 0.00000
O1 -0.00126 -0.00258 0.00337
O2 -0.01843 0.01832 0.00670
O3 0.00016 0.00343 0.00228
O4 -0.00183 -0.00251 0.00015
O5 0.00235 -0.00199 -0.00154
O6 -0.00191 -0.00142 0.00184
O7 0.00226 0.00188 -0.00083
O8 0.00292 -0.00066 -0.00184
O9 -0.00189 0.00160 -0.00141
O10 0.01390 0.02021 -0.01440
O11 0.00194 0.00488 0.00075
O12 0.00267 0.00111 0.00143
O13 0.00152 -0.00028 -0.00012
O14 0.00197 -0.00008 -0.00383
O15 0.00063 0.00081 -0.00294
O16 -0.00101 -0.00028 -0.00077
O17 -0.00163 0.00230 0.00188
O18 -0.00537 0.01118 -0.01259
O19 0.03655 -0.12678 0.08778
O20 -0.02715 0.02700 -0.00858
O21 0.00713 -0.00743 0.00659
O22 0.00740 0.00930 -0.00359
O23 -0.00118 -0.00609 -0.01180
O24 -0.00324 0.00240 -0.00417
O25 0.00087 0.00157 0.00048
O26 -0.00368 0.00358 0.00463
O27 -0.00315 -0.00680 0.00416
O28 -0.00022 -0.00006 -0.00045
O29 0.00291 -0.00291 -0.00122
O30 0.00052 0.00694 -0.00080
O31 -0.00082 0.00548 -0.00319
O32 0.00217 -0.00271 -0.00143
O33 -0.00016 -0.00083 -0.00145
O34 -0.00003 -0.00038 0.00284
O35 0.00047 -0.00548 -0.00070
O36 0.00139 -0.00234 0.00272
Si1 -0.00512 -0.00597 0.00085
Si2 -0.01214 -0.00626 -0.00263
Si3 0.00046 -0.00059 0.00045
Ti1 0.00024 0.00010 0.00507
Ti2 0.00144 0.00067 -0.00341
Ge1 0.00391 0.00407 -0.00806
Ge2 -0.00425 0.04450 -0.01981
Ge3 0.00315 -0.00742 -0.00324
Zr1 -0.00512 0.00436 -0.00213
Zr2 0.00118 0.03090 -0.01537
Ba1 0.00015 -0.00561 0.00169
Ba2 -0.00235 -0.00525 -0.00810
Ba3 -0.00053 -0.00447 0.00215
Ba4 0.00105 0.00020 -0.00003
Ba5 0.00157 0.00006 -0.00021
Ba6 -0.00147 -0.00203 0.00609
Ba7 0.00089 0.00601 0.00021
Ba8 0.00298 -0.00185 -0.00104
Ba9 -0.00053 0.00771 -0.00166
Ba10 -0.00338 -0.00876 -0.00565
Ba11 0.00086 0.00053 0.00032
Ba12 -0.00035 0.00060 -0.00093
Pb1 0.00185 -0.00279 0.00539
Pb2 -0.00126 0.00093 0.00013

O19 moved by -0.00478 -0.01422 0.00000
O1 0.00423 -0.01072 0.00119
O2 0.01385 -0.01397 -0.00189
O3 -0.00192 -0.00397 0.00201
O4 0.00051 0.00024 -0.00215
O5 0.00362 -0.00333 -0.00151
O6 0.00040 -0.00066 -0.00416
O7 -0.00082 -0.00126 -0.00113
O8 -0.00343 -0.00247 0.00246
O9 0.00122 -0.00372 -0.00456
O10 -0.01493 -0.01979 0.01394
O11 -0.00274 -0.00925 -0.00018
O12 -0.00384 -0.00001 -0.00164
O13 -0.00289 0.00211 -0.00074
O14 -0.00150 -0.00027 0.00285
O15 -0.00295 -0.00193 0.00205
O16 0.00254 0.00133 0.00125
O17 0.00147 -0.00150 0.00014
O18 0.00670 -0.01313 0.01414
O19 -0.03539 0.12600 -0.08630
O20 0.02718 -0.01994 0.01057
O21 -0.00532 0.00892 -0.00666
O22 -0.00583 -0.00816 0.00863
O23 0.00264 0.01017 0.00925
O24 -0.00063 -0.00097 0.00388
O25 0.00012 0.00271 0.00073
O26 -0.00562 0.00493 0.00301
O27 0.00506 0.00943 -0.00162
O28 0.00239 -0.00032 -0.00408
O29 0.00069 -0.00005 -0.00186
O30 -0.00377 0.00717 -0.00351
O31 -0.00196 -0.00257 -0.00020
O32 0.00068 -0.00405 -0.00313
O33 -0.00157 -0.00124 0.00007
O34 0.00144 0.00277 -0.00122
O35 -0.00296 0.01235 0.00481
O36 0.00255 -0.00069 -0.00063
Si1 0.00664 0.00458 -0.00721
Si2 0.01151 0.01080 0.00156
Si3 -0.00451 0.00282 0.00703
Ti1 -0.00208 0.00190 0.00053
Ti2 0.00556 -0.00774 -0.00381
Ge1 -0.00835 0.01211 0.00692
Ge2 0.00508 -0.05524 0.02297
Ge3 0.00342 -0.01355 -0.00012
Zr1 0.00251 0.00131 0.00142
Zr2 0.00086 -0.03465 0.01381
Ba1 0.00045 0.00836 -0.00223
Ba2 0.00214 0.00573 0.00860
Ba3 0.00052 0.00522 0.00169
Ba4 -0.00265 0.00165 -0.00087
Ba5 -0.00086 0.00059 -0.00061
Ba6 0.00099 0.00163 -0.00472
Ba7 0.00079 -0.00896 0.00159
Ba8 -0.00322 0.00041 -0.00323
Ba9 0.00102 -0.00846 0.00078
Ba10 0.00337 0.00625 0.00702
Ba11 -0.00021 -0.00043 0.00011
Ba12 -0.00059 0.00032 -0.00001
Pb1 -0.00205 0.00224 -0.00515
Pb2 0.00047 -0.00101 0.00014

O19 moved by 0.00237 0.00695 0.01308
O1 0.00126 -0.00612 0.00171
O2 -0.00613 0.00393 -0.00847
O3 -0.00117 0.00182 0.00207
O4 0.00130 0.00062 -0.00153
O5 0.00338 -0.00263 -0.00076
O6 -0.00240 0.00101 -0.00016
O7 0.00045 0.00233 0.00413
O8 -0.00074 -0.00238 0.00098
O9 -0.00110 -0.00073 -0.00374
O10 -0.00800 -0.00547 -0.00352
O11 -0.00046 0.00019 -0.00197
O12 -0.00074 0.00236 -0.00347
O13 0.00118 -0.00031 0.00215
O14 -0.00033 -0.00064 0.00172
O15 -0.00464 -0.00231 0.00234
O16 0.00340 0.00068 0.00126
O17 0.00064 -0.00041 0.00127
O18 0.00863 -0.01626 0.01780
O19 -0.08087 0.05264 -0.19122
O20 -0.00403 0.00161 -0.00953
O21 0.02935 0.00325 0.00807
O22 0.00051 -0.00055 -0.00047
O23 -0.00134 -0.00738 0.04234
O24 0.00040 -0.00372 0.00257
O25 0.00160 0.00275 0.00213
O26 -0.00534 0.00754 0.00659
O27 0.01841 0.00123 0.00482
O28 0.00117 0.00032 -0.00323
O29 0.00391 -0.00288 -0.00624
O30 0.00024 0.00803 -0.00394
O31 -0.00063 0.00229 0.00223
O32 0.00224 -0.00112 -0.00012
O33 -0.00372 -0.00279 0.00075
O34 0.00318 0.00553 0.00509
O35 -0.00536 0.00818 0.03061
O36 0.00052 0.00039 0.00193
Si1 0.00025 -0.00102 -0.00389
Si2 0.00354 0.00268 0.00126
Si3 -0.00141 0.00044 0.00499
Ti1 -0.00225 0.00407 -0.00015
Ti2 0.00841 -0.01249 -0.01251
Ge1 -0.00192 0.00647 0.00058
Ge2 0.04229 -0.02231 0.08506
Ge3 -0.00435 -0.01475 0.00077
Zr1 -0.01368 -0.00333 0.00178
Zr2 0.01231 0.00163 0.03112
Ba1 0.00075 0.00151 0.00025
Ba2 -0.00068 -0.01046 -0.00020
Ba3 -0.00023 0.00042 0.00270
Ba4 -0.00248 0.00250 0.00103
Ba5 -0.00267 0.00012 -0.00588
Ba6 0.00276 0.00594 -0.00468
Ba7 0.00366 0.00103 0.01007
Ba8 -0.00143 0.00078 -0.00150
Ba9 0.00517 0.00025 0.00498
Ba10 -0.00163 -0.01070 0.00259
Ba11 -0.00185 -0.00141 -0.00382
Ba12 -0.00027 -0.00038 -0.00206
Pb1 -0.00294 0.00445 -0.00657
Pb2 0.00386 -0.00641 -0.01008

O19 moved by -0.00237 -0.00695 -0.01308
O1 0.00174 -0.00724 0.00284
O2 0.00193 0.00002 0.01318
O3 -0.00059 -0.00234 0.00219
O4 -0.00256 -0.00286 -0.00048
O5 0.00259 -0.00269 -0.00231
O6 0.00088 -0.00306 -0.00221
O7 0.00100 -0.00171 -0.00601
O8 0.00016 -0.00076 -0.00031
O9 0.00041 -0.00139 -0.00220
O10 0.00667 0.00538 0.00356
O11 -0.00036 -0.00459 0.00252
O12 -0.00046 -0.00124 0.00323
O13 -0.00252 0.00213 -0.00301
O14 0.00082 0.00027 -0.00275
O15 0.00230 0.00120 -0.00323
O16 -0.00188 0.00037 -0.00078
O17 -0.00081 0.00122 0.00078
O18 -0.00736 0.01432 -0.01636
O19 0.07968 -0.05002 0.18942
O20 0.00349 0.00583 0.01139
O21 -0.02707 -0.00172 -0.00806
O22 0.00118 0.00192 0.00537
O23 0.00269 0.01105 -0.04372
O24 -0.00426 0.00512 -0.00287
O25 -0.00062 0.00151 -0.00093
O26 -0.00397 0.00098 0.00107
O27 -0.01675 0.00147 -0.00235
O28 0.00099 -0.00070 -0.00127
O29 -0.00030 -0.00010 0.00316
O30 -0.00347 0.00605 -0.00033
O31 -0.00218 0.00069 -0.00573
O32 0.00063 -0.00563 -0.00445
O33 0.00204 0.00074 -0.00214
O34 -0.00178 -0.00314 -0.00348
O35 0.00291 -0.00132 -0.02717
O36 0.00343 -0.00345 0.00020
Si1 0.00120 -0.00042 -0.00238
Si2 -0.00397 0.00193 -0.00229
Si3 -0.00264 0.00180 0.00243
Ti1 0.00038 -0.00208 0.00576
Ti2 -0.00133 0.00534 0.00519
Ge1 -0.00258 0.00974 -0.00155
Ge2 -0.03917 0.00788 -0.07933
Ge3 0.01096 -0.00614 -0.00418
Zr1 0.01097 0.00894 -0.00246
Zr2 -0.01011 -0.00448 -0.03246
Ba1 -0.00015 0.00119 -0.00076
Ba2 0.00051 0.01084 0.00084
Ba3 0.00021 0.00037 0.00111
Ba4 0.00087 -0.00068 -0.00196
Ba5 0.00334 0.00054 0.00501
Ba6 -0.00323 -0.00630 0.00599
Ba7 -0.00190 -0.00399 -0.00828
Ba8 0.00120 -0.00219 -0.00275
Ba9 -0.00464 -0.00101 -0.00591
Ba10 0.00160 0.00822 -0.00137
Ba11 0.00253 0.00149 0.00429
Ba12 -0.00067 0.00131 0.00112
Pb1 0.00275 -0.00500 0.00681
Pb2 -0.00472 0.00639 0.01042

O20 moved by 0.01500 0.00000 0.00000
O1 0.00179 -0.01121 0.00196
O2 0.00060 -0.00169 0.00122
O3 0.00439 0.00003 0.00188
O4 0.00104 -0.00077 -0.00086
O5 0.00256 -0.00420 -0.00072
O6 0.00041 -0.00227 -0.00097
O7 0.00126 0.00090 -0.00022
O8 -0.00148 -0.00060 0.00073
O9 -0.00438 -0.00363 -0.00415
O10 -0.00323 -0.00047 0.00083
O11 -0.00073 0.00083 0.00045
O12 -0.00138 0.00300 -0.00102
O13 0.00122 0.00184 0.00136
O14 0.00643 -0.00112 -0.00162
O15 0.00082 -0.00047 -0.00088
O16 0.00187 0.00074 0.00104
O17 0.00027 -0.00182 -0.00055
O18 0.00242 -0.00348 0.00301
O19 0.01351 -0.03259 0.01101
O20 -0.11965 0.10227 0.05869
O21 0.00008 0.02207 0.00772
O22 0.02106 0.00838 -0.00564
O23 -0.00005 -0.00275 -0.00637
O24 -0.00616 -0.00058 0.00576
O25 0.00235 0.00210 0.00019
O26 -0.00231 0.00318 0.00395
O27 0.00457 0.00170 0.00179
O28 0.00874 -0.00485 -0.01353
O29 0.00491 -0.00019 -0.00258
O30 0.00306 0.00693 -0.00307
O31 -0.00122 0.00357 -0.00361
O32 0.00128 -0.00068 -0.00133
O33 -0.00262 -0.00138 -0.00239
O34 -0.00042 0.00077 0.00115
O35 -0.00299 0.00364 0.00440
O36 -0.00109 -0.00126 -0.00072
Si1 -0.00746 -0.00545 0.00226
Si2 0.00310 0.00005 -0.00079
Si3 0.00282 0.00718 0.01047
Ti1 -0.00102 0.00191 0.00114
Ti2 0.00094 -0.00046 -0.00228
Ge1 -0.00526 0.01124 -0.00031
Ge2 0.07571 -0.09504 -0.05497
Ge3 -0.00247 -0.01093 -0.00011
Zr1 -0.00765 -0.00393 -0.00147
Zr2 -0.00325 0.00633 -0.01036
Ba1 0.00732 0.00482 -0.00252
Ba2 0.00185 0.00071 0.00103
Ba3 -0.00331 0.00164 0.00259
Ba4 -0.00161 0.00128 -0.00039
Ba5 0.00283 -0.00061 -0.00176
Ba6 0.00086 -0.00141 0.00262
Ba7 -0.00533 0.00048 0.00214
Ba8 0.00060 0.00314 -0.00151
Ba9 0.00616 -0.00327 0.00316
Ba10 0.00140 -0.00472 -0.00469
Ba11 -0.00133 0.00093 -0.00067
Ba12 -0.00165 0.00084 0.00046
Pb1 -0.00389 0.00066 -0.00103
Pb2 0.00365 -0.00131 0.00006

O20 moved by -0.01500 0.00000 0.00000
O1 0.00116 -0.00217 0.00259
O2 -0.00497 0.00591 0.00356
O3 -0.00610 -0.00064 0.00240
O4 -0.00238 -0.00150 -0.00114
O5 0.00337 -0.00111 -0.00230
O6 -0.00191 0.00021 -0.00137
O7 0.00020 -0.00028 -0.00169
O8 0.00091 -0.00253 -0.00008
O9 0.00363 0.00152 -0.00179
O10 0.00198 0.00053 -0.00093
O11 -0.00007 -0.00521 0.00011
O12 0.00018 -0.00187 0.00081
O13 -0.00260 0.00004 -0.00222
O14 -0.00592 0.00077 0.00069
O15 -0.00314 -0.00065 0.00001
O16 -0.00037 0.00031 -0.00056
O17 -0.00045 0.00262 0.00257
O18 -0.00109 0.00149 -0.00144
O19 -0.01239 0.03344 -0.01075
O20 0.11801 -0.09693 -0.05779
O21 0.00155 -0.02062 -0.00785
O22 -0.01984 -0.00724 0.01070
O23 0.00150 0.00680 0.00412
O24 0.00221 0.00204 -0.00620
O25 -0.00137 0.00219 0.00100
O26 -0.00699 0.00532 0.00368
O27 -0.00274 0.00097 0.00070
O28 -0.00646 0.00439 0.00881
O29 -0.00131 -0.00274 -0.00050
O30 -0.00627 0.00717 -0.00126
O31 -0.00155 -0.00069 0.00018
O32 0.00157 -0.00606 -0.00325
O33 0.00091 -0.00068 0.00099
O34 0.00184 0.00163 0.00044
O35 0.00052 0.00321 -0.00049
O36 0.00501 -0.00178 0.00282
Si1 0.00887 0.00409 -0.00861
Si2 -0.00362 0.00451 -0.00028
Si3 -0.00681 -0.00492 -0.00298
Ti1 -0.00075 0.00002 0.00448
Ti2 0.00607 -0.00666 -0.00498
Ge1 0.00081 0.00497 -0.00082
Ge2 -0.07416 0.08562 0.05912
Ge3 0.00905 -0.01002 -0.00325
Zr1 0.00514 0.00953 0.00077
Zr2 0.00606 -0.01059 0.01010
Ba1 -0.00659 -0.00208 0.00198
Ba2 -0.00218 -0.00047 -0.00059
Ba3 0.00326 -0.00085 0.00126
Ba4 0.00003 0.00054 -0.00052
Ba5 -0.00213 0.00126 0.00092
Ba6 -0.00136 0.00104 -0.00129
Ba7 0.00711 -0.00346 -0.00042
Ba8 -0.00001 -0.00467 -0.00244
Ba9 -0.00564 0.00257 -0.00411
Ba10 -0.00172 0.00243 0.00590
Ba11 0.00199 -0.00083 0.00111
Ba12 0.00072 0.00008 -0.00140
Pb1 0.00370 -0.00124 0.00124
Pb2 -0.00447 0.00128 0.00026

O20 moved by 0.00478 0.01422 0.00000
O1 -0.00258 -0.00433 0.00226
O2 -0.00480 0.00612 0.00342
O3 0.00089 0.00137 0.00193
O4 0.00209 0.00361 -0.00094
O5 0.00119 -0.00289 -0.00369
O6 -0.00133 0.00002 -0.00074
O7 0.00111 0.00070 0.00091
O8 0.00045 0.00015 0.00006
O9 -0.00447 0.00804 0.00980
O10 0.00077 0.00398 -0.00089
O11 0.00213 0.00199 0.00256
O12 0.00102 0.00699 -0.00108
O13 0.00190 -0.00060 0.00290
O14 0.00280 -0.00203 -0.00307
O15 -0.00098 -0.00004 0.00035
O16 -0.00032 -0.00021 0.00004
O17 -0.00247 0.00127 0.00343
O18 -0.00098 0.00157 -0.00207
O19 -0.02620 0.02350 -0.01108
O20 0.05980 -0.30235 -0.11664
O21 0.02471 0.04500 0.02076
O22 0.01553 0.00075 -0.00216
O23 -0.00240 0.00042 0.00245
O24 -0.00504 -0.00312 -0.00540
O25 0.00210 0.00172 -0.00120
O26 -0.00417 0.00454 0.00497
O27 -0.00082 0.00074 0.00019
O28 -0.00176 -0.00434 -0.00135
O29 0.00517 -0.00216 -0.00306
O30 -0.00011 0.00517 -0.00203
O31 0.00043 0.00345 -0.00472
O32 0.00350 0.00666 -0.00201
O33 -0.00031 -0.00049 -0.00520
O34 0.00080 0.00179 0.00194
O35 -0.00147 0.00138 -0.00132
O36 0.00144 -0.00450 0.00295
Si1 -0.00495 -0.00353 0.00041
Si2 -0.00169 -0.00418 -0.00157
Si3 0.00600 0.00456 -0.00378
Ti1 -0.00029 0.00004 0.00665
Ti2 0.00401 -0.00521 -0.00645
Ge1 -0.00025 0.00360 -0.00072
Ge2 -0.06584 0.19797 0.11285
Ge3 0.00208 -0.00715 -0.00055
Zr1 -0.02055 -0.01231 -0.00261
Zr2 0.00692 -0.01002 0.01107
Ba1 0.00765 0.02345 -0.00841
Ba2 0.00052 -0.00669 -0.00071
Ba3 -0.00049 -0.00039 0.00130
Ba4 0.00022 -0.00279 -0.00106
Ba5 0.00008 0.00099 -0.00545
Ba6 -0.00062 0.00113 0.00260
Ba7 0.00261 0.00149 -0.00038
Ba8 0.00170 0.00587 -0.00145
Ba9 -0.00149 0.00520 0.00646
Ba10 -0.00250 0.00390 -0.00354
Ba11 0.00044 -0.00007 0.00116
Ba12 -0.00025 -0.00005 -0.00008
Pb1 0.00010 0.00067 -0.00054
Pb2 -0.00111 -0.00037 0.00258

O20 moved by -0.00478 -0.01422 0.00000
O1 0.00562 -0.00897 0.00229
O2 0.00045 -0.00192 0.00133
O3 -0.00263 -0.00189 0.00235
O4 -0.00331 -0.00588 -0.00105
O5 0.00480 -0.00237 0.00069
O6 -0.00015 -0.00210 -0.00158
O7 0.00034 -0.00005 -0.00280
O8 -0.00102 -0.00328 0.00055
O9 0.00381 -0.01030 -0.01599
O10 -0.00206 -0.00393 0.00078
O11 -0.00299 -0.00633 -0.00204
O12 -0.00224 -0.00587 0.00080
O13 -0.00323 0.00237 -0.00371
O14 -0.00233 0.00167 0.00206
O15 -0.00133 -0.00109 -0.00123
O16 0.00185 0.00127 0.00043
O17 0.00232 -0.00046 -0.00140
O18 0.00231 -0.00355 0.00362
O19 0.02686 -0.02301 0.01136
O20 -0.05342 0.30211 0.11010
O21 -0.02229 -0.04236 -0.02022
O22 -0.01391 0.00067 0.00708
O23 0.00386 0.00347 -0.00486
O24 0.00114 0.00464 0.00490
O25 -0.00109 0.00255 0.00239
O26 -0.00511 0.00395 0.00267
O27 0.00264 0.00191 0.00230
O28 0.00390 0.00400 -0.00311
O29 -0.00153 -0.00087 -0.00006
O30 -0.00311 0.00890 -0.00226
O31 -0.00329 -0.00050 0.00127
O32 -0.00069 -0.01347 -0.00244
O33 -0.00139 -0.00154 0.00381
O34 0.00058 0.00059 -0.00032
O35 -0.00102 0.00547 0.00524
O36 0.00249 0.00146 -0.00081
Si1 0.00644 0.00210 -0.00669
Si2 0.00122 0.00873 0.00057
Si3 -0.01007 -0.00238 0.01125
Ti1 -0.00154 0.00183 -0.00103
Ti2 0.00299 -0.00185 -0.00080
Ge1 -0.00428 0.01258 -0.00040
Ge2 0.05982 -0.20088 -0.10210
Ge3 0.00448 -0.01373 -0.00283
Zr1 0.01773 0.01796 0.00193
Zr2 -0.00410 0.00578 -0.01134
Ba1 -0.00743 -0.02290 0.00879
Ba2 -0.00076 0.00690 0.00115
Ba3 0.00045 0.00114 0.00253
Ba4 -0.00184 0.00463 0.00019
Ba5 0.00064 -0.00032 0.00459
Ba6 0.00014 -0.00153 -0.00125
Ba7 -0.00087 -0.00439 0.00210
Ba8 -0.00192 -0.00737 -0.00282
Ba9 0.00210 -0.00556 -0.00761
Ba10 0.00241 -0.00624 0.00484
Ba11 0.00022 0.00016 -0.00070
Ba12 -0.00072 0.00098 -0.00089
Pb1 -0.00032 -0.00120 0.00078
Pb2 0.00037 0.00031 -0.00236

O20 moved by 0.00237 0.00695 0.01308
O1 -0.00031 -0.00561 0.00030
O2 -0.00254 0.00278 0.00182
O3 -0.00007 -0.00012 0.00150
O4 0.00212 0.00164 -0.00140
O5 0.00437 -0.00625 -0.00422
O6 -0.00108 -0.00037 -0.00105
O7 0.00128 0.00165 0.00240
O8 -0.00022 -0.00084 0.00246
O9 -0.00350 0.01432 0.00783
O10 0.00022 0.00059 -0.00022
O11 0.00086 0.00167 0.00000
O12 -0.00038 0.00384 -0.00306
O13 0.00159 0.00028 0.00208
O14 0.00157 -0.00106 -0.00135
O15 -0.00198 -0.00005 0.00095
O16 0.00302 0.00147 0.00175
O17 -0.00295 0.00343 0.00508
O18 0.00020 -0.00047 0.00083
O19 -0.00555 0.00031 -0.01111
O20 0.08197 -0.27312 -0.19719
O21 0.02158 0.03958 0.00876
O22 0.00338 -0.00058 -0.00225
O23 -0.00528 0.00773 0.00398
O24 0.00325 -0.00987 0.02469
O25 -0.00016 0.00103 0.00214
O26 -0.00453 0.00554 0.00658
O27 0.00066 0.00082 0.00080
O28 -0.00972 0.00125 0.00303
O29 0.00310 -0.00284 -0.00482
O30 -0.00005 0.00569 -0.00355
O31 -0.00077 0.00192 -0.00248
O32 0.00247 0.00200 -0.00014
O33 -0.00348 -0.00382 0.00099
O34 0.00153 0.00262 0.00290
O35 -0.00064 0.00122 0.00273
O36 0.00171 -0.00256 0.00822
Si1 -0.00142 -0.00115 -0.00218
Si2 -0.00001 -0.00135 -0.00066
Si3 0.00684 -0.00421 -0.00826
Ti1 -0.00548 0.01063 -0.00268
Ti2 0.00522 -0.00811 -0.00984
Ge1 -0.00237 0.00659 0.00126
Ge2 -0.08489 0.21592 0.16103
Ge3 0.00353 -0.00778 -0.00085
Zr1 -0.01720 -0.00714 0.00075
Zr2 0.00152 -0.00205 0.00313
Ba1 0.00165 0.00450 0.00498
Ba2 0.00106 -0.00432 0.00115
Ba3 0.00009 -0.00103 0.00212
Ba4 0.00006 -0.00208 -0.00080
Ba5 -0.00107 -0.00240 -0.00739
Ba6 0.00195 0.00135 -0.00179
Ba7 0.00246 -0.00030 0.00265
Ba8 0.00190 0.00300 0.00570
Ba9 0.00242 0.00528 0.00270
Ba10 -0.00628 -0.00126 -0.00032
Ba11 -0.00055 0.00062 -0.00066
Ba12 0.00033 0.00099 -0.00259
Pb1 -0.00053 -0.00108 -0.00250
Pb2 -0.00089 0.00160 -0.00389

O20 moved by -0.00237 -0.00695 -0.01308
O1 0.00328 -0.00767 0.00426
O2 -0.00182 0.00143 0.00295
O3 -0.00167 -0.00040 0.00278
O4 -0.00338 -0.00385 -0.00060
O5 0.00162 0.00091 0.00111
O6 -0.00042 -0.00168 -0.00130
O7 0.00016 -0.00102 -0.00429
O8 -0.00035 -0.00230 -0.00181
O9 0.00282 -0.01678 -0.01396
O10 -0.00149 -0.00055 0.00012
O11 -0.00168 -0.00604 0.00059
O12 -0.00081 -0.00266 0.00282
O13 -0.00293 0.00151 -0.00292
O14 -0.00109 0.00068 0.00030
O15 -0.00038 -0.00109 -0.00182
O16 -0.00145 -0.00041 -0.00128
O17 0.00280 -0.00263 -0.00304
O18 0.00113 -0.00152 0.00073
O19 0.00670 -0.00007 0.01140
O20 -0.07451 0.26457 0.19171
O21 -0.01911 -0.03695 -0.00874
O22 -0.00159 0.00191 0.00714
O23 0.00652 -0.00351 -0.00615
O24 -0.00703 0.01104 -0.02451
O25 0.00115 0.00324 -0.00092
O26 -0.00479 0.00299 0.00106
O27 0.00117 0.00184 0.00170
O28 0.01206 -0.00162 -0.00757
O29 0.00051 -0.00016 0.00172
O30 -0.00319 0.00839 -0.00071
O31 -0.00203 0.00102 -0.00101
O32 0.00038 -0.00869 -0.00442
O33 0.00175 0.00174 -0.00235
O34 -0.00011 -0.00020 -0.00130
O35 -0.00185 0.00566 0.00119
O36 0.00226 -0.00049 -0.00619
Si1 0.00288 -0.00027 -0.00410
Si2 -0.00048 0.00591 -0.00040
Si3 -0.01096 0.00655 0.01575
Ti1 0.00360 -0.00857 0.00829
Ti2 0.00184 0.00093 0.00252
Ge1 -0.00209 0.00956 -0.00234
Ge2 0.07691 -0.21202 -0.15068
Ge3 0.00305 -0.01315 -0.00254
Zr1 0.01437 0.01266 -0.00142
Zr2 0.00128 -0.00219 -0.00345
Ba1 -0.00099 -0.00172 -0.00549
Ba2 -0.00135 0.00447 -0.00069
Ba3 -0.00011 0.00181 0.00169
Ba4 -0.00166 0.00391 -0.00011
Ba5 0.00174 0.00306 0.00649
Ba6 -0.00239 -0.00169 0.00310
Ba7 -0.00066 -0.00261 -0.00090
Ba8 -0.00204 -0.00447 -0.00996
Ba9 -0.00196 -0.00602 -0.00363
Ba10 0.00602 -0.00106 0.00144
Ba11 0.00120 -0.00054 0.00113
Ba12 -0.00127 -0.00008 0.00165
Pb1 0.00033 0.00057 0.00275
Pb2 0.00010 -0.00170 0.00424

O21 moved by 0.01500 0.00000 0.00000
O1 0.00324 -0.00418 0.00061
O2 0.00478 -0.00140 -0.00041
O3 0.00192 -0.00389 0.00198
O4 0.03864 0.02096 -0.00216
O5 0.00233 -0.00057 -0.00018
O6 0.00628 -0.00247 0.00088
O7 0.00152 -0.00098 -0.00275
O8 -0.00229 -0.00069 -0.00264
O9 -0.00205 0.00188 -0.00126
O10 -0.00509 -0.00263 0.00050
O11 -0.00326 0.00072 0.00026
O12 -0.00750 0.01655 -0.01700
O13 0.02570 -0.01511 0.02792
O14 0.00396 -0.00292 -0.00244
O15 0.00983 0.00057 -0.00135
O16 -0.00160 -0.00243 0.00083
O17 -0.00079 0.00131 0.00339
O18 0.00347 -0.00370 0.00314
O19 0.03261 -0.00411 0.02872
O20 -0.00077 0.02867 0.01112
O21 -0.36493 -0.18239 -0.01790
O22 0.00497 0.00389 0.00188
O23 0.04271 0.01011 -0.02872
O24 -0.00708 0.00681 -0.00561
O25 0.00049 0.00211 -0.00235
O26 -0.00166 0.00181 0.00259
O27 0.00979 0.00198 0.00092
O28 -0.00107 -0.00017 -0.00195
O29 0.02059 -0.01184 -0.02387
O30 0.00217 0.00400 -0.00287
O31 -0.00259 0.00268 -0.00330
O32 -0.00556 0.01813 0.01480
O33 -0.00067 0.00189 0.00028
O34 -0.00253 -0.00221 -0.00150
O35 -0.00175 0.00406 0.00468
O36 0.00079 -0.00172 0.00328
Si1 -0.00227 -0.00069 0.00011
Si2 0.01025 -0.00198 0.00678
Si3 0.00142 -0.00037 0.00071
Ti1 0.00395 -0.00299 0.00581
Ti2 -0.00505 0.00685 0.00462
Ge1 -0.01764 0.00196 0.00088
Ge2 0.13720 0.06715 0.01159
Ge3 -0.00665 -0.00401 0.00928
Zr1 0.07980 0.03682 -0.00380
Zr2 -0.00914 0.01124 -0.01516
Ba1 0.00123 -0.00843 0.00198
Ba2 0.00648 0.00561 0.00080
Ba3 -0.00175 0.00125 0.00205
Ba4 -0.00296 -0.00128 0.00331
Ba5 0.01183 0.00086 0.00140
Ba6 -0.00111 -0.00506 0.00531
Ba7 -0.01528 0.00144 0.00013
Ba8 0.00281 0.00760 -0.00046
Ba9 0.01212 0.00187 -0.00132
Ba10 -0.00282 -0.00446 -0.00230
Ba11 -0.00142 0.00081 0.00005
Ba12 -0.00356 -0.00132 -0.00452
Pb1 -0.00955 0.00722 -0.00983
Pb2 0.00749 -0.00479 -0.00690

O21 moved by -0.01500 0.00000 0.00000
O1 -0.00025 -0.00905 0.00392
O2 -0.00907 0.00564 0.00515
O3 -0.00365 0.00332 0.00229
O4 -0.03910 -0.02277 0.00015
O5 0.00361 -0.00469 -0.00284
O6 -0.00767 0.00042 -0.00316
O7 -0.00001 0.00160 0.00090
O8 0.00174 -0.00241 0.00326
O9 0.00132 -0.00397 -0.00470
O10 0.00387 0.00268 -0.00060
O11 0.00244 -0.00507 0.00030
O12 0.00599 -0.01540 0.01665
O13 -0.02664 0.01651 -0.02813
O14 -0.00344 0.00249 0.00140
O15 -0.01207 -0.00165 0.00051
O16 0.00305 0.00344 -0.00036
O17 0.00058 -0.00046 -0.00130
O18 -0.00215 0.00173 -0.00161
O19 -0.03205 0.00448 -0.02883
O20 0.00070 -0.02138 -0.00919
O21 0.37223 0.18960 0.01950
O22 -0.00327 -0.00261 0.00302
O23 -0.04211 -0.00633 0.02710
O24 0.00321 -0.00523 0.00521
O25 0.00046 0.00218 0.00350
O26 -0.00763 0.00670 0.00507
O27 -0.00794 0.00069 0.00153
O28 0.00320 -0.00019 -0.00256
O29 -0.01673 0.00862 0.02034
O30 -0.00537 0.01003 -0.00143
O31 -0.00020 0.00024 -0.00017
O32 0.00807 -0.02478 -0.01918
O33 -0.00103 -0.00393 -0.00162
O34 0.00398 0.00458 0.00308
O35 -0.00070 0.00276 -0.00080
O36 0.00313 -0.00134 -0.00115
Si1 0.00372 -0.00068 -0.00639
Si2 -0.01076 0.00654 -0.00781
Si3 -0.00540 0.00257 0.00672
Ti1 -0.00567 0.00488 -0.00015
Ti2 0.01199 -0.01400 -0.01198
Ge1 0.01302 0.01407 -0.00198
Ge2 -0.14991 -0.08916 -0.01051
Ge3 0.01317 -0.01681 -0.01253
Zr1 -0.07450 -0.02612 0.00284
Zr2 0.01191 -0.01554 0.01499
Ba1 -0.00059 0.01108 -0.00249
Ba2 -0.00707 -0.00504 -0.00038
Ba3 0.00170 -0.00049 0.00177
Ba4 0.00139 0.00306 -0.00415
Ba5 -0.01114 -0.00024 -0.00209
Ba6 0.00059 0.00470 -0.00397
Ba7 0.01701 -0.00431 0.00160
Ba8 -0.00288 -0.00913 -0.00382
Ba9 -0.01163 -0.00262 0.00030
Ba10 0.00282 0.00223 0.00373
Ba11 0.00207 -0.00071 0.00042
Ba12 0.00263 0.00220 0.00351
Pb1 0.00933 -0.00766 0.00995
Pb2 -0.00829 0.00475 0.00720

O21 moved by 0.00478 0.01422 0.00000
O1 0.00237 -0.00124 0.00130
O2 0.00033 -0.00044 -0.00106
O3 -0.00172 0.00440 0.00189
O4 0.03167 0.01782 -0.00208
O5 0.00179 0.00120 -0.00013
O6 0.00147 -0.00174 0.00179
O7 0.00146 -0.00081 -0.00208
O8 -0.00094 -0.00109 -0.00505
O9 -0.00134 0.00369 -0.00025
O10 -0.00503 -0.00243 -0.00250
O11 -0.00218 0.00317 -0.00136
O12 0.00345 0.02351 -0.02407
O13 0.00786 -0.01505 0.01389
O14 0.00143 -0.00063 -0.00175
O15 0.00428 -0.00077 -0.00139
O16 -0.00199 -0.00140 -0.00079
O17 -0.00092 0.00143 0.00264
O18 0.00185 -0.00220 0.00117
O19 0.01715 -0.01139 0.01639
O20 0.01961 0.04793 0.02218
O21 -0.28867 -0.24001 -0.02301
O22 0.00609 0.00416 0.00119
O23 0.02655 -0.00298 -0.01824
O24 -0.00434 0.01220 -0.01184
O25 -0.00008 0.00235 -0.00110
O26 -0.00307 0.00279 0.00397
O27 0.00427 0.00079 0.00127
O28 -0.00103 0.00070 0.00039
O29 0.00768 -0.01282 -0.01286
O30 -0.00003 0.00532 -0.00210
O31 -0.00207 0.00521 -0.00235
O32 0.00470 0.02256 0.01792
O33 0.00199 0.00347 0.00083
O34 -0.00350 -0.00185 0.00335
O35 -0.00111 0.00340 0.00367
O36 0.00215 -0.00271 0.00507
Si1 -0.00209 -0.00480 -0.00094
Si2 0.00961 -0.00422 0.01214
Si3 0.00034 -0.00079 -0.00164
Ti1 0.00377 -0.00645 0.00888
Ti2 0.00084 0.00621 0.00066
Ge1 -0.01150 0.00068 0.00086
Ge2 0.11186 0.10186 0.01490
Ge3 -0.00090 -0.00678 0.00320
Zr1 0.05504 0.05081 -0.00275
Zr2 -0.00245 0.00792 -0.00659
Ba1 -0.00203 -0.01389 0.00308
Ba2 0.00539 0.00626 -0.00013
Ba3 0.00012 -0.00064 0.00268
Ba4 -0.00345 -0.00080 0.00360
Ba5 0.00579 0.00600 0.00233
Ba6 -0.00202 -0.00346 0.00508
Ba7 -0.00838 0.00198 0.00012
Ba8 0.01008 -0.00549 -0.00214
Ba9 0.00679 0.00784 -0.00425
Ba10 -0.00481 -0.00410 -0.00371
Ba11 0.00056 -0.00076 -0.00057
Ba12 -0.00314 -0.00058 -0.00465
Pb1 -0.00388 0.00323 -0.00428
Pb2 0.00430 -0.00655 -0.01074

O21 moved by -0.00478 -0.01422 0.00000
O1 0.00064 -0.01203 0.00323
O2 -0.00465 0.00463 0.00580
O3 0.00000 -0.00496 0.00238
O4 -0.03249 -0.01974 0.00008
O5 0.00420 -0.00651 -0.00291
O6 -0.00291 -0.00034 -0.00409
O7 0.00001 0.00144 0.00018
O8 0.00037 -0.00201 0.00563
O9 0.00064 -0.00582 -0.00575
O10 0.00374 0.00246 0.00239
O11 0.00132 -0.00751 0.00191
O12 -0.00461 -0.02200 0.02333
O13 -0.00941 0.01669 -0.01472
O14 -0.00095 0.00027 0.00075
O15 -0.00661 -0.00037 0.00050
O16 0.00354 0.00247 0.00126
O17 0.00076 -0.00063 -0.00062
O18 -0.00052 0.00022 0.00038
O19 -0.01602 0.01192 -0.01599
O20 -0.02040 -0.04178 -0.02096
O21 0.29870 0.24642 0.02523
O22 -0.00444 -0.00284 0.00374
O23 -0.02526 0.00718 0.01606
O24 0.00045 -0.01087 0.01167
O25 0.00107 0.00192 0.00232
O26 -0.00621 0.00571 0.00368
O27 -0.00245 0.00186 0.00123
O28 0.00321 -0.00107 -0.00492
O29 -0.00422 0.00970 0.00975
O30 -0.00319 0.00876 -0.00220
O31 -0.00076 -0.00226 -0.00111
O32 -0.00180 -0.02886 -0.02207
O33 -0.00370 -0.00551 -0.00215
O34 0.00489 0.00420 -0.00176
O35 -0.00138 0.00346 0.00026
O36 0.00179 -0.00034 -0.00295
Si1 0.00357 0.00340 -0.00536
Si2 -0.00998 0.00876 -0.01307
Si3 -0.00440 0.00305 0.00914
Ti1 -0.00563 0.00844 -0.00330
Ti2 0.00616 -0.01327 -0.00794
Ge1 0.00691 0.01546 -0.00196
Ge2 -0.12498 -0.12032 -0.01363
Ge3 0.00747 -0.01417 -0.00661
Zr1 -0.05180 -0.04300 0.00203
Zr2 0.00524 -0.01212 0.00629
Ba1 0.00267 0.01661 -0.00361
Ba2 -0.00594 -0.00561 0.00056
Ba3 -0.00016 0.00141 0.00116
Ba4 0.00183 0.00264 -0.00446
Ba5 -0.00510 -0.00540 -0.00310
Ba6 0.00156 0.00305 -0.00374
Ba7 0.01012 -0.00488 0.00160
Ba8 -0.01036 0.00393 -0.00213
Ba9 -0.00636 -0.00865 0.00329
Ba10 0.00489 0.00184 0.00517
Ba11 0.00009 0.00086 0.00101
Ba12 0.00217 0.00152 0.00365
Pb1 0.00367 -0.00382 0.00454
Pb2 -0.00500 0.00646 0.01096

O21 moved by 0.00237 0.00695 0.01308
O1 0.00181 -0.00412 0.00140
O2 -0.00026 -0.00043 -0.00029
O3 -0.00132 0.00199 0.00164
O4 0.01566 0.00853 -0.00204
O5 0.00282 -0.00155 -0.00145
O6 0.00030 -0.00065 -0.00066
O7 -0.00077 0.00015 0.00016
O8 -0.00189 -0.00403 0.00213
O9 -0.00078 0.00192 0.00070
O10 -0.00195 -0.00327 0.00050
O11 -0.00029 -0.00111 -0.00005
O12 -0.00496 -0.00091 -0.00627
O13 0.01532 -0.00799 0.00908
O14 0.00137 -0.00138 -0.00197
O15 0.00109 -0.00038 -0.00004
O16 0.00021 -0.00184 0.00085
O17 -0.00016 0.00169 0.00394
O18 0.00214 -0.00337 0.00330
O19 0.02535 -0.00502 0.01292
O20 0.01621 0.04171 0.01019
O21 -0.15806 -0.13392 -0.07654
O22 0.00424 0.00230 0.00052
O23 -0.00592 -0.00570 -0.00828
O24 -0.00350 -0.00107 -0.00397
O25 -0.00103 0.00219 0.00215
O26 -0.00480 0.00514 0.00549
O27 0.00288 0.00098 0.00252
O28 -0.00037 0.00275 0.00005
O29 -0.00388 -0.00683 -0.00510
O30 -0.00130 0.00729 -0.00202
O31 -0.00191 0.00366 -0.00255
O32 0.00824 0.01863 0.00825
O33 -0.00021 -0.00011 0.00446
O34 -0.00253 0.00263 0.00309
O35 -0.00083 0.00438 0.00553
O36 0.00320 0.00030 0.00589
Si1 -0.00102 -0.00246 -0.00073
Si2 0.00283 0.00317 -0.00058
Si3 -0.00152 -0.00226 -0.00183
Ti1 0.00089 0.00229 0.00273
Ti2 0.00506 -0.00239 -0.00411
Ge1 -0.00694 0.00463 0.00218
Ge2 0.06913 0.05966 0.04136
Ge3 0.00302 -0.01157 -0.00240
Zr1 0.02480 0.02587 0.01818
Zr2 -0.00448 0.00789 -0.00991
Ba1 -0.00075 -0.00748 0.00355
Ba2 0.00254 0.00264 0.00581
Ba3 0.00002 -0.00007 0.00140
Ba4 -0.00114 0.00147 -0.00030
Ba5 0.00432 0.00515 -0.00380
Ba6 -0.00002 0.00077 0.00079
Ba7 -0.00342 0.00012 0.00466
Ba8 0.00579 -0.00346 0.00177
Ba9 0.00433 0.00269 -0.00924
Ba10 -0.00344 -0.00431 -0.00365
Ba11 0.00039 -0.00066 -0.00093
Ba12 -0.00238 -0.00143 -0.00379
Pb1 -0.00406 0.00458 -0.00537
Pb2 0.00194 -0.00738 -0.00932

O21 moved by -0.00237 -0.00695 -0.01308
O1 0.00118 -0.00920 0.00316
O2 -0.00412 0.00467 0.00507
O3 -0.00041 -0.00255 0.00264
O4 -0.01696 -0.01076 0.00009
O5 0.00317 -0.00377 -0.00161
O6 -0.00178 -0.00142 -0.00168
O7 0.00220 0.00049 -0.00206
O8 0.00132 0.00088 -0.00144
O9 0.00008 -0.00405 -0.00665
O10 0.00068 0.00335 -0.00059
O11 -0.00052 -0.00327 0.00063
O12 0.00370 0.00185 0.00618
O13 -0.01658 0.00974 -0.00995
O14 -0.00088 0.00102 0.00097
O15 -0.00340 -0.00074 -0.00085
O16 0.00134 0.00290 -0.00038
O17 0.00002 -0.00090 -0.00192
O18 -0.00082 0.00140 -0.00175
O19 -0.02462 0.00549 -0.01260
O20 -0.01692 -0.03537 -0.00838
O21 0.16313 0.13799 0.07616
O22 -0.00259 -0.00098 0.00441
O23 0.00750 0.00969 0.00582
O24 -0.00037 0.00253 0.00365
O25 0.00207 0.00209 -0.00094
O26 -0.00449 0.00335 0.00215
O27 -0.00110 0.00168 -0.00001
O28 0.00257 -0.00318 -0.00457
O29 0.00738 0.00391 0.00216
O30 -0.00193 0.00681 -0.00227
O31 -0.00091 -0.00073 -0.00093
O32 -0.00522 -0.02510 -0.01274
O33 -0.00149 -0.00191 -0.00591
O34 0.00389 -0.00021 -0.00149
O35 -0.00168 0.00249 -0.00163
O36 0.00073 -0.00336 -0.00378
Si1 0.00251 0.00106 -0.00557
Si2 -0.00339 0.00140 -0.00058
Si3 -0.00254 0.00454 0.00929
Ti1 -0.00277 -0.00034 0.00290
Ti2 0.00198 -0.00468 -0.00312
Ge1 0.00249 0.01158 -0.00329
Ge2 -0.07253 -0.07295 -0.03756
Ge3 0.00357 -0.00938 -0.00108
Zr1 -0.02638 -0.01991 -0.01945
Zr2 0.00736 -0.01220 0.00967
Ba1 0.00139 0.01025 -0.00407
Ba2 -0.00289 -0.00238 -0.00539
Ba3 -0.00007 0.00084 0.00242
Ba4 -0.00045 0.00038 -0.00063
Ba5 -0.00358 -0.00451 0.00342
Ba6 -0.00045 -0.00118 0.00057
Ba7 0.00521 -0.00304 -0.00295
Ba8 -0.00607 0.00196 -0.00606
Ba9 -0.00396 -0.00359 0.00792
Ba10 0.00353 0.00207 0.00509
Ba11 0.00027 0.00075 0.00139
Ba12 0.00140 0.00237 0.00286
Pb1 0.00385 -0.00514 0.00563
Pb2 -0.00268 0.00730 0.00965

O22 moved by 0.01500 0.00000 0.00000
O1 0.00703 -0.00659 0.00224
O2 -0.00232 0.00330 0.00314
O3 0.01607 0.02031 -0.00136
O4 0.00203 -0.00320 -0.00091
O5 0.00620 -0.00324 -0.00105
O6 -0.00002 0.00055 -0.00201
O7 -0.00129 0.00116 -0.00185
O8 0.00021 -0.00184 0.00020
O9 0.00217 -0.00211 -0.00631
O10 -0.00200 -0.00001 -0.00014
O11 -0.00411 -0.00457 -0.00061
O12 -0.00033 -0.00085 -0.00009
O13 0.00222 -0.00232 0.00082
O14 0.03359 -0.00903 -0.03964
O15 -0.00400 -0.00318 -0.00167
O16 0.00657 0.00191 -0.00098
O17 0.00183 -0.00068 -0.00012
O18 -0.00134 0.00072 -0.00327
O19 -0.00186 0.00803 -0.00392
O20 0.02049 0.01232 -0.00459
O21 0.00508 0.00498 0.00093
O22 -0.30478 -0.14774 0.15508
O23 0.00057 0.01098 0.00358
O24 0.00336 -0.00087 0.00539
O25 0.00235 0.00076 0.00188
O26 -0.00655 0.00608 0.00518
O27 -0.00105 -0.00018 0.00166
O28 0.00484 -0.00030 -0.00269
O29 0.00434 -0.00383 -0.00252
O30 0.00617 0.00071 0.00919
O31 -0.01362 0.00659 -0.00645
O32 0.00096 -0.00491 -0.00143
O33 -0.00103 -0.00168 -0.00031
O34 0.00002 0.00238 0.00005
O35 -0.00206 0.00477 0.00079
O36 0.00289 -0.00128 0.00007
Si1 0.23432 0.13186 -0.11137
Si2 -0.00003 0.00335 0.00024
Si3 -0.00621 0.00159 0.00624
Ti1 -0.00718 0.00327 -0.00108
Ti2 0.00944 -0.00689 -0.00461
Ge1 -0.00782 0.00669 -0.00108
Ge2 -0.01132 -0.02716 -0.00085
Ge3 0.00178 -0.00515 -0.00385
Zr1 -0.00660 0.00573 -0.00129
Zr2 0.00717 -0.00702 0.00362
Ba1 -0.00032 0.00552 0.00056
Ba2 0.00324 -0.00539 0.00003
Ba3 -0.00091 -0.00125 -0.00324
Ba4 -0.00249 0.00253 0.00057
Ba5 -0.00134 0.00037 -0.00080
Ba6 0.00527 -0.00026 -0.00391
Ba7 0.01146 0.00022 -0.00075
Ba8 -0.01036 0.00073 -0.00427
Ba9 -0.00213 -0.00176 0.00164
Ba10 0.00797 -0.00031 -0.00002
Ba11 -0.00102 -0.00321 0.00358
Ba12 -0.00189 0.00146 -0.00061
Pb1 -0.00582 0.01005 0.01058
Pb2 0.00212 -0.00212 0.00242

O22 moved by -0.01500 0.00000 0.00000
O1 -0.00403 -0.00673 0.00231
O2 -0.00205 0.00091 0.00163
O3 -0.01805 -0.02131 0.00571
O4 -0.00330 0.00089 -0.00109
O5 -0.00021 -0.00208 -0.00199
O6 -0.00146 -0.00264 -0.00032
O7 0.00275 -0.00052 -0.00002
O8 -0.00080 -0.00127 0.00046
O9 -0.00289 -0.00001 0.00032
O10 0.00075 0.00009 0.00003
O11 0.00326 0.00032 0.00123
O12 -0.00089 0.00199 -0.00015
O13 -0.00358 0.00417 -0.00169
O14 -0.03359 0.00884 0.03953
O15 0.00169 0.00208 0.00078
O16 -0.00507 -0.00087 0.00148
O17 -0.00198 0.00148 0.00214
O18 0.00269 -0.00272 0.00487
O19 0.00290 -0.00752 0.00425
O20 -0.02041 -0.00501 0.00632
O21 -0.00315 -0.00335 -0.00099
O22 0.31901 0.16191 -0.16133
O23 0.00080 -0.00693 -0.00581
O24 -0.00719 0.00228 -0.00560
O25 -0.00135 0.00351 -0.00068
O26 -0.00272 0.00242 0.00247
O27 0.00287 0.00283 0.00084
O28 -0.00266 -0.00010 -0.00186
O29 -0.00071 0.00085 -0.00056
O30 -0.00944 0.01344 -0.01362
O31 0.01094 -0.00320 0.00254
O32 0.00185 -0.00183 -0.00310
O33 -0.00074 -0.00040 -0.00108
O34 0.00142 0.00007 0.00155
O35 -0.00042 0.00206 0.00307
O36 0.00101 -0.00176 0.00203
Si1 -0.24565 -0.14631 0.11582
Si2 -0.00044 0.00115 -0.00130
Si3 0.00217 0.00065 0.00126
Ti1 0.00534 -0.00125 0.00664
Ti2 -0.00245 -0.00024 -0.00270
Ge1 0.00336 0.00954 -0.00004
Ge2 0.01163 0.01569 0.00365
Ge3 0.00476 -0.01575 0.00043
Zr1 0.00392 -0.00014 0.00060
Zr2 -0.00434 0.00277 -0.00382
Ba1 0.00148 -0.00317 -0.00106
Ba2 -0.00357 0.00556 0.00039
Ba3 0.00084 0.00201 0.00709
Ba4 0.00090 -0.00069 -0.00148
Ba5 0.00205 0.00025 -0.00008
Ba6 -0.00567 -0.00008 0.00534
Ba7 -0.00975 -0.00290 0.00250
Ba8 0.01007 -0.00216 0.00001
Ba9 0.00255 0.00098 -0.00245
Ba10 -0.00787 -0.00192 0.00140
Ba11 0.00163 0.00333 -0.00313
Ba12 0.00095 -0.00053 -0.00034
Pb1 0.00561 -0.01068 -0.01036
Pb2 -0.00279 0.00197 -0.00201

O22 moved by 0.00478 0.01422 0.00000
O1 0.00333 -0.00521 0.00305
O2 -0.00141 0.00576 0.00261
O3 0.02459 0.01362 -0.00184
O4 -0.00269 0.00378 -0.00099
O5 0.00393 -0.00330 -0.00271
O6 0.00082 0.00297 -0.00173
O7 0.00020 0.00015 0.00040
O8 -0.00080 -0.00063 0.00171
O9 -0.00053 -0.00257 -0.00218
O10 0.00126 0.00346 0.00043
O11 -0.00311 0.00555 0.00951
O12 -0.00185 0.00312 -0.00070
O13 -0.00148 0.00040 0.00069
O14 0.00267 -0.01358 -0.00572
O15 -0.00208 -0.00018 0.00299
O16 0.00136 -0.00007 0.00005
O17 0.00008 0.00037 0.00152
O18 0.00006 -0.00022 -0.00051
O19 0.00401 0.01010 -0.00717
O20 0.01382 0.00387 -0.00221
O21 0.00537 0.00459 0.00019
O22 -0.23685 -0.25247 0.15629
O23 0.00783 0.01420 0.00725
O24 0.00064 -0.00225 0.00260
O25 0.00057 0.00244 -0.00051
O26 -0.00513 0.00560 0.00373
O27 0.00035 0.00184 -0.00133
O28 0.00201 -0.00119 -0.00287
O29 0.00026 -0.00120 -0.00221
O30 -0.00405 0.00267 -0.00286
O31 -0.00073 0.03515 -0.04477
O32 -0.00095 0.00032 -0.00087
O33 -0.00360 -0.00246 -0.00215
O34 0.00391 0.00690 -0.00052
O35 -0.00035 0.00241 -0.00399
O36 0.00208 -0.00120 0.00010
Si1 0.20043 0.19178 -0.11225
Si2 0.00097 -0.00338 -0.00261
Si3 -0.00234 0.00226 0.00459
Ti1 -0.00134 0.00411 0.00193
Ti2 0.00322 -0.01006 -0.00702
Ge1 -0.00705 0.00076 -0.00043
Ge2 -0.02142 -0.01953 0.00182
Ge3 0.00464 -0.01029 0.00053
Zr1 0.00022 -0.00159 -0.00176
Zr2 0.00173 -0.00746 0.00791
Ba1 0.00595 0.00929 -0.00258
Ba2 -0.00058 -0.01068 -0.00064
Ba3 -0.00240 0.00097 -0.00439
Ba4 -0.00047 0.00007 -0.00033
Ba5 -0.00109 -0.00003 -0.00201
Ba6 0.00121 0.00607 -0.00392
Ba7 0.00366 0.00430 0.00066
Ba8 -0.00452 0.00356 -0.00330
Ba9 -0.00092 -0.00171 0.00220
Ba10 0.00304 0.00660 0.00040
Ba11 -0.00321 -0.00084 0.00451
Ba12 0.00000 -0.00051 -0.00040
Pb1 -0.00008 0.00344 0.00096
Pb2 0.00679 -0.00990 0.01090

O22 moved by -0.00478 -0.01422 0.00000
O1 -0.00039 -0.00810 0.00150
O2 -0.00297 -0.00151 0.00216
O3 -0.02687 -0.01435 0.00622
O4 0.00134 -0.00597 -0.00101
O5 0.00204 -0.00201 -0.00034
O6 -0.00232 -0.00503 -0.00059
O7 0.00126 0.00048 -0.00226
O8 0.00024 -0.00250 -0.00107
O9 -0.00019 0.00045 -0.00377
O10 -0.00251 -0.00337 -0.00055
O11 0.00233 -0.00993 -0.00905
O12 0.00066 -0.00198 0.00048
O13 0.00012 0.00139 -0.00151
O14 -0.00171 0.01317 0.00434
O15 -0.00027 -0.00097 -0.00383
O16 0.00022 0.00114 0.00040
O17 -0.00025 0.00043 0.00051
O18 0.00125 -0.00174 0.00199
O19 -0.00286 -0.00949 0.00742
O20 -0.01400 0.00324 0.00406
O21 -0.00341 -0.00298 -0.00026
O22 0.25545 0.26243 -0.16348
O23 -0.00628 -0.00998 -0.00933
O24 -0.00452 0.00363 -0.00286
O25 0.00044 0.00183 0.00172
O26 -0.00417 0.00293 0.00395
O27 0.00144 0.00080 0.00379
O28 0.00017 0.00079 -0.00166
O29 0.00335 -0.00179 -0.00090
O30 0.00092 0.01133 -0.00134
O31 -0.00202 -0.03257 0.04215
O32 0.00381 -0.00706 -0.00370
O33 0.00191 0.00042 0.00075
O34 -0.00251 -0.00451 0.00215
O35 -0.00215 0.00444 0.00793
O36 0.00183 -0.00185 0.00201
Si1 -0.21596 -0.20224 0.11725
Si2 -0.00148 0.00790 0.00154
Si3 -0.00169 0.00000 0.00288
Ti1 -0.00053 -0.00213 0.00367
Ti2 0.00384 0.00289 -0.00035
Ge1 0.00263 0.01539 -0.00069
Ge2 0.02151 0.00820 0.00102
Ge3 0.00194 -0.01055 -0.00392
Zr1 -0.00288 0.00718 0.00106
Zr2 0.00115 0.00310 -0.00803
Ba1 -0.00516 -0.00662 0.00204
Ba2 0.00026 0.01088 0.00107
Ba3 0.00236 -0.00022 0.00824
Ba4 -0.00112 0.00175 -0.00056
Ba5 0.00177 0.00069 0.00112
Ba6 -0.00162 -0.00638 0.00535
Ba7 -0.00220 -0.00647 0.00110
Ba8 0.00423 -0.00498 -0.00098
Ba9 0.00133 0.00094 -0.00302
Ba10 -0.00296 -0.00882 0.00105
Ba11 0.00387 0.00090 -0.00406
Ba12 -0.00093 0.00143 -0.00055
Pb1 -0.00015 -0.00386 -0.00063
Pb2 -0.00763 0.00986 -0.01059

O22 moved by 0.00237 0.00695 0.01308
O1 0.00260 -0.00585 0.00212
O2 -0.00165 0.00379 0.00244
O3 0.01518 0.00953 -0.00918
O4 -0.00146 0.00138 -0.00137
O5 0.00346 -0.00386 -0.00293
O6 -0.00011 0.00101 -0.00188
O7 0.00221 0.00276 0.00345
O8 -0.00064 0.00027 0.00334
O9 -0.00330 -0.00012 -0.00225
O10 0.00126 0.00307 0.00227
O11 -0.00227 0.01205 0.00797
O12 -0.00235 0.00348 -0.00147
O13 -0.00244 0.00289 -0.00122
O14 -0.03367 -0.00119 0.01537
O15 -0.00050 0.00237 0.00197
O16 -0.00142 -0.00019 0.00195
O17 -0.00095 0.00164 0.00289
O18 0.00057 -0.00149 0.00408
O19 0.00092 -0.00016 -0.00332
O20 -0.00047 0.00189 -0.00298
O21 0.00263 0.00166 -0.00125
O22 0.01662 -0.02585 -0.09075
O23 0.00703 0.01227 0.00188
O24 0.00147 -0.00077 0.00093
O25 0.00121 0.00064 0.00214
O26 -0.00444 0.00551 0.00715
O27 0.00014 -0.00075 0.00099
O28 0.00202 -0.00029 -0.00238
O29 0.00232 -0.00349 -0.00386
O30 0.00733 0.00005 0.00283
O31 -0.00550 -0.01966 0.00042
O32 0.00188 -0.00354 -0.00284
O33 -0.00058 -0.00264 0.00007
O34 0.00076 0.00103 0.00325
O35 -0.00192 0.00073 0.00396
O36 0.00008 -0.00211 0.00297
Si1 0.00384 0.02317 0.05346
Si2 0.00182 -0.00581 -0.00414
Si3 0.00017 0.00100 0.00238
Ti1 -0.00175 0.00436 0.00133
Ti2 0.00314 -0.00841 -0.00899
Ge1 -0.00500 0.00403 0.00027
Ge2 -0.00951 -0.00903 0.01018
Ge3 0.00237 -0.00496 -0.00283
Zr1 -0.00031 0.00099 0.00294
Zr2 0.00110 -0.00083 -0.00077
Ba1 0.00292 0.00396 0.00577
Ba2 0.00013 -0.00411 0.00306
Ba3 -0.00434 -0.00228 -0.00300
Ba4 -0.00016 0.00009 -0.00131
Ba5 -0.00025 -0.00120 -0.00308
Ba6 -0.00461 -0.00127 -0.01266
Ba7 0.00138 0.00061 0.00853
Ba8 -0.00082 0.00135 0.00085
Ba9 0.00025 0.00017 -0.00038
Ba10 0.00076 0.00193 0.01570
Ba11 0.00128 0.00280 -0.00042
Ba12 -0.00050 0.00002 -0.00143
Pb1 0.00355 -0.00658 -0.00746
Pb2 -0.00147 0.00392 -0.00472

O22 moved by -0.00237 -0.00695 -0.01308
O1 0.00039 -0.00746 0.00245
O2 -0.00272 0.00046 0.00235
O3 -0.01697 -0.01005 0.01357
O4 0.00017 -0.00363 -0.00063
O5 0.00252 -0.00147 -0.00013
O6 -0.00138 -0.00305 -0.00047
O7 -0.00077 -0.00211 -0.00536
O8 0.00010 -0.00341 -0.00269
O9 0.00264 -0.00202 -0.00369
O10 -0.00255 -0.00304 -0.00235
O11 0.00146 -0.01665 -0.00753
O12 0.00117 -0.00237 0.00128
O13 0.00109 -0.00108 0.00037
O14 0.03394 0.00069 -0.01655
O15 -0.00187 -0.00351 -0.00285
O16 0.00298 0.00124 -0.00148
O17 0.00081 -0.00085 -0.00087
O18 0.00073 -0.00048 -0.00255
O19 0.00015 0.00061 0.00370
O20 0.00008 0.00526 0.00494
O21 -0.00069 -0.00005 0.00117
O22 -0.01725 0.02516 0.09900
O23 -0.00551 -0.00811 -0.00413
O24 -0.00530 0.00215 -0.00119
O25 -0.00020 0.00364 -0.00095
O26 -0.00488 0.00301 0.00049
O27 0.00167 0.00340 0.00149
O28 0.00016 -0.00011 -0.00214
O29 0.00129 0.00052 0.00079
O30 -0.01062 0.01406 -0.00710
O31 0.00270 0.02282 -0.00430
O32 0.00095 -0.00317 -0.00172
O33 -0.00116 0.00055 -0.00148
O34 0.00067 0.00143 -0.00168
O35 -0.00057 0.00616 -0.00011
O36 0.00389 -0.00094 -0.00089
Si1 -0.00014 -0.02308 -0.06134
Si2 -0.00234 0.01038 0.00307
Si3 -0.00424 0.00126 0.00508
Ti1 -0.00013 -0.00234 0.00427
Ti2 0.00393 0.00123 0.00173
Ge1 0.00052 0.01211 -0.00138
Ge2 0.00987 -0.00220 -0.00729
Ge3 0.00419 -0.01594 -0.00057
Zr1 -0.00238 0.00461 -0.00366
Zr2 0.00178 -0.00348 0.00054
Ba1 -0.00220 -0.00122 -0.00634
Ba2 -0.00042 0.00425 -0.00266
Ba3 0.00435 0.00306 0.00680
Ba4 -0.00144 0.00174 0.00040
Ba5 0.00092 0.00185 0.00223
Ba6 0.00415 0.00096 0.01405
Ba7 0.00033 -0.00323 -0.00683
Ba8 0.00050 -0.00275 -0.00513
Ba9 0.00016 -0.00093 -0.00046
Ba10 -0.00041 -0.00406 -0.01561
Ba11 -0.00066 -0.00273 0.00092
Ba12 -0.00045 0.00090 0.00050
Pb1 -0.00378 0.00610 0.00778
Pb2 0.00074 -0.00409 0.00520

O23 moved by 0.01500 0.00000 0.00000
O1 0.00261 -0.00762 0.00230
O2 -0.00277 0.00124 0.00349
O3 -0.00023 0.00121 0.00228
O4 0.00621 -0.00090 -0.00097
O5 0.00553 -0.00627 -0.00314
O6 0.00168 -0.00755 0.00036
O7 -0.00467 0.00095 -0.00567
O8 -0.00201 -0.00218 0.00121
O9 0.00031 -0.00181 -0.00307
O10 -0.00243 0.00024 -0.00146
O11 -0.00157 -0.00092 -0.00009
O12 -0.00004 0.00308 -0.00208
O13 0.00618 -0.00148 0.00213
O14 0.00248 0.00213 -0.00143
O15 0.01703 -0.00203 -0.01246
O16 0.00394 0.00050 0.00081
O17 0.00382 -0.00059 0.00009
O18 0.00093 0.00071 -0.00114
O19 -0.01092 0.00202 -0.00081
O20 -0.00099 0.00055 -0.00408
O21 0.04383 0.01406 -0.02269
O22 0.00076 0.00814 0.00569
O23 -0.17353 0.04372 0.13493
O24 0.00616 -0.01606 0.00782
O25 0.00253 0.00029 0.00157
O26 -0.00126 -0.00186 -0.00014
O27 0.00092 0.00070 0.00274
O28 0.00300 -0.00076 -0.00307
O29 0.00892 -0.00336 -0.00258
O30 0.00022 0.00811 -0.00055
O31 -0.00242 0.00426 -0.00270
O32 0.00217 -0.00057 -0.00050
O33 -0.00314 -0.00134 -0.00041
O34 -0.00368 0.00430 0.00355
O35 -0.00211 0.00487 0.00222
O36 0.00249 -0.00060 0.00135
Si1 -0.00103 -0.00561 -0.00199
Si2 0.00289 0.00076 0.00071
Si3 -0.00436 0.00226 0.00455
Ti1 -0.00552 0.00846 -0.00169
Ti2 0.00952 0.01117 0.00914
Ge1 -0.00590 0.01071 -0.00297
Ge2 0.10472 -0.04966 -0.10919
Ge3 -0.00060 -0.00839 -0.00208
Zr1 -0.02341 -0.00442 -0.00005
Zr2 0.00461 -0.00398 0.00051
Ba1 0.00211 0.00294 -0.00044
Ba2 0.00583 -0.00475 0.00080
Ba3 -0.00080 0.00007 0.00328
Ba4 -0.00262 0.00184 -0.00099
Ba5 0.00178 -0.00053 -0.00717
Ba6 0.00787 -0.00064 -0.00097
Ba7 0.00870 -0.00180 0.00132
Ba8 -0.00481 0.00118 -0.00160
Ba9 -0.00028 -0.00098 0.00355
Ba10 0.00349 -0.00133 0.00028
Ba11 -0.00014 0.00093 0.00016
Ba12 -0.00376 0.00270 -0.00044
Pb1 -0.00989 -0.00321 0.00203
Pb2 0.00166 -0.00285 -0.00022

O23 moved by -0.01500 0.00000 0.00000
O1 0.00038 -0.00569 0.00225
O2 -0.00155 0.00297 0.00126
O3 -0.00147 -0.00177 0.00199
O4 -0.00747 -0.00129 -0.00103
O5 0.00045 0.00094 0.00009
O6 -0.00315 0.00553 -0.00269
O7 0.00621 -0.00037 0.00367
O8 0.00142 -0.00095 -0.00056
O9 -0.00102 -0.00030 -0.00287
O10 0.00114 -0.00019 0.00135
O11 0.00073 -0.00343 0.00065
O12 -0.00119 -0.00190 0.00182
O13 -0.00753 0.00329 -0.00295
O14 -0.00197 -0.00253 0.00043
O15 -0.01963 0.00096 0.01182
O16 -0.00239 0.00055 -0.00034
O17 -0.00397 0.00140 0.00197
O18 0.00044 -0.00273 0.00273
O19 0.01202 -0.00165 0.00158
O20 0.00055 0.00663 0.00594
O21 -0.04099 -0.01211 0.02197
O22 0.00099 -0.00683 -0.00076
O23 0.17328 -0.03758 -0.13045
O24 -0.01000 0.01729 -0.00803
O25 -0.00153 0.00399 -0.00038
O26 -0.00808 0.01039 0.00781
O27 0.00096 0.00198 -0.00029
O28 -0.00084 0.00037 -0.00145
O29 -0.00535 0.00039 -0.00056
O30 -0.00344 0.00593 -0.00377
O31 -0.00037 -0.00134 -0.00076
O32 0.00064 -0.00612 -0.00402
O33 0.00140 -0.00072 -0.00098
O34 0.00500 -0.00202 -0.00200
O35 -0.00038 0.00198 0.00169
O36 0.00142 -0.00242 0.00075
Si1 0.00244 0.00424 -0.00429
Si2 -0.00334 0.00377 -0.00175
Si3 0.00033 -0.00003 0.00291
Ti1 0.00369 -0.00647 0.00730
Ti2 -0.00265 -0.01810 -0.01625
Ge1 0.00139 0.00543 0.00187
Ge2 -0.10242 0.03592 0.10567
Ge3 0.00716 -0.01251 -0.00124
Zr1 0.02067 0.00990 -0.00065
Zr2 -0.00190 -0.00020 -0.00083
Ba1 -0.00146 -0.00021 -0.00009
Ba2 -0.00609 0.00503 -0.00041
Ba3 0.00074 0.00071 0.00055
Ba4 0.00102 -0.00002 0.00009
Ba5 -0.00058 0.00117 0.00656
Ba6 -0.00835 0.00022 0.00238
Ba7 -0.00813 -0.00106 -0.00026
Ba8 0.00456 -0.00256 -0.00266
Ba9 0.00076 0.00021 -0.00436
Ba10 -0.00344 -0.00093 0.00116
Ba11 0.00076 -0.00082 0.00030
Ba12 0.00282 -0.00179 -0.00052
Pb1 0.00967 0.00271 -0.00183
Pb2 -0.00237 0.00278 0.00052

O23 moved by 0.00478 0.01422 0.00000
O1 0.00068 -0.00550 0.00215
O2 -0.00310 0.00183 0.00041
O3 0.00092 0.00375 0.00215
O4 0.00027 -0.00120 -0.00182
O5 0.00055 0.00061 0.00006
O6 -0.00620 0.00492 -0.00263
O7 -0.00031 -0.00503 0.00486
O8 -0.00141 -0.00285 -0.00114
O9 -0.00048 -0.00020 -0.00135
O10 -0.00070 -0.00011 -0.00343
O11 0.00027 -0.00077 0.00013
O12 -0.00016 0.00167 -0.00197
O13 0.00128 -0.00069 0.00034
O14 0.00327 -0.00007 -0.00175
O15 -0.00329 -0.00640 -0.00194
O16 -0.00048 -0.00058 -0.00051
O17 0.00046 0.00034 0.00175
O18 0.00253 -0.00106 -0.00110
O19 -0.00166 -0.00788 -0.00567
O20 -0.00493 0.00262 0.00627
O21 0.02216 -0.00286 -0.01283
O22 0.00921 0.01218 0.00803
O23 -0.01550 -0.07029 -0.01678
O24 -0.01438 0.00971 -0.00652
O25 -0.00063 0.00333 -0.00015
O26 -0.00851 0.00973 0.00846
O27 0.00079 0.00141 0.00172
O28 0.00033 0.00025 -0.00083
O29 0.00413 -0.00267 -0.00288
O30 -0.00103 0.00682 -0.00067
O31 -0.00088 0.00729 -0.00331
O32 0.00349 -0.00156 -0.00222
O33 -0.00063 0.00242 -0.00119
O34 0.00834 0.01580 0.00984
O35 -0.00045 0.00686 0.00254
O36 0.00312 -0.00173 0.00289
Si1 -0.00646 -0.00791 0.00095
Si2 0.00017 0.00293 0.00164
Si3 -0.00197 0.00058 0.00113
Ti1 0.00388 -0.00472 0.00650
Ti2 0.01830 -0.00683 -0.02014
Ge1 0.00064 0.00587 0.00267
Ge2 -0.00426 0.03938 0.02636
Ge3 0.00365 -0.01063 -0.00298
Zr1 -0.00983 0.00061 0.00111
Zr2 0.00100 -0.00350 0.00333
Ba1 0.00101 -0.00353 -0.00088
Ba2 -0.00172 -0.01114 0.00735
Ba3 0.00031 0.00040 0.00129
Ba4 -0.00075 0.00090 0.00010
Ba5 -0.00158 0.00752 -0.00302
Ba6 0.00290 0.01323 -0.00211
Ba7 0.00336 0.00589 0.00288
Ba8 0.00122 -0.00013 -0.00239
Ba9 0.00068 0.00065 0.00044
Ba10 -0.00078 -0.00144 -0.00430
Ba11 0.00081 -0.00320 0.00013
Ba12 0.00049 -0.00030 -0.00084
Pb1 -0.00201 0.00288 0.00078
Pb2 -0.00620 -0.00758 -0.00088

O23 moved by -0.00478 -0.01422 0.00000
O1 0.00229 -0.00782 0.00240
O2 -0.00128 0.00236 0.00436
O3 -0.00269 -0.00429 0.00213
O4 -0.00160 -0.00109 -0.00018
O5 0.00542 -0.00593 -0.00311
O6 0.00464 -0.00694 0.00028
O7 0.00180 0.00562 -0.00677
O8 0.00087 -0.00028 0.00180
O9 -0.00022 -0.00192 -0.00461
O10 -0.00058 0.00014 0.00337
O11 -0.00107 -0.00359 0.00040
O12 -0.00103 -0.00057 0.00176
O13 -0.00266 0.00253 -0.00121
O14 -0.00282 -0.00026 0.00075
O15 0.00098 0.00524 0.00102
O16 0.00203 0.00165 0.00099
O17 -0.00062 0.00045 0.00028
O18 -0.00123 -0.00094 0.00270
O19 0.00279 0.00817 0.00649
O20 0.00462 0.00457 -0.00441
O21 -0.02042 0.00420 0.01277
O22 -0.00770 -0.01106 -0.00329
O23 0.01791 0.07424 0.01193
O24 0.01062 -0.00827 0.00626
O25 0.00162 0.00094 0.00136
O26 -0.00083 -0.00115 -0.00075
O27 0.00104 0.00125 0.00079
O28 0.00183 -0.00064 -0.00369
O29 -0.00052 -0.00030 -0.00018
O30 -0.00220 0.00729 -0.00362
O31 -0.00192 -0.00438 -0.00015
O32 -0.00061 -0.00523 -0.00238
O33 -0.00107 -0.00450 -0.00019
O34 -0.00678 -0.01314 -0.00807
O35 -0.00206 0.00002 0.00147
O36 0.00082 -0.00134 -0.00077
Si1 0.00799 0.00651 -0.00729
Si2 -0.00070 0.00165 -0.00271
Si3 -0.00208 0.00167 0.00633
Ti1 -0.00575 0.00669 -0.00088
Ti2 -0.01133 -0.00020 0.01296
Ge1 -0.00507 0.01033 -0.00375
Ge2 0.00391 -0.04986 -0.02228
Ge3 0.00293 -0.01030 -0.00044
Zr1 0.00727 0.00511 -0.00178
Zr2 0.00180 -0.00065 -0.00374
Ba1 -0.00042 0.00629 0.00037
Ba2 0.00145 0.01144 -0.00690
Ba3 -0.00034 0.00036 0.00255
Ba4 -0.00085 0.00094 -0.00101
Ba5 0.00234 -0.00683 0.00227
Ba6 -0.00359 -0.01442 0.00420
Ba7 -0.00166 -0.00880 -0.00118
Ba8 -0.00147 -0.00131 -0.00187
Ba9 -0.00024 -0.00141 -0.00133
Ba10 0.00082 -0.00084 0.00574
Ba11 -0.00013 0.00328 0.00032
Ba12 -0.00142 0.00123 -0.00010
Pb1 0.00183 -0.00347 -0.00053
Pb2 0.00534 0.00754 0.00118

O23 moved by 0.00237 0.00695 0.01308
O1 0.00093 -0.00643 0.00217
O2 -0.00108 -0.00122 0.00111
O3 0.00087 0.00184 0.00176
O4 -0.00188 -0.00333 -0.00228
O5 0.00218 -0.00150 -0.00174
O6 -0.00460 0.00349 -0.00613
O7 -0.00324 0.00426 0.02183
O8 -0.00006 -0.00373 0.00289
O9 -0.00055 0.00058 0.00015
O10 -0.00278 -0.00333 0.00211
O11 0.00025 -0.00193 0.00260
O12 -0.00069 -0.00069 0.00080
O13 -0.00100 0.00160 -0.00500
O14 0.00181 -0.00027 -0.00393
O15 -0.01948 -0.00516 0.00121
O16 0.00139 -0.00008 -0.00009
O17 -0.00002 0.00104 0.00345
O18 0.00198 -0.00559 0.00594
O19 0.00457 -0.01490 0.04487
O20 -0.00699 0.00797 0.00678
O21 -0.01303 -0.00851 -0.00481
O22 0.00899 0.01253 0.00416
O23 0.10329 -0.08388 -0.26389
O24 -0.00416 0.00076 -0.00634
O25 -0.00091 0.00367 0.00223
O26 -0.01386 0.01860 0.01396
O27 0.00346 0.00207 0.00392
O28 -0.00042 0.00136 0.00052
O29 0.00286 -0.00190 -0.00056
O30 -0.00096 0.00843 0.00107
O31 -0.00177 0.00461 -0.00544
O32 0.00353 -0.00433 -0.00596
O33 -0.00048 -0.00153 -0.00030
O34 0.01211 0.01953 0.00628
O35 -0.00217 0.00695 0.00972
O36 0.00322 -0.00066 0.00409
Si1 -0.00506 -0.00609 0.00373
Si2 0.00067 0.00489 -0.00399
Si3 -0.00160 -0.00121 -0.00147
Ti1 -0.00030 0.00048 0.00385
Ti2 0.02714 -0.03141 -0.01661
Ge1 -0.00052 0.00885 0.00415
Ge2 -0.08986 0.07176 0.18199
Ge3 0.00375 -0.01386 -0.00741
Zr1 0.00229 0.00707 0.00420
Zr2 -0.00499 0.01033 -0.01765
Ba1 0.00057 -0.00375 0.00115
Ba2 -0.00083 0.00015 0.00796
Ba3 0.00167 0.00081 -0.00210
Ba4 -0.00130 0.00179 -0.00195
Ba5 -0.00729 0.00415 0.00034
Ba6 0.00017 0.00575 0.00605
Ba7 0.00279 0.00256 0.01291
Ba8 0.00246 -0.00211 -0.00081
Ba9 0.00372 0.00086 -0.00545
Ba10 -0.00330 -0.00575 -0.00776
Ba11 0.00055 -0.00350 0.00051
Ba12 0.00182 -0.00106 0.00033
Pb1 0.00218 0.00489 0.00154
Pb2 -0.00609 -0.00589 -0.00065

O23 moved by -0.00237 -0.00695 -0.01308
O1 0.00205 -0.00690 0.00241
O2 -0.00331 0.00547 0.00370
O3 -0.00261 -0.00241 0.00253
O4 0.00056 0.00105 0.00028
O5 0.00377 -0.00379 -0.00130
O6 0.00311 -0.00559 0.00375
O7 0.00465 -0.00363 -0.02308
O8 -0.00051 0.00058 -0.00225
O9 -0.00014 -0.00271 -0.00610
O10 0.00154 0.00340 -0.00223
O11 -0.00106 -0.00246 -0.00201
O12 -0.00051 0.00180 -0.00100
O13 -0.00039 0.00025 0.00410
O14 -0.00131 -0.00008 0.00292
O15 0.01696 0.00393 -0.00214
O16 0.00012 0.00112 0.00055
O17 -0.00014 -0.00023 -0.00140
O18 -0.00065 0.00362 -0.00442
O19 -0.00352 0.01578 -0.04550
O20 0.00682 -0.00086 -0.00500
O21 0.01463 0.01007 0.00501
O22 -0.00745 -0.01137 0.00073
O23 -0.11122 0.09070 0.27318
O24 0.00013 0.00086 0.00599
O25 0.00188 0.00064 -0.00104
O26 0.00439 -0.00981 -0.00608
O27 -0.00167 0.00060 -0.00142
O28 0.00260 -0.00175 -0.00504
O29 0.00073 -0.00106 -0.00248
O30 -0.00227 0.00567 -0.00532
O31 -0.00103 -0.00166 0.00196
O32 -0.00067 -0.00246 0.00134
O33 -0.00122 -0.00049 -0.00110
O34 -0.01048 -0.01680 -0.00463
O35 -0.00032 -0.00005 -0.00580
O36 0.00072 -0.00239 -0.00198
Si1 0.00654 0.00468 -0.01007
Si2 -0.00120 -0.00029 0.00290
Si3 -0.00246 0.00345 0.00893
Ti1 -0.00149 0.00143 0.00183
Ti2 -0.02026 0.02458 0.00990
Ge1 -0.00394 0.00735 -0.00530
Ge2 0.10044 -0.08721 -0.19126
Ge3 0.00287 -0.00709 0.00396
Zr1 -0.00479 -0.00137 -0.00486
Zr2 0.00786 -0.01471 0.01748
Ba1 0.00006 0.00653 -0.00171
Ba2 0.00053 0.00017 -0.00754
Ba3 -0.00169 -0.00003 0.00589
Ba4 -0.00029 0.00005 0.00103
Ba5 0.00823 -0.00341 -0.00090
Ba6 -0.00067 -0.00609 -0.00465
Ba7 -0.00143 -0.00548 -0.01144
Ba8 -0.00273 0.00067 -0.00349
Ba9 -0.00333 -0.00164 0.00460
Ba10 0.00335 0.00350 0.00917
Ba11 0.00012 0.00356 -0.00003
Ba12 -0.00275 0.00197 -0.00125
Pb1 -0.00237 -0.00540 -0.00127
Pb2 0.00521 0.00579 0.00100

O24 moved by 0.01500 0.00000 0.00000
O1 0.00112 -0.00846 -0.00042
O2 -0.00064 0.00096 0.00148
O3 0.00227 -0.00042 0.00210
O4 -0.00130 -0.00217 -0.00139
O5 0.01642 -0.03037 -0.00816
O6 0.00188 -0.00451 -0.00151
O7 0.00094 -0.00470 -0.00153
O8 -0.00511 -0.00106 -0.00294
O9 -0.00219 -0.00056 -0.00118
O10 -0.00016 0.00056 -0.00214
O11 -0.00015 -0.00191 0.00055
O12 -0.00191 0.00215 -0.00133
O13 -0.00023 0.00473 -0.00281
O14 0.00614 -0.00116 -0.00146
O15 0.00212 -0.00222 -0.00066
O16 0.03326 0.00528 0.02084
O17 -0.00048 0.00186 0.00251
O18 0.01004 -0.00167 -0.00036
O19 0.00190 -0.00163 0.00359
O20 -0.00434 0.00172 0.00865
O21 -0.00418 -0.00001 -0.00047
O22 0.00608 0.00160 0.00485
O23 0.00877 -0.01379 0.00335
O24 -0.13338 0.08506 -0.07459
O25 0.00419 -0.00347 0.00942
O26 -0.00216 0.00062 0.00244
O27 0.00394 0.00206 0.00230
O28 -0.00090 -0.00008 -0.00298
O29 0.00150 -0.00031 -0.00011
O30 0.00068 0.00674 -0.00217
O31 0.00099 0.00427 -0.00166
O32 0.00024 -0.00208 -0.00257
O33 -0.01558 0.00760 -0.00958
O34 -0.00001 0.00034 0.00033
O35 -0.00052 0.00443 0.00205
O36 0.00087 -0.00065 0.00114
Si1 -0.00643 -0.00204 -0.00291
Si2 0.00087 0.00228 0.00100
Si3 0.00162 0.00022 0.00253
Ti1 0.07880 -0.05962 0.06819
Ti2 -0.00112 0.00467 -0.00135
Ge1 -0.00539 0.01282 0.00315
Ge2 0.00459 0.00720 -0.01503
Ge3 -0.00020 -0.00968 -0.00469
Zr1 0.00303 -0.00025 0.00136
Zr2 -0.00343 -0.00213 -0.00016
Ba1 0.00537 -0.00431 -0.00383
Ba2 -0.00071 0.00125 0.00016
Ba3 -0.00199 0.00150 0.00303
Ba4 0.00021 -0.00045 -0.00414
Ba5 0.01005 0.00428 0.00357
Ba6 0.00603 0.00104 0.00192
Ba7 -0.00355 -0.00018 -0.00087
Ba8 -0.00054 -0.00263 0.00571
Ba9 0.00321 -0.00098 -0.00118
Ba10 -0.00084 -0.00089 -0.00091
Ba11 -0.00671 0.00317 -0.00099
Ba12 0.00042 0.00444 -0.00158
Pb1 -0.01445 -0.00607 0.00040
Pb2 0.00102 -0.00238 0.00109

O24 moved by -0.01500 0.00000 0.00000
O1 0.00184 -0.00485 0.00500
O2 -0.00374 0.00328 0.00331
O3 -0.00401 -0.00015 0.00217
O4 -0.00001 -0.00008 -0.00060
O5 -0.01056 0.02495 0.00522
O6 -0.00340 0.00248 -0.00082
O7 0.00056 0.00541 -0.00034
O8 0.00464 -0.00210 0.00342
O9 0.00149 -0.00155 -0.00480
O10 -0.00106 -0.00050 0.00208
O11 -0.00065 -0.00246 0.00000
O12 0.00072 -0.00101 0.00109
O13 -0.00116 -0.00288 0.00196
O14 -0.00571 0.00080 0.00043
O15 -0.00448 0.00114 -0.00022
O16 -0.03133 -0.00428 -0.01995
O17 0.00029 -0.00104 -0.00048
O18 -0.00883 -0.00031 0.00200
O19 -0.00080 0.00204 -0.00321
O20 0.00403 0.00542 -0.00662
O21 0.00611 0.00159 0.00041
O22 -0.00447 -0.00030 0.00001
O23 -0.00739 0.01802 -0.00569
O24 0.13048 -0.08118 0.07119
O25 -0.00323 0.00781 -0.00832
O26 -0.00715 0.00791 0.00522
O27 -0.00215 0.00059 0.00019
O28 0.00306 -0.00031 -0.00157
O29 0.00211 -0.00266 -0.00299
O30 -0.00391 0.00735 -0.00214
O31 -0.00380 -0.00142 -0.00180
O32 0.00261 -0.00467 -0.00198
O33 0.01403 -0.00961 0.00813
O34 0.00145 0.00206 0.00128
O35 -0.00195 0.00238 0.00186
O36 0.00305 -0.00241 0.00094
Si1 0.00795 0.00069 -0.00337
Si2 -0.00147 0.00228 -0.00202
Si3 -0.00563 0.00201 0.00494
Ti1 -0.08078 0.05892 -0.06016
Ti2 0.00815 -0.01188 -0.00595
Ge1 0.00096 0.00331 -0.00429
Ge2 -0.00435 -0.01843 0.01789
Ge3 0.00684 -0.01124 0.00135
Zr1 -0.00567 0.00584 -0.00205
Zr2 0.00627 -0.00210 -0.00013
Ba1 -0.00486 0.00702 0.00324
Ba2 0.00039 -0.00104 0.00027
Ba3 0.00196 -0.00075 0.00078
Ba4 -0.00177 0.00227 0.00323
Ba5 -0.00946 -0.00346 -0.00439
Ba6 -0.00773 -0.00135 -0.00002
Ba7 0.00537 -0.00277 0.00262
Ba8 0.00054 0.00119 -0.01016
Ba9 -0.00280 0.00022 0.00035
Ba10 0.00087 -0.00136 0.00237
Ba11 0.00742 -0.00304 0.00145
Ba12 -0.00135 -0.00356 0.00064
Pb1 0.01435 0.00545 -0.00014
Pb2 -0.00190 0.00236 -0.00081

O24 moved by 0.00478 0.01422 0.00000
O1 -0.00005 -0.00711 0.00546
O2 -0.00281 0.00273 0.00248
O3 -0.00052 -0.00062 0.00304
O4 0.00110 0.00180 -0.00030
O5 -0.01921 0.02370 0.00655
O6 -0.00350 0.00246 -0.00090
O7 -0.00408 0.00159 0.00002
O8 -0.00152 -0.00654 0.00486
O9 0.00014 -0.00173 0.00024
O10 -0.00158 -0.00039 -0.00046
O11 0.00007 -0.00180 0.00165
O12 0.00028 0.00245 0.00018
O13 0.00396 0.00203 -0.00090
O14 0.00092 -0.00147 -0.00010
O15 -0.00239 -0.00013 0.00017
O16 0.00006 -0.01755 0.00782
O17 0.00202 0.00053 0.00194
O18 0.00073 -0.00117 0.00016
O19 -0.00158 0.00217 -0.00443
O20 -0.00276 -0.00050 -0.00584
O21 0.00505 0.01025 -0.00837
O22 0.00102 -0.00148 0.00322
O23 -0.01261 0.01123 -0.00450
O24 0.03318 -0.17094 0.07756
O25 -0.00465 0.00847 -0.01007
O26 -0.00730 0.00778 0.00510
O27 -0.00049 0.00085 -0.00017
O28 0.00218 0.00061 -0.00328
O29 0.00278 -0.00194 -0.00511
O30 -0.00172 0.00765 -0.00339
O31 0.00110 0.00093 -0.00014
O32 0.00250 0.00281 -0.00005
O33 0.01942 0.02781 -0.02124
O34 -0.00091 0.00588 0.00059
O35 0.00096 0.00303 -0.00105
O36 0.00451 0.00636 0.00213
Si1 -0.00074 0.00114 -0.00444
Si2 0.00153 0.00174 -0.00223
Si3 -0.00382 0.00070 0.00243
Ti1 -0.03158 0.10670 -0.06927
Ti2 0.00933 -0.01051 -0.00573
Ge1 0.00045 0.00322 -0.00508
Ge2 0.01304 -0.01231 0.02369
Ge3 0.00647 -0.01151 0.00352
Zr1 -0.00997 -0.00569 0.00193
Zr2 0.00257 -0.00204 0.00359
Ba1 -0.00224 0.00513 -0.00859
Ba2 0.00057 -0.00320 0.00072
Ba3 0.00032 0.00059 0.00125
Ba4 -0.00179 0.00217 -0.00146
Ba5 0.00473 0.01050 0.00125
Ba6 0.00574 0.00950 -0.00332
Ba7 0.00278 -0.00147 0.00233
Ba8 -0.00348 0.00699 0.00051
Ba9 -0.00128 -0.00142 0.00596
Ba10 0.00121 -0.00162 -0.00020
Ba11 0.00497 -0.00059 0.00160
Ba12 -0.00041 -0.00778 0.00095
Pb1 -0.00190 0.00312 -0.00181
Pb2 -0.01084 -0.01310 -0.00043

O24 moved by -0.00478 -0.01422 0.00000
O1 0.00303 -0.00619 -0.00087
O2 -0.00157 0.00150 0.00229
O3 -0.00121 0.00009 0.00124
O4 -0.00237 -0.00403 -0.00171
O5 0.02539 -0.02906 -0.00952
O6 0.00199 -0.00450 -0.00144
O7 0.00546 -0.00098 -0.00190
O8 0.00096 0.00330 -0.00438
O9 -0.00082 -0.00040 -0.00616
O10 0.00032 0.00046 0.00033
O11 -0.00089 -0.00257 -0.00110
O12 -0.00148 -0.00129 -0.00047
O13 -0.00524 -0.00021 0.00004
O14 -0.00043 0.00110 -0.00089
O15 0.00005 -0.00101 -0.00104
O16 0.00135 0.01853 -0.00745
O17 -0.00212 0.00024 0.00010
O18 0.00061 -0.00081 0.00135
O19 0.00264 -0.00175 0.00480
O20 0.00240 0.00760 0.00789
O21 -0.00310 -0.00848 0.00812
O22 0.00064 0.00278 0.00172
O23 0.01385 -0.00724 0.00219
O24 -0.04029 0.17316 -0.08208
O25 0.00559 -0.00416 0.01118
O26 -0.00201 0.00074 0.00256
O27 0.00229 0.00181 0.00265
O28 0.00001 -0.00100 -0.00122
O29 0.00085 -0.00105 0.00198
O30 -0.00152 0.00643 -0.00090
O31 -0.00390 0.00203 -0.00333
O32 0.00035 -0.00953 -0.00453
O33 -0.02129 -0.03026 0.02025
O34 0.00226 -0.00342 0.00100
O35 -0.00347 0.00386 0.00497
O36 -0.00052 -0.00932 0.00004
Si1 0.00221 -0.00255 -0.00187
Si2 -0.00205 0.00283 0.00124
Si3 -0.00030 0.00154 0.00496
Ti1 0.03291 -0.10648 0.07843
Ti2 -0.00223 0.00337 -0.00155
Ge1 -0.00492 0.01292 0.00396
Ge2 -0.01249 0.00121 -0.02074
Ge3 0.00012 -0.00941 -0.00687
Zr1 0.00719 0.01123 -0.00255
Zr2 0.00028 -0.00229 -0.00380
Ba1 0.00276 -0.00270 0.00780
Ba2 -0.00085 0.00337 -0.00026
Ba3 -0.00036 0.00018 0.00256
Ba4 0.00018 -0.00031 0.00057
Ba5 -0.00370 -0.00851 -0.00144
Ba6 -0.00640 -0.00972 0.00475
Ba7 -0.00099 -0.00145 -0.00060
Ba8 0.00330 -0.00831 -0.00487
Ba9 0.00169 0.00064 -0.00679
Ba10 -0.00113 -0.00064 0.00160
Ba11 -0.00429 0.00066 -0.00113
Ba12 -0.00057 0.00867 -0.00188
Pb1 0.00168 -0.00355 0.00202
Pb2 0.01008 0.01294 0.00078

O24 moved by 0.00237 0.00695 0.01308
O1 0.00008 -0.00457 0.00226
O2 -0.00225 0.00240 0.00324
O3 -0.00089 0.00058 0.00184
O4 -0.00094 -0.00051 -0.00120
O5 -0.00302 0.00319 -0.02858
O6 -0.00075 -0.00116 -0.00193
O7 -0.00219 0.00214 -0.00076
O8 -0.00443 0.00039 0.01869
O9 -0.00109 0.00039 0.00228
O10 -0.00246 -0.00069 0.00165
O11 0.00010 -0.00016 0.00349
O12 -0.00018 0.00098 0.00458
O13 0.00024 0.00205 -0.00389
O14 0.00144 -0.00146 -0.00353
O15 -0.00100 -0.00049 -0.00111
O16 0.02134 -0.00066 0.00709
O17 0.00052 0.00224 0.00320
O18 0.00223 -0.00176 0.00289
O19 0.00320 -0.00376 0.00262
O20 0.00372 -0.00479 0.02447
O21 -0.00178 -0.00386 -0.00210
O22 0.00569 0.00052 0.00255
O23 0.00119 -0.00176 -0.00582
O24 -0.04817 0.01174 -0.12773
O25 0.00152 -0.00030 0.00324
O26 -0.00481 0.00444 0.00449
O27 0.00128 0.00060 0.00214
O28 0.00071 0.00057 0.00066
O29 0.00138 -0.00234 -0.00084
O30 -0.00201 0.00630 -0.00054
O31 -0.00034 0.00243 -0.00394
O32 0.00208 -0.00141 -0.00451
O33 -0.00710 -0.00329 -0.00748
O34 -0.00045 0.00322 0.00000
O35 -0.00151 0.00331 0.00288
O36 0.00348 0.00124 0.00471
Si1 -0.00253 -0.00138 -0.00044
Si2 0.00476 -0.00002 -0.00891
Si3 -0.00153 -0.00073 -0.00187
Ti1 0.03793 -0.03035 0.10687
Ti2 0.00483 -0.00421 -0.00138
Ge1 -0.00189 0.00732 0.00097
Ge2 -0.00758 0.01681 -0.00232
Ge3 0.00271 -0.00875 -0.00419
Zr1 0.00061 0.00262 0.00147
Zr2 0.00058 0.00059 -0.00396
Ba1 -0.00313 -0.00713 -0.00638
Ba2 -0.00048 -0.00002 0.00060
Ba3 0.00002 -0.00050 0.00035
Ba4 -0.00237 0.00026 -0.00501
Ba5 0.00707 0.01283 0.01229
Ba6 -0.00383 0.00111 0.00947
Ba7 -0.00032 -0.00039 0.00140
Ba8 0.00782 -0.00027 -0.00285
Ba9 0.00175 0.00242 -0.00385
Ba10 -0.00175 -0.00196 -0.00321
Ba11 -0.00075 0.00144 0.00104
Ba12 -0.00061 0.00026 -0.00001
Pb1 -0.00595 -0.00329 0.00253
Pb2 -0.00019 -0.00242 0.00240

O24 moved by -0.00237 -0.00695 -0.01308
O1 0.00293 -0.00876 0.00233
O2 -0.00212 0.00182 0.00153
O3 -0.00085 -0.00113 0.00245
O4 -0.00034 -0.00175 -0.00079
O5 0.00897 -0.00830 0.02564
O6 -0.00076 -0.00089 -0.00040
O7 0.00360 -0.00150 -0.00115
O8 0.00381 -0.00353 -0.01771
O9 0.00043 -0.00250 -0.00830
O10 0.00116 0.00073 -0.00177
O11 -0.00097 -0.00420 -0.00296
O12 -0.00103 0.00009 -0.00478
O13 -0.00157 -0.00025 0.00306
O14 -0.00097 0.00110 0.00255
O15 -0.00133 -0.00063 0.00023
O16 -0.01975 0.00153 -0.00669
O17 -0.00063 -0.00146 -0.00119
O18 -0.00090 -0.00021 -0.00137
O19 -0.00215 0.00423 -0.00225
O20 -0.00415 0.01217 -0.02307
O21 0.00371 0.00545 0.00205
O22 -0.00410 0.00080 0.00238
O23 0.00026 0.00569 0.00355
O24 0.04361 -0.01005 0.12776
O25 -0.00060 0.00469 -0.00222
O26 -0.00450 0.00409 0.00316
O27 0.00051 0.00205 0.00032
O28 0.00150 -0.00096 -0.00521
O29 0.00225 -0.00065 -0.00228
O30 -0.00122 0.00780 -0.00378
O31 -0.00247 0.00048 0.00053
O32 0.00077 -0.00533 -0.00001
O33 0.00564 0.00154 0.00593
O34 0.00182 -0.00079 0.00160
O35 -0.00095 0.00355 0.00099
O36 0.00048 -0.00420 -0.00261
Si1 0.00404 -0.00001 -0.00591
Si2 -0.00521 0.00460 0.00788
Si3 -0.00258 0.00296 0.00937
Ti1 -0.03936 0.03060 -0.10122
Ti2 0.00225 -0.00293 -0.00588
Ge1 -0.00258 0.00884 -0.00215
Ge2 0.00799 -0.02818 0.00502
Ge3 0.00391 -0.01218 0.00088
Zr1 -0.00331 0.00304 -0.00218
Zr2 0.00229 -0.00488 0.00378
Ba1 0.00366 0.00963 0.00558
Ba2 0.00020 0.00023 -0.00017
Ba3 -0.00005 0.00127 0.00349
Ba4 0.00073 0.00161 0.00413
Ba5 -0.00606 -0.01090 -0.01260
Ba6 0.00323 -0.00146 -0.00815
Ba7 0.00212 -0.00255 0.00031
Ba8 -0.00807 -0.00114 -0.00155
Ba9 -0.00135 -0.00320 0.00309
Ba10 0.00186 -0.00032 0.00468
Ba11 0.00146 -0.00136 -0.00058
Ba12 -0.00035 0.00060 -0.00093
Pb1 0.00579 0.00280 -0.00229
Pb2 -0.00070 0.00223 -0.00212

O25 moved by 0.01500 0.00000 0.00000
O1 0.00044 -0.00546 0.00276
O2 -0.00155 0.00467 0.00437
O3 -0.00037 -0.00090 0.00230
O4 -0.00233 -0.00088 0.00041
O5 -0.00264 -0.00124 0.00275
O6 -0.00241 -0.00141 -0.00233
O7 0.00322 -0.00338 0.00055
O8 0.00216 -0.00732 -0.00125
O9 0.00026 0.00041 -0.00315
O10 0.00620 -0.00006 -0.00007
O11 0.00088 -0.00344 0.00002
O12 -0.00123 -0.00058 -0.00158
O13 -0.00149 0.00236 -0.00060
O14 0.00048 0.00057 -0.00076
O15 -0.00365 -0.00091 -0.00071
O16 -0.00401 0.00344 -0.00258
O17 -0.00122 0.00320 0.00192
O18 0.00155 0.00192 -0.00111
O19 0.00747 -0.00173 0.00127
O20 0.00167 0.00463 -0.00066
O21 0.00100 0.00019 -0.00147
O22 0.00267 0.00010 0.00323
O23 0.00274 0.00013 -0.00212
O24 0.00175 -0.00593 0.00394
O25 -0.17259 0.04726 -0.12518
O26 0.00438 -0.01439 -0.00542
O27 0.04380 0.01394 0.02397
O28 0.00084 0.00759 -0.00549
O29 -0.00935 0.00037 0.00005
O30 -0.00259 0.00420 0.00215
O31 0.00290 0.00055 -0.00118
O32 0.00171 -0.00160 -0.00030
O33 0.01810 -0.00211 0.01180
O34 0.00406 0.00125 0.00018
O35 0.00577 0.00101 -0.00039
O36 0.00399 0.00079 0.00196
Si1 -0.00116 0.00025 -0.00384
Si2 -0.00397 0.00479 0.00244
Si3 -0.00362 -0.00403 0.00269
Ti1 0.00573 0.01517 -0.01022
Ti2 -0.00128 0.00416 0.00142
Ge1 0.00104 0.00631 -0.00212
Ge2 -0.00368 -0.00355 0.00198
Ge3 0.10346 -0.05593 0.10074
Zr1 0.00199 0.00082 -0.00090
Zr2 -0.02065 -0.00890 -0.00034
Ba1 -0.00048 0.00111 -0.00165
Ba2 -0.00204 0.00101 0.00078
Ba3 0.00168 0.00191 0.00190
Ba4 0.00544 -0.00371 -0.00083
Ba5 -0.00023 0.00142 -0.00037
Ba6 -0.00363 0.00217 0.00068
Ba7 0.00046 -0.00195 -0.00317
Ba8 0.00321 -0.00087 -0.00168
Ba9 0.00896 -0.00039 -0.00122
Ba10 -0.00452 0.00067 0.00010
Ba11 0.00124 -0.00090 0.00691
Ba12 0.00772 -0.00066 0.00077
Pb1 0.00219 -0.00298 0.00047
Pb2 -0.01047 -0.00314 -0.00175

O25 moved by -0.01500 0.00000 0.00000
O1 0.00252 -0.00786 0.00180
O2 -0.00285 -0.00039 0.00045
O3 -0.00137 0.00036 0.00196
O4 0.00101 -0.00140 -0.00241
O5 0.00870 -0.00415 -0.00567
O6 0.00089 -0.00065 -0.00001
O7 -0.00177 0.00402 -0.00243
O8 -0.00269 0.00422 0.00189
O9 -0.00094 -0.00253 -0.00281
O10 -0.00744 0.00018 -0.00003
O11 -0.00169 -0.00091 0.00055
O12 0.00009 0.00171 0.00138
O13 0.00014 -0.00054 -0.00025
O14 -0.00002 -0.00091 -0.00024
O15 0.00129 -0.00020 -0.00016
O16 0.00545 -0.00252 0.00312
O17 0.00107 -0.00241 0.00011
O18 -0.00026 -0.00384 0.00262
O19 -0.00644 0.00216 -0.00083
O20 -0.00205 0.00251 0.00263
O21 0.00097 0.00142 0.00143
O22 -0.00103 0.00121 0.00169
O23 -0.00132 0.00386 -0.00018
O24 -0.00567 0.00737 -0.00422
O25 0.17196 -0.04058 0.11989
O26 -0.01365 0.02269 0.01300
O27 -0.04105 -0.01094 -0.02082
O28 0.00144 -0.00797 0.00095
O29 0.01298 -0.00339 -0.00351
O30 -0.00067 0.00987 -0.00636
O31 -0.00569 0.00239 -0.00231
O32 0.00117 -0.00519 -0.00429
O33 -0.02009 0.00010 -0.01344
O34 -0.00265 0.00114 0.00143
O35 -0.00826 0.00583 0.00427
O36 -0.00003 -0.00388 0.00013
Si1 0.00264 -0.00167 -0.00246
Si2 0.00342 -0.00027 -0.00351
Si3 -0.00048 0.00630 0.00475
Ti1 -0.00776 -0.01295 0.01559
Ti2 0.00834 -0.01129 -0.00873
Ge1 -0.00544 0.00985 0.00098
Ge2 0.00407 -0.00768 0.00078
Ge3 -0.09496 0.03231 -0.09806
Zr1 -0.00479 0.00489 0.00030
Zr2 0.02342 0.00449 0.00012
Ba1 0.00109 0.00166 0.00112
Ba2 0.00173 -0.00082 -0.00036
Ba3 -0.00170 -0.00117 0.00193
Ba4 -0.00698 0.00563 -0.00003
Ba5 0.00090 -0.00077 -0.00050
Ba6 0.00316 -0.00256 0.00066
Ba7 0.00139 -0.00097 0.00487
Ba8 -0.00350 -0.00056 -0.00258
Ba9 -0.00982 -0.00035 0.00108
Ba10 0.00460 -0.00288 0.00134
Ba11 -0.00005 0.00099 -0.00670
Ba12 -0.00868 0.00152 -0.00180
Pb1 -0.00230 0.00241 -0.00021
Pb2 0.00966 0.00314 0.00211

O25 moved by 0.00478 0.01422 0.00000
O1 0.00226 -0.00494 0.00247
O2 -0.00165 0.00324 0.00415
O3 -0.00089 0.00045 0.00068
O4 -0.00067 -0.00153 0.00228
O5 0.00258 -0.00830 -0.00698
O6 -0.00163 -0.00258 0.00026
O7 -0.00158 0.00352 -0.00229
O8 -0.00557 0.00345 0.00197
O9 0.00126 0.00309 -0.00299
O10 0.00003 -0.00034 0.00086
O11 -0.00129 -0.00087 0.00066
O12 -0.00167 0.00001 0.00187
O13 0.00012 0.00468 -0.00110
O14 0.00148 -0.00040 -0.00248
O15 -0.00083 0.00294 0.00014
O16 0.00913 0.01628 -0.00936
O17 0.00031 0.00637 0.00264
O18 0.00278 0.00068 0.00076
O19 0.00285 -0.00100 0.00149
O20 0.00035 0.00354 -0.00054
O21 0.00094 0.00083 -0.00057
O22 0.00011 0.00122 0.00092
O23 -0.00040 0.00318 -0.00045
O24 -0.00613 0.00675 -0.00493
O25 -0.01242 -0.07363 0.02427
O26 -0.01839 0.01441 0.01127
O27 0.02115 -0.00286 0.01371
O28 0.00990 0.01215 -0.00790
O29 -0.00004 -0.00989 0.00161
O30 -0.00581 0.00610 -0.00663
O31 -0.00061 0.00145 -0.00261
O32 0.00290 -0.00373 -0.00083
O33 -0.00351 -0.00714 0.00087
O34 -0.00072 0.00003 0.00157
O35 0.00068 0.00181 0.00143
O36 0.00519 -0.00126 0.00230
Si1 0.00060 -0.00130 -0.00053
Si2 0.00290 0.00076 -0.00441
Si3 -0.00892 -0.00679 -0.00061
Ti1 0.01366 -0.00173 0.01962
Ti2 0.00834 -0.00938 -0.00793
Ge1 -0.00220 0.00920 -0.00230
Ge2 0.00047 -0.00575 0.00267
Ge3 -0.00409 0.03691 -0.03110
Zr1 -0.00196 0.00228 -0.00297
Zr2 -0.00673 -0.00392 -0.00173
Ba1 0.00077 0.00130 0.00042
Ba2 -0.00014 0.00017 -0.00033
Ba3 0.00046 -0.00437 0.00254
Ba4 -0.00212 -0.00996 -0.00766
Ba5 0.00102 -0.00316 -0.00033
Ba6 0.00085 -0.00112 0.00102
Ba7 0.00147 -0.00044 0.00010
Ba8 -0.00091 -0.00121 0.00299
Ba9 0.00297 0.00733 -0.00290
Ba10 0.00146 -0.00081 0.00107
Ba11 -0.00187 0.00741 0.00253
Ba12 0.00208 0.01161 0.00070
Pb1 -0.00627 -0.00802 0.00130
Pb2 -0.00208 0.00329 -0.00062

O25 moved by -0.00478 -0.01422 0.00000
O1 0.00074 -0.00838 0.00213
O2 -0.00270 0.00095 0.00061
O3 -0.00084 -0.00100 0.00360
O4 -0.00064 -0.00076 -0.00432
O5 0.00344 0.00292 0.00397
O6 0.00016 0.00052 -0.00260
O7 0.00303 -0.00286 0.00040
O8 0.00494 -0.00654 -0.00131
O9 -0.00199 -0.00520 -0.00298
O10 -0.00133 0.00038 -0.00096
O11 0.00046 -0.00349 -0.00009
O12 0.00046 0.00109 -0.00208
O13 -0.00150 -0.00283 0.00015
O14 -0.00098 0.00002 0.00146
O15 -0.00148 -0.00408 -0.00101
O16 -0.00743 -0.01495 0.00965
O17 -0.00047 -0.00558 -0.00062
O18 -0.00142 -0.00271 0.00083
O19 -0.00178 0.00144 -0.00113
O20 -0.00075 0.00367 0.00246
O21 0.00099 0.00077 0.00048
O22 0.00154 0.00009 0.00400
O23 0.00182 0.00080 -0.00187
O24 0.00220 -0.00525 0.00459
O25 0.01415 0.07775 -0.02101
O26 0.00922 -0.00587 -0.00363
O27 -0.01952 0.00526 -0.01125
O28 -0.00788 -0.01275 0.00356
O29 0.00372 0.00683 -0.00514
O30 0.00266 0.00798 0.00242
O31 -0.00220 0.00147 -0.00084
O32 -0.00007 -0.00304 -0.00378
O33 0.00183 0.00504 -0.00220
O34 0.00212 0.00238 0.00004
O35 -0.00319 0.00507 0.00250
O36 -0.00129 -0.00175 -0.00021
Si1 0.00085 -0.00009 -0.00578
Si2 -0.00337 0.00381 0.00333
Si3 0.00494 0.00904 0.00811
Ti1 -0.01560 0.00385 -0.01417
Ti2 -0.00133 0.00222 0.00061
Ge1 -0.00229 0.00699 0.00120
Ge2 -0.00006 -0.00552 0.00019
Ge3 0.01017 -0.05708 0.02685
Zr1 -0.00074 0.00346 0.00246
Zr2 0.00968 -0.00026 0.00148
Ba1 -0.00013 0.00145 -0.00096
Ba2 -0.00017 0.00003 0.00077
Ba3 -0.00053 0.00514 0.00127
Ba4 0.00057 0.01194 0.00675
Ba5 -0.00030 0.00379 -0.00052
Ba6 -0.00130 0.00075 0.00031
Ba7 0.00035 -0.00248 0.00168
Ba8 0.00062 -0.00024 -0.00726
Ba9 -0.00266 -0.00808 0.00210
Ba10 -0.00138 -0.00147 0.00037
Ba11 0.00260 -0.00727 -0.00219
Ba12 -0.00324 -0.01145 -0.00233
Pb1 0.00600 0.00748 -0.00104
Pb2 0.00131 -0.00338 0.00094

O25 moved by 0.00237 0.00695 0.01308
O1 0.00150 -0.00538 0.00499
O2 -0.00168 0.00450 0.00503
O3 -0.00082 -0.00092 0.00350
O4 0.00169 0.00227 0.00441
O5 0.00477 -0.00979 0.01509
O6 -0.00215 -0.00018 0.00237
O7 -0.00070 0.00220 -0.00250
O8 -0.00167 -0.00041 -0.00295
O9 -0.00034 0.00083 -0.00342
O10 0.00128 0.00188 -0.00050
O11 -0.00070 -0.00104 0.00028
O12 -0.00275 0.00339 0.00051
O13 0.00099 0.00098 0.00695
O14 0.00013 -0.00111 0.00074
O15 -0.00131 0.00326 0.00056
O16 -0.00346 -0.00381 -0.00324
O17 0.00070 0.00275 -0.00108
O18 0.00053 0.00161 -0.00306
O19 0.00191 -0.00058 0.00242
O20 -0.00027 0.00204 0.00262
O21 -0.00163 0.00009 0.00209
O22 0.00159 -0.00047 0.00379
O23 0.00102 0.00159 0.00120
O24 0.00373 -0.00871 0.00542
O25 -0.11586 0.02499 -0.23796
O26 -0.01527 0.01358 0.00399
O27 0.03615 0.00688 0.00911
O28 0.00104 -0.00088 -0.00625
O29 -0.00440 0.00385 0.04945
O30 0.00039 0.00194 -0.00191
O31 -0.00112 0.00081 0.00008
O32 0.00129 0.00135 0.00451
O33 0.01615 -0.00179 0.00290
O34 -0.00114 0.00064 0.00123
O35 0.00095 0.00120 -0.00333
O36 0.00361 -0.00115 -0.00134
Si1 0.00034 0.00110 -0.00571
Si2 0.00096 -0.00044 0.00089
Si3 -0.00308 -0.00070 0.00668
Ti1 -0.01024 0.02588 0.00459
Ti2 0.00741 -0.00847 -0.00647
Ge1 -0.00214 0.00546 -0.00680
Ge2 0.00015 -0.00246 -0.00272
Ge3 0.08831 -0.04896 0.14852
Zr1 0.00477 -0.01096 -0.02103
Zr2 -0.01049 -0.00827 0.00304
Ba1 -0.00094 0.00093 -0.00355
Ba2 0.00036 -0.00078 -0.00183
Ba3 0.00030 0.00060 0.00390
Ba4 -0.00132 -0.00996 0.00058
Ba5 0.00064 0.00080 0.00006
Ba6 -0.00169 0.00066 0.00190
Ba7 -0.00219 -0.00155 -0.00507
Ba8 0.00242 0.00384 -0.00556
Ba9 0.00032 0.00248 0.00982
Ba10 -0.00108 0.00068 0.00230
Ba11 0.00625 0.00315 0.00396
Ba12 0.00145 0.00451 0.00589
Pb1 0.00009 -0.00159 0.00023
Pb2 -0.00475 -0.00232 0.00071

O25 moved by -0.00237 -0.00695 -0.01308
O1 0.00149 -0.00792 -0.00044
O2 -0.00267 -0.00028 -0.00027
O3 -0.00090 0.00038 0.00077
O4 -0.00296 -0.00450 -0.00644
O5 0.00118 0.00462 -0.01844
O6 0.00069 -0.00187 -0.00471
O7 0.00216 -0.00156 0.00062
O8 0.00115 -0.00279 0.00357
O9 -0.00036 -0.00293 -0.00254
O10 -0.00252 -0.00183 0.00038
O11 -0.00013 -0.00332 0.00026
O12 0.00152 -0.00224 -0.00078
O13 -0.00235 0.00075 -0.00775
O14 0.00035 0.00073 -0.00173
O15 -0.00097 -0.00441 -0.00142
O16 0.00493 0.00473 0.00381
O17 -0.00086 -0.00196 0.00314
O18 0.00079 -0.00359 0.00460
O19 -0.00082 0.00101 -0.00205
O20 -0.00011 0.00516 -0.00072
O21 0.00350 0.00150 -0.00217
O22 0.00005 0.00178 0.00112
O23 0.00040 0.00240 -0.00350
O24 -0.00768 0.01021 -0.00576
O25 0.11158 -0.01482 0.23288
O26 0.00598 -0.00500 0.00378
O27 -0.03386 -0.00422 -0.00663
O28 0.00119 0.00060 0.00170
O29 0.00786 -0.00682 -0.05129
O30 -0.00361 0.01215 -0.00242
O31 -0.00170 0.00213 -0.00355
O32 0.00149 -0.00806 -0.00905
O33 -0.01803 -0.00021 -0.00428
O34 0.00252 0.00176 0.00038
O35 -0.00344 0.00566 0.00725
O36 0.00031 -0.00189 0.00349
Si1 0.00113 -0.00250 -0.00058
Si2 -0.00146 0.00499 -0.00188
Si3 -0.00101 0.00290 0.00071
Ti1 0.00832 -0.02376 0.00056
Ti2 -0.00040 0.00132 -0.00087
Ge1 -0.00237 0.01070 0.00572
Ge2 0.00027 -0.00877 0.00559
Ge3 -0.07622 0.02284 -0.14526
Zr1 -0.00733 0.01649 0.02028
Zr2 0.01333 0.00400 -0.00327
Ba1 0.00159 0.00181 0.00304
Ba2 -0.00065 0.00097 0.00227
Ba3 -0.00035 0.00014 -0.00008
Ba4 -0.00021 0.01190 -0.00134
Ba5 0.00007 -0.00014 -0.00095
Ba6 0.00122 -0.00103 -0.00058
Ba7 0.00395 -0.00134 0.00681
Ba8 -0.00269 -0.00524 0.00132
Ba9 -0.00002 -0.00328 -0.01060
Ba10 0.00116 -0.00294 -0.00086
Ba11 -0.00548 -0.00306 -0.00362
Ba12 -0.00277 -0.00470 -0.00775
Pb1 -0.00026 0.00113 -0.00002
Pb2 0.00401 0.00225 -0.00042

O26 moved by 0.01500 0.00000 0.00000
O1 0.00156 -0.00634 0.00201
O2 -0.00336 0.00376 0.00329
O3 -0.00248 0.00027 0.00033
O4 -0.00042 -0.00082 0.00111
O5 0.00262 -0.00706 -0.00059
O6 -0.00657 0.00025 0.00111
O7 0.01365 -0.02815 0.00463
O8 0.00218 -0.00472 0.00081
O9 0.00286 -0.00118 -0.00306
O10 -0.00099 -0.00090 0.00026
O11 -0.00042 -0.00419 0.00275
O12 0.00089 -0.00060 0.00062
O13 0.00010 0.00220 -0.00039
O14 -0.00073 0.00099 -0.00087
O15 -0.01547 0.00677 0.00781
O16 -0.00025 -0.00033 0.00078
O17 0.00193 0.00333 0.00107
O18 -0.00056 0.00019 0.00105
O19 0.00024 0.00134 -0.00113
O20 0.00214 0.00331 0.00085
O21 0.00393 0.00145 -0.00110
O22 -0.00109 0.00079 0.00300
O23 0.00410 -0.00318 -0.00943
O24 0.00055 -0.00292 0.00116
O25 0.00949 -0.01532 -0.00386
O26 -0.13152 0.08387 0.07517
O27 -0.00433 0.00070 0.00195
O28 0.00656 0.00094 -0.00497
O29 0.00316 -0.00328 -0.00509
O30 -0.00646 0.00558 -0.01006
O31 -0.00187 0.00286 -0.00328
O32 0.00998 -0.00436 -0.00159
O33 0.00268 -0.00275 -0.00039
O34 0.03193 0.00539 -0.01826
O35 -0.00038 0.00722 0.00449
O36 0.00830 -0.00236 0.00170
Si1 0.00401 -0.00164 -0.00159
Si2 -0.00264 0.00590 -0.00249
Si3 -0.00901 -0.00103 0.00348
Ti1 -0.00531 0.00912 -0.00046
Ti2 0.07996 -0.05783 -0.06628
Ge1 -0.00051 0.00820 -0.00174
Ge2 -0.00316 -0.00517 0.00454
Ge3 0.00847 0.00361 0.01674
Zr1 -0.00623 0.00298 -0.00020
Zr2 0.00528 -0.00530 -0.00201
Ba1 -0.00155 0.00244 -0.00136
Ba2 0.00055 -0.00115 0.00390
Ba3 0.00552 -0.00552 0.00481
Ba4 -0.00119 0.00220 -0.00026
Ba5 -0.00683 0.00358 0.00076
Ba6 0.00040 0.00406 0.00174
Ba7 0.00387 -0.00190 0.00176
Ba8 -0.00096 -0.00062 -0.00046
Ba9 -0.00447 0.00105 0.00144
Ba10 -0.00207 -0.00265 -0.00810
Ba11 0.01072 0.00381 -0.00396
Ba12 0.00647 0.00146 -0.00113
Pb1 0.00163 -0.00274 -0.00083
Pb2 -0.01492 -0.00561 -0.00012

O26 moved by -0.01500 0.00000 0.00000
O1 0.00144 -0.00699 0.00255
O2 -0.00101 0.00048 0.00152
O3 0.00075 -0.00081 0.00395
O4 -0.00083 -0.00143 -0.00316
O5 0.00340 0.00179 -0.00248
O6 0.00517 -0.00238 -0.00321
O7 -0.01230 0.02867 -0.00662
O8 -0.00276 0.00161 -0.00017
O9 -0.00357 -0.00096 -0.00290
O10 -0.00028 0.00097 -0.00037
O11 -0.00042 -0.00016 -0.00221
O12 -0.00210 0.00175 -0.00086
O13 -0.00145 -0.00042 -0.00046
O14 0.00121 -0.00136 -0.00012
O15 0.01330 -0.00784 -0.00861
O16 0.00182 0.00139 -0.00031
O17 -0.00208 -0.00260 0.00096
O18 0.00189 -0.00217 0.00048
O19 0.00081 -0.00090 0.00153
O20 -0.00254 0.00389 0.00110
O21 -0.00204 0.00014 0.00104
O22 0.00273 0.00052 0.00194
O23 -0.00272 0.00721 0.00722
O24 -0.00444 0.00434 -0.00143
O25 -0.00854 0.01986 0.00509
O26 0.12331 -0.07310 -0.06450
O27 0.00616 0.00195 0.00053
O28 -0.00445 -0.00135 0.00052
O29 0.00049 0.00029 0.00200
O30 0.00333 0.00845 0.00565
O31 -0.00097 0.00008 -0.00019
O32 -0.00724 -0.00239 -0.00306
O33 -0.00442 0.00073 -0.00099
O34 -0.03015 -0.00306 0.01949
O35 -0.00214 -0.00033 -0.00058
O36 -0.00443 -0.00069 0.00043
Si1 -0.00251 0.00024 -0.00472
Si2 0.00217 -0.00138 0.00145
Si3 0.00502 0.00333 0.00396
Ti1 0.00345 -0.00720 0.00607
Ti2 -0.07303 0.04825 0.05663
Ge1 -0.00407 0.00799 0.00060
Ge2 0.00362 -0.00608 -0.00175
Ge3 -0.00209 -0.02449 -0.02014
Zr1 0.00357 0.00269 -0.00042
Zr2 -0.00240 0.00099 0.00178
Ba1 0.00219 0.00029 0.00084
Ba2 -0.00081 0.00134 -0.00346
Ba3 -0.00568 0.00624 -0.00091
Ba4 -0.00042 -0.00036 -0.00065
Ba5 0.00757 -0.00291 -0.00163
Ba6 -0.00085 -0.00448 -0.00042
Ba7 -0.00209 -0.00101 -0.00004
Ba8 0.00065 -0.00080 -0.00382
Ba9 0.00491 -0.00185 -0.00230
Ba10 0.00238 0.00037 0.00967
Ba11 -0.01016 -0.00353 0.00436
Ba12 -0.00869 -0.00050 -0.00039
Pb1 -0.00193 0.00223 0.00110
Pb2 0.01423 0.00548 0.00043

O26 moved by 0.00478 0.01422 0.00000
O1 0.00208 -0.00645 0.00116
O2 -0.00112 0.00457 0.00228
O3 -0.00065 -0.00097 -0.00102
O4 -0.00147 -0.00155 -0.00034
O5 -0.00146 -0.00208 -0.00293
O6 -0.00147 -0.00705 -0.00516
O7 -0.02176 0.02746 -0.00734
O8 -0.00280 0.00158 -0.00016
O9 0.00021 -0.00130 -0.00393
O10 0.00098 0.00258 -0.00054
O11 -0.00198 -0.00208 -0.00266
O12 -0.00120 0.00129 -0.00011
O13 0.00144 0.00046 0.00260
O14 0.00224 0.00721 -0.00164
O15 0.01804 0.02671 0.01907
O16 -0.00083 0.00531 0.00033
O17 0.00265 0.00016 -0.00062
O18 0.00200 0.00560 -0.00099
O19 0.00152 -0.00047 0.00371
O20 -0.00047 0.00414 0.00216
O21 -0.00041 0.00033 0.00138
O22 0.00196 0.00145 0.00326
O23 -0.00404 0.00774 0.00881
O24 -0.00460 0.00424 -0.00140
O25 -0.01430 0.01259 0.00394
O26 0.02765 -0.16126 -0.06807
O27 0.00535 0.01117 0.01024
O28 0.00135 -0.00243 -0.00323
O29 -0.00048 0.00042 0.00337
O30 -0.00414 0.00187 0.00481
O31 0.00128 0.00162 -0.00301
O32 0.00159 -0.00357 -0.00139
O33 -0.00224 -0.00089 -0.00139
O34 -0.00155 -0.01621 -0.00615
O35 0.00345 0.00399 0.00215
O36 0.00258 -0.00281 0.00063
Si1 -0.00072 -0.00124 -0.00149
Si2 0.00130 -0.00142 0.00197
Si3 -0.00368 0.00283 0.00514
Ti1 0.00500 -0.00566 0.00589
Ti2 -0.02240 0.09523 0.06414
Ge1 -0.00097 0.00779 0.00085
Ge2 0.00313 -0.00614 -0.00376
Ge3 0.01794 -0.01704 -0.02676
Zr1 -0.00010 0.00266 -0.00432
Zr2 -0.00760 -0.01029 -0.00264
Ba1 0.00060 0.00156 0.00042
Ba2 -0.00102 0.00135 0.00097
Ba3 -0.00325 0.00283 0.01135
Ba4 -0.00004 -0.00264 -0.00111
Ba5 0.00521 -0.00063 -0.00174
Ba6 -0.00015 -0.00863 -0.00079
Ba7 -0.00065 -0.00249 -0.00571
Ba8 0.00101 -0.00108 -0.00136
Ba9 0.00220 -0.00013 -0.00195
Ba10 -0.00287 0.00686 -0.00077
Ba11 0.00502 0.01201 -0.00217
Ba12 0.00478 0.01075 0.00327
Pb1 -0.01010 -0.01371 0.00073
Pb2 -0.00207 0.00393 0.00202

O26 moved by -0.00478 -0.01422 0.00000
O1 0.00090 -0.00688 0.00340
O2 -0.00325 -0.00031 0.00257
O3 -0.00107 0.00041 0.00526
O4 0.00018 -0.00070 -0.00163
O5 0.00736 -0.00328 -0.00014
O6 -0.00002 0.00486 0.00305
O7 0.02346 -0.02688 0.00536
O8 0.00222 -0.00470 0.00081
O9 -0.00092 -0.00081 -0.00204
O10 -0.00221 -0.00250 0.00044
O11 0.00117 -0.00226 0.00320
O12 0.00000 -0.00015 -0.00010
O13 -0.00281 0.00140 -0.00346
O14 -0.00170 -0.00748 0.00055
O15 -0.02050 -0.02818 -0.02031
O16 0.00231 -0.00420 0.00016
O17 -0.00282 0.00068 0.00266
O18 -0.00066 -0.00754 0.00257
O19 -0.00043 0.00088 -0.00328
O20 0.00007 0.00305 -0.00023
O21 0.00232 0.00127 -0.00144
O22 -0.00029 -0.00014 0.00163
O23 0.00541 -0.00373 -0.01103
O24 0.00072 -0.00281 0.00112
O25 0.01510 -0.00829 -0.00273
O26 -0.04000 0.17025 0.07973
O27 -0.00349 -0.00833 -0.00755
O28 0.00083 0.00204 -0.00132
O29 0.00408 -0.00340 -0.00644
O30 0.00096 0.01212 -0.00925
O31 -0.00401 0.00128 -0.00048
O32 0.00126 -0.00318 -0.00313
O33 0.00051 -0.00119 0.00000
O34 0.00283 0.01853 0.00786
O35 -0.00586 0.00285 0.00177
O36 0.00136 -0.00024 0.00145
Si1 0.00212 -0.00015 -0.00473
Si2 -0.00181 0.00594 -0.00303
Si3 -0.00036 -0.00061 0.00233
Ti1 -0.00678 0.00765 -0.00029
Ti2 0.03229 -0.10393 -0.07478
Ge1 -0.00352 0.00842 -0.00203
Ge2 -0.00272 -0.00510 0.00655
Ge3 -0.01121 -0.00368 0.02326
Zr1 -0.00255 0.00291 0.00361
Zr2 0.01032 0.00593 0.00232
Ba1 0.00003 0.00120 -0.00093
Ba2 0.00071 -0.00113 -0.00055
Ba3 0.00311 -0.00240 -0.00728
Ba4 -0.00154 0.00444 0.00018
Ba5 -0.00449 0.00124 0.00086
Ba6 -0.00035 0.00822 0.00211
Ba7 0.00244 -0.00044 0.00743
Ba8 -0.00126 -0.00035 -0.00287
Ba9 -0.00178 -0.00062 0.00111
Ba10 0.00303 -0.00903 0.00231
Ba11 -0.00395 -0.01044 0.00192
Ba12 -0.00592 -0.00968 -0.00431
Pb1 0.00993 0.01304 -0.00051
Pb2 0.00126 -0.00387 -0.00166

O26 moved by 0.00237 0.00695 0.01308
O1 0.00154 -0.00800 0.00367
O2 -0.00193 0.00379 0.00777
O3 -0.00021 -0.00273 0.00419
O4 0.00071 -0.00057 0.00123
O5 0.00168 -0.00404 -0.00289
O6 0.00252 -0.01002 0.01707
O7 -0.01489 0.02098 -0.03434
O8 -0.00279 0.00169 -0.00094
O9 0.00047 -0.00225 -0.00418
O10 0.00112 0.00195 -0.00068
O11 -0.00070 -0.00418 -0.00266
O12 -0.00119 0.00105 0.00068
O13 0.00165 0.00066 0.00343
O14 0.00102 0.00459 0.00224
O15 0.02383 0.02857 0.01266
O16 0.00039 0.00324 -0.00047
O17 0.00150 -0.00103 -0.00288
O18 0.00123 0.00338 -0.00325
O19 0.00196 0.00033 0.00426
O20 -0.00019 0.00488 0.00375
O21 -0.00077 0.00108 0.00226
O22 0.00255 0.00053 0.00626
O23 -0.00504 0.01014 0.01142
O24 -0.00443 0.00398 -0.00068
O25 -0.01479 0.01682 -0.00140
O26 0.06898 -0.16015 -0.19788
O27 0.00848 0.01620 0.00787
O28 -0.00388 -0.00247 -0.00301
O29 -0.00344 0.00471 0.00612
O30 -0.00786 0.01006 0.03240
O31 0.00033 -0.00021 -0.00058
O32 -0.00005 -0.00276 0.00058
O33 -0.00244 -0.00096 -0.00209
O34 -0.02016 -0.01480 -0.00015
O35 0.00236 0.00300 -0.00122
O36 0.00131 -0.00151 -0.00246
Si1 -0.00113 0.00100 -0.00744
Si2 0.00084 -0.00022 0.00304
Si3 -0.00034 0.00369 0.00796
Ti1 0.00348 -0.00493 0.00838
Ti2 -0.05750 0.11783 0.16428
Ge1 -0.00619 0.01093 -0.00757
Ge2 0.00370 -0.00769 -0.00618
Ge3 0.02672 -0.04271 -0.03230
Zr1 0.00068 -0.00042 -0.00811
Zr2 -0.00942 -0.01030 -0.00072
Ba1 0.00039 0.00250 -0.00117
Ba2 0.00076 0.00191 -0.00344
Ba3 0.00021 0.01260 0.00551
Ba4 0.00014 -0.00258 -0.00083
Ba5 0.00615 -0.00187 -0.00085
Ba6 -0.00001 -0.00824 -0.00032
Ba7 -0.00238 -0.00566 -0.00940
Ba8 0.00305 -0.00012 -0.00522
Ba9 0.00362 -0.00130 -0.00142
Ba10 -0.01127 0.00684 -0.00124
Ba11 -0.00228 -0.00181 0.01158
Ba12 0.00835 0.00909 0.01251
Pb1 -0.01025 -0.01104 0.00276
Pb2 0.00378 0.00659 0.00415

O26 moved by -0.00237 -0.00695 -0.01308
O1 0.00144 -0.00531 0.00089
O2 -0.00243 0.00048 -0.00296
O3 -0.00153 0.00214 0.00009
O4 -0.00200 -0.00167 -0.00320
O5 0.00434 -0.00136 -0.00016
O6 -0.00404 0.00809 -0.01954
O7 0.01633 -0.02037 0.03331
O8 0.00224 -0.00483 0.00158
O9 -0.00114 0.00013 -0.00179
O10 -0.00238 -0.00189 0.00058
O11 -0.00013 -0.00020 0.00325
O12 0.00000 0.00008 -0.00089
O13 -0.00303 0.00120 -0.00428
O14 -0.00055 -0.00502 -0.00320
O15 -0.02656 -0.03013 -0.01359
O16 0.00117 -0.00221 0.00093
O17 -0.00164 0.00186 0.00491
O18 0.00009 -0.00536 0.00479
O19 -0.00088 0.00012 -0.00388
O20 -0.00017 0.00231 -0.00181
O21 0.00270 0.00054 -0.00232
O22 -0.00089 0.00075 -0.00130
O23 0.00649 -0.00624 -0.01380
O24 0.00058 -0.00260 0.00044
O25 0.01560 -0.01241 0.00239
O26 -0.08545 0.17849 0.21395
O27 -0.00657 -0.01326 -0.00528
O28 0.00608 0.00207 -0.00155
O29 0.00700 -0.00764 -0.00918
O30 0.00453 0.00389 -0.03588
O31 -0.00316 0.00311 -0.00286
O32 0.00293 -0.00398 -0.00510
O33 0.00073 -0.00113 0.00069
O34 0.02150 0.01745 0.00199
O35 -0.00486 0.00385 0.00508
O36 0.00265 -0.00154 0.00454
Si1 0.00261 -0.00233 0.00106
Si2 -0.00137 0.00480 -0.00412
Si3 -0.00375 -0.00147 -0.00046
Ti1 -0.00539 0.00697 -0.00274
Ti2 0.07253 -0.13476 -0.18140
Ge1 0.00173 0.00526 0.00640
Ge2 -0.00334 -0.00356 0.00901
Ge3 -0.01975 0.02149 0.02865
Zr1 -0.00335 0.00597 0.00737
Zr2 0.01218 0.00594 0.00053
Ba1 0.00022 0.00027 0.00062
Ba2 -0.00107 -0.00173 0.00384
Ba3 -0.00024 -0.01191 -0.00150
Ba4 -0.00173 0.00439 -0.00007
Ba5 -0.00551 0.00250 0.00000
Ba6 -0.00046 0.00793 0.00166
Ba7 0.00418 0.00270 0.01110
Ba8 -0.00330 -0.00127 0.00094
Ba9 -0.00320 0.00055 0.00060
Ba10 0.01144 -0.00906 0.00286
Ba11 0.00297 0.00208 -0.01107
Ba12 -0.00998 -0.00808 -0.01371
Pb1 0.01012 0.01051 -0.00256
Pb2 -0.00456 -0.00661 -0.00380

O27 moved by 0.01500 0.00000 0.00000
O1 -0.00125 -0.00396 0.00226
O2 -0.00883 0.02033 0.02068
O3 -0.00210 0.00282 0.00077
O4 -0.00503 -0.00412 -0.00189
O5 0.00329 -0.00351 0.00045
O6 -0.00244 -0.00044 0.00174
O7 0.00002 0.00224 -0.00193
O8 0.00686 -0.00224 -0.00147
O9 0.00200 -0.00458 -0.00282
O10 0.03711 0.01929 0.00197
O11 0.00195 0.00025 0.00180
O12 0.00675 -0.00243 0.00260
O13 -0.00102 0.00155 -0.00309
O14 -0.00088 -0.00024 -0.00282
O15 -0.00092 0.00248 -0.00132
O16 -0.00284 -0.00283 0.00266
O17 -0.00152 0.00172 0.00266
O18 -0.00586 0.02025 -0.01799
O19 0.01906 -0.01043 0.02284
O20 0.00347 0.00051 0.00164
O21 0.00984 0.00137 0.00036
O22 -0.00115 0.00075 0.00189
O23 0.00067 0.00187 0.00188
O24 0.00112 -0.00178 0.00107
O25 0.04251 0.00925 0.02888
O26 -0.00989 0.01076 0.01006
O27 -0.35054 -0.17523 0.01431
O28 0.00535 0.00316 -0.00165
O29 0.03340 -0.00442 -0.02983
O30 -0.00270 0.03138 -0.01146
O31 -0.00222 0.00240 -0.00399
O32 0.00424 -0.00613 -0.00444
O33 0.01028 0.00027 0.00024
O34 -0.00185 -0.00187 0.00019
O35 0.02414 -0.01277 -0.02491
O36 0.00556 -0.00415 0.00295
Si1 0.00349 -0.00241 -0.00018
Si2 -0.01568 -0.00310 -0.00271
Si3 -0.00460 0.00075 0.00041
Ti1 -0.00920 0.01105 -0.00648
Ti2 0.00839 -0.00752 -0.00705
Ge1 0.00791 0.00367 -0.00834
Ge2 -0.00975 0.00124 -0.00940
Ge3 0.12956 0.05711 -0.00928
Zr1 -0.01199 0.01593 0.01448
Zr2 0.08136 0.03091 0.00151
Ba1 -0.00125 0.00224 -0.00040
Ba2 -0.00272 -0.00199 -0.00381
Ba3 0.00073 -0.00941 0.00000
Ba4 0.00570 0.00687 -0.00076
Ba5 -0.00136 0.00118 -0.00034
Ba6 -0.00355 -0.00196 0.00463
Ba7 0.01300 0.00083 0.00186
Ba8 -0.00295 -0.00423 0.00071
Ba9 -0.01586 0.00261 0.00038
Ba10 0.00251 0.00665 -0.00072
Ba11 0.01236 0.00103 -0.00139
Ba12 -0.00143 -0.00422 -0.00476
Pb1 0.00816 -0.00552 0.00702
Pb2 -0.00946 0.00679 0.01035

O27 moved by -0.01500 0.00000 0.00000
O1 0.00422 -0.00934 0.00229
O2 0.00413 -0.01603 -0.01572
O3 0.00035 -0.00334 0.00351
O4 0.00377 0.00186 -0.00012
O5 0.00274 -0.00183 -0.00353
O6 0.00096 -0.00160 -0.00403
O7 0.00140 -0.00154 0.00003
O8 -0.00733 -0.00086 0.00208
O9 -0.00270 0.00244 -0.00314
O10 -0.03756 -0.01883 -0.00205
O11 -0.00275 -0.00451 -0.00121
O12 -0.00787 0.00358 -0.00279
O13 -0.00030 0.00025 0.00227
O14 0.00137 -0.00013 0.00178
O15 -0.00139 -0.00358 0.00040
O16 0.00442 0.00385 -0.00216
O17 0.00137 -0.00092 -0.00062
O18 0.00685 -0.02212 0.01933
O19 -0.01774 0.01061 -0.02200
O20 -0.00384 0.00662 0.00030
O21 -0.00789 0.00024 -0.00039
O22 0.00277 0.00058 0.00301
O23 0.00071 0.00212 -0.00414
O24 -0.00498 0.00319 -0.00135
O25 -0.04233 -0.00515 -0.02838
O26 0.00060 -0.00208 -0.00227
O27 0.35684 0.18318 -0.01304
O28 -0.00314 -0.00357 -0.00286
O29 -0.03030 0.00136 0.02723
O30 -0.00022 -0.01718 0.00715
O31 -0.00064 0.00057 0.00048
O32 -0.00140 -0.00061 -0.00010
O33 -0.01191 -0.00230 -0.00166
O34 0.00316 0.00422 0.00142
O35 -0.02624 0.01920 0.02822
O36 -0.00160 0.00104 -0.00082
Si1 -0.00197 0.00098 -0.00609
Si2 0.01502 0.00752 0.00163
Si3 0.00054 0.00153 0.00702
Ti1 0.00726 -0.00909 0.01214
Ti2 -0.00123 0.00029 -0.00031
Ge1 -0.01236 0.01251 0.00719
Ge2 0.01010 -0.01239 0.01208
Ge3 -0.13514 -0.08840 0.00723
Zr1 0.00924 -0.01034 -0.01523
Zr2 -0.07052 -0.03023 -0.00159
Ba1 0.00188 0.00052 -0.00012
Ba2 0.00243 0.00213 0.00417
Ba3 -0.00077 0.01006 0.00380
Ba4 -0.00758 -0.00467 -0.00014
Ba5 0.00205 -0.00054 -0.00053
Ba6 0.00309 0.00154 -0.00323
Ba7 -0.01113 -0.00373 0.00004
Ba8 0.00262 0.00283 -0.00496
Ba9 0.01621 -0.00331 -0.00121
Ba10 -0.00226 -0.00899 0.00217
Ba11 -0.01171 -0.00095 0.00169
Ba12 0.00043 0.00517 0.00381
Pb1 -0.00837 0.00498 -0.00674
Pb2 0.00866 -0.00675 -0.00990

O27 moved by 0.00478 0.01422 0.00000
O1 -0.00004 -0.00156 0.00386
O2 0.00251 0.02648 0.02637
O3 -0.00117 0.00474 -0.00007
O4 -0.00496 -0.00388 0.00128
O5 0.00341 -0.00343 -0.00013
O6 -0.00108 -0.00122 0.00375
O7 -0.00041 0.00396 -0.00190
O8 0.00201 -0.00164 -0.00225
O9 -0.00123 0.00347 -0.00287
O10 0.03046 0.01647 0.00178
O11 0.00078 0.00302 0.00136
O12 0.00229 -0.00175 0.00321
O13 -0.00049 0.00093 -0.00212
O14 0.00042 -0.00115 -0.00457
O15 0.00159 0.00398 -0.00193
O16 -0.00355 -0.00251 -0.00218
O17 -0.00075 0.00425 0.00166
O18 0.00435 0.02404 -0.02103
O19 0.00610 -0.01124 0.01151
O20 0.00132 0.00193 0.00094
O21 0.00439 0.00024 -0.00002
O22 -0.00122 0.00169 -0.00024
O23 0.00009 0.00223 0.00056
O24 -0.00026 -0.00081 -0.00028
O25 0.02573 -0.00348 0.01781
O26 -0.00692 0.01620 0.01657
O27 -0.27760 -0.23624 0.02116
O28 0.00657 0.00336 -0.00098
O29 0.01888 -0.01212 -0.01800
O30 0.01703 0.05129 -0.02218
O31 -0.00216 0.00239 -0.00327
O32 0.00267 -0.00467 -0.00259
O33 0.00452 -0.00117 0.00030
O34 -0.00220 -0.00080 0.00184
O35 0.00643 -0.01199 -0.01108
O36 0.00329 -0.00189 0.00211
Si1 0.00240 -0.00287 0.00205
Si2 -0.00971 -0.00416 -0.00297
Si3 -0.00463 -0.00311 0.00155
Ti1 -0.00338 0.01037 -0.00222
Ti2 0.00828 -0.01076 -0.01028
Ge1 0.00634 0.00157 -0.01318
Ge2 -0.00401 -0.00183 -0.00344
Ge3 0.10761 0.09464 -0.01275
Zr1 -0.00526 0.01292 0.00622
Zr2 0.05590 0.04560 0.00095
Ba1 0.00065 0.00035 -0.00105
Ba2 -0.00301 -0.00132 -0.00413
Ba3 -0.00236 -0.01478 -0.00104
Ba4 0.00462 0.00661 0.00035
Ba5 0.00061 -0.00052 0.00033
Ba6 -0.00312 -0.00139 0.00484
Ba7 0.00758 0.00666 0.00489
Ba8 -0.00490 -0.00375 0.00206
Ba9 -0.00904 0.00317 0.00035
Ba10 0.00987 -0.00617 0.00053
Ba11 0.00615 0.00653 -0.00204
Ba12 -0.00238 -0.00259 -0.00460
Pb1 0.00494 -0.00730 0.01070
Pb2 -0.00395 0.00305 0.00454

O27 moved by -0.00478 -0.01422 0.00000
O1 0.00298 -0.01173 0.00071
O2 -0.00682 -0.02186 -0.02108
O3 -0.00055 -0.00529 0.00439
O4 0.00363 0.00159 -0.00328
O5 0.00259 -0.00191 -0.00291
O6 -0.00042 -0.00082 -0.00602
O7 0.00188 -0.00331 0.00000
O8 -0.00252 -0.00149 0.00287
O9 0.00054 -0.00560 -0.00309
O10 -0.03126 -0.01610 -0.00187
O11 -0.00157 -0.00734 -0.00078
O12 -0.00344 0.00286 -0.00340
O13 -0.00086 0.00090 0.00125
O14 0.00007 0.00078 0.00355
O15 -0.00391 -0.00508 0.00099
O16 0.00507 0.00352 0.00266
O17 0.00057 -0.00343 0.00037
O18 -0.00295 -0.02561 0.02216
O19 -0.00518 0.01153 -0.01112
O20 -0.00170 0.00527 0.00100
O21 -0.00248 0.00135 -0.00006
O22 0.00288 -0.00037 0.00517
O23 0.00132 0.00175 -0.00288
O24 -0.00360 0.00221 0.00002
O25 -0.02486 0.00797 -0.01673
O26 -0.00240 -0.00778 -0.00903
O27 0.28743 0.24417 -0.02056
O28 -0.00441 -0.00375 -0.00355
O29 -0.01524 0.00926 0.01493
O30 -0.02063 -0.03826 0.01858
O31 -0.00065 0.00053 -0.00018
O32 0.00019 -0.00209 -0.00197
O33 -0.00624 -0.00092 -0.00168
O34 0.00361 0.00322 -0.00023
O35 -0.00912 0.01869 0.01499
O36 0.00064 -0.00115 -0.00001
Si1 -0.00096 0.00149 -0.00841
Si2 0.00910 0.00869 0.00189
Si3 0.00060 0.00534 0.00591
Ti1 0.00150 -0.00831 0.00780
Ti2 -0.00127 0.00363 0.00300
Ge1 -0.01068 0.01459 0.01194
Ge2 0.00441 -0.00944 0.00629
Ge3 -0.11430 -0.12310 0.01061
Zr1 0.00255 -0.00724 -0.00686
Zr2 -0.04726 -0.04778 -0.00120
Ba1 -0.00002 0.00241 0.00051
Ba2 0.00267 0.00153 0.00451
Ba3 0.00233 0.01552 0.00488
Ba4 -0.00646 -0.00435 -0.00125
Ba5 0.00008 0.00116 -0.00118
Ba6 0.00263 0.00103 -0.00345
Ba7 -0.00578 -0.00963 -0.00304
Ba8 0.00464 0.00231 -0.00635
Ba9 0.00941 -0.00390 -0.00118
Ba10 -0.00982 0.00381 0.00092
Ba11 -0.00550 -0.00648 0.00242
Ba12 0.00144 0.00348 0.00365
Pb1 -0.00505 0.00671 -0.01036
Pb2 0.00315 -0.00314 -0.00424

O27 moved by 0.00237 0.00695 0.01308
O1 -0.00004 -0.00300 0.00338
O2 0.00671 0.02573 0.01807
O3 -0.00100 0.00173 0.00335
O4 -0.00351 -0.00017 0.00191
O5 0.00501 -0.00315 0.00101
O6 0.00038 0.00153 0.00520
O7 -0.00022 0.00293 -0.00201
O8 0.00084 -0.00223 -0.00190
O9 -0.00073 0.00115 -0.00331
O10 0.01391 0.00764 0.00012
O11 0.00025 0.00044 0.00034
O12 0.00010 0.00061 0.00050
O13 -0.00087 -0.00003 0.00147
O14 -0.00085 -0.00320 0.00041
O15 0.00085 0.00301 0.00356
O16 -0.00021 -0.00388 -0.00004
O17 -0.00025 0.00185 0.00079
O18 -0.00318 0.00190 -0.00853
O19 0.01213 -0.00567 0.00791
O20 0.00103 0.00164 0.00101
O21 0.00240 0.00063 0.00123
O22 0.00018 -0.00132 0.00213
O23 0.00174 0.00208 0.00213
O24 -0.00019 -0.00165 0.00139
O25 0.03224 0.00431 0.01080
O26 -0.00517 0.01797 0.01226
O27 -0.12587 -0.10136 -0.05569
O28 0.00297 0.00162 -0.00300
O29 -0.00660 -0.00763 -0.00475
O30 0.00145 0.01309 -0.01367
O31 -0.00243 0.00110 -0.00019
O32 0.00107 -0.00212 -0.00009
O33 0.00243 -0.00128 0.00069
O34 -0.00156 0.00166 0.00247
O35 -0.00810 -0.00299 -0.00247
O36 0.00210 -0.00077 0.00077
Si1 0.00216 0.00078 -0.00368
Si2 -0.00470 -0.00098 0.00035
Si3 -0.00300 -0.00116 0.00404
Ti1 -0.00500 0.00916 -0.00258
Ti2 0.00637 -0.01220 -0.01017
Ge1 0.00293 0.00078 -0.01253
Ge2 -0.00376 -0.00072 -0.00400
Ge3 0.04832 0.03328 0.02544
Zr1 0.00086 0.00259 -0.00372
Zr2 0.02702 0.02065 0.02112
Ba1 0.00049 0.00088 -0.00151
Ba2 -0.00246 -0.00199 -0.00380
Ba3 -0.00126 -0.00584 0.00265
Ba4 0.00213 0.00397 0.00551
Ba5 0.00053 0.00022 -0.00080
Ba6 -0.00097 0.00062 0.00144
Ba7 0.00344 0.00322 -0.00318
Ba8 -0.00134 -0.00037 -0.00211
Ba9 -0.00461 0.00138 0.00409
Ba10 0.00402 -0.00318 0.00422
Ba11 0.00212 0.00119 -0.00368
Ba12 -0.00249 -0.00357 -0.00451
Pb1 0.00226 0.00062 0.00113
Pb2 -0.00009 -0.00149 -0.00096

O27 moved by -0.00237 -0.00695 -0.01308
O1 0.00299 -0.01029 0.00117
O2 -0.01084 -0.02105 -0.01310
O3 -0.00072 -0.00224 0.00088
O4 0.00217 -0.00208 -0.00391
O5 0.00092 -0.00216 -0.00406
O6 -0.00189 -0.00362 -0.00754
O7 0.00169 -0.00233 0.00015
O8 -0.00141 -0.00091 0.00256
O9 0.00003 -0.00329 -0.00266
O10 -0.01519 -0.00758 -0.00019
O11 -0.00107 -0.00480 0.00022
O12 -0.00128 0.00052 -0.00074
O13 -0.00051 0.00186 -0.00234
O14 0.00133 0.00285 -0.00141
O15 -0.00322 -0.00416 -0.00440
O16 0.00175 0.00497 0.00053
O17 0.00009 -0.00105 0.00125
O18 0.00443 -0.00405 0.01019
O19 -0.01099 0.00608 -0.00756
O20 -0.00141 0.00554 0.00091
O21 -0.00047 0.00096 -0.00131
O22 0.00148 0.00262 0.00278
O23 -0.00029 0.00188 -0.00444
O24 -0.00368 0.00306 -0.00166
O25 -0.03174 0.00003 -0.00964
O26 -0.00417 -0.00972 -0.00473
O27 0.12788 0.10383 0.05782
O28 -0.00078 -0.00201 -0.00152
O29 0.01026 0.00460 0.00155
O30 -0.00457 0.00123 0.00938
O31 -0.00034 0.00182 -0.00327
O32 0.00179 -0.00464 -0.00448
O33 -0.00419 -0.00080 -0.00207
O34 0.00303 0.00075 -0.00085
O35 0.00550 0.00994 0.00653
O36 0.00183 -0.00227 0.00134
Si1 -0.00071 -0.00219 -0.00259
Si2 0.00421 0.00556 -0.00140
Si3 -0.00104 0.00340 0.00342
Ti1 0.00318 -0.00719 0.00816
Ti2 0.00060 0.00516 0.00290
Ge1 -0.00731 0.01535 0.01140
Ge2 0.00415 -0.01052 0.00685
Ge3 -0.04279 -0.05459 -0.02784
Zr1 -0.00352 0.00307 0.00310
Zr2 -0.02299 -0.02462 -0.02185
Ba1 0.00015 0.00187 0.00099
Ba2 0.00211 0.00219 0.00425
Ba3 0.00122 0.00657 0.00117
Ba4 -0.00379 -0.00204 -0.00644
Ba5 0.00015 0.00043 -0.00007
Ba6 0.00051 -0.00097 -0.00013
Ba7 -0.00159 -0.00618 0.00534
Ba8 0.00105 -0.00108 -0.00212
Ba9 0.00502 -0.00214 -0.00493
Ba10 -0.00395 0.00088 -0.00280
Ba11 -0.00148 -0.00118 0.00345
Ba12 0.00159 0.00450 0.00355
Pb1 -0.00246 -0.00115 -0.00096
Pb2 -0.00072 0.00140 0.00122

O28 moved by 0.01500 0.00000 0.00000
O1 -0.00237 -0.00870 0.00262
O2 -0.00195 0.00069 0.00247
O3 0.00116 -0.00148 0.00520
O4 -0.00186 -0.00089 -0.00097
O5 0.00126 -0.00191 -0.00084
O6 -0.00032 -0.00117 -0.00123
O7 0.00395 -0.00029 -0.00158
O8 0.00055 -0.00008 0.00105
O9 0.01513 0.01871 0.00062
O10 0.00222 -0.00202 -0.00010
O11 0.00463 -0.00235 0.00002
O12 -0.00107 0.00122 -0.00097
O13 -0.00158 0.00219 0.00066
O14 0.00109 -0.00003 0.00051
O15 -0.00149 -0.00128 -0.00076
O16 0.00011 0.00165 0.00085
O17 -0.01246 0.00427 0.00441
O18 0.00044 -0.00222 0.00024
O19 0.00314 -0.00203 0.00102
O20 0.00738 -0.00191 -0.00989
O21 -0.00117 -0.00072 -0.00053
O22 0.00458 0.00036 0.00301
O23 0.00263 0.00056 -0.00247
O24 -0.00391 0.00251 -0.00118
O25 0.00017 0.01166 -0.00452
O26 0.00088 0.00268 -0.00208
O27 0.00517 0.00571 0.00029
O28 -0.29371 -0.15153 -0.14987
O29 -0.00050 0.00705 0.00319
O30 0.02017 0.01540 0.00371
O31 0.00044 0.00034 -0.00057
O32 -0.00028 -0.00172 0.00173
O33 -0.00378 -0.00360 0.00068
O34 0.00639 0.00240 0.00183
O35 0.00172 0.00041 0.00091
O36 0.03317 -0.00836 0.04108
Si1 -0.00309 -0.00002 -0.00569
Si2 -0.00391 0.00186 0.00027
Si3 0.22522 0.13608 0.10632
Ti1 0.00500 -0.00211 0.00417
Ti2 -0.00263 -0.00104 0.00032
Ge1 -0.00195 0.00876 -0.00120
Ge2 -0.00133 -0.00014 0.00372
Ge3 -0.00998 -0.03345 0.00058
Zr1 0.00466 -0.00228 -0.00430
Zr2 -0.00422 0.00054 0.00076
Ba1 -0.00072 -0.00035 0.00480
Ba2 -0.00180 0.00157 -0.00058
Ba3 -0.00261 0.00687 0.00170
Ba4 0.00237 -0.00471 -0.00029
Ba5 -0.00119 -0.00310 -0.00389
Ba6 -0.00166 0.00080 0.00077
Ba7 -0.00154 -0.00296 -0.00136
Ba8 0.00788 0.00014 -0.00154
Ba9 0.01216 -0.00115 0.00153
Ba10 -0.01033 0.00060 0.00257
Ba11 -0.00143 -0.00004 0.00078
Ba12 0.00574 0.00046 0.00378
Pb1 0.00204 -0.00209 -0.00221
Pb2 -0.00664 0.01030 -0.00948

O28 moved by -0.01500 0.00000 0.00000
O1 0.00531 -0.00450 0.00186
O2 -0.00244 0.00354 0.00233
O3 -0.00291 0.00093 -0.00090
O4 0.00058 -0.00133 -0.00102
O5 0.00472 -0.00342 -0.00223
O6 -0.00120 -0.00088 -0.00112
O7 -0.00248 0.00093 -0.00032
O8 -0.00111 -0.00307 -0.00041
O9 -0.01607 -0.02128 -0.00666
O10 -0.00346 0.00204 -0.00001
O11 -0.00543 -0.00202 0.00055
O12 -0.00013 -0.00010 0.00075
O13 0.00023 -0.00039 -0.00147
O14 -0.00064 -0.00032 -0.00150
O15 -0.00090 0.00013 -0.00011
O16 0.00147 -0.00054 -0.00038
O17 0.01239 -0.00296 -0.00193
O18 0.00085 0.00026 0.00128
O19 -0.00206 0.00247 -0.00064
O20 -0.00782 0.00916 0.01195
O21 0.00310 0.00231 0.00045
O22 -0.00292 0.00094 0.00194
O23 -0.00120 0.00342 0.00017
O24 0.00006 -0.00111 0.00093
O25 0.00077 -0.00729 0.00562
O26 -0.01013 0.00583 0.00966
O27 -0.00333 -0.00302 0.00218
O28 0.30757 0.16380 0.15585
O29 0.00408 -0.00992 -0.00620
O30 -0.02289 -0.00120 -0.00778
O31 -0.00324 0.00258 -0.00289
O32 0.00315 -0.00504 -0.00633
O33 0.00209 0.00155 -0.00205
O34 -0.00501 -0.00001 -0.00024
O35 -0.00421 0.00648 0.00302
O36 -0.02966 0.00545 -0.03988
Si1 0.00456 -0.00137 -0.00066
Si2 0.00342 0.00274 -0.00132
Si3 -0.24111 -0.14683 -0.10890
Ti1 -0.00690 0.00409 0.00145
Ti2 0.00968 -0.00605 -0.00757
Ge1 -0.00248 0.00737 0.00009
Ge2 0.00169 -0.01110 -0.00086
Ge3 0.01643 0.01228 -0.00394
Zr1 -0.00734 0.00791 0.00358
Zr2 0.00705 -0.00484 -0.00098
Ba1 0.00132 0.00310 -0.00535
Ba2 0.00150 -0.00136 0.00101
Ba3 0.00300 -0.00640 0.00210
Ba4 -0.00400 0.00652 -0.00060
Ba5 0.00185 0.00377 0.00304
Ba6 0.00119 -0.00117 0.00057
Ba7 0.00334 0.00001 0.00306
Ba8 -0.00812 -0.00153 -0.00270
Ba9 -0.01182 0.00069 -0.00240
Ba10 0.01037 -0.00285 -0.00113
Ba11 0.00209 0.00012 -0.00031
Ba12 -0.00662 0.00050 -0.00482
Pb1 -0.00212 0.00146 0.00236
Pb2 0.00584 -0.01043 0.00982

O28 moved by 0.00478 0.01422 0.00000
O1 -0.00147 0.00188 -0.00802
O2 -0.00371 0.00487 0.00335
O3 -0.00141 -0.00169 0.00135
O4 0.00187 0.00302 -0.00149
O5 0.00289 -0.00325 -0.00354
O6 -0.00122 -0.00013 -0.00233
O7 0.00144 -0.00034 0.00013
O8 0.00139 0.00228 0.00066
O9 0.02322 0.01186 0.00110
O10 -0.00312 0.00530 -0.00004
O11 0.00157 -0.00025 -0.00035
O12 0.00026 0.00410 0.00022
O13 0.00048 -0.00055 0.00590
O14 0.00049 0.00002 0.00045
O15 -0.00423 -0.00227 0.00122
O16 0.00454 0.00685 0.00160
O17 -0.00132 0.03828 0.04383
O18 -0.00187 0.00282 -0.00083
O19 -0.00102 0.00042 0.00096
O20 -0.00211 -0.00090 0.00123
O21 0.00027 0.00119 0.00257
O22 0.00193 -0.00040 0.00306
O23 0.00079 0.00216 -0.00012
O24 -0.00246 0.00206 -0.00008
O25 0.00785 0.01527 -0.00858
O26 -0.00182 0.00114 0.00067
O27 0.00548 0.00521 0.00102
O28 -0.23536 -0.26981 -0.15441
O29 0.00578 0.00951 0.00700
O30 0.01265 0.00687 0.00110
O31 -0.00129 0.00143 -0.00223
O32 0.00083 -0.00237 -0.00079
O33 -0.00166 -0.00069 -0.00432
O34 0.00139 0.00062 0.00104
O35 -0.00233 0.00282 0.00060
O36 0.00602 -0.01520 0.00823
Si1 0.00056 0.00050 -0.00390
Si2 -0.00355 -0.00420 -0.00051
Si3 0.19860 0.19975 0.11185
Ti1 -0.00158 -0.00545 0.00689
Ti2 0.00321 -0.00038 -0.00240
Ge1 -0.00081 0.00298 0.00155
Ge2 0.00165 -0.00494 -0.00079
Ge3 -0.02039 -0.02481 -0.00195
Zr1 -0.00116 -0.00290 -0.00939
Zr2 0.00329 -0.00667 0.00126
Ba1 -0.00213 0.00170 0.00574
Ba2 0.00033 -0.00077 -0.00009
Ba3 0.00676 0.00691 0.00419
Ba4 -0.00157 -0.00976 0.00059
Ba5 -0.00306 -0.00071 -0.00464
Ba6 0.00030 -0.00119 0.00065
Ba7 -0.00039 -0.00280 -0.00198
Ba8 0.00296 0.00701 -0.00167
Ba9 0.00077 0.00965 -0.00050
Ba10 -0.00482 0.00321 0.00194
Ba11 -0.00116 -0.00042 0.00190
Ba12 0.00121 0.00698 0.00376
Pb1 0.00685 -0.01005 -0.01177
Pb2 -0.00064 0.00426 -0.00084

O28 moved by -0.00478 -0.01422 0.00000
O1 0.00449 -0.01525 0.01270
O2 -0.00065 -0.00063 0.00143
O3 -0.00034 0.00115 0.00291
O4 -0.00315 -0.00525 -0.00048
O5 0.00308 -0.00209 0.00047
O6 -0.00027 -0.00194 0.00001
O7 0.00001 0.00098 -0.00201
O8 -0.00196 -0.00540 -0.00002
O9 -0.02441 -0.01413 -0.00716
O10 0.00181 -0.00518 -0.00006
O11 -0.00243 -0.00409 0.00092
O12 -0.00147 -0.00295 -0.00043
O13 -0.00186 0.00238 -0.00679
O14 -0.00002 -0.00038 -0.00146
O15 0.00193 0.00118 -0.00209
O16 -0.00302 -0.00581 -0.00115
O17 0.00125 -0.03794 -0.04266
O18 0.00322 -0.00480 0.00240
O19 0.00208 -0.00001 -0.00055
O20 0.00182 0.00802 0.00062
O21 0.00161 0.00039 -0.00262
O22 -0.00026 0.00170 0.00186
O23 0.00064 0.00181 -0.00219
O24 -0.00142 -0.00062 -0.00022
O25 -0.00672 -0.01072 0.00953
O26 -0.00749 0.00734 0.00697
O27 -0.00361 -0.00254 0.00146
O28 0.25517 0.27939 0.16234
O29 -0.00207 -0.01226 -0.00990
O30 -0.01567 0.00711 -0.00530
O31 -0.00152 0.00149 -0.00124
O32 0.00200 -0.00436 -0.00371
O33 -0.00008 -0.00141 0.00290
O34 0.00006 0.00179 0.00059
O35 -0.00015 0.00400 0.00327
O36 -0.00161 0.01212 -0.00572
Si1 0.00092 -0.00188 -0.00241
Si2 0.00307 0.00871 -0.00055
Si3 -0.22027 -0.20790 -0.11608
Ti1 -0.00023 0.00740 -0.00121
Ti2 0.00379 -0.00677 -0.00490
Ge1 -0.00366 0.01317 -0.00265
Ge2 -0.00124 -0.00622 0.00362
Ge3 0.02664 0.00380 -0.00146
Zr1 -0.00146 0.00843 0.00858
Zr2 -0.00044 0.00238 -0.00148
Ba1 0.00276 0.00104 -0.00629
Ba2 -0.00063 0.00095 0.00051
Ba3 -0.00665 -0.00625 -0.00035
Ba4 -0.00004 0.01159 -0.00150
Ba5 0.00376 0.00131 0.00378
Ba6 -0.00076 0.00081 0.00069
Ba7 0.00217 -0.00012 0.00368
Ba8 -0.00320 -0.00838 -0.00261
Ba9 -0.00079 -0.00956 -0.00037
Ba10 0.00486 -0.00546 -0.00048
Ba11 0.00179 0.00053 -0.00142
Ba12 -0.00209 -0.00599 -0.00482
Pb1 -0.00710 0.00952 0.01204
Pb2 -0.00019 -0.00417 0.00108

O28 moved by 0.00237 0.00695 0.01308
O1 0.00042 -0.01322 0.00052
O2 -0.00163 0.00175 0.00144
O3 0.00142 -0.00258 0.00205
O4 -0.00055 -0.00060 0.00111
O5 0.00123 -0.00528 0.00113
O6 -0.00092 -0.00196 0.00040
O7 0.00108 0.00081 -0.00114
O8 0.00069 0.00029 0.00001
O9 0.00840 0.00284 -0.01019
O10 -0.00193 0.00248 -0.00041
O11 0.00037 -0.00138 -0.00059
O12 -0.00039 0.00252 -0.00016
O13 0.00110 0.00237 0.00769
O14 0.00282 0.00055 0.00247
O15 -0.00435 -0.00043 0.00202
O16 0.00424 0.00648 0.00397
O17 0.00226 0.05581 0.04263
O18 -0.00218 0.00284 -0.00113
O19 -0.00137 0.00237 -0.00131
O20 -0.01092 0.00546 0.00596
O21 0.00087 0.00335 0.00224
O22 0.00102 -0.00030 0.00293
O23 0.00005 0.00362 0.00144
O24 -0.00283 0.00061 0.00335
O25 0.00122 0.00413 -0.00501
O26 -0.00566 0.00265 0.00203
O27 0.00367 0.00424 -0.00024
O28 -0.24360 -0.22889 -0.24753
O29 0.00540 0.00998 0.00297
O30 0.01284 0.00869 -0.00293
O31 -0.00036 0.00014 -0.00031
O32 0.00082 -0.00192 0.00248
O33 -0.00233 -0.00369 -0.00176
O34 0.00364 0.00132 0.00272
O35 -0.00032 0.00085 -0.00023
O36 0.03983 -0.01298 0.02598
Si1 -0.00162 0.00081 -0.00520
Si2 -0.00172 -0.00051 0.00022
Si3 0.18721 0.16942 0.16592
Ti1 -0.00099 -0.00019 0.00099
Ti2 0.00395 -0.00374 -0.00433
Ge1 -0.00303 0.01053 -0.00202
Ge2 0.00263 -0.01057 -0.00184
Ge3 -0.00949 -0.02090 0.00738
Zr1 -0.00055 -0.00456 -0.00954
Zr2 0.00187 -0.00449 0.00468
Ba1 0.00186 0.00435 0.00123
Ba2 -0.00044 0.00000 -0.00087
Ba3 0.00386 0.00467 0.01010
Ba4 -0.00171 -0.00543 0.00325
Ba5 -0.00374 -0.00351 -0.00508
Ba6 0.00028 -0.00070 -0.00037
Ba7 -0.00046 -0.00332 -0.00184
Ba8 0.00212 0.00347 0.01565
Ba9 0.00181 0.00480 0.00723
Ba10 -0.00369 0.00109 0.00478
Ba11 -0.00047 0.00102 -0.00064
Ba12 0.00565 0.00749 -0.00976
Pb1 0.00725 -0.01335 -0.01637
Pb2 -0.00467 0.01071 -0.00813

O28 moved by -0.00237 -0.00695 -0.01308
O1 0.00252 -0.00004 0.00389
O2 -0.00274 0.00250 0.00334
O3 -0.00313 0.00200 0.00219
O4 -0.00071 -0.00161 -0.00311
O5 0.00471 -0.00010 -0.00417
O6 -0.00058 -0.00009 -0.00275
O7 0.00037 -0.00017 -0.00072
O8 -0.00126 -0.00340 0.00066
O9 -0.00891 -0.00475 0.00437
O10 0.00070 -0.00242 0.00032
O11 -0.00119 -0.00297 0.00113
O12 -0.00084 -0.00136 -0.00010
O13 -0.00247 -0.00047 -0.00858
O14 -0.00227 -0.00092 -0.00345
O15 0.00207 -0.00065 -0.00288
O16 -0.00278 -0.00551 -0.00345
O17 -0.00248 -0.05635 -0.04144
O18 0.00356 -0.00485 0.00273
O19 0.00245 -0.00194 0.00168
O20 0.01044 0.00169 -0.00408
O21 0.00101 -0.00175 -0.00232
O22 0.00065 0.00159 0.00198
O23 0.00138 0.00036 -0.00374
O24 -0.00108 0.00079 -0.00359
O25 -0.00029 0.00005 0.00620
O26 -0.00367 0.00585 0.00565
O27 -0.00185 -0.00157 0.00271
O28 0.26415 0.24199 0.24945
O29 -0.00171 -0.01273 -0.00600
O30 -0.01586 0.00534 -0.00140
O31 -0.00243 0.00277 -0.00315
O32 0.00201 -0.00481 -0.00702
O33 0.00059 0.00159 0.00040
O34 -0.00225 0.00108 -0.00111
O35 -0.00216 0.00601 0.00414
O36 -0.03637 0.01011 -0.02395
Si1 0.00305 -0.00216 -0.00109
Si2 0.00121 0.00502 -0.00127
Si3 -0.20953 -0.17982 -0.16581
Ti1 -0.00079 0.00224 0.00454
Ti2 0.00307 -0.00342 -0.00300
Ge1 -0.00143 0.00561 0.00093
Ge2 -0.00221 -0.00066 0.00470
Ge3 0.01598 -0.00003 -0.01060
Zr1 -0.00207 0.01004 0.00885
Zr2 0.00093 0.00020 -0.00493
Ba1 -0.00123 -0.00159 -0.00169
Ba2 0.00013 0.00019 0.00132
Ba3 -0.00377 -0.00398 -0.00624
Ba4 0.00014 0.00721 -0.00419
Ba5 0.00448 0.00413 0.00417
Ba6 -0.00075 0.00033 0.00169
Ba7 0.00223 0.00038 0.00357
Ba8 -0.00210 -0.00485 -0.01811
Ba9 -0.00144 -0.00536 -0.00807
Ba10 0.00371 -0.00331 -0.00333
Ba11 0.00111 -0.00088 0.00107
Ba12 -0.00661 -0.00661 0.00865
Pb1 -0.00757 0.01280 0.01661
Pb2 0.00385 -0.01074 0.00842

O29 moved by 0.01500 0.00000 0.00000
O1 0.00083 -0.00467 0.00279
O2 -0.00073 0.00454 0.00402
O3 -0.00065 -0.00204 0.00369
O4 -0.00699 0.00574 0.00613
O5 0.00187 -0.00121 -0.00177
O6 -0.00013 -0.00066 -0.00091
O7 0.00223 -0.00080 -0.00074
O8 -0.00074 -0.00253 0.00253
O9 -0.00044 0.00001 -0.00287
O10 0.00635 0.00020 0.00106
O11 0.00261 -0.00660 0.00157
O12 0.00817 -0.01834 0.00443
O13 -0.00808 0.00649 -0.00744
O14 -0.00076 -0.00096 0.00099
O15 -0.00218 -0.00066 0.00133
O16 -0.00021 0.00149 -0.00118
O17 -0.00118 0.00235 0.00082
O18 0.00134 0.00058 -0.00107
O19 0.00754 -0.00096 0.00197
O20 0.00292 0.00606 0.00058
O21 0.01951 0.00084 -0.00976
O22 0.00335 -0.00185 0.00391
O23 0.00786 0.00204 -0.00122
O24 -0.00222 0.00180 -0.00116
O25 -0.01067 0.00393 -0.00519
O26 -0.00332 0.00141 -0.00088
O27 0.03305 0.00867 -0.01834
O28 -0.00119 0.00470 -0.00038
O29 -0.16092 0.08812 0.10995
O30 0.01258 -0.02655 -0.01082
O31 0.00071 -0.00104 -0.00050
O32 0.00875 -0.01630 -0.01562
O33 -0.00341 -0.00319 0.00116
O34 0.00451 0.00223 -0.00025
O35 0.00542 0.00121 0.00044
O36 0.00224 0.00078 0.00096
Si1 -0.00066 0.00267 -0.00646
Si2 -0.00678 0.00736 -0.00820
Si3 -0.00196 -0.00210 0.00350
Ti1 0.00390 -0.00097 0.00409
Ti2 -0.00076 -0.00201 -0.00212
Ge1 -0.00200 0.00541 -0.00157
Ge2 -0.01284 -0.00945 0.00186
Ge3 0.07549 -0.04235 -0.05133
Zr1 0.03020 -0.00385 -0.01245
Zr2 -0.01930 -0.00841 0.00067
Ba1 0.00074 0.00262 -0.00031
Ba2 -0.00506 0.00238 0.00042
Ba3 0.00122 0.00444 0.00314
Ba4 0.00578 -0.00503 0.00065
Ba5 -0.00074 -0.00055 0.00180
Ba6 -0.00201 0.00088 0.00017
Ba7 -0.00314 -0.00169 -0.00750
Ba8 0.00584 -0.00481 -0.00295
Ba9 0.00853 -0.00160 -0.00258
Ba10 -0.00590 0.00142 0.00165
Ba11 0.00007 0.00019 0.00389
Ba12 0.00277 0.00076 0.00001
Pb1 0.00405 -0.00278 0.00217
Pb2 -0.00545 0.00263 0.00323

O29 moved by -0.01500 0.00000 0.00000
O1 0.00214 -0.00865 0.00178
O2 -0.00367 -0.00027 0.00079
O3 -0.00109 0.00150 0.00058
O4 0.00555 -0.00811 -0.00818
O5 0.00411 -0.00414 -0.00127
O6 -0.00139 -0.00139 -0.00142
O7 -0.00078 0.00144 -0.00115
O8 0.00021 -0.00060 -0.00189
O9 -0.00025 -0.00214 -0.00310
O10 -0.00759 -0.00009 -0.00116
O11 -0.00343 0.00225 -0.00100
O12 -0.00932 0.01966 -0.00465
O13 0.00676 -0.00464 0.00637
O14 0.00122 0.00059 -0.00199
O15 -0.00019 -0.00045 -0.00217
O16 0.00175 -0.00043 0.00166
O17 0.00103 -0.00156 0.00119
O18 -0.00003 -0.00252 0.00259
O19 -0.00647 0.00140 -0.00158
O20 -0.00330 0.00109 0.00138
O21 -0.01781 0.00083 0.00992
O22 -0.00170 0.00312 0.00101
O23 -0.00640 0.00193 -0.00103
O24 -0.00161 -0.00043 0.00092
O25 0.01166 0.00039 0.00667
O26 -0.00600 0.00712 0.00855
O27 -0.03065 -0.00594 0.02030
O28 0.00340 -0.00512 -0.00414
O29 0.16317 -0.08913 -0.10909
O30 -0.01580 0.04019 0.00647
O31 -0.00352 0.00397 -0.00298
O32 -0.00594 0.00952 0.01103
O33 0.00175 0.00114 -0.00259
O34 -0.00312 0.00016 0.00185
O35 -0.00794 0.00563 0.00341
O36 0.00171 -0.00388 0.00112
Si1 0.00215 -0.00406 0.00015
Si2 0.00624 -0.00283 0.00713
Si3 -0.00212 0.00437 0.00396
Ti1 -0.00586 0.00304 0.00146
Ti2 0.00781 -0.00515 -0.00520
Ge1 -0.00235 0.01077 0.00042
Ge2 0.01326 -0.00173 0.00095
Ge3 -0.06731 0.01903 0.04369
Zr1 -0.03295 0.01024 0.01279
Zr2 0.02208 0.00402 -0.00087
Ba1 -0.00013 0.00016 -0.00023
Ba2 0.00476 -0.00222 0.00000
Ba3 -0.00125 -0.00370 0.00067
Ba4 -0.00731 0.00693 -0.00161
Ba5 0.00140 0.00120 -0.00268
Ba6 0.00154 -0.00125 0.00116
Ba7 0.00542 -0.00129 0.00939
Ba8 -0.00616 0.00333 -0.00130
Ba9 -0.00908 0.00077 0.00122
Ba10 0.00598 -0.00364 -0.00020
Ba11 0.00064 -0.00009 -0.00342
Ba12 -0.00372 0.00014 -0.00095
Pb1 -0.00417 0.00219 -0.00188
Pb2 0.00463 -0.00265 -0.00284

O29 moved by 0.00478 0.01422 0.00000
O1 0.00358 0.00032 0.00227
O2 0.00051 0.00280 0.00103
O3 -0.00219 0.00236 0.00070
O4 0.01422 0.02010 0.01372
O5 0.00429 -0.00031 -0.00147
O6 0.00186 -0.00056 0.00094
O7 0.00017 0.00088 -0.00071
O8 -0.00148 -0.00148 -0.00277
O9 0.00057 0.00247 -0.00303
O10 -0.00203 -0.00122 -0.00139
O11 -0.00307 0.00222 -0.00095
O12 -0.01722 0.01468 -0.00506
O13 0.00133 -0.00827 0.00338
O14 -0.00056 -0.00103 -0.00244
O15 -0.00044 -0.00041 0.00038
O16 0.00012 -0.00089 -0.00174
O17 0.00042 0.00463 0.00275
O18 0.00112 -0.00021 -0.00013
O19 0.00158 -0.00119 0.00001
O20 0.00199 0.00335 -0.00028
O21 -0.00276 -0.00721 -0.00302
O22 -0.00059 0.00091 0.00060
O23 0.00120 0.00143 -0.00101
O24 -0.00091 0.00023 -0.00114
O25 -0.00126 -0.00623 0.00908
O26 -0.00592 0.00584 0.00804
O27 0.00827 -0.00618 -0.00587
O28 0.00835 0.00945 0.00481
O29 0.03436 -0.12697 -0.08282
O30 -0.02897 0.02997 0.00787
O31 -0.00291 0.00336 -0.00267
O32 -0.00454 0.00882 0.01002
O33 0.00088 0.00033 0.00162
O34 -0.00097 0.00037 0.00186
O35 0.00108 0.00220 0.00167
O36 0.00381 -0.00163 0.00444
Si1 0.00296 -0.00253 0.00010
Si2 0.00605 -0.00177 0.00728
Si3 -0.00779 -0.00433 -0.00056
Ti1 -0.00263 0.00415 0.00252
Ti2 0.00454 -0.00422 -0.00610
Ge1 -0.01294 -0.00067 0.00084
Ge2 -0.00007 -0.00261 0.00290
Ge3 0.00172 0.03629 0.01502
Zr1 -0.00274 0.03591 0.01576
Zr2 -0.00242 -0.00094 0.00164
Ba1 -0.00009 -0.00336 -0.00024
Ba2 0.00175 -0.00059 -0.00024
Ba3 -0.00005 -0.00629 -0.00009
Ba4 -0.00296 -0.00555 0.00780
Ba5 0.00082 0.00067 -0.00049
Ba6 -0.00009 -0.00010 0.00118
Ba7 0.00040 0.00658 0.00215
Ba8 -0.00315 -0.00639 0.00303
Ba9 -0.00039 0.00751 -0.00009
Ba10 0.00302 -0.00238 -0.00037
Ba11 0.00142 -0.00013 0.00023
Ba12 -0.00157 -0.00098 -0.00579
Pb1 -0.00100 0.00097 -0.00001
Pb2 0.00132 -0.00212 -0.00514

O29 moved by -0.00478 -0.01422 0.00000
O1 -0.00059 -0.01365 0.00227
O2 -0.00485 0.00140 0.00373
O3 0.00049 -0.00291 0.00358
O4 -0.01528 -0.02198 -0.01537
O5 0.00167 -0.00502 -0.00150
O6 -0.00331 -0.00152 -0.00325
O7 0.00128 -0.00023 -0.00118
O8 0.00090 -0.00165 0.00341
O9 -0.00130 -0.00458 -0.00295
O10 0.00074 0.00127 0.00128
O11 0.00225 -0.00657 0.00151
O12 0.01582 -0.01345 0.00480
O13 -0.00269 0.01009 -0.00442
O14 0.00105 0.00068 0.00145
O15 -0.00190 -0.00072 -0.00126
O16 0.00143 0.00194 0.00220
O17 -0.00055 -0.00384 -0.00079
O18 0.00022 -0.00178 0.00168
O19 -0.00052 0.00163 0.00037
O20 -0.00241 0.00386 0.00222
O21 0.00476 0.00879 0.00290
O22 0.00224 0.00041 0.00432
O23 0.00021 0.00256 -0.00131
O24 -0.00296 0.00117 0.00089
O25 0.00229 0.01057 -0.00762
O26 -0.00339 0.00269 -0.00036
O27 -0.00653 0.00872 0.00835
O28 -0.00628 -0.01004 -0.00948
O29 -0.03044 0.12302 0.07839
O30 0.02615 -0.01599 -0.01221
O31 0.00010 -0.00043 -0.00079
O32 0.00739 -0.01554 -0.01459
O33 -0.00258 -0.00239 -0.00300
O34 0.00237 0.00203 -0.00025
O35 -0.00358 0.00466 0.00225
O36 0.00010 -0.00140 -0.00236
Si1 -0.00150 0.00112 -0.00642
Si2 -0.00653 0.00632 -0.00831
Si3 0.00379 0.00658 0.00807
Ti1 0.00075 -0.00210 0.00299
Ti2 0.00250 -0.00291 -0.00121
Ge1 0.00836 0.01684 -0.00194
Ge2 0.00047 -0.00869 -0.00009
Ge3 0.00513 -0.05670 -0.01859
Zr1 -0.00076 -0.02976 -0.01514
Zr2 0.00532 -0.00328 -0.00185
Ba1 0.00075 0.00610 -0.00030
Ba2 -0.00206 0.00080 0.00067
Ba3 -0.00003 0.00704 0.00393
Ba4 0.00144 0.00762 -0.00874
Ba5 -0.00013 -0.00003 -0.00035
Ba6 -0.00037 -0.00028 0.00015
Ba7 0.00147 -0.00950 -0.00037
Ba8 0.00276 0.00459 -0.00715
Ba9 0.00070 -0.00831 -0.00081
Ba10 -0.00293 0.00012 0.00181
Ba11 -0.00075 0.00024 0.00019
Ba12 0.00062 0.00188 0.00482
Pb1 0.00080 -0.00155 0.00030
Pb2 -0.00210 0.00207 0.00547

O29 moved by 0.00237 0.00695 0.01308
O1 0.00335 -0.00272 -0.00016
O2 0.00058 0.00068 -0.00239
O3 -0.00144 0.00191 -0.00012
O4 0.02176 0.02564 0.00953
O5 0.00436 -0.00202 0.00370
O6 0.00219 0.00026 0.00164
O7 -0.00035 0.00104 0.00000
O8 0.00002 -0.00331 -0.00173
O9 0.00075 0.00040 -0.00310
O10 -0.00361 -0.00271 -0.00189
O11 -0.00269 0.00111 -0.00146
O12 -0.01138 0.01100 -0.01461
O13 0.00445 -0.01225 0.03125
O14 0.00114 -0.00297 -0.00149
O15 0.00229 0.00130 0.00186
O16 -0.00220 -0.00514 0.00250
O17 -0.00029 0.00356 0.00646
O18 0.00045 -0.00251 0.00215
O19 -0.00054 0.00035 -0.00475
O20 -0.00001 0.00240 -0.00219
O21 -0.02021 -0.00714 0.00038
O22 -0.00072 0.00046 -0.00046
O23 0.00007 0.00076 0.00053
O24 -0.00018 -0.00319 0.00181
O25 0.00117 0.00071 0.05281
O26 -0.00836 0.01057 0.01116
O27 -0.02036 -0.00908 0.00278
O28 0.00874 0.01092 0.00158
O29 0.11076 -0.16841 -0.26931
O30 -0.02524 0.03258 -0.00237
O31 -0.00378 0.00419 -0.00232
O32 -0.01308 0.02509 0.02697
O33 0.00468 0.00221 0.00454
O34 -0.00372 0.00012 0.00295
O35 -0.00052 0.00343 0.00419
O36 0.00440 -0.00122 0.00662
Si1 0.00208 -0.00173 0.00151
Si2 0.00533 0.00002 0.00752
Si3 -0.00730 -0.00411 -0.00132
Ti1 -0.00782 0.01336 -0.00710
Ti2 0.00603 -0.00739 -0.00910
Ge1 -0.01620 -0.00086 0.00214
Ge2 0.00771 0.00139 0.00554
Ge3 -0.03301 0.04346 0.08988
Zr1 -0.01613 0.03350 0.05099
Zr2 0.00971 0.00502 0.00390
Ba1 0.00024 -0.00326 0.00073
Ba2 0.00341 -0.00216 0.00150
Ba3 -0.00062 -0.00645 0.00037
Ba4 -0.00202 0.00611 0.00680
Ba5 0.00305 0.00214 -0.00456
Ba6 -0.00026 0.00073 -0.00047
Ba7 -0.00383 0.00582 0.00809
Ba8 -0.00183 0.00172 0.00677
Ba9 -0.00396 0.00455 0.00833
Ba10 0.00436 -0.00372 0.00017
Ba11 0.00456 0.00004 -0.00532
Ba12 -0.00462 -0.00705 -0.01098
Pb1 -0.00533 0.00737 -0.01015
Pb2 0.00397 -0.00649 -0.01231

O29 moved by -0.00237 -0.00695 -0.01308
O1 -0.00035 -0.01052 0.00469
O2 -0.00493 0.00353 0.00711
O3 -0.00031 -0.00243 0.00437
O4 -0.02255 -0.02737 -0.01144
O5 0.00164 -0.00327 -0.00680
O6 -0.00364 -0.00233 -0.00396
O7 0.00180 -0.00041 -0.00187
O8 -0.00057 0.00019 0.00240
O9 -0.00146 -0.00256 -0.00286
O10 0.00234 0.00277 0.00179
O11 0.00188 -0.00549 0.00203
O12 0.01027 -0.01003 0.01414
O13 -0.00570 0.01375 -0.03153
O14 -0.00065 0.00258 0.00044
O15 -0.00458 -0.00241 -0.00274
O16 0.00375 0.00617 -0.00199
O17 0.00012 -0.00278 -0.00436
O18 0.00087 0.00052 -0.00057
O19 0.00156 0.00008 0.00512
O20 -0.00036 0.00478 0.00410
O21 0.02192 0.00853 -0.00058
O22 0.00236 0.00087 0.00536
O23 0.00132 0.00321 -0.00286
O24 -0.00369 0.00463 -0.00211
O25 -0.00013 0.00375 -0.05275
O26 -0.00094 -0.00205 -0.00344
O27 0.02201 0.01175 -0.00011
O28 -0.00659 -0.01142 -0.00609
O29 -0.11137 0.16588 0.26968
O30 0.02216 -0.01847 -0.00161
O31 0.00093 -0.00121 -0.00119
O32 0.01569 -0.03131 -0.03099
O33 -0.00635 -0.00420 -0.00588
O34 0.00505 0.00225 -0.00133
O35 -0.00201 0.00345 -0.00024
O36 -0.00046 -0.00185 -0.00445
Si1 -0.00058 0.00030 -0.00776
Si2 -0.00585 0.00454 -0.00863
Si3 0.00324 0.00636 0.00875
Ti1 0.00597 -0.01145 0.01275
Ti2 0.00102 0.00027 0.00178
Ge1 0.01157 0.01696 -0.00316
Ge2 -0.00725 -0.01260 -0.00268
Ge3 0.04712 -0.06946 -0.10198
Zr1 0.01014 -0.02370 -0.04639
Zr2 -0.00670 -0.00924 -0.00413
Ba1 0.00040 0.00598 -0.00122
Ba2 -0.00368 0.00235 -0.00102
Ba3 0.00056 0.00718 0.00342
Ba4 0.00043 -0.00409 -0.00780
Ba5 -0.00231 -0.00146 0.00366
Ba6 -0.00020 -0.00111 0.00180
Ba7 0.00589 -0.00871 -0.00610
Ba8 0.00148 -0.00328 -0.01098
Ba9 0.00388 -0.00540 -0.00953
Ba10 -0.00425 0.00145 0.00125
Ba11 -0.00393 0.00004 0.00575
Ba12 0.00363 0.00797 0.00998
Pb1 0.00503 -0.00782 0.01030
Pb2 -0.00467 0.00638 0.01252

O30 moved by 0.01500 0.00000 0.00000
O1 0.00141 -0.00385 0.00227
O2 -0.00288 0.00444 0.00334
O3 -0.00476 -0.00252 0.00299
O4 -0.00334 -0.00187 -0.00190
O5 0.00320 -0.00205 -0.00197
O6 -0.00179 0.00004 -0.00158
O7 -0.00005 -0.00113 -0.00203
O8 0.00086 -0.00272 0.00017
O9 0.00542 -0.00104 -0.00272
O10 0.00109 0.00018 -0.00017
O11 0.00004 -0.00677 0.00053
O12 0.00223 -0.00307 0.00105
O13 -0.00231 0.00125 -0.00306
O14 -0.00314 0.00017 0.00127
O15 -0.00292 -0.00088 0.00135
O16 -0.00033 0.00014 -0.00003
O17 -0.00004 0.00271 0.00278
O18 0.00056 0.00143 -0.00027
O19 0.00360 0.00147 0.00110
O20 0.00448 0.00362 0.00193
O21 0.00473 0.00120 -0.00057
O22 0.00869 -0.00463 0.01422
O23 0.00253 0.00200 -0.00073
O24 0.00036 -0.00018 -0.00052
O25 -0.00045 -0.00198 0.00525
O26 -0.00958 0.00324 -0.00173
O27 -0.00046 0.02152 -0.00582
O28 0.02238 0.00743 0.00612
O29 0.01601 -0.03511 -0.01325
O30 -0.12222 0.10677 -0.05963
O31 -0.00121 -0.00078 -0.00001
O32 0.00323 -0.00606 -0.00443
O33 0.00099 -0.00096 -0.00027
O34 0.00178 0.00142 -0.00009
O35 0.00071 0.00443 0.00026
O36 0.00759 -0.00230 0.00279
Si1 0.00608 0.00511 -0.00998
Si2 -0.00317 0.00553 -0.00077
Si3 -0.01018 -0.00481 -0.00158
Ti1 -0.00309 0.00345 0.00135
Ti2 0.00365 -0.00311 -0.00191
Ge1 0.00114 0.00607 -0.00039
Ge2 -0.00549 -0.00616 -0.00013
Ge3 0.07917 -0.09915 0.05367
Zr1 -0.00610 0.01155 0.00997
Zr2 -0.00463 -0.00855 0.00103
Ba1 -0.00301 0.00279 -0.00108
Ba2 -0.00105 0.00054 0.00012
Ba3 0.00664 0.00326 0.00402
Ba4 0.00102 0.00168 -0.00116
Ba5 -0.00137 0.00127 0.00062
Ba6 -0.00139 0.00019 -0.00027
Ba7 0.00712 -0.00394 -0.00255
Ba8 0.00018 -0.00435 0.00370
Ba9 -0.00594 0.00179 -0.00175
Ba10 0.00097 0.00328 -0.00014
Ba11 0.00264 -0.00079 0.00156
Ba12 0.00068 -0.00060 -0.00238
Pb1 0.00391 -0.00161 0.00017
Pb2 -0.00423 0.00101 0.00131

O30 moved by -0.01500 0.00000 0.00000
O1 0.00159 -0.00948 0.00229
O2 -0.00149 -0.00021 0.00141
O3 0.00298 0.00198 0.00126
O4 0.00206 -0.00038 -0.00010
O5 0.00278 -0.00329 -0.00107
O6 0.00030 -0.00211 -0.00075
O7 0.00146 0.00178 0.00011
O8 -0.00143 -0.00042 0.00048
O9 -0.00608 -0.00115 -0.00324
O10 -0.00239 -0.00013 0.00006
O11 -0.00089 0.00236 0.00004
O12 -0.00342 0.00419 -0.00128
O13 0.00097 0.00058 0.00221
O14 0.00362 -0.00053 -0.00229
O15 0.00059 -0.00023 -0.00221
O16 0.00189 0.00092 0.00051
O17 -0.00009 -0.00195 -0.00078
O18 0.00076 -0.00340 0.00184
O19 -0.00256 -0.00100 -0.00073
O20 -0.00485 0.00359 0.00003
O21 -0.00281 0.00041 0.00050
O22 -0.00692 0.00586 -0.00911
O23 -0.00113 0.00200 -0.00156
O24 -0.00423 0.00158 0.00028
O25 0.00147 0.00633 -0.00410
O26 0.00021 0.00532 0.00959
O27 0.00202 -0.01901 0.00837
O28 -0.02068 -0.00798 -0.01080
O29 -0.01237 0.03258 0.01031
O30 0.11792 -0.09475 0.05649
O31 -0.00161 0.00370 -0.00345
O32 -0.00038 -0.00069 -0.00014
O33 -0.00271 -0.00110 -0.00112
O34 -0.00041 0.00097 0.00169
O35 -0.00322 0.00248 0.00365
O36 -0.00364 -0.00073 -0.00076
Si1 -0.00456 -0.00649 0.00364
Si2 0.00268 -0.00095 -0.00027
Si3 0.00608 0.00709 0.00910
Ti1 0.00121 -0.00145 0.00423
Ti2 0.00346 -0.00409 -0.00541
Ge1 -0.00562 0.01012 -0.00071
Ge2 0.00590 -0.00513 0.00294
Ge3 -0.07156 0.08024 -0.05853
Zr1 0.00341 -0.00592 -0.01063
Zr2 0.00764 0.00426 -0.00125
Ba1 0.00363 -0.00001 0.00052
Ba2 0.00076 -0.00035 0.00032
Ba3 -0.00659 -0.00251 -0.00017
Ba4 -0.00265 0.00020 0.00026
Ba5 0.00207 -0.00061 -0.00146
Ba6 0.00094 -0.00057 0.00160
Ba7 -0.00523 0.00109 0.00440
Ba8 -0.00082 0.00290 -0.00777
Ba9 0.00635 -0.00261 0.00091
Ba10 -0.00006 -0.00565 0.00125
Ba11 -0.00198 0.00089 -0.00112
Ba12 -0.00166 0.00153 0.00145
Pb1 -0.00415 0.00108 0.00008
Pb2 0.00345 -0.00109 -0.00095

O30 moved by 0.00478 0.01422 0.00000
O1 0.00407 -0.00308 0.00034
O2 -0.00055 0.00901 0.00342
O3 -0.00419 0.00844 -0.00954
O4 0.00085 0.00283 -0.00008
O5 0.00335 -0.00236 -0.00318
O6 0.00006 0.00059 -0.00077
O7 -0.00121 -0.00032 0.00182
O8 -0.00093 -0.00049 -0.00001
O9 0.00142 0.00050 -0.00284
O10 0.00186 0.00430 -0.00013
O11 -0.00413 0.00043 0.00035
O12 -0.00322 0.00422 -0.00113
O13 -0.00081 -0.00119 0.00295
O14 -0.00022 -0.00333 -0.00272
O15 -0.00077 -0.00020 0.00426
O16 0.00092 0.00123 -0.00085
O17 0.00211 0.00239 0.00410
O18 0.00272 0.00844 -0.00012
O19 0.00399 -0.00036 0.00163
O20 0.00118 0.00176 0.00079
O21 -0.00069 0.00016 0.00098
O22 -0.00273 -0.00328 0.00085
O23 0.00233 0.00141 0.00060
O24 -0.00149 0.00112 -0.00139
O25 -0.00247 0.00073 -0.00290
O26 -0.00759 -0.00069 0.00825
O27 0.02378 0.04535 -0.01871
O28 0.01580 -0.00044 0.00230
O29 -0.02550 0.02136 0.01039
O30 0.05895 -0.28900 0.10790
O31 -0.00359 0.00239 -0.00422
O32 -0.00027 -0.00072 0.00048
O33 -0.00067 -0.00051 -0.00142
O34 -0.00032 0.00042 0.00101
O35 0.00121 0.00191 -0.00121
O36 0.00436 -0.00326 0.00377
Si1 0.00825 0.00212 0.00508
Si2 0.00174 -0.00213 -0.00041
Si3 -0.00739 -0.00191 0.00044
Ti1 -0.00034 -0.00078 0.00562
Ti2 0.00372 -0.00378 -0.00752
Ge1 -0.00439 0.00185 0.00054
Ge2 -0.00106 -0.00223 0.00036
Ge3 -0.06157 0.18700 -0.10833
Zr1 0.00422 -0.00501 -0.01132
Zr2 -0.01750 -0.01694 0.00201
Ba1 0.00010 0.00056 0.00036
Ba2 0.00087 -0.00346 0.00076
Ba3 0.00684 0.02122 0.00988
Ba4 -0.00003 -0.00569 0.00048
Ba5 0.00048 0.00015 -0.00135
Ba6 0.00006 -0.00073 0.00023
Ba7 -0.00054 0.00492 -0.00587
Ba8 -0.00294 0.00450 0.00209
Ba9 0.00182 0.00266 0.00083
Ba10 0.00184 0.00515 0.00003
Ba11 0.00002 0.00076 0.00531
Ba12 -0.00075 0.00173 -0.00244
Pb1 -0.00081 -0.00065 -0.00234
Pb2 -0.00022 0.00092 0.00069

O30 moved by -0.00478 -0.01422 0.00000
O1 -0.00113 -0.01021 0.00426
O2 -0.00385 -0.00480 0.00142
O3 0.00249 -0.00913 0.01403
O4 -0.00217 -0.00510 -0.00191
O5 0.00262 -0.00296 0.00014
O6 -0.00156 -0.00266 -0.00153
O7 0.00268 0.00103 -0.00376
O8 0.00039 -0.00265 0.00064
O9 -0.00213 -0.00259 -0.00312
O10 -0.00305 -0.00425 0.00003
O11 0.00337 -0.00478 0.00022
O12 0.00205 -0.00311 0.00093
O13 -0.00055 0.00301 -0.00382
O14 0.00070 0.00298 0.00167
O15 -0.00154 -0.00089 -0.00514
O16 0.00059 -0.00020 0.00132
O17 -0.00233 -0.00156 -0.00209
O18 -0.00143 -0.01047 0.00156
O19 -0.00290 0.00074 -0.00121
O20 -0.00156 0.00541 0.00114
O21 0.00262 0.00143 -0.00105
O22 0.00437 0.00466 0.00402
O23 -0.00090 0.00257 -0.00290
O24 -0.00237 0.00027 0.00113
O25 0.00351 0.00345 0.00421
O26 -0.00175 0.00931 -0.00031
O27 -0.02149 -0.04164 0.02062
O28 -0.01364 0.00018 -0.00682
O29 0.02872 -0.02429 -0.01337
O30 -0.05559 0.29585 -0.10414
O31 0.00080 0.00054 0.00077
O32 0.00312 -0.00603 -0.00503
O33 -0.00102 -0.00155 0.00004
O34 0.00172 0.00197 0.00061
O35 -0.00367 0.00489 0.00508
O36 -0.00044 0.00022 -0.00166
Si1 -0.00682 -0.00358 -0.01141
Si2 -0.00230 0.00669 -0.00064
Si3 0.00338 0.00410 0.00699
Ti1 -0.00154 0.00283 -0.00007
Ti2 0.00335 -0.00348 0.00020
Ge1 -0.00003 0.01433 -0.00172
Ge2 0.00145 -0.00898 0.00246
Ge3 0.06187 -0.19993 0.09736
Zr1 -0.00692 0.01067 0.01067
Zr2 0.02019 0.01270 -0.00224
Ba1 0.00054 0.00218 -0.00089
Ba2 -0.00120 0.00367 -0.00036
Ba3 -0.00725 -0.02256 -0.00693
Ba4 -0.00150 0.00753 -0.00139
Ba5 0.00022 0.00049 0.00049
Ba6 -0.00055 0.00037 0.00113
Ba7 0.00254 -0.00742 0.00794
Ba8 0.00252 -0.00601 -0.00623
Ba9 -0.00145 -0.00340 -0.00166
Ba10 -0.00173 -0.00748 0.00142
Ba11 0.00067 -0.00062 -0.00485
Ba12 -0.00020 -0.00083 0.00147
Pb1 0.00066 0.00009 0.00269
Pb2 -0.00058 -0.00095 -0.00036

O30 moved by 0.00237 0.00695 0.01308
O1 0.00269 -0.00676 -0.00008
O2 -0.00093 0.00532 0.00048
O3 -0.00203 -0.00591 -0.00005
O4 0.00003 0.00229 -0.00025
O5 0.00289 -0.00349 -0.00036
O6 0.00009 -0.00020 0.00183
O7 -0.00251 0.00361 -0.00106
O8 -0.00057 -0.00108 -0.00001
O9 0.00042 0.00044 -0.00347
O10 -0.00075 0.00181 -0.00058
O11 -0.00251 -0.00072 -0.00157
O12 -0.00290 0.00360 -0.00171
O13 -0.00138 0.00100 0.00363
O14 -0.00014 -0.00227 0.00560
O15 0.00194 0.00279 0.00593
O16 0.00005 -0.00024 0.00118
O17 0.00133 0.00193 0.00329
O18 0.00168 0.00320 0.00248
O19 0.00276 0.00102 -0.00161
O20 -0.00030 0.00307 -0.00060
O21 -0.00046 0.00075 0.00055
O22 0.00911 -0.00537 0.00704
O23 0.00294 0.00258 0.00217
O24 -0.00172 -0.00024 0.00148
O25 0.00275 -0.00394 0.00135
O26 -0.01286 0.01059 0.03634
O27 0.00373 0.00641 -0.00990
O28 0.01332 0.00095 -0.00232
O29 -0.01898 0.02131 -0.00116
O30 -0.02490 -0.02005 -0.09018
O31 -0.00100 -0.00076 0.00008
O32 0.00019 -0.00133 0.00053
O33 0.00001 -0.00106 -0.00012
O34 -0.00272 -0.00052 0.00252
O35 -0.00101 0.00251 0.00112
O36 0.00320 -0.00244 0.00281
Si1 0.00007 0.00832 -0.00756
Si2 0.00171 -0.00041 0.00122
Si3 -0.00531 -0.00140 0.00128
Ti1 -0.00198 0.00369 -0.00030
Ti2 0.00870 -0.01422 -0.01366
Ge1 -0.00395 0.00577 0.00021
Ge2 -0.00125 -0.00489 0.00113
Ge3 0.02361 -0.03006 0.04889
Zr1 0.00396 -0.00503 -0.00809
Zr2 -0.00159 -0.00717 0.00314
Ba1 -0.00035 0.00201 0.00064
Ba2 0.00004 -0.00057 0.00036
Ba3 0.00555 0.01859 0.01568
Ba4 -0.00127 -0.00136 0.00131
Ba5 0.00142 -0.00045 -0.00227
Ba6 -0.00072 -0.00135 -0.00190
Ba7 -0.00272 -0.00091 -0.00243
Ba8 0.00414 0.00433 0.00108
Ba9 0.00039 0.00146 0.00248
Ba10 -0.00031 0.00145 0.00807
Ba11 0.00149 0.00368 -0.00155
Ba12 -0.00312 0.00034 -0.00463
Pb1 -0.00022 -0.00247 -0.00661
Pb2 0.00025 0.00185 -0.00183

O30 moved by -0.00237 -0.00695 -0.01308
O1 0.00027 -0.00655 0.00465
O2 -0.00345 -0.00114 0.00427
O3 0.00029 0.00533 0.00436
O4 -0.00137 -0.00454 -0.00176
O5 0.00309 -0.00183 -0.00268
O6 -0.00159 -0.00182 -0.00417
O7 0.00402 -0.00299 -0.00078
O8 0.00002 -0.00206 0.00066
O9 -0.00114 -0.00255 -0.00250
O10 -0.00052 -0.00179 0.00047
O11 0.00172 -0.00363 0.00213
O12 0.00171 -0.00247 0.00148
O13 -0.00002 0.00084 -0.00450
O14 0.00062 0.00187 -0.00653
O15 -0.00430 -0.00392 -0.00676
O16 0.00148 0.00129 -0.00070
O17 -0.00152 -0.00111 -0.00124
O18 -0.00037 -0.00524 -0.00091
O19 -0.00167 -0.00059 0.00194
O20 -0.00008 0.00411 0.00252
O21 0.00240 0.00085 -0.00064
O22 -0.00735 0.00661 -0.00209
O23 -0.00145 0.00138 -0.00447
O24 -0.00213 0.00163 -0.00174
O25 -0.00174 0.00823 -0.00011
O26 0.00372 -0.00205 -0.02926
O27 -0.00215 -0.00416 0.01244
O28 -0.01119 -0.00130 -0.00213
O29 0.02252 -0.02437 -0.00219
O30 0.02096 0.03628 0.08430
O31 -0.00178 0.00367 -0.00354
O32 0.00266 -0.00543 -0.00511
O33 -0.00172 -0.00101 -0.00126
O34 0.00417 0.00295 -0.00091
O35 -0.00149 0.00435 0.00282
O36 0.00073 -0.00061 -0.00069
Si1 0.00136 -0.00967 0.00125
Si2 -0.00223 0.00498 -0.00229
Si3 0.00128 0.00361 0.00617
Ti1 0.00011 -0.00166 0.00586
Ti2 -0.00175 0.00711 0.00635
Ge1 -0.00049 0.01038 -0.00131
Ge2 0.00160 -0.00634 0.00174
Ge3 -0.01629 0.00820 -0.05061
Zr1 -0.00663 0.01069 0.00752
Zr2 0.00461 0.00302 -0.00332
Ba1 0.00098 0.00074 -0.00116
Ba2 -0.00037 0.00077 0.00008
Ba3 -0.00583 -0.01918 -0.01215
Ba4 -0.00032 0.00325 -0.00221
Ba5 -0.00074 0.00110 0.00140
Ba6 0.00024 0.00101 0.00322
Ba7 0.00480 -0.00140 0.00471
Ba8 -0.00450 -0.00579 -0.00522
Ba9 -0.00002 -0.00221 -0.00332
Ba10 0.00046 -0.00375 -0.00661
Ba11 -0.00083 -0.00360 0.00195
Ba12 0.00220 0.00055 0.00368
Pb1 0.00008 0.00194 0.00682
Pb2 -0.00106 -0.00191 0.00213

O31 moved by 0.01500 0.00000 0.00000
O1 0.00697 -0.00592 0.00224
O2 -0.00188 0.00391 0.00405
O3 0.02918 -0.00703 0.04383
O4 0.00291 -0.00106 -0.00163
O5 0.00907 -0.00417 -0.00268
O6 0.00137 0.00153 -0.00098
O7 -0.00046 0.00305 -0.00074
O8 0.00008 -0.00062 0.00112
O9 0.00073 -0.00107 -0.00540
O10 -0.00184 0.00052 0.00123
O11 -0.00348 -0.00159 0.00032
O12 -0.00133 0.00019 -0.00125
O13 0.00262 -0.00412 0.00098
O14 0.01785 -0.03393 -0.00199
O15 -0.00331 -0.00299 -0.00120
O16 0.00640 0.00114 -0.00022
O17 0.00159 -0.00055 0.00081
O18 -0.00095 -0.00021 -0.00157
O19 -0.00055 0.00117 0.00078
O20 -0.00005 0.00551 0.00065
O21 -0.00026 0.00051 -0.00024
O22 -0.01148 0.00514 -0.00229
O23 -0.00033 0.00287 -0.00187
O24 0.00045 0.00256 -0.00033
O25 0.00480 0.00152 0.00050
O26 -0.00509 0.00717 0.00435
O27 0.00013 0.00079 0.00048
O28 0.00292 -0.00070 -0.00114
O29 0.00394 -0.00380 -0.00342
O30 -0.00139 0.00464 -0.00045
O31 -0.16159 0.12237 -0.13463
O32 0.00949 -0.01823 -0.00678
O33 0.01446 0.00245 0.00723
O34 -0.00836 0.00014 -0.00154
O35 -0.00776 0.00768 0.00799
O36 0.00358 -0.00331 0.00313
Si1 0.09362 -0.05677 0.05861
Si2 0.00157 0.00126 -0.00099
Si3 -0.00524 0.00170 0.00328
Ti1 -0.01551 -0.00370 0.00430
Ti2 0.00926 -0.00516 -0.00325
Ge1 -0.00893 0.00515 -0.00121
Ge2 0.00210 -0.00669 0.00179
Ge3 0.00124 -0.00882 -0.00138
Zr1 -0.00630 0.01196 0.00519
Zr2 0.00606 -0.00673 -0.00268
Ba1 -0.00207 -0.00075 0.00642
Ba2 0.00824 -0.00674 0.00036
Ba3 -0.00068 0.00009 -0.00393
Ba4 -0.00252 0.00159 0.00027
Ba5 0.00010 0.00130 -0.00066
Ba6 0.00633 -0.00319 0.00155
Ba7 0.00209 0.00100 -0.00054
Ba8 -0.00726 0.00167 -0.00341
Ba9 -0.00052 0.00021 -0.00337
Ba10 0.00236 -0.00097 -0.00018
Ba11 -0.00222 -0.00402 0.00655
Ba12 -0.00492 0.00223 -0.00142
Pb1 -0.00524 0.00747 0.00839
Pb2 0.02003 -0.01768 0.01701

O31 moved by -0.01500 0.00000 0.00000
O1 -0.00394 -0.00740 0.00231
O2 -0.00247 0.00032 0.00073
O3 -0.03127 0.00657 -0.04040
O4 -0.00417 -0.00120 -0.00038
O5 -0.00308 -0.00116 -0.00039
O6 -0.00284 -0.00361 -0.00137
O7 0.00193 -0.00243 -0.00113
O8 -0.00066 -0.00248 -0.00046
O9 -0.00144 -0.00104 -0.00061
O10 0.00058 -0.00044 -0.00132
O11 0.00263 -0.00273 0.00029
O12 0.00010 0.00096 0.00100
O13 -0.00396 0.00592 -0.00183
O14 -0.01739 0.03396 0.00092
O15 0.00099 0.00185 0.00032
O16 -0.00482 -0.00004 0.00070
O17 -0.00175 0.00135 0.00122
O18 0.00230 -0.00177 0.00311
O19 0.00160 -0.00076 -0.00036
O20 -0.00038 0.00170 0.00128
O21 0.00213 0.00108 0.00016
O22 0.01308 -0.00446 0.00775
O23 0.00173 0.00109 -0.00045
O24 -0.00434 -0.00110 0.00004
O25 -0.00380 0.00273 0.00074
O26 -0.00418 0.00129 0.00330
O27 0.00171 0.00186 0.00203
O28 -0.00075 0.00030 -0.00338
O29 -0.00029 0.00080 0.00031
O30 -0.00179 0.00941 -0.00381
O31 0.16078 -0.12310 0.13501
O32 -0.00645 0.01116 0.00205
O33 -0.01579 -0.00438 -0.00838
O34 0.00967 0.00222 0.00310
O35 0.00515 -0.00074 -0.00394
O36 0.00029 0.00034 -0.00110
Si1 -0.09396 0.05995 -0.06936
Si2 -0.00203 0.00324 -0.00009
Si3 0.00120 0.00053 0.00419
Ti1 0.01354 0.00559 0.00132
Ti2 -0.00227 -0.00192 -0.00404
Ge1 0.00442 0.01103 0.00012
Ge2 -0.00159 -0.00452 0.00105
Ge3 0.00530 -0.01205 -0.00205
Zr1 0.00360 -0.00628 -0.00581
Zr2 -0.00324 0.00243 0.00239
Ba1 0.00315 0.00342 -0.00709
Ba2 -0.00856 0.00680 0.00003
Ba3 0.00062 0.00067 0.00772
Ba4 0.00092 0.00024 -0.00118
Ba5 0.00062 -0.00067 -0.00021
Ba6 -0.00670 0.00290 -0.00009
Ba7 -0.00034 -0.00383 0.00227
Ba8 0.00696 -0.00309 -0.00085
Ba9 0.00096 -0.00097 0.00249
Ba10 -0.00227 -0.00127 0.00152
Ba11 0.00237 0.00411 -0.00583
Ba12 0.00395 -0.00127 0.00046
Pb1 0.00499 -0.00800 -0.00812
Pb2 -0.02076 0.01690 -0.01590

O31 moved by 0.00478 0.01422 0.00000
O1 0.00242 -0.00791 0.00226
O2 0.00005 0.00185 0.00331
O3 0.00249 -0.01396 0.01026
O4 -0.00192 -0.00067 -0.00010
O5 0.00412 -0.00407 -0.00119
O6 0.00203 -0.00068 -0.00089
O7 0.00129 0.00831 -0.00242
O8 0.00080 -0.00171 0.00186
O9 0.00019 -0.00080 -0.00448
O10 -0.00098 -0.00076 0.00294
O11 -0.00112 -0.00488 0.00073
O12 -0.00146 0.00005 0.00193
O13 -0.00362 0.00538 -0.00167
O14 -0.02705 0.02270 0.00080
O15 0.00131 0.00413 0.00096
O16 -0.00103 -0.00096 0.00128
O17 -0.00044 0.00101 0.00092
O18 -0.00007 -0.00249 0.00450
O19 0.00203 0.00391 -0.00091
O20 0.00188 0.00548 0.00030
O21 0.00174 0.00404 0.00030
O22 0.00156 0.03466 -0.04065
O23 0.00304 0.00721 -0.00109
O24 0.00154 -0.00018 0.00114
O25 0.00100 0.00222 -0.00015
O26 -0.00349 0.00493 0.00211
O27 0.00151 0.00179 0.00011
O28 0.00062 -0.00003 -0.00331
O29 0.00012 0.00045 -0.00021
O30 -0.00367 0.00790 -0.00449
O31 0.06459 -0.19318 0.12465
O32 -0.00835 0.00635 0.00154
O33 -0.00436 -0.00837 0.00082
O34 0.00944 0.01779 -0.00731
O35 0.00059 -0.00176 -0.00456
O36 0.00059 0.00123 -0.00220
Si1 -0.02620 0.09781 -0.06124
Si2 -0.00001 0.00327 -0.00301
Si3 -0.00179 -0.00017 0.00526
Ti1 -0.00067 0.00541 0.00091
Ti2 -0.00691 -0.01418 -0.00090
Ge1 -0.00390 0.01009 -0.00185
Ge2 -0.00469 -0.01232 0.00198
Ge3 0.00398 -0.01255 -0.00011
Zr1 0.00368 -0.00485 -0.00519
Zr2 -0.00061 0.00136 0.00010
Ba1 -0.00350 0.00850 0.00100
Ba2 -0.00032 0.00321 -0.00351
Ba3 0.00021 0.00094 0.00181
Ba4 -0.00075 0.00137 -0.00110
Ba5 0.00066 -0.00382 0.00015
Ba6 -0.00327 -0.00017 -0.00412
Ba7 0.00220 -0.00940 0.00218
Ba8 0.00149 -0.00035 -0.00068
Ba9 0.00069 -0.00072 0.00044
Ba10 -0.00141 -0.00151 0.00849
Ba11 -0.00017 0.00686 -0.00032
Ba12 0.00088 -0.00020 0.00034
Pb1 0.00486 -0.00732 -0.00757
Pb2 -0.01186 0.02982 -0.02014

O31 moved by -0.00478 -0.01422 0.00000
O1 0.00059 -0.00536 0.00231
O2 -0.00446 0.00243 0.00148
O3 -0.00362 0.01335 -0.00543
O4 0.00066 -0.00157 -0.00191
O5 0.00188 -0.00126 -0.00189
O6 -0.00354 -0.00133 -0.00147
O7 0.00015 -0.00766 0.00058
O8 -0.00134 -0.00141 -0.00118
O9 -0.00089 -0.00132 -0.00146
O10 -0.00028 0.00084 -0.00305
O11 0.00028 0.00057 -0.00011
O12 0.00027 0.00110 -0.00217
O13 0.00228 -0.00358 0.00083
O14 0.02728 -0.02311 -0.00188
O15 -0.00371 -0.00529 -0.00184
O16 0.00260 0.00202 -0.00081
O17 0.00028 -0.00021 0.00113
O18 0.00137 0.00053 -0.00297
O19 -0.00098 -0.00351 0.00128
O20 -0.00227 0.00167 0.00164
O21 0.00019 -0.00247 -0.00037
O22 0.00008 -0.03299 0.04474
O23 -0.00162 -0.00324 -0.00124
O24 -0.00538 0.00156 -0.00142
O25 0.00001 0.00205 0.00134
O26 -0.00584 0.00361 0.00558
O27 0.00028 0.00085 0.00238
O28 0.00156 -0.00037 -0.00120
O29 0.00352 -0.00346 -0.00290
O30 0.00045 0.00614 0.00023
O31 -0.06529 0.19469 -0.12562
O32 0.01144 -0.01331 -0.00629
O33 0.00275 0.00642 -0.00222
O34 -0.00830 -0.01588 0.00909
O35 -0.00319 0.00876 0.00866
O36 0.00329 -0.00422 0.00423
Si1 0.02441 -0.09698 0.05148
Si2 -0.00049 0.00121 0.00192
Si3 -0.00226 0.00242 0.00218
Ti1 -0.00124 -0.00340 0.00470
Ti2 0.01412 0.00712 -0.00642
Ge1 -0.00060 0.00597 0.00077
Ge2 0.00510 0.00115 0.00087
Ge3 0.00259 -0.00833 -0.00329
Zr1 -0.00641 0.01053 0.00457
Zr2 0.00352 -0.00568 -0.00035
Ba1 0.00426 -0.00576 -0.00159
Ba2 -0.00014 -0.00382 0.00358
Ba3 -0.00025 -0.00018 0.00189
Ba4 -0.00086 0.00045 0.00018
Ba5 -0.00001 0.00450 -0.00103
Ba6 0.00302 0.00032 0.00583
Ba7 -0.00039 0.00652 -0.00045
Ba8 -0.00184 -0.00100 -0.00359
Ba9 -0.00029 -0.00002 -0.00128
Ba10 0.00149 -0.00071 -0.00712
Ba11 0.00069 -0.00685 0.00093
Ba12 -0.00183 0.00112 -0.00130
Pb1 -0.00509 0.00684 0.00786
Pb2 0.01198 -0.03040 0.02163

O31 moved by 0.00237 0.00695 0.01308
O1 0.00338 -0.00530 0.00265
O2 -0.00122 0.00521 0.00672
O3 0.03659 -0.01279 0.02909
O4 0.00031 -0.00040 -0.00136
O5 0.00423 -0.00404 -0.00468
O6 0.00143 0.00000 -0.00389
O7 0.00081 0.00544 0.00106
O8 0.00048 -0.00012 0.00344
O9 -0.00086 -0.00155 -0.00125
O10 0.00088 0.00243 0.00435
O11 -0.00226 -0.00070 0.00633
O12 -0.00201 0.00214 0.00119
O13 -0.00128 0.00187 -0.00151
O14 -0.00866 0.00537 -0.01204
O15 -0.00209 0.00013 -0.00102
O16 0.00172 0.00178 0.00057
O17 -0.00001 0.00078 0.00209
O18 -0.00129 0.00104 0.00255
O19 0.00138 0.00058 0.00438
O20 -0.00084 0.00232 0.00137
O21 -0.00002 0.00227 -0.00037
O22 -0.00278 -0.02153 0.00540
O23 0.00099 0.00338 -0.00406
O24 -0.00016 0.00173 -0.00254
O25 0.00126 0.00119 0.00248
O26 -0.00542 0.00388 0.00475
O27 -0.00076 0.00078 0.00299
O28 0.00187 -0.00091 -0.00112
O29 0.00207 -0.00177 -0.00100
O30 -0.00111 0.00466 -0.00025
O31 -0.08711 0.06092 -0.15412
O32 -0.00028 -0.00282 -0.00862
O33 0.01016 -0.00063 0.00226
O34 -0.00258 -0.00040 -0.00432
O35 -0.00345 0.00288 0.01984
O36 0.00324 -0.00370 0.00332
Si1 0.04028 -0.01762 0.08267
Si2 0.00068 -0.00239 -0.00614
Si3 -0.00236 0.00211 0.00159
Ti1 -0.00803 -0.00201 0.00479
Ti2 0.00565 -0.00554 -0.00135
Ge1 -0.00625 0.00452 0.00046
Ge2 0.00094 -0.00500 0.00299
Ge3 0.00317 -0.00822 -0.00418
Zr1 0.00004 0.00124 0.00110
Zr2 0.00471 -0.00997 -0.01372
Ba1 0.00621 0.00269 0.00181
Ba2 0.00070 -0.00654 0.00327
Ba3 -0.00125 0.00013 -0.00532
Ba4 -0.00071 0.00001 -0.00224
Ba5 -0.00055 -0.00037 -0.00012
Ba6 -0.00074 -0.00256 0.00409
Ba7 -0.00016 -0.00043 0.00205
Ba8 -0.00278 0.00230 -0.00066
Ba9 -0.00106 0.00010 -0.00415
Ba10 0.00130 0.00191 -0.00426
Ba11 0.00312 0.00281 0.00614
Ba12 -0.00129 0.00186 0.00033
Pb1 0.00145 -0.00287 0.00030
Pb2 0.01028 -0.01026 0.02590

O31 moved by -0.00237 -0.00695 -0.01308
O1 -0.00041 -0.00800 0.00191
O2 -0.00319 -0.00095 -0.00193
O3 -0.03897 0.01250 -0.02503
O4 -0.00160 -0.00186 -0.00063
O5 0.00178 -0.00129 0.00160
O6 -0.00294 -0.00204 0.00157
O7 0.00064 -0.00470 -0.00294
O8 -0.00101 -0.00301 -0.00278
O9 0.00016 -0.00057 -0.00471
O10 -0.00214 -0.00236 -0.00445
O11 0.00145 -0.00363 -0.00580
O12 0.00085 -0.00101 -0.00140
O13 -0.00004 -0.00010 0.00068
O14 0.00944 -0.00618 0.01093
O15 -0.00028 -0.00127 0.00013
O16 -0.00012 -0.00070 -0.00011
O17 -0.00014 0.00002 -0.00006
O18 0.00257 -0.00299 -0.00105
O19 -0.00034 -0.00021 -0.00398
O20 0.00044 0.00484 0.00057
O21 0.00196 -0.00069 0.00031
O22 0.00442 0.02269 -0.00006
O23 0.00042 0.00059 0.00173
O24 -0.00368 -0.00033 0.00224
O25 -0.00023 0.00307 -0.00128
O26 -0.00387 0.00465 0.00291
O27 0.00254 0.00186 -0.00050
O28 0.00030 0.00051 -0.00341
O29 0.00156 -0.00122 -0.00208
O30 -0.00209 0.00941 -0.00401
O31 0.08519 -0.05931 0.15090
O32 0.00320 -0.00401 0.00397
O33 -0.01159 -0.00137 -0.00356
O34 0.00391 0.00280 0.00591
O35 0.00086 0.00394 -0.01551
O36 0.00065 0.00071 -0.00128
Si1 -0.03978 0.01844 -0.08962
Si2 -0.00121 0.00693 0.00508
Si3 -0.00169 0.00014 0.00588
Ti1 0.00605 0.00397 0.00084
Ti2 0.00141 -0.00163 -0.00593
Ge1 0.00179 0.01163 -0.00158
Ge2 -0.00051 -0.00617 -0.00015
Ge3 0.00340 -0.01266 0.00079
Zr1 -0.00277 0.00441 -0.00182
Zr2 -0.00176 0.00562 0.01343
Ba1 -0.00549 0.00003 -0.00239
Ba2 -0.00119 0.00609 -0.00326
Ba3 0.00122 0.00061 0.00912
Ba4 -0.00090 0.00182 0.00134
Ba5 0.00121 0.00100 -0.00074
Ba6 0.00057 0.00272 -0.00234
Ba7 0.00197 -0.00240 -0.00035
Ba8 0.00244 -0.00371 -0.00363
Ba9 0.00146 -0.00084 0.00329
Ba10 -0.00122 -0.00415 0.00563
Ba11 -0.00255 -0.00276 -0.00557
Ba12 0.00033 -0.00092 -0.00128
Pb1 -0.00169 0.00242 0.00012
Pb2 -0.01081 0.00964 -0.02559

O32 moved by 0.01500 0.00000 0.00000
O1 0.00347 -0.00476 0.00121
O2 0.00456 0.00224 0.00194
O3 0.00203 -0.00246 0.00386
O4 0.02465 -0.00140 -0.01402
O5 0.00364 0.00185 0.00008
O6 0.00625 -0.00127 0.00009
O7 0.00175 0.00210 -0.00231
O8 -0.00119 -0.00055 -0.00094
O9 -0.00115 0.00020 -0.00434
O10 -0.00116 0.00039 0.00047
O11 -0.00219 -0.00169 0.00098
O12 -0.00755 0.00399 -0.00429
O13 0.00418 -0.01428 0.00558
O14 0.00375 -0.00471 -0.00121
O15 0.00566 0.00072 0.00092
O16 -0.00022 -0.00062 0.00031
O17 -0.00115 0.00028 0.00254
O18 0.00139 -0.00136 0.00045
O19 0.00120 0.00077 0.00070
O20 -0.00033 0.00585 0.00100
O21 -0.00578 0.00657 0.00591
O22 0.00039 -0.00170 0.00432
O23 0.00149 0.00388 0.00009
O24 -0.00312 0.00224 0.00002
O25 0.00076 0.00363 -0.00033
O26 0.00398 0.00154 0.00202
O27 0.00372 0.00169 0.00013
O28 -0.00064 -0.00024 -0.00261
O29 0.00915 -0.01020 -0.01466
O30 0.00019 0.00465 -0.00261
O31 0.00652 -0.01155 0.00177
O32 -0.10611 0.05507 0.07436
O33 -0.01029 -0.00230 0.00118
O34 0.02818 0.01105 -0.00918
O35 -0.00181 0.00284 0.00150
O36 -0.00451 0.00248 -0.00225
Si1 -0.00437 0.00683 -0.00944
Si2 0.00301 0.00016 0.00121
Si3 0.00193 -0.00210 0.00481
Ti1 0.00442 -0.00157 0.00101
Ti2 -0.01408 -0.01026 -0.00137
Ge1 -0.01595 0.00193 0.00043
Ge2 0.00068 -0.00737 0.00040
Ge3 -0.00112 -0.00727 0.00266
Zr1 0.02594 -0.01050 -0.01197
Zr2 -0.00181 -0.00141 0.00054
Ba1 0.00562 -0.00133 -0.00039
Ba2 -0.00512 0.00031 -0.00684
Ba3 -0.00168 0.00111 0.00145
Ba4 -0.00092 -0.00017 0.00242
Ba5 0.00482 -0.00576 0.00106
Ba6 0.00010 0.00100 0.00129
Ba7 -0.00344 0.00131 0.00068
Ba8 -0.00018 0.00061 -0.00199
Ba9 0.00300 -0.00028 0.00078
Ba10 -0.00024 -0.00111 0.00265
Ba11 -0.00432 0.00190 0.00145
Ba12 -0.00131 -0.00139 -0.00434
Pb1 -0.00475 0.00431 -0.00318
Pb2 0.04005 -0.02387 -0.03593

O32 moved by -0.01500 0.00000 0.00000
O1 -0.00052 -0.00854 0.00335
O2 -0.00897 0.00198 0.00279
O3 -0.00377 0.00194 0.00040
O4 -0.02567 -0.00096 0.01174
O5 0.00231 -0.00711 -0.00312
O6 -0.00775 -0.00079 -0.00243
O7 -0.00027 -0.00151 0.00046
O8 0.00063 -0.00259 0.00162
O9 0.00044 -0.00232 -0.00162
O10 -0.00006 -0.00033 -0.00058
O11 0.00141 -0.00268 -0.00041
O12 0.00637 -0.00285 0.00430
O13 -0.00563 0.01612 -0.00647
O14 -0.00329 0.00437 0.00021
O15 -0.00803 -0.00189 -0.00180
O16 0.00175 0.00169 0.00017
O17 0.00097 0.00051 -0.00050
O18 -0.00007 -0.00062 0.00110
O19 -0.00010 -0.00037 -0.00030
O20 -0.00004 0.00134 0.00095
O21 0.00785 -0.00486 -0.00592
O22 0.00128 0.00302 0.00059
O23 -0.00003 0.00007 -0.00242
O24 -0.00075 -0.00083 -0.00029
O25 0.00022 0.00068 0.00156
O26 -0.01324 0.00698 0.00567
O27 -0.00191 0.00097 0.00236
O28 0.00279 -0.00015 -0.00191
O29 -0.00554 0.00732 0.01169
O30 -0.00342 0.00944 -0.00167
O31 -0.00941 0.01468 -0.00527
O32 0.10950 -0.06224 -0.08043
O33 0.00855 0.00024 -0.00257
O34 -0.02729 -0.00880 0.01104
O35 -0.00062 0.00398 0.00235
O36 0.00846 -0.00557 0.00434
Si1 0.00585 -0.00826 0.00314
Si2 -0.00362 0.00446 -0.00233
Si3 -0.00591 0.00431 0.00266
Ti1 -0.00619 0.00354 0.00455
Ti2 0.02118 0.00325 -0.00594
Ge1 0.01151 0.01420 -0.00153
Ge2 -0.00042 -0.00389 0.00244
Ge3 0.00775 -0.01366 -0.00610
Zr1 -0.02868 0.01521 0.01050
Zr2 0.00464 -0.00287 -0.00076
Ba1 -0.00499 0.00415 -0.00016
Ba2 0.00435 -0.00007 0.00715
Ba3 0.00165 -0.00034 0.00237
Ba4 -0.00063 0.00199 -0.00333
Ba5 -0.00421 0.00637 -0.00186
Ba6 -0.00059 -0.00135 0.00004
Ba7 0.00525 -0.00422 0.00105
Ba8 -0.00008 -0.00206 -0.00228
Ba9 -0.00258 -0.00050 -0.00164
Ba10 0.00027 -0.00113 -0.00123
Ba11 0.00499 -0.00184 -0.00101
Ba12 0.00091 0.00226 0.00376
Pb1 0.00461 -0.00487 0.00345
Pb2 -0.04122 0.02500 0.03813

O32 moved by 0.00478 0.01422 0.00000
O1 0.00319 -0.00782 0.00175
O2 -0.00210 0.00165 0.00294
O3 -0.00289 -0.00057 0.00013
O4 -0.00758 -0.01135 -0.00331
O5 0.00683 -0.00180 -0.00171
O6 -0.00071 -0.00201 -0.00230
O7 0.00175 0.00023 -0.00131
O8 0.00083 0.00087 0.00213
O9 0.00097 -0.00184 -0.00633
O10 0.00000 -0.00026 0.00119
O11 -0.00079 -0.00464 -0.00082
O12 0.00206 -0.00733 0.00836
O13 -0.01394 0.02011 -0.00917
O14 -0.00369 0.00479 0.00030
O15 -0.00359 -0.00248 -0.00161
O16 0.00494 0.00531 0.00050
O17 0.00052 -0.00120 -0.00117
O18 0.00056 -0.00099 0.00176
O19 0.00220 0.00059 0.00243
O20 0.00231 0.01352 0.00142
O21 0.01900 0.02133 0.01178
O22 -0.00078 0.00409 0.00089
O23 0.00357 0.00355 -0.00274
O24 -0.00108 0.00695 -0.00123
O25 0.00229 0.00168 0.00559
O26 -0.00285 0.00351 0.00400
O27 -0.00081 0.00104 0.00295
O28 0.00211 0.00025 -0.00135
O29 -0.00807 0.01195 0.01842
O30 -0.00358 0.00978 -0.00147
O31 -0.01286 0.01183 -0.00516
O32 0.02228 -0.11909 -0.07775
O33 0.01115 0.01631 0.01152
O34 0.00132 -0.00595 -0.00349
O35 -0.00194 0.00372 0.00337
O36 0.00397 -0.00654 0.00213
Si1 0.00701 -0.00722 0.00268
Si2 -0.00297 0.00608 -0.00406
Si3 -0.00560 0.00239 0.00397
Ti1 -0.01425 -0.00963 0.00319
Ti2 0.00410 -0.00136 -0.00248
Ge1 -0.00094 0.01213 0.00048
Ge2 -0.01080 -0.01562 -0.00017
Ge3 0.00750 -0.01334 -0.00962
Zr1 -0.00242 0.04346 0.01683
Zr2 0.00250 -0.00276 -0.00358
Ba1 -0.00078 0.00109 0.00547
Ba2 -0.00236 0.00840 0.00096
Ba3 0.00013 0.00016 0.00218
Ba4 -0.00031 0.00283 -0.00125
Ba5 -0.00501 -0.00683 0.00847
Ba6 0.00100 -0.00529 -0.00030
Ba7 0.00364 -0.00269 0.00086
Ba8 -0.00124 -0.00594 -0.00210
Ba9 -0.00141 -0.00102 -0.00783
Ba10 0.00101 -0.00176 0.00135
Ba11 0.00128 0.00023 -0.00096
Ba12 -0.00223 0.00769 0.00027
Pb1 0.00460 -0.00591 0.00647
Pb2 -0.00705 0.02570 0.01657

O32 moved by -0.00478 -0.01422 0.00000
O1 -0.00019 -0.00553 0.00280
O2 -0.00228 0.00258 0.00188
O3 0.00116 -0.00001 0.00414
O4 0.00607 0.00916 0.00145
O5 -0.00082 -0.00356 -0.00134
O6 -0.00078 -0.00006 -0.00004
O7 -0.00031 0.00044 -0.00059
O8 -0.00140 -0.00401 -0.00143
O9 -0.00165 -0.00027 0.00030
O10 -0.00125 0.00033 -0.00128
O11 -0.00005 0.00026 0.00138
O12 -0.00325 0.00853 -0.00844
O13 0.01275 -0.01845 0.00841
O14 0.00418 -0.00516 -0.00130
O15 0.00129 0.00140 0.00075
O16 -0.00338 -0.00425 -0.00001
O17 -0.00068 0.00202 0.00321
O18 0.00076 -0.00098 -0.00020
O19 -0.00116 -0.00013 -0.00207
O20 -0.00271 -0.00633 0.00049
O21 -0.01736 -0.02006 -0.01209
O22 0.00241 -0.00278 0.00403
O23 -0.00218 0.00044 0.00045
O24 -0.00278 -0.00554 0.00099
O25 -0.00128 0.00257 -0.00440
O26 -0.00646 0.00500 0.00363
O27 0.00263 0.00163 -0.00046
O28 0.00005 -0.00065 -0.00321
O29 0.01173 -0.01505 -0.02164
O30 0.00037 0.00429 -0.00283
O31 0.00992 -0.00884 0.00168
O32 -0.02027 0.11381 0.07538
O33 -0.01278 -0.01819 -0.01268
O34 0.00012 0.00840 0.00508
O35 -0.00055 0.00311 0.00052
O36 -0.00004 0.00350 -0.00011
Si1 -0.00553 0.00585 -0.00900
Si2 0.00244 -0.00149 0.00295
Si3 0.00159 -0.00021 0.00356
Ti1 0.01235 0.01163 0.00239
Ti2 0.00287 -0.00585 -0.00481
Ge1 -0.00348 0.00415 -0.00159
Ge2 0.01133 0.00439 0.00299
Ge3 -0.00094 -0.00757 0.00625
Zr1 0.00111 -0.03952 -0.01978
Zr2 0.00036 -0.00158 0.00333
Ba1 0.00154 0.00223 -0.00629
Ba2 0.00194 -0.00820 -0.00060
Ba3 -0.00017 0.00061 0.00165
Ba4 -0.00129 -0.00100 0.00032
Ba5 0.00570 0.00736 -0.00936
Ba6 -0.00146 0.00490 0.00162
Ba7 -0.00184 -0.00026 0.00086
Ba8 0.00093 0.00455 -0.00215
Ba9 0.00184 0.00026 0.00702
Ba10 -0.00094 -0.00049 0.00013
Ba11 -0.00064 -0.00010 0.00142
Ba12 0.00137 -0.00673 -0.00115
Pb1 -0.00483 0.00535 -0.00627
Pb2 0.00589 -0.02587 -0.01587

O32 moved by 0.00237 0.00695 0.01308
O1 0.00073 -0.00951 0.00278
O2 -0.00346 0.00211 0.00505
O3 -0.00277 -0.00131 -0.00034
O4 -0.02675 -0.00991 0.00056
O5 0.00702 -0.00297 -0.00507
O6 -0.00256 -0.00143 -0.00668
O7 0.00114 -0.00231 0.00107
O8 0.00046 -0.00070 0.00890
O9 -0.00053 -0.00644 0.00061
O10 0.00234 0.00058 0.00346
O11 0.00164 -0.00728 0.00245
O12 0.00631 -0.00521 0.03120
O13 -0.01171 0.01833 -0.02003
O14 -0.00283 0.00376 -0.00082
O15 -0.00607 -0.00521 -0.00308
O16 0.00604 0.00551 0.00123
O17 0.00201 -0.00408 -0.00006
O18 0.00097 -0.00195 0.00340
O19 0.00292 0.00064 0.00304
O20 0.00184 0.00829 0.00322
O21 0.02440 0.02414 0.00648
O22 0.00079 0.00336 0.00046
O23 0.00364 0.00232 -0.00560
O24 -0.00179 0.00592 -0.00403
O25 0.00312 0.00269 0.00905
O26 -0.00309 0.00446 0.00631
O27 -0.00179 0.00154 0.00442
O28 0.00510 0.00017 0.00222
O29 -0.01451 0.02013 0.03092
O30 -0.00442 0.01151 -0.00034
O31 -0.01082 0.01140 -0.01167
O32 0.07972 -0.15220 -0.20658
O33 0.01958 0.02558 0.01109
O34 -0.02023 -0.01157 -0.00196
O35 -0.00179 0.00488 0.00380
O36 0.00856 -0.01173 0.02218
Si1 0.00623 -0.00672 0.00421
Si2 -0.00884 0.01074 -0.01523
Si3 -0.01223 0.01281 -0.00513
Ti1 -0.02003 -0.01148 0.00554
Ti2 0.01347 0.00529 -0.00189
Ge1 0.00679 0.01641 0.00236
Ge2 -0.01344 -0.01523 0.00244
Ge3 0.00999 -0.01718 -0.01547
Zr1 -0.00844 0.04068 0.04570
Zr2 0.00270 -0.00462 -0.00780
Ba1 -0.00018 0.00595 0.00636
Ba2 -0.00809 0.00683 0.00707
Ba3 -0.00027 0.00124 0.00005
Ba4 0.00172 0.00419 -0.00599
Ba5 -0.00172 0.00445 0.00618
Ba6 0.00177 -0.00519 0.00014
Ba7 0.00490 -0.00424 0.00252
Ba8 -0.00049 -0.00575 -0.00158
Ba9 -0.00295 -0.00508 -0.01311
Ba10 0.00207 -0.00083 -0.00320
Ba11 0.00222 -0.00200 -0.00046
Ba12 -0.00496 0.00537 0.00649
Pb1 0.00422 -0.00351 0.00696
Pb2 -0.03768 0.04435 0.07623

O32 moved by -0.00237 -0.00695 -0.01308
O1 0.00222 -0.00380 0.00178
O2 -0.00089 0.00213 -0.00025
O3 0.00105 0.00074 0.00462
O4 0.02555 0.00789 -0.00235
O5 -0.00104 -0.00242 0.00195
O6 0.00109 -0.00064 0.00436
O7 0.00033 0.00297 -0.00297
O8 -0.00102 -0.00238 -0.00833
O9 -0.00019 0.00430 -0.00652
O10 -0.00364 -0.00051 -0.00357
O11 -0.00248 0.00297 -0.00185
O12 -0.00764 0.00652 -0.03199
O13 0.01037 -0.01648 0.01953
O14 0.00334 -0.00415 -0.00019
O15 0.00378 0.00412 0.00222
O16 -0.00448 -0.00444 -0.00075
O17 -0.00217 0.00488 0.00209
O18 0.00035 -0.00002 -0.00186
O19 -0.00188 -0.00021 -0.00266
O20 -0.00227 -0.00125 -0.00129
O21 -0.02296 -0.02294 -0.00658
O22 0.00089 -0.00209 0.00447
O23 -0.00225 0.00167 0.00334
O24 -0.00210 -0.00448 0.00374
O25 -0.00211 0.00157 -0.00794
O26 -0.00618 0.00403 0.00131
O27 0.00367 0.00113 -0.00195
O28 -0.00292 -0.00060 -0.00674
O29 0.01837 -0.02347 -0.03458
O30 0.00124 0.00251 -0.00396
O31 0.00797 -0.00843 0.00805
O32 -0.07571 0.14765 0.20146
O33 -0.02093 -0.02715 -0.01228
O34 0.02165 0.01383 0.00340
O35 -0.00057 0.00181 -0.00015
O36 -0.00457 0.00846 -0.01975
Si1 -0.00481 0.00538 -0.01058
Si2 0.00845 -0.00631 0.01427
Si3 0.00820 -0.01052 0.01259
Ti1 0.01808 0.01344 0.00016
Ti2 -0.00655 -0.01250 -0.00543
Ge1 -0.01127 -0.00023 -0.00347
Ge2 0.01399 0.00408 0.00040
Ge3 -0.00353 -0.00366 0.01219
Zr1 0.00886 -0.04070 -0.05131
Zr2 0.00014 0.00030 0.00757
Ba1 0.00087 -0.00304 -0.00698
Ba2 0.00754 -0.00669 -0.00684
Ba3 0.00022 -0.00046 0.00378
Ba4 -0.00335 -0.00240 0.00510
Ba5 0.00237 -0.00398 -0.00697
Ba6 -0.00222 0.00480 0.00120
Ba7 -0.00314 0.00132 -0.00082
Ba8 0.00021 0.00440 -0.00270
Ba9 0.00343 0.00434 0.01231
Ba10 -0.00200 -0.00140 0.00464
Ba11 -0.00159 0.00212 0.00094
Ba12 0.00439 -0.00442 -0.00714
Pb1 -0.00444 0.00295 -0.00669
Pb2 0.03227 -0.04055 -0.06997

O33 moved by 0.01500 0.00000 0.00000
O1 0.00264 -0.00822 -0.00112
O2 0.00174 -0.00112 -0.00187
O3 0.00472 -0.00160 0.00531
O4 -0.00307 -0.00329 -0.00182
O5 0.03367 -0.01639 -0.02600
O6 0.00261 -0.00365 -0.00254
O7 0.00028 -0.00155 -0.00102
O8 -0.00512 0.00549 0.00824
O9 -0.00128 0.00248 -0.00487
O10 -0.00364 -0.00294 -0.00137
O11 -0.00175 -0.00169 0.00137
O12 -0.00192 0.00042 0.00268
O13 -0.00190 0.00573 -0.00434
O14 0.00590 -0.00413 -0.00246
O15 0.00120 -0.00363 -0.00021
O16 0.03198 0.02207 0.00747
O17 -0.00227 0.00417 0.00342
O18 0.00783 -0.00592 0.00515
O19 -0.00022 0.00121 -0.00349
O20 -0.00194 0.00477 -0.00236
O21 0.00115 0.00375 -0.00092
O22 0.00070 -0.00220 0.00433
O23 -0.00156 0.00300 -0.00085
O24 -0.01707 0.02725 -0.01894
O25 0.01971 -0.00717 0.02181
O26 -0.00110 0.00159 0.00276
O27 0.01200 0.00329 0.00200
O28 -0.00187 -0.00002 -0.00350
O29 -0.00081 0.00122 0.00383
O30 0.00024 0.00661 -0.00126
O31 0.01362 -0.00733 0.01257
O32 -0.00791 0.01244 0.01424
O33 -0.20294 -0.09360 0.01303
O34 0.00401 0.00407 0.00115
O35 0.02749 -0.00510 -0.02242
O36 -0.00712 0.01096 -0.00751
Si1 -0.00771 0.01143 -0.01098
Si2 0.00637 0.00345 -0.00576
Si3 0.00731 -0.00514 0.00887
Ti1 0.04667 0.01311 -0.00525
Ti2 -0.00209 -0.00265 -0.00397
Ge1 -0.00728 0.01493 0.00696
Ge2 0.00446 -0.01159 0.00715
Ge3 -0.00284 -0.00919 -0.01121
Zr1 0.00634 -0.00735 -0.00749
Zr2 -0.01110 0.01358 0.01402
Ba1 0.00856 0.00457 0.00111
Ba2 -0.00283 -0.00165 -0.00155
Ba3 -0.00157 0.00145 0.00153
Ba4 -0.00183 -0.00046 -0.00472
Ba5 0.00143 -0.00910 -0.00201
Ba6 0.01309 0.00425 -0.00092
Ba7 -0.00063 -0.00077 0.00143
Ba8 -0.00357 -0.00290 0.00403
Ba9 0.01212 0.00034 -0.00021
Ba10 -0.00162 -0.00441 0.00293
Ba11 -0.01374 0.00253 -0.00234
Ba12 0.00298 0.01353 -0.00127
Pb1 -0.01204 -0.00590 0.00205
Pb2 0.05152 0.02702 0.00716

O33 moved by -0.01500 0.00000 0.00000
O1 0.00032 -0.00510 0.00562
O2 -0.00612 0.00536 0.00667
O3 -0.00645 0.00104 -0.00106
O4 0.00173 0.00100 -0.00018
O5 -0.02708 0.01063 0.02224
O6 -0.00408 0.00154 0.00021
O7 0.00118 0.00218 -0.00085
O8 0.00447 -0.00874 -0.00763
O9 0.00056 -0.00457 -0.00111
O10 0.00247 0.00299 0.00125
O11 0.00095 -0.00269 -0.00082
O12 0.00071 0.00071 -0.00293
O13 0.00051 -0.00382 0.00344
O14 -0.00538 0.00377 0.00143
O15 -0.00353 0.00252 -0.00066
O16 -0.02993 -0.02067 -0.00688
O17 0.00207 -0.00329 -0.00134
O18 -0.00645 0.00394 -0.00355
O19 0.00134 -0.00080 0.00390
O20 0.00158 0.00244 0.00422
O21 0.00078 -0.00213 0.00080
O22 0.00098 0.00351 0.00057
O23 0.00298 0.00101 -0.00146
O24 0.01253 -0.02562 0.01839
O25 -0.01848 0.01129 -0.02028
O26 -0.00820 0.00688 0.00488
O27 -0.01019 -0.00062 0.00051
O28 0.00400 -0.00032 -0.00105
O29 0.00436 -0.00417 -0.00689
O30 -0.00346 0.00747 -0.00303
O31 -0.01661 0.01033 -0.01628
O32 0.01093 -0.01913 -0.01884
O33 0.19978 0.09156 -0.01192
O34 -0.00238 -0.00153 0.00049
O35 -0.03048 0.01204 0.02684
O36 0.01116 -0.01394 0.00965
Si1 0.00916 -0.01281 0.00468
Si2 -0.00693 0.00115 0.00476
Si3 -0.01123 0.00728 -0.00136
Ti1 -0.04253 -0.00705 0.00989
Ti2 0.00909 -0.00446 -0.00333
Ge1 0.00279 0.00134 -0.00797
Ge2 -0.00410 0.00030 -0.00423
Ge3 0.00949 -0.01173 0.00780
Zr1 -0.00889 0.01287 0.00679
Zr2 0.01389 -0.01793 -0.01436
Ba1 -0.00788 -0.00176 -0.00175
Ba2 0.00248 0.00187 0.00199
Ba3 0.00153 -0.00069 0.00230
Ba4 0.00028 0.00227 0.00377
Ba5 -0.00073 0.00968 0.00110
Ba6 -0.01390 -0.00415 0.00216
Ba7 0.00243 -0.00216 0.00030
Ba8 0.00329 0.00143 -0.00819
Ba9 -0.01171 -0.00113 -0.00048
Ba10 0.00164 0.00220 -0.00149
Ba11 0.01433 -0.00238 0.00276
Ba12 -0.00362 -0.01273 0.00023
Pb1 0.01176 0.00522 -0.00179
Pb2 -0.05722 -0.03165 -0.00790

O33 moved by 0.00478 0.01422 0.00000
O1 0.00209 -0.00804 -0.00042
O2 0.00016 -0.00024 0.00012
O3 0.00215 -0.00166 0.00367
O4 -0.00418 -0.00283 0.00031
O5 0.01688 -0.02726 -0.01881
O6 0.00043 -0.00310 -0.00165
O7 -0.00007 0.00450 -0.00121
O8 0.00010 0.01209 0.01490
O9 0.00011 0.00526 -0.00689
O10 -0.00434 -0.00288 0.00260
O11 -0.00146 -0.00106 0.00233
O12 -0.00032 -0.00104 0.00610
O13 -0.00213 0.00775 -0.00462
O14 0.00296 -0.00305 -0.00300
O15 -0.00333 0.00287 -0.00031
O16 0.03046 0.02062 0.00724
O17 -0.00309 0.00713 0.00330
O18 0.00398 -0.00494 0.00620
O19 0.00022 0.00077 -0.00302
O20 -0.00108 0.00461 -0.00342
O21 0.00376 0.00530 -0.00175
O22 0.00018 -0.00150 0.00209
O23 -0.00032 0.00587 -0.00346
O24 0.00152 0.03578 -0.02449
O25 0.00541 -0.00653 0.00961
O26 -0.00516 0.00413 0.00351
O27 0.00564 0.00140 0.00127
O28 -0.00227 0.00106 -0.00570
O29 -0.00107 0.00141 0.00289
O30 -0.00096 0.00741 -0.00217
O31 0.00667 -0.00978 0.00716
O32 -0.00272 0.01917 0.02226
O33 -0.15230 -0.15645 0.01632
O34 0.00446 0.00448 0.00096
O35 0.01789 -0.00979 -0.01611
O36 -0.00226 0.01970 -0.01219
Si1 -0.00389 0.00830 -0.00696
Si2 0.00555 0.00223 -0.01233
Si3 0.00992 -0.01040 0.01334
Ti1 0.02121 0.04374 -0.00372
Ti2 0.00189 -0.00858 -0.00351
Ge1 -0.00442 0.01430 0.00396
Ge2 0.00183 -0.01226 0.00978
Ge3 0.00178 -0.01099 -0.00625
Zr1 0.00565 -0.01099 -0.01190
Zr2 -0.00412 0.01222 0.00775
Ba1 0.00529 0.00808 0.00191
Ba2 -0.00346 -0.00068 -0.00226
Ba3 0.00004 -0.00028 0.00154
Ba4 -0.00259 0.00012 -0.00539
Ba5 -0.00210 -0.01345 -0.00204
Ba6 0.00977 0.00352 -0.00257
Ba7 0.00127 -0.00222 0.00225
Ba8 -0.00351 -0.00235 0.00466
Ba9 0.00600 0.00717 -0.00088
Ba10 -0.00253 -0.00404 0.00353
Ba11 -0.00828 0.00372 -0.00223
Ba12 0.01087 0.00294 -0.00234
Pb1 -0.00794 -0.00947 0.00207
Pb2 0.04378 0.04820 0.00801

O33 moved by -0.00478 -0.01422 0.00000
O1 0.00089 -0.00527 0.00495
O2 -0.00452 0.00446 0.00465
O3 -0.00385 0.00110 0.00063
O4 0.00290 0.00058 -0.00232
O5 -0.01107 0.02135 0.01556
O6 -0.00190 0.00103 -0.00069
O7 0.00150 -0.00388 -0.00068
O8 -0.00068 -0.01507 -0.01408
O9 -0.00083 -0.00741 0.00099
O10 0.00309 0.00291 -0.00273
O11 0.00062 -0.00330 -0.00175
O12 -0.00090 0.00216 -0.00636
O13 0.00079 -0.00591 0.00373
O14 -0.00243 0.00265 0.00197
O15 0.00101 -0.00400 -0.00056
O16 -0.02858 -0.01930 -0.00670
O17 0.00295 -0.00632 -0.00123
O18 -0.00260 0.00292 -0.00461
O19 0.00086 -0.00034 0.00338
O20 0.00070 0.00260 0.00528
O21 -0.00187 -0.00370 0.00161
O22 0.00148 0.00279 0.00283
O23 0.00171 -0.00188 0.00116
O24 -0.00539 -0.03364 0.02354
O25 -0.00466 0.01083 -0.00856
O26 -0.00413 0.00440 0.00415
O27 -0.00387 0.00123 0.00119
O28 0.00447 -0.00140 0.00120
O29 0.00468 -0.00441 -0.00606
O30 -0.00227 0.00669 -0.00213
O31 -0.00943 0.01280 -0.01066
O32 0.00569 -0.02619 -0.02728
O33 0.15152 0.15520 -0.01494
O34 -0.00285 -0.00189 0.00068
O35 -0.02050 0.01689 0.02026
O36 0.00620 -0.02320 0.01464
Si1 0.00531 -0.00959 0.00061
Si2 -0.00599 0.00236 0.01126
Si3 -0.01401 0.01267 -0.00596
Ti1 -0.01770 -0.03856 0.00858
Ti2 0.00513 0.00145 -0.00380
Ge1 -0.00009 0.00190 -0.00502
Ge2 -0.00138 0.00096 -0.00683
Ge3 0.00484 -0.00998 0.00295
Zr1 -0.00834 0.01665 0.01135
Zr2 0.00692 -0.01646 -0.00797
Ba1 -0.00462 -0.00531 -0.00258
Ba2 0.00317 0.00085 0.00271
Ba3 -0.00010 0.00105 0.00228
Ba4 0.00100 0.00174 0.00445
Ba5 0.00282 0.01403 0.00114
Ba6 -0.01041 -0.00339 0.00380
Ba7 0.00052 -0.00070 -0.00050
Ba8 0.00320 0.00094 -0.00886
Ba9 -0.00560 -0.00800 0.00020
Ba10 0.00261 0.00178 -0.00211
Ba11 0.00891 -0.00360 0.00267
Ba12 -0.01171 -0.00234 0.00133
Pb1 0.00764 0.00890 -0.00181
Pb2 -0.05091 -0.05277 -0.00888

O33 moved by 0.00237 0.00695 0.01308
O1 0.00105 -0.00689 0.00254
O2 -0.00198 0.00225 0.00290
O3 0.00149 -0.00105 0.00469
O4 -0.00292 -0.00082 0.00078
O5 -0.00711 -0.01586 -0.00690
O6 -0.00072 -0.00118 -0.00134
O7 0.00002 0.00226 -0.00163
O8 0.00189 0.01221 0.00901
O9 -0.00072 0.00093 -0.00200
O10 -0.00430 0.00146 0.00239
O11 -0.00074 -0.00036 0.00301
O12 0.00092 0.00130 0.00637
O13 -0.00149 0.00404 -0.00169
O14 0.00191 -0.00263 -0.00176
O15 -0.00247 0.00114 -0.00047
O16 0.00902 0.00586 0.00187
O17 -0.00086 0.00209 0.00092
O18 0.00099 -0.00142 0.00131
O19 -0.00104 0.00027 0.00043
O20 -0.00212 0.00043 0.00274
O21 0.00315 0.00408 0.00362
O22 0.00084 -0.00185 0.00377
O23 0.00046 0.00333 -0.00162
O24 -0.00806 0.00110 -0.00838
O25 0.01405 -0.00444 0.00787
O26 -0.00463 0.00346 0.00261
O27 0.00409 0.00201 0.00215
O28 0.00063 -0.00333 -0.00328
O29 0.00206 0.00150 0.00472
O30 -0.00092 0.00642 -0.00123
O31 0.00927 -0.00492 0.00475
O32 0.00097 0.01808 0.01544
O33 -0.06359 -0.06560 -0.06676
O34 0.00276 0.00276 0.00044
O35 -0.00118 -0.00402 -0.00716
O36 -0.00196 0.00190 -0.00649
Si1 -0.00335 0.00718 -0.00819
Si2 0.00290 -0.00134 -0.01018
Si3 0.00322 -0.00011 0.00743
Ti1 0.00642 0.02087 0.02617
Ti2 0.00290 -0.00593 -0.00294
Ge1 -0.00169 0.00892 -0.00068
Ge2 0.00134 -0.00664 0.00089
Ge3 0.00032 -0.00878 -0.00689
Zr1 0.00199 -0.00970 -0.01436
Zr2 0.00310 0.00107 0.00194
Ba1 0.00260 0.00575 -0.01105
Ba2 -0.00240 -0.00184 -0.00283
Ba3 0.00002 0.00025 0.00124
Ba4 -0.00296 -0.00078 -0.00318
Ba5 -0.00114 -0.00501 0.00098
Ba6 0.00396 0.00200 0.00603
Ba7 0.00120 -0.00156 0.00034
Ba8 -0.00116 0.00046 -0.00229
Ba9 0.00284 0.00277 0.01225
Ba10 -0.00044 -0.00121 0.00115
Ba11 -0.00290 0.00103 0.00207
Ba12 0.00565 0.00011 0.00467
Pb1 -0.00240 -0.00323 0.00221
Pb2 0.03120 0.03124 0.02164

O33 moved by -0.00237 -0.00695 -0.01308
O1 0.00194 -0.00642 0.00203
O2 -0.00240 0.00198 0.00187
O3 -0.00324 0.00051 -0.00042
O4 0.00167 -0.00142 -0.00278
O5 0.01294 0.01057 0.00401
O6 -0.00079 -0.00087 -0.00098
O7 0.00143 -0.00164 -0.00026
O8 -0.00239 -0.01512 -0.00832
O9 0.00004 -0.00304 -0.00402
O10 0.00299 -0.00138 -0.00250
O11 -0.00010 -0.00399 -0.00246
O12 -0.00211 -0.00016 -0.00660
O13 0.00016 -0.00228 0.00090
O14 -0.00146 0.00229 0.00078
O15 0.00013 -0.00227 -0.00039
O16 -0.00777 -0.00499 -0.00144
O17 0.00072 -0.00132 0.00108
O18 0.00030 -0.00053 0.00019
O19 0.00208 0.00017 -0.00006
O20 0.00171 0.00674 -0.00075
O21 -0.00126 -0.00251 -0.00364
O22 0.00080 0.00317 0.00116
O23 0.00096 0.00063 -0.00066
O24 0.00409 0.00001 0.00827
O25 -0.01297 0.00867 -0.00674
O26 -0.00466 0.00505 0.00503
O27 -0.00227 0.00065 0.00032
O28 0.00156 0.00290 -0.00126
O29 0.00161 -0.00450 -0.00784
O30 -0.00230 0.00766 -0.00307
O31 -0.01228 0.00795 -0.00833
O32 0.00185 -0.02532 -0.02038
O33 0.06398 0.06561 0.06409
O34 -0.00130 -0.00031 0.00120
O35 -0.00135 0.01094 0.01112
O36 0.00595 -0.00499 0.00865
Si1 0.00487 -0.00861 0.00189
Si2 -0.00338 0.00586 0.00914
Si3 -0.00727 0.00237 0.00009
Ti1 -0.00772 -0.01851 -0.02054
Ti2 0.00416 -0.00117 -0.00436
Ge1 -0.00278 0.00721 -0.00047
Ge2 -0.00091 -0.00457 0.00185
Ge3 0.00624 -0.01215 0.00355
Zr1 -0.00475 0.01544 0.01373
Zr2 -0.00021 -0.00535 -0.00210
Ba1 -0.00203 -0.00308 0.01051
Ba2 0.00214 0.00203 0.00327
Ba3 -0.00005 0.00052 0.00259
Ba4 0.00134 0.00261 0.00231
Ba5 0.00183 0.00572 -0.00183
Ba6 -0.00449 -0.00231 -0.00467
Ba7 0.00060 -0.00137 0.00138
Ba8 0.00089 -0.00185 -0.00204
Ba9 -0.00243 -0.00376 -0.01193
Ba10 0.00051 -0.00104 0.00031
Ba11 0.00360 -0.00096 -0.00161
Ba12 -0.00657 0.00062 -0.00565
Pb1 0.00226 0.00275 -0.00201
Pb2 -0.03413 -0.03282 -0.02117

O34 moved by 0.01500 0.00000 0.00000
O1 0.00336 -0.00706 0.00321
O2 -0.00472 0.00491 0.00767
O3 -0.00368 -0.00011 0.00081
O4 0.01001 0.00060 -0.00047
O5 0.00638 -0.00507 -0.00245
O6 0.01690 -0.00912 0.01848
O7 -0.01145 0.02571 -0.01937
O8 -0.00254 -0.00067 0.00055
O9 -0.00013 -0.00383 -0.00099
O10 -0.00075 0.00253 -0.00057
O11 -0.00232 -0.00085 -0.00270
O12 -0.00143 0.00138 -0.00330
O13 0.00632 -0.00408 0.00410
O14 -0.00198 0.00332 0.00176
O15 0.02848 0.02010 0.00600
O16 0.00330 -0.00256 0.00034
O17 0.00551 -0.00352 -0.00102
O18 -0.00054 0.00359 -0.00290
O19 -0.00055 -0.00018 0.00346
O20 -0.00133 0.00410 0.00185
O21 -0.00234 -0.00252 -0.00135
O22 0.00014 0.00425 0.00072
O23 -0.00357 0.01148 0.00758
O24 -0.00267 -0.00072 -0.00054
O25 0.00384 -0.00046 -0.00071
O26 0.02607 -0.00826 -0.01858
O27 -0.00157 -0.00088 0.00025
O28 0.00678 -0.00141 0.00074
O29 0.00562 -0.00453 -0.00566
O30 -0.00051 0.00560 -0.00549
O31 -0.01047 0.01381 -0.01042
O32 0.02939 -0.01210 -0.02696
O33 0.00222 0.00168 -0.00044
O34 -0.19435 -0.09101 0.01039
O35 -0.01097 0.01955 0.01857
O36 0.01716 -0.01029 0.01526
Si1 0.00963 -0.00681 0.00198
Si2 0.00294 -0.00248 0.00315
Si3 -0.01081 0.01290 -0.00394
Ti1 -0.00634 0.00178 0.00277
Ti2 0.03632 -0.00237 -0.00884
Ge1 -0.00819 0.00897 -0.00998
Ge2 0.00696 -0.00499 -0.00375
Ge3 -0.00178 -0.00362 0.00600
Zr1 -0.01297 0.01904 0.01311
Zr2 0.00926 -0.01176 -0.00767
Ba1 -0.00139 -0.00211 0.00220
Ba2 0.01189 0.00088 -0.00035
Ba3 -0.00343 -0.00171 0.00800
Ba4 -0.00233 0.00173 0.00006
Ba5 0.01360 0.00423 -0.00176
Ba6 0.00088 -0.00950 -0.00052
Ba7 -0.00027 -0.00262 -0.00309
Ba8 -0.00163 0.00033 -0.00250
Ba9 -0.00239 -0.00208 -0.00230
Ba10 0.00836 0.00201 0.00256
Ba11 0.00319 0.01359 -0.00034
Ba12 -0.01447 0.00281 -0.00303
Pb1 -0.01135 -0.00567 0.00201
Pb2 0.06069 0.03412 0.00847

O34 moved by -0.01500 0.00000 0.00000
O1 -0.00038 -0.00625 0.00134
O2 0.00042 -0.00070 -0.00292
O3 0.00200 -0.00050 0.00349
O4 -0.01131 -0.00287 -0.00156
O5 -0.00040 -0.00022 -0.00060
O6 -0.01861 0.00720 -0.02113
O7 0.01357 -0.02531 0.01781
O8 0.00198 -0.00248 0.00011
O9 -0.00059 0.00170 -0.00496
O10 -0.00053 -0.00248 0.00053
O11 0.00147 -0.00353 0.00333
O12 0.00018 -0.00023 0.00306
O13 -0.00773 0.00591 -0.00499
O14 0.00250 -0.00376 -0.00281
O15 -0.03133 -0.02157 -0.00697
O16 -0.00175 0.00361 0.00013
O17 -0.00570 0.00432 0.00308
O18 0.00189 -0.00564 0.00451
O19 0.00164 0.00063 -0.00306
O20 0.00093 0.00310 0.00009
O21 0.00416 0.00414 0.00130
O22 0.00154 -0.00299 0.00421
O23 0.00511 -0.00738 -0.00987
O24 -0.00121 0.00213 0.00027
O25 -0.00287 0.00479 0.00191
O26 -0.03600 0.01720 0.02692
O27 0.00344 0.00357 0.00224
O28 -0.00461 0.00102 -0.00524
O29 -0.00201 0.00155 0.00255
O30 -0.00270 0.00849 0.00126
O31 0.00756 -0.01096 0.00692
O32 -0.02608 0.00527 0.02189
O33 -0.00417 -0.00389 -0.00098
O34 0.19660 0.09287 -0.01111
O35 0.00830 -0.01275 -0.01463
O36 -0.01305 0.00716 -0.01291
Si1 -0.00829 0.00553 -0.00834
Si2 -0.00339 0.00705 -0.00427
Si3 0.00679 -0.01066 0.01139
Ti1 0.00451 0.00020 0.00284
Ti2 -0.03487 -0.00837 0.00222
Ge1 0.00366 0.00721 0.00891
Ge2 -0.00651 -0.00631 0.00654
Ge3 0.00838 -0.01739 -0.00949
Zr1 0.01037 -0.01338 -0.01369
Zr2 -0.00654 0.00756 0.00746
Ba1 0.00206 0.00484 -0.00273
Ba2 -0.01219 -0.00068 0.00067
Ba3 0.00339 0.00254 -0.00429
Ba4 0.00073 0.00010 -0.00097
Ba5 -0.01258 -0.00403 0.00100
Ba6 -0.00135 0.00920 0.00189
Ba7 0.00202 -0.00028 0.00486
Ba8 0.00136 -0.00173 -0.00177
Ba9 0.00286 0.00129 0.00146
Ba10 -0.00834 -0.00431 -0.00100
Ba11 -0.00286 -0.01338 0.00089
Ba12 0.01360 -0.00194 0.00213
Pb1 0.01123 0.00525 -0.00179
Pb2 -0.05630 -0.02944 -0.00707

O34 moved by 0.00478 0.01422 0.00000
O1 0.00216 -0.00625 0.00228
O2 -0.00501 0.00521 0.00691
O3 -0.00412 0.00091 -0.00143
O4 0.00389 -0.00114 -0.00108
O5 0.00248 -0.00264 -0.00173
O6 0.00399 -0.00886 0.00733
O7 0.00690 0.03249 -0.02364
O8 -0.00086 0.00210 -0.00226
O9 -0.00081 -0.00304 -0.00337
O10 0.00188 0.00386 -0.00138
O11 -0.00128 -0.00106 -0.00372
O12 -0.00083 0.00095 -0.00289
O13 0.00277 -0.00294 0.00491
O14 -0.00277 0.00627 0.00156
O15 0.02677 0.01844 0.00584
O16 -0.00148 0.00402 0.00040
O17 0.00247 -0.00238 -0.00145
O18 -0.00076 0.00562 -0.00312
O19 0.00101 -0.00176 0.00679
O20 -0.00096 0.00449 0.00246
O21 -0.00331 -0.00218 0.00271
O22 0.00171 0.00715 -0.00138
O23 0.00232 0.01836 0.01358
O24 -0.00296 0.00518 -0.00054
O25 0.00161 0.00011 0.00020
O26 0.00933 -0.01825 -0.01165
O27 -0.00279 -0.00042 0.00250
O28 0.00403 -0.00155 -0.00088
O29 0.00400 -0.00361 -0.00357
O30 -0.00105 0.00573 -0.00468
O31 -0.00526 0.02279 -0.01534
O32 0.01972 -0.01659 -0.02020
O33 0.00271 0.00205 -0.00066
O34 -0.14948 -0.15336 0.01252
O35 -0.00523 0.02668 0.02692
O36 0.00982 -0.01255 0.00963
Si1 0.01213 -0.01221 0.00663
Si2 -0.00022 -0.00274 0.00543
Si3 -0.00668 0.00967 0.00012
Ti1 -0.00259 -0.00412 0.00321
Ti2 0.01277 0.02910 -0.00881
Ge1 -0.00359 0.00738 -0.00502
Ge2 0.00567 -0.00679 -0.00957
Ge3 0.00128 -0.00428 0.00273
Zr1 -0.00603 0.01731 0.00688
Zr2 0.00879 -0.01531 -0.01246
Ba1 -0.00231 -0.00161 0.00283
Ba2 0.00552 0.00761 -0.00106
Ba3 -0.00335 -0.00117 0.00866
Ba4 -0.00035 0.00011 0.00092
Ba5 0.01065 0.00270 -0.00292
Ba6 -0.00261 -0.01372 -0.00043
Ba7 -0.00083 -0.00213 -0.00378
Ba8 0.00000 -0.00135 -0.00238
Ba9 -0.00306 -0.00096 -0.00301
Ba10 0.00483 0.00566 0.00392
Ba11 0.01136 0.00317 -0.00155
Ba12 -0.00886 0.00399 -0.00285
Pb1 -0.00716 -0.00917 0.00188
Pb2 0.05399 0.05499 0.00912

O34 moved by -0.00478 -0.01422 0.00000
O1 0.00081 -0.00708 0.00230
O2 0.00064 -0.00095 -0.00205
O3 0.00237 -0.00152 0.00568
O4 -0.00514 -0.00109 -0.00089
O5 0.00350 -0.00270 -0.00134
O6 -0.00526 0.00679 -0.00953
O7 -0.00549 -0.03257 0.02245
O8 0.00033 -0.00524 0.00291
O9 0.00010 0.00094 -0.00260
O10 -0.00312 -0.00379 0.00134
O11 0.00045 -0.00331 0.00434
O12 -0.00039 0.00019 0.00268
O13 -0.00419 0.00480 -0.00580
O14 0.00324 -0.00665 -0.00260
O15 -0.02944 -0.01982 -0.00678
O16 0.00301 -0.00296 0.00007
O17 -0.00266 0.00321 0.00351
O18 0.00207 -0.00762 0.00471
O19 0.00008 0.00220 -0.00638
O20 0.00058 0.00269 -0.00054
O21 0.00520 0.00382 -0.00276
O22 -0.00004 -0.00582 0.00623
O23 -0.00091 -0.01458 -0.01608
O24 -0.00087 -0.00376 0.00029
O25 -0.00063 0.00417 0.00100
O26 -0.01844 0.02728 0.01946
O27 0.00459 0.00308 0.00000
O28 -0.00189 0.00116 -0.00367
O29 -0.00039 0.00064 0.00048
O30 -0.00218 0.00835 0.00041
O31 0.00245 -0.01943 0.01154
O32 -0.01676 0.00961 0.01540
O33 -0.00463 -0.00430 -0.00077
O34 0.14938 0.15468 -0.01344
O35 0.00261 -0.01953 -0.02253
O36 -0.00594 0.00941 -0.00749
Si1 -0.01062 0.01079 -0.01285
Si2 -0.00030 0.00732 -0.00657
Si3 0.00268 -0.00751 0.00739
Ti1 0.00073 0.00612 0.00240
Ti2 -0.01059 -0.03907 0.00206
Ge1 -0.00091 0.00884 0.00383
Ge2 -0.00534 -0.00450 0.01242
Ge3 0.00533 -0.01665 -0.00616
Zr1 0.00340 -0.01177 -0.00757
Zr2 -0.00593 0.01095 0.01209
Ba1 0.00292 0.00437 -0.00334
Ba2 -0.00580 -0.00737 0.00136
Ba3 0.00334 0.00193 -0.00491
Ba4 -0.00124 0.00172 -0.00185
Ba5 -0.00979 -0.00255 0.00216
Ba6 0.00212 0.01341 0.00179
Ba7 0.00263 -0.00082 0.00553
Ba8 -0.00026 -0.00006 -0.00188
Ba9 0.00347 0.00021 0.00216
Ba10 -0.00481 -0.00793 -0.00233
Ba11 -0.01081 -0.00275 0.00208
Ba12 0.00794 -0.00308 0.00193
Pb1 0.00706 0.00864 -0.00165
Pb2 -0.04828 -0.05052 -0.00762

O34 moved by 0.00237 0.00695 0.01308
O1 0.00220 -0.00727 0.00321
O2 -0.00181 0.00536 0.00877
O3 -0.00132 -0.00352 0.00112
O4 0.00237 -0.00057 -0.00015
O5 0.00299 -0.00332 -0.00262
O6 0.01189 -0.00690 0.00552
O7 -0.00515 0.00093 -0.00944
O8 -0.00057 -0.00033 -0.00002
O9 -0.00012 -0.00351 -0.00162
O10 0.00139 0.00322 0.00415
O11 -0.00226 -0.00503 0.00195
O12 -0.00221 0.00065 0.00029
O13 -0.00016 0.00044 0.00013
O14 -0.00053 0.00150 -0.00062
O15 0.00752 0.00519 0.00112
O16 -0.00045 0.00215 0.00023
O17 0.00165 -0.00209 -0.00028
O18 -0.00016 0.00224 -0.00051
O19 0.00203 0.00068 0.00672
O20 -0.00026 0.00496 0.00325
O21 -0.00310 0.00233 0.00235
O22 0.00059 0.00282 0.00374
O23 0.00387 0.01737 0.00718
O24 -0.00285 0.00284 -0.00103
O25 0.00052 0.00202 0.00045
O26 -0.01415 -0.00783 -0.00152
O27 -0.00147 0.00159 0.00300
O28 0.00346 -0.00096 0.00023
O29 0.00198 -0.00126 -0.00091
O30 -0.00211 0.00684 -0.00179
O31 -0.00536 0.00496 -0.00945
O32 0.00160 -0.01080 -0.01162
O33 0.00121 0.00054 -0.00113
O34 -0.06437 -0.06644 -0.06513
O35 -0.00143 0.02631 0.02045
O36 0.01278 -0.00795 0.00756
Si1 0.00583 -0.00189 0.00054
Si2 0.00055 0.00132 -0.00145
Si3 -0.00629 0.00890 -0.00131
Ti1 -0.00162 -0.00151 0.00362
Ti2 0.00816 0.01229 0.01935
Ge1 -0.00516 0.00960 -0.00568
Ge2 0.00308 -0.00993 -0.00725
Ge3 0.00389 -0.00964 -0.00187
Zr1 0.00066 0.00620 0.00161
Zr2 0.00507 -0.01487 -0.01490
Ba1 -0.00012 0.00135 0.00021
Ba2 0.00251 0.00303 0.01319
Ba3 -0.00102 0.00161 0.00181
Ba4 -0.00046 0.00083 -0.00097
Ba5 0.00468 0.00256 0.00502
Ba6 -0.00167 -0.00561 0.00208
Ba7 -0.00111 -0.00303 -0.00187
Ba8 -0.00012 -0.00081 -0.00278
Ba9 -0.00210 -0.00235 -0.00359
Ba10 0.00230 0.00368 -0.00985
Ba11 0.00638 -0.00001 0.00552
Ba12 -0.00374 0.00151 0.00136
Pb1 -0.00250 -0.00330 0.00232
Pb2 0.03455 0.03294 0.02131

O34 moved by -0.00237 -0.00695 -0.01308
O1 0.00078 -0.00604 0.00135
O2 -0.00262 -0.00110 -0.00396
O3 -0.00043 0.00301 0.00317
O4 -0.00368 -0.00169 -0.00183
O5 0.00299 -0.00201 -0.00043
O6 -0.01347 0.00488 -0.00779
O7 0.00674 0.00000 0.00741
O8 0.00002 -0.00278 0.00064
O9 -0.00056 0.00137 -0.00435
O10 -0.00263 -0.00314 -0.00430
O11 0.00146 0.00070 -0.00144
O12 0.00105 0.00047 -0.00051
O13 -0.00117 0.00137 -0.00093
O14 0.00099 -0.00184 -0.00036
O15 -0.00961 -0.00614 -0.00196
O16 0.00199 -0.00108 0.00024
O17 -0.00178 0.00286 0.00228
O18 0.00145 -0.00415 0.00200
O19 -0.00097 -0.00026 -0.00631
O20 -0.00011 0.00221 -0.00131
O21 0.00507 -0.00076 -0.00241
O22 0.00105 -0.00152 0.00123
O23 -0.00253 -0.01362 -0.00952
O24 -0.00100 -0.00142 0.00078
O25 0.00050 0.00224 0.00074
O26 0.00505 0.01630 0.00900
O27 0.00323 0.00104 -0.00052
O28 -0.00126 0.00056 -0.00475
O29 0.00164 -0.00171 -0.00217
O30 -0.00112 0.00724 -0.00252
O31 0.00250 -0.00201 0.00594
O32 0.00127 0.00400 0.00701
O33 -0.00297 -0.00265 -0.00029
O34 0.06375 0.06688 0.06815
O35 -0.00104 -0.01895 -0.01617
O36 -0.00865 0.00479 -0.00535
Si1 -0.00436 0.00049 -0.00691
Si2 -0.00109 0.00321 0.00047
Si3 0.00220 -0.00661 0.00876
Ti1 -0.00027 0.00349 0.00198
Ti2 -0.00181 -0.01984 -0.02669
Ge1 0.00071 0.00658 0.00452
Ge2 -0.00271 -0.00128 0.01006
Ge3 0.00269 -0.01122 -0.00147
Zr1 -0.00338 -0.00062 -0.00238
Zr2 -0.00212 0.01045 0.01460
Ba1 0.00074 0.00142 -0.00076
Ba2 -0.00280 -0.00259 -0.01401
Ba3 0.00097 -0.00088 0.00208
Ba4 -0.00114 0.00100 0.00007
Ba5 -0.00392 -0.00198 -0.00590
Ba6 0.00120 0.00517 -0.00075
Ba7 0.00293 0.00011 0.00356
Ba8 -0.00017 -0.00060 -0.00150
Ba9 0.00248 0.00158 0.00275
Ba10 -0.00217 -0.00585 0.01133
Ba11 -0.00576 0.00030 -0.00503
Ba12 0.00274 -0.00056 -0.00231
Pb1 0.00226 0.00268 -0.00204
Pb2 -0.03317 -0.03150 -0.02116

O35 moved by 0.01500 0.00000 0.00000
O1 0.00337 -0.00918 0.00178
O2 0.00556 -0.00754 -0.01160
O3 -0.00261 -0.00029 0.00165
O4 0.00222 -0.00079 -0.00213
O5 0.01124 -0.00558 -0.00366
O6 -0.00042 0.00039 -0.00224
O7 -0.00044 0.00191 -0.00078
O8 0.00043 0.00020 0.00158
O9 -0.00064 -0.00352 -0.00108
O10 -0.00685 0.00538 0.00567
O11 -0.00066 0.00019 0.00044
O12 0.00006 0.00127 0.00059
O13 0.00004 0.00056 -0.00079
O14 -0.00090 -0.00024 0.00103
O15 -0.00208 -0.00181 -0.00035
O16 0.00780 0.00203 0.00168
O17 0.00341 -0.00413 0.00029
O18 0.00554 -0.01667 0.00684
O19 -0.00702 0.00457 -0.00561
O20 -0.00197 0.00395 0.00180
O21 0.00042 0.00112 0.00038
O22 0.00001 0.00187 0.00118
O23 -0.00016 0.00314 -0.00267
O24 -0.00123 0.00283 -0.00171
O25 0.00752 0.00182 0.00201
O26 -0.00376 0.00883 0.00534
O27 0.02596 0.00112 -0.01085
O28 0.00405 -0.00236 -0.00061
O29 0.00851 -0.00126 -0.00199
O30 0.00036 0.00895 -0.00324
O31 -0.00786 0.00563 -0.00523
O32 0.00079 -0.00389 -0.00256
O33 0.02840 0.00956 -0.01157
O34 -0.00891 0.00030 0.00280
O35 -0.11095 0.06477 0.08365
O36 0.01003 -0.01440 0.00461
Si1 0.00460 -0.00396 -0.00201
Si2 0.00003 0.00042 -0.00170
Si3 -0.00728 0.00857 -0.00248
Ti1 -0.01884 -0.00606 0.00553
Ti2 0.00875 -0.00618 -0.00527
Ge1 -0.00696 0.01146 0.00399
Ge2 0.00384 -0.00814 0.00380
Ge3 -0.01056 -0.01681 -0.00061
Zr1 -0.00456 0.00353 0.00025
Zr2 0.02938 -0.01569 -0.01200
Ba1 0.00000 0.00138 0.00165
Ba2 0.00277 0.00025 0.00149
Ba3 0.00001 0.00173 0.00206
Ba4 -0.00522 0.00375 -0.00070
Ba5 0.00075 0.00145 0.00018
Ba6 0.00485 -0.00634 0.00184
Ba7 0.00052 -0.00258 0.00379
Ba8 -0.00180 0.00003 -0.00255
Ba9 -0.00419 -0.00014 -0.00733
Ba10 0.00521 -0.00452 0.00079
Ba11 -0.00127 -0.00190 -0.00443
Ba12 -0.00522 0.00243 0.00073
Pb1 -0.00494 0.00434 -0.00324
Pb2 0.04088 -0.02575 -0.03838

O35 moved by -0.01500 0.00000 0.00000
O1 -0.00038 -0.00415 0.00277
O2 -0.00994 0.01169 0.01628
O3 0.00091 -0.00027 0.00262
O4 -0.00351 -0.00146 0.00013
O5 -0.00529 0.00024 0.00057
O6 -0.00105 -0.00248 -0.00013
O7 0.00191 -0.00128 -0.00110
O8 -0.00103 -0.00331 -0.00091
O9 -0.00008 0.00138 -0.00487
O10 0.00544 -0.00541 -0.00583
O11 -0.00019 -0.00456 0.00011
O12 -0.00130 -0.00011 -0.00083
O13 -0.00139 0.00127 -0.00006
O14 0.00141 -0.00012 -0.00204
O15 -0.00024 0.00067 -0.00053
O16 -0.00621 -0.00091 -0.00119
O17 -0.00355 0.00491 0.00173
O18 -0.00412 0.01469 -0.00525
O19 0.00808 -0.00413 0.00574
O20 0.00154 0.00326 0.00014
O21 0.00146 0.00048 -0.00044
O22 0.00165 -0.00058 0.00373
O23 0.00158 0.00086 0.00034
O24 -0.00267 -0.00137 0.00142
O25 -0.00651 0.00244 -0.00081
O26 -0.00551 -0.00040 0.00229
O27 -0.02441 0.00164 0.01360
O28 -0.00187 0.00193 -0.00392
O29 -0.00485 -0.00170 -0.00104
O30 -0.00357 0.00512 -0.00105
O31 0.00505 -0.00269 0.00179
O32 0.00199 -0.00283 -0.00194
O33 -0.02957 -0.01147 0.00991
O34 0.01035 0.00210 -0.00120
O35 0.10787 -0.05753 -0.07831
O36 -0.00601 0.01115 -0.00247
Si1 -0.00320 0.00261 -0.00431
Si2 -0.00038 0.00415 0.00064
Si3 0.00324 -0.00629 0.00994
Ti1 0.01691 0.00794 0.00009
Ti2 -0.00183 -0.00091 -0.00199
Ge1 0.00244 0.00474 -0.00504
Ge2 -0.00333 -0.00316 -0.00091
Ge3 0.01711 -0.00405 -0.00278
Zr1 0.00191 0.00206 -0.00095
Zr2 -0.02646 0.01232 0.01264
Ba1 0.00066 0.00137 -0.00215
Ba2 -0.00306 -0.00005 -0.00104
Ba3 -0.00007 -0.00094 0.00176
Ba4 0.00362 -0.00194 -0.00022
Ba5 -0.00003 -0.00082 -0.00104
Ba6 -0.00523 0.00600 -0.00057
Ba7 0.00123 -0.00035 -0.00206
Ba8 0.00152 -0.00144 -0.00171
Ba9 0.00506 -0.00068 0.00663
Ba10 -0.00515 0.00220 0.00068
Ba11 0.00139 0.00206 0.00455
Ba12 0.00427 -0.00147 -0.00166
Pb1 0.00469 -0.00489 0.00346
Pb2 -0.04129 0.02448 0.03681

O35 moved by 0.00478 0.01422 0.00000
O1 -0.00040 -0.00398 0.00292
O2 -0.01164 0.01581 0.02190
O3 0.00011 0.00009 0.00303
O4 -0.00238 -0.00139 0.00066
O5 0.00473 -0.00341 -0.00140
O6 0.00097 -0.00133 0.00371
O7 0.00187 0.00639 -0.00171
O8 0.00312 0.00037 -0.00117
O9 -0.00195 0.00220 -0.00461
O10 0.01607 0.01820 0.01246
O11 0.00219 0.00769 0.00098
O12 0.00146 0.00098 0.00225
O13 -0.00077 0.00094 0.00052
O14 0.00075 -0.00178 -0.00261
O15 0.00286 0.00424 -0.00018
O16 -0.00165 -0.00120 -0.00083
O17 -0.00391 0.00535 0.00183
O18 -0.01258 0.01818 -0.00749
O19 0.00307 -0.00901 0.00819
O20 -0.00054 0.00160 -0.00009
O21 0.00140 0.00066 0.00113
O22 0.00184 -0.00041 -0.00033
O23 0.00181 0.00532 0.00033
O24 -0.00072 0.00061 -0.00054
O25 0.00045 0.00118 -0.00050
O26 -0.00080 0.00510 0.00353
O27 -0.00612 -0.00903 -0.00155
O28 -0.00085 -0.00049 -0.00422
O29 0.00184 -0.00195 -0.00106
O30 -0.00007 0.00587 -0.00271
O31 0.00053 -0.00382 -0.00061
O32 0.00069 -0.00304 -0.00086
O33 0.00023 -0.00831 -0.00514
O34 0.01290 0.01878 0.01359
O35 0.02226 -0.10959 -0.07845
O36 -0.00925 0.00842 -0.00243
Si1 -0.00266 0.00078 -0.00298
Si2 -0.01207 -0.00715 -0.00281
Si3 0.00417 -0.00528 0.00949
Ti1 -0.00057 0.00309 0.00380
Ti2 -0.00994 -0.01427 -0.00351
Ge1 0.00203 0.00526 -0.00817
Ge2 -0.00198 -0.00246 -0.00172
Ge3 0.00459 -0.00649 -0.00062
Zr1 -0.00029 0.00217 -0.00370
Zr2 -0.00152 0.04069 0.02031
Ba1 0.00125 0.00080 0.00019
Ba2 -0.00171 -0.00045 -0.00746
Ba3 -0.00116 -0.00473 0.00197
Ba4 0.00172 -0.00030 -0.00044
Ba5 0.00152 -0.00500 -0.00126
Ba6 -0.00572 -0.00743 0.00930
Ba7 0.00146 0.00025 0.00003
Ba8 -0.00003 -0.00092 -0.00189
Ba9 -0.00163 0.00793 0.00057
Ba10 -0.00142 -0.00463 0.00766
Ba11 -0.00169 0.00730 0.00083
Ba12 0.00051 0.00061 -0.00165
Pb1 0.00462 -0.00585 0.00634
Pb2 -0.00700 0.02687 0.01724

O35 moved by -0.00478 -0.01422 0.00000
O1 0.00336 -0.00932 0.00164
O2 0.00723 -0.01146 -0.01702
O3 -0.00183 -0.00064 0.00127
O4 0.00108 -0.00088 -0.00266
O5 0.00127 -0.00191 -0.00164
O6 -0.00246 -0.00072 -0.00604
O7 -0.00042 -0.00575 -0.00019
O8 -0.00365 -0.00351 0.00181
O9 0.00127 -0.00433 -0.00135
O10 -0.01710 -0.01786 -0.01232
O11 -0.00300 -0.01207 -0.00039
O12 -0.00262 0.00013 -0.00246
O13 -0.00059 0.00088 -0.00138
O14 -0.00027 0.00139 0.00160
O15 -0.00520 -0.00536 -0.00070
O16 0.00317 0.00222 0.00130
O17 0.00375 -0.00454 0.00021
O18 0.01374 -0.02000 0.00897
O19 -0.00201 0.00938 -0.00798
O20 0.00017 0.00561 0.00203
O21 0.00050 0.00093 -0.00121
O22 -0.00021 0.00170 0.00532
O23 -0.00038 -0.00132 -0.00268
O24 -0.00313 0.00076 0.00029
O25 0.00055 0.00311 0.00171
O26 -0.00852 0.00343 0.00411
O27 0.00815 0.01162 0.00390
O28 0.00302 0.00011 -0.00030
O29 0.00178 -0.00103 -0.00206
O30 -0.00317 0.00825 -0.00158
O31 -0.00334 0.00673 -0.00279
O32 0.00215 -0.00368 -0.00368
O33 -0.00197 0.00620 0.00376
O34 -0.01159 -0.01658 -0.01224
O35 -0.02400 0.11508 0.08047
O36 0.01331 -0.01155 0.00455
Si1 0.00410 -0.00211 -0.00339
Si2 0.01145 0.01169 0.00176
Si3 -0.00822 0.00751 -0.00201
Ti1 -0.00125 -0.00101 0.00179
Ti2 0.01701 0.00714 -0.00377
Ge1 -0.00648 0.01091 0.00705
Ge2 0.00241 -0.00882 0.00460
Ge3 0.00194 -0.01452 -0.00277
Zr1 -0.00239 0.00348 0.00304
Zr2 0.00307 -0.04349 -0.01836
Ba1 -0.00063 0.00195 -0.00075
Ba2 0.00141 0.00065 0.00786
Ba3 0.00115 0.00548 0.00184
Ba4 -0.00333 0.00216 -0.00047
Ba5 -0.00084 0.00566 0.00041
Ba6 0.00527 0.00721 -0.00796
Ba7 0.00034 -0.00318 0.00172
Ba8 -0.00024 -0.00049 -0.00238
Ba9 0.00215 -0.00870 -0.00134
Ba10 0.00138 0.00194 -0.00603
Ba11 0.00226 -0.00725 -0.00043
Ba12 -0.00145 0.00029 0.00070
Pb1 -0.00478 0.00532 -0.00606
Pb2 0.00661 -0.02678 -0.01729

O35 moved by 0.00237 0.00695 0.01308
O1 -0.00137 -0.00206 0.00402
O2 -0.01882 0.02529 0.03598
O3 0.00319 0.00000 0.00666
O4 -0.00356 -0.00089 0.00215
O5 0.00423 -0.00234 0.00098
O6 0.00179 -0.00029 0.00741
O7 0.00126 0.00499 -0.00427
O8 0.00325 -0.00055 -0.00421
O9 -0.00057 0.00172 -0.00508
O10 0.02171 0.02154 0.00780
O11 0.00217 0.00355 0.00240
O12 0.00226 0.00113 0.00279
O13 -0.00037 -0.00004 0.00224
O14 0.00236 -0.00473 -0.00147
O15 0.00388 0.00448 0.00060
O16 -0.00427 -0.00383 -0.00235
O17 -0.00313 0.00433 0.00073
O18 -0.00996 0.01619 -0.01843
O19 0.00692 -0.00864 0.03465
O20 0.00177 -0.00114 0.00280
O21 0.00358 0.00150 0.00328
O22 0.00034 -0.00500 0.00601
O23 0.00147 0.00401 0.00712
O24 -0.00127 -0.00214 0.00209
O25 -0.00155 0.00186 -0.00497
O26 -0.00055 0.00413 0.00047
O27 -0.02572 -0.00805 0.00171
O28 -0.00078 -0.00126 -0.00475
O29 0.00053 -0.00155 0.00105
O30 -0.00232 0.00406 -0.00173
O31 0.00469 -0.00882 0.01951
O32 0.00063 -0.00171 -0.00018
O33 -0.02173 -0.01399 -0.00300
O34 0.02095 0.02746 0.01320
O35 0.08001 -0.14924 -0.20939
O36 -0.00754 0.00805 -0.00859
Si1 -0.00922 0.01120 -0.01209
Si2 -0.01520 -0.00716 -0.00036
Si3 0.00370 -0.00484 0.01110
Ti1 0.00909 0.00946 0.00395
Ti2 -0.01554 -0.01620 -0.00188
Ge1 0.00495 0.00124 -0.01425
Ge2 -0.00767 0.00288 -0.01315
Ge3 0.01243 -0.00190 0.00123
Zr1 0.00000 0.00027 -0.00791
Zr2 -0.01040 0.04433 0.05322
Ba1 0.00246 0.00158 -0.00419
Ba2 -0.00348 -0.00450 -0.01284
Ba3 -0.00055 -0.00465 0.00259
Ba4 0.00316 -0.00195 0.00128
Ba5 0.00231 -0.00481 -0.00070
Ba6 -0.00263 0.00381 0.00780
Ba7 0.00373 0.00176 -0.00480
Ba8 -0.00045 0.00012 -0.00400
Ba9 -0.00729 0.00641 0.00656
Ba10 -0.00033 0.00294 0.00784
Ba11 -0.00478 0.00487 0.00695
Ba12 0.00151 -0.00156 -0.00120
Pb1 0.00422 -0.00346 0.00672
Pb2 -0.03352 0.04218 0.07096

O35 moved by -0.00237 -0.00695 -0.01308
O1 0.00430 -0.01120 0.00054
O2 0.01421 -0.02067 -0.03061
O3 -0.00492 -0.00052 -0.00239
O4 0.00221 -0.00138 -0.00413
O5 0.00173 -0.00298 -0.00401
O6 -0.00330 -0.00176 -0.00965
O7 0.00022 -0.00438 0.00243
O8 -0.00379 -0.00258 0.00482
O9 -0.00015 -0.00381 -0.00089
O10 -0.02255 -0.02112 -0.00785
O11 -0.00295 -0.00777 -0.00184
O12 -0.00343 0.00001 -0.00301
O13 -0.00099 0.00186 -0.00308
O14 -0.00187 0.00436 0.00047
O15 -0.00623 -0.00561 -0.00147
O16 0.00578 0.00486 0.00282
O17 0.00295 -0.00351 0.00131
O18 0.01127 -0.01821 0.01966
O19 -0.00573 0.00883 -0.03367
O20 -0.00214 0.00828 -0.00090
O21 -0.00163 0.00009 -0.00334
O22 0.00134 0.00632 -0.00113
O23 -0.00005 -0.00007 -0.00934
O24 -0.00261 0.00352 -0.00234
O25 0.00252 0.00242 0.00615
O26 -0.00874 0.00443 0.00724
O27 0.02744 0.01046 0.00056
O28 0.00294 0.00088 0.00022
O29 0.00307 -0.00143 -0.00416
O30 -0.00089 0.01001 -0.00257
O31 -0.00756 0.01197 -0.02332
O32 0.00209 -0.00489 -0.00412
O33 0.02001 0.01208 0.00179
O34 -0.01993 -0.02557 -0.01180
O35 -0.08349 0.15401 0.21350
O36 0.01151 -0.01115 0.01084
Si1 0.01068 -0.01263 0.00579
Si2 0.01455 0.01163 -0.00071
Si3 -0.00770 0.00704 -0.00358
Ti1 -0.01085 -0.00739 0.00166
Ti2 0.02265 0.00912 -0.00552
Ge1 -0.00931 0.01486 0.01303
Ge2 0.00797 -0.01401 0.01590
Ge3 -0.00584 -0.01902 -0.00463
Zr1 -0.00267 0.00536 0.00722
Zr2 0.00995 -0.04289 -0.04825
Ba1 -0.00183 0.00116 0.00366
Ba2 0.00312 0.00467 0.01324
Ba3 0.00050 0.00536 0.00126
Ba4 -0.00472 0.00378 -0.00216
Ba5 -0.00164 0.00547 -0.00018
Ba6 0.00221 -0.00400 -0.00654
Ba7 -0.00189 -0.00464 0.00650
Ba8 0.00019 -0.00154 -0.00027
Ba9 0.00796 -0.00713 -0.00718
Ba10 0.00034 -0.00536 -0.00630
Ba11 0.00507 -0.00480 -0.00680
Ba12 -0.00243 0.00246 0.00024
Pb1 -0.00440 0.00292 -0.00650
Pb2 0.03742 -0.04616 -0.07657

O36 moved by 0.01500 0.00000 0.00000
O1 0.00163 -0.00901 0.00396
O2 -0.00007 -0.00025 0.00050
O3 0.00097 -0.00079 0.00329
O4 -0.00156 -0.00165 -0.00170
O5 0.00230 0.00030 -0.00089
O6 0.00364 -0.00154 -0.00149
O7 0.00349 0.00192 -0.00096
O8 -0.00126 -0.00069 -0.00045
O9 -0.01254 0.00329 -0.00738
O10 -0.00174 -0.00010 -0.00024
O11 -0.00040 -0.00022 0.00000
O12 -0.00163 0.00168 0.00046
O13 -0.00228 0.00172 -0.00287
O14 0.00190 -0.00115 -0.00068
O15 0.00449 -0.00011 -0.00100
O16 -0.00163 -0.00180 -0.00062
O17 0.01736 -0.03377 -0.00078
O18 0.00402 -0.00606 0.00214
O19 -0.00010 -0.00018 -0.00114
O20 -0.00322 0.00405 0.00093
O21 -0.00021 0.00137 0.00128
O22 0.00177 0.00046 0.00023
O23 0.00126 0.00301 -0.00037
O24 -0.00303 0.00372 0.00018
O25 0.00250 0.00489 0.00068
O26 0.00171 0.00276 0.00270
O27 0.00447 0.00153 0.00065
O28 0.03271 -0.00677 0.03964
O29 0.00206 0.00038 0.00020
O30 0.00398 0.00769 -0.00209
O31 0.00028 -0.00056 0.00055
O32 -0.00501 0.00088 0.00408
O33 -0.00995 -0.00242 -0.00281
O34 0.01561 0.00438 0.00851
O35 0.00668 -0.01101 -0.00259
O36 -0.16085 0.11807 -0.13101
Si1 -0.00246 -0.00002 -0.00367
Si2 0.00129 0.00122 -0.00038
Si3 0.09101 -0.05600 0.06622
Ti1 0.00512 -0.00078 0.00322
Ti2 -0.01107 -0.00792 -0.00235
Ge1 -0.00415 0.00971 -0.00011
Ge2 0.00190 -0.00661 0.00106
Ge3 -0.00372 -0.01391 -0.00235
Zr1 0.00348 -0.00198 -0.00295
Zr2 -0.00375 0.00682 0.00564
Ba1 0.00261 0.00154 -0.00126
Ba2 -0.00098 0.00064 -0.00286
Ba3 -0.00718 0.00286 0.00068
Ba4 0.00049 0.00329 -0.00176
Ba5 0.00701 -0.00233 0.00073
Ba6 -0.00062 0.00094 0.00049
Ba7 -0.00083 -0.00087 0.00154
Ba8 -0.00070 -0.00093 -0.00794
Ba9 0.00892 -0.00694 -0.00008
Ba10 -0.00263 -0.00310 0.00714
Ba11 -0.00410 0.00170 -0.00064
Ba12 -0.00168 -0.00335 0.00502
Pb1 -0.00498 0.00761 0.00849
Pb2 0.01969 -0.01560 0.01522

O36 moved by -0.01500 0.00000 0.00000
O1 0.00131 -0.00428 0.00056
O2 -0.00433 0.00451 0.00429
O3 -0.00270 0.00024 0.00099
O4 0.00026 -0.00060 -0.00033
O5 0.00365 -0.00559 -0.00217
O6 -0.00513 -0.00051 -0.00089
O7 -0.00201 -0.00133 -0.00091
O8 0.00072 -0.00242 0.00111
O9 0.01188 -0.00478 0.00086
O10 0.00052 0.00017 0.00014
O11 -0.00037 -0.00416 0.00056
O12 0.00044 -0.00053 -0.00071
O13 0.00090 0.00010 0.00203
O14 -0.00142 0.00078 -0.00032
O15 -0.00686 -0.00106 0.00012
O16 0.00316 0.00286 0.00110
O17 -0.01749 0.03418 0.00287
O18 -0.00270 0.00410 -0.00059
O19 0.00120 0.00060 0.00155
O20 0.00287 0.00310 0.00095
O21 0.00212 0.00020 -0.00136
O22 -0.00011 0.00083 0.00474
O23 0.00019 0.00094 -0.00195
O24 -0.00085 -0.00231 -0.00046
O25 -0.00152 -0.00060 0.00054
O26 -0.01102 0.00575 0.00496
O27 -0.00269 0.00114 0.00185
O28 -0.03013 0.00628 -0.04331
O29 0.00153 -0.00335 -0.00330
O30 -0.00725 0.00640 -0.00220
O31 -0.00302 0.00340 -0.00393
O32 0.00797 -0.00771 -0.00878
O33 0.00833 0.00038 0.00147
O34 -0.01460 -0.00210 -0.00714
O35 -0.00936 0.01819 0.00667
O36 0.16259 -0.11740 0.12929
Si1 0.00394 -0.00136 -0.00264
Si2 -0.00188 0.00331 -0.00068
Si3 -0.09304 0.05363 -0.05426
Ti1 -0.00694 0.00274 0.00237
Ti2 0.01820 0.00090 -0.00496
Ge1 -0.00029 0.00642 -0.00096
Ge2 -0.00155 -0.00458 0.00179
Ge3 0.01034 -0.00702 -0.00106
Zr1 -0.00613 0.00759 0.00231
Zr2 0.00662 -0.01119 -0.00595
Ba1 -0.00201 0.00121 0.00083
Ba2 0.00066 -0.00045 0.00333
Ba3 0.00717 -0.00208 0.00313
Ba4 -0.00203 -0.00156 0.00084
Ba5 -0.00642 0.00287 -0.00175
Ba6 0.00013 -0.00130 0.00085
Ba7 0.00264 -0.00206 0.00018
Ba8 0.00046 -0.00048 0.00370
Ba9 -0.00849 0.00630 -0.00070
Ba10 0.00222 0.00092 -0.00555
Ba11 0.00478 -0.00164 0.00111
Ba12 0.00128 0.00429 -0.00626
Pb1 0.00484 -0.00818 -0.00827
Pb2 -0.02059 0.01627 -0.01570

O36 moved by 0.00478 0.01422 0.00000
O1 -0.00061 -0.00575 -0.00015
O2 -0.00387 0.00412 0.00373
O3 -0.00134 -0.00009 0.00111
O4 -0.00001 -0.00060 -0.00218
O5 0.00413 -0.00208 -0.00336
O6 -0.00023 -0.00090 -0.00198
O7 0.00407 -0.00063 0.00037
O8 0.00221 0.00344 -0.00001
O9 -0.00064 0.03268 -0.04535
O10 0.00000 0.00318 0.00026
O11 0.00163 0.00005 -0.00041
O12 0.00093 0.00421 -0.00069
O13 -0.00124 -0.00067 0.00341
O14 -0.00009 0.00039 -0.00061
O15 -0.00301 -0.00226 0.00067
O16 0.00329 0.00538 0.00175
O17 -0.02665 0.02321 0.00258
O18 -0.00231 0.00344 -0.00041
O19 -0.00035 -0.00052 0.00230
O20 -0.00091 0.00066 0.00139
O21 0.00040 -0.00014 0.00301
O22 0.00135 0.00084 0.00092
O23 0.00174 0.00183 0.00013
O24 -0.00144 0.00921 -0.00127
O25 0.00337 0.00248 0.00090
O26 -0.00342 0.00276 0.00418
O27 -0.00042 0.00183 0.00208
O28 0.00425 -0.01371 0.00541
O29 0.00412 -0.00178 -0.00059
O30 -0.00059 0.00573 -0.00220
O31 -0.00259 0.00410 -0.00482
O32 0.00322 -0.00838 -0.00865
O33 0.00817 0.01626 -0.00914
O34 -0.00282 -0.00602 0.00223
O35 -0.01093 0.01294 0.00573
O36 0.06101 -0.19191 0.11703
Si1 0.00090 -0.00202 -0.00165
Si2 -0.00374 -0.00350 0.00039
Si3 -0.02337 0.09358 -0.04670
Ti1 -0.01151 -0.00986 0.00613
Ti2 0.00388 0.00084 -0.00546
Ge1 -0.00151 0.00589 0.00105
Ge2 0.00041 -0.00457 -0.00099
Ge3 0.00158 -0.00827 -0.00303
Zr1 -0.00347 0.00657 -0.00071
Zr2 0.00655 -0.00952 -0.00511
Ba1 -0.00135 0.00053 0.00754
Ba2 0.00039 -0.00020 0.00100
Ba3 0.00162 0.00064 0.00334
Ba4 0.00033 -0.00732 0.00084
Ba5 -0.00269 0.00068 -0.00519
Ba6 0.00005 -0.00439 0.00119
Ba7 0.00096 -0.00102 0.00019
Ba8 0.00009 -0.00007 -0.00214
Ba9 0.00069 0.00486 -0.00256
Ba10 -0.00421 0.00580 0.00217
Ba11 0.00160 -0.00060 0.00103
Ba12 -0.00051 0.00744 -0.00144
Pb1 0.00485 -0.00729 -0.00769
Pb2 -0.01198 0.02847 -0.01952

O36 moved by -0.00478 -0.01422 0.00000
O1 0.00358 -0.00752 0.00467
O2 -0.00053 0.00014 0.00107
O3 -0.00040 -0.00045 0.00315
O4 -0.00126 -0.00165 0.00018
O5 0.00189 -0.00329 0.00026
O6 -0.00128 -0.00116 -0.00035
O7 -0.00263 0.00128 -0.00224
O8 -0.00278 -0.00655 0.00069
O9 -0.00003 -0.03516 0.04020
O10 -0.00127 -0.00308 -0.00036
O11 -0.00246 -0.00437 0.00097
O12 -0.00211 -0.00303 0.00048
O13 -0.00009 0.00248 -0.00424
O14 0.00057 -0.00076 -0.00041
O15 0.00065 0.00113 -0.00154
O16 -0.00168 -0.00428 -0.00126
O17 0.02674 -0.02236 -0.00046
O18 0.00361 -0.00539 0.00196
O19 0.00142 0.00093 -0.00190
O20 0.00054 0.00648 0.00048
O21 0.00151 0.00172 -0.00307
O22 0.00030 0.00046 0.00398
O23 -0.00033 0.00214 -0.00246
O24 -0.00241 -0.00783 0.00095
O25 -0.00234 0.00174 0.00032
O26 -0.00590 0.00575 0.00349
O27 0.00221 0.00081 0.00042
O28 -0.00268 0.01336 -0.01047
O29 -0.00047 -0.00124 -0.00251
O30 -0.00267 0.00830 -0.00210
O31 -0.00017 -0.00124 0.00143
O32 -0.00027 0.00150 0.00388
O33 -0.00962 -0.01782 0.00758
O34 0.00410 0.00831 -0.00062
O35 0.00819 -0.00587 -0.00165
O36 -0.05904 0.19024 -0.11729
Si1 0.00057 0.00062 -0.00463
Si2 0.00324 0.00798 -0.00147
Si3 0.02245 -0.09343 0.05739
Ti1 0.00945 0.01179 -0.00049
Ti2 0.00321 -0.00798 -0.00184
Ge1 -0.00295 0.01025 -0.00215
Ge2 0.00000 -0.00660 0.00386
Ge3 0.00504 -0.01252 -0.00038
Zr1 0.00074 -0.00093 0.00003
Zr2 -0.00364 0.00516 0.00482
Ba1 0.00197 0.00219 -0.00800
Ba2 -0.00067 0.00038 -0.00056
Ba3 -0.00159 0.00006 0.00049
Ba4 -0.00194 0.00910 -0.00175
Ba5 0.00312 -0.00064 0.00391
Ba6 -0.00048 0.00399 0.00015
Ba7 0.00085 -0.00189 0.00154
Ba8 -0.00036 -0.00133 -0.00200
Ba9 -0.00011 -0.00477 0.00215
Ba10 0.00413 -0.00803 -0.00067
Ba11 -0.00093 0.00070 -0.00056
Ba12 -0.00028 -0.00643 0.00034
Pb1 -0.00502 0.00668 0.00789
Pb2 0.01033 -0.02805 0.01876

O36 moved by 0.00237 0.00695 0.01308
O1 0.00195 -0.00894 0.00410
O2 -0.00194 0.00187 0.00292
O3 -0.00011 -0.00099 0.00328
O4 -0.00225 -0.00161 0.00080
O5 0.00220 -0.00298 -0.00060
O6 -0.00009 -0.00192 0.00071
O7 0.00263 0.00111 -0.00317
O8 0.00014 -0.00012 -0.00271
O9 -0.00321 -0.02345 0.00014
O10 -0.00162 0.00159 -0.00036
O11 -0.00104 -0.00328 0.00059
O12 0.00052 0.00186 0.00388
O13 -0.00243 0.00288 0.00140
O14 0.00030 0.00016 0.00058
O15 -0.00038 0.00069 -0.00009
O16 -0.00020 0.00142 -0.00036
O17 -0.00930 0.00651 -0.01026
O18 0.00004 0.00002 -0.00034
O19 -0.00108 0.00180 0.00126
O20 -0.00210 0.00440 0.00750
O21 0.00261 0.00338 0.00432
O22 0.00023 0.00015 0.00410
O23 0.00146 0.00351 0.00161
O24 -0.00161 0.00576 0.00247
O25 0.00271 0.00320 -0.00229
O26 -0.00348 0.00296 0.00070
O27 0.00192 0.00201 0.00084
O28 0.03845 -0.01239 0.02326
O29 0.00288 0.00153 0.00279
O30 0.00046 0.00838 -0.00176
O31 -0.00012 -0.00084 0.00064
O32 -0.00057 -0.00376 0.01490
O33 -0.00398 -0.00254 -0.00577
O34 0.01119 0.00143 0.00371
O35 -0.00285 0.00379 -0.00423
O36 -0.08293 0.05186 -0.14868
Si1 0.00043 0.00031 -0.00532
Si2 -0.00033 0.00245 0.00087
Si3 0.03645 -0.01462 0.08678
Ti1 0.00119 -0.00119 0.00497
Ti2 -0.00318 -0.00663 -0.00203
Ge1 -0.00234 0.01024 -0.00301
Ge2 0.00110 -0.00988 -0.00426
Ge3 -0.00109 -0.01414 -0.00058
Zr1 0.00155 -0.00526 -0.01365
Zr2 0.00287 -0.00379 0.00157
Ba1 0.00161 0.00451 -0.00538
Ba2 -0.00138 0.00046 -0.00361
Ba3 -0.00246 0.00334 0.00345
Ba4 -0.00185 0.00188 0.00084
Ba5 0.00007 -0.00141 0.00337
Ba6 -0.00114 -0.00086 0.00108
Ba7 0.00103 -0.00235 -0.00094
Ba8 -0.00138 -0.00081 -0.00906
Ba9 0.00180 -0.00515 0.00386
Ba10 0.00566 0.00032 0.00324
Ba11 -0.00051 0.00145 0.00104
Ba12 0.00220 0.00316 0.00570
Pb1 0.00154 -0.00297 0.00004
Pb2 0.00976 -0.00849 0.02517

O36 moved by -0.00237 -0.00695 -0.01308
O1 0.00101 -0.00436 0.00042
O2 -0.00244 0.00238 0.00186
O3 -0.00163 0.00044 0.00099
O4 0.00099 -0.00062 -0.00280
O5 0.00378 -0.00237 -0.00246
O6 -0.00144 -0.00014 -0.00304
O7 -0.00120 -0.00046 0.00132
O8 -0.00069 -0.00300 0.00338
O9 0.00251 0.02147 -0.00653
O10 0.00033 -0.00150 0.00025
O11 0.00024 -0.00105 -0.00003
O12 -0.00170 -0.00066 -0.00411
O13 0.00112 -0.00108 -0.00221
O14 0.00019 -0.00053 -0.00158
O15 -0.00202 -0.00183 -0.00076
O16 0.00179 -0.00034 0.00085
O17 0.00884 -0.00527 0.01240
O18 0.00125 -0.00194 0.00187
O19 0.00212 -0.00136 -0.00089
O20 0.00171 0.00275 -0.00552
O21 -0.00070 -0.00179 -0.00439
O22 0.00142 0.00115 0.00081
O23 -0.00007 0.00046 -0.00393
O24 -0.00225 -0.00445 -0.00274
O25 -0.00169 0.00105 0.00347
O26 -0.00584 0.00556 0.00697
O27 -0.00011 0.00066 0.00164
O28 -0.03567 0.01175 -0.02761
O29 0.00078 -0.00453 -0.00590
O30 -0.00368 0.00568 -0.00254
O31 -0.00264 0.00371 -0.00405
O32 0.00350 -0.00295 -0.01987
O33 0.00234 0.00047 0.00440
O34 -0.01006 0.00091 -0.00219
O35 0.00028 0.00316 0.00822
O36 0.08602 -0.05372 0.15048
Si1 0.00105 -0.00171 -0.00099
Si2 -0.00018 0.00202 -0.00193
Si3 -0.03951 0.01475 -0.07864
Ti1 -0.00309 0.00323 0.00061
Ti2 0.01033 -0.00047 -0.00529
Ge1 -0.00213 0.00590 0.00191
Ge2 -0.00066 -0.00135 0.00709
Ge3 0.00766 -0.00674 -0.00280
Zr1 -0.00432 0.01093 0.01301
Zr2 0.00003 -0.00055 -0.00177
Ba1 -0.00100 -0.00177 0.00492
Ba2 0.00111 -0.00030 0.00407
Ba3 0.00248 -0.00258 0.00039
Ba4 0.00023 -0.00014 -0.00173
Ba5 0.00029 0.00147 -0.00466
Ba6 0.00071 0.00050 0.00025
Ba7 0.00078 -0.00058 0.00266
Ba8 0.00110 -0.00057 0.00481
Ba9 -0.00117 0.00511 -0.00420
Ba10 -0.00569 -0.00254 -0.00175
Ba11 0.00118 -0.00137 -0.00058
Ba12 -0.00305 -0.00218 -0.00675
Pb1 -0.00170 0.00232 0.00002
Pb2 -0.01082 0.00900 -0.02486

Si1 moved by 0.01500 0.00000 0.00000
O1 -0.00643 -0.00967 0.00167
O2 -0.00206 -0.00370 -0.00009
O3 0.22215 0.13418 0.11107
O4 -0.00338 -0.00263 -0.00062
O5 -0.00382 -0.00199 0.00108
O6 -0.00244 -0.00721 0.00115
O7 0.00469 -0.00221 0.00023
O8 -0.00243 -0.00081 0.00075
O9 -0.00460 0.00002 -0.00009
O10 0.00212 0.00079 -0.00070
O11 0.00499 0.00476 0.00539
O12 -0.00196 0.00342 -0.00067
O13 -0.00642 0.00953 -0.00392
O14 0.09894 -0.06246 -0.05616
O15 0.00842 0.00949 0.00046
O16 -0.00846 -0.00214 0.00267
O17 -0.00330 0.00165 0.00149
O18 0.00563 -0.00647 0.01096
O19 0.00097 -0.00612 0.00295
O20 -0.00834 0.00029 0.00172
O21 -0.00205 -0.00120 -0.00047
O22 0.24723 0.14598 -0.11779
O23 -0.00102 -0.00506 -0.00374
O24 -0.00914 0.00157 -0.00309
O25 -0.00140 0.00264 0.00022
O26 -0.00140 0.00169 0.00249
O27 0.00362 0.00217 0.00194
O28 -0.00273 0.00090 -0.00480
O29 0.00041 0.00132 -0.00128
O30 0.00372 0.01315 -0.00705
O31 0.09327 -0.05860 0.05999
O32 -0.00364 0.00492 0.00049
O33 -0.00923 -0.00300 -0.00281
O34 0.00960 0.01012 0.00025
O35 0.00262 -0.00141 -0.00749
O36 -0.00123 -0.00028 0.00062
Si1 -0.73315 -0.16217 0.00504
Si2 0.00064 -0.00199 -0.00168
Si3 0.00542 -0.00024 0.00351
Ti1 0.01325 0.00137 0.00316
Ti2 -0.01261 -0.00251 -0.00386
Ge1 0.01001 0.01780 -0.00010
Ge2 0.01330 0.00578 0.00098
Ge3 0.00479 -0.01377 -0.00032
Zr1 0.00529 -0.00689 0.00008
Zr2 -0.00912 0.01091 -0.00037
Ba1 0.03195 -0.00908 -0.00766
Ba2 -0.01476 0.00567 -0.00502
Ba3 -0.00038 0.00134 0.01751
Ba4 0.00238 0.00015 -0.00176
Ba5 0.00391 -0.00165 -0.00088
Ba6 0.00191 0.01436 0.02277
Ba7 -0.01427 0.00409 0.00613
Ba8 0.03023 -0.01009 0.00526
Ba9 0.00340 -0.00087 0.00062
Ba10 0.00004 -0.00012 -0.01609
Ba11 0.00211 0.01488 -0.02181
Ba12 0.00302 -0.00180 -0.00022
Pb1 0.01501 -0.01960 -0.02132
Pb2 0.01472 -0.01914 0.01925

Si1 moved by -0.01500 0.00000 0.00000
O1 0.00939 -0.00355 0.00291
O2 -0.00236 0.00794 0.00489
O3 -0.23492 -0.14687 -0.11654
O4 0.00211 0.00042 -0.00140
O5 0.00985 -0.00334 -0.00421
O6 0.00095 0.00519 -0.00348
O7 -0.00322 0.00279 -0.00207
O8 0.00186 -0.00230 -0.00010
O9 0.00389 -0.00214 -0.00582
O10 -0.00333 -0.00069 0.00060
O11 -0.00581 -0.00902 -0.00472
O12 0.00075 -0.00225 0.00042
O13 0.00493 -0.00760 0.00294
O14 -0.10097 0.06666 0.05929
O15 -0.01059 -0.01047 -0.00134
O16 0.00985 0.00308 -0.00219
O17 0.00313 -0.00085 0.00055
O18 -0.00422 0.00441 -0.00924
O19 0.00014 0.00656 -0.00254
O20 0.00798 0.00681 0.00023
O21 0.00394 0.00276 0.00039
O22 -0.23275 -0.13194 0.11232
O23 0.00244 0.00901 0.00145
O24 0.00523 -0.00016 0.00275
O25 0.00240 0.00163 0.00098
O26 -0.00791 0.00687 0.00520
O27 -0.00185 0.00045 0.00054
O28 0.00492 -0.00130 0.00033
O29 0.00322 -0.00434 -0.00183
O30 -0.00692 0.00082 0.00291
O31 -0.09431 0.05788 -0.05976
O32 0.00659 -0.01174 -0.00518
O33 0.00765 0.00104 0.00142
O34 -0.00834 -0.00785 0.00135
O35 -0.00519 0.00834 0.01158
O36 0.00517 -0.00277 0.00150
Si1 0.73361 0.15926 0.00051
Si2 -0.00113 0.00645 0.00060
Si3 -0.00946 0.00249 0.00389
Ti1 -0.01511 0.00063 0.00255
Ti2 0.01963 -0.00462 -0.00347
Ge1 -0.01443 -0.00173 -0.00102
Ge2 -0.01296 -0.01693 0.00184
Ge3 0.00177 -0.00707 -0.00311
Zr1 -0.00796 0.01249 -0.00066
Zr2 0.01197 -0.01521 0.00005
Ba1 -0.03077 0.01160 0.00699
Ba2 0.01444 -0.00537 0.00548
Ba3 0.00035 -0.00063 -0.01379
Ba4 -0.00396 0.00166 0.00083
Ba5 -0.00321 0.00233 0.00001
Ba6 -0.00239 -0.01461 -0.02118
Ba7 0.01608 -0.00711 -0.00438
Ba8 -0.03107 0.00892 -0.00967
Ba9 -0.00300 0.00012 -0.00148
Ba10 0.00001 -0.00207 0.01743
Ba11 -0.00144 -0.01492 0.02255
Ba12 -0.00397 0.00269 -0.00072
Pb1 -0.01515 0.01910 0.02159
Pb2 -0.01560 0.01906 -0.01891

Si1 moved by 0.00478 0.01422 0.00000
O1 -0.00645 -0.00867 0.00105
O2 -0.00522 -0.00406 -0.00101
O3 0.19499 0.19822 0.11836
O4 -0.00193 -0.00565 -0.00114
O5 -0.00090 -0.00013 0.00104
O6 -0.00622 -0.00900 0.00176
O7 0.00144 -0.00054 -0.00212
O8 0.00021 -0.00226 -0.00207
O9 -0.00152 0.00021 -0.00285
O10 -0.00120 -0.00151 -0.00295
O11 0.00712 0.00079 -0.00569
O12 0.00212 -0.00133 -0.00027
O13 0.00440 -0.00544 0.00183
O14 -0.02961 0.09984 0.04828
O15 -0.00431 -0.00756 -0.00501
O16 0.00934 0.00516 -0.00321
O17 -0.00091 -0.00044 -0.00053
O18 -0.00158 0.00063 -0.00853
O19 -0.00242 -0.00604 0.00358
O20 -0.00729 0.00127 0.00223
O21 -0.00004 -0.00392 0.00009
O22 0.21746 0.20229 -0.11963
O23 -0.00455 -0.00591 -0.00400
O24 -0.00554 0.00328 -0.00280
O25 0.00082 0.00138 0.00276
O26 -0.00450 0.00319 0.00550
O27 0.00017 -0.00005 0.00425
O28 0.00051 0.00113 -0.00210
O29 0.00457 -0.00349 -0.00161
O30 0.00563 0.00997 0.00459
O31 -0.02565 0.09803 -0.05256
O32 0.00697 -0.00971 -0.00456
O33 0.00802 0.00346 0.00246
O34 -0.00235 -0.00550 0.00542
O35 -0.00316 0.00440 0.01120
O36 0.00158 -0.00265 0.00270
Si1 -0.38516 -0.68296 0.00448
Si2 -0.00242 0.00681 0.00338
Si3 -0.00086 0.00168 0.00346
Ti1 -0.00567 -0.00836 0.00271
Ti2 0.00877 0.00632 -0.00367
Ge1 0.01156 0.02007 0.00081
Ge2 0.01327 0.00653 -0.00002
Ge3 0.00171 -0.00597 -0.00569
Zr1 -0.00673 0.01122 -0.00041
Zr2 0.00434 -0.00105 -0.00007
Ba1 0.00407 -0.01096 0.00258
Ba2 -0.00474 0.04245 0.00590
Ba3 0.00327 -0.00215 0.02036
Ba4 -0.00051 0.00185 0.00167
Ba5 0.00004 0.00243 0.00014
Ba6 0.01284 -0.00234 0.02260
Ba7 -0.00321 0.04093 -0.00587
Ba8 0.00332 -0.01307 -0.00533
Ba9 0.00023 0.00079 -0.00255
Ba10 0.00313 -0.00383 -0.01678
Ba11 0.01482 -0.00145 -0.02296
Ba12 -0.00075 0.00269 -0.00106
Pb1 -0.01017 0.01920 0.02139
Pb2 -0.01117 0.01984 -0.01948

Si1 moved by -0.00478 -0.01422 0.00000
O1 0.00938 -0.00466 0.00350
O2 0.00086 0.00829 0.00585
O3 -0.21345 -0.20920 -0.12584
O4 0.00069 0.00338 -0.00086
O5 0.00692 -0.00523 -0.00412
O6 0.00481 0.00697 -0.00411
O7 0.00002 0.00116 0.00024
O8 -0.00081 -0.00085 0.00274
O9 0.00082 -0.00233 -0.00311
O10 -0.00005 0.00160 0.00288
O11 -0.00801 -0.00512 0.00636
O12 -0.00336 0.00249 0.00003
O13 -0.00583 0.00740 -0.00279
O14 0.02750 -0.09828 -0.04675
O15 0.00210 0.00651 0.00407
O16 -0.00796 -0.00420 0.00375
O17 0.00076 0.00124 0.00255
O18 0.00300 -0.00267 0.01025
O19 0.00347 0.00647 -0.00313
O20 0.00694 0.00594 -0.00030
O21 0.00188 0.00554 -0.00016
O22 -0.19918 -0.19167 0.11356
O23 0.00590 0.00986 0.00168
O24 0.00163 -0.00183 0.00250
O25 0.00020 0.00288 -0.00154
O26 -0.00479 0.00533 0.00216
O27 0.00164 0.00268 -0.00174
O28 0.00167 -0.00152 -0.00242
O29 -0.00092 0.00050 -0.00149
O30 -0.00876 0.00405 -0.00874
O31 0.02517 -0.09683 0.05169
O32 -0.00408 0.00285 -0.00011
O33 -0.00958 -0.00543 -0.00380
O34 0.00364 0.00785 -0.00389
O35 0.00059 0.00252 -0.00711
O36 0.00235 -0.00039 -0.00061
Si1 0.38701 0.68246 0.00652
Si2 0.00195 -0.00233 -0.00448
Si3 -0.00318 0.00056 0.00399
Ti1 0.00381 0.01036 0.00294
Ti2 -0.00175 -0.01345 -0.00359
Ge1 -0.01611 -0.00384 -0.00197
Ge2 -0.01277 -0.01781 0.00280
Ge3 0.00482 -0.01488 0.00226
Zr1 0.00407 -0.00562 -0.00017
Zr2 -0.00150 -0.00325 -0.00033
Ba1 -0.00348 0.01372 -0.00308
Ba2 0.00455 -0.04310 -0.00562
Ba3 -0.00334 0.00291 -0.01660
Ba4 -0.00109 -0.00001 -0.00261
Ba5 0.00070 -0.00179 -0.00101
Ba6 -0.01321 0.00191 -0.02101
Ba7 0.00489 -0.04299 0.00743
Ba8 -0.00356 0.01166 0.00108
Ba9 0.00019 -0.00156 0.00168
Ba10 -0.00303 0.00159 0.01817
Ba11 -0.01428 0.00161 0.02369
Ba12 -0.00023 -0.00176 0.00012
Pb1 0.00988 -0.01984 -0.02114
Pb2 0.01047 -0.01978 0.01983

Si1 moved by 0.00237 0.00695 0.01308
O1 -0.00720 -0.00921 0.00093
O2 -0.00398 -0.00482 -0.00216
O3 0.18739 0.17080 0.17468
O4 -0.00407 -0.00445 0.00027
O5 0.00078 -0.00007 0.00314
O6 -0.00455 -0.00847 0.00516
O7 0.00041 -0.00142 -0.00577
O8 0.00055 -0.00435 -0.00499
O9 0.00087 -0.00063 -0.00465
O10 -0.00282 -0.00417 -0.00442
O11 0.00888 -0.01009 -0.01078
O12 0.00307 -0.00379 0.00188
O13 0.00632 -0.00834 0.00416
O14 -0.07240 0.11994 0.12744
O15 -0.00644 -0.01051 -0.00361
O16 0.01058 0.00350 -0.00440
O17 -0.00031 -0.00149 -0.00265
O18 -0.00108 -0.00049 -0.01242
O19 -0.00066 0.00078 -0.00089
O20 0.00106 0.00412 0.00079
O21 0.00330 -0.00044 0.00135
O22 0.00275 0.02412 0.05996
O23 -0.00085 0.00157 0.00236
O24 -0.00353 0.00072 0.00193
O25 0.00005 0.00438 -0.00219
O26 -0.00321 0.00476 -0.00039
O27 0.00312 0.00459 -0.00039
O28 -0.00139 0.00050 -0.00388
O29 0.00028 0.00149 0.00145
O30 -0.00398 0.01798 -0.00727
O31 0.04237 -0.02235 0.08655
O32 -0.00134 0.00074 0.00115
O33 -0.00338 -0.00001 -0.00232
O34 0.00371 0.00535 0.00203
O35 -0.00117 0.00376 -0.00259
O36 0.00132 -0.00055 -0.00103
Si1 -0.17253 -0.33283 -0.49352
Si2 -0.00413 0.01459 0.00669
Si3 -0.00139 0.00139 0.00809
Ti1 -0.00248 -0.00365 0.00135
Ti2 0.00551 0.00118 -0.00360
Ge1 0.01320 0.02298 -0.00150
Ge2 -0.00173 -0.00868 -0.00085
Ge3 0.00541 -0.01803 0.00178
Zr1 -0.00371 0.00610 -0.01056
Zr2 0.00233 -0.00130 0.01208
Ba1 -0.00350 0.00170 -0.00698
Ba2 -0.00857 0.02987 -0.00733
Ba3 0.01007 0.00507 0.03014
Ba4 -0.00103 0.00229 0.00349
Ba5 -0.00090 0.00121 0.00078
Ba6 0.02492 0.01448 0.02501
Ba7 0.00472 0.01026 -0.01229
Ba8 0.00674 -0.01308 -0.01179
Ba9 0.00080 -0.00079 0.00152
Ba10 -0.00710 -0.00812 0.01072
Ba11 -0.01273 -0.01657 0.00328
Ba12 0.00079 0.00169 0.00010
Pb1 -0.01560 0.02745 0.03186
Pb2 0.00643 -0.01064 0.01315

Si1 moved by -0.00237 -0.00695 -0.01308
O1 0.01007 -0.00411 0.00355
O2 -0.00036 0.00902 0.00689
O3 -0.20798 -0.18480 -0.17883
O4 0.00278 0.00219 -0.00228
O5 0.00518 -0.00525 -0.00618
O6 0.00307 0.00633 -0.00744
O7 0.00107 0.00196 0.00397
O8 -0.00119 0.00127 0.00568
O9 -0.00161 -0.00150 -0.00133
O10 0.00161 0.00432 0.00432
O11 -0.00992 0.00598 0.01160
O12 -0.00435 0.00503 -0.00218
O13 -0.00779 0.01032 -0.00511
O14 0.06405 -0.11077 -0.12080
O15 0.00422 0.00942 0.00274
O16 -0.00918 -0.00252 0.00494
O17 0.00018 0.00227 0.00468
O18 0.00251 -0.00154 0.01402
O19 0.00174 -0.00032 0.00127
O20 -0.00143 0.00307 0.00112
O21 -0.00142 0.00204 -0.00143
O22 -0.00388 -0.02463 -0.05303
O23 0.00225 0.00240 -0.00462
O24 -0.00039 0.00072 -0.00219
O25 0.00096 -0.00012 0.00341
O26 -0.00609 0.00375 0.00808
O27 -0.00132 -0.00197 0.00289
O28 0.00358 -0.00091 -0.00065
O29 0.00337 -0.00451 -0.00459
O30 0.00083 -0.00410 0.00307
O31 -0.04474 0.02385 -0.08984
O32 0.00425 -0.00758 -0.00580
O33 0.00172 -0.00197 0.00097
O34 -0.00241 -0.00306 -0.00042
O35 -0.00136 0.00317 0.00659
O36 0.00260 -0.00249 0.00314
Si1 0.20417 0.33861 0.48535
Si2 0.00370 -0.01032 -0.00782
Si3 -0.00265 0.00086 -0.00063
Ti1 0.00068 0.00562 0.00424
Ti2 0.00151 -0.00823 -0.00377
Ge1 -0.01755 -0.00664 0.00041
Ge2 0.00212 -0.00260 0.00366
Ge3 0.00113 -0.00278 -0.00521
Zr1 0.00108 -0.00052 0.01003
Zr2 0.00047 -0.00303 -0.01229
Ba1 0.00414 0.00107 0.00654
Ba2 0.00823 -0.02995 0.00792
Ba3 -0.01036 -0.00439 -0.02656
Ba4 -0.00055 -0.00046 -0.00439
Ba5 0.00163 -0.00055 -0.00168
Ba6 -0.02484 -0.01455 -0.02315
Ba7 -0.00296 -0.01320 0.01395
Ba8 -0.00699 0.01165 0.00758
Ba9 -0.00038 0.00001 -0.00236
Ba10 0.00729 0.00603 -0.00938
Ba11 0.01331 0.01657 -0.00288
Ba12 -0.00175 -0.00076 -0.00107
Pb1 0.01519 -0.02793 -0.03168
Pb2 -0.00723 0.01059 -0.01295

Si2 moved by 0.01500 0.00000 0.00000
O1 -0.00363 -0.00621 0.00176
O2 -0.01595 0.00629 0.01175
O3 -0.00245 0.00205 0.00447
O4 -0.01104 -0.00251 -0.00315
O5 0.00001 0.00103 0.00080
O6 -0.00424 0.00006 -0.00076
O7 0.00519 0.00715 -0.01134
O8 0.13152 -0.02881 -0.12403
O9 -0.00662 -0.01465 -0.00281
O10 0.17326 0.07469 0.01612
O11 0.08556 -0.08891 -0.04290
O12 0.10831 -0.04147 0.06523
O13 -0.00501 0.00678 -0.00607
O14 -0.00153 0.00143 0.00018
O15 -0.00450 -0.00036 -0.00185
O16 -0.00549 0.00104 0.00321
O17 -0.00558 0.00044 0.00307
O18 -0.01285 0.00518 -0.01030
O19 0.00005 -0.01208 0.01114
O20 0.00317 0.00092 0.00203
O21 0.01145 0.00760 -0.00199
O22 0.00103 0.00188 0.00417
O23 0.00382 0.00141 -0.00033
O24 -0.00076 0.00219 0.00454
O25 -0.00319 0.00668 0.00025
O26 -0.00706 0.00670 0.00423
O27 -0.01452 -0.00347 0.00144
O28 -0.00260 -0.00248 -0.00208
O29 -0.00469 0.00733 0.00134
O30 -0.00454 0.01014 -0.00101
O31 0.00039 0.00111 -0.00079
O32 0.00473 -0.00733 -0.01067
O33 0.00577 0.00280 -0.00035
O34 0.00386 0.00018 0.00170
O35 -0.00103 -0.00904 -0.00853
O36 0.00356 -0.00578 0.00295
Si1 0.00164 -0.00329 -0.00643
Si2 -0.58662 0.08485 0.09162
Si3 0.00707 0.00780 -0.00184
Ti1 0.00657 -0.01305 -0.00972
Ti2 0.00717 -0.00798 0.00047
Ge1 0.00976 0.00529 -0.00549
Ge2 -0.01194 -0.00237 -0.00624
Ge3 0.01379 -0.01369 -0.00401
Zr1 0.01483 -0.02317 0.03459
Zr2 0.07228 0.03434 0.00360
Ba1 -0.00239 0.01155 0.00706
Ba2 -0.00106 0.00531 -0.03015
Ba3 0.01624 -0.01436 0.00118
Ba4 0.04845 -0.00637 -0.00341
Ba5 -0.00109 0.00956 -0.00988
Ba6 -0.00972 0.00078 0.01804
Ba7 0.00545 -0.00210 -0.00059
Ba8 0.00204 -0.00236 -0.00306
Ba9 -0.01786 -0.00080 -0.00186
Ba10 -0.00541 -0.00232 0.00206
Ba11 0.00443 -0.00079 0.00143
Ba12 0.00251 -0.00034 0.00070
Pb1 0.01106 -0.00460 0.00437
Pb2 -0.01161 0.00616 0.00615

Si2 moved by -0.01500 0.00000 0.00000
O1 0.00659 -0.00711 0.00274
O2 0.01161 -0.00201 -0.00698
O3 0.00070 -0.00263 -0.00023
O4 0.00980 0.00029 0.00111
O5 0.00602 -0.00643 -0.00391
O6 0.00275 -0.00212 -0.00159
O7 -0.00381 -0.00660 0.00954
O8 -0.12988 0.02371 0.11720
O9 0.00572 0.01221 -0.00308
O10 -0.19243 -0.08737 -0.01875
O11 -0.08498 0.08458 0.04367
O12 -0.10657 0.03878 -0.05963
O13 0.00371 -0.00505 0.00532
O14 0.00202 -0.00181 -0.00119
O15 0.00219 -0.00075 0.00099
O16 0.00704 0.00003 -0.00267
O17 0.00537 0.00037 -0.00095
O18 0.01421 -0.00708 0.01186
O19 0.00105 0.01253 -0.01073
O20 -0.00355 0.00624 -0.00012
O21 -0.00958 -0.00601 0.00192
O22 0.00062 -0.00056 0.00077
O23 -0.00240 0.00258 -0.00197
O24 -0.00311 -0.00079 -0.00488
O25 0.00419 -0.00241 0.00096
O26 -0.00224 0.00180 0.00342
O27 0.01618 0.00606 0.00104
O28 0.00473 0.00203 -0.00245
O29 0.00833 -0.01032 -0.00447
O30 0.00131 0.00391 -0.00328
O31 -0.00320 0.00181 -0.00267
O32 -0.00191 0.00061 0.00615
O33 -0.00753 -0.00490 -0.00105
O34 -0.00247 0.00222 -0.00011
O35 -0.00144 0.01589 0.01241
O36 0.00039 0.00264 -0.00077
Si1 -0.00013 0.00191 0.00011
Si2 0.59723 -0.06136 -0.08890
Si3 -0.01095 -0.00543 0.00915
Ti1 -0.00857 0.01518 0.01540
Ti2 -0.00016 0.00087 -0.00779
Ge1 -0.01424 0.01089 0.00444
Ge2 0.01235 -0.00887 0.00909
Ge3 -0.00720 -0.00720 0.00063
Zr1 -0.01756 0.02881 -0.03528
Zr2 -0.06965 -0.03889 -0.00386
Ba1 0.00296 -0.00875 -0.00745
Ba2 0.00087 -0.00515 0.03080
Ba3 -0.01649 0.01535 0.00265
Ba4 -0.04902 0.00795 0.00242
Ba5 0.00174 -0.00895 0.00897
Ba6 0.00936 -0.00118 -0.01679
Ba7 -0.00365 -0.00084 0.00231
Ba8 -0.00232 0.00097 -0.00118
Ba9 0.01825 0.00030 0.00103
Ba10 0.00544 0.00004 -0.00061
Ba11 -0.00378 0.00089 -0.00097
Ba12 -0.00346 0.00128 -0.00166
Pb1 -0.01128 0.00405 -0.00421
Pb2 0.01083 -0.00618 -0.00585

Si2 moved by 0.00478 0.01422 0.00000
O1 -0.00052 -0.00327 0.00134
O2 -0.01059 0.00754 0.01121
O3 0.00438 -0.00122 -0.00341
O4 0.00203 0.00029 0.00136
O5 0.00200 -0.00188 -0.00277
O6 -0.00003 -0.00103 0.00175
O7 0.00975 -0.00543 0.01695
O8 0.01539 0.05765 0.00458
O9 -0.01809 -0.01034 0.00101
O10 0.12848 0.12656 0.01798
O11 -0.06194 0.29136 0.12036
O12 -0.00880 0.07681 -0.03308
O13 0.00094 -0.00115 0.00350
O14 0.00167 -0.00259 -0.00377
O15 0.00247 0.00247 0.00099
O16 -0.00155 -0.00027 -0.00041
O17 -0.00367 0.00307 0.00584
O18 -0.00947 0.00620 -0.00957
O19 -0.00242 -0.01129 0.00862
O20 -0.00123 -0.00301 0.00076
O21 0.00024 -0.00219 0.00375
O22 0.00195 -0.00491 -0.00280
O23 0.00028 0.00292 0.00159
O24 -0.00156 0.00063 -0.00089
O25 0.00170 0.00124 -0.00166
O26 -0.00195 0.00018 0.00316
O27 -0.00908 -0.00497 0.00118
O28 -0.00056 -0.00723 -0.00178
O29 0.00455 -0.00437 -0.00096
O30 0.00053 0.00259 -0.00239
O31 -0.00176 0.00269 -0.00703
O32 0.00043 -0.00015 0.00235
O33 0.00233 -0.00025 -0.00444
O34 -0.00281 -0.00264 0.00276
O35 -0.00291 -0.00939 -0.00659
O36 0.00148 -0.00830 0.00499
Si1 -0.00299 0.00436 0.00688
Si2 -0.10613 -0.59933 -0.11388
Si3 0.00861 0.00999 -0.00511
Ti1 -0.00028 -0.00254 0.00273
Ti2 -0.00233 0.00474 -0.01254
Ge1 -0.00132 0.00071 -0.00486
Ge2 -0.00001 0.00204 -0.00397
Ge3 0.00328 -0.00301 -0.00071
Zr1 -0.00946 0.01132 -0.01757
Zr2 0.06045 0.02864 0.00279
Ba1 0.01200 0.00489 0.01752
Ba2 0.00276 -0.01362 -0.01485
Ba3 -0.01179 -0.00442 -0.00120
Ba4 0.00882 -0.01126 0.00100
Ba5 0.00477 0.00090 -0.01135
Ba6 -0.00185 -0.00646 0.01473
Ba7 0.00124 0.00130 -0.00087
Ba8 -0.00040 0.00183 -0.00159
Ba9 -0.00914 0.04155 0.00322
Ba10 0.00080 0.02958 -0.00271
Ba11 0.00130 0.00188 0.00244
Ba12 -0.00148 0.00141 -0.00130
Pb1 0.00164 -0.00492 0.00257
Pb2 -0.00017 0.00410 0.00420

Si2 moved by -0.00478 -0.01422 0.00000
O1 0.00346 -0.01002 0.00319
O2 0.00623 -0.00330 -0.00642
O3 -0.00619 0.00069 0.00775
O4 -0.00329 -0.00254 -0.00333
O5 0.00399 -0.00348 -0.00030
O6 -0.00147 -0.00104 -0.00406
O7 -0.00810 0.00601 -0.01857
O8 -0.01759 -0.06042 -0.00155
O9 0.01692 0.00793 -0.00689
O10 -0.14553 -0.13448 -0.02015
O11 0.05233 -0.27876 -0.10878
O12 0.00770 -0.07494 0.03294
O13 -0.00227 0.00292 -0.00428
O14 -0.00118 0.00223 0.00276
O15 -0.00476 -0.00356 -0.00184
O16 0.00312 0.00132 0.00087
O17 0.00341 -0.00220 -0.00372
O18 0.01081 -0.00814 0.01110
O19 0.00357 0.01170 -0.00823
O20 0.00086 0.01018 0.00111
O21 0.00162 0.00373 -0.00385
O22 -0.00026 0.00628 0.00773
O23 0.00115 0.00106 -0.00389
O24 -0.00231 0.00077 0.00057
O25 -0.00075 0.00300 0.00287
O26 -0.00732 0.00830 0.00447
O27 0.01076 0.00754 0.00130
O28 0.00261 0.00683 -0.00274
O29 -0.00097 0.00134 -0.00216
O30 -0.00375 0.01148 -0.00192
O31 -0.00103 0.00022 0.00360
O32 0.00240 -0.00656 -0.00682
O33 -0.00409 -0.00184 0.00310
O34 0.00421 0.00503 -0.00113
O35 0.00049 0.01621 0.01049
O36 0.00246 0.00519 -0.00277
Si1 0.00446 -0.00582 -0.01328
Si2 0.13214 0.59458 0.10113
Si3 -0.01241 -0.00762 0.01235
Ti1 -0.00158 0.00467 0.00294
Ti2 0.00929 -0.01177 0.00516
Ge1 -0.00315 0.01544 0.00375
Ge2 0.00039 -0.01326 0.00687
Ge3 0.00335 -0.01785 -0.00266
Zr1 0.00679 -0.00554 0.01676
Zr2 -0.05788 -0.03295 -0.00303
Ba1 -0.01135 -0.00214 -0.01779
Ba2 -0.00296 0.01397 0.01518
Ba3 0.01182 0.00514 0.00508
Ba4 -0.01053 0.01293 -0.00190
Ba5 -0.00406 -0.00032 0.01036
Ba6 0.00143 0.00614 -0.01334
Ba7 0.00055 -0.00422 0.00259
Ba8 0.00016 -0.00325 -0.00264
Ba9 0.00975 -0.04317 -0.00412
Ba10 -0.00089 -0.03159 0.00423
Ba11 -0.00065 -0.00177 -0.00199
Ba12 0.00055 -0.00048 0.00032
Pb1 -0.00185 0.00431 -0.00237
Pb2 -0.00064 -0.00413 -0.00397

Si2 moved by 0.00237 0.00695 0.01308
O1 -0.00053 -0.00531 0.00230
O2 -0.00616 0.00614 0.01080
O3 0.00386 -0.00364 -0.00286
O4 -0.00825 -0.00186 -0.00223
O5 0.00548 -0.00811 -0.00732
O6 0.00067 -0.00069 -0.00348
O7 -0.00436 0.01587 0.00036
O8 -0.09153 0.06445 0.21709
O9 -0.01051 -0.00351 0.00607
O10 0.07685 0.07329 0.06151
O11 -0.06958 0.26002 0.16440
O12 0.05490 -0.01023 0.10917
O13 -0.00297 0.00754 -0.00772
O14 0.00102 -0.00272 -0.00522
O15 -0.00343 0.00025 -0.00142
O16 0.00771 0.00121 -0.00322
O17 -0.00099 0.00279 0.00468
O18 -0.00565 0.00239 -0.00273
O19 -0.00013 -0.00765 0.00716
O20 -0.00091 -0.00056 0.00128
O21 0.00698 0.00881 -0.00436
O22 0.00206 -0.00423 -0.00269
O23 0.00158 0.00407 -0.00430
O24 -0.00046 -0.00136 -0.00804
O25 0.00367 -0.00272 0.00275
O26 -0.00506 0.00515 0.00586
O27 -0.00592 -0.00337 0.00329
O28 0.00098 -0.00385 -0.00129
O29 -0.00355 0.00655 0.00303
O30 -0.00079 0.00505 -0.00055
O31 -0.00195 -0.00007 -0.00874
O32 0.00248 -0.00552 -0.01311
O33 -0.00388 -0.00991 -0.00639
O34 0.00223 0.00376 -0.00215
O35 -0.00307 -0.00462 -0.00098
O36 0.00187 -0.00403 0.00391
Si1 -0.00210 0.00576 0.00709
Si2 0.01807 -0.41973 -0.62018
Si3 0.00251 0.00398 -0.00179
Ti1 -0.01235 0.01757 0.02193
Ti2 0.00637 -0.01112 0.00054
Ge1 0.00134 0.00711 -0.00261
Ge2 -0.00566 -0.00497 0.00110
Ge3 0.00518 -0.00759 -0.00986
Zr1 0.01620 -0.02447 0.03374
Zr2 0.03817 0.01795 -0.00341
Ba1 0.01615 0.01652 0.01916
Ba2 -0.02530 -0.01284 0.02237
Ba3 -0.00847 -0.00253 -0.00534
Ba4 -0.00142 -0.00374 -0.01812
Ba5 -0.00537 -0.01324 0.01036
Ba6 0.01594 0.00203 0.03103
Ba7 0.00260 -0.00072 0.00141
Ba8 -0.00090 -0.00044 0.00000
Ba9 -0.00575 0.02415 -0.01186
Ba10 0.00133 0.01902 -0.00679
Ba11 -0.00046 0.00178 0.00272
Ba12 0.00030 0.00212 0.00131
Pb1 0.00071 -0.00571 0.00463
Pb2 0.00027 0.00577 0.00776

Si2 moved by -0.00237 -0.00695 -0.01308
O1 0.00349 -0.00800 0.00227
O2 0.00180 -0.00189 -0.00599
O3 -0.00557 0.00307 0.00716
O4 0.00699 -0.00036 0.00025
O5 0.00050 0.00275 0.00423
O6 -0.00213 -0.00138 0.00115
O7 0.00587 -0.01544 -0.00216
O8 0.10250 -0.07027 -0.23163
O9 0.00969 0.00132 -0.01194
O10 -0.08257 -0.07555 -0.06105
O11 0.06098 -0.24516 -0.15690
O12 -0.05281 0.00799 -0.10581
O13 0.00165 -0.00577 0.00694
O14 -0.00049 0.00232 0.00419
O15 0.00115 -0.00135 0.00055
O16 -0.00613 -0.00018 0.00366
O17 0.00080 -0.00195 -0.00262
O18 0.00699 -0.00434 0.00423
O19 0.00122 0.00804 -0.00672
O20 0.00053 0.00771 0.00065
O21 -0.00512 -0.00724 0.00429
O22 -0.00037 0.00551 0.00763
O23 -0.00016 -0.00011 0.00203
O24 -0.00347 0.00277 0.00775
O25 -0.00269 0.00698 -0.00157
O26 -0.00422 0.00334 0.00177
O27 0.00764 0.00597 -0.00080
O28 0.00116 0.00347 -0.00323
O29 0.00715 -0.00954 -0.00613
O30 -0.00244 0.00903 -0.00373
O31 -0.00082 0.00299 0.00525
O32 0.00033 -0.00115 0.00853
O33 0.00212 0.00792 0.00505
O34 -0.00083 -0.00135 0.00373
O35 0.00063 0.01147 0.00483
O36 0.00207 0.00097 -0.00179
Si1 0.00352 -0.00711 -0.01341
Si2 -0.02077 0.41377 0.62304
Si3 -0.00649 -0.00172 0.00922
Ti1 0.01062 -0.01548 -0.01628
Ti2 0.00059 0.00404 -0.00786
Ge1 -0.00582 0.00904 0.00147
Ge2 0.00607 -0.00624 0.00171
Ge3 0.00142 -0.01330 0.00649
Zr1 -0.01881 0.03003 -0.03447
Zr2 -0.03533 -0.02221 0.00323
Ba1 -0.01526 -0.01352 -0.01941
Ba2 0.02471 0.01285 -0.02178
Ba3 0.00847 0.00326 0.00916
Ba4 -0.00036 0.00556 0.01718
Ba5 0.00612 0.01389 -0.01122
Ba6 -0.01672 -0.00241 -0.03023
Ba7 -0.00082 -0.00219 0.00030
Ba8 0.00064 -0.00097 -0.00426
Ba9 0.00620 -0.02506 0.01118
Ba10 -0.00130 -0.02122 0.00819
Ba11 0.00111 -0.00167 -0.00225
Ba12 -0.00123 -0.00121 -0.00225
Pb1 -0.00095 0.00514 -0.00438
Pb2 -0.00109 -0.00586 -0.00741

Si3 moved by 0.01500 0.00000 0.00000
O1 0.00723 -0.00039 -0.00261
O2 -0.00358 0.00498 0.00268
O3 -0.00460 0.00078 -0.00067
O4 0.00220 -0.00039 -0.00031
O5 0.00642 -0.00512 -0.00290
O6 -0.00260 -0.00056 -0.00143
O7 -0.00623 0.00097 -0.00313
O8 -0.00257 -0.00778 -0.00150
O9 0.24179 0.13929 -0.12053
O10 -0.00334 -0.00186 -0.00045
O11 -0.00801 -0.00528 0.00099
O12 -0.00014 -0.00443 0.00190
O13 0.00400 -0.00444 0.00949
O14 -0.00292 0.00101 -0.00013
O15 -0.01010 -0.00315 0.00224
O16 0.01061 0.01014 0.00107
O17 0.09980 -0.06757 -0.06010
O18 -0.00496 0.00742 -0.00239
O19 -0.00114 0.00338 -0.00048
O20 0.00463 0.01039 0.00658
O21 0.00434 0.00213 -0.00079
O22 -0.00336 0.00172 0.00515
O23 -0.00163 0.00283 -0.00068
O24 0.00169 -0.00234 0.00142
O25 -0.00107 -0.00466 0.00329
O26 -0.01169 0.00486 0.00677
O27 -0.00167 -0.00059 0.00160
O28 0.24019 0.14867 0.11203
O29 0.00191 -0.00762 -0.00435
O30 -0.00973 0.00404 -0.00290
O31 -0.00463 0.00280 -0.00225
O32 0.00538 -0.00852 -0.01209
O33 0.00849 0.00855 -0.00141
O34 -0.00817 -0.00083 -0.00142
O35 -0.00657 0.01177 0.00510
O36 0.09300 -0.05481 0.05537
Si1 0.00817 -0.00197 -0.00307
Si2 0.00878 0.01028 -0.00128
Si3 -0.74516 -0.17320 0.01447
Ti1 -0.01684 0.00175 0.00215
Ti2 0.01778 -0.00317 -0.00391
Ge1 -0.00094 0.00461 0.00072
Ge2 0.00160 -0.00981 0.00016
Ge3 0.01664 0.00072 -0.00122
Zr1 -0.01201 0.01529 0.00028
Zr2 0.00795 -0.01197 0.00020
Ba1 0.00109 0.00334 -0.01680
Ba2 0.00301 -0.00060 0.00147
Ba3 0.03082 -0.00968 0.00901
Ba4 -0.01544 0.00825 0.00455
Ba5 0.00455 0.01607 0.02279
Ba6 0.00350 -0.00220 0.00015
Ba7 0.00413 -0.00199 -0.00029
Ba8 -0.00073 0.00027 0.01380
Ba9 -0.01523 0.00420 -0.00546
Ba10 0.03147 -0.01026 -0.00603
Ba11 0.00373 -0.00200 0.00043
Ba12 0.00073 0.01562 -0.02357
Pb1 0.01421 -0.01946 -0.02101
Pb2 0.01520 -0.01945 0.01931

Si3 moved by -0.01500 0.00000 0.00000
O1 -0.00427 -0.01282 0.00701
O2 -0.00080 -0.00071 0.00212
O3 0.00285 -0.00133 0.00489
O4 -0.00345 -0.00183 -0.00169
O5 -0.00043 -0.00026 -0.00020
O6 0.00110 -0.00149 -0.00090
O7 0.00773 -0.00034 0.00132
O8 0.00201 0.00471 0.00215
O9 -0.25537 -0.15456 0.12530
O10 0.00210 0.00196 0.00036
O11 0.00718 0.00102 -0.00046
O12 -0.00109 0.00558 -0.00216
O13 -0.00543 0.00635 -0.01050
O14 0.00341 -0.00138 -0.00088
O15 0.00791 0.00215 -0.00312
O16 -0.00923 -0.00921 -0.00059
O17 -0.09776 0.06401 0.05817
O18 0.00641 -0.00949 0.00407
O19 0.00223 -0.00299 0.00088
O20 -0.00500 -0.00332 -0.00481
O21 -0.00248 -0.00057 0.00072
O22 0.00502 -0.00041 -0.00029
O23 0.00306 0.00115 -0.00163
O24 -0.00557 0.00381 -0.00173
O25 0.00207 0.00890 -0.00211
O26 0.00234 0.00365 0.00095
O27 0.00347 0.00321 0.00090
O28 -0.22614 -0.13642 -0.10691
O29 0.00175 0.00465 0.00125
O30 0.00653 0.00994 -0.00142
O31 0.00181 0.00013 -0.00122
O32 -0.00247 0.00170 0.00734
O33 -0.01005 -0.01047 0.00003
O34 0.00944 0.00313 0.00302
O35 0.00396 -0.00484 -0.00106
O36 -0.09105 0.05545 -0.05702
Si1 -0.00671 0.00058 -0.00318
Si2 -0.00924 -0.00583 0.00023
Si3 0.74194 0.17669 -0.01915
Ti1 0.01498 0.00024 0.00349
Ti2 -0.01075 -0.00396 -0.00348
Ge1 -0.00351 0.01149 -0.00180
Ge2 -0.00122 -0.00135 0.00271
Ge3 -0.01012 -0.02153 -0.00215
Zr1 0.00934 -0.00968 -0.00086
Zr2 -0.00511 0.00768 -0.00055
Ba1 -0.00045 -0.00065 0.01638
Ba2 -0.00330 0.00078 -0.00101
Ba3 -0.03031 0.01020 -0.00505
Ba4 0.01384 -0.00633 -0.00548
Ba5 -0.00386 -0.01558 -0.02396
Ba6 -0.00397 0.00180 0.00119
Ba7 -0.00235 -0.00091 0.00204
Ba8 0.00044 -0.00163 -0.01797
Ba9 0.01568 -0.00509 0.00459
Ba10 -0.03198 0.00824 0.00761
Ba11 -0.00307 0.00213 0.00004
Ba12 -0.00170 -0.01456 0.02236
Pb1 -0.01447 0.01885 0.02123
Pb2 -0.01589 0.01942 -0.01900

Si3 moved by 0.00478 0.01422 0.00000
O1 0.00887 -0.00392 0.00934
O2 0.00055 -0.00010 0.00221
O3 -0.00131 0.00102 0.00217
O4 -0.00145 -0.00277 0.00212
O5 0.00317 -0.00349 0.00026
O6 -0.00038 -0.00189 0.00118
O7 -0.00231 0.00257 -0.00297
O8 -0.00572 -0.00866 -0.00174
O9 0.20894 0.19867 -0.12286
O10 -0.00144 -0.00467 0.00010
O11 -0.00702 -0.00474 0.00146
O12 -0.00348 -0.00503 0.00233
O13 -0.00301 0.00285 -0.01035
O14 -0.00056 -0.00106 -0.00207
O15 0.00817 0.00473 -0.00426
O16 -0.00283 -0.00691 -0.00447
O17 -0.02916 0.10052 0.05014
O18 0.00603 -0.00762 0.00317
O19 0.00322 -0.00157 0.00015
O20 0.00713 0.00729 -0.00501
O21 0.00064 -0.00024 -0.00296
O22 -0.00006 0.00197 0.00258
O23 0.00106 0.00134 -0.00325
O24 -0.00163 -0.00040 -0.00142
O25 -0.00494 -0.00631 0.00373
O26 -0.00897 0.00688 0.00667
O27 -0.00031 -0.00336 0.00112
O28 0.21812 0.20928 0.11947
O29 -0.00124 -0.00787 -0.00525
O30 -0.00982 0.00500 -0.00349
O31 -0.00187 0.00040 -0.00013
O32 -0.00033 -0.00271 0.00653
O33 -0.00374 -0.00753 0.00391
O34 0.00898 0.00536 0.00391
O35 0.00409 -0.00263 -0.00009
O36 -0.02173 0.09267 -0.04775
Si1 0.00181 -0.00011 -0.00313
Si2 0.00884 0.01155 -0.00233
Si3 -0.40514 -0.69022 -0.00015
Ti1 0.00471 0.01059 0.00209
Ti2 -0.00140 -0.01266 -0.00425
Ge1 -0.00388 0.01291 -0.00463
Ge2 -0.00169 -0.00152 0.00537
Ge3 0.01810 0.00250 -0.00025
Zr1 0.00179 0.00337 0.00089
Zr2 -0.00398 0.00629 -0.00023
Ba1 0.00440 -0.00003 -0.01828
Ba2 -0.00024 0.00107 -0.00178
Ba3 0.00278 -0.01195 -0.00146
Ba4 -0.00342 0.04289 -0.00668
Ba5 0.01524 -0.00116 0.02241
Ba6 -0.00067 0.00193 0.00128
Ba7 0.00122 -0.00038 0.00314
Ba8 0.00294 -0.00362 0.01599
Ba9 -0.00552 0.04451 0.00653
Ba10 0.00537 -0.01326 0.00323
Ba11 0.00015 0.00234 -0.00037
Ba12 0.01429 -0.00116 -0.02486
Pb1 -0.01043 0.01986 0.02204
Pb2 -0.01097 0.01919 -0.01898

Si3 moved by -0.00478 -0.01422 0.00000
O1 -0.00600 -0.00934 -0.00494
O2 -0.00496 0.00435 0.00258
O3 -0.00043 -0.00157 0.00210
O4 0.00018 0.00054 -0.00415
O5 0.00281 -0.00185 -0.00332
O6 -0.00114 -0.00015 -0.00354
O7 0.00381 -0.00197 0.00112
O8 0.00523 0.00557 0.00241
O9 -0.22683 -0.21043 0.12843
O10 0.00025 0.00471 -0.00020
O11 0.00619 0.00035 -0.00091
O12 0.00230 0.00617 -0.00263
O13 0.00156 -0.00096 0.00933
O14 0.00103 0.00070 0.00108
O15 -0.01033 -0.00573 0.00333
O16 0.00425 0.00790 0.00502
O17 0.03171 -0.10185 -0.05083
O18 -0.00463 0.00551 -0.00150
O19 -0.00212 0.00198 0.00025
O20 -0.00742 -0.00016 0.00679
O21 0.00125 0.00181 0.00287
O22 0.00172 -0.00067 0.00234
O23 0.00039 0.00262 0.00094
O24 -0.00224 0.00183 0.00115
O25 0.00586 0.01056 -0.00252
O26 -0.00037 0.00167 0.00101
O27 0.00207 0.00604 0.00137
O28 -0.19869 -0.19906 -0.11268
O29 0.00484 0.00489 0.00210
O30 0.00664 0.00909 -0.00079
O31 -0.00093 0.00251 -0.00332
O32 0.00325 -0.00410 -0.01128
O33 0.00214 0.00553 -0.00523
O34 -0.00774 -0.00305 -0.00235
O35 -0.00664 0.00960 0.00411
O36 0.02349 -0.09413 0.04747
Si1 -0.00034 -0.00128 -0.00316
Si2 -0.00943 -0.00698 0.00134
Si3 0.40048 0.69204 -0.00976
Ti1 -0.00657 -0.00859 0.00348
Ti2 0.00842 0.00553 -0.00309
Ge1 -0.00054 0.00320 0.00357
Ge2 0.00205 -0.00966 -0.00249
Ge3 -0.01144 -0.02346 -0.00308
Zr1 -0.00446 0.00224 -0.00140
Zr2 0.00682 -0.01058 -0.00010
Ba1 -0.00381 0.00278 0.01783
Ba2 -0.00006 -0.00087 0.00225
Ba3 -0.00286 0.01272 0.00526
Ba4 0.00191 -0.04193 0.00594
Ba5 -0.01467 0.00187 -0.02355
Ba6 0.00016 -0.00230 0.00005
Ba7 0.00058 -0.00255 -0.00139
Ba8 -0.00318 0.00221 -0.02020
Ba9 0.00580 -0.04438 -0.00718
Ba10 -0.00527 0.01103 -0.00181
Ba11 0.00054 -0.00225 0.00083
Ba12 -0.01512 0.00202 0.02363
Pb1 0.01034 -0.02033 -0.02183
Pb2 0.01012 -0.01936 0.01930

Si3 moved by 0.00237 0.00695 0.01308
O1 -0.00063 0.00430 -0.00271
O2 -0.00376 0.00504 0.00537
O3 -0.00324 0.00049 0.00060
O4 0.00158 0.00208 -0.00261
O5 0.00448 -0.00230 -0.00574
O6 -0.00117 0.00125 -0.00404
O7 -0.00098 0.00055 0.00086
O8 -0.00169 -0.00211 0.00374
O9 0.00071 0.02031 0.05238
O10 0.00133 -0.00147 0.00130
O11 0.00070 -0.00159 0.00034
O12 -0.00182 0.00058 -0.00088
O13 -0.00264 0.00169 -0.01404
O14 0.00007 -0.00203 -0.00420
O15 0.00949 0.00290 -0.00559
O16 -0.00501 -0.00989 -0.00302
O17 -0.06603 0.11497 0.12503
O18 0.00810 -0.01065 0.00558
O19 0.00458 -0.00463 0.00309
O20 0.00937 -0.00359 -0.01042
O21 -0.00184 -0.00383 -0.00438
O22 0.00258 0.00136 0.00076
O23 0.00162 -0.00098 -0.00613
O24 -0.00284 -0.00061 -0.00580
O25 -0.00305 -0.00566 0.00721
O26 -0.00696 0.00689 0.00872
O27 -0.00256 -0.00201 0.00257
O28 0.20648 0.17958 0.16829
O29 0.00011 -0.00850 -0.00625
O30 -0.01025 0.00458 -0.00359
O31 -0.00203 0.00250 -0.00385
O32 0.00152 -0.00321 -0.00696
O33 0.00224 0.00324 0.00047
O34 -0.00195 0.00211 -0.00094
O35 -0.00409 0.00761 0.00553
O36 0.04339 -0.02085 0.08579
Si1 0.00111 -0.00061 0.00135
Si2 -0.00055 0.00041 -0.00265
Si3 -0.20081 -0.34056 -0.47541
Ti1 0.00098 0.00591 0.00311
Ti2 0.00134 -0.00811 -0.00477
Ge1 -0.00024 0.00035 0.00286
Ge2 -0.00347 0.00641 0.00869
Ge3 0.01960 0.00531 -0.00264
Zr1 0.00003 0.00397 0.01179
Zr2 -0.00071 0.00177 -0.01094
Ba1 -0.00646 -0.00570 0.00906
Ba2 0.00048 -0.00015 0.00215
Ba3 0.00632 -0.01185 -0.00801
Ba4 0.00339 0.01271 -0.01326
Ba5 0.02708 0.01538 0.02330
Ba6 -0.00164 0.00053 0.00191
Ba7 0.00051 -0.00002 0.00492
Ba8 0.01035 0.00403 0.02589
Ba9 -0.00866 0.03102 -0.00758
Ba10 -0.00305 -0.00122 -0.00610
Ba11 0.00162 0.00134 0.00082
Ba12 -0.01402 -0.01664 0.00306
Pb1 -0.01564 0.02810 0.03277
Pb2 0.00660 -0.01051 0.01324

Si3 moved by -0.00237 -0.00695 -0.01308
O1 0.00355 -0.01742 0.00717
O2 -0.00064 -0.00077 -0.00054
O3 0.00149 -0.00104 0.00368
O4 -0.00286 -0.00430 0.00059
O5 0.00150 -0.00303 0.00265
O6 -0.00033 -0.00330 0.00168
O7 0.00249 0.00006 -0.00274
O8 0.00113 -0.00100 -0.00312
O9 0.00149 -0.02057 -0.06054
O10 -0.00256 0.00153 -0.00139
O11 -0.00153 -0.00277 0.00024
O12 0.00061 0.00054 0.00066
O13 0.00118 0.00020 0.01315
O14 0.00039 0.00168 0.00320
O15 -0.01168 -0.00393 0.00465
O16 0.00643 0.01092 0.00349
O17 0.07492 -0.12428 -0.13109
O18 -0.00666 0.00852 -0.00392
O19 -0.00342 0.00495 -0.00261
O20 -0.00949 0.01051 0.01202
O21 0.00368 0.00533 0.00431
O22 -0.00087 -0.00005 0.00417
O23 -0.00013 0.00491 0.00379
O24 -0.00105 0.00211 0.00544
O25 0.00403 0.01002 -0.00608
O26 -0.00231 0.00161 -0.00110
O27 0.00438 0.00467 -0.00008
O28 -0.18603 -0.16722 -0.16551
O29 0.00348 0.00557 0.00322
O30 0.00715 0.00950 -0.00062
O31 -0.00076 0.00042 0.00038
O32 0.00137 -0.00361 0.00231
O33 -0.00386 -0.00518 -0.00187
O34 0.00329 0.00021 0.00249
O35 0.00153 -0.00066 -0.00153
O36 -0.03991 0.01915 -0.08394
Si1 0.00035 -0.00079 -0.00765
Si2 0.00005 0.00416 0.00161
Si3 0.16687 0.33697 0.48666
Ti1 -0.00283 -0.00401 0.00257
Ti2 0.00562 0.00102 -0.00251
Ge1 -0.00419 0.01572 -0.00393
Ge2 0.00378 -0.01737 -0.00577
Ge3 -0.01316 -0.02641 -0.00076
Zr1 -0.00264 0.00169 -0.01250
Zr2 0.00350 -0.00603 0.01055
Ba1 0.00698 0.00830 -0.00950
Ba2 -0.00079 0.00036 -0.00171
Ba3 -0.00639 0.01264 0.01178
Ba4 -0.00495 -0.01087 0.01242
Ba5 -0.02697 -0.01505 -0.02469
Ba6 0.00113 -0.00093 -0.00055
Ba7 0.00126 -0.00290 -0.00320
Ba8 -0.01036 -0.00536 -0.02990
Ba9 0.00912 -0.03148 0.00657
Ba10 0.00312 -0.00104 0.00746
Ba11 -0.00095 -0.00125 -0.00033
Ba12 0.01315 0.01767 -0.00394
Pb1 0.01565 -0.02873 -0.03247
Pb2 -0.00737 0.01044 -0.01278

Ti1 moved by 0.01500 0.00000 0.00000
O1 0.00127 -0.00603 0.00791
O2 -0.00661 0.00485 0.00479
O3 -0.00698 0.00148 0.00236
O4 0.00403 0.00227 -0.00077
O5 0.08676 -0.06351 -0.06989
O6 -0.00546 0.00561 0.00068
O7 -0.00350 0.00757 -0.00231
O8 0.00533 0.01176 0.02064
O9 0.00523 -0.00438 -0.00317
O10 -0.00812 0.00024 0.00343
O11 -0.00302 -0.00017 0.00271
O12 0.00409 -0.00235 0.00590
O13 0.00474 -0.01418 0.01268
O14 -0.01351 0.00497 0.00756
O15 -0.00607 -0.00056 -0.00061
O16 0.04256 0.00536 0.00179
O17 0.00488 -0.01243 -0.00688
O18 -0.01700 0.00509 -0.00897
O19 -0.00372 0.00288 -0.00197
O20 -0.00034 0.00431 -0.00464
O21 0.00577 0.00417 -0.00061
O22 -0.00545 0.00233 0.00178
O23 -0.00392 0.00862 -0.00314
O24 0.07760 -0.05890 0.06091
O25 0.00725 0.01542 -0.01843
O26 -0.00902 0.01196 0.00563
O27 -0.00734 0.00152 -0.00208
O28 0.00704 -0.00289 -0.00202
O29 0.00669 -0.00491 -0.00856
O30 -0.00375 0.00841 -0.00369
O31 -0.01593 0.00667 -0.00992
O32 0.00675 -0.01920 -0.01673
O33 0.04039 0.00242 -0.00317
O34 -0.00473 0.00129 0.00098
O35 -0.01916 0.00985 0.01329
O36 0.00802 -0.01462 0.00940
Si1 0.01491 -0.01045 -0.00238
Si2 0.00729 0.00044 -0.01400
Si3 -0.01793 0.01241 0.00279
Ti1 -0.35516 0.08319 0.01039
Ti2 0.01635 -0.01214 -0.00368
Ge1 0.00410 -0.00228 -0.01141
Ge2 0.00614 -0.01570 0.01182
Ge3 0.01178 -0.01436 0.01072
Zr1 -0.02028 0.01541 0.00029
Zr2 0.02168 -0.01350 -0.00056
Ba1 -0.00402 0.00976 0.01745
Ba2 0.00500 -0.00108 0.00048
Ba3 0.00405 -0.00006 0.00221
Ba4 -0.00764 0.00802 0.01850
Ba5 -0.01416 -0.00572 -0.00449
Ba6 0.04246 -0.02445 -0.00279
Ba7 0.00590 -0.00244 0.00081
Ba8 -0.00461 0.00828 -0.01914
Ba9 -0.00671 0.00694 -0.01916
Ba10 0.00398 -0.00134 0.00036
Ba11 0.04468 -0.02386 0.00319
Ba12 -0.01576 -0.00371 0.00337
Pb1 0.04110 0.02988 -0.00598
Pb2 0.04205 0.03185 0.00635

Ti1 moved by -0.01500 0.00000 0.00000
O1 0.00173 -0.00730 -0.00345
O2 0.00225 -0.00064 -0.00005
O3 0.00527 -0.00204 0.00193
O4 -0.00534 -0.00459 -0.00129
O5 -0.08026 0.05561 0.06424
O6 0.00404 -0.00770 -0.00298
O7 0.00495 -0.00698 0.00044
O8 -0.00591 -0.01510 -0.02029
O9 -0.00594 0.00222 -0.00280
O10 0.00690 -0.00019 -0.00359
O11 0.00219 -0.00421 -0.00218
O12 -0.00530 0.00350 -0.00621
O13 -0.00614 0.01603 -0.01360
O14 0.01401 -0.00539 -0.00856
O15 0.00375 -0.00059 -0.00025
O16 -0.03499 -0.00035 -0.00060
O17 -0.00509 0.01328 0.00900
O18 0.01838 -0.00718 0.01059
O19 0.00479 -0.00243 0.00233
O20 -0.00007 0.00290 0.00648
O21 -0.00385 -0.00251 0.00049
O22 0.00708 -0.00102 0.00316
O23 0.00529 -0.00463 0.00087
O24 -0.08200 0.06281 -0.06353
O25 -0.00626 -0.01092 0.01930
O26 -0.00026 -0.00341 0.00203
O27 0.00912 0.00115 0.00451
O28 -0.00486 0.00253 -0.00251
O29 -0.00307 0.00193 0.00540
O30 0.00055 0.00569 -0.00062
O31 0.01311 -0.00369 0.00646
O32 -0.00387 0.01242 0.01208
O33 -0.04884 -0.00869 0.00261
O34 0.00612 0.00114 0.00064
O35 0.01660 -0.00288 -0.00929
O36 -0.00404 0.01153 -0.00721
Si1 -0.01344 0.00907 -0.00399
Si2 -0.00787 0.00415 0.01312
Si3 0.01389 -0.01017 0.00466
Ti1 0.35408 -0.08088 -0.00106
Ti2 -0.00933 0.00502 -0.00367
Ge1 -0.00870 0.01859 0.01045
Ge2 -0.00562 0.00434 -0.00886
Ge3 -0.00515 -0.00662 -0.01398
Zr1 0.01762 -0.00980 -0.00090
Zr2 -0.01884 0.00921 0.00038
Ba1 0.00479 -0.00699 -0.01802
Ba2 -0.00531 0.00126 -0.00004
Ba3 -0.00411 0.00083 0.00163
Ba4 0.00602 -0.00612 -0.01924
Ba5 0.01486 0.00622 0.00352
Ba6 -0.04366 0.02462 0.00411
Ba7 -0.00411 -0.00047 0.00093
Ba8 0.00420 -0.00972 0.01483
Ba9 0.00715 -0.00779 0.01851
Ba10 -0.00390 -0.00091 0.00109
Ba11 -0.04329 0.02343 -0.00276
Ba12 0.01483 0.00480 -0.00441
Pb1 -0.04096 -0.03003 0.00621
Pb2 -0.04322 -0.03235 -0.00604

Ti1 moved by 0.00478 0.01422 0.00000
O1 0.00220 -0.00712 -0.00651
O2 -0.00219 0.00190 -0.00027
O3 -0.00082 0.00256 0.00066
O4 -0.00254 -0.00572 -0.00616
O5 -0.02534 0.10389 0.07020
O6 0.00453 -0.00670 -0.00286
O7 0.00639 -0.00572 0.00063
O8 0.01671 -0.00417 -0.02403
O9 -0.00093 -0.00653 -0.00513
O10 0.00503 0.00540 -0.00285
O11 0.00173 -0.00492 -0.00390
O12 -0.00003 0.00312 -0.00775
O13 -0.00139 -0.01507 0.01238
O14 -0.00918 0.00721 0.00806
O15 -0.00228 -0.00632 -0.00060
O16 0.01894 0.03781 0.00207
O17 0.00043 -0.01406 -0.00554
O18 -0.01167 0.00597 -0.01117
O19 0.00067 -0.00034 0.00333
O20 0.00066 0.00264 0.01006
O21 -0.00123 -0.00431 0.00518
O22 0.00096 0.00359 0.00421
O23 0.00631 -0.00395 0.00071
O24 -0.03404 0.10794 -0.07164
O25 0.01587 -0.00094 0.02287
O26 0.00167 -0.00255 0.00145
O27 0.00779 0.00751 0.00409
O28 0.00004 -0.00649 -0.00011
O29 0.00146 0.00119 0.00803
O30 0.00003 0.00489 0.00122
O31 -0.01043 0.00901 -0.00993
O32 0.00072 -0.01825 -0.01478
O33 0.02005 0.03685 -0.00177
O34 -0.00027 -0.00416 0.00086
O35 -0.01361 0.00976 0.01371
O36 0.00225 -0.01597 0.00706
Si1 0.00560 -0.01329 -0.00297
Si2 -0.01128 0.00259 0.01515
Si3 -0.00637 0.01407 0.00376
Ti1 -0.03590 -0.36557 0.00123
Ti2 -0.00022 0.00983 -0.00333
Ge1 -0.00760 0.01829 0.01401
Ge2 -0.00559 0.00506 -0.01360
Ge3 -0.00860 -0.00712 -0.01715
Zr1 0.00119 0.01564 -0.00174
Zr2 0.00439 -0.01792 0.00002
Ba1 0.00665 -0.00772 0.01580
Ba2 -0.00055 0.00222 0.00298
Ba3 0.00002 0.00357 0.00407
Ba4 0.00514 0.00053 0.02360
Ba5 -0.00613 0.04738 0.00271
Ba6 -0.01229 -0.01393 0.00534
Ba7 0.00026 0.00065 -0.00236
Ba8 0.00710 -0.00907 -0.01988
Ba9 0.00600 -0.00006 -0.02259
Ba10 -0.00051 0.00209 -0.00111
Ba11 -0.00970 -0.01456 -0.00383
Ba12 -0.00629 0.04763 -0.00186
Pb1 0.03900 0.03103 -0.00550
Pb2 0.03718 0.03066 0.00549

Ti1 moved by -0.00478 -0.01422 0.00000
O1 0.00077 -0.00623 0.01095
O2 -0.00219 0.00232 0.00504
O3 -0.00089 -0.00311 0.00359
O4 0.00121 0.00342 0.00415
O5 0.03391 -0.11117 -0.07664
O6 -0.00599 0.00455 0.00055
O7 -0.00489 0.00635 -0.00250
O8 -0.01703 0.00103 0.02435
O9 0.00023 0.00438 -0.00089
O10 -0.00620 -0.00532 0.00273
O11 -0.00254 0.00053 0.00443
O12 -0.00117 -0.00198 0.00745
O13 -0.00004 0.01692 -0.01325
O14 0.00968 -0.00759 -0.00910
O15 -0.00008 0.00523 -0.00026
O16 -0.01209 -0.03300 -0.00095
O17 -0.00065 0.01489 0.00760
O18 0.01307 -0.00800 0.01285
O19 0.00041 0.00077 -0.00294
O20 -0.00104 0.00458 -0.00822
O21 0.00317 0.00594 -0.00525
O22 0.00067 -0.00228 0.00069
O23 -0.00490 0.00799 -0.00299
O24 0.02746 -0.10426 0.06798
O25 -0.01507 0.00521 -0.02196
O26 -0.01100 0.01106 0.00621
O27 -0.00606 -0.00486 -0.00161
O28 0.00213 0.00611 -0.00446
O29 0.00216 -0.00416 -0.01118
O30 -0.00325 0.00920 -0.00553
O31 0.00762 -0.00606 0.00644
O32 0.00219 0.01146 0.01018
O33 -0.02748 -0.04258 0.00103
O34 0.00170 0.00653 0.00075
O35 0.01105 -0.00285 -0.00966
O36 0.00175 0.01289 -0.00494
Si1 -0.00413 0.01189 -0.00336
Si2 0.01066 0.00200 -0.01605
Si3 0.00233 -0.01182 0.00376
Ti1 0.03447 0.36717 0.01019
Ti2 0.00724 -0.01694 -0.00402
Ge1 0.00311 -0.00194 -0.01500
Ge2 0.00600 -0.01644 0.01652
Ge3 0.01529 -0.01389 0.01392
Zr1 -0.00385 -0.01002 0.00107
Zr2 -0.00154 0.01363 -0.00030
Ba1 -0.00595 0.01057 -0.01632
Ba2 0.00022 -0.00202 -0.00253
Ba3 -0.00006 -0.00282 -0.00022
Ba4 -0.00667 0.00131 -0.02431
Ba5 0.00662 -0.04595 -0.00361
Ba6 0.01195 0.01350 -0.00410
Ba7 0.00155 -0.00359 0.00410
Ba8 -0.00742 0.00755 0.01560
Ba9 -0.00564 -0.00070 0.02191
Ba10 0.00057 -0.00432 0.00257
Ba11 0.01018 0.01470 0.00420
Ba12 0.00554 -0.04752 0.00085
Pb1 -0.03876 -0.03141 0.00572
Pb2 -0.03835 -0.03085 -0.00519

Ti1 moved by 0.00237 0.00695 0.01308
O1 0.00334 -0.01085 -0.00972
O2 -0.00084 -0.00068 -0.00304
O3 0.00216 0.00114 0.00041
O4 -0.00416 -0.00834 -0.00668
O5 -0.06846 0.13636 0.18083
O6 0.00598 -0.00889 -0.00274
O7 0.00458 -0.00412 0.00202
O8 0.02124 -0.02235 -0.02186
O9 -0.00079 -0.00597 -0.00761
O10 0.00842 0.00365 -0.00420
O11 0.00223 -0.00742 -0.00745
O12 -0.00073 0.00225 -0.01227
O13 0.00062 -0.00806 0.00792
O14 -0.00563 0.00566 0.00670
O15 -0.00175 -0.00361 0.00007
O16 0.01467 0.02256 0.02739
O17 -0.00003 -0.00927 -0.00184
O18 -0.00805 0.00222 -0.00424
O19 -0.00072 0.00250 -0.00236
O20 -0.00124 0.00713 -0.00201
O21 0.00252 0.00308 -0.00058
O22 -0.00249 0.00241 0.00227
O23 -0.00051 0.00385 -0.00104
O24 0.03894 -0.03324 0.10538
O25 -0.00319 0.02013 0.00525
O26 -0.00442 0.00476 0.00674
O27 -0.00390 0.00249 -0.00028
O28 0.00179 0.00004 -0.00496
O29 0.00281 -0.00078 -0.00674
O30 -0.00207 0.00904 -0.00498
O31 -0.00460 0.00300 -0.00291
O32 -0.00043 -0.00985 -0.00602
O33 0.00390 0.01457 0.02489
O34 0.00017 -0.00103 0.00145
O35 -0.00504 0.00671 0.00844
O36 0.00251 -0.00577 0.00463
Si1 0.00344 -0.00709 -0.00442
Si2 -0.01672 0.00606 0.02651
Si3 -0.00481 0.00711 0.00431
Ti1 -0.01910 -0.17909 -0.36167
Ti2 0.00225 0.00219 -0.00874
Ge1 -0.01073 0.02504 0.01907
Ge2 0.00291 -0.01175 0.00578
Ge3 0.00984 -0.01538 0.01066
Zr1 -0.00047 0.00966 0.00556
Zr2 0.00364 -0.00934 0.00258
Ba1 0.01914 0.00643 0.03040
Ba2 -0.00200 0.00099 0.00373
Ba3 -0.00119 0.00153 0.00444
Ba4 0.01371 0.01158 0.02758
Ba5 -0.00521 0.01869 -0.01168
Ba6 -0.00125 -0.00528 -0.01023
Ba7 0.00236 -0.00011 0.00174
Ba8 -0.01249 -0.01545 0.01230
Ba9 -0.00864 -0.01003 0.00357
Ba10 0.00123 0.00050 0.00134
Ba11 -0.00913 -0.00859 -0.01518
Ba12 -0.00108 0.02882 -0.01422
Pb1 0.02572 0.02023 -0.00483
Pb2 0.01174 0.00997 0.00059

Ti1 moved by -0.00237 -0.00695 -0.01308
O1 -0.00044 -0.00248 0.01424
O2 -0.00358 0.00494 0.00782
O3 -0.00391 -0.00169 0.00383
O4 0.00286 0.00611 0.00463
O5 0.08399 -0.15327 -0.19559
O6 -0.00743 0.00676 0.00041
O7 -0.00308 0.00472 -0.00385
O8 -0.02141 0.01902 0.02246
O9 0.00007 0.00372 0.00167
O10 -0.00949 -0.00350 0.00405
O11 -0.00299 0.00301 0.00795
O12 -0.00044 -0.00106 0.01182
O13 -0.00199 0.00988 -0.00877
O14 0.00608 -0.00602 -0.00772
O15 -0.00062 0.00249 -0.00093
O16 -0.01177 -0.02082 -0.02694
O17 -0.00015 0.00997 0.00389
O18 0.00930 -0.00420 0.00585
O19 0.00176 -0.00203 0.00271
O20 0.00083 0.00003 0.00380
O21 -0.00055 -0.00139 0.00046
O22 0.00413 -0.00112 0.00262
O23 0.00186 0.00024 -0.00128
O24 -0.04325 0.03683 -0.10667
O25 0.00416 -0.01557 -0.00414
O26 -0.00490 0.00378 0.00094
O27 0.00561 0.00020 0.00275
O28 0.00041 -0.00045 0.00043
O29 0.00083 -0.00218 0.00353
O30 -0.00116 0.00506 0.00067
O31 0.00170 -0.00003 -0.00066
O32 0.00334 0.00296 0.00125
O33 -0.00628 -0.01738 -0.02648
O34 0.00122 0.00342 0.00015
O35 0.00236 0.00025 -0.00433
O36 0.00149 0.00255 -0.00239
Si1 -0.00191 0.00564 -0.00184
Si2 0.01587 -0.00139 -0.02705
Si3 0.00069 -0.00471 0.00309
Ti1 0.00656 0.19025 0.38027
Ti2 0.00482 -0.00932 0.00137
Ge1 0.00636 -0.00887 -0.02008
Ge2 -0.00238 0.00031 -0.00269
Ge3 -0.00311 -0.00568 -0.01387
Zr1 -0.00233 -0.00406 -0.00605
Zr2 -0.00072 0.00488 -0.00289
Ba1 -0.01884 -0.00368 -0.03132
Ba2 0.00169 -0.00081 -0.00323
Ba3 0.00116 -0.00075 -0.00061
Ba4 -0.01496 -0.00953 -0.02790
Ba5 0.00578 -0.01793 0.01052
Ba6 0.00105 0.00472 0.01139
Ba7 -0.00052 -0.00284 0.00002
Ba8 0.01221 0.01415 -0.01659
Ba9 0.00892 0.00913 -0.00445
Ba10 -0.00114 -0.00269 0.00009
Ba11 0.00978 0.00863 0.01558
Ba12 0.00010 -0.02796 0.01336
Pb1 -0.02547 -0.02054 0.00491
Pb2 -0.01220 -0.00975 -0.00016

Ti2 moved by 0.01500 0.00000 0.00000
O1 -0.00052 -0.00522 0.00050
O2 0.00286 -0.00140 -0.00436
O3 0.00492 -0.00324 0.00230
O4 -0.00873 -0.00096 -0.00423
O5 -0.00142 0.00470 0.00021
O6 0.00572 0.01132 -0.01909
O7 0.08219 -0.06796 0.07127
O8 -0.00443 0.00456 -0.00189
O9 -0.00661 0.00094 -0.00334
O10 0.00335 0.00259 -0.00005
O11 -0.00084 -0.00096 -0.00473
O12 -0.00472 0.00309 -0.00216
O13 -0.01844 0.00747 -0.01137
O14 0.00586 -0.01324 -0.00890
O15 0.03425 -0.00035 0.00127
O16 -0.00421 0.00070 -0.00003
O17 -0.01418 0.00583 0.00980
O18 0.00680 -0.01620 0.01413
O19 0.00557 -0.00365 0.00695
O20 -0.00275 0.00500 0.00264
O21 -0.00759 0.00086 0.00328
O22 0.00678 -0.00166 0.00217
O23 0.00680 0.01569 0.01788
O24 -0.00656 0.00838 -0.00188
O25 -0.00435 0.00886 0.00236
O26 0.07160 -0.04910 -0.05436
O27 0.00573 0.00478 0.00189
O28 -0.00508 0.00156 -0.00159
O29 -0.00248 0.00104 0.00078
O30 -0.00153 0.00721 0.00380
O31 0.00434 -0.01155 0.00653
O32 -0.01618 0.00314 0.00885
O33 -0.00644 -0.00088 -0.00050
O34 0.03946 0.00346 -0.00038
O35 0.00402 -0.01254 -0.01236
O36 -0.01266 0.00372 -0.00684
Si1 -0.01539 0.01027 -0.00376
Si2 0.00337 -0.00505 0.00599
Si3 0.01225 -0.00885 0.00402
Ti1 0.01191 -0.00725 0.00341
Ti2 -0.33581 0.08493 -0.01868
Ge1 0.00566 0.00463 0.01223
Ge2 0.00868 -0.00851 -0.01135
Ge3 0.00981 -0.02120 -0.01357
Zr1 0.01930 -0.00837 -0.00015
Zr2 -0.01702 0.01129 0.00000
Ba1 0.00434 0.00100 -0.00064
Ba2 -0.00676 0.00767 -0.01952
Ba3 -0.00562 0.00943 -0.01455
Ba4 0.00414 -0.00019 -0.00064
Ba5 0.04255 -0.02385 -0.00204
Ba6 -0.01418 -0.00612 -0.00280
Ba7 -0.00597 0.00564 0.01944
Ba8 0.00397 -0.00102 -0.00169
Ba9 0.00549 -0.00142 -0.00037
Ba10 -0.00305 0.00736 0.01983
Ba11 -0.01509 -0.00438 0.00421
Ba12 0.04455 -0.02380 0.00226
Pb1 0.04029 0.03081 -0.00624
Pb2 0.04204 0.03101 0.00610

Ti2 moved by -0.01500 0.00000 0.00000
O1 0.00348 -0.00811 0.00408
O2 -0.00724 0.00564 0.00921
O3 -0.00666 0.00265 0.00198
O4 0.00748 -0.00131 0.00228
O5 0.00739 -0.01007 -0.00327
O6 -0.00718 -0.01362 0.01712
O7 -0.08053 0.06626 -0.07085
O8 0.00392 -0.00768 0.00251
O9 0.00593 -0.00307 -0.00265
O10 -0.00460 -0.00257 -0.00001
O11 0.00005 -0.00343 0.00537
O12 0.00352 -0.00197 0.00195
O13 0.01702 -0.00553 0.01043
O14 -0.00533 0.01283 0.00780
O15 -0.04270 -0.00474 -0.00280
O16 0.00574 0.00039 0.00050
O17 0.01401 -0.00497 -0.00777
O18 -0.00543 0.01419 -0.01250
O19 -0.00449 0.00408 -0.00650
O20 0.00238 0.00220 -0.00068
O21 0.00946 0.00075 -0.00329
O22 -0.00511 0.00299 0.00276
O23 -0.00537 -0.01147 -0.01986
O24 0.00270 -0.00693 0.00161
O25 0.00527 -0.00457 -0.00120
O26 -0.08140 0.05997 0.06433
O27 -0.00389 -0.00206 0.00065
O28 0.00722 -0.00196 -0.00296
O29 0.00609 -0.00400 -0.00384
O30 -0.00171 0.00689 -0.00798
O31 -0.00719 0.01450 -0.01008
O32 0.01909 -0.01000 -0.01351
O33 0.00474 -0.00122 -0.00090
O34 -0.03176 0.00269 0.00143
O35 -0.00656 0.01943 0.01636
O36 0.01660 -0.00682 0.00894
Si1 0.01685 -0.01165 -0.00254
Si2 -0.00396 0.00968 -0.00713
Si3 -0.01628 0.01110 0.00351
Ti1 -0.01377 0.00925 0.00224
Ti2 0.34297 -0.09182 0.00754
Ge1 -0.01018 0.01160 -0.01348
Ge2 -0.00822 -0.00280 0.01404
Ge3 -0.00309 0.00014 0.01003
Zr1 -0.02197 0.01397 -0.00059
Zr2 0.01984 -0.01559 -0.00031
Ba1 -0.00373 0.00176 0.00011
Ba2 0.00643 -0.00739 0.01976
Ba3 0.00571 -0.00864 0.01840
Ba4 -0.00574 0.00200 -0.00028
Ba5 -0.04114 0.02396 0.00123
Ba6 0.01371 0.00591 0.00423
Ba7 0.00780 -0.00865 -0.01790
Ba8 -0.00422 -0.00040 -0.00259
Ba9 -0.00507 0.00067 -0.00047
Ba10 0.00297 -0.00962 -0.01834
Ba11 0.01572 0.00431 -0.00366
Ba12 -0.04628 0.02529 -0.00317
Pb1 -0.04086 -0.03180 0.00649
Pb2 -0.04243 -0.03063 -0.00576

Ti2 moved by 0.00478 0.01422 0.00000
O1 0.00308 -0.00909 0.00597
O2 -0.00264 0.00481 0.01191
O3 -0.00181 -0.00641 0.00451
O4 0.00651 0.00510 0.00196
O5 0.00925 -0.00943 -0.00381
O6 0.01447 -0.00406 0.02096
O7 -0.03447 0.11425 -0.08174
O8 0.00479 -0.00685 0.00273
O9 -0.00070 0.00144 -0.00136
O10 -0.00235 -0.00401 0.00466
O11 0.00068 -0.00328 0.00862
O12 -0.00066 0.00025 0.00263
O13 -0.01320 0.00796 -0.01264
O14 0.00090 -0.01450 -0.00680
O15 0.01391 0.03347 -0.00039
O16 -0.00043 -0.00517 0.00023
O17 -0.00975 0.00798 0.00996
O18 -0.00002 -0.01663 0.01299
O19 0.00028 0.00382 -0.00955
O20 0.00193 0.00138 -0.00253
O21 0.00808 0.00723 -0.00294
O22 -0.00043 -0.00549 0.00060
O23 0.01642 -0.00166 -0.02370
O24 0.00442 -0.00643 0.00228
O25 0.00627 -0.00394 -0.00111
O26 -0.03181 0.10440 0.07103
O27 -0.00124 -0.00352 -0.00416
O28 0.00149 0.00276 -0.00391
O29 0.00193 -0.00183 -0.00462
O30 -0.00111 0.00680 -0.01172
O31 -0.00113 -0.01281 0.00444
O32 -0.01057 0.00309 0.00970
O33 -0.00180 -0.00627 -0.00056
O34 0.01740 0.03611 -0.00033
O35 -0.00210 -0.01151 -0.01067
O36 -0.00686 0.00596 -0.00713
Si1 -0.00340 0.01235 -0.00351
Si2 -0.00327 0.00964 -0.01108
Si3 0.00290 -0.01127 0.00369
Ti1 -0.00497 0.01449 0.00218
Ti2 -0.02077 -0.36089 0.01153
Ge1 -0.01446 0.01100 -0.01705
Ge2 -0.01173 -0.00395 0.01730
Ge3 -0.00303 0.00069 0.01490
Zr1 0.00082 -0.01382 0.00045
Zr2 0.00419 0.00927 0.00003
Ba1 -0.00002 0.00495 -0.00244
Ba2 0.00623 -0.00044 -0.02278
Ba3 0.00782 -0.00771 -0.01717
Ba4 -0.00143 0.00319 -0.00345
Ba5 -0.01188 -0.01267 0.00369
Ba6 -0.00641 0.04503 0.00189
Ba7 0.00705 -0.00171 0.02397
Ba8 -0.00041 0.00264 -0.00012
Ba9 -0.00046 0.00138 0.00285
Ba10 0.00631 -0.01113 0.01575
Ba11 -0.00471 0.04865 -0.00130
Ba12 -0.01145 -0.01472 -0.00485
Pb1 0.03744 0.03116 -0.00538
Pb2 0.03691 0.03000 0.00539

Ti2 moved by -0.00478 -0.01422 0.00000
O1 -0.00011 -0.00424 -0.00138
O2 -0.00174 -0.00058 -0.00706
O3 0.00008 0.00583 -0.00019
O4 -0.00772 -0.00734 -0.00394
O5 -0.00324 0.00409 0.00075
O6 -0.01574 0.00197 -0.02296
O7 0.03873 -0.11569 0.08354
O8 -0.00536 0.00367 -0.00210
O9 0.00002 -0.00357 -0.00458
O10 0.00106 0.00405 -0.00476
O11 -0.00151 -0.00112 -0.00798
O12 -0.00055 0.00088 -0.00285
O13 0.01177 -0.00607 0.01165
O14 -0.00036 0.01411 0.00577
O15 -0.02164 -0.03832 -0.00106
O16 0.00200 0.00620 0.00024
O17 0.00958 -0.00717 -0.00789
O18 0.00141 0.01462 -0.01142
O19 0.00080 -0.00338 0.01000
O20 -0.00232 0.00582 0.00448
O21 -0.00626 -0.00564 0.00288
O22 0.00209 0.00681 0.00437
O23 -0.01521 0.00564 0.02171
O24 -0.00831 0.00784 -0.00255
O25 -0.00530 0.00830 0.00228
O26 0.02005 -0.09383 -0.06012
O27 0.00310 0.00621 0.00665
O28 0.00065 -0.00315 -0.00059
O29 0.00169 -0.00113 0.00154
O30 -0.00210 0.00731 0.00755
O31 -0.00173 0.01575 -0.00793
O32 0.01347 -0.00989 -0.01440
O33 0.00005 0.00423 -0.00084
O34 -0.01097 -0.03041 0.00152
O35 -0.00047 0.01840 0.01461
O36 0.01081 -0.00903 0.00926
Si1 0.00487 -0.01373 -0.00285
Si2 0.00277 -0.00500 0.00997
Si3 -0.00693 0.01352 0.00379
Ti1 0.00312 -0.01250 0.00347
Ti2 0.02787 0.35432 -0.02521
Ge1 0.00986 0.00525 0.01576
Ge2 0.01225 -0.00738 -0.01464
Ge3 0.00963 -0.02178 -0.01841
Zr1 -0.00349 0.01942 -0.00107
Zr2 -0.00135 -0.01356 -0.00028
Ba1 0.00065 -0.00221 0.00189
Ba2 -0.00647 0.00063 0.02304
Ba3 -0.00780 0.00859 0.02099
Ba4 -0.00019 -0.00135 0.00253
Ba5 0.01242 0.01337 -0.00448
Ba6 0.00613 -0.04618 -0.00048
Ba7 -0.00532 -0.00122 -0.02242
Ba8 0.00014 -0.00405 -0.00418
Ba9 0.00090 -0.00216 -0.00370
Ba10 -0.00631 0.00879 -0.01433
Ba11 0.00518 -0.04771 0.00184
Ba12 0.01068 0.01559 0.00400
Pb1 -0.03804 -0.03188 0.00565
Pb2 -0.03729 -0.02991 -0.00504

Ti2 moved by 0.00237 0.00695 0.01308
O1 0.00114 -0.00469 -0.00060
O2 -0.00121 0.00278 -0.00264
O3 -0.00043 -0.00026 -0.00055
O4 -0.00482 0.00026 -0.00243
O5 0.00363 -0.00276 0.00093
O6 -0.00385 0.01554 0.00435
O7 0.04711 -0.04581 0.11620
O8 -0.00146 0.00045 0.00030
O9 -0.00368 0.00048 -0.00337
O10 0.00073 0.00229 -0.00060
O11 -0.00153 0.00153 -0.00302
O12 -0.00177 0.00294 -0.00270
O13 -0.00906 0.00411 -0.00535
O14 0.00029 -0.00985 -0.00308
O15 0.01228 0.01915 0.02581
O16 0.00039 -0.00238 0.00082
O17 -0.00604 0.00645 0.00841
O18 0.00202 -0.00949 0.00859
O19 -0.00053 0.00244 -0.01339
O20 0.00200 -0.00047 -0.00553
O21 0.01157 0.00542 -0.00404
O22 -0.00059 -0.00509 -0.00220
O23 0.01941 -0.01868 -0.01753
O24 0.00314 -0.00533 0.00427
O25 0.00771 -0.00620 -0.00095
O26 -0.07520 0.14006 0.18026
O27 -0.00307 -0.00616 -0.00465
O28 0.00472 0.00124 -0.00434
O29 0.00322 -0.00436 -0.00728
O30 0.00019 0.00286 -0.01492
O31 -0.00093 -0.00304 0.00219
O32 -0.00242 0.00016 0.00473
O33 -0.00159 -0.00336 0.00001
O34 0.00323 0.01443 0.02615
O35 -0.00310 -0.00324 -0.00239
O36 -0.00121 0.00008 -0.00041
Si1 -0.00146 0.00564 -0.00318
Si2 0.00185 -0.00345 0.00278
Si3 0.00020 -0.00539 0.00284
Ti1 -0.00289 0.00787 -0.00270
Ti2 -0.01575 -0.16144 -0.37873
Ge1 0.00374 0.00348 0.01148
Ge2 -0.01670 0.00016 0.02780
Ge3 -0.00616 0.00762 0.01981
Zr1 -0.00018 -0.00499 0.00226
Zr2 0.00332 0.00401 0.00712
Ba1 0.00171 0.00333 0.00015
Ba2 -0.00942 -0.01017 0.00449
Ba3 -0.01284 -0.01461 0.01725
Ba4 0.00059 0.00237 0.00051
Ba5 0.00109 -0.00547 -0.01137
Ba6 -0.00537 0.01527 -0.01137
Ba7 0.01531 0.00874 0.02753
Ba8 -0.00176 0.00052 0.00036
Ba9 -0.00188 0.00032 0.00355
Ba10 0.02022 0.00367 0.03266
Ba11 0.00027 0.02933 -0.01384
Ba12 -0.01067 -0.00848 -0.01633
Pb1 0.02426 0.01995 -0.00487
Pb2 0.01223 0.01022 0.00075

Ti2 moved by -0.00237 -0.00695 -0.01308
O1 0.00184 -0.00864 0.00518
O2 -0.00318 0.00144 0.00754
O3 -0.00132 -0.00027 0.00484
O4 0.00362 -0.00255 0.00045
O5 0.00237 -0.00259 -0.00401
O6 0.00242 -0.01790 -0.00652
O7 -0.04512 0.04390 -0.11686
O8 0.00096 -0.00367 0.00037
O9 0.00300 -0.00260 -0.00256
O10 -0.00204 -0.00230 0.00054
O11 0.00074 -0.00587 0.00371
O12 0.00059 -0.00184 0.00252
O13 0.00778 -0.00228 0.00444
O14 0.00022 0.00958 0.00205
O15 -0.01586 -0.02085 -0.02667
O16 0.00118 0.00344 -0.00036
O17 0.00590 -0.00565 -0.00637
O18 -0.00069 0.00751 -0.00703
O19 0.00159 -0.00206 0.01403
O20 -0.00242 0.00769 0.00749
O21 -0.00988 -0.00391 0.00403
O22 0.00227 0.00652 0.00711
O23 -0.01821 0.02270 0.01496
O24 -0.00707 0.00680 -0.00461
O25 -0.00678 0.01057 0.00214
O26 0.05716 -0.12049 -0.16164
O27 0.00490 0.00882 0.00719
O28 -0.00254 -0.00164 -0.00015
O29 0.00044 0.00137 0.00422
O30 -0.00334 0.01123 0.01071
O31 -0.00194 0.00613 -0.00579
O32 0.00543 -0.00702 -0.00950
O33 -0.00010 0.00131 -0.00140
O34 -0.00112 -0.01130 -0.02432
O35 0.00054 0.01026 0.00651
O36 0.00523 -0.00318 0.00261
Si1 0.00299 -0.00719 -0.00306
Si2 -0.00242 0.00814 -0.00400
Si3 -0.00429 0.00770 0.00458
Ti1 0.00101 -0.00591 0.00838
Ti2 0.03208 0.14624 0.35915
Ge1 -0.00836 0.01283 -0.01277
Ge2 0.01750 -0.01167 -0.02554
Ge3 0.01268 -0.02858 -0.02335
Zr1 -0.00254 0.01076 -0.00288
Zr2 -0.00038 -0.00829 -0.00758
Ba1 -0.00110 -0.00063 -0.00067
Ba2 0.00927 0.01052 -0.00401
Ba3 0.01282 0.01527 -0.01343
Ba4 -0.00223 -0.00053 -0.00145
Ba5 -0.00066 0.00630 0.01066
Ba6 0.00500 -0.01572 0.01301
Ba7 -0.01388 -0.01189 -0.02637
Ba8 0.00149 -0.00195 -0.00464
Ba9 0.00231 -0.00108 -0.00445
Ba10 -0.01984 -0.00592 -0.03083
Ba11 0.00041 -0.02919 0.01423
Ba12 0.00977 0.00945 0.01546
Pb1 -0.02486 -0.02074 0.00528
Pb2 -0.01332 -0.01054 -0.00052

Ge1 moved by 0.01500 0.00000 0.00000
O1 0.07375 -0.09486 0.05697
O2 0.07510 -0.02923 -0.05077
O3 -0.01305 -0.01919 0.00072
O4 0.13211 0.06613 -0.00993
O5 0.00742 0.00987 0.01531
O6 0.10014 -0.04134 0.10425
O7 -0.00238 0.00454 -0.00328
O8 -0.00449 -0.00026 0.00049
O9 -0.00147 0.00107 -0.00473
O10 -0.01046 -0.00064 0.00177
O11 -0.00630 -0.00126 0.00099
O12 -0.01291 0.00382 -0.00759
O13 -0.00011 -0.01043 0.00956
O14 0.00266 -0.00617 -0.00390
O15 0.00564 0.00306 -0.00067
O16 0.00517 0.00081 -0.00047
O17 0.00211 -0.00012 -0.00002
O18 0.00361 -0.00430 0.00864
O19 -0.00532 0.00865 -0.00283
O20 -0.00324 0.00672 -0.00031
O21 -0.01446 -0.00378 -0.00025
O22 -0.00479 -0.00261 0.00202
O23 -0.00293 0.00622 -0.00078
O24 -0.00512 0.00460 -0.00124
O25 0.00374 0.00110 0.00070
O26 -0.00287 0.00500 -0.00141
O27 0.01103 0.00689 0.00232
O28 0.00135 0.00123 -0.00399
O29 0.00199 -0.01278 -0.01151
O30 0.00177 0.00359 -0.00290
O31 -0.00811 0.00197 -0.00546
O32 -0.01229 0.00262 0.00739
O33 -0.00589 -0.00162 0.00115
O34 -0.00520 0.00179 -0.00182
O35 -0.00592 0.00945 0.00771
O36 0.00004 -0.00013 0.00054
Si1 0.01306 0.00988 0.00681
Si2 0.01174 -0.00080 0.00300
Si3 -0.00071 -0.00107 0.00694
Ti1 0.00546 -0.00680 -0.00400
Ti2 0.01136 -0.01898 0.01002
Ge1 -0.46464 0.10631 -0.10937
Ge2 0.01071 -0.00899 0.00387
Ge3 -0.00858 -0.00668 0.00503
Zr1 0.06186 0.03690 -0.00403
Zr2 0.01505 -0.02812 -0.03141
Ba1 0.01901 -0.01331 0.00196
Ba2 0.04786 -0.01076 0.00295
Ba3 -0.00309 0.01006 -0.00750
Ba4 -0.00106 0.00582 0.02693
Ba5 0.00447 -0.00114 -0.00171
Ba6 0.00334 -0.00113 -0.00051
Ba7 -0.01497 -0.00073 0.00145
Ba8 -0.00707 -0.00167 -0.00278
Ba9 0.00469 -0.00116 0.00067
Ba10 0.00273 -0.00229 0.00137
Ba11 -0.00236 0.00879 0.01030
Ba12 -0.00860 0.00373 -0.01847
Pb1 -0.01201 0.00574 -0.00454
Pb2 0.01143 -0.00397 -0.00361

Ge1 moved by -0.01500 0.00000 0.00000
O1 -0.06957 0.08277 -0.05336
O2 -0.07759 0.03078 0.05115
O3 0.01109 0.01825 0.00347
O4 -0.14590 -0.07840 0.00917
O5 -0.00163 -0.01526 -0.01842
O6 -0.10005 0.03681 -0.10081
O7 0.00390 -0.00398 0.00146
O8 0.00393 -0.00286 0.00018
O9 0.00075 -0.00322 -0.00119
O10 0.00926 0.00074 -0.00184
O11 0.00546 -0.00309 -0.00037
O12 0.01171 -0.00263 0.00737
O13 -0.00123 0.01223 -0.01038
O14 -0.00214 0.00569 0.00279
O15 -0.00801 -0.00421 -0.00020
O16 -0.00363 0.00023 0.00096
O17 -0.00229 0.00093 0.00206
O18 -0.00230 0.00236 -0.00715
O19 0.00642 -0.00824 0.00325
O20 0.00284 0.00043 0.00225
O21 0.01621 0.00533 0.00017
O22 0.00640 0.00384 0.00289
O23 0.00436 -0.00225 -0.00153
O24 0.00124 -0.00320 0.00096
O25 -0.00274 0.00318 0.00050
O26 -0.00643 0.00351 0.00913
O27 -0.00925 -0.00425 0.00017
O28 0.00082 -0.00161 -0.00055
O29 0.00165 0.00981 0.00840
O30 -0.00499 0.01046 -0.00136
O31 0.00524 0.00097 0.00188
O32 0.01516 -0.00929 -0.01197
O33 0.00418 -0.00044 -0.00256
O34 0.00665 0.00063 0.00337
O35 0.00349 -0.00267 -0.00390
O36 0.00390 -0.00294 0.00158
Si1 -0.01138 -0.01109 -0.01289
Si2 -0.01226 0.00533 -0.00412
Si3 -0.00328 0.00332 0.00054
Ti1 -0.00734 0.00880 0.00963
Ti2 -0.00447 0.01202 -0.01745
Ge1 0.46791 -0.07570 0.10676
Ge2 -0.01029 -0.00222 -0.00103
Ge3 0.01516 -0.01422 -0.00843
Zr1 -0.06461 -0.03148 0.00335
Zr2 -0.01229 0.02392 0.03125
Ba1 -0.01861 0.01630 -0.00250
Ba2 -0.04726 0.01063 -0.00245
Ba3 0.00297 -0.00928 0.01119
Ba4 -0.00044 -0.00404 -0.02803
Ba5 -0.00378 0.00179 0.00084
Ba6 -0.00381 0.00078 0.00186
Ba7 0.01675 -0.00198 0.00028
Ba8 0.00676 0.00019 -0.00150
Ba9 -0.00427 0.00038 -0.00151
Ba10 -0.00267 0.00007 0.00003
Ba11 0.00296 -0.00874 -0.00981
Ba12 0.00777 -0.00284 0.01759
Pb1 0.01183 -0.00625 0.00482
Pb2 -0.01224 0.00390 0.00403

Ge1 moved by 0.00478 0.01422 0.00000
O1 -0.06199 0.20150 -0.11191
O2 -0.01136 0.05223 0.02774
O3 -0.02482 -0.01251 -0.00189
O4 0.10708 0.10222 -0.01333
O5 0.01731 -0.00983 -0.02562
O6 -0.00971 0.04625 -0.03307
O7 0.00001 0.00070 0.00079
O8 0.00023 -0.00125 -0.00296
O9 0.00454 -0.00233 0.00262
O10 0.00219 0.00131 -0.00246
O11 -0.00253 0.00180 0.00167
O12 -0.00771 0.00485 -0.00765
O13 -0.00185 -0.01200 0.00854
O14 -0.00015 -0.00851 -0.00550
O15 0.00130 -0.00109 0.00349
O16 -0.00346 -0.00407 -0.00258
O17 -0.00048 0.00155 0.00630
O18 -0.00038 0.00175 -0.00410
O19 0.00328 -0.00271 -0.00041
O20 0.00181 -0.00090 0.00132
O21 -0.00974 -0.00616 0.00007
O22 -0.00237 -0.00725 0.00182
O23 0.00203 0.00026 0.00096
O24 0.00157 -0.00443 0.00126
O25 -0.00014 0.00347 -0.00281
O26 -0.00398 0.00415 0.00542
O27 -0.00009 -0.00203 -0.00285
O28 0.00185 -0.00503 0.00257
O29 -0.00065 -0.01300 -0.00975
O30 -0.00245 0.00034 -0.00154
O31 -0.00637 0.00465 -0.00791
O32 -0.00876 0.00449 0.00777
O33 0.00400 0.00283 -0.00250
O34 -0.00034 0.00037 0.00201
O35 0.00047 0.00143 -0.00216
O36 0.00291 -0.00378 0.00440
Si1 0.01403 0.01160 0.00987
Si2 0.00091 -0.00520 0.00348
Si3 -0.00487 0.00634 -0.00613
Ti1 -0.00882 0.01200 0.01376
Ti2 0.00273 -0.00445 -0.00591
Ge1 -0.05435 -0.43843 0.14111
Ge2 0.00036 0.00233 0.00059
Ge3 0.00341 -0.00318 0.00365
Zr1 0.05405 0.03390 -0.00369
Zr2 -0.00642 0.00717 0.01727
Ba1 -0.00965 -0.00451 0.00207
Ba2 0.00563 -0.01298 -0.00073
Ba3 0.00948 0.00241 -0.01596
Ba4 0.00256 -0.01174 0.01492
Ba5 0.00119 0.00256 -0.00241
Ba6 -0.00144 0.00114 0.00188
Ba7 -0.00685 0.03509 -0.00134
Ba8 -0.00031 0.03068 -0.00040
Ba9 0.00049 0.00223 0.00149
Ba10 -0.00017 0.00139 -0.00044
Ba11 0.00500 -0.00131 0.01174
Ba12 0.00040 -0.00554 -0.01728
Pb1 0.00048 0.00503 -0.00306
Pb2 0.00089 -0.00580 -0.00217

Ge1 moved by -0.00478 -0.01422 0.00000
O1 0.05869 -0.20634 0.10877
O2 0.00722 -0.04753 -0.02313
O3 0.02251 0.01170 0.00607
O4 -0.12135 -0.11162 0.01254
O5 -0.01112 0.00457 0.02233
O6 0.00738 -0.04740 0.02931
O7 0.00145 -0.00009 -0.00264
O8 -0.00080 -0.00187 0.00359
O9 -0.00532 0.00022 -0.00864
O10 -0.00340 -0.00123 0.00233
O11 0.00167 -0.00611 -0.00108
O12 0.00651 -0.00369 0.00741
O13 0.00055 0.01376 -0.00935
O14 0.00065 0.00805 0.00437
O15 -0.00366 -0.00004 -0.00443
O16 0.00500 0.00511 0.00303
O17 0.00035 -0.00076 -0.00431
O18 0.00169 -0.00368 0.00555
O19 -0.00223 0.00307 0.00083
O20 -0.00220 0.00807 0.00062
O21 0.01151 0.00766 -0.00013
O22 0.00390 0.00852 0.00310
O23 -0.00065 0.00370 -0.00327
O24 -0.00542 0.00581 -0.00152
O25 0.00115 0.00080 0.00399
O26 -0.00531 0.00436 0.00228
O27 0.00183 0.00463 0.00536
O28 0.00037 0.00470 -0.00710
O29 0.00433 0.00999 0.00665
O30 -0.00076 0.01371 -0.00268
O31 0.00345 -0.00165 0.00432
O32 0.01161 -0.01118 -0.01229
O33 -0.00568 -0.00487 0.00109
O34 0.00177 0.00202 -0.00039
O35 -0.00292 0.00536 0.00597
O36 0.00103 0.00073 -0.00229
Si1 -0.01227 -0.01277 -0.01586
Si2 -0.00142 0.00970 -0.00453
Si3 0.00083 -0.00416 0.01368
Ti1 0.00689 -0.00991 -0.00808
Ti2 0.00430 -0.00255 -0.00145
Ge1 0.07023 0.45214 -0.13391
Ge2 0.00009 -0.01351 0.00222
Ge3 0.00315 -0.01770 -0.00708
Zr1 -0.05681 -0.02826 0.00299
Zr2 0.00922 -0.01123 -0.01729
Ba1 0.01039 0.00719 -0.00264
Ba2 -0.00612 0.01304 0.00115
Ba3 -0.00953 -0.00169 0.01955
Ba4 -0.00406 0.01372 -0.01572
Ba5 -0.00050 -0.00189 0.00155
Ba6 0.00099 -0.00151 -0.00051
Ba7 0.00877 -0.03863 0.00308
Ba8 -0.00014 -0.03177 -0.00395
Ba9 -0.00007 -0.00299 -0.00231
Ba10 0.00027 -0.00363 0.00184
Ba11 -0.00435 0.00133 -0.01117
Ba12 -0.00130 0.00653 0.01630
Pb1 -0.00071 -0.00555 0.00340
Pb2 -0.00168 0.00568 0.00254

Ge1 moved by 0.00237 0.00695 0.01308
O1 0.01981 -0.02362 0.05078
O2 -0.04977 0.05767 0.10373
O3 -0.01064 -0.00714 0.00878
O4 0.04834 0.04316 0.02564
O5 0.02518 -0.03268 -0.02918
O6 0.08819 -0.03590 0.15795
O7 -0.00213 0.00611 -0.00530
O8 -0.00038 -0.00179 -0.00563
O9 0.00036 0.00126 -0.00248
O10 0.00966 0.00151 -0.00369
O11 -0.00017 0.00046 0.00124
O12 -0.00435 0.00164 -0.00064
O13 -0.00034 -0.00442 0.00585
O14 -0.00025 -0.00452 -0.00153
O15 0.00446 0.00786 -0.00170
O16 -0.00630 -0.00771 -0.00590
O17 -0.00003 0.00294 -0.00109
O18 -0.00182 0.00377 -0.01454
O19 0.00772 -0.01004 0.00459
O20 0.00100 0.00118 0.00302
O21 -0.00307 -0.00175 0.00206
O22 -0.00118 -0.00294 0.00291
O23 -0.00074 0.00479 0.00305
O24 0.00307 -0.00712 0.00435
O25 -0.00117 0.00166 -0.00651
O26 -0.00536 0.00591 -0.00308
O27 -0.00635 -0.00955 -0.00656
O28 0.00089 -0.00044 -0.00242
O29 -0.00026 -0.00558 -0.00365
O30 -0.00188 0.00476 -0.00167
O31 -0.00441 0.00201 -0.00307
O32 -0.00274 0.00116 0.00509
O33 0.00810 0.00284 -0.00391
O34 -0.00802 -0.00050 -0.00151
O35 0.00353 -0.00588 -0.01001
O36 0.00280 -0.00128 -0.00055
Si1 0.00763 0.00645 0.00153
Si2 -0.00401 -0.00388 0.00155
Si3 -0.00230 -0.00045 0.00432
Ti1 -0.01446 0.02310 0.02082
Ti2 0.01431 -0.02281 0.01528
Ge1 -0.13460 -0.04459 -0.39203
Ge2 -0.00166 -0.00017 -0.00747
Ge3 0.00900 -0.00374 0.00419
Zr1 0.02164 0.01514 -0.00669
Zr2 -0.02184 0.03554 0.04910
Ba1 -0.00164 -0.00202 -0.00567
Ba2 0.00590 -0.00686 -0.01810
Ba3 -0.00574 -0.01225 0.00533
Ba4 0.02467 0.00104 0.03389
Ba5 0.00196 0.00138 0.00010
Ba6 -0.00279 -0.00039 0.00366
Ba7 -0.00225 0.01437 -0.01191
Ba8 -0.00048 0.00985 -0.00819
Ba9 -0.00127 0.00166 0.00234
Ba10 0.00045 0.00079 0.00206
Ba11 0.01242 0.01169 0.02244
Ba12 -0.01659 -0.01056 0.01359
Pb1 0.00060 -0.00047 0.00359
Pb2 -0.00074 -0.00065 0.00189

Ge1 moved by -0.00237 -0.00695 -0.01308
O1 -0.01589 0.00859 -0.04455
O2 0.05306 -0.05858 -0.10751
O3 0.00884 0.00658 -0.00440
O4 -0.05074 -0.04587 -0.02674
O5 -0.01859 0.02668 0.02551
O6 -0.08377 0.02854 -0.15288
O7 0.00367 -0.00559 0.00348
O8 -0.00009 -0.00138 0.00622
O9 -0.00106 -0.00342 -0.00351
O10 -0.01086 -0.00143 0.00355
O11 -0.00065 -0.00481 -0.00068
O12 0.00316 -0.00048 0.00033
O13 -0.00102 0.00616 -0.00661
O14 0.00072 0.00413 0.00054
O15 -0.00684 -0.00901 0.00083
O16 0.00771 0.00864 0.00636
O17 -0.00013 -0.00217 0.00312
O18 0.00307 -0.00571 0.01606
O19 -0.00666 0.01046 -0.00420
O20 -0.00138 0.00599 -0.00107
O21 0.00489 0.00328 -0.00212
O22 0.00282 0.00423 0.00202
O23 0.00219 -0.00087 -0.00535
O24 -0.00681 0.00836 -0.00451
O25 0.00216 0.00266 0.00762
O26 -0.00398 0.00267 0.01079
O27 0.00808 0.01224 0.00906
O28 0.00128 0.00007 -0.00213
O29 0.00390 0.00257 0.00047
O30 -0.00135 0.00933 -0.00263
O31 0.00158 0.00094 -0.00040
O32 0.00557 -0.00786 -0.00958
O33 -0.00962 -0.00481 0.00247
O34 0.00951 0.00292 0.00315
O35 -0.00597 0.01266 0.01380
O36 0.00115 -0.00179 0.00267
Si1 -0.00608 -0.00779 -0.00781
Si2 0.00345 0.00842 -0.00253
Si3 -0.00172 0.00271 0.00319
Ti1 0.01226 -0.02066 -0.01485
Ti2 -0.00737 0.01591 -0.02282
Ge1 0.11663 0.07383 0.39006
Ge2 0.00204 -0.01101 0.01029
Ge3 -0.00243 -0.01723 -0.00752
Zr1 -0.02407 -0.00936 0.00602
Zr2 0.02483 -0.03980 -0.04929
Ba1 0.00232 0.00468 0.00508
Ba2 -0.00645 0.00704 0.01852
Ba3 0.00570 0.01302 -0.00146
Ba4 -0.02679 0.00078 -0.03539
Ba5 -0.00128 -0.00066 -0.00097
Ba6 0.00228 0.00005 -0.00232
Ba7 0.00405 -0.01727 0.01377
Ba8 0.00021 -0.01124 0.00378
Ba9 0.00167 -0.00243 -0.00314
Ba10 -0.00039 -0.00304 -0.00064
Ba11 -0.01150 -0.01158 -0.02169
Ba12 0.01554 0.01123 -0.01445
Pb1 -0.00071 0.00002 -0.00339
Pb2 -0.00014 0.00050 -0.00158

Ge2 moved by 0.01500 0.00000 0.00000
O1 -0.00144 -0.00348 0.00357
O2 -0.00803 0.01031 0.00529
O3 -0.00625 -0.00352 0.00257
O4 -0.01551 -0.00583 -0.00063
O5 -0.00003 0.00106 -0.00035
O6 -0.00444 0.00333 -0.00162
O7 0.00164 0.00170 0.00426
O8 0.00329 -0.00231 0.00080
O9 -0.00027 0.00059 -0.00128
O10 0.00913 0.00520 -0.00089
O11 0.00327 -0.00580 0.00097
O12 -0.00017 -0.01035 0.00993
O13 -0.01453 0.00703 -0.01093
O14 -0.00676 0.00034 0.00285
O15 -0.00724 -0.00001 0.00212
O16 -0.00389 0.00020 -0.00148
O17 -0.00214 0.00191 0.00151
O18 -0.00371 0.00477 -0.00486
O19 0.07455 -0.02858 0.04725
O20 0.07418 -0.08853 -0.05729
O21 0.15086 0.08264 0.01536
O22 -0.01054 -0.01794 0.00338
O23 0.10342 -0.03589 -0.10511
O24 0.00262 0.01270 -0.01627
O25 -0.00338 0.00372 0.00040
O26 -0.00806 0.00851 0.00627
O27 -0.00905 0.00020 -0.00089
O28 -0.00041 0.00185 -0.00027
O29 -0.01125 0.00258 0.00722
O30 -0.00730 0.00763 -0.00303
O31 0.00043 -0.00427 0.00178
O32 0.00197 -0.01522 -0.01179
O33 0.00343 -0.00077 -0.00031
O34 0.00746 0.00476 0.00102
O35 0.00235 -0.00011 -0.00582
O36 0.00370 -0.00189 0.00194
Si1 0.01375 0.00854 -0.01259
Si2 -0.01240 0.00613 -0.00711
Si3 -0.00064 -0.00133 0.00063
Ti1 0.00496 -0.00710 0.00908
Ti2 0.01203 -0.01913 -0.01662
Ge1 0.00826 0.00469 -0.00278
Ge2 -0.48010 0.07619 0.11292
Ge3 0.01523 -0.01355 -0.00602
Zr1 0.06453 0.03689 0.00123
Zr2 0.01499 -0.02643 0.03075
Ba1 -0.00674 0.00041 0.00042
Ba2 -0.01642 0.00087 -0.00071
Ba3 0.00251 -0.00086 0.00125
Ba4 0.00350 0.00023 -0.00154
Ba5 -0.00818 0.00315 0.01672
Ba6 -0.00313 0.00885 -0.00964
Ba7 0.04877 -0.01127 -0.00088
Ba8 0.01850 -0.01548 -0.00407
Ba9 -0.00091 0.00488 -0.02725
Ba10 -0.00366 0.00809 0.00942
Ba11 0.00370 -0.00082 0.00134
Ba12 0.00374 -0.00077 0.00083
Pb1 0.01187 -0.00464 0.00376
Pb2 -0.01206 0.00596 0.00521

Ge2 moved by -0.01500 0.00000 0.00000
O1 0.00443 -0.00978 0.00099
O2 0.00363 -0.00605 -0.00047
O3 0.00457 0.00304 0.00170
O4 0.01437 0.00363 -0.00138
O5 0.00602 -0.00638 -0.00272
O6 0.00295 -0.00538 -0.00072
O7 -0.00018 -0.00107 -0.00607
O8 -0.00385 -0.00082 -0.00015
O9 -0.00042 -0.00274 -0.00470
O10 -0.01035 -0.00512 0.00079
O11 -0.00410 0.00147 -0.00038
O12 -0.00105 0.01147 -0.01017
O13 0.01315 -0.00529 0.01007
O14 0.00731 -0.00072 -0.00396
O15 0.00487 -0.00113 -0.00305
O16 0.00543 0.00084 0.00194
O17 0.00198 -0.00109 0.00053
O18 0.00498 -0.00667 0.00631
O19 -0.07522 0.03165 -0.05104
O20 -0.07569 0.09424 0.05810
O21 -0.13624 -0.07075 -0.01376
O22 0.01241 0.01963 0.00147
O23 -0.10371 0.04234 0.10887
O24 -0.00631 -0.01124 0.01594
O25 0.00437 0.00055 0.00081
O26 -0.00129 0.00007 0.00144
O27 0.01080 0.00242 0.00341
O28 0.00261 -0.00222 -0.00422
O29 0.01486 -0.00562 -0.01030
O30 0.00410 0.00645 -0.00120
O31 -0.00326 0.00730 -0.00535
O32 0.00086 0.00849 0.00726
O33 -0.00514 -0.00128 -0.00107
O34 -0.00601 -0.00232 0.00059
O35 -0.00482 0.00694 0.00968
O36 0.00025 -0.00116 0.00017
Si1 -0.01251 -0.01009 0.00649
Si2 0.01189 -0.00160 0.00604
Si3 -0.00346 0.00357 0.00685
Ti1 -0.00681 0.00909 -0.00345
Ti2 -0.00487 0.01183 0.00920
Ge1 -0.01274 0.01146 0.00167
Ge2 0.47252 -0.10184 -0.11235
Ge3 -0.00863 -0.00734 0.00257
Zr1 -0.06708 -0.03108 -0.00190
Zr2 -0.01207 0.02206 -0.03090
Ba1 0.00741 0.00241 -0.00096
Ba2 0.01614 -0.00090 0.00115
Ba3 -0.00255 0.00161 0.00253
Ba4 -0.00510 0.00161 0.00063
Ba5 0.00876 -0.00248 -0.01754
Ba6 0.00272 -0.00917 0.01101
Ba7 -0.04790 0.00866 0.00264
Ba8 -0.01854 0.01384 -0.00022
Ba9 0.00122 -0.00560 0.02623
Ba10 0.00380 -0.01034 -0.00809
Ba11 -0.00305 0.00090 -0.00086
Ba12 -0.00468 0.00170 -0.00177
Pb1 -0.01205 0.00410 -0.00343
Pb2 0.01126 -0.00605 -0.00485

Ge2 moved by 0.00478 0.01422 0.00000
O1 0.00350 -0.01115 0.00193
O2 0.00052 -0.00088 0.00301
O3 -0.00418 -0.00842 0.00276
O4 -0.01107 -0.00827 -0.00085
O5 0.00634 -0.00751 -0.00294
O6 0.00065 -0.00260 -0.00336
O7 0.00115 0.00021 -0.00250
O8 -0.00067 -0.00099 0.00361
O9 0.00096 -0.00587 -0.00818
O10 -0.00124 -0.00320 0.00396
O11 -0.00120 -0.00931 -0.00046
O12 -0.00314 -0.01006 0.00821
O13 -0.01138 0.00864 -0.01114
O14 -0.00480 0.00319 0.00537
O15 -0.00262 -0.00145 -0.00156
O16 0.00531 0.00410 0.00202
O17 0.00113 -0.00176 -0.00219
O18 0.00229 -0.00315 0.00502
O19 -0.00940 0.05160 -0.02711
O20 -0.05890 0.19874 0.10571
O21 0.12741 0.11507 0.01831
O22 -0.02285 -0.01223 0.00642
O23 -0.00637 0.04734 0.02680
O24 0.01153 -0.00635 0.02264
O25 0.00122 0.00188 0.00400
O26 -0.00530 0.00495 0.00264
O27 0.00418 0.00260 0.00383
O28 0.00584 -0.00067 -0.00740
O29 -0.00600 0.00407 0.00723
O30 -0.00389 0.01074 -0.00342
O31 -0.00185 -0.00672 0.00355
O32 -0.00009 -0.01656 -0.01048
O33 -0.00513 -0.00565 0.00181
O34 0.00349 0.00098 -0.00326
O35 -0.00246 0.00626 0.00693
O36 0.00154 -0.00030 -0.00386
Si1 0.01552 0.01073 -0.01583
Si2 -0.00103 0.01010 -0.00603
Si3 -0.00559 0.00580 0.01356
Ti1 -0.00852 0.01231 -0.00740
Ti2 0.00349 -0.00593 -0.00227
Ge1 -0.00212 0.01598 0.00041
Ge2 -0.07743 -0.44973 -0.12972
Ge3 0.00392 -0.01785 -0.00613
Zr1 0.05654 0.03302 0.00104
Zr2 -0.00652 0.00713 -0.01769
Ba1 -0.00027 0.03197 -0.00193
Ba2 -0.00848 0.03852 0.00256
Ba3 0.00000 0.00292 0.00291
Ba4 -0.00047 0.00366 -0.00226
Ba5 0.00037 -0.00588 0.01535
Ba6 0.00454 -0.00107 -0.01116
Ba7 0.00731 -0.01445 0.00229
Ba8 -0.01016 -0.00656 -0.00453
Ba9 0.00362 -0.01285 -0.01540
Ba10 0.00931 0.00162 0.01857
Ba11 -0.00079 0.00133 -0.00092
Ba12 0.00050 0.00270 0.00165
Pb1 0.00155 -0.00597 0.00244
Pb2 0.00019 0.00527 0.00344

Ge2 moved by -0.00478 -0.01422 0.00000
O1 -0.00052 -0.00215 0.00264
O2 -0.00487 0.00518 0.00181
O3 0.00259 0.00790 0.00150
O4 0.00991 0.00611 -0.00114
O5 -0.00039 0.00220 -0.00011
O6 -0.00209 0.00056 0.00102
O7 0.00031 0.00043 0.00067
O8 0.00010 -0.00214 -0.00297
O9 -0.00170 0.00368 0.00220
O10 0.00005 0.00332 -0.00404
O11 0.00036 0.00499 0.00109
O12 0.00187 0.01123 -0.00844
O13 0.01001 -0.00687 0.01032
O14 0.00542 -0.00364 -0.00650
O15 0.00027 0.00034 0.00071
O16 -0.00381 -0.00307 -0.00157
O17 -0.00130 0.00256 0.00422
O18 -0.00100 0.00124 -0.00356
O19 0.01011 -0.05156 0.02716
O20 0.06475 -0.19944 -0.11123
O21 -0.11219 -0.10617 -0.01677
O22 0.02509 0.01382 -0.00160
O23 0.00877 -0.04426 -0.03069
O24 -0.01560 0.00770 -0.02313
O25 -0.00022 0.00240 -0.00283
O26 -0.00400 0.00359 0.00503
O27 -0.00242 0.00004 -0.00138
O28 -0.00360 0.00025 0.00282
O29 0.00962 -0.00707 -0.01035
O30 0.00071 0.00329 -0.00084
O31 -0.00096 0.00974 -0.00715
O32 0.00287 0.00989 0.00595
O33 0.00342 0.00361 -0.00323
O34 -0.00206 0.00143 0.00480
O35 -0.00002 0.00056 -0.00312
O36 0.00237 -0.00275 0.00593
Si1 -0.01438 -0.01232 0.00984
Si2 0.00054 -0.00559 0.00493
Si3 0.00154 -0.00349 -0.00600
Ti1 0.00673 -0.01042 0.01309
Ti2 0.00352 -0.00132 -0.00509
Ge1 -0.00240 0.00014 -0.00155
Ge2 0.05717 0.44004 0.14054
Ge3 0.00265 -0.00302 0.00275
Zr1 -0.05910 -0.02745 -0.00174
Zr2 0.00941 -0.01164 0.01767
Ba1 0.00108 -0.02953 0.00132
Ba2 0.00804 -0.03768 -0.00211
Ba3 -0.00008 -0.00215 0.00087
Ba4 -0.00111 -0.00184 0.00136
Ba5 0.00028 0.00646 -0.01626
Ba6 -0.00501 0.00078 0.01260
Ba7 -0.00532 0.01167 -0.00058
Ba8 0.00978 0.00521 0.00021
Ba9 -0.00329 0.01193 0.01466
Ba10 -0.00923 -0.00382 -0.01736
Ba11 0.00143 -0.00124 0.00142
Ba12 -0.00145 -0.00180 -0.00259
Pb1 -0.00174 0.00549 -0.00215
Pb2 -0.00094 -0.00536 -0.00302

Ge2 moved by 0.00237 0.00695 0.01308
O1 0.00223 -0.00869 0.00397
O2 -0.00683 0.00956 0.00704
O3 -0.00208 -0.00453 0.00319
O4 -0.00745 -0.00576 0.00112
O5 0.00156 -0.00025 0.00157
O6 0.00201 -0.00550 0.00103
O7 0.00226 -0.00229 -0.00898
O8 0.00107 0.00023 -0.00328
O9 0.00112 -0.00534 -0.00813
O10 0.00513 0.00702 -0.00345
O11 -0.00064 -0.00654 0.00007
O12 -0.00057 -0.00599 0.00632
O13 -0.00698 0.00421 -0.00361
O14 -0.00168 0.00246 0.00403
O15 0.00619 0.00026 -0.00387
O16 -0.00307 0.00076 -0.00110
O17 0.00054 -0.00197 -0.00352
O18 -0.00185 0.00601 -0.00706
O19 0.04006 -0.00816 0.07809
O20 -0.07593 0.20869 0.15357
O21 0.07124 0.06592 0.04066
O22 -0.01282 -0.00472 0.01289
O23 -0.10157 0.08022 0.19365
O24 -0.00965 0.02265 -0.00345
O25 0.00135 0.00298 -0.00250
O26 -0.00223 -0.00105 -0.00181
O27 -0.00689 0.00061 -0.00052
O28 0.00538 -0.00311 -0.00696
O29 -0.00165 0.00248 0.00613
O30 -0.00407 0.00834 -0.00257
O31 -0.00129 -0.00216 0.00218
O32 -0.00021 -0.01100 -0.00449
O33 0.00202 0.00268 -0.00401
O34 -0.00240 -0.00754 -0.00446
O35 0.00024 0.00117 -0.00860
O36 0.00143 -0.00305 -0.00582
Si1 0.00767 0.00378 -0.01100
Si2 -0.00735 0.00335 -0.00085
Si3 -0.00485 0.00736 0.01382
Ti1 0.00440 -0.01037 0.00940
Ti2 -0.00760 0.01363 0.01585
Ge1 -0.00001 0.01046 -0.00857
Ge2 0.06490 -0.37717 -0.52779
Ge3 0.00716 -0.01129 -0.00277
Zr1 0.03255 0.02098 -0.00465
Zr2 0.01719 -0.02912 0.03211
Ba1 0.00031 0.02139 -0.00780
Ba2 -0.00511 0.02121 -0.01082
Ba3 -0.00048 0.00081 0.00440
Ba4 0.00094 0.00151 0.00046
Ba5 0.01601 0.00457 0.02991
Ba6 -0.00747 -0.01329 0.01179
Ba7 0.00177 -0.00731 -0.01648
Ba8 -0.00789 -0.00322 -0.00969
Ba9 -0.02186 -0.01297 0.01897
Ba10 0.01425 0.01391 0.02158
Ba11 0.00158 0.00161 0.00195
Ba12 -0.00118 0.00174 0.00194
Pb1 0.00161 -0.00562 0.00406
Pb2 -0.00050 0.00545 0.00687

Ge2 moved by -0.00237 -0.00695 -0.01308
O1 0.00075 -0.00461 0.00059
O2 0.00247 -0.00530 -0.00225
O3 0.00037 0.00397 0.00108
O4 0.00624 0.00356 -0.00312
O5 0.00440 -0.00506 -0.00462
O6 -0.00348 0.00344 -0.00335
O7 -0.00072 0.00291 0.00715
O8 -0.00163 -0.00333 0.00390
O9 -0.00186 0.00323 0.00214
O10 -0.00634 -0.00693 0.00334
O11 -0.00018 0.00223 0.00049
O12 -0.00064 0.00717 -0.00659
O13 0.00561 -0.00241 0.00282
O14 0.00220 -0.00286 -0.00507
O15 -0.00856 -0.00136 0.00303
O16 0.00457 0.00029 0.00157
O17 -0.00075 0.00281 0.00557
O18 0.00314 -0.00793 0.00853
O19 -0.04162 0.01151 -0.08067
O20 0.08376 -0.21670 -0.15911
O21 -0.06563 -0.06225 -0.04148
O22 0.01459 0.00605 -0.00813
O23 0.09290 -0.07203 -0.18392
O24 0.00577 -0.02105 0.00323
O25 -0.00038 0.00130 0.00369
O26 -0.00707 0.00960 0.00951
O27 0.00866 0.00202 0.00298
O28 -0.00322 0.00273 0.00241
O29 0.00527 -0.00548 -0.00926
O30 0.00088 0.00572 -0.00173
O31 -0.00151 0.00510 -0.00566
O32 0.00302 0.00429 -0.00001
O33 -0.00374 -0.00474 0.00263
O34 0.00385 0.00987 0.00603
O35 -0.00269 0.00560 0.01249
O36 0.00247 0.00000 0.00794
Si1 -0.00626 -0.00518 0.00471
Si2 0.00684 0.00115 -0.00018
Si3 0.00086 -0.00514 -0.00634
Ti1 -0.00620 0.01233 -0.00376
Ti2 0.01452 -0.02087 -0.02325
Ge1 -0.00447 0.00568 0.00745
Ge2 -0.06407 0.37177 0.52987
Ge3 -0.00057 -0.00960 -0.00060
Zr1 -0.03532 -0.01546 0.00392
Zr2 -0.01436 0.02482 -0.03223
Ba1 0.00036 -0.01868 0.00731
Ba2 0.00479 -0.02094 0.01111
Ba3 0.00042 -0.00006 -0.00058
Ba4 -0.00252 0.00030 -0.00135
Ba5 -0.01500 -0.00388 -0.03027
Ba6 0.00694 0.01290 -0.01046
Ba7 0.00025 0.00439 0.01822
Ba8 0.00756 0.00185 0.00543
Ba9 0.02252 0.01238 -0.01991
Ba10 -0.01444 -0.01638 -0.02044
Ba11 -0.00093 -0.00150 -0.00149
Ba12 0.00024 -0.00083 -0.00290
Pb1 -0.00177 0.00508 -0.00382
Pb2 -0.00026 -0.00547 -0.00658

Ge3 moved by 0.01500 0.00000 0.00000
O1 0.00487 -0.01025 0.00166
O2 -0.00207 -0.00913 -0.00771
O3 -0.00069 0.00128 0.00030
O4 0.00911 0.00435 -0.00003
O5 0.00463 -0.00202 -0.00675
O6 0.00257 -0.00207 -0.00087
O7 -0.00228 0.00428 -0.00199
O8 -0.00410 0.00224 0.00064
O9 -0.00605 -0.00445 -0.00339
O10 -0.01526 -0.00373 -0.00071
O11 -0.00377 0.00134 -0.00083
O12 -0.00672 0.00831 -0.00268
O13 0.00249 -0.00247 0.00741
O14 0.00241 -0.00072 -0.00155
O15 0.00357 -0.00007 -0.00087
O16 0.00777 0.00438 -0.00022
O17 0.00240 -0.00599 -0.00274
O18 0.00088 -0.01238 0.01081
O19 -0.01223 0.00433 -0.00848
O20 -0.00594 0.00426 0.00190
O21 -0.00898 -0.00030 0.00201
O22 -0.00065 0.00258 0.00065
O23 -0.00317 0.00367 -0.00085
O24 -0.00549 0.00528 -0.00262
O25 0.09883 -0.03743 0.09580
O26 0.00074 0.01788 0.02231
O27 0.13914 0.07885 -0.00960
O28 -0.01199 -0.02035 -0.00362
O29 0.07235 -0.02609 -0.04461
O30 0.07325 -0.08421 0.05574
O31 -0.00343 0.00289 -0.00226
O32 -0.00304 0.00261 0.00316
O33 -0.00705 -0.00059 -0.00319
O34 -0.00438 0.00077 0.00265
O35 -0.01509 0.00943 0.01173
O36 -0.00503 -0.00099 -0.00292
Si1 0.00222 -0.00285 0.00017
Si2 0.01024 -0.00130 0.00161
Si3 0.01123 0.01211 0.01408
Ti1 0.00760 -0.01454 0.01697
Ti2 0.00997 -0.01241 -0.01094
Ge1 -0.01411 0.01221 0.00597
Ge2 0.01214 -0.00895 0.00550
Ge3 -0.45701 0.07243 -0.11355
Zr1 0.01237 -0.02166 -0.03101
Zr2 0.06610 0.03042 -0.00172
Ba1 0.00290 0.00017 0.00044
Ba2 0.00440 -0.00073 0.00129
Ba3 -0.00713 -0.00091 0.00125
Ba4 -0.01632 0.00110 -0.00012
Ba5 0.00398 -0.00076 -0.00153
Ba6 0.00411 -0.00162 -0.00067
Ba7 -0.00028 0.00371 0.02833
Ba8 -0.00360 0.00898 -0.01157
Ba9 0.04751 -0.01067 0.00125
Ba10 0.01798 -0.01531 0.00251
Ba11 -0.00761 0.00373 -0.01855
Ba12 -0.00370 0.00959 0.00993
Pb1 -0.01233 0.00581 -0.00440
Pb2 0.01170 -0.00401 -0.00350

Ge3 moved by -0.01500 0.00000 0.00000
O1 -0.00190 -0.00303 0.00286
O2 -0.00233 0.01335 0.01251
O3 -0.00104 -0.00186 0.00399
O4 -0.01037 -0.00658 -0.00197
O5 0.00135 -0.00331 0.00362
O6 -0.00405 0.00000 -0.00146
O7 0.00375 -0.00364 0.00012
O8 0.00353 -0.00535 0.00001
O9 0.00540 0.00240 -0.00257
O10 0.01415 0.00384 0.00062
O11 0.00296 -0.00565 0.00139
O12 0.00550 -0.00716 0.00241
O13 -0.00383 0.00426 -0.00820
O14 -0.00191 0.00035 0.00054
O15 -0.00590 -0.00104 -0.00001
O16 -0.00618 -0.00328 0.00069
O17 -0.00259 0.00691 0.00488
O18 0.00043 0.01042 -0.00929
O19 0.01329 -0.00396 0.00886
O20 0.00558 0.00292 -0.00003
O21 0.01083 0.00187 -0.00211
O22 0.00233 -0.00126 0.00424
O23 0.00459 0.00030 -0.00147
O24 0.00156 -0.00379 0.00230
O25 -0.09958 0.04437 -0.10038
O26 -0.00982 -0.00932 -0.01462
O27 -0.12555 -0.06629 0.01084
O28 0.01442 0.02039 -0.00083
O29 -0.07045 0.02552 0.04560
O30 -0.07748 0.09663 -0.05879
O31 0.00063 0.00005 -0.00122
O32 0.00583 -0.00928 -0.00763
O33 0.00529 -0.00150 0.00185
O34 0.00578 0.00163 -0.00103
O35 0.01258 -0.00266 -0.00782
O36 0.00904 -0.00207 0.00513
Si1 -0.00080 0.00146 -0.00649
Si2 -0.01075 0.00583 -0.00268
Si3 -0.01552 -0.01005 -0.00686
Ti1 -0.00933 0.01636 -0.01123
Ti2 -0.00293 0.00527 0.00361
Ge1 0.00963 0.00396 -0.00706
Ge2 -0.01172 -0.00227 -0.00260
Ge3 0.45641 -0.10719 0.11172
Zr1 -0.01496 0.02717 0.03024
Zr2 -0.06315 -0.03450 0.00147
Ba1 -0.00227 0.00257 -0.00092
Ba2 -0.00470 0.00093 -0.00086
Ba3 0.00712 0.00173 0.00259
Ba4 0.01475 0.00052 -0.00079
Ba5 -0.00329 0.00138 0.00064
Ba6 -0.00457 0.00125 0.00200
Ba7 0.00196 -0.00659 -0.02642
Ba8 0.00341 -0.01040 0.00743
Ba9 -0.04801 0.01023 -0.00213
Ba10 -0.01771 0.01284 -0.00106
Ba11 0.00814 -0.00360 0.01895
Ba12 0.00281 -0.00862 -0.01092
Pb1 0.01213 -0.00640 0.00461
Pb2 -0.01247 0.00398 0.00373

Ge3 moved by 0.00478 0.01422 0.00000
O1 0.00065 -0.01341 0.00301
O2 -0.00460 -0.00955 -0.00638
O3 -0.00007 -0.00494 0.00697
O4 -0.00137 -0.00430 -0.00510
O5 0.00359 -0.00274 0.00036
O6 -0.00128 0.00040 -0.00477
O7 0.00421 -0.00468 0.00007
O8 0.00114 -0.00357 0.00216
O9 -0.00356 -0.00939 -0.00353
O10 -0.01079 -0.00631 -0.00043
O11 0.00126 -0.00700 0.00054
O12 0.00191 -0.00198 -0.00088
O13 -0.00180 0.00354 -0.00532
O14 -0.00020 0.00097 0.00466
O15 -0.00544 -0.00533 -0.00319
O16 0.00320 -0.00019 0.00419
O17 -0.00046 -0.00836 -0.00437
O18 -0.00082 -0.01418 0.00982
O19 -0.00728 0.00585 -0.00885
O20 -0.00243 0.00722 0.00243
O21 0.00384 0.00210 -0.00253
O22 0.00541 -0.00030 0.00780
O23 0.00144 0.00170 -0.00464
O24 -0.00232 0.00087 0.00149
O25 -0.00933 0.04972 -0.03138
O26 0.01026 -0.00262 -0.02157
O27 0.11858 0.11396 -0.01290
O28 -0.02447 -0.01356 -0.00634
O29 -0.00463 0.04636 0.02091
O30 -0.05958 0.19649 -0.10372
O31 -0.00052 -0.00071 0.00163
O32 0.00302 -0.00535 -0.00634
O33 -0.00163 -0.00180 0.00059
O34 0.00560 0.00504 -0.00104
O35 -0.01171 0.01137 0.01224
O36 -0.00347 0.00183 -0.00530
Si1 -0.00196 0.00417 -0.01279
Si2 0.00000 0.00957 -0.00067
Si3 0.01262 0.01397 0.01722
Ti1 -0.00190 0.00062 0.00027
Ti2 -0.00452 0.00821 0.00773
Ge1 -0.00243 0.01544 0.00501
Ge2 0.00105 -0.01309 0.00573
Ge3 -0.06724 -0.44394 0.13453
Zr1 -0.00895 0.01140 0.01658
Zr2 0.05930 0.02778 -0.00125
Ba1 0.00004 0.00390 -0.00145
Ba2 0.00022 0.00257 0.00223
Ba3 -0.00071 0.03050 0.00343
Ba4 -0.00924 0.03815 -0.00246
Ba5 -0.00087 0.00193 0.00078
Ba6 0.00072 0.00235 -0.00136
Ba7 0.00413 -0.01403 0.01626
Ba8 0.00909 0.00160 -0.02021
Ba9 0.00649 -0.01396 -0.00129
Ba10 -0.00973 -0.00592 0.00256
Ba11 0.00148 -0.00663 -0.01738
Ba12 0.00454 -0.00118 0.01143
Pb1 0.00043 0.00558 -0.00296
Pb2 0.00108 -0.00614 -0.00218

Ge3 moved by -0.00478 -0.01422 0.00000
O1 0.00231 0.00013 0.00148
O2 0.00016 0.01382 0.01118
O3 -0.00171 0.00433 -0.00269
O4 0.00014 0.00211 0.00308
O5 0.00239 -0.00259 -0.00347
O6 -0.00022 -0.00246 0.00245
O7 -0.00278 0.00533 -0.00196
O8 -0.00165 0.00047 -0.00151
O9 0.00299 0.00729 -0.00242
O10 0.00967 0.00647 0.00033
O11 -0.00208 0.00266 0.00001
O12 -0.00310 0.00318 0.00062
O13 0.00046 -0.00176 0.00459
O14 0.00067 -0.00134 -0.00562
O15 0.00311 0.00423 0.00235
O16 -0.00162 0.00127 -0.00365
O17 0.00029 0.00927 0.00654
O18 0.00209 0.01227 -0.00830
O19 0.00835 -0.00544 0.00926
O20 0.00209 -0.00008 -0.00053
O21 -0.00198 -0.00052 0.00249
O22 -0.00368 0.00158 -0.00282
O23 -0.00001 0.00228 0.00236
O24 -0.00155 0.00057 -0.00178
O25 0.01103 -0.04633 0.03376
O26 -0.01976 0.01102 0.02945
O27 -0.10367 -0.10365 0.01407
O28 0.02729 0.01346 0.00192
O29 0.00804 -0.04973 -0.02382
O30 0.06247 -0.18998 0.10658
O31 -0.00229 0.00363 -0.00510
O32 -0.00022 -0.00132 0.00187
O33 -0.00011 -0.00026 -0.00200
O34 -0.00423 -0.00266 0.00267
O35 0.00920 -0.00457 -0.00836
O36 0.00754 -0.00496 0.00754
Si1 0.00342 -0.00550 0.00639
Si2 -0.00054 -0.00507 -0.00037
Si3 -0.01699 -0.01197 -0.01009
Ti1 0.00003 0.00123 0.00541
Ti2 0.01161 -0.01544 -0.01511
Ge1 -0.00202 0.00070 -0.00607
Ge2 -0.00065 0.00189 -0.00290
Ge3 0.05354 0.42396 -0.14532
Zr1 0.00634 -0.00603 -0.01748
Zr2 -0.05634 -0.03208 0.00102
Ba1 0.00056 -0.00115 0.00098
Ba2 -0.00052 -0.00238 -0.00181
Ba3 0.00084 -0.03005 0.00047
Ba4 0.00750 -0.03572 0.00154
Ba5 0.00155 -0.00129 -0.00169
Ba6 -0.00119 -0.00275 0.00269
Ba7 -0.00243 0.01095 -0.01465
Ba8 -0.00935 -0.00297 0.01619
Ba9 -0.00588 0.01335 0.00047
Ba10 0.00969 0.00374 -0.00107
Ba11 -0.00086 0.00666 0.01787
Ba12 -0.00549 0.00219 -0.01249
Pb1 -0.00059 -0.00616 0.00310
Pb2 -0.00187 0.00616 0.00245

Ge3 moved by 0.00237 0.00695 0.01308
O1 0.00125 -0.00884 0.00295
O2 -0.00423 -0.00209 0.00014
O3 -0.00110 -0.00038 0.00201
O4 -0.00755 -0.01205 -0.00856
O5 0.00244 -0.00105 -0.00823
O6 -0.00237 -0.00143 -0.00850
O7 0.00584 -0.00769 0.00368
O8 -0.00158 0.00042 0.00477
O9 -0.00247 -0.00478 -0.00256
O10 -0.00417 -0.00229 0.00194
O11 0.00079 -0.00496 0.00257
O12 0.00688 -0.00880 0.00420
O13 -0.00335 0.00586 -0.01620
O14 0.00027 0.00246 -0.00277
O15 -0.00851 -0.00931 -0.00670
O16 0.00658 0.00885 -0.00103
O17 -0.00058 -0.00408 -0.00026
O18 0.00087 -0.00654 0.00712
O19 -0.00394 0.00174 -0.00097
O20 0.00005 0.00596 0.00197
O21 0.01183 0.00275 -0.00432
O22 0.00119 0.00288 0.00285
O23 0.00064 0.00084 -0.00788
O24 -0.00480 0.00652 -0.00444
O25 0.07970 -0.02779 0.14247
O26 0.01846 -0.02711 -0.02656
O27 0.04882 0.04658 0.02655
O28 -0.00959 -0.00773 0.00476
O29 -0.04626 0.05380 0.10139
O30 0.01720 -0.00899 0.04568
O31 -0.00070 0.00178 -0.00336
O32 0.00600 -0.01288 -0.01417
O33 -0.00958 -0.00286 -0.00304
O34 0.00974 0.00486 -0.00247
O35 -0.00543 0.00798 0.00938
O36 -0.00129 -0.00091 -0.00034
Si1 0.00063 -0.00241 -0.00243
Si2 -0.00211 0.00739 -0.00924
Si3 0.00561 0.00862 0.00878
Ti1 0.00942 -0.01721 0.02154
Ti2 -0.01053 0.02073 0.01518
Ge1 0.00351 0.01469 0.00536
Ge2 -0.00307 -0.01212 0.00460
Ge3 -0.11904 -0.06683 -0.37552
Zr1 -0.02519 0.03950 0.04914
Zr2 0.02531 0.00989 -0.00585
Ba1 0.00068 0.00333 0.00097
Ba2 -0.00161 0.00208 0.00311
Ba3 -0.00047 0.01059 -0.00447
Ba4 -0.00438 0.01694 -0.01324
Ba5 -0.00221 0.00021 0.00244
Ba6 0.00143 0.00103 0.00105
Ba7 0.02714 -0.00090 0.03691
Ba8 -0.00612 -0.01388 0.00116
Ba9 0.00567 -0.00736 -0.01860
Ba10 -0.00205 -0.00429 -0.00483
Ba11 -0.01583 -0.01173 0.01408
Ba12 0.01213 0.01196 0.02187
Pb1 0.00060 -0.00019 0.00391
Pb2 -0.00058 -0.00076 0.00203

Ge3 moved by -0.00237 -0.00695 -0.01308
O1 0.00173 -0.00449 0.00161
O2 -0.00016 0.00636 0.00473
O3 -0.00063 -0.00020 0.00229
O4 0.00633 0.00976 0.00655
O5 0.00359 -0.00436 0.00512
O6 0.00089 -0.00068 0.00626
O7 -0.00450 0.00850 -0.00566
O8 0.00099 -0.00348 -0.00412
O9 0.00179 0.00267 -0.00341
O10 0.00300 0.00242 -0.00205
O11 -0.00162 0.00062 -0.00202
O12 -0.00807 0.00995 -0.00444
O13 0.00206 -0.00407 0.01539
O14 0.00022 -0.00280 0.00177
O15 0.00631 0.00833 0.00584
O16 -0.00498 -0.00775 0.00149
O17 0.00044 0.00491 0.00228
O18 0.00046 0.00466 -0.00565
O19 0.00501 -0.00134 0.00145
O20 -0.00045 0.00121 -0.00004
O21 -0.00998 -0.00116 0.00429
O22 0.00048 -0.00155 0.00210
O23 0.00068 0.00321 0.00565
O24 0.00085 -0.00499 0.00411
O25 -0.08413 0.03714 -0.14778
O26 -0.02839 0.03631 0.03487
O27 -0.04588 -0.04341 -0.02496
O28 0.01183 0.00735 -0.00940
O29 0.04260 -0.05184 -0.09591
O30 -0.02135 0.02458 -0.05158
O31 -0.00214 0.00116 -0.00012
O32 -0.00320 0.00622 0.00973
O33 0.00778 0.00078 0.00161
O34 -0.00854 -0.00255 0.00413
O35 0.00296 -0.00117 -0.00554
O36 0.00525 -0.00217 0.00244
Si1 0.00082 0.00101 -0.00393
Si2 0.00162 -0.00290 0.00818
Si3 -0.00974 -0.00643 -0.00135
Ti1 -0.01121 0.01898 -0.01567
Ti2 0.01791 -0.02835 -0.02288
Ge1 -0.00797 0.00154 -0.00653
Ge2 0.00353 0.00087 -0.00183
Ge3 0.13824 0.03341 0.37198
Zr1 0.02238 -0.03393 -0.04986
Zr2 -0.02272 -0.01434 0.00558
Ba1 -0.00005 -0.00057 -0.00148
Ba2 0.00133 -0.00188 -0.00271
Ba3 0.00043 -0.00984 0.00845
Ba4 0.00277 -0.01514 0.01220
Ba5 0.00294 0.00040 -0.00332
Ba6 -0.00187 -0.00148 0.00029
Ba7 -0.02482 -0.00202 -0.03457
Ba8 0.00585 0.01246 -0.00547
Ba9 -0.00500 0.00662 0.01776
Ba10 0.00208 0.00213 0.00635
Ba11 0.01660 0.01209 -0.01370
Ba12 -0.01337 -0.01105 -0.02313
Pb1 -0.00089 -0.00048 -0.00362
Pb2 -0.00011 0.00081 -0.00169

Zr1 moved by 0.01500 0.00000 0.00000
O1 -0.00481 -0.02395 0.00895
O2 -0.02283 0.00523 0.01371
O3 -0.00618 0.00380 0.00163
O4 0.06970 0.02679 -0.00211
O5 0.00711 -0.01287 -0.00858
O6 -0.02251 -0.00233 -0.01011
O7 -0.00422 0.00309 -0.00225
O8 0.00245 -0.00184 -0.00829
O9 0.00524 -0.00392 -0.00348
O10 -0.01176 -0.00021 -0.00542
O11 -0.00567 0.00648 -0.00302
O12 0.03024 -0.00832 0.01179
O13 0.02874 -0.01131 0.01140
O14 -0.00472 0.00705 0.00059
O15 -0.01258 -0.00169 -0.00520
O16 0.00775 0.00523 0.00060
O17 0.00367 -0.00297 -0.00335
O18 -0.00282 0.00124 -0.00034
O19 -0.02078 0.00337 -0.01170
O20 -0.00658 -0.01442 -0.00640
O21 0.07372 0.02870 -0.00071
O22 -0.00443 0.00409 0.00279
O23 -0.02134 0.00041 0.00775
O24 0.00241 -0.00978 0.00689
O25 0.00389 0.00035 0.00782
O26 -0.00954 0.00719 0.00546
O27 -0.00967 0.00079 0.00598
O28 0.00708 -0.00206 -0.00149
O29 0.03338 -0.01340 -0.01639
O30 -0.00633 0.01450 0.00083
O31 -0.00637 0.00846 -0.00296
O32 0.02870 -0.01418 -0.01104
O33 0.00678 0.00382 -0.00075
O34 -0.01101 0.00012 0.00577
O35 -0.00449 0.00563 0.00292
O36 0.00677 -0.00537 0.00562
Si1 0.00736 -0.00861 -0.00287
Si2 0.01604 -0.01174 0.02407
Si3 -0.01269 0.00801 0.00352
Ti1 -0.01988 0.01002 0.00255
Ti2 0.02414 -0.00822 -0.00353
Ge1 0.06129 0.04560 -0.00560
Ge2 0.06567 0.03295 0.00773
Ge3 0.01685 -0.02309 -0.02469
Zr1 -0.37732 -0.01259 -0.00067
Zr2 0.02486 -0.01166 0.00028
Ba1 -0.01160 0.00528 -0.00090
Ba2 0.04088 -0.02416 -0.00023
Ba3 0.00517 -0.00101 0.00126
Ba4 -0.00936 0.01054 -0.02117
Ba5 -0.00247 0.00975 -0.02182
Ba6 0.00418 -0.00063 0.00013
Ba7 0.04221 -0.02495 0.00132
Ba8 -0.01222 0.00315 -0.00111
Ba9 -0.00769 0.01003 0.02099
Ba10 0.00504 -0.00237 0.00149
Ba11 0.00483 -0.00055 0.00057
Ba12 -0.00269 0.01086 0.02249
Pb1 0.00971 -0.01250 0.01628
Pb2 0.00869 -0.01182 -0.01696

Zr1 moved by -0.01500 0.00000 0.00000
O1 0.00777 0.01060 -0.00442
O2 0.01842 -0.00103 -0.00886
O3 0.00446 -0.00442 0.00263
O4 -0.06301 -0.02424 0.00002
O5 -0.00111 0.00749 0.00548
O6 0.02105 0.00020 0.00776
O7 0.00568 -0.00245 0.00037
O8 -0.00303 -0.00127 0.00887
O9 -0.00595 0.00180 -0.00247
O10 0.01044 0.00025 0.00534
O11 0.00478 -0.01081 0.00359
O12 -0.03150 0.00991 -0.01262
O13 -0.03004 0.01264 -0.01175
O14 0.00527 -0.00746 -0.00165
O15 0.01035 0.00063 0.00428
O16 -0.00627 -0.00425 -0.00008
O17 -0.00384 0.00379 0.00545
O18 0.00416 -0.00324 0.00192
O19 0.02190 -0.00292 0.01217
O20 0.00621 0.02166 0.00831
O21 -0.08061 -0.03224 0.00083
O22 0.00609 -0.00272 0.00212
O23 0.02274 0.00364 -0.01008
O24 -0.00629 0.01124 -0.00720
O25 -0.00289 0.00391 -0.00671
O26 0.00025 0.00132 0.00218
O27 0.01156 0.00190 -0.00347
O28 -0.00492 0.00165 -0.00303
O29 -0.02977 0.00990 0.01271
O30 0.00318 -0.00044 -0.00511
O31 0.00352 -0.00551 -0.00055
O32 -0.02593 0.00788 0.00690
O33 -0.00845 -0.00582 -0.00060
O34 0.01233 0.00223 -0.00422
O35 0.00198 0.00125 0.00102
O36 -0.00283 0.00230 -0.00345
Si1 -0.00589 0.00723 -0.00338
Si2 -0.01636 0.01630 -0.02512
Si3 0.00866 -0.00576 0.00391
Ti1 0.01803 -0.00803 0.00313
Ti2 -0.01713 0.00109 -0.00371
Ge1 -0.06517 -0.02885 0.00446
Ge2 -0.06593 -0.04482 -0.00493
Ge3 -0.01048 0.00220 0.02136
Zr1 0.37565 0.01864 0.00032
Zr2 -0.02203 0.00737 -0.00071
Ba1 0.01219 -0.00266 0.00041
Ba2 -0.04168 0.02477 0.00068
Ba3 -0.00522 0.00180 0.00254
Ba4 0.00762 -0.00870 0.02016
Ba5 0.00329 -0.00913 0.02111
Ba6 -0.00464 0.00023 0.00122
Ba7 -0.03995 0.02163 0.00042
Ba8 0.01199 -0.00441 -0.00314
Ba9 0.00827 -0.01083 -0.02195
Ba10 -0.00498 0.00010 -0.00008
Ba11 -0.00418 0.00067 -0.00009
Ba12 0.00162 -0.00991 -0.02330
Pb1 -0.01009 0.01206 -0.01616
Pb2 -0.00931 0.01167 0.01718

Zr1 moved by 0.00478 0.01422 0.00000
O1 -0.00689 -0.02565 0.00702
O2 -0.01516 0.00649 0.01358
O3 0.00000 -0.00427 0.00203
O4 0.04841 0.04328 -0.00249
O5 0.00150 -0.01342 -0.00836
O6 -0.01460 -0.00129 -0.00999
O7 -0.00091 0.00174 0.00102
O8 -0.00036 -0.00395 0.01275
O9 -0.00253 -0.00505 0.00085
O10 0.00877 0.00499 0.00460
O11 0.00602 -0.01043 0.00408
O12 0.00550 0.02768 -0.00408
O13 -0.00517 0.04578 -0.02445
O14 0.00730 -0.00822 -0.00196
O15 0.00938 0.00837 0.00203
O16 -0.00528 -0.00756 0.00641
O17 -0.00247 0.00336 0.00927
O18 0.00051 -0.00105 0.00258
O19 -0.01247 0.00482 -0.01107
O20 -0.00859 -0.01517 -0.00407
O21 0.05228 0.04600 -0.00033
O22 0.00196 -0.00359 0.00292
O23 -0.01311 0.00150 0.00750
O24 -0.00343 -0.01012 0.00635
O25 -0.00036 0.00163 -0.01175
O26 -0.00608 0.00503 0.00094
O27 0.01002 0.00706 -0.00293
O28 -0.00183 -0.00483 -0.00691
O29 0.00548 0.02948 0.00691
O30 0.00517 -0.00124 -0.00560
O31 0.00567 -0.00689 0.00020
O32 -0.00260 0.03953 0.01803
O33 -0.00798 -0.01008 -0.00703
O34 0.01230 0.01021 -0.00167
O35 -0.00157 0.00324 -0.00017
O36 -0.00101 0.00250 -0.00825
Si1 -0.00635 0.00830 -0.00392
Si2 -0.01971 0.01446 -0.02668
Si3 0.00642 -0.00010 0.00455
Ti1 0.00499 0.01269 0.00338
Ti2 -0.00051 -0.01812 -0.00333
Ge1 0.05060 0.04020 -0.00544
Ge2 0.05312 0.02612 0.00709
Ge3 -0.01552 0.00206 0.02637
Zr1 -0.13588 -0.32100 -0.00356
Zr2 0.00043 -0.01592 -0.00005
Ba1 -0.00026 0.03952 -0.00548
Ba2 -0.00549 -0.01368 -0.00041
Ba3 -0.00033 0.00501 0.00030
Ba4 0.00811 -0.00060 -0.02687
Ba5 0.01048 -0.00166 -0.02373
Ba6 -0.00107 0.00423 -0.00249
Ba7 -0.00429 -0.01505 0.00082
Ba8 -0.00081 0.03859 0.00177
Ba9 0.01026 -0.00278 0.02590
Ba10 -0.00042 0.00337 0.00251
Ba11 -0.00078 0.00426 0.00339
Ba12 0.01105 -0.00201 0.02481
Pb1 -0.01540 0.01573 -0.02456
Pb2 -0.01655 0.01652 0.02768

Zr1 moved by -0.00478 -0.01422 0.00000
O1 0.00980 0.01237 -0.00243
O2 0.01076 -0.00222 -0.00878
O3 -0.00177 0.00372 0.00224
O4 -0.04404 -0.04278 0.00041
O5 0.00445 0.00804 0.00522
O6 0.01310 -0.00075 0.00767
O7 0.00238 -0.00112 -0.00289
O8 -0.00019 0.00084 -0.01219
O9 0.00182 0.00292 -0.00675
O10 -0.01009 -0.00493 -0.00474
O11 -0.00686 0.00615 -0.00351
O12 -0.00702 -0.02608 0.00326
O13 0.00485 -0.04540 0.02564
O14 -0.00681 0.00780 0.00090
O15 -0.01159 -0.00941 -0.00289
O16 0.00674 0.00858 -0.00595
O17 0.00227 -0.00251 -0.00714
O18 0.00081 -0.00092 -0.00105
O19 0.01355 -0.00441 0.01146
O20 0.00826 0.02229 0.00603
O21 -0.05650 -0.04718 0.00037
O22 -0.00025 0.00488 0.00200
O23 0.01451 0.00246 -0.00978
O24 -0.00042 0.01155 -0.00668
O25 0.00133 0.00264 0.01283
O26 -0.00324 0.00350 0.00671
O27 -0.00812 -0.00439 0.00537
O28 0.00400 0.00443 0.00244
O29 -0.00127 -0.03327 -0.01109
O30 -0.00837 0.01523 0.00132
O31 -0.00847 0.00985 -0.00372
O32 0.00439 -0.04462 -0.02064
O33 0.00634 0.00805 0.00561
O34 -0.01100 -0.00788 0.00327
O35 -0.00090 0.00362 0.00407
O36 0.00499 -0.00560 0.01043
Si1 0.00780 -0.00968 -0.00238
Si2 0.01923 -0.01001 0.02571
Si3 -0.01045 0.00233 0.00286
Ti1 -0.00684 -0.01069 0.00234
Ti2 0.00752 0.01098 -0.00398
Ge1 -0.05449 -0.02389 0.00433
Ge2 -0.05322 -0.03745 -0.00425
Ge3 0.02206 -0.02286 -0.02965
Zr1 0.13343 0.32671 0.00042
Zr2 0.00241 0.01162 -0.00022
Ba1 0.00082 -0.03626 0.00485
Ba2 0.00531 0.01380 0.00082
Ba3 0.00031 -0.00424 0.00349
Ba4 -0.00972 0.00233 0.02580
Ba5 -0.00982 0.00236 0.02298
Ba6 0.00058 -0.00458 0.00385
Ba7 0.00594 0.01218 0.00089
Ba8 0.00061 -0.04049 -0.00613
Ba9 -0.00983 0.00212 -0.02686
Ba10 0.00046 -0.00561 -0.00110
Ba11 0.00146 -0.00417 -0.00290
Ba12 -0.01193 0.00286 -0.02559
Pb1 0.01530 -0.01620 0.02488
Pb2 0.01560 -0.01659 -0.02718

Zr1 moved by 0.00237 0.00695 0.01308
O1 -0.00162 -0.01378 0.00628
O2 -0.00755 0.00553 0.01046
O3 0.00039 -0.00117 0.00614
O4 0.02446 0.02057 0.01823
O5 0.00056 -0.00904 -0.00394
O6 -0.00730 -0.00241 -0.00134
O7 0.00008 0.00380 -0.00496
O8 -0.00041 0.00179 -0.01430
O9 0.00102 0.00230 -0.00511
O10 -0.01050 0.00147 -0.00535
O11 -0.00696 0.00944 -0.00097
O12 0.01012 0.00153 0.03173
O13 0.00945 -0.00125 0.03581
O14 -0.00156 0.00257 0.00349
O15 -0.00861 0.00061 -0.00096
O16 0.00407 0.00559 -0.00518
O17 0.00076 0.00090 -0.00809
O18 -0.00039 0.00228 -0.00419
O19 -0.00655 0.00107 -0.00239
O20 -0.00530 -0.00740 0.00065
O21 0.02447 0.02233 0.01995
O22 0.00054 -0.00243 0.00666
O23 -0.00587 0.00298 0.00694
O24 -0.00117 -0.00308 0.00381
O25 -0.00047 -0.00044 -0.02469
O26 -0.00530 0.00099 -0.00336
O27 0.01823 0.00578 -0.00741
O28 -0.00375 -0.00953 -0.00934
O29 -0.00597 0.02952 0.04113
O30 0.01065 -0.01010 -0.00627
O31 0.00682 -0.00868 0.00302
O32 -0.01161 0.04030 0.04953
O33 -0.01052 -0.01405 -0.01209
O34 0.01802 0.00830 -0.00196
O35 -0.00087 0.00006 -0.00499
O36 -0.00174 0.00088 -0.01664
Si1 -0.00239 0.00347 -0.01375
Si2 0.02068 -0.01770 0.02913
Si3 0.00257 0.00137 0.01573
Ti1 0.00245 0.00534 0.00952
Ti2 0.00179 -0.01009 -0.00133
Ge1 0.02032 0.02180 -0.00770
Ge2 0.02777 0.01089 -0.00069
Ge3 -0.03232 0.02002 0.05295
Zr1 -0.06816 -0.15797 -0.29956
Zr2 0.00109 -0.00871 0.00531
Ba1 -0.00014 0.01800 -0.01499
Ba2 -0.00119 -0.00781 -0.01575
Ba3 0.00222 0.00354 0.00472
Ba4 -0.01614 -0.01728 0.01072
Ba5 -0.01392 -0.01413 0.00769
Ba6 0.00102 0.00182 0.00290
Ba7 -0.00364 -0.00690 -0.01502
Ba8 -0.00013 0.02086 -0.01320
Ba9 0.02545 0.01590 0.03715
Ba10 -0.00251 0.00002 0.00503
Ba11 -0.00191 0.00212 0.00534
Ba12 0.02577 0.01455 0.03269
Pb1 0.01062 -0.01552 0.01889
Pb2 -0.02493 0.02921 0.04397

Zr1 moved by -0.00237 -0.00695 -0.01308
O1 0.00461 0.00054 -0.00175
O2 0.00324 -0.00131 -0.00574
O3 -0.00213 0.00063 -0.00188
O4 -0.02527 -0.02269 -0.02047
O5 0.00540 0.00365 0.00089
O6 0.00581 0.00036 -0.00095
O7 0.00138 -0.00316 0.00309
O8 -0.00014 -0.00496 0.01496
O9 -0.00172 -0.00440 -0.00085
O10 0.00928 -0.00143 0.00524
O11 0.00611 -0.01376 0.00151
O12 -0.01174 0.00048 -0.03281
O13 -0.01041 0.00218 -0.03584
O14 0.00210 -0.00302 -0.00454
O15 0.00637 -0.00163 0.00012
O16 -0.00262 -0.00464 0.00571
O17 -0.00095 -0.00001 0.01021
O18 0.00172 -0.00426 0.00576
O19 0.00761 -0.00065 0.00271
O20 0.00491 0.01451 0.00122
O21 -0.02320 -0.02089 -0.01969
O22 0.00114 0.00372 -0.00177
O23 0.00720 0.00098 -0.00919
O24 -0.00270 0.00443 -0.00405
O25 0.00139 0.00471 0.02593
O26 -0.00408 0.00758 0.01105
O27 -0.01650 -0.00314 0.00990
O28 0.00594 0.00923 0.00482
O29 0.01269 -0.03700 -0.04995
O30 -0.01389 0.02418 0.00200
O31 -0.00965 0.01166 -0.00654
O32 0.01136 -0.04112 -0.04851
O33 0.00890 0.01199 0.01077
O34 -0.01668 -0.00597 0.00356
O35 -0.00158 0.00679 0.00891
O36 0.00575 -0.00393 0.01876
Si1 0.00384 -0.00483 0.00747
Si2 -0.02127 0.02245 -0.03019
Si3 -0.00661 0.00076 -0.00826
Ti1 -0.00427 -0.00319 -0.00396
Ti2 0.00524 0.00288 -0.00604
Ge1 -0.02490 -0.00572 0.00652
Ge2 -0.02724 -0.02200 0.00366
Ge3 0.03940 -0.04135 -0.05682
Zr1 0.06575 0.16211 0.29920
Zr2 0.00176 0.00447 -0.00550
Ba1 0.00079 -0.01518 0.01437
Ba2 0.00097 0.00790 0.01616
Ba3 -0.00226 -0.00280 -0.00089
Ba4 0.01461 0.01925 -0.01160
Ba5 0.01457 0.01465 -0.00862
Ba6 -0.00151 -0.00217 -0.00159
Ba7 0.00532 0.00407 0.01685
Ba8 -0.00015 -0.02235 0.00907
Ba9 -0.02550 -0.01689 -0.03851
Ba10 0.00257 -0.00228 -0.00358
Ba11 0.00259 -0.00199 -0.00492
Ba12 -0.02624 -0.01350 -0.03319
Pb1 -0.01091 0.01503 -0.01887
Pb2 0.02378 -0.02893 -0.04334

Zr2 moved by 0.01500 0.00000 0.00000
O1 -0.00321 0.00075 0.00506
O2 0.02930 -0.01101 -0.01304
O3 0.00504 -0.00238 0.00302
O4 -0.01114 -0.00168 0.00378
O5 -0.00182 0.00014 0.00001
O6 0.00247 -0.00267 0.00586
O7 0.00505 -0.00819 0.00435
O8 -0.02481 -0.00538 0.01021
O9 -0.00534 0.00302 -0.00273
O10 0.06308 0.02357 0.00043
O11 -0.00909 -0.02237 -0.00759
O12 -0.02382 0.00265 -0.01278
O13 -0.00395 0.00313 -0.00154
O14 0.00412 -0.00352 -0.00463
O15 0.00506 0.00373 -0.00023
O16 -0.00975 -0.00029 -0.00453
O17 -0.00477 0.00732 0.00209
O18 0.02868 -0.01133 0.01014
O19 0.03135 -0.01020 0.01312
O20 -0.00481 0.01096 -0.00198
O21 -0.00954 0.00030 -0.00466
O22 0.00658 -0.00098 0.00189
O23 0.00397 0.00047 -0.00827
O24 -0.00678 0.00354 -0.00174
O25 -0.02155 0.00092 -0.00839
O26 -0.00081 -0.00646 -0.00353
O27 0.07241 0.02773 0.00079
O28 -0.00455 0.00370 -0.00275
O29 -0.01887 0.00139 0.01005
O30 -0.00774 -0.01075 0.00489
O31 0.00325 -0.00228 0.00309
O32 -0.00179 -0.00117 -0.00142
O33 -0.01331 -0.00263 0.00436
O34 0.00858 0.00628 0.00076
O35 0.02668 -0.00862 -0.00869
O36 -0.00320 0.00558 -0.00014
Si1 -0.00981 0.00593 -0.00368
Si2 0.07113 0.04118 0.00832
Si3 0.00452 -0.00677 0.00430
Ti1 0.01934 -0.00268 0.00356
Ti2 -0.01492 0.00555 -0.00306
Ge1 0.01154 -0.00477 -0.02301
Ge2 0.01364 -0.01856 0.02391
Ge3 0.06760 0.02852 -0.00672
Zr1 0.02212 -0.00612 -0.00013
Zr2 -0.36433 -0.00915 0.00238
Ba1 0.00549 0.00030 0.00064
Ba2 -0.00831 0.01022 0.02154
Ba3 -0.01167 0.00477 0.00291
Ba4 0.03785 -0.02205 0.00011
Ba5 0.00450 -0.00023 -0.00110
Ba6 -0.00258 0.01056 -0.02193
Ba7 -0.00679 0.00846 -0.02040
Ba8 0.00501 -0.00198 -0.00277
Ba9 0.04184 -0.02483 -0.00092
Ba10 -0.01115 0.00232 0.00002
Ba11 -0.00225 0.01019 0.02372
Ba12 0.00425 -0.00006 -0.00012
Pb1 0.00889 -0.01182 0.01489
Pb2 0.00914 -0.01222 -0.01768

Zr2 moved by -0.01500 0.00000 0.00000
O1 0.00611 -0.01404 -0.00052
O2 -0.03365 0.01572 0.01837
O3 -0.00675 0.00184 0.00126
O4 0.00977 -0.00061 -0.00580
O5 0.00779 -0.00547 -0.00306
O6 -0.00397 0.00062 -0.00811
O7 -0.00357 0.00878 -0.00619
O8 0.02418 0.00218 -0.00948
O9 0.00463 -0.00521 -0.00323
O10 -0.05667 -0.01918 -0.00037
O11 0.00823 0.01787 0.00812
O12 0.02251 -0.00154 0.01243
O13 0.00257 -0.00129 0.00066
O14 -0.00363 0.00314 0.00356
O15 -0.00735 -0.00478 -0.00068
O16 0.01119 0.00130 0.00505
O17 0.00455 -0.00647 -0.00001
O18 -0.02745 0.00971 -0.00897
O19 -0.03033 0.01019 -0.01225
O20 0.00449 -0.00380 0.00390
O21 0.01151 0.00133 0.00456
O22 -0.00493 0.00227 0.00303
O23 -0.00254 0.00350 0.00605
O24 0.00292 -0.00214 0.00148
O25 0.02251 0.00342 0.00961
O26 -0.00849 0.01502 0.01122
O27 -0.07951 -0.03014 0.00159
O28 0.00672 -0.00402 -0.00177
O29 0.02251 -0.00434 -0.01322
O30 0.00454 0.02488 -0.00916
O31 -0.00605 0.00522 -0.00662
O32 0.00466 -0.00560 -0.00317
O33 0.01168 0.00062 -0.00569
O34 -0.00722 -0.00394 0.00080
O35 -0.02917 0.01497 0.01215
O36 0.00717 -0.00865 0.00229
Si1 0.01127 -0.00731 -0.00260
Si2 -0.07079 -0.03595 -0.00928
Si3 -0.00855 0.00901 0.00312
Ti1 -0.02118 0.00468 0.00198
Ti2 0.02195 -0.01267 -0.00431
Ge1 -0.01581 0.02090 0.02182
Ge2 -0.01343 0.00734 -0.02114
Ge3 -0.06165 -0.05003 0.00335
Zr1 -0.02477 0.01171 -0.00035
Zr2 0.36852 0.00579 -0.00302
Ba1 -0.00485 0.00249 -0.00114
Ba2 0.00783 -0.01001 -0.02099
Ba3 0.01158 -0.00416 0.00089
Ba4 -0.03986 0.02427 -0.00103
Ba5 -0.00381 0.00091 0.00021
Ba6 0.00196 -0.01091 0.02312
Ba7 0.00875 -0.01140 0.02224
Ba8 -0.00528 0.00054 -0.00147
Ba9 -0.04094 0.02365 0.00008
Ba10 0.01125 -0.00442 0.00140
Ba11 0.00304 -0.01011 -0.02341
Ba12 -0.00518 0.00096 -0.00085
Pb1 -0.00891 0.01115 -0.01452
Pb2 -0.01010 0.01225 0.01810

Zr2 moved by 0.00478 0.01422 0.00000
O1 0.00848 -0.01549 -0.00130
O2 -0.00035 0.03443 0.01335
O3 -0.00398 -0.00516 -0.00242
O4 0.00914 0.00469 -0.00524
O5 0.00187 -0.00220 -0.00440
O6 -0.00148 -0.00178 -0.01391
O7 -0.00131 -0.00903 0.00454
O8 -0.01632 -0.00408 0.00932
O9 0.00116 -0.00504 -0.00274
O10 0.04033 0.04073 0.00033
O11 -0.01022 -0.02216 -0.00530
O12 -0.01556 0.00447 -0.01161
O13 -0.00078 0.00074 0.00163
O14 -0.00241 0.00275 0.00812
O15 -0.00767 -0.00918 0.00563
O16 0.01191 0.00909 0.00248
O17 0.00708 -0.00798 -0.00053
O18 -0.00098 0.03870 -0.01749
O19 0.00368 0.03169 -0.00932
O20 0.00635 -0.00469 0.00427
O21 0.01033 0.00640 0.00407
O22 -0.00198 -0.00359 0.00651
O23 -0.00006 0.00068 0.01099
O24 -0.00350 0.00175 0.00225
O25 -0.01287 0.00203 -0.00796
O26 -0.00640 -0.00626 -0.00300
O27 0.05108 0.04619 0.00081
O28 0.00186 -0.00436 -0.00257
O29 -0.01067 0.00256 0.00931
O30 -0.00961 -0.01144 0.00242
O31 -0.00428 0.00527 -0.01056
O32 0.00109 -0.00349 -0.00436
O33 0.01016 0.00781 -0.00327
O34 -0.00598 -0.00724 -0.00595
O35 -0.00512 0.04545 0.02272
O36 0.00885 -0.00949 0.00281
Si1 0.00976 -0.00164 -0.00297
Si2 0.05737 0.03376 0.00765
Si3 -0.00925 0.01018 0.00369
Ti1 -0.00525 -0.01234 0.00374
Ti2 0.01039 0.00647 -0.00292
Ge1 -0.02256 0.02143 0.02842
Ge2 -0.01846 0.00741 -0.02567
Ge3 0.05439 0.02160 -0.00612
Zr1 -0.00289 -0.01078 -0.00011
Zr2 -0.12186 -0.31865 -0.00651
Ba1 -0.00014 0.00615 0.00150
Ba2 0.00998 -0.00245 0.02699
Ba3 0.00006 0.03967 0.00535
Ba4 -0.00590 -0.01227 -0.00068
Ba5 -0.00061 0.00479 -0.00359
Ba6 0.01167 -0.00151 -0.02437
Ba7 0.01101 -0.00339 -0.02545
Ba8 -0.00064 0.00413 -0.00370
Ba9 -0.00550 -0.01413 -0.00108
Ba10 -0.00059 0.03458 -0.00248
Ba11 0.01106 -0.00256 0.02519
Ba12 -0.00158 0.00462 0.00267
Pb1 -0.01637 0.01649 -0.02552
Pb2 -0.01593 0.01570 0.02636

Zr2 moved by -0.00478 -0.01422 0.00000
O1 -0.00551 0.00224 0.00584
O2 -0.00461 -0.02946 -0.00754
O3 0.00224 0.00460 0.00663
O4 -0.01051 -0.00695 0.00328
O5 0.00413 -0.00315 0.00133
O6 0.00002 -0.00027 0.01167
O7 0.00275 0.00963 -0.00635
O8 0.01571 0.00098 -0.00866
O9 -0.00190 0.00293 -0.00322
O10 -0.03655 -0.03834 -0.00031
O11 0.00932 0.01781 0.00582
O12 0.01430 -0.00330 0.01135
O13 -0.00057 0.00109 -0.00247
O14 0.00294 -0.00316 -0.00921
O15 0.00540 0.00809 -0.00648
O16 -0.01049 -0.00809 -0.00201
O17 -0.00724 0.00883 0.00262
O18 0.00138 -0.03927 0.01721
O19 -0.00208 -0.03203 0.01074
O20 -0.00672 0.01180 -0.00236
O21 -0.00834 -0.00479 -0.00410
O22 0.00364 0.00489 -0.00164
O23 0.00145 0.00329 -0.01319
O24 -0.00039 -0.00032 -0.00253
O25 0.01385 0.00222 0.00913
O26 -0.00288 0.01479 0.01072
O27 -0.05521 -0.04617 0.00161
O28 0.00035 0.00395 -0.00195
O29 0.01430 -0.00556 -0.01240
O30 0.00645 0.02546 -0.00675
O31 0.00143 -0.00230 0.00701
O32 0.00175 -0.00326 -0.00019
O33 -0.01176 -0.00980 0.00187
O34 0.00731 0.00961 0.00758
O35 0.00366 -0.04014 -0.02073
O36 -0.00491 0.00639 -0.00065
Si1 -0.00829 0.00026 -0.00328
Si2 -0.05725 -0.02907 -0.00870
Si3 0.00520 -0.00793 0.00376
Ti1 0.00339 0.01433 0.00187
Ti2 -0.00336 -0.01360 -0.00449
Ge1 0.01808 -0.00536 -0.02957
Ge2 0.01886 -0.01855 0.02844
Ge3 -0.04832 -0.04260 0.00272
Zr1 0.00022 0.01638 -0.00053
Zr2 0.12559 0.31479 0.00794
Ba1 0.00080 -0.00339 -0.00199
Ba2 -0.01029 0.00254 -0.02642
Ba3 -0.00016 -0.03840 -0.00144
Ba4 0.00442 0.01404 -0.00022
Ba5 0.00132 -0.00415 0.00269
Ba6 -0.01208 0.00107 0.02555
Ba7 -0.00921 0.00056 0.02732
Ba8 0.00034 -0.00554 -0.00054
Ba9 0.00577 0.01343 0.00025
Ba10 0.00073 -0.03727 0.00399
Ba11 -0.01045 0.00273 -0.02486
Ba12 0.00062 -0.00368 -0.00364
Pb1 0.01606 -0.01710 0.02566
Pb2 0.01526 -0.01569 -0.02614

Zr2 moved by 0.00237 0.00695 0.01308
O1 0.01368 -0.02431 -0.00184
O2 -0.01472 0.04043 0.05289
O3 -0.00559 -0.00947 -0.00479
O4 0.01721 0.00324 -0.00955
O5 0.00274 -0.00604 -0.00876
O6 -0.00154 -0.00409 -0.02678
O7 0.00117 -0.00253 0.00221
O8 -0.00843 -0.00198 0.00908
O9 -0.00048 -0.00385 0.00148
O10 0.01869 0.01969 0.02111
O11 -0.00626 -0.01372 -0.00045
O12 -0.00897 0.00134 -0.00307
O13 -0.00165 0.00417 -0.00548
O14 0.00129 0.00052 -0.00970
O15 0.00184 0.00423 -0.00584
O16 -0.00599 0.00190 -0.00014
O17 -0.00173 0.00315 0.00493
O18 0.00884 -0.00026 0.03263
O19 0.01222 -0.00147 0.03459
O20 -0.00591 0.01285 0.00043
O21 -0.00766 0.00204 -0.00464
O22 0.00271 0.00480 -0.00010
O23 0.00094 0.00443 -0.01455
O24 -0.00272 0.00462 -0.00465
O25 -0.00629 0.00067 0.00031
O26 -0.00714 -0.00261 0.00104
O27 0.02802 0.02438 0.02213
O28 0.00220 -0.00122 0.00173
O29 -0.00371 0.00189 0.00698
O30 -0.00456 -0.00045 0.00232
O31 -0.00503 0.00426 -0.01970
O32 0.00180 -0.00679 -0.00930
O33 0.01688 0.00638 -0.00379
O34 -0.00918 -0.01199 -0.01127
O35 -0.01247 0.04275 0.05093
O36 0.01038 -0.01168 0.00600
Si1 0.00494 -0.00091 0.00904
Si2 0.03114 0.01924 -0.00134
Si3 -0.00520 0.00535 -0.00701
Ti1 -0.00341 -0.00521 0.00594
Ti2 0.00695 0.00139 0.00402
Ge1 -0.03972 0.03989 0.05464
Ge2 0.01800 -0.02468 0.02896
Ge3 0.02720 0.00480 -0.00899
Zr1 -0.00161 -0.00395 0.00510
Zr2 -0.05750 -0.16366 -0.30850
Ba1 -0.00229 0.00263 0.00414
Ba2 0.02546 0.01572 0.03873
Ba3 0.00026 0.02159 -0.00953
Ba4 -0.00484 -0.00485 -0.01569
Ba5 0.00148 0.00240 0.00141
Ba6 -0.01522 -0.01571 0.00848
Ba7 -0.01518 -0.01963 0.01225
Ba8 0.00216 0.00277 0.00067
Ba9 -0.00090 -0.00817 -0.01650
Ba10 -0.00070 0.01490 -0.01298
Ba11 0.02616 0.01392 0.03372
Ba12 -0.00273 0.00256 0.00477
Pb1 0.01006 -0.01505 0.01817
Pb2 -0.02510 0.02939 0.04417

Zr2 moved by -0.00237 -0.00695 -0.01308
O1 -0.01068 0.01098 0.00637
O2 0.00717 -0.03154 -0.04226
O3 0.00383 0.00881 0.00905
O4 -0.01842 -0.00547 0.00756
O5 0.00332 0.00065 0.00566
O6 0.00013 0.00203 0.02440
O7 0.00029 0.00320 -0.00410
O8 0.00796 -0.00111 -0.00847
O9 -0.00023 0.00174 -0.00742
O10 -0.01920 -0.01939 -0.02144
O11 0.00544 0.00943 0.00108
O12 0.00778 -0.00019 0.00290
O13 0.00028 -0.00233 0.00462
O14 -0.00077 -0.00096 0.00862
O15 -0.00409 -0.00525 0.00492
O16 0.00746 -0.00092 0.00059
O17 0.00153 -0.00227 -0.00286
O18 -0.00783 -0.00100 -0.03176
O19 -0.01080 0.00103 -0.03346
O20 0.00557 -0.00573 0.00152
O21 0.00955 -0.00041 0.00459
O22 -0.00106 -0.00353 0.00503
O23 0.00048 -0.00040 0.01225
O24 -0.00115 -0.00321 0.00437
O25 0.00728 0.00359 0.00083
O26 -0.00213 0.01117 0.00660
O27 -0.02693 -0.02195 -0.01939
O28 -0.00002 0.00081 -0.00624
O29 0.00725 -0.00485 -0.01001
O30 0.00132 0.01444 -0.00658
O31 0.00215 -0.00133 0.01622
O32 0.00101 0.00005 0.00473
O33 -0.01852 -0.00836 0.00241
O34 0.01047 0.01438 0.01281
O35 0.01327 -0.04191 -0.05291
O36 -0.00641 0.00857 -0.00384
Si1 -0.00346 -0.00037 -0.01536
Si2 -0.03172 -0.01482 0.00013
Si3 0.00117 -0.00312 0.01444
Ti1 0.00153 0.00727 -0.00028
Ti2 0.00004 -0.00866 -0.01129
Ge1 0.03472 -0.02327 -0.05524
Ge2 -0.01756 0.01329 -0.02618
Ge3 -0.02051 -0.02561 0.00567
Zr1 -0.00107 0.00949 -0.00583
Zr2 0.06011 0.16093 0.30802
Ba1 0.00292 0.00014 -0.00468
Ba2 -0.02530 -0.01532 -0.03776
Ba3 -0.00029 -0.02074 0.01322
Ba4 0.00335 0.00659 0.01468
Ba5 -0.00076 -0.00178 -0.00226
Ba6 0.01479 0.01546 -0.00708
Ba7 0.01692 0.01656 -0.01056
Ba8 -0.00244 -0.00415 -0.00494
Ba9 0.00124 0.00750 0.01570
Ba10 0.00075 -0.01722 0.01452
Ba11 -0.02598 -0.01395 -0.03371
Ba12 0.00175 -0.00166 -0.00567
Pb1 -0.01018 0.01444 -0.01773
Pb2 0.02468 -0.02976 -0.04415

Ba1 moved by 0.01500 0.00000 0.00000
O1 0.00223 -0.00491 0.00067
O2 -0.00834 0.00743 0.00570
O3 -0.01115 -0.00156 0.00067
O4 0.00218 0.00865 -0.00216
O5 0.00272 -0.00600 -0.01238
O6 -0.00549 0.00202 -0.00348
O7 -0.00028 0.00160 -0.00349
O8 0.00342 -0.00353 -0.00357
O9 0.00727 -0.00083 -0.00427
O10 -0.00356 -0.00441 -0.00170
O11 0.00068 -0.00586 -0.00585
O12 0.00484 -0.00597 -0.00022
O13 -0.00060 -0.00012 -0.00045
O14 -0.00730 0.00400 0.00309
O15 -0.00262 0.00010 -0.00038
O16 -0.00264 -0.00171 -0.00029
O17 -0.00113 0.00081 0.00276
O18 -0.00098 -0.00036 0.00123
O19 0.00174 -0.00033 0.00078
O20 0.00670 0.00923 -0.00175
O21 0.00188 -0.00196 0.00006
O22 -0.00036 0.00693 0.00230
O23 0.00248 0.00215 -0.00126
O24 0.00324 -0.00366 -0.00257
O25 -0.00027 0.00287 -0.00110
O26 -0.00652 0.00518 0.00377
O27 -0.00065 0.00221 0.00126
O28 0.00009 -0.00245 0.00090
O29 0.00225 -0.00209 -0.00140
O30 -0.00493 0.00791 -0.00276
O31 -0.00422 -0.00171 0.00720
O32 0.00672 -0.00638 -0.00224
O33 0.00736 0.00144 -0.00082
O34 -0.00103 -0.00097 0.00177
O35 -0.00158 0.00453 0.00389
O36 0.00427 -0.00403 0.00345
Si1 0.03185 -0.00713 -0.00964
Si2 -0.00288 0.01546 0.01092
Si3 -0.00135 0.00517 -0.00626
Ti1 -0.00542 0.00919 0.02109
Ti2 0.00756 -0.00529 -0.00186
Ge1 0.01668 -0.00895 0.00275
Ge2 -0.00683 -0.00404 0.00175
Ge3 0.00587 -0.01159 -0.00114
Zr1 -0.01326 0.00630 -0.00055
Zr2 0.00661 -0.00440 -0.00285
Ba1 -0.07207 -0.00716 0.01037
Ba2 0.01004 0.00882 -0.00084
Ba3 0.00702 0.00023 0.00163
Ba4 -0.00217 -0.00539 -0.00707
Ba5 -0.00149 0.00267 -0.00022
Ba6 -0.00245 -0.00395 -0.00391
Ba7 0.00390 -0.00729 0.00090
Ba8 0.01802 0.01386 -0.00145
Ba9 -0.00122 0.00232 -0.00078
Ba10 -0.00029 -0.00990 0.01347
Ba11 0.00621 -0.00026 0.00046
Ba12 -0.00054 -0.00303 0.00281
Pb1 0.00434 -0.00173 -0.00233
Pb2 -0.00455 0.00789 -0.01457

Ba1 moved by -0.01500 0.00000 0.00000
O1 0.00168 -0.00859 0.00360
O2 0.00395 -0.00316 -0.00089
O3 0.00945 0.00100 0.00360
O4 -0.00331 -0.01090 0.00015
O5 0.00358 0.00064 0.00940
O6 0.00400 -0.00404 0.00111
O7 0.00172 -0.00095 0.00160
O8 -0.00400 0.00041 0.00422
O9 -0.00791 -0.00127 -0.00182
O10 0.00228 0.00448 0.00161
O11 -0.00191 0.00144 0.00612
O12 -0.00612 0.00709 -0.00003
O13 -0.00074 0.00192 -0.00040
O14 0.00781 -0.00440 -0.00413
O15 0.00029 -0.00122 -0.00050
O16 0.00421 0.00277 0.00076
O17 0.00103 -0.00003 -0.00076
O18 0.00230 -0.00161 0.00032
O19 -0.00072 0.00082 -0.00042
O20 -0.00721 -0.00199 0.00371
O21 0.00006 0.00360 -0.00011
O22 0.00144 -0.00538 0.00264
O23 -0.00109 0.00184 -0.00104
O24 -0.00699 0.00506 0.00244
O25 0.00129 0.00139 0.00230
O26 -0.00277 0.00333 0.00388
O27 0.00247 0.00045 0.00123
O28 0.00213 0.00204 -0.00539
O29 0.00138 -0.00091 -0.00169
O30 0.00171 0.00615 -0.00151
O31 0.00100 0.00473 -0.01059
O32 -0.00390 -0.00037 -0.00231
O33 -0.00908 -0.00349 -0.00052
O34 0.00242 0.00339 -0.00018
O35 -0.00093 0.00233 0.00001
O36 -0.00034 0.00102 -0.00139
Si1 -0.03087 0.00597 0.00353
Si2 0.00247 -0.01098 -0.01201
Si3 -0.00289 -0.00298 0.01374
Ti1 0.00339 -0.00707 -0.01543
Ti2 -0.00052 -0.00187 -0.00543
Ge1 -0.02094 0.02483 -0.00384
Ge2 0.00732 -0.00737 0.00103
Ge3 0.00069 -0.00930 -0.00226
Zr1 0.01053 -0.00053 -0.00015
Zr2 -0.00374 0.00007 0.00262
Ba1 0.07286 0.00962 -0.01076
Ba2 -0.01040 -0.00878 0.00129
Ba3 -0.00705 0.00054 0.00215
Ba4 0.00048 0.00725 0.00615
Ba5 0.00220 -0.00202 -0.00063
Ba6 0.00205 0.00358 0.00524
Ba7 -0.00210 0.00439 0.00083
Ba8 -0.01814 -0.01500 -0.00281
Ba9 0.00162 -0.00310 -0.00004
Ba10 0.00049 0.00768 -0.01208
Ba11 -0.00557 0.00035 0.00003
Ba12 -0.00045 0.00396 -0.00375
Pb1 -0.00457 0.00121 0.00261
Pb2 0.00391 -0.00801 0.01497

Ba1 moved by 0.00478 0.01422 0.00000
O1 0.00568 -0.00064 0.00108
O2 -0.00179 0.00192 0.00125
O3 -0.00253 0.00311 0.00175
O4 0.00786 -0.00543 -0.00101
O5 0.00129 0.00433 -0.00112
O6 -0.00047 -0.00015 -0.00005
O7 0.00079 0.00028 -0.00221
O8 0.00062 -0.00203 -0.00613
O9 0.00254 0.00614 -0.00379
O10 -0.00524 -0.00337 -0.00277
O11 -0.00377 0.00332 -0.00439
O12 -0.00334 -0.00836 -0.00627
O13 0.00057 -0.00491 0.00245
O14 0.00019 0.00053 -0.00251
O15 -0.00068 -0.00142 -0.00064
O16 -0.00213 -0.00090 -0.00215
O17 -0.00095 0.00132 0.00221
O18 0.00076 -0.00115 -0.00009
O19 0.00476 -0.00827 0.00428
O20 0.00549 0.02863 -0.00927
O21 -0.00802 -0.01226 -0.00152
O22 0.00457 0.00928 0.00097
O23 0.00280 -0.00339 -0.00420
O24 -0.00560 0.00523 -0.01203
O25 -0.00001 0.00238 -0.00037
O26 -0.00422 0.00438 0.00492
O27 0.00123 0.00030 0.00125
O28 -0.00088 0.00000 0.00181
O29 0.00309 -0.00678 -0.00400
O30 -0.00135 0.00608 -0.00123
O31 -0.00424 0.00820 -0.00119
O32 0.00045 -0.00434 0.00304
O33 0.00475 0.00543 0.00052
O34 -0.00313 -0.00137 0.00266
O35 -0.00134 0.00321 0.00312
O36 0.00285 -0.00317 0.00565
Si1 0.00101 -0.01184 0.00165
Si2 0.00846 0.00682 0.01746
Si3 0.00004 0.00028 -0.00630
Ti1 0.00563 -0.00832 0.01894
Ti2 0.00442 -0.00040 -0.00280
Ge1 -0.01032 0.00168 -0.00003
Ge2 -0.00306 0.02624 0.00701
Ge3 0.00298 -0.00792 -0.00074
Zr1 -0.00127 0.04027 -0.00247
Zr2 0.00201 0.00228 -0.00218
Ba1 -0.03084 -0.09513 0.01989
Ba2 0.01165 0.00646 -0.00082
Ba3 0.00212 -0.00148 0.00207
Ba4 -0.00631 0.00217 0.00764
Ba5 0.00133 0.00424 0.00064
Ba6 -0.00376 -0.00016 0.00658
Ba7 -0.00236 0.00207 0.00106
Ba8 0.01941 0.00472 -0.00169
Ba9 0.00254 0.00579 -0.00332
Ba10 -0.00825 -0.00359 -0.00858
Ba11 0.00225 -0.00105 0.00004
Ba12 -0.00432 0.00082 -0.00567
Pb1 0.00020 0.00169 -0.00040
Pb2 0.00579 -0.00172 -0.01796

Ba1 moved by -0.00478 -0.01422 0.00000
O1 -0.00255 -0.01276 0.00347
O2 -0.00254 0.00225 0.00352
O3 0.00080 -0.00366 0.00253
O4 -0.00926 0.00305 -0.00097
O5 0.00472 -0.00956 -0.00180
O6 -0.00100 -0.00195 -0.00228
O7 0.00066 0.00037 0.00030
O8 -0.00120 -0.00112 0.00681
O9 -0.00318 -0.00820 -0.00231
O10 0.00399 0.00341 0.00269
O11 0.00286 -0.00782 0.00484
O12 0.00206 0.00925 0.00603
O13 -0.00196 0.00677 -0.00335
O14 0.00025 -0.00087 0.00152
O15 -0.00164 0.00030 -0.00024
O16 0.00369 0.00198 0.00262
O17 0.00085 -0.00053 -0.00024
O18 0.00057 -0.00084 0.00165
O19 -0.00364 0.00862 -0.00384
O20 -0.00549 -0.01910 0.01033
O21 0.00990 0.01380 0.00144
O22 -0.00311 -0.00777 0.00392
O23 -0.00133 0.00733 0.00184
O24 0.00187 -0.00342 0.01191
O25 0.00101 0.00189 0.00159
O26 -0.00506 0.00412 0.00272
O27 0.00059 0.00235 0.00124
O28 0.00304 -0.00034 -0.00630
O29 0.00049 0.00383 0.00094
O30 -0.00189 0.00802 -0.00306
O31 0.00137 -0.00533 -0.00219
O32 0.00227 -0.00304 -0.00738
O33 -0.00649 -0.00751 -0.00185
O34 0.00456 0.00378 -0.00108
O35 -0.00115 0.00366 0.00082
O36 0.00107 0.00020 -0.00360
Si1 0.00065 0.01043 -0.00801
Si2 -0.00908 -0.00216 -0.01871
Si3 -0.00422 0.00176 0.01381
Ti1 -0.00745 0.01013 -0.01336
Ti2 0.00257 -0.00671 -0.00445
Ge1 0.00578 0.01471 -0.00113
Ge2 0.00333 -0.03696 -0.00412
Ge3 0.00361 -0.01300 -0.00267
Zr1 -0.00123 -0.03516 0.00185
Zr2 0.00079 -0.00653 0.00191
Ba1 0.03126 0.09621 -0.01988
Ba2 -0.01213 -0.00625 0.00126
Ba3 -0.00218 0.00223 0.00177
Ba4 0.00474 -0.00022 -0.00855
Ba5 -0.00062 -0.00359 -0.00143
Ba6 0.00327 -0.00027 -0.00525
Ba7 0.00415 -0.00502 0.00066
Ba8 -0.01943 -0.00621 -0.00257
Ba9 -0.00210 -0.00652 0.00241
Ba10 0.00831 0.00119 0.01005
Ba11 -0.00160 0.00116 0.00040
Ba12 0.00340 0.00014 0.00473
Pb1 -0.00040 -0.00225 0.00068
Pb2 -0.00661 0.00179 0.01838

Ba1 moved by 0.00237 0.00695 0.01308
O1 0.00300 -0.00435 0.00938
O2 -0.00129 0.00076 0.00193
O3 -0.00008 0.00191 0.00549
O4 0.00181 -0.00269 0.00292
O5 -0.00468 0.00090 -0.00287
O6 -0.00116 -0.00016 0.00082
O7 -0.00053 0.00005 -0.00484
O8 -0.00027 -0.00604 -0.00888
O9 0.00034 0.00222 0.01336
O10 -0.00563 -0.00510 -0.00360
O11 -0.00702 -0.00183 -0.00053
O12 -0.00138 -0.00999 0.00192
O13 -0.00031 -0.00165 0.00123
O14 0.00115 -0.00135 -0.00056
O15 -0.00059 -0.00070 -0.00109
O16 -0.00594 -0.00457 -0.00453
O17 0.00484 -0.00105 -0.00524
O18 0.00112 -0.00144 -0.00164
O19 0.00151 -0.00172 0.00171
O20 0.00054 0.00801 0.00561
O21 -0.00146 -0.00314 0.00142
O22 0.00336 0.00250 0.00893
O23 0.00158 -0.00116 -0.00087
O24 -0.00676 -0.00355 -0.00780
O25 -0.00097 0.00331 -0.00353
O26 -0.00540 0.00526 0.00314
O27 0.00093 0.00016 0.00038
O28 0.00453 0.00391 -0.00178
O29 0.00241 -0.00404 -0.00180
O30 -0.00219 0.00738 -0.00111
O31 0.00306 0.00397 0.00006
O32 0.00089 0.00170 0.00407
O33 0.00320 0.00384 -0.01202
O34 0.00096 0.00204 0.00070
O35 0.00037 0.00320 -0.00165
O36 0.00149 0.00509 -0.00560
Si1 -0.00539 -0.00141 -0.00897
Si2 0.01021 0.01848 0.01886
Si3 -0.01538 -0.01092 0.01689
Ti1 0.01794 0.00610 0.03398
Ti2 0.00365 -0.00389 -0.00178
Ge1 -0.00423 0.00641 -0.00683
Ge2 -0.00078 0.00810 -0.00270
Ge3 0.00374 -0.01054 0.00061
Zr1 -0.00193 0.01671 -0.01348
Zr2 0.00250 0.00134 0.00246
Ba1 -0.00597 -0.03022 -0.07016
Ba2 0.00494 0.00244 -0.00524
Ba3 0.00169 -0.00078 0.00250
Ba4 -0.00951 0.01263 0.01022
Ba5 0.00146 0.00443 0.00539
Ba6 -0.00633 0.00729 0.01042
Ba7 -0.00028 0.00043 -0.00009
Ba8 0.00899 0.00196 -0.00902
Ba9 0.00076 0.00112 0.00218
Ba10 0.00716 -0.01473 0.00569
Ba11 0.00206 -0.00140 0.00193
Ba12 0.00089 -0.00588 0.00219
Pb1 0.00036 0.00410 0.00295
Pb2 -0.00800 -0.01342 0.00891

Ba1 moved by -0.00237 -0.00695 -0.01308
O1 0.00005 -0.00899 -0.00487
O2 -0.00306 0.00344 0.00280
O3 -0.00166 -0.00247 -0.00123
O4 -0.00310 0.00036 -0.00494
O5 0.01071 -0.00609 0.00005
O6 -0.00033 -0.00190 -0.00313
O7 0.00200 0.00056 0.00297
O8 -0.00027 0.00294 0.00955
O9 -0.00070 -0.00417 -0.02088
O10 0.00440 0.00519 0.00349
O11 0.00596 -0.00271 0.00067
O12 0.00005 0.01096 -0.00242
O13 -0.00105 0.00345 -0.00205
O14 -0.00071 0.00101 -0.00039
O15 -0.00175 -0.00042 0.00023
O16 0.00743 0.00561 0.00501
O17 -0.00503 0.00185 0.00731
O18 0.00020 -0.00053 0.00318
O19 -0.00047 0.00221 -0.00136
O20 -0.00093 -0.00084 -0.00369
O21 0.00339 0.00477 -0.00148
O22 -0.00180 -0.00114 -0.00400
O23 -0.00014 0.00513 -0.00139
O24 0.00304 0.00524 0.00784
O25 0.00195 0.00098 0.00470
O26 -0.00389 0.00324 0.00451
O27 0.00088 0.00251 0.00210
O28 -0.00240 -0.00434 -0.00277
O29 0.00120 0.00107 -0.00131
O30 -0.00104 0.00670 -0.00320
O31 -0.00597 -0.00104 -0.00339
O32 0.00195 -0.00854 -0.00861
O33 -0.00483 -0.00579 0.01058
O34 0.00042 0.00034 0.00092
O35 -0.00284 0.00366 0.00555
O36 0.00243 -0.00816 0.00775
Si1 0.00704 0.00000 0.00260
Si2 -0.01101 -0.01420 -0.02014
Si3 0.01147 0.01329 -0.00953
Ti1 -0.01936 -0.00408 -0.02783
Ti2 0.00338 -0.00320 -0.00554
Ge1 -0.00035 0.00984 0.00568
Ge2 0.00117 -0.01940 0.00538
Ge3 0.00285 -0.01038 -0.00397
Zr1 -0.00071 -0.01105 0.01295
Zr2 0.00033 -0.00565 -0.00263
Ba1 0.00628 0.03290 0.07117
Ba2 -0.00523 -0.00222 0.00573
Ba3 -0.00175 0.00155 0.00134
Ba4 0.00806 -0.01094 -0.01119
Ba5 -0.00076 -0.00373 -0.00628
Ba6 0.00573 -0.00759 -0.00902
Ba7 0.00209 -0.00338 0.00181
Ba8 -0.00930 -0.00344 0.00466
Ba9 -0.00036 -0.00191 -0.00296
Ba10 -0.00712 0.01259 -0.00415
Ba11 -0.00138 0.00149 -0.00149
Ba12 -0.00184 0.00678 -0.00317
Pb1 -0.00052 -0.00465 -0.00276
Pb2 0.00713 0.01330 -0.00874

Ba2 moved by 0.01500 0.00000 0.00000
O1 -0.00460 -0.00269 0.00151
O2 0.00657 -0.00168 -0.00191
O3 0.01040 -0.00253 0.00355
O4 -0.01637 -0.00534 -0.00123
O5 -0.00156 0.00086 0.00105
O6 0.00843 -0.00131 -0.00261
O7 0.00368 -0.00210 0.00147
O8 -0.00054 -0.00125 0.00490
O9 -0.00265 -0.00122 -0.00240
O10 0.01192 0.00319 0.00186
O11 0.00511 -0.00775 0.00487
O12 -0.00471 0.00183 0.00517
O13 -0.00524 0.00541 -0.00400
O14 0.00108 0.00107 0.00161
O15 -0.00247 -0.00203 0.00090
O16 -0.00070 0.00145 0.00013
O17 -0.00183 0.00113 0.00085
O18 0.00065 -0.00037 -0.00198
O19 0.00746 -0.00453 0.00072
O20 0.00183 0.00359 0.00199
O21 0.00789 0.00439 -0.00011
O22 0.00424 -0.00092 0.00299
O23 0.00665 -0.00173 -0.00105
O24 -0.00247 0.00163 -0.00092
O25 -0.00139 0.00279 0.00118
O26 -0.00398 0.00312 0.00535
O27 -0.00168 -0.00080 0.00023
O28 -0.00056 0.00086 -0.00285
O29 -0.00311 0.00220 0.00148
O30 -0.00252 0.00845 -0.00249
O31 0.00704 -0.00139 -0.00055
O32 -0.00306 -0.00410 -0.00998
O33 -0.00350 -0.00365 -0.00144
O34 0.01273 0.00312 0.00067
O35 0.00166 0.00082 -0.00095
O36 0.00116 -0.00069 -0.00068
Si1 -0.01386 -0.00083 -0.01017
Si2 -0.00133 0.00569 -0.03092
Si3 0.00113 -0.00002 0.00450
Ti1 0.00421 -0.00112 0.00089
Ti2 -0.00296 0.00532 -0.01785
Ge1 0.04485 -0.00158 0.00306
Ge2 -0.01614 -0.00876 0.00042
Ge3 0.00785 -0.01161 -0.00361
Zr1 0.04021 -0.01698 0.00134
Zr2 -0.00654 0.01119 0.02327
Ba1 0.01056 0.01057 -0.00113
Ba2 -0.12189 0.01440 0.00056
Ba3 -0.00130 -0.00468 0.00860
Ba4 0.00653 0.00079 -0.00009
Ba5 -0.00053 -0.00272 0.00301
Ba6 -0.00180 0.00159 0.00041
Ba7 0.00646 0.00616 0.00066
Ba8 0.00281 -0.00522 -0.00252
Ba9 -0.00012 -0.00405 -0.00385
Ba10 -0.00147 0.00195 0.00014
Ba11 0.00023 -0.00542 -0.00739
Ba12 0.00639 0.00031 -0.00149
Pb1 0.00398 -0.00233 0.00191
Pb2 -0.00279 0.00755 0.02295

Ba2 moved by -0.01500 0.00000 0.00000
O1 0.00759 -0.01068 0.00307
O2 -0.01209 0.00586 0.00617
O3 -0.01232 0.00236 0.00069
O4 0.01514 0.00312 -0.00077
O5 0.00755 -0.00622 -0.00414
O6 -0.01133 -0.00071 0.00091
O7 -0.00225 0.00274 -0.00337
O8 0.00001 -0.00190 -0.00423
O9 0.00197 -0.00091 -0.00355
O10 -0.01318 -0.00314 -0.00200
O11 -0.00576 0.00342 -0.00444
O12 0.00402 -0.00077 -0.00554
O13 0.00386 -0.00353 0.00311
O14 -0.00063 -0.00138 -0.00259
O15 0.00011 0.00092 -0.00180
O16 0.00224 -0.00039 0.00034
O17 0.00167 -0.00034 0.00117
O18 0.00066 -0.00160 0.00355
O19 -0.00648 0.00490 -0.00040
O20 -0.00220 0.00358 -0.00005
O21 -0.00566 -0.00300 0.00004
O22 -0.00257 0.00225 0.00191
O23 -0.00527 0.00561 -0.00123
O24 -0.00137 -0.00025 0.00066
O25 0.00239 0.00149 0.00002
O26 -0.00535 0.00540 0.00229
O27 0.00348 0.00346 0.00227
O28 0.00274 -0.00126 -0.00167
O29 0.00671 -0.00513 -0.00453
O30 -0.00071 0.00565 -0.00181
O31 -0.00975 0.00444 -0.00278
O32 0.00641 -0.00274 0.00551
O33 0.00180 0.00156 0.00004
O34 -0.01135 -0.00073 0.00098
O35 -0.00417 0.00607 0.00490
O36 0.00279 -0.00236 0.00277
Si1 0.01534 -0.00084 0.00383
Si2 0.00059 -0.00100 0.02962
Si3 -0.00518 0.00228 0.00296
Ti1 -0.00609 0.00315 0.00472
Ti2 0.01023 -0.01250 0.01065
Ge1 -0.05028 0.01799 -0.00425
Ge2 0.01643 -0.00227 0.00243
Ge3 -0.00125 -0.00933 0.00020
Zr1 -0.04237 0.02214 -0.00201
Zr2 0.00960 -0.01562 -0.02363
Ba1 -0.00988 -0.00765 0.00058
Ba2 0.12339 -0.01415 0.00010
Ba3 0.00135 0.00546 -0.00476
Ba4 -0.00812 0.00104 -0.00086
Ba5 0.00117 0.00339 -0.00387
Ba6 0.00132 -0.00197 0.00092
Ba7 -0.00467 -0.00921 0.00106
Ba8 -0.00305 0.00382 -0.00174
Ba9 0.00050 0.00329 0.00300
Ba10 0.00153 -0.00420 0.00130
Ba11 0.00051 0.00554 0.00787
Ba12 -0.00733 0.00062 0.00059
Pb1 -0.00415 0.00176 -0.00167
Pb2 0.00175 -0.00753 -0.02253

Ba2 moved by 0.00478 0.01422 0.00000
O1 0.00166 -0.00319 0.00238
O2 -0.00005 0.00884 0.00246
O3 0.00184 0.00862 0.00281
O4 -0.00273 0.00018 -0.00102
O5 0.00292 -0.00200 -0.00196
O6 0.00243 0.00627 -0.00252
O7 0.00083 -0.00100 0.00312
O8 -0.00095 -0.00003 0.00250
O9 -0.00205 -0.00202 -0.00159
O10 0.00501 0.00834 0.00038
O11 -0.00226 0.00151 0.00642
O12 -0.00207 0.00886 -0.00163
O13 0.00078 0.00015 0.00111
O14 0.00323 -0.00892 -0.00488
O15 -0.00279 -0.00141 0.00133
O16 0.00114 -0.00016 -0.00014
O17 0.00003 0.00082 0.00213
O18 -0.00040 0.00124 -0.00270
O19 -0.00304 -0.00500 -0.00830
O20 0.00099 -0.00338 0.00013
O21 0.00823 0.00598 -0.00049
O22 -0.00329 -0.00893 0.00383
O23 -0.00204 -0.00895 0.00486
O24 -0.00103 -0.00264 0.00121
O25 0.00077 0.00212 -0.00021
O26 -0.00561 0.00552 0.00564
O27 -0.00187 -0.00013 -0.00059
O28 0.00195 -0.00119 -0.00210
O29 0.00243 -0.00176 -0.00268
O30 -0.00148 0.00378 -0.00108
O31 -0.00510 0.00660 -0.00996
O32 0.00015 0.00467 -0.00178
O33 -0.00338 -0.00206 -0.00263
O34 0.00527 0.00906 -0.00013
O35 -0.00017 0.00200 -0.00367
O36 0.00223 -0.00173 0.00108
Si1 0.00126 0.04075 0.00452
Si2 0.00435 -0.01222 -0.01677
Si3 -0.00167 0.00195 0.00318
Ti1 -0.00039 0.00281 0.00205
Ti2 0.00858 -0.00357 -0.01913
Ge1 0.00287 -0.00467 0.00002
Ge2 -0.00404 0.03081 0.00375
Ge3 0.00394 -0.00807 -0.00147
Zr1 -0.01144 -0.00929 -0.00100
Zr2 0.00843 -0.00349 0.02547
Ba1 0.01199 0.00783 -0.00141
Ba2 -0.02560 -0.08996 -0.00662
Ba3 -0.00589 0.00203 -0.00771
Ba4 0.00116 -0.00007 -0.00011
Ba5 -0.00245 0.00236 -0.00637
Ba6 0.00154 0.00470 0.00074
Ba7 0.00988 0.00580 0.00049
Ba8 -0.00473 0.00340 -0.00251
Ba9 -0.00315 0.00095 0.00477
Ba10 0.00203 0.00485 -0.00125
Ba11 -0.00473 -0.00113 0.00662
Ba12 0.00103 -0.00007 -0.00102
Pb1 -0.00060 0.00250 0.00179
Pb2 0.00603 -0.00828 0.02067

Ba2 moved by -0.00478 -0.01422 0.00000
O1 0.00132 -0.01009 0.00218
O2 -0.00448 -0.00466 0.00218
O3 -0.00384 -0.00825 0.00145
O4 0.00140 -0.00245 -0.00099
O5 0.00304 -0.00330 -0.00109
O6 -0.00407 -0.00831 0.00025
O7 0.00062 0.00160 -0.00500
O8 0.00040 -0.00308 -0.00187
O9 0.00134 -0.00009 -0.00435
O10 -0.00629 -0.00828 -0.00056
O11 0.00160 -0.00553 -0.00616
O12 0.00091 -0.00769 0.00139
O13 -0.00213 0.00165 -0.00195
O14 -0.00272 0.00849 0.00383
O15 0.00045 0.00026 -0.00222
O16 0.00041 0.00122 0.00060
O17 -0.00019 -0.00002 -0.00010
O18 0.00172 -0.00322 0.00423
O19 0.00404 0.00511 0.00864
O20 -0.00141 0.01058 0.00182
O21 -0.00617 -0.00486 0.00043
O22 0.00493 0.01015 0.00109
O23 0.00344 0.01285 -0.00720
O24 -0.00285 0.00406 -0.00150
O25 0.00024 0.00215 0.00141
O26 -0.00369 0.00298 0.00203
O27 0.00368 0.00276 0.00308
O28 0.00022 0.00079 -0.00242
O29 0.00120 -0.00124 -0.00041
O30 -0.00173 0.01029 -0.00319
O31 0.00238 -0.00288 0.00676
O32 0.00280 -0.01138 -0.00273
O33 0.00165 0.00001 0.00123
O34 -0.00388 -0.00666 0.00182
O35 -0.00232 0.00487 0.00758
O36 0.00172 -0.00134 0.00105
Si1 0.00010 -0.04130 -0.01058
Si2 -0.00494 0.01658 0.01580
Si3 -0.00237 0.00031 0.00427
Ti1 -0.00145 -0.00082 0.00356
Ti2 -0.00150 -0.00338 0.01191
Ge1 -0.00713 0.02077 -0.00107
Ge2 0.00464 -0.04276 -0.00095
Ge3 0.00262 -0.01283 -0.00193
Zr1 0.00864 0.01507 0.00030
Zr2 -0.00561 -0.00060 -0.02581
Ba1 -0.01120 -0.00507 0.00087
Ba2 0.02546 0.08899 0.00698
Ba3 0.00582 -0.00131 0.01146
Ba4 -0.00275 0.00189 -0.00078
Ba5 0.00316 -0.00168 0.00553
Ba6 -0.00201 -0.00507 0.00065
Ba7 -0.00823 -0.00874 0.00124
Ba8 0.00444 -0.00480 -0.00176
Ba9 0.00359 -0.00169 -0.00563
Ba10 -0.00197 -0.00710 0.00262
Ba11 0.00537 0.00114 -0.00616
Ba12 -0.00197 0.00099 0.00005
Pb1 0.00039 -0.00303 -0.00151
Pb2 -0.00685 0.00798 -0.02030

Ba2 moved by 0.00237 0.00695 0.01308
O1 0.00034 -0.00342 0.00463
O2 -0.00297 0.00597 0.01107
O3 0.00215 0.00339 0.01030
O4 -0.00129 -0.00008 0.00313
O5 0.00441 -0.00405 -0.00181
O6 -0.00048 0.00079 0.00984
O7 0.00052 0.00525 -0.00515
O8 0.00360 -0.00066 -0.00486
O9 0.00042 0.00022 -0.00353
O10 0.00068 0.00030 -0.00548
O11 0.00312 0.00757 0.00142
O12 0.00707 0.00072 0.00546
O13 0.00013 0.00056 0.00191
O14 0.00286 -0.00577 -0.00169
O15 0.00152 0.00226 0.00014
O16 0.00037 -0.00092 -0.00112
O17 -0.00064 0.00142 0.00010
O18 -0.00229 0.00154 -0.00621
O19 -0.00225 -0.00968 -0.00051
O20 0.00109 -0.00090 0.00192
O21 0.00502 0.00293 0.00549
O22 -0.00132 -0.00475 0.00643
O23 -0.00009 0.00299 0.00606
O24 -0.00153 -0.00048 0.00068
O25 0.00112 0.00146 -0.00157
O26 -0.00190 0.00450 0.00069
O27 -0.00390 -0.00218 -0.00157
O28 0.00081 -0.00072 -0.00314
O29 0.00228 -0.00209 -0.00062
O30 -0.00164 0.00600 -0.00178
O31 -0.00295 0.00083 -0.00056
O32 -0.00523 0.00334 0.00464
O33 -0.00366 -0.00332 -0.00347
O34 0.00250 0.00397 0.01523
O35 0.00039 -0.00469 -0.01010
O36 -0.00062 0.00003 -0.00317
Si1 -0.00366 0.02628 -0.01002
Si2 -0.02438 -0.00947 0.02090
Si3 -0.00076 -0.00071 0.00639
Ti1 -0.00042 0.00434 0.00455
Ti2 -0.01123 -0.01895 0.00420
Ge1 0.00280 0.00020 -0.01807
Ge2 -0.00272 0.01474 -0.00943
Ge3 0.00455 -0.00776 0.00035
Zr1 -0.00663 -0.00359 -0.01632
Zr2 0.02313 0.01541 0.03737
Ba1 0.00507 0.00388 -0.00582
Ba2 -0.01271 -0.05005 -0.11148
Ba3 0.00249 -0.00788 0.00406
Ba4 -0.00039 0.00011 0.00135
Ba5 0.00214 -0.00593 0.00087
Ba6 0.00078 0.00217 0.00543
Ba7 0.00570 0.00248 -0.00312
Ba8 -0.00234 0.00104 -0.00338
Ba9 -0.00437 0.00631 0.00577
Ba10 0.00062 -0.00108 0.00395
Ba11 -0.00810 0.00752 0.01056
Ba12 -0.00004 0.00002 0.00063
Pb1 -0.00021 -0.00036 0.00360
Pb2 0.02305 0.00897 0.03492

Ba2 moved by -0.00237 -0.00695 -0.01308
O1 0.00263 -0.00991 -0.00009
O2 -0.00188 -0.00188 -0.00677
O3 -0.00387 -0.00378 -0.00596
O4 -0.00001 -0.00218 -0.00514
O5 0.00156 -0.00126 -0.00122
O6 -0.00119 -0.00289 -0.01209
O7 0.00093 -0.00462 0.00325
O8 -0.00420 -0.00250 0.00550
O9 -0.00110 -0.00233 -0.00245
O10 -0.00199 -0.00040 0.00470
O11 -0.00390 -0.01196 -0.00105
O12 -0.00821 0.00036 -0.00581
O13 -0.00147 0.00125 -0.00274
O14 -0.00236 0.00541 0.00073
O15 -0.00385 -0.00339 -0.00099
O16 0.00118 0.00197 0.00160
O17 0.00048 -0.00062 0.00193
O18 0.00365 -0.00356 0.00780
O19 0.00324 0.00997 0.00063
O20 -0.00150 0.00811 0.00000
O21 -0.00308 -0.00141 -0.00560
O22 0.00299 0.00605 -0.00147
O23 0.00150 0.00091 -0.00837
O24 -0.00233 0.00186 -0.00093
O25 -0.00012 0.00282 0.00277
O26 -0.00737 0.00402 0.00696
O27 0.00577 0.00485 0.00404
O28 0.00135 0.00033 -0.00140
O29 0.00134 -0.00090 -0.00249
O30 -0.00159 0.00810 -0.00254
O31 0.00037 0.00283 -0.00239
O32 0.00829 -0.01003 -0.00897
O33 0.00190 0.00124 0.00209
O34 -0.00113 -0.00179 -0.01220
O35 -0.00288 0.01155 0.01400
O36 0.00453 -0.00304 0.00525
Si1 0.00499 -0.02749 0.00349
Si2 0.02424 0.01436 -0.02201
Si3 -0.00328 0.00293 0.00110
Ti1 -0.00142 -0.00234 0.00103
Ti2 0.01814 0.01175 -0.01155
Ge1 -0.00703 0.01598 0.01710
Ge2 0.00321 -0.02603 0.01249
Ge3 0.00200 -0.01317 -0.00371
Zr1 0.00377 0.00927 0.01561
Zr2 -0.02077 -0.01991 -0.03810
Ba1 -0.00446 -0.00117 0.00525
Ba2 0.01242 0.04994 0.11124
Ba3 -0.00250 0.00868 -0.00015
Ba4 -0.00122 0.00173 -0.00224
Ba5 -0.00145 0.00656 -0.00177
Ba6 -0.00123 -0.00251 -0.00413
Ba7 -0.00391 -0.00539 0.00488
Ba8 0.00208 -0.00247 -0.00089
Ba9 0.00488 -0.00715 -0.00663
Ba10 -0.00057 -0.00122 -0.00249
Ba11 0.00861 -0.00736 -0.01004
Ba12 -0.00088 0.00090 -0.00160
Pb1 0.00000 -0.00016 -0.00338
Pb2 -0.02333 -0.00891 -0.03405

Ba3 moved by 0.01500 0.00000 0.00000
O1 0.00155 -0.00962 0.00894
O2 0.00365 -0.00320 0.00235
O3 0.00712 0.00010 0.00336
O4 -0.00347 -0.00517 0.00038
O5 0.00208 -0.00134 0.00130
O6 0.00268 -0.00304 0.00234
O7 0.00300 -0.00396 0.00894
O8 -0.00536 0.00156 0.00311
O9 -0.01009 -0.00173 -0.00128
O10 0.00201 0.01016 0.00083
O11 -0.00350 0.00063 -0.00015
O12 -0.00652 0.00615 -0.00304
O13 -0.00117 0.00206 -0.00268
O14 0.00271 -0.00258 -0.00276
O15 0.00736 0.00207 -0.00062
O16 -0.00107 -0.00190 -0.00085
O17 0.00054 -0.00287 -0.00609
O18 0.00594 -0.00449 0.00017
O19 0.00108 -0.00053 0.00024
O20 -0.00348 0.00419 0.00134
O21 -0.00077 0.00152 -0.00006
O22 -0.00002 -0.00157 -0.00121
O23 -0.00005 0.00259 0.00059
O24 -0.00391 0.00172 -0.00028
O25 0.00218 0.00210 0.00068
O26 0.00101 -0.00099 0.00579
O27 0.00167 -0.00137 0.00112
O28 -0.00195 0.00788 -0.00165
O29 0.00301 -0.00188 -0.00220
O30 0.00494 0.01228 0.00040
O31 -0.00202 0.00192 -0.00326
O32 -0.00024 -0.00266 -0.00264
O33 -0.00241 -0.00044 -0.00069
O34 -0.00269 -0.00118 0.00155
O35 -0.00119 0.00218 0.00200
O36 -0.00520 0.00256 -0.00265
Si1 0.00027 0.00287 0.00670
Si2 0.01620 -0.01582 -0.00367
Si3 0.02830 -0.00605 0.00927
Ti1 0.00315 -0.00034 0.00141
Ti2 -0.00223 0.00664 -0.02274
Ge1 -0.00521 0.01910 -0.01242
Ge2 0.00272 -0.00642 0.00088
Ge3 -0.00379 -0.00897 -0.00173
Zr1 0.00387 0.00070 0.00239
Zr2 -0.01024 0.00195 0.00018
Ba1 0.00735 0.00128 0.00051
Ba2 -0.00152 -0.00562 0.00637
Ba3 -0.07034 -0.01168 -0.00684
Ba4 0.00920 0.00909 0.00011
Ba5 0.00649 -0.00015 -0.00101
Ba6 -0.00025 -0.00423 -0.00309
Ba7 -0.00056 0.00112 0.00135
Ba8 -0.00013 -0.00861 -0.01345
Ba9 0.00326 -0.00614 -0.00057
Ba10 0.01964 0.01429 0.00037
Ba11 -0.00129 0.00256 0.00011
Ba12 -0.00252 -0.00347 0.00413
Pb1 -0.00388 0.00804 0.01611
Pb2 0.00407 -0.00132 0.00236

Ba3 moved by -0.01500 0.00000 0.00000
O1 0.00103 -0.00373 -0.00415
O2 -0.00810 0.00739 0.00246
O3 -0.00880 -0.00064 0.00106
O4 0.00216 0.00293 -0.00239
O5 0.00389 -0.00399 -0.00436
O6 -0.00419 0.00098 -0.00467
O7 -0.00113 0.00456 -0.01101
O8 0.00479 -0.00465 -0.00243
O9 0.00942 -0.00040 -0.00468
O10 -0.00311 -0.01006 -0.00092
O11 0.00342 -0.00518 0.00087
O12 0.00531 -0.00497 0.00279
O13 -0.00020 -0.00023 0.00185
O14 -0.00223 0.00226 0.00180
O15 -0.00970 -0.00319 -0.00030
O16 0.00260 0.00298 0.00135
O17 -0.00131 0.00377 0.00794
O18 -0.00465 0.00252 0.00136
O19 0.00001 0.00093 0.00015
O20 0.00309 0.00298 0.00057
O21 0.00268 0.00007 -0.00001
O22 0.00173 0.00286 0.00608
O23 0.00149 0.00138 -0.00290
O24 0.00004 -0.00032 0.00002
O25 -0.00121 0.00219 0.00050
O26 -0.01019 0.00947 0.00174
O27 0.00017 0.00408 0.00135
O28 0.00366 -0.00814 -0.00290
O29 0.00054 -0.00103 -0.00085
O30 -0.00828 0.00187 -0.00472
O31 -0.00072 0.00099 -0.00017
O32 0.00309 -0.00409 -0.00192
O33 0.00069 -0.00162 -0.00070
O34 0.00413 0.00358 0.00007
O35 -0.00128 0.00465 0.00191
O36 0.00916 -0.00565 0.00479
Si1 0.00099 -0.00435 -0.01304
Si2 -0.01652 0.02008 0.00261
Si3 -0.03283 0.00854 -0.00198
Ti1 -0.00500 0.00231 0.00418
Ti2 0.00910 -0.01364 0.01540
Ge1 0.00086 -0.00299 0.01133
Ge2 -0.00234 -0.00479 0.00196
Ge3 0.01046 -0.01211 -0.00160
Zr1 -0.00652 0.00486 -0.00308
Zr2 0.01301 -0.00607 -0.00039
Ba1 -0.00672 0.00147 -0.00099
Ba2 0.00113 0.00585 -0.00593
Ba3 0.07070 0.01220 0.01091
Ba4 -0.01087 -0.00741 -0.00102
Ba5 -0.00581 0.00079 0.00011
Ba6 -0.00026 0.00385 0.00442
Ba7 0.00234 -0.00406 0.00035
Ba8 -0.00002 0.00722 0.00923
Ba9 -0.00284 0.00540 -0.00027
Ba10 -0.01940 -0.01623 0.00107
Ba11 0.00196 -0.00246 0.00033
Ba12 0.00164 0.00440 -0.00508
Pb1 0.00382 -0.00868 -0.01598
Pb2 -0.00489 0.00130 -0.00207

Ba3 moved by 0.00478 0.01422 0.00000
O1 -0.00161 -0.00127 0.00691
O2 -0.00440 -0.00439 0.00824
O3 0.00237 0.00712 0.00305
O4 -0.00474 -0.00421 0.00134
O5 0.00290 -0.00260 0.00002
O6 0.00015 -0.00199 0.00505
O7 -0.00038 0.00729 -0.00119
O8 0.00046 -0.00044 -0.00081
O9 -0.00225 0.00244 -0.00254
O10 0.00770 -0.00466 0.00036
O11 0.00289 0.00428 0.00111
O12 0.00048 0.00027 0.00136
O13 -0.00075 0.00079 -0.00160
O14 0.00109 -0.00133 -0.00488
O15 0.00426 0.00601 -0.00143
O16 -0.00283 -0.00192 -0.00147
O17 -0.00170 0.00727 0.00095
O18 -0.00093 -0.00376 -0.00611
O19 0.00177 -0.00521 0.00278
O20 -0.00007 0.00263 -0.00005
O21 0.00124 -0.00028 0.00000
O22 -0.00100 0.00109 -0.00194
O23 0.00016 0.00230 -0.00016
O24 -0.00149 0.00087 -0.00125
O25 0.00252 -0.00314 0.00343
O26 -0.00838 0.00728 0.01636
O27 -0.00810 -0.01162 0.00254
O28 0.00641 0.00692 -0.00086
O29 0.00609 -0.00962 -0.00567
O30 0.00341 0.03079 0.00800
O31 -0.00186 0.00226 -0.00275
O32 0.00158 -0.00361 -0.00136
O33 -0.00034 -0.00185 -0.00049
O34 -0.00238 -0.00042 0.00322
O35 0.00002 -0.00248 -0.00074
O36 0.00200 -0.00070 0.00291
Si1 0.00149 -0.00250 0.00645
Si2 -0.00915 -0.00338 -0.00207
Si3 -0.00162 -0.01038 -0.00119
Ti1 -0.00006 0.00392 0.00188
Ti2 0.01030 -0.01148 -0.02165
Ge1 0.00593 0.01064 -0.01910
Ge2 -0.00016 -0.00296 0.00039
Ge3 -0.00030 0.02100 -0.00671
Zr1 -0.00103 0.00723 0.00155
Zr2 0.00204 0.03648 0.00221
Ba1 0.00240 -0.00047 -0.00031
Ba2 -0.00537 0.00161 -0.00770
Ba3 -0.03390 -0.09361 -0.01452
Ba4 0.01014 0.00671 0.00033
Ba5 0.00235 -0.00097 -0.00035
Ba6 -0.00447 0.00001 0.00634
Ba7 0.00326 0.00442 0.00387
Ba8 -0.00759 -0.00285 0.00631
Ba9 -0.00306 0.00343 -0.00060
Ba10 0.02076 0.00406 0.00062
Ba11 0.00158 0.00449 -0.00084
Ba12 -0.00422 0.00064 -0.00618
Pb1 0.00637 -0.00224 0.01830
Pb2 -0.00001 0.00210 0.00064

Ba3 moved by -0.00478 -0.01422 0.00000
O1 0.00449 -0.01215 -0.00227
O2 -0.00009 0.00821 -0.00339
O3 -0.00406 -0.00762 0.00133
O4 0.00346 0.00194 -0.00337
O5 0.00307 -0.00272 -0.00304
O6 -0.00165 -0.00009 -0.00741
O7 0.00186 -0.00653 -0.00085
O8 -0.00101 -0.00273 0.00144
O9 0.00154 -0.00455 -0.00342
O10 -0.00907 0.00460 -0.00048
O11 -0.00358 -0.00872 -0.00055
O12 -0.00164 0.00080 -0.00158
O13 -0.00061 0.00104 0.00072
O14 -0.00061 0.00103 0.00392
O15 -0.00661 -0.00715 0.00049
O16 0.00439 0.00298 0.00196
O17 0.00146 -0.00651 0.00099
O18 0.00214 0.00125 0.00753
O19 -0.00073 0.00566 -0.00243
O20 -0.00034 0.00457 0.00198
O21 0.00068 0.00187 -0.00008
O22 0.00265 0.00027 0.00682
O23 0.00126 0.00167 -0.00217
O24 -0.00237 0.00052 0.00099
O25 -0.00148 0.00738 -0.00218
O26 -0.00079 0.00164 -0.00882
O27 0.00989 0.01422 -0.00005
O28 -0.00439 -0.00711 -0.00364
O29 -0.00242 0.00657 0.00252
O30 -0.00629 -0.01447 -0.01144
O31 -0.00089 0.00066 -0.00066
O32 0.00127 -0.00315 -0.00321
O33 -0.00137 -0.00021 -0.00089
O34 0.00381 0.00285 -0.00161
O35 -0.00254 0.00937 0.00470
O36 0.00189 -0.00233 -0.00083
Si1 -0.00015 0.00089 -0.01281
Si2 0.00860 0.00815 0.00106
Si3 -0.00224 0.01260 0.00869
Ti1 -0.00182 -0.00191 0.00368
Ti2 -0.00321 0.00413 0.01436
Ge1 -0.01048 0.00565 0.01816
Ge2 0.00057 -0.00829 0.00247
Ge3 0.00673 -0.04140 0.00328
Zr1 -0.00167 -0.00159 -0.00219
Zr2 0.00096 -0.04130 -0.00249
Ba1 -0.00179 0.00321 -0.00023
Ba2 0.00509 -0.00131 0.00814
Ba3 0.03369 0.09282 0.01777
Ba4 -0.01189 -0.00486 -0.00125
Ba5 -0.00166 0.00163 -0.00050
Ba6 0.00402 -0.00034 -0.00501
Ba7 -0.00144 -0.00731 -0.00207
Ba8 0.00731 0.00130 -0.01061
Ba9 0.00347 -0.00421 -0.00023
Ba10 -0.02044 -0.00639 0.00081
Ba11 -0.00091 -0.00439 0.00123
Ba12 0.00326 0.00023 0.00524
Pb1 -0.00659 0.00182 -0.01815
Pb2 -0.00078 -0.00216 -0.00035

Ba3 moved by 0.00237 0.00695 0.01308
O1 0.00511 -0.00181 0.00536
O2 -0.00375 0.00437 0.01114
O3 0.00175 0.00350 0.02110
O4 -0.00009 0.00045 -0.00187
O5 0.00439 -0.00258 -0.00422
O6 0.00014 0.00305 -0.00414
O7 0.00553 0.00507 -0.00304
O8 0.00050 -0.00138 0.00156
O9 -0.00296 0.00026 0.00084
O10 0.00464 -0.00239 0.00407
O11 0.00013 0.00199 0.00788
O12 -0.00075 0.00163 0.00089
O13 -0.00246 0.00113 -0.00527
O14 0.00183 -0.00845 -0.01143
O15 -0.00033 0.00109 -0.01310
O16 -0.00303 -0.00280 -0.00157
O17 -0.00532 0.00451 0.00364
O18 -0.00027 -0.00862 0.00097
O19 0.00109 -0.00222 0.00215
O20 0.00044 0.00236 0.00100
O21 0.00121 0.00093 -0.00089
O22 -0.00462 -0.00348 -0.00150
O23 0.00163 0.00116 -0.00435
O24 -0.00074 -0.00014 -0.00193
O25 0.00148 0.00015 0.00365
O26 -0.00396 0.01337 0.00887
O27 -0.00514 -0.00717 0.00406
O28 0.00347 0.00546 0.00548
O29 0.00496 -0.00767 -0.00409
O30 0.00274 0.02601 0.01264
O31 -0.00673 0.00355 -0.00947
O32 0.00109 -0.00310 -0.00382
O33 -0.00094 -0.00165 -0.00110
O34 0.00455 0.00484 -0.00149
O35 -0.00049 0.00055 0.00125
O36 0.00089 0.00056 0.00277
Si1 0.01490 0.01093 0.02106
Si2 -0.00523 -0.00319 -0.00699
Si3 0.00441 -0.00964 -0.00687
Ti1 -0.00025 0.00430 0.00384
Ti2 -0.00750 -0.01998 0.01223
Ge1 -0.00641 -0.00427 0.00233
Ge2 -0.00052 -0.00318 0.00289
Ge3 0.00095 0.00637 -0.01134
Zr1 -0.00173 0.00370 0.00414
Zr2 0.00257 0.01968 -0.01189
Ba1 0.00114 0.00067 0.00021
Ba2 0.00311 -0.01001 0.00310
Ba3 -0.02456 -0.05794 -0.09066
Ba4 0.00501 0.00453 -0.00475
Ba5 0.00025 0.00060 0.00128
Ba6 -0.00597 0.00704 0.00911
Ba7 0.00254 0.00302 0.00647
Ba8 -0.01386 0.00959 0.01044
Ba9 -0.00168 0.00125 -0.00157
Ba10 0.01061 0.00154 -0.00710
Ba11 0.00029 0.00017 0.00470
Ba12 0.00219 -0.00673 0.00314
Pb1 0.01407 0.01150 0.02688
Pb2 -0.00037 -0.00247 0.00338

Ba3 moved by -0.00237 -0.00695 -0.01308
O1 -0.00223 -0.01152 -0.00061
O2 -0.00065 -0.00029 -0.00635
O3 -0.00308 -0.00396 -0.01475
O4 -0.00124 -0.00275 -0.00011
O5 0.00159 -0.00273 0.00118
O6 -0.00162 -0.00510 0.00182
O7 -0.00397 -0.00444 0.00098
O8 -0.00106 -0.00177 -0.00095
O9 0.00226 -0.00239 -0.00682
O10 -0.00593 0.00237 -0.00424
O11 -0.00075 -0.00642 -0.00723
O12 -0.00041 -0.00055 -0.00109
O13 0.00112 0.00066 0.00444
O14 -0.00136 0.00806 0.01038
O15 -0.00205 -0.00231 0.01226
O16 0.00462 0.00387 0.00204
O17 0.00491 -0.00379 -0.00186
O18 0.00146 0.00625 0.00027
O19 -0.00003 0.00263 -0.00176
O20 -0.00083 0.00483 0.00096
O21 0.00070 0.00066 0.00083
O22 0.00617 0.00473 0.00640
O23 -0.00022 0.00281 0.00204
O24 -0.00312 0.00155 0.00166
O25 -0.00046 0.00413 -0.00245
O26 -0.00527 -0.00482 -0.00134
O27 0.00696 0.00981 -0.00159
O28 -0.00144 -0.00573 -0.01001
O29 -0.00135 0.00467 0.00101
O30 -0.00568 -0.01035 -0.01648
O31 0.00390 -0.00059 0.00595
O32 0.00175 -0.00364 -0.00074
O33 -0.00077 -0.00040 -0.00031
O34 -0.00312 -0.00243 0.00308
O35 -0.00200 0.00632 0.00264
O36 0.00301 -0.00360 -0.00071
Si1 -0.01319 -0.01226 -0.02697
Si2 0.00464 0.00788 0.00599
Si3 -0.00829 0.01193 0.01447
Ti1 -0.00163 -0.00233 0.00177
Ti2 0.01467 0.01305 -0.01949
Ge1 0.00191 0.02042 -0.00359
Ge2 0.00094 -0.00804 -0.00008
Ge3 0.00559 -0.02723 0.00790
Zr1 -0.00094 0.00196 -0.00487
Zr2 0.00034 -0.02401 0.01189
Ba1 -0.00049 0.00205 -0.00077
Ba2 -0.00342 0.01014 -0.00274
Ba3 0.02428 0.05768 0.09253
Ba4 -0.00661 -0.00266 0.00390
Ba5 0.00043 0.00006 -0.00212
Ba6 0.00563 -0.00747 -0.00783
Ba7 -0.00073 -0.00588 -0.00478
Ba8 0.01335 -0.01093 -0.01467
Ba9 0.00211 -0.00204 0.00074
Ba10 -0.01059 -0.00389 0.00844
Ba11 0.00035 -0.00012 -0.00420
Ba12 -0.00313 0.00768 -0.00404
Pb1 -0.01460 -0.01213 -0.02696
Pb2 -0.00040 0.00237 -0.00302

Ba4 moved by 0.01500 0.00000 0.00000
O1 0.00719 -0.01048 -0.00142
O2 -0.00799 0.00330 -0.00337
O3 -0.00323 -0.00066 0.00135
O4 0.01096 0.00187 -0.00207
O5 0.00595 -0.00524 -0.00434
O6 -0.00132 -0.00027 -0.00489
O7 -0.00349 0.00350 -0.00297
O8 0.00600 -0.00260 -0.00174
O9 0.01044 -0.00314 -0.00383
O10 -0.01660 -0.00377 0.00035
O11 -0.00783 0.00310 0.00216
O12 0.00729 -0.00398 0.00660
O13 0.00215 -0.00160 0.00255
O14 -0.00032 0.00040 0.00091
O15 -0.00348 -0.00285 0.00023
O16 0.01208 0.00249 0.00011
O17 0.00808 -0.00197 0.00020
O18 -0.00666 -0.00115 0.00938
O19 -0.00421 0.00378 -0.00277
O20 -0.00102 0.00497 0.00138
O21 -0.00123 -0.00125 0.00105
O22 -0.00087 0.00155 0.00302
O23 -0.00111 0.00265 -0.00175
O24 -0.00097 -0.00066 -0.00135
O25 0.00669 -0.00142 0.00069
O26 -0.00502 0.00516 0.00447
O27 0.00771 0.00484 0.00152
O28 0.00428 -0.00207 -0.00289
O29 0.00831 -0.00603 -0.00170
O30 0.00024 0.00719 -0.00311
O31 -0.00312 0.00210 -0.00165
O32 0.00127 -0.00280 0.00034
O33 -0.00193 -0.00256 -0.00214
O34 -0.00083 0.00218 0.00095
O35 -0.00567 0.00760 0.00509
O36 0.00321 -0.00072 -0.00080
Si1 0.00391 -0.00145 -0.00360
Si2 0.04795 -0.00382 -0.00664
Si3 -0.01667 0.00309 0.01007
Ti1 -0.00764 0.00950 0.01591
Ti2 0.00844 -0.00587 -0.00170
Ge1 -0.00265 0.01174 0.02721
Ge2 0.00451 -0.00674 0.00322
Ge3 -0.01230 -0.01397 -0.00107
Zr1 -0.00971 0.01499 -0.02288
Zr2 0.04051 -0.02084 -0.00204
Ba1 -0.00097 -0.00400 -0.00725
Ba2 0.00717 -0.00030 -0.00040
Ba3 0.01004 0.00871 0.00238
Ba4 -0.11144 0.01057 0.00027
Ba5 0.00026 -0.00579 0.00793
Ba6 0.00678 -0.00027 0.00222
Ba7 0.00070 -0.00490 0.00416
Ba8 -0.00152 0.00229 -0.00153
Ba9 0.00554 0.00768 -0.00006
Ba10 0.00306 -0.00564 0.00103
Ba11 -0.00037 -0.00328 -0.00353
Ba12 -0.00194 0.00230 -0.00030
Pb1 -0.00209 0.00643 -0.02130
Pb2 0.00348 -0.00187 -0.00162

Ba4 moved by -0.01500 0.00000 0.00000
O1 -0.00407 -0.00277 0.00612
O2 0.00405 0.00087 0.00824
O3 0.00152 0.00010 0.00291
O4 -0.01227 -0.00414 0.00011
O5 0.00000 -0.00008 0.00130
O6 -0.00015 -0.00181 0.00253
O7 0.00497 -0.00289 0.00112
O8 -0.00794 -0.00044 0.00195
O9 -0.01130 0.00138 -0.00212
O10 0.01540 0.00386 -0.00046
O11 0.00706 -0.00754 -0.00164
O12 -0.00963 0.00505 -0.00646
O13 -0.00352 0.00346 -0.00344
O14 0.00083 -0.00077 -0.00191
O15 0.00117 0.00171 -0.00109
O16 -0.01058 -0.00145 0.00034
O17 -0.00812 0.00293 0.00169
O18 0.00829 -0.00089 -0.00782
O19 0.00527 -0.00331 0.00313
O20 0.00062 0.00225 0.00056
O21 0.00312 0.00286 -0.00113
O22 0.00252 -0.00026 0.00190
O23 0.00253 0.00133 -0.00056
O24 -0.00294 0.00209 0.00110
O25 -0.00573 0.00559 0.00048
O26 -0.00425 0.00332 0.00317
O27 -0.00558 -0.00240 0.00097
O28 -0.00209 0.00169 -0.00162
O29 -0.00478 0.00301 -0.00132
O30 -0.00344 0.00687 -0.00119
O31 0.00032 0.00083 -0.00181
O32 0.00156 -0.00394 -0.00492
O33 0.00018 0.00052 0.00078
O34 0.00223 0.00022 0.00066
O35 0.00317 -0.00070 -0.00115
O36 0.00069 -0.00227 0.00286
Si1 -0.00244 0.00007 -0.00270
Si2 -0.04952 0.00851 0.00570
Si3 0.01262 -0.00111 -0.00256
Ti1 0.00603 -0.00755 -0.01039
Ti2 -0.00144 -0.00123 -0.00561
Ge1 -0.00203 0.00455 -0.02811
Ge2 -0.00409 -0.00452 -0.00037
Ge3 0.01877 -0.00674 -0.00234
Zr1 0.00727 -0.00952 0.02233
Zr2 -0.03721 0.01615 0.00179
Ba1 0.00169 0.00676 0.00671
Ba2 -0.00748 0.00049 0.00088
Ba3 -0.01003 -0.00779 0.00145
Ba4 0.11193 -0.00868 -0.00146
Ba5 0.00052 0.00647 -0.00884
Ba6 -0.00726 -0.00010 -0.00094
Ba7 0.00106 0.00197 -0.00243
Ba8 0.00124 -0.00372 -0.00273
Ba9 -0.00513 -0.00858 -0.00078
Ba10 -0.00297 0.00342 0.00041
Ba11 0.00097 0.00339 0.00399
Ba12 0.00099 -0.00138 -0.00064
Pb1 0.00166 -0.00691 0.02148
Pb2 -0.00424 0.00179 0.00195

Ba4 moved by 0.00478 0.01422 0.00000
O1 0.00061 -0.00150 -0.00257
O2 -0.00392 0.01046 0.00432
O3 -0.00287 -0.00123 0.00068
O4 0.00524 0.00732 -0.00082
O5 0.00350 -0.00436 -0.00636
O6 -0.00144 0.00044 -0.00307
O7 0.00063 0.00078 -0.00033
O8 0.00139 0.00592 0.00021
O9 0.00291 0.00581 -0.00404
O10 -0.00327 0.00118 -0.00012
O11 -0.00037 0.00222 0.00043
O12 0.00077 0.00635 0.00109
O13 0.00051 -0.00082 0.00562
O14 0.00064 -0.00060 -0.00072
O15 -0.00379 -0.00165 0.00166
O16 0.00549 0.00857 0.00088
O17 -0.00379 0.00750 0.00833
O18 -0.00138 0.00659 0.00060
O19 0.00120 -0.00013 0.00137
O20 -0.00010 0.00019 -0.00019
O21 -0.00179 -0.00090 0.00182
O22 0.00182 -0.00042 0.00218
O23 0.00101 0.00189 -0.00039
O24 -0.00292 0.00194 -0.00193
O25 -0.00196 -0.00850 -0.00541
O26 -0.00356 0.00061 0.00213
O27 0.00856 0.00589 0.00167
O28 -0.00323 -0.00972 -0.00365
O29 -0.00181 -0.00772 0.00745
O30 -0.00034 0.00025 -0.00146
O31 -0.00131 0.00190 -0.00293
O32 0.00035 -0.00093 0.00113
O33 -0.00250 -0.00191 -0.00256
O34 0.00099 0.00045 0.00119
O35 0.00005 0.00260 0.00047
O36 0.00468 -0.01029 0.00595
Si1 0.00102 0.00024 -0.00229
Si2 0.00859 -0.00952 -0.00114
Si3 0.00020 0.04231 -0.00411
Ti1 0.00363 0.00117 0.01862
Ti2 0.00406 -0.00169 -0.00266
Ge1 0.00230 -0.00516 0.01512
Ge2 0.00091 -0.00299 0.00120
Ge3 -0.00128 0.02491 -0.00367
Zr1 0.00508 0.00227 -0.02658
Zr2 -0.00822 -0.01373 0.00011
Ba1 -0.00612 0.00284 0.00975
Ba2 0.00206 -0.00097 -0.00036
Ba3 0.01107 0.00617 0.00288
Ba4 -0.02724 -0.08961 0.00553
Ba5 -0.00487 -0.00096 -0.00679
Ba6 0.00133 -0.00074 0.00142
Ba7 -0.00245 -0.00003 -0.00436
Ba8 0.00197 0.00541 -0.00025
Ba9 0.00925 0.00735 0.00002
Ba10 -0.00483 0.00292 0.00105
Ba11 -0.00282 0.00219 0.00634
Ba12 0.00129 0.00535 -0.00066
Pb1 0.00597 -0.00869 -0.02023
Pb2 -0.00090 0.00284 -0.00151

Ba4 moved by -0.00478 -0.01422 0.00000
O1 0.00257 -0.01136 0.00750
O2 -0.00040 -0.00619 0.00049
O3 0.00113 0.00069 0.00358
O4 -0.00654 -0.00958 -0.00110
O5 0.00248 -0.00101 0.00330
O6 -0.00005 -0.00249 0.00075
O7 0.00081 -0.00011 -0.00155
O8 -0.00212 -0.00903 0.00039
O9 -0.00383 -0.00704 -0.00192
O10 0.00198 -0.00114 0.00003
O11 -0.00046 -0.00652 0.00014
O12 -0.00219 -0.00528 -0.00116
O13 -0.00187 0.00266 -0.00647
O14 -0.00014 0.00023 -0.00031
O15 0.00145 0.00054 -0.00252
O16 -0.00396 -0.00752 -0.00050
O17 0.00378 -0.00582 -0.00660
O18 0.00280 -0.00853 0.00091
O19 -0.00012 0.00053 -0.00097
O20 -0.00028 0.00698 0.00211
O21 0.00371 0.00247 -0.00189
O22 -0.00016 0.00172 0.00273
O23 0.00041 0.00210 -0.00192
O24 -0.00097 -0.00054 0.00163
O25 0.00293 0.01266 0.00663
O26 -0.00575 0.00791 0.00554
O27 -0.00660 -0.00370 0.00081
O28 0.00539 0.00926 -0.00088
O29 0.00536 0.00451 -0.01054
O30 -0.00291 0.01384 -0.00285
O31 -0.00149 0.00102 -0.00053
O32 0.00249 -0.00582 -0.00568
O33 0.00077 -0.00019 0.00119
O34 0.00042 0.00195 0.00043
O35 -0.00253 0.00423 0.00343
O36 -0.00072 0.00718 -0.00380
Si1 0.00044 -0.00162 -0.00400
Si2 -0.00888 0.01404 0.00001
Si3 -0.00431 -0.03921 0.01133
Ti1 -0.00542 0.00102 -0.01308
Ti2 0.00299 -0.00545 -0.00465
Ge1 -0.00684 0.02114 -0.01629
Ge2 -0.00052 -0.00823 0.00165
Ge3 0.00806 -0.04647 0.00030
Zr1 -0.00776 0.00352 0.02602
Zr2 0.01094 0.00961 -0.00033
Ba1 0.00671 -0.00014 -0.01021
Ba2 -0.00236 0.00116 0.00077
Ba3 -0.01096 -0.00540 0.00096
Ba4 0.02566 0.08999 -0.00638
Ba5 0.00555 0.00151 0.00593
Ba6 -0.00179 0.00037 -0.00006
Ba7 0.00427 -0.00287 0.00611
Ba8 -0.00224 -0.00682 -0.00394
Ba9 -0.00897 -0.00813 -0.00086
Ba10 0.00487 -0.00514 0.00040
Ba11 0.00349 -0.00205 -0.00591
Ba12 -0.00223 -0.00442 -0.00034
Pb1 -0.00620 0.00789 0.02041
Pb2 0.00009 -0.00287 0.00181

Ba4 moved by 0.00237 0.00695 0.01308
O1 -0.00225 -0.00982 -0.00051
O2 -0.01078 0.00985 0.00923
O3 -0.00357 -0.00258 0.00019
O4 0.00296 0.00618 -0.00542
O5 0.00409 -0.00972 -0.01092
O6 -0.00464 0.00010 -0.00765
O7 -0.00073 0.00216 -0.00066
O8 0.00068 0.00287 0.01154
O9 -0.00015 0.00268 0.00411
O10 -0.00228 0.00020 0.00427
O11 0.00073 -0.00137 0.00330
O12 0.00181 0.00285 0.00917
O13 -0.00124 0.00744 -0.00673
O14 0.00307 -0.00198 -0.00479
O15 -0.00091 0.00069 -0.00123
O16 0.00355 0.00490 0.01537
O17 -0.00204 0.00608 0.01009
O18 0.00679 -0.00017 0.00621
O19 0.00070 0.00049 0.00206
O20 -0.00009 0.00133 0.00038
O21 0.00286 0.00257 -0.00092
O22 0.00220 -0.00007 0.00142
O23 0.00039 0.00261 -0.00254
O24 -0.00559 0.00143 -0.00506
O25 -0.00105 -0.00958 0.00204
O26 -0.00395 0.00183 0.00292
O27 0.00440 0.00444 0.00702
O28 -0.00087 -0.00392 0.00028
O29 0.00105 0.00275 0.00613
O30 -0.00160 0.00477 -0.00050
O31 -0.00073 0.00088 -0.00380
O32 0.00341 -0.00373 -0.00577
O33 -0.00533 -0.00473 -0.00195
O34 0.00128 0.00196 -0.00021
O35 -0.00083 0.00312 0.00293
O36 0.00214 -0.00420 0.00407
Si1 -0.00024 0.00210 0.00015
Si2 0.00173 -0.00133 -0.01916
Si3 0.00339 0.01370 -0.00985
Ti1 0.01753 0.01746 0.02638
Ti2 0.00363 -0.00536 -0.00070
Ge1 0.02425 0.00767 0.03460
Ge2 -0.00039 -0.00567 0.00309
Ge3 0.00130 0.00507 -0.01431
Zr1 -0.01631 -0.01568 0.01072
Zr2 -0.00276 -0.00824 -0.01509
Ba1 -0.00867 0.01153 0.01139
Ba2 0.00130 -0.00023 0.00155
Ba3 0.00588 0.00378 -0.00236
Ba4 -0.01331 -0.03784 -0.10375
Ba5 0.00393 -0.00866 0.00370
Ba6 0.00098 -0.00034 0.00246
Ba7 0.00210 -0.00646 0.00171
Ba8 0.00136 0.00486 0.00281
Ba9 0.00453 0.00303 -0.00398
Ba10 -0.00232 0.00103 -0.00023
Ba11 -0.00469 0.00839 0.00732
Ba12 0.00028 0.00279 0.00403
Pb1 -0.01640 -0.01667 0.01337
Pb2 -0.00061 0.00278 0.00212

Ba4 moved by -0.00237 -0.00695 -0.01308
O1 0.00550 -0.00302 0.00562
O2 0.00650 -0.00553 -0.00424
O3 0.00182 0.00204 0.00409
O4 -0.00416 -0.00839 0.00397
O5 0.00188 0.00440 0.00785
O6 0.00311 -0.00212 0.00530
O7 0.00217 -0.00150 -0.00124
O8 -0.00174 -0.00599 -0.01121
O9 -0.00063 -0.00446 -0.01004
O10 0.00098 -0.00014 -0.00438
O11 -0.00158 -0.00295 -0.00272
O12 -0.00315 -0.00178 -0.00926
O13 -0.00010 -0.00567 0.00592
O14 -0.00262 0.00161 0.00380
O15 -0.00141 -0.00179 0.00034
O16 -0.00211 -0.00413 -0.01677
O17 0.00193 -0.00522 -0.00816
O18 -0.00542 -0.00182 -0.00480
O19 0.00038 -0.00007 -0.00166
O20 -0.00029 0.00583 0.00158
O21 -0.00095 -0.00100 0.00088
O22 -0.00055 0.00136 0.00352
O23 0.00104 0.00137 0.00024
O24 0.00178 -0.00007 0.00482
O25 0.00202 0.01380 -0.00104
O26 -0.00535 0.00669 0.00472
O27 -0.00250 -0.00192 -0.00457
O28 0.00306 0.00353 -0.00478
O29 0.00254 -0.00581 -0.00917
O30 -0.00163 0.00928 -0.00379
O31 -0.00208 0.00205 0.00033
O32 -0.00056 -0.00299 0.00123
O33 0.00367 0.00269 0.00054
O34 0.00012 0.00045 0.00181
O35 -0.00165 0.00372 0.00094
O36 0.00177 0.00119 -0.00200
Si1 0.00172 -0.00350 -0.00648
Si2 -0.00195 0.00582 0.01813
Si3 -0.00748 -0.01159 0.01720
Ti1 -0.01977 -0.01567 -0.02115
Ti2 0.00341 -0.00180 -0.00657
Ge1 -0.02814 0.00843 -0.03506
Ge2 0.00079 -0.00554 -0.00028
Ge3 0.00534 -0.02592 0.01111
Zr1 0.01351 0.02121 -0.01162
Zr2 0.00542 0.00400 0.01486
Ba1 0.00914 -0.00867 -0.01186
Ba2 -0.00157 0.00041 -0.00115
Ba3 -0.00592 -0.00303 0.00612
Ba4 0.01155 0.03941 0.10366
Ba5 -0.00326 0.00937 -0.00451
Ba6 -0.00145 -0.00003 -0.00109
Ba7 -0.00031 0.00354 -0.00003
Ba8 -0.00162 -0.00621 -0.00709
Ba9 -0.00410 -0.00376 0.00319
Ba10 0.00240 -0.00328 0.00167
Ba11 0.00544 -0.00841 -0.00690
Ba12 -0.00124 -0.00191 -0.00495
Pb1 0.01642 0.01638 -0.01308
Pb2 -0.00018 -0.00286 -0.00177

Ba5 moved by 0.01500 0.00000 0.00000
O1 0.00025 -0.00596 0.00143
O2 -0.00391 0.00284 0.00226
O3 -0.00222 0.00069 0.00244
O4 -0.00354 -0.00281 -0.00039
O5 0.00377 -0.00280 -0.00138
O6 -0.00400 0.00115 -0.00338
O7 0.00529 0.00539 -0.00853
O8 0.00803 -0.00081 -0.00119
O9 0.00500 -0.00162 -0.00960
O10 -0.00148 -0.00150 0.00117
O11 0.00050 -0.00293 0.00339
O12 0.00242 -0.00164 0.00409
O13 -0.00122 -0.00115 0.00408
O14 -0.00413 0.00267 0.00127
O15 -0.01489 -0.00480 -0.00162
O16 0.00342 0.01093 -0.00027
O17 -0.00644 0.00068 -0.00402
O18 -0.00411 0.00138 -0.00065
O19 0.00035 0.00155 -0.00393
O20 0.00227 0.00247 -0.00050
O21 0.01246 0.00270 0.00138
O22 -0.00087 -0.00028 0.00260
O23 0.00161 -0.00046 -0.00907
O24 0.00785 0.00176 0.00500
O25 -0.00005 0.00301 0.00056
O26 -0.01183 0.01175 0.00778
O27 -0.00079 0.00218 0.00132
O28 -0.00042 -0.00330 -0.00508
O29 0.00075 -0.00063 0.00127
O30 -0.00333 0.00776 -0.00098
O31 -0.00167 0.00192 -0.00293
O32 0.00597 -0.01054 -0.00164
O33 0.00020 -0.00400 -0.00102
O34 0.01358 0.00773 -0.00003
O35 -0.00086 0.00455 0.00356
O36 0.00873 -0.00682 0.00256
Si1 0.00430 -0.00225 -0.00444
Si2 -0.00159 0.00738 -0.00963
Si3 0.00210 0.01557 0.02647
Ti1 -0.01554 -0.00070 0.00007
Ti2 0.04501 -0.03014 0.00400
Ge1 0.00188 0.00760 0.00082
Ge2 -0.00817 -0.00273 0.01918
Ge3 0.00691 -0.01294 -0.00397
Zr1 -0.00431 0.01453 -0.02245
Zr2 0.00559 -0.00457 0.00172
Ba1 -0.00152 0.00303 0.00047
Ba2 -0.00098 -0.00259 0.00386
Ba3 0.00612 0.00043 0.00069
Ba4 -0.00097 -0.00454 0.00660
Ba5 -0.10722 -0.00764 -0.00228
Ba6 0.01511 0.01690 0.00055
Ba7 0.00734 -0.00210 0.00130
Ba8 -0.00012 -0.00455 -0.00576
Ba9 -0.00128 0.00218 -0.00022
Ba10 -0.00246 -0.00484 -0.00529
Ba11 0.00316 -0.00501 0.00051
Ba12 0.00791 0.00646 -0.00029
Pb1 0.03649 -0.01336 -0.00036
Pb2 -0.01447 0.00287 -0.00147

Ba5 moved by -0.01500 0.00000 0.00000
O1 0.00274 -0.00737 0.00312
O2 -0.00046 0.00138 0.00252
O3 0.00049 -0.00123 0.00183
O4 0.00226 0.00054 -0.00159
O5 0.00226 -0.00261 -0.00170
O6 0.00251 -0.00324 0.00107
O7 -0.00522 -0.00459 0.00725
O8 -0.00867 -0.00245 0.00202
O9 -0.00559 -0.00048 0.00368
O10 0.00015 0.00156 -0.00127
O11 -0.00136 -0.00141 -0.00284
O12 -0.00360 0.00277 -0.00425
O13 0.00049 0.00295 -0.00525
O14 0.00460 -0.00300 -0.00225
O15 0.01257 0.00366 0.00076
O16 -0.00160 -0.00995 0.00076
O17 0.00665 0.00015 0.00615
O18 0.00543 -0.00332 0.00217
O19 0.00070 -0.00112 0.00433
O20 -0.00269 0.00472 0.00243
O21 -0.01052 -0.00107 -0.00151
O22 0.00252 0.00160 0.00233
O23 -0.00076 0.00446 0.00652
O24 -0.01166 -0.00057 -0.00528
O25 0.00108 0.00123 0.00065
O26 0.00257 -0.00332 -0.00018
O27 0.00262 0.00048 0.00117
O28 0.00262 0.00287 0.00052
O29 0.00288 -0.00235 -0.00435
O30 0.00011 0.00632 -0.00332
O31 -0.00114 0.00103 -0.00053
O32 -0.00306 0.00379 -0.00293
O33 -0.00197 0.00191 -0.00037
O34 -0.01260 -0.00504 0.00163
O35 -0.00164 0.00233 0.00035
O36 -0.00471 0.00383 -0.00041
Si1 -0.00282 0.00083 -0.00189
Si2 0.00125 -0.00290 0.00849
Si3 -0.00630 -0.01316 -0.01873
Ti1 0.01348 0.00303 0.00545
Ti2 -0.03868 0.02361 -0.01139
Ge1 -0.00637 0.00859 -0.00193
Ge2 0.00877 -0.00852 -0.01638
Ge3 -0.00036 -0.00795 0.00060
Zr1 0.00145 -0.00883 0.02157
Zr2 -0.00272 0.00026 -0.00192
Ba1 0.00217 -0.00026 -0.00100
Ba2 0.00072 0.00277 -0.00342
Ba3 -0.00618 0.00034 0.00318
Ba4 -0.00072 0.00637 -0.00749
Ba5 0.10920 0.00786 0.00116
Ba6 -0.01566 -0.01757 0.00078
Ba7 -0.00554 -0.00083 0.00039
Ba8 -0.00021 0.00312 0.00149
Ba9 0.00170 -0.00292 -0.00061
Ba10 0.00261 0.00259 0.00674
Ba11 -0.00251 0.00510 -0.00007
Ba12 -0.00881 -0.00541 -0.00066
Pb1 -0.03617 0.01248 0.00062
Pb2 0.01371 -0.00307 0.00181

Ba5 moved by 0.00478 0.01422 0.00000
O1 0.00145 -0.00698 0.00103
O2 -0.00173 0.00208 0.00326
O3 -0.00043 -0.00122 0.00216
O4 -0.00298 -0.00221 0.00078
O5 0.00725 -0.01212 -0.00601
O6 0.00035 -0.00188 -0.00051
O7 0.00394 0.01042 -0.00637
O8 0.00195 0.00981 -0.00004
O9 0.00093 0.00539 -0.00987
O10 -0.00545 -0.00212 0.00354
O11 -0.00166 0.00022 0.00310
O12 0.00028 -0.00174 0.00862
O13 -0.00257 0.00773 -0.00046
O14 0.00062 -0.00040 -0.00175
O15 -0.00328 0.00095 0.00004
O16 0.01430 0.00292 0.00143
O17 -0.00576 0.00834 0.00000
O18 0.00080 -0.00086 0.00277
O19 0.00063 0.00033 -0.00124
O20 -0.00028 0.00417 -0.00280
O21 0.00517 0.00695 0.00257
O22 0.00035 -0.00004 0.00105
O23 0.00021 0.00861 -0.00340
O24 0.00469 0.00855 0.00895
O25 0.00134 -0.00139 0.00292
O26 -0.00389 0.00472 0.00322
O27 0.00118 0.00049 0.00159
O28 -0.00267 -0.00108 -0.00678
O29 0.00064 -0.00058 0.00111
O30 -0.00127 0.00680 -0.00253
O31 -0.00054 -0.00288 -0.00063
O32 -0.00289 -0.01077 0.00633
O33 -0.00941 -0.01271 0.00068
O34 0.00870 0.00480 0.00158
O35 -0.00003 -0.00192 -0.00031
O36 0.00178 -0.00139 -0.00019
Si1 -0.00003 0.00157 -0.00374
Si2 0.00805 0.00158 -0.01845
Si3 0.01438 -0.00096 0.02836
Ti1 -0.01105 0.04856 -0.00291
Ti2 -0.00572 -0.01767 -0.00058
Ge1 -0.00230 0.01061 -0.00019
Ge2 0.00020 -0.01167 0.01498
Ge3 0.00344 -0.00931 -0.00337
Zr1 0.00667 0.00138 -0.02199
Zr2 0.00219 0.00174 0.00039
Ba1 0.00195 0.00507 0.00229
Ba2 -0.00333 0.00222 -0.00649
Ba3 0.00150 -0.00075 0.00249
Ba4 -0.00664 -0.00007 -0.00734
Ba5 -0.04121 -0.10983 -0.00834
Ba6 0.02117 0.00955 0.00025
Ba7 0.00281 -0.00209 0.00119
Ba8 -0.00341 -0.00087 0.00366
Ba9 0.00145 0.00502 -0.00019
Ba10 -0.00496 -0.00068 0.00813
Ba11 -0.00359 0.00443 -0.00011
Ba12 0.00802 0.00646 -0.00140
Pb1 -0.00168 -0.01389 0.00070
Pb2 0.00037 0.03865 -0.00115

Ba5 moved by -0.00478 -0.01422 0.00000
O1 0.00153 -0.00633 0.00355
O2 -0.00263 0.00214 0.00150
O3 -0.00129 0.00067 0.00213
O4 0.00169 -0.00002 -0.00277
O5 -0.00132 0.00685 0.00301
O6 -0.00186 -0.00015 -0.00183
O7 -0.00266 -0.00969 0.00450
O8 -0.00280 -0.01382 0.00144
O9 -0.00158 -0.00743 0.00396
O10 0.00421 0.00219 -0.00368
O11 0.00085 -0.00460 -0.00254
O12 -0.00147 0.00292 -0.00886
O13 0.00129 -0.00586 -0.00044
O14 -0.00012 0.00001 0.00075
O15 0.00092 -0.00208 -0.00091
O16 -0.01281 -0.00217 -0.00098
O17 0.00568 -0.00745 0.00208
O18 0.00055 -0.00113 -0.00123
O19 0.00042 0.00011 0.00157
O20 -0.00010 0.00298 0.00476
O21 -0.00321 -0.00530 -0.00280
O22 0.00131 0.00132 0.00389
O23 0.00106 -0.00472 0.00097
O24 -0.00887 -0.00873 -0.01000
O25 -0.00037 0.00569 -0.00176
O26 -0.00545 0.00386 0.00446
O27 0.00064 0.00217 0.00088
O28 0.00482 0.00071 0.00223
O29 0.00298 -0.00239 -0.00422
O30 -0.00196 0.00728 -0.00176
O31 -0.00223 0.00579 -0.00280
O32 0.00574 0.00411 -0.01082
O33 0.00770 0.01068 -0.00209
O34 -0.00746 -0.00189 -0.00002
O35 -0.00243 0.00876 0.00418
O36 0.00244 -0.00099 0.00267
Si1 0.00147 -0.00294 -0.00260
Si2 -0.00860 0.00298 0.01751
Si3 -0.01830 0.00300 -0.02063
Ti1 0.00950 -0.04739 0.00854
Ti2 0.01296 0.01026 -0.00664
Ge1 -0.00215 0.00554 -0.00093
Ge2 0.00025 0.00063 -0.01207
Ge3 0.00315 -0.01162 0.00000
Zr1 -0.00939 0.00398 0.02122
Zr2 0.00063 -0.00603 -0.00056
Ba1 -0.00132 -0.00232 -0.00288
Ba2 0.00300 -0.00206 0.00690
Ba3 -0.00153 0.00152 0.00131
Ba4 0.00506 0.00197 0.00642
Ba5 0.04244 0.11222 0.00702
Ba6 -0.02196 -0.00992 0.00109
Ba7 -0.00100 -0.00083 0.00055
Ba8 0.00316 -0.00050 -0.00794
Ba9 -0.00102 -0.00577 -0.00058
Ba10 0.00500 -0.00163 -0.00671
Ba11 0.00425 -0.00435 0.00058
Ba12 -0.00884 -0.00554 0.00046
Pb1 0.00132 0.01346 -0.00048
Pb2 -0.00129 -0.03814 0.00144

Ba5 moved by 0.00237 0.00695 0.01308
O1 0.00058 -0.00691 -0.00078
O2 -0.00235 0.00271 0.00149
O3 -0.00061 -0.00079 0.00108
O4 0.00150 0.00097 -0.00159
O5 0.00612 -0.00915 -0.00430
O6 -0.00027 -0.00112 0.00001
O7 0.00314 0.00137 0.00691
O8 -0.00035 0.00294 0.00653
O9 -0.00416 -0.00097 -0.01709
O10 0.00125 0.00161 -0.00056
O11 0.00148 -0.00003 -0.00291
O12 -0.00056 0.00431 -0.00402
O13 0.00217 0.00257 0.00564
O14 0.00136 -0.00144 -0.00089
O15 -0.00001 0.00165 0.00277
O16 0.00822 0.00289 0.00706
O17 -0.00962 0.00657 0.00562
O18 -0.00013 0.00030 0.00182
O19 -0.00244 0.00146 -0.00602
O20 -0.00139 -0.00035 -0.00536
O21 0.00453 0.00577 -0.00394
O22 0.00029 -0.00101 -0.00014
O23 -0.00560 0.00477 -0.00047
O24 0.00470 0.00436 0.01595
O25 0.00097 0.00048 0.00220
O26 -0.00326 0.00296 0.00376
O27 0.00112 0.00159 0.00069
O28 -0.00380 -0.00351 -0.00703
O29 0.00318 -0.00177 -0.00432
O30 -0.00054 0.00577 -0.00371
O31 -0.00118 -0.00003 -0.00120
O32 0.00062 0.00078 0.00410
O33 -0.00639 -0.00776 0.00216
O34 0.00347 0.00098 0.00790
O35 -0.00012 -0.00013 0.00102
O36 0.00306 -0.00594 0.00683
Si1 -0.00002 0.00105 -0.00247
Si2 -0.00439 -0.00533 0.00671
Si3 0.02668 0.01461 0.02871
Ti1 -0.00941 0.02844 -0.01252
Ti2 -0.00223 -0.00628 -0.01512
Ge1 -0.00336 0.00786 0.00114
Ge2 0.01492 0.00091 0.03014
Ge3 0.00242 -0.00844 -0.00025
Zr1 -0.01609 -0.01295 0.00870
Zr2 0.00124 -0.00293 0.00349
Ba1 0.00128 0.00405 0.00635
Ba2 0.00130 -0.00534 0.00120
Ba3 0.00026 0.00006 0.00385
Ba4 0.00365 -0.00794 0.00337
Ba5 -0.02191 -0.06028 -0.07387
Ba6 0.01020 0.00425 -0.00709
Ba7 0.00276 -0.00154 0.00255
Ba8 -0.00454 0.00471 0.00591
Ba9 0.00069 0.00225 0.00409
Ba10 -0.00750 0.00717 0.01221
Ba11 -0.00184 0.00259 -0.00083
Ba12 0.00339 0.00390 -0.00420
Pb1 -0.00221 -0.00715 -0.01097
Pb2 -0.00029 0.02044 -0.01027

Ba5 moved by -0.00237 -0.00695 -0.01308
O1 0.00238 -0.00638 0.00533
O2 -0.00202 0.00152 0.00328
O3 -0.00113 0.00025 0.00319
O4 -0.00279 -0.00322 -0.00042
O5 -0.00016 0.00385 0.00125
O6 -0.00124 -0.00092 -0.00237
O7 -0.00185 -0.00067 -0.00881
O8 -0.00025 -0.00613 -0.00577
O9 0.00350 -0.00104 0.01117
O10 -0.00256 -0.00156 0.00048
O11 -0.00228 -0.00429 0.00348
O12 -0.00064 -0.00317 0.00384
O13 -0.00347 -0.00072 -0.00660
O14 -0.00086 0.00106 -0.00014
O15 -0.00237 -0.00280 -0.00366
O16 -0.00671 -0.00192 -0.00666
O17 0.00956 -0.00565 -0.00338
O18 0.00146 -0.00228 -0.00026
O19 0.00354 -0.00106 0.00644
O20 0.00102 0.00753 0.00731
O21 -0.00266 -0.00420 0.00330
O22 0.00139 0.00232 0.00504
O23 0.00679 -0.00090 -0.00216
O24 -0.00891 -0.00423 -0.01689
O25 0.00002 0.00379 -0.00101
O26 -0.00607 0.00560 0.00393
O27 0.00070 0.00107 0.00181
O28 0.00592 0.00310 0.00251
O29 0.00042 -0.00122 0.00123
O30 -0.00268 0.00830 -0.00057
O31 -0.00162 0.00298 -0.00229
O32 0.00226 -0.00746 -0.00871
O33 0.00468 0.00570 -0.00356
O34 -0.00209 0.00155 -0.00628
O35 -0.00236 0.00698 0.00291
O36 0.00118 0.00338 -0.00425
Si1 0.00147 -0.00246 -0.00381
Si2 0.00392 0.00978 -0.00791
Si3 -0.03007 -0.01211 -0.02076
Ti1 0.00768 -0.02659 0.01835
Ti2 0.00954 -0.00098 0.00790
Ge1 -0.00109 0.00828 -0.00224
Ge2 -0.01489 -0.01213 -0.02782
Ge3 0.00416 -0.01247 -0.00316
Zr1 0.01353 0.01866 -0.00931
Zr2 0.00161 -0.00132 -0.00374
Ba1 -0.00067 -0.00135 -0.00684
Ba2 -0.00160 0.00555 -0.00072
Ba3 -0.00028 0.00070 -0.00006
Ba4 -0.00526 0.00971 -0.00432
Ba5 0.02250 0.06136 0.07373
Ba6 -0.01065 -0.00453 0.00855
Ba7 -0.00099 -0.00138 -0.00081
Ba8 0.00436 -0.00618 -0.01024
Ba9 -0.00025 -0.00296 -0.00494
Ba10 0.00741 -0.00934 -0.01068
Ba11 0.00251 -0.00251 0.00129
Ba12 -0.00432 -0.00300 0.00324
Pb1 0.00186 0.00665 0.01120
Pb2 -0.00060 -0.02051 0.01041

Ba6 moved by 0.01500 0.00000 0.00000
O1 -0.00023 -0.00597 0.00347
O2 -0.00322 0.00297 0.00538
O3 -0.00206 -0.00317 -0.00047
O4 -0.00237 -0.00034 -0.00095
O5 -0.00419 0.00478 0.00277
O6 -0.00133 -0.00021 -0.00124
O7 0.01009 0.00179 0.00359
O8 0.00279 -0.00297 -0.00622
O9 -0.00213 -0.00189 -0.00293
O10 0.01169 0.00222 0.00082
O11 0.00259 -0.00392 -0.00201
O12 -0.00044 0.00185 -0.00484
O13 -0.00521 0.00323 -0.00191
O14 -0.00580 -0.00012 -0.00615
O15 0.00078 0.01061 -0.00148
O16 -0.01338 -0.00373 -0.00095
O17 -0.00464 0.00346 0.00285
O18 0.00286 -0.00290 0.00265
O19 0.00369 -0.00213 0.00427
O20 0.00093 0.00282 0.00367
O21 0.00014 -0.00081 0.00122
O22 0.00625 0.00029 -0.00340
O23 0.00885 0.00274 -0.00258
O24 0.00566 0.00471 -0.00794
O25 -0.00290 0.00443 -0.00167
O26 -0.00405 0.00419 0.00404
O27 -0.00241 -0.00058 0.00201
O28 -0.00034 0.00083 -0.00197
O29 0.00003 -0.00074 -0.00165
O30 -0.00278 0.00776 -0.00286
O31 0.00508 -0.00407 -0.00076
O32 0.00177 -0.00220 -0.00068
O33 0.01286 0.00491 -0.00155
O34 0.00184 -0.00165 0.00048
O35 0.00376 -0.00406 0.00226
O36 0.00159 -0.00113 -0.00016
Si1 0.00298 0.01226 0.01796
Si2 -0.00988 0.00375 0.01917
Si3 0.00171 -0.00055 0.00238
Ti1 0.04248 -0.02656 0.00817
Ti2 -0.01033 -0.00567 -0.00600
Ge1 0.00135 0.00559 -0.00280
Ge2 -0.00281 0.00044 -0.00949
Ge3 0.00764 -0.01092 -0.00035
Zr1 0.00306 0.00046 0.00154
Zr2 -0.00075 0.01108 -0.02385
Ba1 -0.00197 -0.00157 -0.00521
Ba2 -0.00172 0.00248 0.00038
Ba3 0.00002 -0.00409 -0.00236
Ba4 0.00622 0.00020 0.00007
Ba5 0.01578 0.01805 -0.00060
Ba6 -0.11744 -0.00686 0.00685
Ba7 0.00087 -0.00621 0.00714
Ba8 0.00579 -0.00063 -0.00322
Ba9 -0.00068 -0.00342 0.00332
Ba10 -0.00181 0.00075 0.00140
Ba11 0.00873 0.00619 0.00065
Ba12 0.00250 -0.00467 -0.00017
Pb1 0.03703 -0.01359 0.00110
Pb2 -0.01456 0.00251 -0.00115

Ba6 moved by -0.01500 0.00000 0.00000
O1 0.00320 -0.00734 0.00109
O2 -0.00117 0.00127 -0.00061
O3 0.00030 0.00265 0.00477
O4 0.00107 -0.00191 -0.00105
O5 0.01014 -0.01003 -0.00577
O6 -0.00019 -0.00183 -0.00111
O7 -0.00869 -0.00093 -0.00548
O8 -0.00271 -0.00013 0.00721
O9 0.00144 -0.00025 -0.00305
O10 -0.01296 -0.00219 -0.00087
O11 -0.00338 -0.00044 0.00258
O12 -0.00073 -0.00073 0.00460
O13 0.00385 -0.00143 0.00109
O14 0.00594 -0.00026 0.00505
O15 -0.00337 -0.01169 0.00060
O16 0.01492 0.00481 0.00142
O17 0.00449 -0.00270 -0.00085
O18 -0.00237 0.00095 -0.00065
O19 -0.00264 0.00258 -0.00395
O20 -0.00128 0.00436 -0.00172
O21 0.00183 0.00240 -0.00128
O22 -0.00469 0.00099 0.00827
O23 -0.00737 0.00135 0.00013
O24 -0.00810 -0.00347 0.00701
O25 0.00389 -0.00012 0.00285
O26 -0.00530 0.00440 0.00364
O27 0.00422 0.00325 0.00046
O28 0.00251 -0.00124 -0.00256
O29 0.00358 -0.00223 -0.00143
O30 -0.00046 0.00633 -0.00143
O31 -0.00796 0.00695 -0.00275
O32 0.00109 -0.00456 -0.00388
O33 -0.01413 -0.00730 0.00015
O34 -0.00039 0.00409 0.00112
O35 -0.00632 0.01092 0.00167
O36 0.00235 -0.00195 0.00226
Si1 -0.00133 -0.01378 -0.02450
Si2 0.00919 0.00080 -0.02018
Si3 -0.00576 0.00283 0.00511
Ti1 -0.04364 0.02795 -0.00255
Ti2 0.01755 -0.00179 -0.00121
Ge1 -0.00580 0.01056 0.00168
Ge2 0.00304 -0.01160 0.01237
Ge3 -0.00105 -0.01002 -0.00304
Zr1 -0.00576 0.00517 -0.00226
Zr2 0.00379 -0.01550 0.02384
Ba1 0.00253 0.00433 0.00467
Ba2 0.00141 -0.00231 0.00005
Ba3 0.00001 0.00487 0.00618
Ba4 -0.00782 0.00163 -0.00093
Ba5 -0.01499 -0.01710 -0.00026
Ba6 0.11573 0.00693 -0.00547
Ba7 0.00102 0.00329 -0.00542
Ba8 -0.00605 -0.00079 -0.00108
Ba9 0.00106 0.00267 -0.00415
Ba10 0.00185 -0.00301 0.00004
Ba11 -0.00812 -0.00622 -0.00019
Ba12 -0.00344 0.00560 -0.00076
Pb1 -0.03778 0.01338 -0.00090
Pb2 0.01374 -0.00242 0.00146

Ba6 moved by 0.00478 0.01422 0.00000
O1 0.00179 -0.00681 0.00191
O2 -0.00341 0.00323 0.00522
O3 -0.00446 -0.00106 -0.00244
O4 -0.00050 -0.00195 -0.00065
O5 0.00378 -0.00228 -0.00223
O6 0.00004 -0.00441 0.00114
O7 0.00814 0.00872 0.00978
O8 0.00009 0.00543 -0.00130
O9 -0.00081 -0.00163 -0.00421
O10 0.00409 0.00619 0.00277
O11 -0.00029 -0.00150 -0.00365
O12 -0.00014 0.00084 -0.00160
O13 -0.00042 0.00108 0.00144
O14 -0.00531 0.00727 -0.00200
O15 0.01250 0.00119 0.00111
O16 -0.00144 0.00213 0.00068
O17 0.00018 0.00035 -0.00010
O18 -0.00045 0.00584 -0.00008
O19 0.00181 -0.00247 0.00914
O20 -0.00101 0.00508 0.00277
O21 -0.00395 -0.00142 0.00318
O22 0.00247 0.00676 -0.00395
O23 0.00301 0.01667 -0.00287
O24 0.00147 0.01119 -0.00624
O25 0.00167 0.00116 0.00129
O26 -0.00037 -0.00560 -0.00046
O27 -0.00180 0.00005 0.00300
O28 0.00156 -0.00118 -0.00221
O29 0.00225 -0.00149 -0.00062
O30 -0.00163 0.00660 -0.00338
O31 -0.00233 0.00013 -0.00432
O32 0.00263 -0.00846 -0.00448
O33 0.00751 0.00277 -0.00045
O34 -0.00781 -0.01032 0.00209
O35 -0.00551 -0.00438 0.01017
O36 0.00289 -0.00594 0.00214
Si1 0.01510 -0.00319 0.02037
Si2 -0.00239 -0.00395 0.01143
Si3 -0.00272 0.00333 0.00298
Ti1 -0.01059 -0.01345 0.00639
Ti2 -0.00677 0.04376 -0.01183
Ge1 -0.00201 0.00893 -0.00222
Ge2 0.00784 -0.00752 -0.01588
Ge3 0.00330 -0.00758 -0.00124
Zr1 -0.00033 0.00660 0.00006
Zr2 0.01089 -0.00249 -0.02395
Ba1 -0.00396 0.00172 0.00624
Ba2 0.00103 0.00517 0.00018
Ba3 -0.00386 0.00040 0.00837
Ba4 0.00135 0.00016 -0.00018
Ba5 0.02175 0.01016 -0.00093
Ba6 -0.04421 -0.10926 0.00014
Ba7 -0.00412 -0.00259 -0.00529
Ba8 0.00139 -0.00172 -0.00142
Ba9 -0.00316 0.00206 -0.00712
Ba10 0.00184 0.00292 0.00356
Ba11 0.00888 0.00631 -0.00049
Ba12 -0.00441 0.00477 -0.00082
Pb1 -0.00109 -0.01411 0.00104
Pb2 0.00002 0.03780 0.00005

Ba6 moved by -0.00478 -0.01422 0.00000
O1 0.00120 -0.00651 0.00264
O2 -0.00096 0.00100 -0.00042
O3 0.00274 0.00049 0.00673
O4 -0.00079 -0.00031 -0.00134
O5 0.00224 -0.00312 -0.00085
O6 -0.00151 0.00233 -0.00344
O7 -0.00638 -0.00648 -0.01092
O8 -0.00047 -0.00846 0.00210
O9 0.00011 -0.00048 -0.00177
O10 -0.00539 -0.00619 -0.00271
O11 -0.00054 -0.00281 0.00420
O12 -0.00103 0.00028 0.00145
O13 -0.00095 0.00076 -0.00228
O14 0.00572 -0.00772 0.00095
O15 -0.01474 -0.00204 -0.00196
O16 0.00300 -0.00106 -0.00020
O17 -0.00035 0.00048 0.00213
O18 0.00169 -0.00787 0.00169
O19 -0.00074 0.00287 -0.00873
O20 0.00061 0.00213 -0.00084
O21 0.00584 0.00301 -0.00322
O22 -0.00085 -0.00553 0.00881
O23 -0.00135 -0.01171 -0.00018
O24 -0.00517 -0.00987 0.00594
O25 -0.00065 0.00309 -0.00008
O26 -0.00887 0.01405 0.00806
O27 0.00362 0.00258 -0.00052
O28 0.00060 0.00078 -0.00233
O29 0.00137 -0.00148 -0.00245
O30 -0.00160 0.00748 -0.00094
O31 -0.00071 0.00220 0.00051
O32 0.00019 0.00173 -0.00005
O33 -0.00905 -0.00536 -0.00090
O34 0.00921 0.01268 -0.00046
O35 0.00299 0.01110 -0.00631
O36 0.00101 0.00289 -0.00006
Si1 -0.01373 0.00200 -0.02690
Si2 0.00183 0.00833 -0.01262
Si3 -0.00130 -0.00110 0.00451
Ti1 0.00850 0.01571 -0.00084
Ti2 0.01350 -0.05005 0.00443
Ge1 -0.00247 0.00725 0.00109
Ge2 -0.00739 -0.00377 0.01861
Ge3 0.00326 -0.01331 -0.00213
Zr1 -0.00232 -0.00099 -0.00081
Zr2 -0.00801 -0.00154 0.02382
Ba1 0.00461 0.00109 -0.00675
Ba2 -0.00134 -0.00499 0.00019
Ba3 0.00379 0.00032 -0.00452
Ba4 -0.00296 0.00167 -0.00075
Ba5 -0.02073 -0.00952 0.00006
Ba6 0.04316 0.10705 0.00164
Ba7 0.00591 -0.00039 0.00703
Ba8 -0.00167 0.00030 -0.00282
Ba9 0.00360 -0.00279 0.00630
Ba10 -0.00177 -0.00515 -0.00206
Ba11 -0.00835 -0.00621 0.00095
Ba12 0.00346 -0.00383 -0.00013
Pb1 0.00107 0.01343 -0.00077
Pb2 -0.00067 -0.03841 0.00028

Ba6 moved by 0.00237 0.00695 0.01308
O1 0.00245 -0.00788 0.00068
O2 -0.00077 0.00199 -0.00024
O3 -0.00558 -0.00350 -0.00294
O4 -0.00033 -0.00089 -0.00167
O5 0.00457 -0.00417 -0.00194
O6 -0.00029 -0.00262 0.00024
O7 0.00782 0.00512 0.01611
O8 -0.00648 0.00167 0.00282
O9 -0.00088 -0.00274 -0.00531
O10 0.00372 0.00613 -0.00327
O11 -0.00174 -0.00706 -0.00686
O12 -0.00401 0.00198 -0.00707
O13 -0.00141 0.00228 0.00044
O14 -0.00957 0.00554 0.00309
O15 0.00580 0.00177 0.00621
O16 0.00228 0.00289 0.00352
O17 0.00097 -0.00081 0.00081
O18 0.00168 0.00060 0.00825
O19 0.00075 0.00402 -0.00343
O20 0.00111 0.00549 -0.00154
O21 0.00263 0.00242 -0.00054
O22 -0.00239 0.00069 -0.01174
O23 0.00034 0.00654 0.00505
O24 0.00063 0.00184 0.00766
O25 0.00108 0.00199 0.00201
O26 -0.00162 -0.00221 0.00146
O27 0.00300 0.00336 0.00086
O28 0.00141 -0.00073 -0.00325
O29 0.00159 -0.00087 -0.00248
O30 -0.00243 0.00667 -0.00508
O31 -0.00120 -0.00409 0.00250
O32 0.00256 -0.00692 -0.00343
O33 0.00190 -0.00157 0.00631
O34 -0.00451 -0.00509 0.00339
O35 -0.00228 0.00718 0.00896
O36 0.00227 -0.00316 0.00176
Si1 0.02665 0.01157 0.02158
Si2 0.01406 0.00705 0.02939
Si3 -0.00280 0.00293 0.00427
Ti1 -0.00863 -0.00078 -0.00855
Ti2 -0.00459 0.02152 -0.02050
Ge1 -0.00315 0.00993 0.00105
Ge2 -0.00509 -0.01437 0.00997
Ge3 0.00214 -0.01051 -0.00011
Zr1 -0.00132 0.00187 0.00367
Zr2 -0.01367 -0.01876 0.00813
Ba1 -0.00571 0.00827 0.00970
Ba2 0.00019 0.00268 0.00498
Ba3 -0.00521 0.00675 0.01079
Ba4 0.00166 0.00076 0.00109
Ba5 0.01065 0.00478 -0.00835
Ba6 -0.01651 -0.05574 -0.07478
Ba7 0.00484 -0.00933 0.00476
Ba8 0.00023 -0.00097 0.00003
Ba9 0.00165 -0.00610 0.00020
Ba10 0.00115 0.00206 0.00696
Ba11 0.00439 0.00373 -0.00344
Ba12 -0.00268 0.00301 -0.00153
Pb1 -0.00117 -0.00730 -0.01113
Pb2 -0.00018 0.02116 -0.00950

Ba6 moved by -0.00237 -0.00695 -0.01308
O1 0.00053 -0.00543 0.00386
O2 -0.00359 0.00226 0.00503
O3 0.00389 0.00296 0.00722
O4 -0.00096 -0.00136 -0.00034
O5 0.00144 -0.00120 -0.00117
O6 -0.00119 0.00056 -0.00257
O7 -0.00604 -0.00322 -0.01740
O8 0.00618 -0.00467 -0.00174
O9 0.00016 0.00061 -0.00064
O10 -0.00488 -0.00602 0.00376
O11 0.00089 0.00270 0.00738
O12 0.00278 -0.00082 0.00683
O13 0.00004 -0.00044 -0.00130
O14 0.00997 -0.00602 -0.00431
O15 -0.00811 -0.00279 -0.00702
O16 -0.00071 -0.00182 -0.00302
O17 -0.00114 0.00162 0.00124
O18 -0.00043 -0.00261 -0.00660
O19 0.00031 -0.00359 0.00378
O20 -0.00152 0.00166 0.00346
O21 -0.00067 -0.00080 0.00044
O22 0.00403 0.00051 0.01668
O23 0.00110 -0.00251 -0.00742
O24 -0.00435 -0.00048 -0.00792
O25 -0.00006 0.00228 -0.00079
O26 -0.00766 0.01069 0.00619
O27 -0.00119 -0.00071 0.00164
O28 0.00077 0.00032 -0.00128
O29 0.00203 -0.00210 -0.00060
O30 -0.00078 0.00738 0.00079
O31 -0.00187 0.00657 -0.00643
O32 0.00027 0.00018 -0.00115
O33 -0.00357 -0.00062 -0.00773
O34 0.00591 0.00750 -0.00178
O35 -0.00025 -0.00039 -0.00500
O36 0.00166 0.00009 0.00036
Si1 -0.02578 -0.01320 -0.02838
Si2 -0.01420 -0.00257 -0.02992
Si3 -0.00123 -0.00067 0.00316
Ti1 0.00650 0.00290 0.01410
Ti2 0.01150 -0.02855 0.01298
Ge1 -0.00133 0.00623 -0.00214
Ge2 0.00550 0.00324 -0.00702
Ge3 0.00443 -0.01037 -0.00329
Zr1 -0.00136 0.00369 -0.00435
Zr2 0.01640 0.01436 -0.00848
Ba1 0.00647 -0.00558 -0.01030
Ba2 -0.00051 -0.00254 -0.00453
Ba3 0.00507 -0.00591 -0.00690
Ba4 -0.00323 0.00106 -0.00201
Ba5 -0.00997 -0.00421 0.00736
Ba6 0.01601 0.05495 0.07526
Ba7 -0.00304 0.00647 -0.00300
Ba8 -0.00052 -0.00044 -0.00428
Ba9 -0.00124 0.00532 -0.00107
Ba10 -0.00107 -0.00425 -0.00556
Ba11 -0.00375 -0.00360 0.00393
Ba12 0.00173 -0.00206 0.00059
Pb1 0.00114 0.00671 0.01140
Pb2 -0.00051 -0.02123 0.01001

Ba7 moved by 0.01500 0.00000 0.00000
O1 0.00340 -0.00679 0.00129
O2 0.00436 -0.00290 0.00216
O3 0.00247 -0.00210 0.00153
O4 0.00576 0.00313 -0.00079
O5 0.00249 -0.00181 -0.00078
O6 0.00518 -0.00465 -0.00127
O7 0.00187 -0.00100 -0.00233
O8 -0.00223 -0.00097 -0.00024
O9 -0.00203 -0.00005 -0.00231
O10 -0.00312 -0.00197 0.00094
O11 -0.00135 -0.00066 0.00061
O12 -0.00543 0.00376 -0.00285
O13 -0.00722 0.00076 0.00795
O14 0.00869 -0.00225 -0.00166
O15 0.01027 0.00145 -0.00050
O16 -0.00160 -0.00178 0.00088
O17 -0.00054 0.00095 0.00250
O18 0.00354 -0.00361 0.00390
O19 0.01184 -0.00328 0.00304
O20 -0.00642 0.00754 0.00181
O21 -0.01523 -0.00355 0.00025
O22 0.01154 0.00000 0.00138
O23 0.00979 0.00179 0.00015
O24 -0.00640 0.00420 -0.00259
O25 0.00002 0.00290 -0.00322
O26 -0.00165 0.00162 0.00091
O27 0.01299 0.00433 0.00032
O28 -0.00136 -0.00072 -0.00307
O29 -0.00274 -0.00057 -0.00688
O30 0.00449 0.00330 -0.00569
O31 -0.00017 0.00239 -0.00366
O32 -0.00292 0.00095 0.00079
O33 -0.00239 -0.00012 -0.00055
O34 -0.00043 -0.00025 -0.00055
O35 -0.00159 0.00414 0.00487
O36 0.00023 -0.00088 0.00117
Si1 -0.01445 0.00026 0.00355
Si2 0.00429 0.00112 0.00122
Si3 0.00122 0.00037 0.00311
Ti1 0.00409 -0.00138 0.00480
Ti2 -0.00349 0.00530 0.00968
Ge1 -0.01805 0.00506 0.00026
Ge2 0.04904 -0.01531 -0.00141
Ge3 0.00228 -0.00667 0.02616
Zr1 0.03950 -0.01618 -0.00271
Zr2 -0.00646 0.01120 -0.02423
Ba1 0.00330 -0.00307 0.00019
Ba2 0.00542 0.00785 0.00064
Ba3 -0.00147 0.00335 0.00247
Ba4 -0.00096 -0.00257 0.00281
Ba5 0.00679 0.00017 0.00066
Ba6 -0.00035 -0.00547 0.00801
Ba7 -0.12047 0.00744 0.00222
Ba8 0.01031 0.00849 -0.00146
Ba9 0.00760 -0.00060 -0.00086
Ba10 -0.00108 -0.00629 -0.00576
Ba11 -0.00114 0.00182 0.00036
Ba12 -0.00125 -0.00283 -0.00414
Pb1 -0.00240 0.00665 -0.02134
Pb2 0.00358 -0.00197 -0.00168

Ba7 moved by -0.01500 0.00000 0.00000
O1 -0.00044 -0.00650 0.00328
O2 -0.00864 0.00717 0.00255
O3 -0.00421 0.00152 0.00273
O4 -0.00737 -0.00517 -0.00121
O5 0.00347 -0.00349 -0.00227
O6 -0.00662 0.00268 -0.00104
O7 -0.00037 0.00161 0.00044
O8 0.00167 -0.00216 0.00089
O9 0.00133 -0.00206 -0.00365
O10 0.00188 0.00202 -0.00103
O11 0.00054 -0.00372 -0.00005
O12 0.00424 -0.00266 0.00266
O13 0.00550 0.00114 -0.00878
O14 -0.00830 0.00172 0.00079
O15 -0.01257 -0.00255 -0.00032
O16 0.00313 0.00285 -0.00041
O17 0.00036 -0.00014 -0.00047
O18 -0.00220 0.00160 -0.00230
O19 -0.00953 0.00379 -0.00321
O20 0.00602 -0.00030 0.00014
O21 0.01707 0.00512 -0.00032
O22 -0.00968 0.00095 0.00352
O23 -0.00705 0.00214 -0.00185
O24 0.00252 -0.00277 0.00229
O25 0.00095 0.00139 0.00444
O26 -0.00761 0.00688 0.00672
O27 -0.01115 -0.00166 0.00211
O28 0.00351 0.00034 -0.00143
O29 0.00582 -0.00233 0.00365
O30 -0.00786 0.01071 0.00125
O31 -0.00260 0.00048 0.00023
O32 0.00577 -0.00775 -0.00539
O33 0.00067 -0.00194 -0.00084
O34 0.00187 0.00264 0.00213
O35 -0.00088 0.00271 -0.00094
O36 0.00370 -0.00216 0.00093
Si1 0.01590 -0.00138 -0.00988
Si2 -0.00481 0.00345 -0.00229
Si3 -0.00526 0.00186 0.00434
Ti1 -0.00592 0.00335 0.00081
Ti2 0.01028 -0.01238 -0.01690
Ge1 0.01368 0.01090 -0.00135
Ge2 -0.04764 0.00383 0.00420
Ge3 0.00452 -0.01435 -0.02975
Zr1 -0.04267 0.02222 0.00206
Zr2 0.00908 -0.01535 0.02385
Ba1 -0.00270 0.00581 -0.00071
Ba2 -0.00571 -0.00752 -0.00020
Ba3 0.00143 -0.00257 0.00134
Ba4 -0.00060 0.00441 -0.00372
Ba5 -0.00609 0.00048 -0.00148
Ba6 -0.00020 0.00507 -0.00665
Ba7 0.12029 -0.01040 -0.00018
Ba8 -0.01063 -0.01006 -0.00282
Ba9 -0.00718 -0.00016 -0.00002
Ba10 0.00106 0.00403 0.00720
Ba11 0.00180 -0.00172 0.00009
Ba12 0.00037 0.00374 0.00320
Pb1 0.00244 -0.00727 0.02165
Pb2 -0.00440 0.00194 0.00201

Ba7 moved by 0.00478 0.01422 0.00000
O1 0.00269 -0.01366 0.00301
O2 -0.00587 -0.00369 0.01114
O3 -0.00470 -0.00951 0.00068
O4 0.00666 0.00372 -0.00069
O5 0.00395 -0.00606 -0.00299
O6 -0.00337 -0.01156 -0.00725
O7 -0.00020 0.00137 -0.00278
O8 -0.00007 -0.00173 0.00109
O9 0.00057 -0.00210 -0.00314
O10 -0.00310 -0.00129 0.00160
O11 -0.00039 -0.00535 -0.00076
O12 -0.00029 0.00053 0.00074
O13 -0.00254 0.00858 -0.00063
O14 -0.00299 0.00757 0.00596
O15 0.00350 0.00750 -0.00001
O16 -0.00182 -0.00049 0.00229
O17 0.00030 -0.00001 0.00083
O18 0.00181 -0.00263 0.00665
O19 0.00316 0.00689 -0.00013
O20 -0.00031 0.00714 0.00092
O21 -0.00145 0.00194 -0.00006
O22 0.00577 0.00500 0.00135
O23 0.00311 0.00939 -0.00034
O24 -0.00211 0.00137 0.00027
O25 -0.00012 0.00355 -0.00129
O26 -0.00412 0.00255 -0.00110
O27 0.00692 0.00971 0.00169
O28 -0.00109 -0.00124 -0.00381
O29 0.00023 0.00687 0.00039
O30 -0.00213 0.01259 -0.00647
O31 0.00126 -0.00694 0.00291
O32 0.00265 -0.00407 -0.00367
O33 -0.00069 -0.00172 -0.00036
O34 -0.00077 0.00047 -0.00099
O35 -0.00241 0.00573 0.00544
O36 0.00198 -0.00107 -0.00011
Si1 0.00128 0.03933 -0.01045
Si2 0.00061 0.00485 -0.00064
Si3 -0.00150 0.00214 0.00452
Ti1 -0.00028 0.00268 0.00380
Ti2 0.00807 -0.00336 0.01195
Ge1 -0.00679 0.04415 -0.00270
Ge2 0.00604 -0.01852 0.00115
Ge3 0.00785 -0.02327 0.01447
Zr1 -0.01026 -0.00960 0.00022
Zr2 0.00837 -0.00316 -0.02648
Ba1 -0.00425 0.00536 0.00008
Ba2 0.00898 0.00737 0.00074
Ba3 0.00197 0.00637 0.00377
Ba4 -0.00412 0.00231 -0.00561
Ba5 0.00179 -0.00016 0.00015
Ba6 -0.00475 -0.00141 -0.00499
Ba7 -0.02897 -0.09115 0.00812
Ba8 0.01168 0.00589 -0.00098
Ba9 0.00244 -0.00142 -0.00081
Ba10 -0.00578 0.00061 0.00956
Ba11 0.00205 0.00484 0.00003
Ba12 -0.00357 0.00254 0.00563
Pb1 0.00592 -0.00841 -0.02035
Pb2 -0.00080 0.00265 -0.00153

Ba7 moved by -0.00478 -0.01422 0.00000
O1 0.00033 0.00033 0.00156
O2 0.00156 0.00817 -0.00638
O3 0.00298 0.00902 0.00360
O4 -0.00809 -0.00552 -0.00131
O5 0.00204 0.00072 -0.00009
O6 0.00190 0.00959 0.00488
O7 0.00168 -0.00072 0.00092
O8 -0.00049 -0.00139 -0.00044
O9 -0.00127 -0.00002 -0.00281
O10 0.00184 0.00138 -0.00169
O11 -0.00045 0.00100 0.00134
O12 -0.00092 0.00063 -0.00098
O13 0.00109 -0.00679 -0.00018
O14 0.00332 -0.00888 -0.00659
O15 -0.00581 -0.00861 -0.00075
O16 0.00338 0.00154 -0.00182
O17 -0.00048 0.00082 0.00123
O18 -0.00049 0.00065 -0.00510
O19 -0.00189 -0.00641 0.00037
O20 -0.00008 0.00001 0.00101
O21 0.00339 -0.00032 -0.00002
O22 -0.00394 -0.00448 0.00358
O23 -0.00153 -0.00543 -0.00190
O24 -0.00173 0.00000 -0.00053
O25 0.00111 0.00072 0.00247
O26 -0.00518 0.00599 0.00875
O27 -0.00509 -0.00704 0.00071
O28 0.00327 0.00084 -0.00069
O29 0.00333 -0.00988 -0.00352
O30 -0.00130 0.00101 0.00175
O31 -0.00409 0.00991 -0.00642
O32 0.00017 -0.00265 -0.00088
O33 -0.00103 -0.00034 -0.00104
O34 0.00218 0.00196 0.00257
O35 -0.00007 0.00113 -0.00155
O36 0.00195 -0.00197 0.00221
Si1 0.00031 -0.04155 0.00438
Si2 -0.00110 -0.00032 -0.00042
Si3 -0.00254 0.00010 0.00293
Ti1 -0.00160 -0.00068 0.00181
Ti2 -0.00110 -0.00396 -0.01917
Ge1 0.00213 -0.02731 0.00155
Ge2 -0.00586 0.00735 0.00173
Ge3 -0.00120 0.00255 -0.01780
Zr1 0.00773 0.01503 -0.00092
Zr2 -0.00550 -0.00133 0.02613
Ba1 0.00490 -0.00262 -0.00061
Ba2 -0.00914 -0.00716 -0.00031
Ba3 -0.00202 -0.00560 -0.00002
Ba4 0.00250 -0.00050 0.00468
Ba5 -0.00111 0.00081 -0.00104
Ba6 0.00430 0.00112 0.00631
Ba7 0.03080 0.08964 -0.00647
Ba8 -0.01212 -0.00732 -0.00331
Ba9 -0.00202 0.00066 0.00000
Ba10 0.00587 -0.00282 -0.00818
Ba11 -0.00140 -0.00474 0.00049
Ba12 0.00261 -0.00166 -0.00654
Pb1 -0.00609 0.00811 0.02066
Pb2 0.00003 -0.00272 0.00188

Ba7 moved by 0.00237 0.00695 0.01308
O1 0.00143 -0.00898 0.00392
O2 -0.00295 0.00654 0.00998
O3 -0.00261 -0.00389 0.00468
O4 0.00253 0.00186 0.00491
O5 0.00354 -0.00484 -0.00220
O6 -0.00252 -0.01263 0.00012
O7 -0.00278 0.00076 -0.00579
O8 -0.00057 -0.00095 -0.00110
O9 0.00099 -0.00164 -0.00399
O10 0.00124 0.00181 -0.00084
O11 -0.00031 -0.00411 -0.00029
O12 -0.00061 0.00105 0.00153
O13 0.00537 0.00163 0.00542
O14 -0.00170 0.00546 0.00843
O15 0.00139 0.00380 0.01387
O16 0.00106 0.00187 -0.00059
O17 0.00279 -0.00149 -0.00338
O18 0.00010 0.00549 -0.00549
O19 0.00283 0.00253 0.00952
O20 0.00086 0.00382 0.00332
O21 -0.00090 0.00088 0.00413
O22 0.00185 0.00308 0.00968
O23 0.00282 0.00726 0.01061
O24 -0.00355 0.00290 -0.00011
O25 -0.00329 0.00326 -0.00586
O26 -0.00360 -0.00290 -0.00562
O27 0.00463 0.00877 -0.00495
O28 -0.00190 -0.00266 -0.00435
O29 -0.00639 0.00620 0.00578
O30 -0.00498 0.00426 -0.00467
O31 -0.00131 -0.00105 0.00112
O32 0.00185 -0.00365 -0.00127
O33 -0.00028 -0.00027 -0.00172
O34 -0.00351 -0.00230 -0.00049
O35 0.00073 0.00291 -0.00159
O36 0.00257 -0.00212 -0.00099
Si1 0.00554 0.01149 -0.01659
Si2 -0.00109 0.00236 0.00083
Si3 -0.00278 0.00405 0.00709
Ti1 -0.00065 -0.00112 0.00572
Ti2 0.02221 0.01256 0.01974
Ge1 -0.00397 0.02330 -0.01345
Ge2 0.00155 -0.01009 -0.01681
Ge3 0.02907 -0.01052 0.03404
Zr1 -0.00514 -0.00345 -0.01600
Zr2 -0.01374 -0.02055 0.01144
Ba1 -0.00189 0.00349 -0.00113
Ba2 0.00411 0.00337 -0.00336
Ba3 0.00138 0.00587 0.00702
Ba4 0.00046 -0.00419 0.00048
Ba5 0.00147 0.00024 0.00137
Ba6 0.00304 -0.00835 0.00478
Ba7 -0.01286 -0.03909 -0.10000
Ba8 0.00629 0.00318 -0.00646
Ba9 0.00168 -0.00061 0.00093
Ba10 -0.00804 0.00839 0.01115
Ba11 0.00105 0.00231 0.00475
Ba12 -0.00550 0.00902 0.00674
Pb1 -0.01634 -0.01699 0.01400
Pb2 -0.00068 0.00271 0.00206

Ba7 moved by -0.00237 -0.00695 -0.01308
O1 0.00155 -0.00430 0.00064
O2 -0.00139 -0.00223 -0.00525
O3 0.00086 0.00334 -0.00044
O4 -0.00391 -0.00397 -0.00688
O5 0.00244 -0.00050 -0.00085
O6 0.00106 0.01059 -0.00228
O7 0.00420 -0.00008 0.00389
O8 0.00000 -0.00217 0.00175
O9 -0.00169 -0.00048 -0.00199
O10 -0.00249 -0.00173 0.00071
O11 -0.00052 -0.00023 0.00084
O12 -0.00060 0.00010 -0.00177
O13 -0.00679 0.00022 -0.00613
O14 0.00213 -0.00587 -0.00933
O15 -0.00361 -0.00462 -0.01298
O16 0.00047 -0.00083 0.00108
O17 -0.00292 0.00229 0.00539
O18 0.00121 -0.00741 0.00700
O19 -0.00160 -0.00204 -0.00928
O20 -0.00123 0.00335 -0.00139
O21 0.00282 0.00072 -0.00419
O22 -0.00011 -0.00208 -0.00481
O23 -0.00086 -0.00326 -0.01252
O24 -0.00030 -0.00151 -0.00014
O25 0.00432 0.00097 0.00708
O26 -0.00570 0.01140 0.01329
O27 -0.00290 -0.00618 0.00696
O28 0.00410 0.00227 -0.00018
O29 0.00987 -0.00926 -0.00910
O30 0.00146 0.00928 -0.00025
O31 -0.00148 0.00393 -0.00455
O32 0.00099 -0.00309 -0.00326
O33 -0.00143 -0.00180 0.00033
O34 0.00487 0.00467 0.00211
O35 -0.00323 0.00392 0.00547
O36 0.00137 -0.00093 0.00310
Si1 -0.00402 -0.01273 0.01040
Si2 0.00059 0.00216 -0.00188
Si3 -0.00128 -0.00179 0.00040
Ti1 -0.00122 0.00315 -0.00014
Ti2 -0.01481 -0.01951 -0.02667
Ge1 -0.00057 -0.00720 0.01215
Ge2 -0.00143 -0.00108 0.01958
Ge3 -0.02308 -0.01032 -0.03810
Zr1 0.00267 0.00900 0.01531
Zr2 0.01671 0.01633 -0.01145
Ba1 0.00251 -0.00073 0.00061
Ba2 -0.00442 -0.00320 0.00375
Ba3 -0.00143 -0.00517 -0.00317
Ba4 -0.00205 0.00602 -0.00134
Ba5 -0.00077 0.00039 -0.00226
Ba6 -0.00349 0.00792 -0.00349
Ba7 0.01482 0.03646 0.10103
Ba8 -0.00657 -0.00458 0.00226
Ba9 -0.00129 -0.00014 -0.00173
Ba10 0.00825 -0.01074 -0.00976
Ba11 -0.00038 -0.00217 -0.00432
Ba12 0.00445 -0.00798 -0.00764
Pb1 0.01592 0.01618 -0.01381
Pb2 -0.00011 -0.00274 -0.00176

Ba8 moved by 0.01500 0.00000 0.00000
O1 0.00824 -0.00094 0.00503
O2 -0.00083 0.00146 0.00165
O3 -0.00383 0.00759 0.00281
O4 0.00016 -0.00396 -0.00104
O5 0.00800 -0.00681 0.00075
O6 0.00106 -0.00115 -0.00088
O7 -0.00121 0.00122 -0.00089
O8 -0.00107 -0.00116 0.00180
O9 -0.00109 -0.00315 -0.00664
O10 -0.00228 0.00079 -0.00003
O11 -0.00365 -0.00144 0.00076
O12 -0.00011 0.00026 -0.00015
O13 0.00460 -0.00284 -0.00097
O14 0.00205 -0.00370 -0.00714
O15 -0.00296 -0.00304 -0.00149
O16 0.00900 0.00295 0.00031
O17 0.00235 -0.00192 -0.00121
O18 0.00007 0.00020 -0.00151
O19 -0.00555 0.00551 -0.00302
O20 -0.00035 0.00550 0.00208
O21 0.00372 0.01062 0.00103
O22 -0.00940 -0.00053 0.00418
O23 -0.00397 0.00497 0.00107
O24 -0.00263 -0.00267 0.01092
O25 0.00386 0.00020 0.00395
O26 -0.00545 0.00572 0.00684
O27 -0.00187 -0.00278 0.00256
O28 0.00906 0.00036 -0.00166
O29 0.00785 -0.00660 -0.00182
O30 -0.00090 0.00401 0.00422
O31 -0.00853 0.00563 -0.00566
O32 0.00136 -0.00448 -0.00207
O33 -0.00430 -0.00342 0.00001
O34 -0.00079 0.00184 0.00076
O35 -0.00291 0.00409 0.00154
O36 0.00135 -0.00108 -0.00051
Si1 0.03163 -0.00748 0.00280
Si2 0.00194 0.00124 -0.00127
Si3 -0.00250 0.00458 0.01391
Ti1 -0.00526 0.01007 -0.01539
Ti2 0.00760 -0.00521 -0.00537
Ge1 -0.00919 0.01040 -0.00091
Ge2 0.01862 -0.02222 -0.00190
Ge3 -0.00028 0.00048 -0.01372
Zr1 -0.01340 0.00603 0.00008
Zr2 0.00655 -0.00437 0.00278
Ba1 0.01832 0.01565 -0.00071
Ba2 0.00278 -0.00574 0.00025
Ba3 -0.00014 -0.00746 -0.00954
Ba4 -0.00217 0.00360 0.00009
Ba5 0.00042 -0.00315 -0.00370
Ba6 0.00569 -0.00056 0.00024
Ba7 0.01140 0.00766 0.00154
Ba8 -0.07286 -0.01266 -0.01449
Ba9 -0.00083 -0.00643 0.00590
Ba10 0.00690 -0.00130 0.00127
Ba11 -0.00186 -0.00390 0.00489
Ba12 -0.00218 0.00295 -0.00059
Pb1 -0.00436 0.00805 0.01588
Pb2 0.00411 -0.00143 0.00245

Ba8 moved by -0.01500 0.00000 0.00000
O1 -0.00514 -0.01244 -0.00044
O2 -0.00348 0.00271 0.00310
O3 0.00257 -0.00826 0.00150
O4 -0.00148 0.00166 -0.00094
O5 -0.00213 0.00149 -0.00367
O6 -0.00252 -0.00094 -0.00144
O7 0.00266 -0.00058 -0.00099
O8 0.00049 -0.00196 -0.00114
O9 0.00034 0.00104 0.00072
O10 0.00102 -0.00072 -0.00007
O11 0.00283 -0.00290 -0.00018
O12 -0.00111 0.00090 -0.00008
O13 -0.00592 0.00467 0.00013
O14 -0.00093 0.00323 0.00634
O15 0.00064 0.00190 0.00060
O16 -0.00746 -0.00189 0.00021
O17 -0.00251 0.00267 0.00321
O18 0.00127 -0.00218 0.00304
O19 0.00664 -0.00513 0.00344
O20 -0.00096 0.00188 -0.00042
O21 -0.00197 -0.00903 -0.00110
O22 0.01103 0.00184 0.00074
O23 0.00540 -0.00102 -0.00340
O24 -0.00155 0.00411 -0.01110
O25 -0.00285 0.00407 -0.00275
O26 -0.00383 0.00278 0.00082
O27 0.00370 0.00541 -0.00006
O28 -0.00694 -0.00076 -0.00300
O29 -0.00416 0.00367 -0.00130
O30 -0.00191 0.01011 -0.00875
O31 0.00570 -0.00267 0.00216
O32 0.00146 -0.00223 -0.00249
O33 0.00255 0.00135 -0.00141
O34 0.00220 0.00056 0.00084
O35 0.00041 0.00276 0.00237
O36 0.00251 -0.00195 0.00258
Si1 -0.02967 0.00585 -0.00892
Si2 -0.00242 0.00329 0.00020
Si3 -0.00133 -0.00226 -0.00642
Ti1 0.00356 -0.00820 0.02103
Ti2 -0.00059 -0.00188 -0.00192
Ge1 0.00463 0.00595 -0.00026
Ge2 -0.01842 0.01127 0.00475
Ge3 0.00673 -0.02133 0.01032
Zr1 0.01081 -0.00060 -0.00079
Zr2 -0.00373 0.00012 -0.00301
Ba1 -0.01784 -0.01318 0.00019
Ba2 -0.00308 0.00591 0.00019
Ba3 -0.00003 0.00821 0.01331
Ba4 0.00059 -0.00176 -0.00098
Ba5 0.00032 0.00380 0.00283
Ba6 -0.00615 0.00019 0.00113
Ba7 -0.00954 -0.01042 0.00019
Ba8 0.07225 0.01142 0.01016
Ba9 0.00135 0.00564 -0.00675
Ba10 -0.00684 -0.00094 0.00012
Ba11 0.00245 0.00399 -0.00442
Ba12 0.00122 -0.00202 -0.00033
Pb1 0.00401 -0.00852 -0.01554
Pb2 -0.00486 0.00135 -0.00210

Ba8 moved by 0.00478 0.01422 0.00000
O1 0.00679 0.01714 0.01253
O2 0.00214 -0.00629 -0.00173
O3 0.00447 0.00677 0.00360
O4 -0.00966 -0.01434 0.00044
O5 -0.00089 0.00169 0.01055
O6 0.00132 -0.00653 0.00190
O7 0.00123 0.00047 -0.00206
O8 -0.00072 -0.00150 0.00126
O9 -0.00224 -0.00041 -0.00746
O10 -0.00023 -0.00106 0.00001
O11 -0.00020 -0.00343 -0.00071
O12 0.00089 -0.00445 0.00234
O13 -0.00216 -0.00194 -0.00739
O14 -0.00127 0.00655 -0.00047
O15 -0.00476 -0.00312 -0.00226
O16 0.00627 0.00694 -0.00065
O17 0.00075 -0.00067 -0.00336
O18 0.00054 -0.00114 -0.00041
O19 0.00088 0.00003 0.00137
O20 0.00354 0.00959 0.00189
O21 0.00985 -0.00339 -0.00015
O22 -0.00105 0.00408 0.00297
O23 0.00099 0.00296 -0.00226
O24 -0.00393 0.00783 -0.00014
O25 0.00143 0.00109 0.00688
O26 -0.00481 0.00432 0.00558
O27 -0.00333 -0.00187 0.00368
O28 0.00441 0.00739 -0.00167
O29 -0.00008 -0.00709 0.00397
O30 -0.00484 0.01253 0.00259
O31 -0.00139 0.00234 0.00012
O32 0.00269 -0.00942 -0.00497
O33 -0.00401 -0.00276 0.00167
O34 0.00120 0.00044 0.00101
O35 -0.00109 0.00320 0.00284
O36 0.00154 -0.00068 0.00006
Si1 0.00139 -0.01214 -0.00816
Si2 -0.00114 0.00502 -0.00183
Si3 -0.00124 -0.00090 0.01365
Ti1 0.00617 -0.00717 -0.01470
Ti2 0.00454 -0.00066 -0.00461
Ge1 -0.00525 0.04005 -0.00576
Ge2 -0.00776 -0.01227 0.00074
Ge3 0.01140 -0.00785 -0.02117
Zr1 -0.00168 0.04246 0.00230
Zr2 0.00188 0.00236 0.00199
Ba1 0.01963 0.00687 -0.00041
Ba2 -0.00350 0.00379 -0.00004
Ba3 -0.00753 -0.00160 0.01056
Ba4 0.00160 0.00691 0.00244
Ba5 -0.00329 0.00024 0.00456
Ba6 0.00173 -0.00134 0.00076
Ba7 0.01311 0.00506 0.00177
Ba8 -0.03457 -0.09704 -0.01803
Ba9 -0.00536 0.00104 -0.00826
Ba10 0.00215 -0.00298 0.00074
Ba11 -0.00333 0.00026 -0.00562
Ba12 0.00072 0.00474 -0.00149
Pb1 0.00606 -0.00219 0.01834
Pb2 -0.00002 0.00206 0.00071

Ba8 moved by -0.00478 -0.01422 0.00000
O1 -0.00421 -0.03283 -0.00889
O2 -0.00656 0.01059 0.00656
O3 -0.00606 -0.00753 0.00065
O4 0.00839 0.01214 -0.00245
O5 0.00672 -0.00746 -0.01344
O6 -0.00286 0.00451 -0.00429
O7 0.00022 0.00018 0.00017
O8 0.00016 -0.00162 -0.00059
O9 0.00155 -0.00177 0.00155
O10 -0.00104 0.00113 -0.00011
O11 -0.00061 -0.00094 0.00128
O12 -0.00206 0.00557 -0.00253
O13 0.00090 0.00426 0.00665
O14 0.00184 -0.00688 -0.00044
O15 0.00241 0.00200 0.00137
O16 -0.00472 -0.00587 0.00119
O17 -0.00090 0.00140 0.00535
O18 0.00079 -0.00084 0.00199
O19 0.00015 0.00046 -0.00100
O20 -0.00407 -0.00232 0.00004
O21 -0.00782 0.00511 0.00009
O22 0.00272 -0.00278 0.00196
O23 0.00042 0.00106 -0.00003
O24 0.00003 -0.00653 0.00002
O25 -0.00041 0.00320 -0.00565
O26 -0.00447 0.00417 0.00204
O27 0.00513 0.00455 -0.00117
O28 -0.00228 -0.00782 -0.00297
O29 0.00382 0.00457 -0.00715
O30 0.00171 0.00166 -0.00698
O31 -0.00137 0.00056 -0.00357
O32 0.00019 0.00264 0.00037
O33 0.00227 0.00067 -0.00306
O34 0.00020 0.00197 0.00059
O35 -0.00142 0.00367 0.00108
O36 0.00233 -0.00236 0.00198
Si1 -0.00011 0.01078 0.00181
Si2 0.00062 -0.00047 0.00075
Si3 -0.00267 0.00336 -0.00614
Ti1 -0.00808 0.00937 0.02030
Ti2 0.00252 -0.00649 -0.00265
Ge1 0.00091 -0.02442 0.00469
Ge2 0.00823 0.00082 0.00204
Ge3 -0.00474 -0.01319 0.01760
Zr1 -0.00116 -0.03632 -0.00292
Zr2 0.00100 -0.00669 -0.00226
Ba1 -0.01925 -0.00404 -0.00011
Ba2 0.00321 -0.00358 0.00047
Ba3 0.00751 0.00250 -0.00671
Ba4 -0.00322 -0.00511 -0.00342
Ba5 0.00396 0.00037 -0.00542
Ba6 -0.00219 0.00096 0.00055
Ba7 -0.01114 -0.00799 -0.00004
Ba8 0.03451 0.09734 0.01445
Ba9 0.00575 -0.00192 0.00742
Ba10 -0.00207 0.00075 0.00072
Ba11 0.00400 -0.00010 0.00607
Ba12 -0.00168 -0.00382 0.00061
Pb1 -0.00623 0.00150 -0.01802
Pb2 -0.00077 -0.00211 -0.00035

Ba8 moved by 0.00237 0.00695 0.01308
O1 0.00611 0.01329 0.01731
O2 0.00098 -0.00419 -0.00016
O3 0.00132 0.00546 0.00995
O4 -0.00677 -0.00979 0.00182
O5 0.00392 0.00572 0.00324
O6 0.00038 -0.00319 0.00207
O7 0.00193 -0.00041 -0.00282
O8 0.00053 -0.00218 -0.00247
O9 -0.00539 -0.00460 -0.00695
O10 -0.00038 0.00014 -0.00082
O11 0.00018 -0.00355 0.00019
O12 0.00015 -0.00164 0.00184
O13 -0.00145 -0.00692 -0.00014
O14 -0.00447 0.00380 0.00237
O15 -0.00502 -0.00398 -0.00234
O16 0.00221 0.00210 -0.01221
O17 0.00131 -0.00769 -0.00960
O18 -0.00107 -0.00079 -0.00404
O19 -0.00011 0.00142 0.00084
O20 0.00194 0.00704 0.00888
O21 0.00676 -0.00171 0.00386
O22 -0.00199 0.00189 0.00628
O23 0.00130 0.00207 -0.00021
O24 0.00399 0.00436 -0.00206
O25 0.00134 0.00619 -0.00229
O26 -0.00327 0.00448 0.00124
O27 0.00132 0.00281 0.00037
O28 0.00306 0.00374 0.01370
O29 0.00016 0.00066 0.00756
O30 0.00184 0.01184 0.00122
O31 -0.00253 0.00362 -0.00005
O32 0.00216 -0.00635 -0.00302
O33 0.00292 0.00255 -0.00297
O34 0.00062 0.00070 0.00040
O35 -0.00154 0.00366 0.00039
O36 -0.00329 0.00051 -0.00628
Si1 0.00761 -0.01147 -0.01379
Si2 -0.00150 0.00437 0.00072
Si3 0.01206 0.01206 0.02741
Ti1 -0.01234 -0.01447 0.01733
Ti2 0.00442 -0.00040 -0.00263
Ge1 -0.00430 0.02564 -0.00993
Ge2 -0.00529 -0.01055 -0.00534
Ge3 -0.00104 -0.02307 0.00112
Zr1 -0.00064 0.02542 -0.01226
Zr2 0.00108 -0.00123 0.00453
Ba1 0.01047 0.00433 -0.00735
Ba2 -0.00212 0.00167 -0.00097
Ba3 -0.01346 0.01043 0.01453
Ba4 0.00089 0.00535 0.00505
Ba5 -0.00464 0.00670 0.00727
Ba6 -0.00019 0.00020 0.00252
Ba7 0.00744 0.00260 -0.00366
Ba8 -0.02781 -0.05896 -0.09168
Ba9 0.00354 -0.01033 0.00228
Ba10 0.00071 -0.00175 0.00124
Ba11 0.00286 -0.00736 0.00406
Ba12 -0.00040 0.00065 0.00392
Pb1 0.01389 0.01160 0.02726
Pb2 -0.00045 -0.00245 0.00332

Ba8 moved by -0.00237 -0.00695 -0.01308
O1 -0.00345 -0.02831 -0.01323
O2 -0.00535 0.00844 0.00493
O3 -0.00290 -0.00613 -0.00566
O4 0.00548 0.00755 -0.00380
O5 0.00198 -0.01107 -0.00617
O6 -0.00189 0.00113 -0.00441
O7 -0.00048 0.00105 0.00095
O8 -0.00108 -0.00093 0.00312
O9 0.00479 0.00252 0.00101
O10 -0.00088 -0.00007 0.00071
O11 -0.00100 -0.00081 0.00034
O12 -0.00135 0.00279 -0.00206
O13 0.00020 0.00909 -0.00041
O14 0.00521 -0.00408 -0.00312
O15 0.00264 0.00284 0.00148
O16 -0.00061 -0.00095 0.01265
O17 -0.00146 0.00851 0.01167
O18 0.00237 -0.00115 0.00557
O19 0.00115 -0.00094 -0.00048
O20 -0.00258 0.00023 -0.00703
O21 -0.00482 0.00339 -0.00386
O22 0.00364 -0.00058 -0.00134
O23 0.00012 0.00192 -0.00207
O24 -0.00791 -0.00293 0.00194
O25 -0.00036 -0.00193 0.00347
O26 -0.00603 0.00400 0.00639
O27 0.00053 -0.00011 0.00210
O28 -0.00126 -0.00422 -0.02024
O29 0.00347 -0.00347 -0.01065
O30 -0.00496 0.00226 -0.00570
O31 -0.00025 -0.00070 -0.00338
O32 0.00069 -0.00041 -0.00151
O33 -0.00465 -0.00462 0.00160
O34 0.00078 0.00169 0.00122
O35 -0.00095 0.00319 0.00351
O36 0.00725 -0.00359 0.00844
Si1 -0.00629 0.01002 0.00733
Si2 0.00099 0.00018 -0.00176
Si3 -0.01634 -0.00986 -0.02034
Ti1 0.01034 0.01626 -0.01178
Ti2 0.00263 -0.00671 -0.00468
Ge1 -0.00014 -0.00952 0.00888
Ge2 0.00579 -0.00083 0.00811
Ge3 0.00766 0.00218 -0.00434
Zr1 -0.00210 -0.01976 0.01132
Zr2 0.00176 -0.00312 -0.00471
Ba1 -0.00981 -0.00149 0.00691
Ba2 0.00181 -0.00145 0.00140
Ba3 0.01366 -0.00973 -0.01074
Ba4 -0.00250 -0.00358 -0.00592
Ba5 0.00523 -0.00601 -0.00809
Ba6 -0.00027 -0.00059 -0.00121
Ba7 -0.00564 -0.00556 0.00532
Ba8 0.02776 0.05870 0.08942
Ba9 -0.00312 0.00963 -0.00304
Ba10 -0.00067 -0.00047 0.00024
Ba11 -0.00221 0.00743 -0.00364
Ba12 -0.00053 0.00032 -0.00489
Pb1 -0.01376 -0.01206 -0.02668
Pb2 -0.00035 0.00244 -0.00302

Ba9 moved by 0.01500 0.00000 0.00000
O1 0.00067 -0.00517 0.00193
O2 -0.00699 0.00582 0.00539
O3 -0.00254 0.00077 0.00153
O4 -0.00306 -0.00325 -0.00203
O5 0.00380 -0.00379 -0.00015
O6 -0.00260 -0.00039 -0.00059
O7 -0.00006 0.00119 -0.00166
O8 0.00617 -0.00458 0.00021
O9 0.00316 -0.00272 -0.00250
O10 0.00644 0.00281 0.00008
O11 0.00217 -0.00210 0.00135
O12 0.00756 -0.00283 0.00139
O13 -0.00078 0.00155 -0.00322
O14 -0.00153 0.00055 -0.00065
O15 -0.00270 0.00037 -0.00052
O16 -0.00043 -0.00092 0.00168
O17 0.00081 0.00184 0.00318
O18 -0.00373 0.00332 -0.00259
O19 -0.00484 0.00115 0.00632
O20 0.00563 -0.00032 0.00455
O21 0.01284 0.00375 0.00103
O22 -0.00152 0.00026 0.00314
O23 0.00018 0.00266 0.00262
O24 0.00109 -0.00188 0.00248
O25 0.01057 0.00194 -0.00113
O26 -0.00934 0.00794 0.00665
O27 -0.01516 -0.00303 0.00094
O28 0.01319 -0.00362 -0.00086
O29 0.01119 -0.00499 -0.00550
O30 -0.00776 0.01085 -0.00282
O31 -0.00215 0.00223 -0.00345
O32 0.00422 -0.00604 -0.00505
O33 0.01108 0.00109 -0.00098
O34 -0.00193 -0.00135 0.00002
O35 -0.00612 0.00303 -0.00576
O36 0.01063 -0.00410 0.00245
Si1 0.00394 -0.00175 -0.00249
Si2 -0.01824 -0.00175 -0.00205
Si3 -0.01749 0.00048 -0.00324
Ti1 -0.00798 0.00949 -0.01055
Ti2 0.00880 -0.00607 -0.00568
Ge1 0.00224 0.00689 -0.00240
Ge2 -0.00075 -0.00168 -0.02586
Ge3 0.05154 -0.02009 0.00085
Zr1 -0.00942 0.01615 0.02333
Zr2 0.04256 -0.02178 0.00169
Ba1 -0.00110 0.00430 -0.00091
Ba2 -0.00044 -0.00335 -0.00319
Ba3 0.00302 -0.00409 0.00156
Ba4 0.00454 0.00879 -0.00062
Ba5 -0.00114 0.00213 -0.00058
Ba6 -0.00107 -0.00347 0.00422
Ba7 0.00829 -0.00159 0.00132
Ba8 -0.00127 -0.00621 0.00480
Ba9 -0.12152 0.01399 -0.00342
Ba10 0.00969 0.00782 0.00028
Ba11 0.00705 -0.00009 -0.00075
Ba12 -0.00056 -0.00496 -0.00810
Pb1 0.00398 -0.00232 0.00184
Pb2 -0.00283 0.00713 0.02252

Ba9 moved by -0.01500 0.00000 0.00000
O1 0.00232 -0.00817 0.00263
O2 0.00263 -0.00163 -0.00065
O3 0.00081 -0.00131 0.00275
O4 0.00178 0.00099 0.00002
O5 0.00221 -0.00156 -0.00290
O6 0.00110 -0.00168 -0.00175
O7 0.00150 -0.00053 -0.00023
O8 -0.00669 0.00155 0.00041
O9 -0.00387 0.00057 -0.00346
O10 -0.00801 -0.00253 -0.00019
O11 -0.00302 -0.00223 -0.00079
O12 -0.00867 0.00404 -0.00152
O13 -0.00055 0.00026 0.00236
O14 0.00202 -0.00091 -0.00035
O15 0.00038 -0.00149 -0.00036
O16 0.00200 0.00196 -0.00119
O17 -0.00094 -0.00109 -0.00118
O18 0.00507 -0.00535 0.00418
O19 0.00543 -0.00065 -0.00583
O20 -0.00617 0.00744 -0.00246
O21 -0.01091 -0.00213 -0.00104
O22 0.00316 0.00106 0.00177
O23 0.00122 0.00134 -0.00494
O24 -0.00493 0.00328 -0.00273
O25 -0.00821 0.00231 0.00169
O26 0.00003 0.00059 0.00103
O27 0.01691 0.00566 0.00155
O28 -0.01079 0.00278 -0.00363
O29 -0.00642 0.00207 0.00292
O30 0.00452 0.00328 -0.00149
O31 -0.00067 0.00069 0.00000
O32 -0.00136 -0.00074 0.00046
O33 -0.01275 -0.00313 -0.00046
O34 0.00332 0.00377 0.00160
O35 0.00314 0.00392 0.00957
O36 -0.00678 0.00092 -0.00047
Si1 -0.00247 0.00035 -0.00381
Si2 0.01786 0.00606 0.00096
Si3 0.01342 0.00205 0.01073
Ti1 0.00589 -0.00745 0.01607
Ti2 -0.00176 -0.00109 -0.00162
Ge1 -0.00673 0.00931 0.00130
Ge2 0.00138 -0.00969 0.02889
Ge3 -0.04399 -0.00106 -0.00419
Zr1 0.00654 -0.01041 -0.02389
Zr2 -0.04023 0.01792 -0.00194
Ba1 0.00174 -0.00154 0.00039
Ba2 0.00018 0.00355 0.00363
Ba3 -0.00308 0.00485 0.00227
Ba4 -0.00613 -0.00683 -0.00028
Ba5 0.00184 -0.00148 -0.00028
Ba6 0.00067 0.00308 -0.00289
Ba7 -0.00649 -0.00132 0.00045
Ba8 0.00091 0.00478 -0.00908
Ba9 0.12008 -0.01479 0.00242
Ba10 -0.00967 -0.01023 0.00117
Ba11 -0.00639 0.00019 0.00117
Ba12 -0.00047 0.00586 0.00713
Pb1 -0.00420 0.00180 -0.00160
Pb2 0.00228 -0.00726 -0.02228

Ba9 moved by 0.00478 0.01422 0.00000
O1 0.00156 -0.00989 0.00329
O2 -0.00148 0.00196 0.00129
O3 -0.00008 -0.00136 0.00233
O4 -0.00330 -0.00258 -0.00283
O5 0.00199 -0.00155 0.00029
O6 -0.00042 -0.00105 -0.00200
O7 0.00146 -0.00268 0.00005
O8 -0.00333 -0.01357 0.00742
O9 -0.00387 -0.01036 -0.00164
O10 0.00766 0.00653 -0.00007
O11 0.00109 -0.01076 -0.00092
O12 -0.00398 -0.00208 -0.00871
O13 -0.00186 0.00330 -0.00409
O14 0.00032 0.00024 0.00067
O15 -0.00090 -0.00125 -0.00082
O16 -0.00081 -0.00039 0.00205
O17 0.00279 -0.00825 -0.00326
O18 0.00203 -0.00164 0.00218
O19 -0.00121 0.00860 -0.00147
O20 -0.00117 0.00844 0.00558
O21 0.00688 0.00927 -0.00064
O22 -0.00121 -0.00037 0.00397
O23 -0.00002 0.00341 0.00087
O24 -0.00155 -0.00094 0.00430
O25 0.00356 0.00978 -0.00085
O26 -0.00476 0.00519 0.00358
O27 -0.00138 0.00255 0.00118
O28 0.00417 0.00823 -0.00140
O29 0.00356 0.00571 -0.00161
O30 -0.00148 0.01056 -0.00198
O31 -0.00109 0.00117 -0.00160
O32 0.00242 -0.00489 -0.00794
O33 0.00365 0.00700 -0.00131
O34 -0.00172 0.00033 -0.00126
O35 -0.00252 0.01150 0.00244
O36 -0.00159 0.00418 -0.00677
Si1 0.00128 0.00030 -0.00399
Si2 -0.00663 0.04401 0.00327
Si3 -0.00246 0.04340 0.01173
Ti1 0.00381 0.00158 -0.01208
Ti2 0.00420 -0.00225 -0.00448
Ge1 -0.00153 0.01055 -0.00030
Ge2 0.00486 -0.01831 -0.01454
Ge3 0.00849 -0.02378 -0.00124
Zr1 0.00602 0.00116 0.02634
Zr2 -0.00831 -0.01462 -0.00067
Ba1 0.00243 0.00760 -0.00207
Ba2 -0.00374 0.00148 0.00577
Ba3 -0.00451 0.00461 0.00157
Ba4 0.00868 0.00856 -0.00095
Ba5 0.00229 0.00548 -0.00055
Ba6 -0.00340 0.00215 -0.00571
Ba7 0.00304 -0.00247 0.00129
Ba8 -0.00619 0.00096 -0.01151
Ba9 -0.02471 -0.10300 -0.00973
Ba10 0.01127 0.00561 -0.00004
Ba11 0.00184 -0.00049 -0.00035
Ba12 -0.00547 -0.00083 0.00580
Pb1 -0.00045 0.00249 0.00183
Pb2 0.00574 -0.00852 0.02035

Ba9 moved by -0.00478 -0.01422 0.00000
O1 0.00140 -0.00341 0.00124
O2 -0.00291 0.00230 0.00350
O3 -0.00166 0.00081 0.00194
O4 0.00201 0.00035 0.00082
O5 0.00400 -0.00377 -0.00338
O6 -0.00107 -0.00101 -0.00034
O7 0.00002 0.00330 -0.00191
O8 0.00277 0.01048 -0.00668
O9 0.00318 0.00832 -0.00433
O10 -0.00905 -0.00595 -0.00002
O11 -0.00188 0.00639 0.00147
O12 0.00289 0.00369 0.00860
O13 0.00050 -0.00147 0.00326
O14 0.00016 -0.00060 -0.00168
O15 -0.00144 0.00013 -0.00004
O16 0.00236 0.00149 -0.00156
O17 -0.00297 0.00911 0.00534
O18 -0.00072 -0.00031 -0.00064
O19 0.00223 -0.00820 0.00189
O20 0.00059 -0.00171 -0.00324
O21 -0.00495 -0.00766 0.00065
O22 0.00288 0.00167 0.00092
O23 0.00144 0.00056 -0.00316
O24 -0.00232 0.00238 -0.00457
O25 -0.00238 -0.00553 0.00197
O26 -0.00452 0.00329 0.00406
O27 0.00322 0.00013 0.00132
O28 -0.00171 -0.00952 -0.00313
O29 0.00021 -0.00862 -0.00134
O30 -0.00174 0.00349 -0.00232
O31 -0.00173 0.00176 -0.00189
O32 0.00042 -0.00186 0.00338
O33 -0.00534 -0.00905 -0.00020
O34 0.00314 0.00206 0.00288
O35 -0.00008 -0.00467 0.00142
O36 0.00542 -0.00807 0.00854
Si1 0.00019 -0.00170 -0.00230
Si2 0.00590 -0.03858 -0.00426
Si3 -0.00143 -0.04203 -0.00453
Ti1 -0.00574 0.00023 0.01761
Ti2 0.00281 -0.00486 -0.00283
Ge1 -0.00293 0.00561 -0.00080
Ge2 -0.00439 0.00725 0.01731
Ge3 -0.00212 0.00294 -0.00220
Zr1 -0.00867 0.00425 -0.02690
Zr2 0.01128 0.01014 0.00045
Ba1 -0.00181 -0.00484 0.00161
Ba2 0.00341 -0.00131 -0.00531
Ba3 0.00449 -0.00386 0.00225
Ba4 -0.01013 -0.00671 0.00004
Ba5 -0.00160 -0.00483 -0.00038
Ba6 0.00292 -0.00256 0.00701
Ba7 -0.00124 -0.00045 0.00041
Ba8 0.00595 -0.00233 0.00730
Ba9 0.02497 0.10319 0.00881
Ba10 -0.01136 -0.00787 0.00150
Ba11 -0.00120 0.00059 0.00084
Ba12 0.00454 0.00184 -0.00673
Pb1 0.00027 -0.00306 -0.00161
Pb2 -0.00650 0.00872 -0.02006

Ba9 moved by 0.00237 0.00695 0.01308
O1 0.00146 -0.00769 0.00275
O2 -0.00170 0.00166 0.00327
O3 -0.00114 -0.00081 0.00133
O4 -0.00529 -0.00461 -0.00365
O5 0.00559 -0.00251 -0.00469
O6 -0.00008 -0.00171 -0.00331
O7 0.00110 -0.00077 -0.00034
O8 -0.00146 -0.00180 0.00852
O9 -0.00234 -0.00641 0.00099
O10 0.00462 0.00259 0.00576
O11 0.00116 -0.00780 0.00142
O12 -0.00281 -0.00680 -0.00006
O13 -0.00388 0.00375 -0.00768
O14 -0.00031 0.00084 -0.00139
O15 -0.00144 -0.00214 -0.00184
O16 0.00356 0.00333 0.00082
O17 0.00254 -0.00538 -0.00037
O18 0.00143 -0.00128 0.00305
O19 0.00700 0.00076 0.00546
O20 0.00254 0.01147 0.00294
O21 0.00321 0.00180 -0.00682
O22 0.00159 0.00195 0.00198
O23 0.00382 0.00236 -0.00562
O24 -0.00240 0.00598 -0.00453
O25 0.00105 0.00393 0.01130
O26 -0.00308 0.00276 0.00343
O27 0.00044 0.00238 0.00535
O28 0.00426 0.00341 0.00580
O29 0.00122 0.00297 0.00737
O30 -0.00272 0.01032 0.00023
O31 -0.00379 0.00295 -0.00579
O32 0.00297 -0.01131 -0.01413
O33 0.00150 0.00246 0.01073
O34 -0.00211 -0.00104 -0.00212
O35 -0.00804 0.01028 0.00849
O36 0.00043 -0.00121 0.00221
Si1 0.00192 -0.00245 -0.00060
Si2 -0.00466 0.02629 -0.01213
Si3 -0.00662 0.02967 -0.00261
Ti1 -0.01500 -0.01357 0.01046
Ti2 0.00390 0.00006 -0.00165
Ge1 -0.00092 0.01073 0.00136
Ge2 -0.02101 -0.01800 0.02042
Ge3 0.00735 -0.01831 -0.01927
Zr1 0.02120 0.02016 0.03787
Zr2 -0.00360 -0.00876 -0.01614
Ba1 0.00103 0.00192 0.00280
Ba2 -0.00493 0.00659 0.00659
Ba3 -0.00235 0.00232 0.00068
Ba4 0.00413 0.00496 -0.00452
Ba5 0.00146 0.00295 0.00396
Ba6 0.00148 -0.00630 0.00149
Ba7 0.00160 -0.00221 0.00260
Ba8 0.00239 -0.00899 -0.00028
Ba9 -0.01482 -0.05829 -0.10692
Ba10 0.00501 0.00177 -0.00442
Ba11 0.00071 -0.00039 0.00135
Ba12 -0.00880 0.00769 0.00984
Pb1 -0.00023 -0.00035 0.00381
Pb2 0.02184 0.00786 0.03452

Ba9 moved by -0.00237 -0.00695 -0.01308
O1 0.00151 -0.00565 0.00183
O2 -0.00268 0.00258 0.00152
O3 -0.00058 0.00025 0.00296
O4 0.00394 0.00234 0.00167
O5 0.00037 -0.00283 0.00163
O6 -0.00142 -0.00036 0.00098
O7 0.00035 0.00142 -0.00156
O8 0.00091 -0.00125 -0.00785
O9 0.00163 0.00431 -0.00699
O10 -0.00588 -0.00245 -0.00582
O11 -0.00196 0.00342 -0.00083
O12 0.00174 0.00823 0.00017
O13 0.00248 -0.00188 0.00679
O14 0.00079 -0.00120 0.00039
O15 -0.00090 0.00103 0.00097
O16 -0.00201 -0.00225 -0.00036
O17 -0.00271 0.00618 0.00237
O18 -0.00012 -0.00068 -0.00152
O19 -0.00599 -0.00028 -0.00498
O20 -0.00297 -0.00429 -0.00082
O21 -0.00121 -0.00003 0.00728
O22 0.00004 -0.00066 0.00296
O23 -0.00236 0.00164 0.00332
O24 -0.00146 -0.00456 0.00429
O25 0.00011 0.00038 -0.01018
O26 -0.00620 0.00572 0.00419
O27 0.00138 0.00028 -0.00285
O28 -0.00210 -0.00397 -0.01040
O29 0.00286 -0.00579 -0.01000
O30 -0.00050 0.00377 -0.00451
O31 0.00101 -0.00007 0.00234
O32 -0.00013 0.00455 0.00959
O33 -0.00318 -0.00431 -0.01343
O34 0.00356 0.00346 0.00371
O35 0.00534 -0.00347 -0.00481
O36 0.00326 -0.00267 -0.00068
Si1 -0.00046 0.00109 -0.00573
Si2 0.00406 -0.02163 0.01081
Si3 0.00272 -0.02763 0.01031
Ti1 0.01323 0.01563 -0.00482
Ti2 0.00311 -0.00720 -0.00563
Ge1 -0.00353 0.00546 -0.00250
Ge2 0.02112 0.00646 -0.01758
Ge3 -0.00101 -0.00261 0.01575
Zr1 -0.02339 -0.01434 -0.03804
Zr2 0.00663 0.00437 0.01594
Ba1 -0.00039 0.00089 -0.00334
Ba2 0.00454 -0.00632 -0.00613
Ba3 0.00229 -0.00154 0.00315
Ba4 -0.00572 -0.00314 0.00357
Ba5 -0.00077 -0.00234 -0.00480
Ba6 -0.00194 0.00595 -0.00012
Ba7 0.00021 -0.00072 -0.00089
Ba8 -0.00270 0.00755 -0.00407
Ba9 0.01512 0.05772 0.10688
Ba10 -0.00493 -0.00398 0.00591
Ba11 -0.00008 0.00050 -0.00087
Ba12 0.00800 -0.00683 -0.01085
Pb1 0.00004 -0.00023 -0.00354
Pb2 -0.02312 -0.00799 -0.03475

Ba10 moved by 0.01500 0.00000 0.00000
O1 -0.00202 -0.00582 0.00160
O2 -0.00192 0.00147 0.00254
O3 -0.00195 -0.00245 0.00580
O4 -0.00227 -0.00028 -0.00107
O5 0.00110 -0.00171 -0.00152
O6 -0.00165 -0.00028 -0.00301
O7 0.00554 -0.00271 -0.00361
O8 0.00176 -0.00126 0.00010
O9 -0.00132 0.00401 -0.00334
O10 0.00056 -0.00240 0.00001
O11 0.00657 0.00106 -0.00153
O12 0.00047 -0.00029 0.00025
O13 -0.00237 0.00157 0.00000
O14 -0.00069 0.00033 0.00114
O15 -0.00489 -0.00292 -0.00119
O16 -0.00073 0.00124 0.00037
O17 -0.00792 0.00456 0.00484
O18 0.00062 -0.00206 0.00067
O19 0.00633 -0.00526 0.00023
O20 0.00158 0.00050 -0.00458
O21 -0.00186 -0.00338 -0.00132
O22 0.00872 0.00115 0.00150
O23 0.00418 -0.00002 -0.00453
O24 -0.00278 0.00222 -0.00285
O25 -0.00406 0.00515 -0.00146
O26 -0.00701 0.00191 -0.00755
O27 0.00322 0.01090 0.00030
O28 -0.00928 -0.00183 -0.00377
O29 -0.00412 0.00363 0.00173
O30 -0.00155 0.00886 -0.00345
O31 0.00091 -0.00087 0.00054
O32 0.00118 -0.00226 -0.00049
O33 -0.00248 -0.00320 0.00021
O34 0.00906 0.00348 0.00061
O35 0.00395 0.00022 0.00233
O36 -0.00025 -0.00516 0.00988
Si1 0.00085 0.00258 -0.01313
Si2 -0.00572 0.00508 0.00055
Si3 0.02997 -0.00402 -0.00297
Ti1 0.00301 -0.00089 0.00444
Ti2 0.00058 0.00403 0.01577
Ge1 0.00047 0.00694 0.00005
Ge2 -0.00359 0.00544 0.01269
Ge3 0.02104 -0.02656 0.00132
Zr1 0.00367 0.00067 -0.00302
Zr2 -0.00974 0.00084 -0.00054
Ba1 -0.00015 -0.00725 0.01260
Ba2 -0.00164 0.00271 -0.00023
Ba3 0.01941 0.01540 0.00247
Ba4 0.00222 -0.00523 -0.00045
Ba5 -0.00223 -0.00408 -0.00618
Ba6 -0.00207 0.00233 0.00092
Ba7 -0.00013 -0.00726 -0.00520
Ba8 0.00673 -0.00079 -0.00252
Ba9 0.00992 0.00837 -0.00109
Ba10 -0.07280 -0.00931 0.00828
Ba11 0.00029 -0.00358 0.00338
Ba12 0.00565 0.00010 -0.00018
Pb1 0.00453 -0.00171 -0.00230
Pb2 -0.00495 0.00808 -0.01400

Ba10 moved by -0.01500 0.00000 0.00000
O1 0.00499 -0.00748 0.00293
O2 -0.00247 0.00278 0.00224
O3 0.00017 0.00191 -0.00157
O4 0.00098 -0.00197 -0.00093
O5 0.00488 -0.00362 -0.00153
O6 0.00014 -0.00177 0.00067
O7 -0.00421 0.00334 0.00156
O8 -0.00228 -0.00190 0.00053
O9 0.00124 -0.00639 -0.00264
O10 -0.00184 0.00241 -0.00014
O11 -0.00730 -0.00547 0.00207
O12 -0.00161 0.00136 -0.00045
O13 0.00101 0.00026 -0.00085
O14 0.00111 -0.00068 -0.00212
O15 0.00252 0.00180 0.00032
O16 0.00227 -0.00018 0.00011
O17 0.00773 -0.00372 -0.00277
O18 0.00068 0.00012 0.00088
O19 -0.00518 0.00572 0.00018
O20 -0.00154 0.00673 0.00678
O21 0.00378 0.00495 0.00124
O22 -0.00711 0.00014 0.00355
O23 -0.00274 0.00400 0.00222
O24 -0.00107 -0.00082 0.00259
O25 0.00506 -0.00091 0.00268
O26 -0.00256 0.00663 0.01517
O27 -0.00155 -0.00827 0.00220
O28 0.01142 0.00143 -0.00076
O29 0.00776 -0.00664 -0.00485
O30 -0.00259 0.00544 -0.00056
O31 -0.00372 0.00375 -0.00397
O32 0.00169 -0.00449 -0.00406
O33 0.00078 0.00112 -0.00158
O34 -0.00765 -0.00108 0.00094
O35 -0.00641 0.00666 0.00156
O36 0.00461 0.00202 -0.00783
Si1 0.00082 -0.00390 0.00681
Si2 0.00514 -0.00035 -0.00155
Si3 -0.03349 0.00607 0.01025
Ti1 -0.00488 0.00291 0.00114
Ti2 0.00661 -0.01130 -0.02312
Ge1 -0.00492 0.00921 -0.00115
Ge2 0.00388 -0.01662 -0.00984
Ge3 -0.01465 0.00592 -0.00473
Zr1 -0.00636 0.00497 0.00234
Zr2 0.01266 -0.00529 0.00033
Ba1 0.00063 0.00997 -0.01306
Ba2 0.00136 -0.00251 0.00064
Ba3 -0.01963 -0.01494 0.00135
Ba4 -0.00381 0.00703 -0.00046
Ba5 0.00284 0.00472 0.00532
Ba6 0.00159 -0.00270 0.00039
Ba7 0.00201 0.00431 0.00694
Ba8 -0.00701 -0.00062 -0.00170
Ba9 -0.00944 -0.00899 0.00025
Ba10 0.07254 0.00739 -0.00696
Ba11 0.00041 0.00368 -0.00292
Ba12 -0.00658 0.00082 -0.00079
Pb1 -0.00469 0.00113 0.00250
Pb2 0.00401 -0.00807 0.01425

Ba10 moved by 0.00478 0.01422 0.00000
O1 0.00165 -0.00756 0.00321
O2 -0.00096 -0.00322 -0.00008
O3 -0.00285 0.00023 0.00661
O4 -0.00042 -0.00222 -0.00100
O5 0.00334 -0.00239 -0.00033
O6 -0.00135 -0.00075 -0.00213
O7 -0.00226 0.00738 -0.01132
O8 0.00221 -0.00783 -0.00361
O9 0.00250 0.00751 -0.00433
O10 -0.00893 -0.01288 -0.00190
O11 0.00341 0.01599 -0.00649
O12 0.00345 -0.00836 0.00339
O13 -0.00062 0.00083 -0.00143
O14 -0.00033 0.00075 0.00042
O15 -0.00411 -0.00201 -0.00280
O16 0.00117 -0.00034 -0.00002
O17 -0.00027 0.00115 -0.00090
O18 0.00180 -0.00670 0.00346
O19 -0.00165 -0.00752 -0.00608
O20 -0.00303 0.00887 -0.00359
O21 -0.00312 -0.00242 -0.00234
O22 0.00409 0.00825 0.00136
O23 0.00164 0.00113 -0.00711
O24 -0.00198 0.00062 -0.00162
O25 0.00072 0.00289 0.00172
O26 -0.00680 0.01188 0.00457
O27 0.00914 -0.00305 0.00136
O28 -0.00058 0.00307 -0.00266
O29 0.00229 -0.00188 -0.00264
O30 0.00272 0.01253 -0.00314
O31 -0.00052 0.00024 0.00252
O32 0.00135 -0.00366 -0.00108
O33 -0.00452 -0.00357 0.00106
O34 0.00637 0.00772 0.00228
O35 -0.00273 0.00044 0.00829
O36 -0.00067 0.00491 0.00172
Si1 0.00174 -0.00258 -0.01261
Si2 -0.00303 0.03383 0.00541
Si3 -0.00078 -0.00968 0.00803
Ti1 0.00014 0.00366 0.00334
Ti2 0.01058 -0.01369 0.01304
Ge1 -0.00250 0.01062 0.00040
Ge2 0.00779 -0.00239 0.02009
Ge3 -0.00434 -0.01608 -0.00159
Zr1 -0.00089 0.00698 -0.00231
Zr2 0.00097 0.03391 -0.00191
Ba1 -0.00813 -0.00088 -0.00975
Ba2 0.00228 0.00591 -0.00298
Ba3 0.02053 0.00562 0.00222
Ba4 -0.00412 0.00445 -0.00024
Ba5 -0.00397 0.00062 0.00647
Ba6 0.00096 0.00405 0.00199
Ba7 -0.00435 0.00000 0.00843
Ba8 0.00189 -0.00254 -0.00197
Ba9 0.01193 0.00625 -0.00111
Ba10 -0.03096 -0.08824 0.01314
Ba11 -0.00336 0.00034 -0.00477
Ba12 0.00149 -0.00061 -0.00068
Pb1 0.00026 0.00176 -0.00021
Pb2 0.00574 -0.00129 -0.01780

Ba10 moved by -0.00478 -0.01422 0.00000
O1 0.00134 -0.00577 0.00135
O2 -0.00338 0.00743 0.00482
O3 0.00113 -0.00084 -0.00238
O4 -0.00087 -0.00003 -0.00101
O5 0.00263 -0.00293 -0.00272
O6 -0.00013 -0.00131 -0.00023
O7 0.00352 -0.00723 0.00916
O8 -0.00284 0.00477 0.00433
O9 -0.00303 -0.00980 -0.00161
O10 0.00770 0.01302 0.00181
O11 -0.00453 -0.02260 0.00776
O12 -0.00470 0.00959 -0.00368
O13 -0.00075 0.00101 0.00057
O14 0.00076 -0.00111 -0.00137
O15 0.00176 0.00087 0.00194
O16 0.00036 0.00140 0.00050
O17 0.00015 -0.00038 0.00292
O18 -0.00045 0.00470 -0.00186
O19 0.00280 0.00826 0.00648
O20 0.00275 -0.00157 0.00563
O21 0.00502 0.00404 0.00225
O22 -0.00248 -0.00698 0.00369
O23 -0.00020 0.00287 0.00478
O24 -0.00188 0.00078 0.00138
O25 0.00026 0.00143 -0.00053
O26 -0.00252 -0.00347 0.00295
O27 -0.00720 0.00580 0.00112
O28 0.00275 -0.00346 -0.00187
O29 0.00128 -0.00103 -0.00043
O30 -0.00608 0.00165 -0.00115
O31 -0.00228 0.00260 -0.00593
O32 0.00150 -0.00309 -0.00351
O33 0.00278 0.00151 -0.00243
O34 -0.00495 -0.00530 -0.00074
O35 0.00034 0.00692 -0.00450
O36 0.00468 -0.00791 0.00030
Si1 -0.00012 0.00140 0.00625
Si2 0.00265 -0.02982 -0.00651
Si3 -0.00344 0.01193 -0.00051
Ti1 -0.00197 -0.00168 0.00222
Ti2 -0.00359 0.00675 -0.02031
Ge1 -0.00198 0.00557 -0.00148
Ge2 -0.00730 -0.00898 -0.01708
Ge3 0.01098 -0.00504 -0.00174
Zr1 -0.00173 -0.00142 0.00167
Zr2 0.00171 -0.03775 0.00163
Ba1 0.00878 0.00379 0.00919
Ba2 -0.00260 -0.00574 0.00350
Ba3 -0.02083 -0.00477 0.00159
Ba4 0.00254 -0.00259 -0.00067
Ba5 0.00469 0.00010 -0.00734
Ba6 -0.00145 -0.00442 -0.00073
Ba7 0.00611 -0.00303 -0.00670
Ba8 -0.00215 0.00114 -0.00231
Ba9 -0.01134 -0.00702 0.00027
Ba10 0.03120 0.08770 -0.01208
Ba11 0.00399 -0.00027 0.00522
Ba12 -0.00243 0.00152 -0.00025
Pb1 -0.00046 -0.00230 0.00042
Pb2 -0.00650 0.00112 0.01802

Ba10 moved by 0.00237 0.00695 0.01308
O1 0.00090 -0.00630 0.00331
O2 -0.00156 -0.00059 0.00196
O3 0.00282 0.00404 0.00267
O4 -0.00073 -0.00221 -0.00185
O5 0.00227 -0.00172 -0.00221
O6 -0.00220 0.00020 -0.00524
O7 -0.00423 -0.00024 -0.00795
O8 0.00064 -0.00534 0.00049
O9 0.00188 0.00095 0.00352
O10 -0.00332 -0.00427 0.00110
O11 0.00023 0.00203 0.00587
O12 0.00061 -0.00182 0.00145
O13 -0.00028 0.00050 -0.00293
O14 0.00527 -0.00168 -0.00675
O15 -0.00791 -0.00560 -0.00504
O16 0.00139 0.00017 -0.00044
O17 0.00071 -0.00066 0.00105
O18 0.00105 -0.00374 0.00250
O19 -0.00009 -0.00950 0.00234
O20 -0.00609 0.00390 0.00007
O21 -0.00369 -0.00400 -0.00334
O22 0.00167 0.00423 0.01849
O23 0.00078 -0.00293 -0.01008
O24 -0.00340 0.00034 -0.00438
O25 0.00006 0.00301 0.00254
O26 -0.01345 0.00910 0.00281
O27 0.00365 -0.00054 0.00492
O28 0.00187 0.00197 0.00100
O29 0.00284 -0.00294 -0.00206
O30 -0.00010 0.00927 0.00506
O31 -0.00171 0.00832 -0.00844
O32 0.00307 -0.00352 -0.00590
O33 -0.00071 -0.00032 -0.00081
O34 0.00500 0.00668 -0.01057
O35 -0.00193 0.00817 0.00879
O36 0.00624 0.00105 0.00314
Si1 -0.01350 -0.01289 0.01091
Si2 -0.00050 0.01430 -0.00334
Si3 -0.00733 0.00016 -0.00216
Ti1 -0.00072 0.00070 0.00461
Ti2 0.02338 -0.00029 0.02861
Ge1 -0.00177 0.00808 0.00180
Ge2 0.01166 0.01009 0.02286
Ge3 0.00119 -0.01208 -0.00811
Zr1 -0.00043 0.00629 0.00207
Zr2 0.00060 0.01258 -0.01323
Ba1 0.00733 -0.01215 0.00452
Ba2 0.00054 0.00135 0.00277
Ba3 0.00985 0.00301 -0.00560
Ba4 -0.00215 0.00284 -0.00145
Ba5 -0.00694 0.00898 0.01072
Ba6 0.00093 0.00425 0.00623
Ba7 -0.00738 0.00938 0.01071
Ba8 0.00138 -0.00177 -0.00157
Ba9 0.00552 0.00229 -0.00557
Ba10 -0.00848 -0.03465 -0.07462
Ba11 0.00135 -0.00617 0.00258
Ba12 0.00137 -0.00098 0.00118
Pb1 0.00030 0.00422 0.00295
Pb2 -0.00773 -0.01353 0.00806

Ba10 moved by -0.00237 -0.00695 -0.01308
O1 0.00209 -0.00703 0.00127
O2 -0.00281 0.00482 0.00284
O3 -0.00452 -0.00456 0.00164
O4 -0.00056 -0.00006 -0.00013
O5 0.00370 -0.00360 -0.00084
O6 0.00073 -0.00229 0.00292
O7 0.00545 0.00040 0.00561
O8 -0.00121 0.00222 0.00011
O9 -0.00247 -0.00312 -0.00948
O10 0.00203 0.00429 -0.00122
O11 -0.00106 -0.00645 -0.00530
O12 -0.00178 0.00290 -0.00164
O13 -0.00108 0.00131 0.00209
O14 -0.00476 0.00133 0.00572
O15 0.00564 0.00450 0.00417
O16 0.00015 0.00089 0.00090
O17 -0.00083 0.00142 0.00092
O18 0.00028 0.00178 -0.00098
O19 0.00128 0.01016 -0.00168
O20 0.00596 0.00343 0.00224
O21 0.00556 0.00558 0.00328
O22 -0.00033 -0.00302 -0.01200
O23 0.00063 0.00690 0.00778
O24 -0.00049 0.00110 0.00410
O25 0.00094 0.00127 -0.00136
O26 0.00414 -0.00075 0.00463
O27 -0.00183 0.00326 -0.00241
O28 0.00032 -0.00236 -0.00552
O29 0.00076 0.00000 -0.00099
O30 -0.00320 0.00483 -0.00932
O31 -0.00109 -0.00537 0.00494
O32 -0.00024 -0.00323 0.00134
O33 -0.00099 -0.00172 -0.00059
O34 -0.00368 -0.00440 0.01220
O35 -0.00055 -0.00121 -0.00491
O36 -0.00220 -0.00409 -0.00117
Si1 0.01483 0.01137 -0.01709
Si2 -0.00002 -0.00965 0.00243
Si3 0.00309 0.00211 0.00969
Ti1 -0.00113 0.00126 0.00101
Ti2 -0.01682 -0.00682 -0.03649
Ge1 -0.00270 0.00811 -0.00293
Ge2 -0.01097 -0.02110 -0.01978
Ge3 0.00548 -0.00890 0.00476
Zr1 -0.00223 -0.00066 -0.00282
Zr2 0.00222 -0.01690 0.01284
Ba1 -0.00668 0.01480 -0.00516
Ba2 -0.00083 -0.00113 -0.00239
Ba3 -0.00985 -0.00217 0.00953
Ba4 0.00054 -0.00098 0.00055
Ba5 0.00779 -0.00842 -0.01167
Ba6 -0.00141 -0.00468 -0.00487
Ba7 0.00904 -0.01218 -0.00893
Ba8 -0.00164 0.00035 -0.00273
Ba9 -0.00512 -0.00308 0.00468
Ba10 0.00893 0.03260 0.07471
Ba11 -0.00068 0.00628 -0.00209
Ba12 -0.00234 0.00191 -0.00211
Pb1 -0.00054 -0.00477 -0.00266
Pb2 0.00702 0.01353 -0.00758

Ba11 moved by 0.01500 0.00000 0.00000
O1 0.00256 -0.00735 -0.00038
O2 0.00102 -0.00017 -0.00182
O3 0.00486 -0.00068 0.00828
O4 -0.00165 -0.00269 -0.00211
O5 0.00697 0.00118 0.00452
O6 0.00707 -0.00076 -0.00051
O7 0.00200 -0.00032 -0.00087
O8 -0.00344 0.00002 0.00217
O9 -0.00173 -0.00009 -0.00328
O10 -0.00347 -0.00146 -0.00074
O11 -0.00168 -0.00150 0.00111
O12 -0.00246 0.00131 0.00000
O13 -0.00055 0.00212 -0.00208
O14 0.00699 -0.00682 -0.00080
O15 -0.00041 -0.00365 -0.00019
O16 0.01319 0.00707 0.00113
O17 -0.00007 0.00092 0.00202
O18 0.00579 -0.00816 0.00035
O19 -0.00035 0.00108 -0.00262
O20 -0.00185 0.00427 -0.00010
O21 -0.00079 0.00163 -0.00009
O22 -0.00049 -0.00265 0.00558
O23 0.00027 0.00263 -0.00117
O24 -0.00899 0.00792 -0.00395
O25 0.00085 -0.00043 0.00869
O26 0.00581 0.00535 -0.00171
O27 0.01296 0.00344 0.00005
O28 -0.00068 -0.00116 -0.00235
O29 0.00151 -0.00024 0.00271
O30 0.00068 0.00592 -0.00064
O31 -0.00340 0.00180 0.00164
O32 -0.00323 -0.00078 -0.00060
O33 -0.01490 -0.00540 0.00043
O34 0.00387 0.01185 0.00153
O35 -0.00227 0.00178 -0.00243
O36 -0.00247 0.00132 -0.00063
Si1 0.00242 0.01413 -0.02636
Si2 0.00385 0.00193 -0.00198
Si3 0.00138 -0.00024 0.00532
Ti1 0.04269 -0.02398 -0.00257
Ti2 -0.01198 -0.00345 -0.00088
Ge1 -0.00481 0.01388 0.01056
Ge2 0.00357 -0.00792 0.00346
Ge3 -0.00448 -0.00658 -0.02090
Zr1 0.00318 0.00010 -0.00232
Zr2 -0.00133 0.01015 0.02386
Ba1 0.00620 0.00143 0.00060
Ba2 -0.00034 -0.00518 -0.00654
Ba3 -0.00163 0.00225 0.00119
Ba4 -0.00144 -0.00220 -0.00449
Ba5 0.00318 -0.00477 -0.00074
Ba6 0.00822 0.00613 0.00049
Ba7 -0.00057 0.00086 0.00072
Ba8 -0.00226 -0.00386 0.00284
Ba9 0.00693 -0.00104 -0.00081
Ba10 -0.00006 -0.00499 0.00395
Ba11 -0.11125 -0.00762 0.00219
Ba12 0.01375 0.01584 -0.00006
Pb1 -0.01428 0.00206 0.00139
Pb2 0.03751 -0.01420 -0.00001

Ba11 moved by -0.01500 0.00000 0.00000
O1 0.00039 -0.00595 0.00496
O2 -0.00537 0.00439 0.00654
O3 -0.00649 0.00014 -0.00405
O4 0.00030 0.00044 0.00013
O5 -0.00229 -0.00636 -0.00816
O6 -0.00863 -0.00140 -0.00197
O7 -0.00049 0.00089 -0.00099
O8 0.00287 -0.00318 -0.00155
O9 0.00104 -0.00202 -0.00269
O10 0.00222 0.00151 0.00062
O11 0.00088 -0.00287 -0.00054
O12 0.00126 -0.00018 -0.00023
O13 -0.00083 -0.00027 0.00122
O14 -0.00642 0.00646 -0.00023
O15 -0.00197 0.00250 -0.00069
O16 -0.01210 -0.00570 -0.00065
O17 -0.00010 -0.00010 0.00001
O18 -0.00438 0.00621 0.00124
O19 0.00144 -0.00065 0.00299
O20 0.00147 0.00291 0.00204
O21 0.00271 -0.00004 0.00002
O22 0.00216 0.00393 -0.00063
O23 0.00118 0.00132 -0.00114
O24 0.00515 -0.00660 0.00374
O25 -0.00044 0.00472 -0.00726
O26 -0.01507 0.00291 0.00939
O27 -0.01112 -0.00076 0.00251
O28 0.00284 0.00077 -0.00219
O29 0.00208 -0.00273 -0.00581
O30 -0.00394 0.00816 -0.00365
O31 0.00118 0.00117 -0.00536
O32 0.00608 -0.00593 -0.00393
O33 0.01318 0.00332 -0.00183
O34 -0.00218 -0.00951 0.00005
O35 0.00040 0.00504 0.00664
O36 0.00640 -0.00433 0.00270
Si1 -0.00113 -0.01537 0.01980
Si2 -0.00436 0.00263 0.00093
Si3 -0.00541 0.00245 0.00217
Ti1 -0.04529 0.02655 0.00821
Ti2 0.01883 -0.00334 -0.00634
Ge1 0.00051 0.00222 -0.01164
Ge2 -0.00319 -0.00330 -0.00064
Ge3 0.01127 -0.01435 0.01756
Zr1 -0.00583 0.00548 0.00161
Zr2 0.00396 -0.01433 -0.02389
Ba1 -0.00558 0.00133 -0.00116
Ba2 -0.00005 0.00537 0.00695
Ba3 0.00161 -0.00147 0.00263
Ba4 -0.00011 0.00402 0.00358
Ba5 -0.00249 0.00541 -0.00012
Ba6 -0.00864 -0.00638 0.00085
Ba7 0.00237 -0.00377 0.00100
Ba8 0.00205 0.00244 -0.00711
Ba9 -0.00651 0.00027 0.00002
Ba10 0.00006 0.00273 -0.00251
Ba11 0.11291 0.00734 -0.00141
Ba12 -0.01478 -0.01519 -0.00088
Pb1 0.01412 -0.00277 -0.00116
Pb2 -0.03774 0.01380 0.00031

Ba11 moved by 0.00478 0.01422 0.00000
O1 0.00081 -0.00514 0.00055
O2 -0.00083 -0.00024 -0.00638
O3 0.00084 0.00582 0.00834
O4 -0.00531 -0.00315 -0.00416
O5 0.00555 0.00776 0.00410
O6 0.00093 0.01093 -0.00189
O7 0.00461 -0.00911 0.00315
O8 0.00061 -0.00231 -0.00028
O9 0.00011 -0.00210 -0.00307
O10 -0.00302 -0.00085 -0.00187
O11 -0.00044 -0.00276 0.00130
O12 -0.00023 0.00053 -0.00103
O13 0.00047 -0.00409 0.00165
O14 -0.00055 -0.00273 0.00287
O15 -0.00966 -0.01226 -0.00176
O16 0.00913 0.00483 -0.00022
O17 0.00092 -0.00400 -0.00034
O18 -0.00361 -0.00756 -0.00739
O19 -0.00066 0.00128 -0.00252
O20 0.00011 0.00341 0.00131
O21 0.00112 0.00002 -0.00039
O22 -0.00271 -0.00021 0.00693
O23 0.00139 -0.00131 -0.00326
O24 -0.00126 0.00143 0.00048
O25 -0.00026 0.00891 0.00267
O26 0.00197 0.01385 -0.00564
O27 0.00570 0.00821 -0.00124
O28 0.00045 -0.00097 -0.00101
O29 0.00184 -0.00132 -0.00007
O30 -0.00167 0.00762 0.00191
O31 -0.00593 0.00976 -0.00126
O32 0.00172 -0.00299 -0.00408
O33 -0.00301 0.00046 -0.00120
O34 0.01442 0.00311 -0.00073
O35 -0.00351 0.01084 0.00193
O36 0.00215 -0.00182 0.00239
Si1 0.01548 -0.00238 -0.02785
Si2 0.00026 0.00425 -0.00009
Si3 -0.00291 0.00366 0.00444
Ti1 -0.00923 -0.01427 -0.00047
Ti2 -0.00536 0.04553 0.00342
Ge1 0.00520 0.00586 0.01626
Ge2 0.00046 -0.00480 0.00307
Ge3 0.00427 -0.01691 -0.01726
Zr1 -0.00049 0.00635 -0.00100
Zr2 0.01017 -0.00425 0.02406
Ba1 0.00191 0.00039 -0.00095
Ba2 -0.00539 -0.00094 0.00678
Ba3 0.00184 0.00461 -0.00050
Ba4 -0.00418 0.00309 0.00629
Ba5 -0.00354 0.00469 -0.00008
Ba6 0.00839 0.00608 0.00125
Ba7 0.00211 0.00351 0.00067
Ba8 -0.00457 -0.00030 -0.00867
Ba9 0.00222 -0.00108 -0.00075
Ba10 -0.00341 -0.00087 -0.00516
Ba11 -0.04217 -0.11069 0.00608
Ba12 0.01894 0.00940 0.00046
Pb1 -0.00018 0.03929 0.00035
Pb2 -0.00206 -0.01405 -0.00013

Ba11 moved by -0.00478 -0.01422 0.00000
O1 0.00217 -0.00819 0.00400
O2 -0.00354 0.00451 0.01118
O3 -0.00253 -0.00630 -0.00413
O4 0.00403 0.00090 0.00219
O5 0.00025 -0.01301 -0.00720
O6 -0.00268 -0.01393 -0.00111
O7 -0.00320 0.00980 -0.00508
O8 -0.00119 -0.00080 0.00094
O9 -0.00080 -0.00001 -0.00291
O10 0.00177 0.00093 0.00176
O11 -0.00039 -0.00159 -0.00076
O12 -0.00096 0.00060 0.00081
O13 -0.00180 0.00590 -0.00247
O14 0.00123 0.00288 -0.00416
O15 0.00734 0.01117 0.00091
O16 -0.00775 -0.00328 0.00075
O17 -0.00105 0.00479 0.00235
O18 0.00499 0.00581 0.00895
O19 0.00173 -0.00084 0.00293
O20 -0.00050 0.00377 0.00062
O21 0.00080 0.00159 0.00033
O22 0.00434 0.00154 -0.00199
O23 0.00001 0.00531 0.00099
O24 -0.00265 0.00004 -0.00077
O25 0.00112 -0.00473 -0.00136
O26 -0.01165 -0.00704 0.01408
O27 -0.00384 -0.00550 0.00389
O28 0.00173 0.00055 -0.00353
O29 0.00175 -0.00165 -0.00297
O30 -0.00155 0.00642 -0.00623
O31 0.00324 -0.00674 -0.00228
O32 0.00114 -0.00378 -0.00047
O33 0.00127 -0.00253 -0.00019
O34 -0.01308 -0.00102 0.00235
O35 0.00110 -0.00393 0.00202
O36 0.00181 -0.00126 -0.00029
Si1 -0.01390 0.00077 0.02132
Si2 -0.00076 0.00029 -0.00097
Si3 -0.00116 -0.00139 0.00305
Ti1 0.00760 0.01602 0.00601
Ti2 0.01268 -0.05357 -0.01079
Ge1 -0.00972 0.01037 -0.01747
Ge2 -0.00005 -0.00645 -0.00026
Ge3 0.00235 -0.00376 0.01383
Zr1 -0.00220 -0.00075 0.00026
Zr2 -0.00738 -0.00030 -0.02420
Ba1 -0.00127 0.00237 0.00045
Ba2 0.00510 0.00119 -0.00633
Ba3 -0.00188 -0.00386 0.00438
Ba4 0.00257 -0.00129 -0.00718
Ba5 0.00424 -0.00406 -0.00080
Ba6 -0.00874 -0.00646 0.00008
Ba7 -0.00031 -0.00642 0.00099
Ba8 0.00428 -0.00117 0.00441
Ba9 -0.00179 0.00032 -0.00010
Ba10 0.00350 -0.00133 0.00663
Ba11 0.04345 0.11273 -0.00538
Ba12 -0.02019 -0.00848 -0.00142
Pb1 -0.00016 -0.03925 -0.00010
Pb2 0.00109 0.01413 0.00047

Ba11 moved by 0.00237 0.00695 0.01308
O1 -0.00049 -0.00715 -0.00180
O2 -0.00106 -0.00415 -0.00994
O3 0.00394 0.00542 -0.00623
O4 -0.00663 -0.00462 -0.00458
O5 0.00253 0.00618 0.01169
O6 0.00094 0.00564 0.00411
O7 0.00174 -0.00266 0.00082
O8 0.00023 -0.00235 0.00080
O9 -0.00030 -0.00156 -0.00405
O10 -0.00501 -0.00282 -0.00238
O11 0.00034 -0.00262 -0.00148
O12 -0.00005 -0.00003 -0.00194
O13 -0.00064 -0.00057 0.00060
O14 -0.00107 0.00427 0.00628
O15 -0.00424 -0.00554 0.00096
O16 0.00612 0.00485 0.00689
O17 0.00065 -0.00244 0.00036
O18 -0.00254 -0.01179 0.00064
O19 -0.00208 0.00153 -0.00526
O20 -0.00082 0.00463 -0.00022
O21 0.00087 -0.00025 -0.00099
O22 0.00203 0.00318 0.00186
O23 0.00098 0.00031 -0.00188
O24 -0.00268 0.00269 0.00030
O25 0.00608 0.00565 0.00430
O26 -0.00491 0.00867 0.01129
O27 0.00195 0.00315 -0.00209
O28 0.00124 0.00079 -0.00331
O29 0.00503 -0.00245 -0.00638
O30 -0.00046 0.01163 -0.00439
O31 0.00181 0.00310 0.00462
O32 0.00263 -0.00464 -0.00329
O33 -0.00417 -0.00183 0.00211
O34 0.00693 0.00068 0.00618
O35 -0.00618 0.00897 0.00866
O36 0.00128 -0.00067 0.00213
Si1 -0.01140 -0.01635 -0.00058
Si2 0.00106 0.00494 0.00107
Si3 -0.00227 0.00175 0.00493
Ti1 -0.00223 -0.01107 -0.01222
Ti2 0.00252 0.01806 -0.01330
Ge1 0.01004 0.01452 0.02398
Ge2 0.00130 -0.00663 0.00454
Ge3 -0.01273 -0.02448 0.01323
Zr1 -0.00064 0.00732 0.00296
Zr2 0.02651 0.01312 0.03340
Ba1 0.00128 0.00067 0.00121
Ba2 -0.00928 0.00764 0.01056
Ba3 0.00080 0.00156 0.00565
Ba4 -0.00578 0.00876 0.00697
Ba5 -0.00130 0.00204 -0.00115
Ba6 0.00434 0.00210 -0.00240
Ba7 0.00160 0.00069 0.00545
Ba8 0.00176 -0.00722 0.00140
Ba9 0.00037 -0.00100 0.00082
Ba10 0.00108 -0.00655 0.00260
Ba11 -0.01912 -0.04936 -0.07489
Ba12 0.00936 0.00557 -0.00664
Pb1 -0.00036 0.01679 -0.01002
Pb2 -0.00091 -0.00605 -0.01191

Ba11 moved by -0.00237 -0.00695 -0.01308
O1 0.00350 -0.00620 0.00638
O2 -0.00332 0.00839 0.01474
O3 -0.00570 -0.00606 0.01036
O4 0.00541 0.00241 0.00259
O5 0.00300 -0.01152 -0.01498
O6 -0.00284 -0.00887 -0.00743
O7 -0.00027 0.00327 -0.00269
O8 -0.00080 -0.00078 -0.00013
O9 -0.00039 -0.00057 -0.00190
O10 0.00370 0.00287 0.00229
O11 -0.00116 -0.00176 0.00205
O12 -0.00115 0.00117 0.00172
O13 -0.00073 0.00243 -0.00147
O14 0.00156 -0.00459 -0.00730
O15 0.00187 0.00441 -0.00185
O16 -0.00469 -0.00356 -0.00635
O17 -0.00080 0.00323 0.00169
O18 0.00394 0.00989 0.00115
O19 0.00312 -0.00106 0.00562
O20 0.00044 0.00257 0.00215
O21 0.00104 0.00186 0.00091
O22 -0.00037 -0.00186 0.00303
O23 0.00044 0.00368 -0.00045
O24 -0.00120 -0.00126 -0.00058
O25 -0.00512 -0.00136 -0.00296
O26 -0.00435 -0.00022 -0.00372
O27 -0.00008 -0.00036 0.00537
O28 0.00093 -0.00120 -0.00121
O29 -0.00138 -0.00051 0.00329
O30 -0.00275 0.00249 0.00010
O31 -0.00450 -0.00019 -0.00819
O32 0.00023 -0.00213 -0.00130
O33 0.00243 -0.00025 -0.00348
O34 -0.00545 0.00159 -0.00466
O35 0.00391 -0.00203 -0.00443
O36 0.00266 -0.00239 -0.00002
Si1 0.01292 0.01503 -0.00550
Si2 -0.00155 -0.00037 -0.00215
Si3 -0.00177 0.00051 0.00252
Ti1 0.00059 0.01298 0.01782
Ti2 0.00454 -0.02517 0.00629
Ge1 -0.01477 0.00152 -0.02545
Ge2 -0.00089 -0.00464 -0.00168
Ge3 0.01907 0.00337 -0.01659
Zr1 -0.00207 -0.00174 -0.00360
Zr2 -0.02315 -0.01724 -0.03316
Ba1 -0.00067 0.00210 -0.00171
Ba2 0.00915 -0.00752 -0.01022
Ba3 -0.00081 -0.00076 -0.00187
Ba4 0.00408 -0.00684 -0.00784
Ba5 0.00198 -0.00140 0.00028
Ba6 -0.00480 -0.00249 0.00369
Ba7 0.00019 -0.00367 -0.00369
Ba8 -0.00202 0.00585 -0.00562
Ba9 0.00006 0.00023 -0.00167
Ba10 -0.00103 0.00428 -0.00119
Ba11 0.02010 0.05036 0.07499
Ba12 -0.01030 -0.00461 0.00580
Pb1 0.00011 -0.01736 0.01009
Pb2 -0.00007 0.00607 0.01218

Ba12 moved by 0.01500 0.00000 0.00000
O1 0.00390 -0.00785 0.00376
O2 -0.00252 0.00342 0.00669
O3 -0.00262 -0.00112 0.00196
O4 0.01104 0.00079 -0.00234
O5 0.01309 -0.00169 -0.00666
O6 0.00097 -0.00358 0.00636
O7 -0.00629 0.00761 -0.00492
O8 -0.00094 -0.00085 0.00038
O9 -0.00143 -0.00433 0.00017
O10 -0.00248 0.00078 -0.00011
O11 -0.00217 -0.00133 -0.00079
O12 -0.00155 0.00132 -0.00261
O13 0.00463 -0.00651 -0.00072
O14 0.00017 0.00044 0.00060
O15 0.01335 0.00456 0.00048
O16 0.00178 -0.00228 0.00056
O17 0.00687 -0.00643 0.00065
O18 0.00073 0.00030 -0.00094
O19 -0.00129 0.00096 0.00036
O20 -0.00138 0.00424 0.00175
O21 -0.00214 -0.00096 -0.00070
O22 -0.00060 0.00161 0.00218
O23 -0.00258 0.00412 0.00095
O24 -0.00108 0.00053 -0.00035
O25 0.00874 0.00224 0.00158
O26 0.00367 0.00727 0.01166
O27 0.00001 -0.00038 -0.00003
O28 0.00721 -0.00055 0.00385
O29 0.00504 -0.00373 -0.00564
O30 -0.00042 0.00635 -0.00506
O31 -0.00583 0.00436 -0.00340
O32 0.00000 -0.00488 -0.00678
O33 0.00230 0.00980 -0.00001
O34 -0.01334 -0.00294 0.00184
O35 -0.00599 0.00604 0.00366
O36 0.00017 -0.00118 0.00427
Si1 0.00422 -0.00212 -0.00158
Si2 0.00275 0.00019 0.00091
Si3 -0.00071 0.01615 -0.01996
Ti1 -0.01613 -0.00028 0.00543
Ti2 0.04932 -0.03080 -0.00932
Ge1 -0.01053 0.01174 -0.01945
Ge2 0.00442 -0.00601 0.00004
Ge3 -0.00006 -0.00402 0.01012
Zr1 -0.00338 0.01559 0.02295
Zr2 0.00613 -0.00488 -0.00207
Ba1 0.00029 -0.00268 0.00347
Ba2 0.00671 -0.00063 -0.00018
Ba3 -0.00214 -0.00286 0.00707
Ba4 -0.00226 0.00326 -0.00057
Ba5 0.00869 0.00634 -0.00076
Ba6 0.00274 -0.00534 0.00033
Ba7 0.00007 -0.00444 -0.00310
Ba8 -0.00185 0.00113 -0.00272
Ba9 0.00021 -0.00564 -0.00724
Ba10 0.00615 -0.00111 0.00175
Ba11 0.01464 0.01604 0.00050
Ba12 -0.12146 -0.00334 0.00041
Pb1 -0.01452 0.00183 0.00142
Pb2 0.03771 -0.01427 -0.00008

Ba12 moved by -0.01500 0.00000 0.00000
O1 -0.00090 -0.00547 0.00078
O2 -0.00182 0.00080 -0.00190
O3 0.00090 0.00056 0.00233
O4 -0.01235 -0.00307 0.00026
O5 -0.00715 -0.00341 0.00359
O6 -0.00183 0.00152 -0.00895
O7 0.00773 -0.00689 0.00299
O8 0.00035 -0.00225 0.00028
O9 0.00071 0.00223 -0.00616
O10 0.00121 -0.00072 0.00000
O11 0.00134 -0.00302 0.00134
O12 0.00033 -0.00018 0.00239
O13 -0.00607 0.00831 -0.00017
O14 0.00033 -0.00083 -0.00161
O15 -0.01521 -0.00605 -0.00135
O16 -0.00020 0.00336 -0.00008
O17 -0.00711 0.00721 0.00141
O18 0.00061 -0.00229 0.00250
O19 0.00236 -0.00053 0.00002
O20 0.00098 0.00295 0.00018
O21 0.00404 0.00257 0.00064
O22 0.00225 -0.00033 0.00275
O23 0.00400 -0.00011 -0.00323
O24 -0.00284 0.00095 0.00006
O25 -0.00767 0.00214 -0.00023
O26 -0.01149 0.00108 -0.00333
O27 0.00187 0.00303 0.00251
O28 -0.00514 0.00013 -0.00832
O29 -0.00145 0.00076 0.00261
O30 -0.00277 0.00772 0.00074
O31 0.00304 -0.00148 -0.00004
O32 0.00222 -0.00183 0.00191
O33 -0.00429 -0.01180 -0.00136
O34 0.01474 0.00536 -0.00022
O35 0.00350 0.00079 0.00021
O36 0.00313 -0.00193 -0.00188
Si1 -0.00276 0.00077 -0.00476
Si2 -0.00323 0.00434 -0.00197
Si3 -0.00314 -0.01405 0.02768
Ti1 0.01446 0.00194 0.00009
Ti2 -0.04152 0.02306 0.00198
Ge1 0.00584 0.00445 0.01829
Ge2 -0.00400 -0.00525 0.00279
Ge3 0.00645 -0.01679 -0.01353
Zr1 0.00093 -0.01010 -0.02383
Zr2 -0.00331 0.00061 0.00187
Ba1 0.00039 0.00544 -0.00399
Ba2 -0.00701 0.00082 0.00058
Ba3 0.00203 0.00363 -0.00324
Ba4 0.00067 -0.00144 -0.00034
Ba5 -0.00803 -0.00582 -0.00011
Ba6 -0.00320 0.00496 0.00099
Ba7 0.00169 0.00153 0.00483
Ba8 0.00155 -0.00255 -0.00154
Ba9 0.00030 0.00488 0.00642
Ba10 -0.00608 -0.00114 -0.00027
Ba11 -0.01389 -0.01566 -0.00005
Ba12 0.11929 0.00474 -0.00179
Pb1 0.01428 -0.00222 -0.00116
Pb2 -0.03907 0.01457 0.00043

Ba12 moved by 0.00478 0.01422 0.00000
O1 0.00141 -0.00612 0.00608
O2 -0.00217 0.00229 0.00387
O3 -0.00138 -0.00100 0.00331
O4 0.00391 0.00549 -0.00347
O5 0.00945 0.00568 -0.01041
O6 -0.00107 0.00558 0.00082
O7 0.00143 0.00130 -0.00050
O8 0.00024 -0.00434 -0.00155
O9 -0.00380 -0.00187 0.00157
O10 -0.00056 -0.00069 -0.00045
O11 -0.00014 -0.00241 0.00053
O12 -0.00173 0.00135 -0.00259
O13 -0.00491 -0.00571 -0.00881
O14 0.00125 -0.00452 -0.00185
O15 0.00635 0.00484 -0.00077
O16 -0.00769 -0.01099 -0.00109
O17 -0.00106 -0.00262 0.00464
O18 0.00190 -0.00604 0.00286
O19 0.00095 0.00026 -0.00075
O20 -0.00021 0.00316 0.00208
O21 -0.00170 -0.00027 -0.00175
O22 0.00132 -0.00033 0.00241
O23 0.00180 0.00117 -0.00173
O24 0.00216 -0.00889 0.00400
O25 0.00220 0.01449 0.00010
O26 -0.00122 0.01510 0.01013
O27 -0.00385 -0.00075 -0.00194
O28 0.00301 0.00615 0.00393
O29 0.00313 -0.00375 -0.01027
O30 -0.00225 0.00845 -0.00386
O31 -0.00117 0.00119 -0.00040
O32 -0.00070 0.00390 -0.00218
O33 0.01268 0.00102 -0.00220
O34 -0.00151 0.00266 0.00037
O35 -0.00091 0.00381 0.00022
O36 -0.00218 0.00670 0.00130
Si1 -0.00027 0.00178 -0.00250
Si2 -0.00007 0.00282 0.00125
Si3 0.01262 -0.00036 -0.02157
Ti1 -0.00997 0.05002 0.00929
Ti2 -0.00541 -0.01935 -0.00705
Ge1 -0.00175 0.00206 -0.01518
Ge2 0.00036 -0.00309 0.00118
Ge3 0.01091 -0.01304 0.01550
Zr1 0.00784 0.00128 0.02357
Zr2 0.00245 0.00130 -0.00063
Ba1 -0.00302 0.00151 -0.00613
Ba2 0.00188 -0.00061 -0.00009
Ba3 -0.00440 0.00083 -0.00438
Ba4 0.00048 0.00596 -0.00051
Ba5 0.00857 0.00638 0.00002
Ba6 -0.00416 0.00412 0.00105
Ba7 -0.00246 0.00075 0.00772
Ba8 0.00168 0.00337 -0.00445
Ba9 -0.00494 -0.00170 0.00602
Ba10 0.00163 -0.00207 0.00002
Ba11 0.01973 0.00909 0.00107
Ba12 -0.04295 -0.10921 0.00408
Pb1 0.00015 0.03797 0.00036
Pb2 -0.00190 -0.01410 -0.00021

Ba12 moved by -0.00478 -0.01422 0.00000
O1 0.00156 -0.00716 -0.00150
O2 -0.00218 0.00193 0.00086
O3 -0.00035 0.00047 0.00098
O4 -0.00525 -0.00780 0.00131
O5 -0.00314 -0.00949 0.00665
O6 -0.00027 -0.00755 -0.00326
O7 0.00007 -0.00073 -0.00136
O8 -0.00078 0.00120 0.00216
O9 0.00312 -0.00028 -0.00755
O10 -0.00070 0.00075 0.00033
O11 -0.00067 -0.00195 0.00003
O12 0.00053 -0.00022 0.00235
O13 0.00349 0.00732 0.00795
O14 -0.00080 0.00416 0.00088
O15 -0.00848 -0.00652 -0.00015
O16 0.00923 0.01202 0.00155
O17 0.00071 0.00290 -0.00233
O18 -0.00060 0.00408 -0.00135
O19 0.00012 0.00018 0.00113
O20 -0.00018 0.00402 -0.00013
O21 0.00361 0.00184 0.00169
O22 0.00033 0.00162 0.00253
O23 -0.00036 0.00279 -0.00058
O24 -0.00598 0.01024 -0.00422
O25 -0.00096 -0.00930 0.00175
O26 -0.00790 -0.00668 -0.00244
O27 0.00565 0.00340 0.00440
O28 -0.00088 -0.00661 -0.00839
O29 0.00048 0.00074 0.00716
O30 -0.00098 0.00565 -0.00043
O31 -0.00165 0.00176 -0.00305
O32 0.00347 -0.01071 -0.00242
O33 -0.01433 -0.00278 0.00079
O34 0.00293 -0.00025 0.00123
O35 -0.00159 0.00306 0.00368
O36 0.00600 -0.00984 0.00088
Si1 0.00176 -0.00318 -0.00383
Si2 -0.00044 0.00173 -0.00228
Si3 -0.01677 0.00282 0.02928
Ti1 0.00783 -0.04714 -0.00362
Ti2 0.01221 0.01248 -0.00019
Ge1 -0.00276 0.01390 0.01412
Ge2 0.00003 -0.00813 0.00164
Ge3 -0.00428 -0.00794 -0.01879
Zr1 -0.01048 0.00458 -0.02436
Zr2 0.00041 -0.00558 0.00045
Ba1 0.00363 0.00120 0.00559
Ba2 -0.00219 0.00080 0.00054
Ba3 0.00438 -0.00002 0.00819
Ba4 -0.00208 -0.00414 -0.00034
Ba5 -0.00800 -0.00572 -0.00087
Ba6 0.00368 -0.00448 0.00029
Ba7 0.00428 -0.00364 -0.00601
Ba8 -0.00195 -0.00477 0.00012
Ba9 0.00535 0.00087 -0.00686
Ba10 -0.00158 -0.00018 0.00139
Ba11 -0.01878 -0.00899 -0.00060
Ba12 0.04141 0.10845 -0.00537
Pb1 -0.00021 -0.03909 -0.00013
Pb2 0.00129 0.01391 0.00051

Ba12 moved by 0.00237 0.00695 0.01308
O1 0.00265 -0.00218 -0.00003
O2 0.00098 0.00101 -0.00239
O3 -0.00071 0.00069 0.00104
O4 0.00026 0.00041 -0.00618
O5 0.00268 0.00142 0.00597
O6 0.00468 0.00244 0.00250
O7 0.00001 0.00238 -0.00049
O8 -0.00004 -0.00297 -0.00049
O9 0.00080 0.00139 -0.00360
O10 -0.00075 -0.00100 -0.00107
O11 -0.00101 -0.00125 -0.00095
O12 -0.00302 0.00132 -0.00505
O13 -0.00381 -0.00997 -0.00111
O14 0.00097 -0.00302 -0.00118
O15 0.00385 0.00445 0.00636
O16 -0.00233 -0.00442 0.00166
O17 -0.00132 0.00502 0.00800
O18 0.00074 -0.00258 0.00188
O19 0.00117 -0.00033 -0.00163
O20 0.00061 0.00350 -0.00082
O21 -0.00382 -0.00235 -0.00217
O22 0.00094 0.00029 0.00143
O23 0.00127 0.00125 -0.00048
O24 -0.00091 -0.00233 0.00164
O25 0.00262 0.00954 0.00676
O26 -0.00307 0.01318 0.01830
O27 -0.00519 -0.00226 -0.00231
O28 0.00582 0.00565 -0.01046
O29 0.00289 -0.00761 -0.01372
O30 -0.00360 0.00650 -0.00620
O31 -0.00212 0.00236 -0.00069
O32 -0.00325 0.00199 0.00409
O33 0.00506 -0.00148 0.00468
O34 -0.00265 0.00047 0.00359
O35 -0.00006 0.00220 0.00098
O36 0.00482 0.00005 0.00785
Si1 0.00047 -0.00011 -0.00195
Si2 0.00087 0.00146 0.00250
Si3 -0.01490 -0.01523 0.00654
Ti1 -0.00194 0.02234 -0.00731
Ti2 0.00157 -0.01622 -0.01908
Ge1 -0.01762 -0.00487 0.01449
Ge2 0.00142 -0.00283 0.00269
Ge3 0.01622 -0.00367 0.02353
Zr1 0.02285 0.01841 0.03178
Zr2 0.00226 0.00234 0.00327
Ba1 0.00155 -0.00429 0.00210
Ba2 -0.00005 -0.00043 0.00145
Ba3 0.00183 -0.00604 0.00520
Ba4 -0.00002 0.00322 0.00406
Ba5 0.00458 0.00240 -0.00346
Ba6 -0.00188 0.00150 -0.00004
Ba7 -0.00390 0.00623 0.00841
Ba8 0.00062 0.00034 0.00168
Ba9 -0.00903 0.00701 0.01006
Ba10 0.00111 -0.00188 0.00212
Ba11 0.01013 0.00523 -0.00609
Ba12 -0.02059 -0.04913 -0.07585
Pb1 -0.00015 0.01659 -0.00979
Pb2 -0.00057 -0.00610 -0.01196

Ba12 moved by -0.00237 -0.00695 -0.01308
O1 0.00031 -0.01117 0.00459
O2 -0.00539 0.00320 0.00717
O3 -0.00102 -0.00123 0.00323
O4 -0.00162 -0.00279 0.00348
O5 0.00327 -0.00668 -0.00894
O6 -0.00612 -0.00452 -0.00497
O7 0.00146 -0.00176 -0.00138
O8 -0.00052 -0.00018 0.00116
O9 -0.00150 -0.00352 -0.00232
O10 -0.00051 0.00105 0.00098
O11 0.00019 -0.00312 0.00152
O12 0.00185 -0.00021 0.00485
O13 0.00238 0.01173 0.00002
O14 -0.00049 0.00266 0.00016
O15 -0.00605 -0.00582 -0.00728
O16 0.00390 0.00549 -0.00116
O17 0.00115 -0.00427 -0.00594
O18 0.00060 0.00057 -0.00030
O19 -0.00010 0.00076 0.00202
O20 -0.00099 0.00371 0.00274
O21 0.00578 0.00397 0.00209
O22 0.00070 0.00102 0.00349
O23 0.00016 0.00273 -0.00186
O24 -0.00296 0.00377 -0.00192
O25 -0.00122 -0.00412 -0.00459
O26 -0.00572 -0.00466 -0.01040
O27 0.00693 0.00487 0.00479
O28 -0.00362 -0.00596 0.00611
O29 0.00073 0.00463 0.01060
O30 0.00035 0.00761 0.00188
O31 -0.00069 0.00057 -0.00278
O32 0.00586 -0.00882 -0.00896
O33 -0.00684 -0.00045 -0.00599
O34 0.00408 0.00195 -0.00201
O35 -0.00245 0.00468 0.00296
O36 -0.00102 -0.00310 -0.00565
Si1 0.00100 -0.00130 -0.00435
Si2 -0.00138 0.00312 -0.00358
Si3 0.01079 0.01740 0.00070
Ti1 0.00004 -0.02035 0.01264
Ti2 0.00523 0.00918 0.01179
Ge1 0.01338 0.02123 -0.01563
Ge2 -0.00103 -0.00843 0.00017
Ge3 -0.00937 -0.01711 -0.02655
Zr1 -0.02602 -0.01298 -0.03291
Zr2 0.00062 -0.00661 -0.00355
Ba1 -0.00091 0.00707 -0.00261
Ba2 -0.00026 0.00064 -0.00100
Ba3 -0.00188 0.00677 -0.00142
Ba4 -0.00156 -0.00133 -0.00500
Ba5 -0.00388 -0.00173 0.00264
Ba6 0.00142 -0.00187 0.00137
Ba7 0.00580 -0.00925 -0.00673
Ba8 -0.00092 -0.00179 -0.00592
Ba9 0.00928 -0.00770 -0.01080
Ba10 -0.00102 -0.00038 -0.00071
Ba11 -0.00948 -0.00518 0.00645
Ba12 0.01928 0.04919 0.07509
Pb1 0.00000 -0.01711 0.01021
Pb2 -0.00002 0.00597 0.01235

Pb1 moved by 0.01500 0.00000 0.00000
O1 0.00549 -0.00881 0.00253
O2 0.00175 -0.00012 -0.00309
O3 0.00092 0.00638 0.00668
O4 0.00723 0.00127 -0.00099
O5 0.00477 -0.01359 -0.00778
O6 0.00140 -0.00792 0.00233
O7 -0.01303 0.00230 -0.00625
O8 -0.01011 -0.00083 0.00364
O9 -0.00584 0.00116 0.00139
O10 -0.00939 -0.00038 -0.00244
O11 -0.00440 -0.00047 -0.00017
O12 -0.00623 0.00408 -0.00430
O13 0.03936 -0.01910 0.02958
O14 0.01921 -0.01885 -0.02096
O15 0.05859 0.03591 -0.01249
O16 0.05268 0.02747 -0.01003
O17 0.01983 -0.01979 -0.02100
O18 0.04077 -0.02179 0.03207
O19 -0.00479 0.00405 -0.00411
O20 -0.00399 0.00509 0.00037
O21 -0.00852 -0.00002 -0.00242
O22 -0.00486 0.00261 0.00665
O23 -0.00909 0.00324 0.00260
O24 -0.01634 0.00372 -0.00583
O25 0.00274 -0.00508 0.00423
O26 -0.00287 -0.00693 -0.00225
O27 0.00917 0.00382 0.00113
O28 0.00317 0.00649 0.00234
O29 0.00592 -0.00382 -0.00701
O30 0.00242 0.00491 -0.00192
O31 -0.00649 0.00842 -0.00269
O32 -0.00327 0.00318 0.00007
O33 -0.01277 -0.00523 0.00103
O34 -0.01058 -0.00253 0.00210
O35 -0.00605 0.01000 0.00426
O36 -0.00296 0.00534 0.00014
Si1 0.01575 -0.01630 -0.01522
Si2 0.01091 0.00036 -0.00055
Si3 0.01239 -0.01469 -0.00844
Ti1 0.04008 0.02811 0.01031
Ti2 0.04409 0.02273 0.00320
Ge1 -0.01415 0.01272 -0.00012
Ge2 0.01217 -0.00791 0.00236
Ge3 -0.00895 -0.00581 -0.00108
Zr1 0.00861 -0.01676 0.02062
Zr2 0.01028 -0.02222 0.02053
Ba1 0.00477 0.00019 0.00005
Ba2 0.00391 -0.00178 0.00036
Ba3 -0.00391 0.00852 0.01477
Ba4 -0.00262 0.00795 -0.02261
Ba5 0.03641 -0.01333 -0.00202
Ba6 0.03745 -0.01403 -0.00016
Ba7 -0.00157 0.00570 -0.02104
Ba8 -0.00428 0.00717 0.01025
Ba9 0.00430 -0.00214 -0.00038
Ba10 0.00464 -0.00229 0.00100
Ba11 -0.01386 0.00487 0.00000
Ba12 -0.01488 0.00541 -0.00062
Pb1 -0.32697 0.01453 0.00028
Pb2 0.01156 -0.00517 0.00112

Pb1 moved by -0.01500 0.00000 0.00000
O1 -0.00252 -0.00451 0.00204
O2 -0.00613 0.00435 0.00790
O3 -0.00265 -0.00698 -0.00245
O4 -0.00851 -0.00351 -0.00102
O5 0.00122 0.00830 0.00472
O6 -0.00289 0.00585 -0.00465
O7 0.01452 -0.00180 0.00439
O8 0.00957 -0.00228 -0.00307
O9 0.00507 -0.00330 -0.00735
O10 0.00818 0.00046 0.00230
O11 0.00358 -0.00389 0.00071
O12 0.00500 -0.00291 0.00400
O13 -0.04123 0.02240 -0.03245
O14 -0.01878 0.01788 0.01926
O15 -0.05647 -0.03241 0.01051
O16 -0.05573 -0.03082 0.01159
O17 -0.01987 0.02120 0.02371
O18 -0.03888 0.01834 -0.02849
O19 0.00589 -0.00366 0.00457
O20 0.00360 0.00210 0.00157
O21 0.01038 0.00159 0.00238
O22 0.00658 -0.00130 -0.00174
O23 0.01048 0.00072 -0.00482
O24 0.01245 -0.00218 0.00555
O25 -0.00174 0.00937 -0.00304
O26 -0.00643 0.01539 0.00990
O27 -0.00737 -0.00117 0.00137
O28 -0.00099 -0.00683 -0.00682
O29 -0.00230 0.00084 0.00389
O30 -0.00564 0.00917 -0.00238
O31 0.00373 -0.00551 -0.00075
O32 0.00609 -0.00991 -0.00461
O33 0.01103 0.00321 -0.00243
O34 0.01200 0.00488 -0.00048
O35 0.00358 -0.00316 -0.00038
O36 0.00685 -0.00837 0.00193
Si1 -0.01441 0.01498 0.00894
Si2 -0.01143 0.00418 -0.00043
Si3 -0.01629 0.01686 0.01588
Ti1 -0.04198 -0.02633 -0.00460
Ti2 -0.03704 -0.02963 -0.01061
Ge1 0.00969 0.00345 -0.00101
Ge2 -0.01176 -0.00334 0.00039
Ge3 0.01552 -0.01510 -0.00229
Zr1 -0.01119 0.02230 -0.02124
Zr2 -0.00752 0.01801 -0.02083
Ba1 -0.00414 0.00255 -0.00059
Ba2 -0.00422 0.00199 0.00006
Ba3 0.00379 -0.00774 -0.01087
Ba4 0.00113 -0.00614 0.02182
Ba5 -0.03625 0.01425 0.00117
Ba6 -0.03736 0.01338 0.00150
Ba7 0.00326 -0.00860 0.02266
Ba8 0.00409 -0.00860 -0.01459
Ba9 -0.00388 0.00136 -0.00044
Ba10 -0.00458 0.00006 0.00046
Ba11 0.01454 -0.00463 0.00045
Ba12 0.01392 -0.00463 -0.00032
Pb1 0.32680 -0.01528 -0.00004
Pb2 -0.01235 0.00512 -0.00080

Pb1 moved by 0.00478 0.01422 0.00000
O1 0.00152 -0.00734 0.00013
O2 -0.00321 0.00339 0.00823
O3 -0.00182 -0.00723 -0.00543
O4 -0.00294 -0.00555 0.00372
O5 0.00157 -0.01796 -0.00816
O6 -0.00280 -0.00995 0.00248
O7 -0.00923 0.00572 -0.00748
O8 -0.00558 0.00205 0.00496
O9 0.00780 -0.00010 -0.01078
O10 0.00317 0.00073 0.00266
O11 -0.00069 -0.00078 -0.00100
O12 0.00047 -0.00124 0.00460
O13 -0.01177 0.02965 -0.01978
O14 -0.00812 0.02769 0.02192
O15 0.05166 0.05667 -0.01293
O16 0.04142 0.04681 -0.00934
O17 -0.01156 0.03221 0.02886
O18 -0.00885 0.02739 -0.01705
O19 0.00161 -0.00202 0.00530
O20 -0.00050 0.00469 -0.00062
O21 0.00497 0.00169 0.00258
O22 0.00885 0.00163 -0.00507
O23 -0.00524 0.00652 0.00396
O24 -0.01195 0.00682 -0.00701
O25 -0.00134 -0.00706 0.00437
O26 -0.00649 -0.01185 -0.00271
O27 -0.00147 -0.00322 0.00588
O28 0.00008 -0.00728 -0.00980
O29 0.00077 -0.00019 0.00428
O30 -0.00160 0.00642 -0.00428
O31 0.00430 -0.00588 -0.00117
O32 0.00429 -0.00835 -0.00205
O33 -0.00991 -0.00980 0.00149
O34 -0.00808 -0.00714 0.00271
O35 0.00159 -0.00155 0.00216
O36 0.00789 -0.00883 0.00157
Si1 -0.01282 0.02005 0.01278
Si2 -0.00080 -0.00158 -0.00397
Si3 -0.01561 0.02226 0.02013
Ti1 0.04042 0.03132 0.01072
Ti2 0.04624 0.02635 0.00378
Ge1 -0.00035 0.01294 -0.00355
Ge2 -0.00012 -0.01067 -0.00105
Ge3 0.00518 -0.00505 -0.00444
Zr1 -0.00980 0.01636 -0.01866
Zr2 -0.00663 0.01201 -0.01852
Ba1 0.00034 0.00344 0.00354
Ba2 -0.00079 0.00291 -0.00132
Ba3 0.00668 -0.00176 0.01995
Ba4 0.00494 -0.00720 -0.02108
Ba5 -0.00026 -0.01364 -0.00115
Ba6 -0.00118 -0.01402 0.00015
Ba7 0.00670 -0.00972 -0.01978
Ba8 0.00639 -0.00264 0.01559
Ba9 -0.00045 0.00249 -0.00193
Ba10 0.00016 0.00098 0.00462
Ba11 -0.00186 0.03975 -0.00213
Ba12 -0.00317 0.04025 -0.00268
Pb1 -0.09034 -0.31398 0.02191
Pb2 -0.00168 0.01242 -0.00008

Pb1 moved by -0.00478 -0.01422 0.00000
O1 0.00145 -0.00597 0.00445
O2 -0.00119 0.00086 -0.00338
O3 0.00006 0.00663 0.00968
O4 0.00171 0.00333 -0.00569
O5 0.00451 0.01256 0.00510
O6 0.00130 0.00790 -0.00475
O7 0.01062 -0.00509 0.00559
O8 0.00505 -0.00518 -0.00434
O9 -0.00852 -0.00202 0.00483
O10 -0.00437 -0.00066 -0.00275
O11 -0.00013 -0.00357 0.00156
O12 -0.00169 0.00241 -0.00487
O13 0.00983 -0.02784 0.01831
O14 0.00943 -0.02852 -0.02409
O15 -0.04746 -0.05309 0.01071
O16 -0.04594 -0.04985 0.01102
O17 0.01048 -0.03085 -0.02550
O18 0.01075 -0.02934 0.01921
O19 -0.00053 0.00241 -0.00486
O20 0.00012 0.00248 0.00255
O21 -0.00312 -0.00011 -0.00267
O22 -0.00717 -0.00032 0.00997
O23 0.00661 -0.00252 -0.00623
O24 0.00814 -0.00540 0.00675
O25 0.00235 0.01133 -0.00324
O26 -0.00290 0.02042 0.01036
O27 0.00322 0.00585 -0.00343
O28 0.00212 0.00693 0.00530
O29 0.00287 -0.00280 -0.00744
O30 -0.00162 0.00766 -0.00003
O31 -0.00711 0.00878 -0.00228
O32 -0.00143 0.00166 -0.00247
O33 0.00822 0.00771 -0.00289
O34 0.00946 0.00956 -0.00110
O35 -0.00409 0.00836 0.00171
O36 -0.00395 0.00580 0.00051
Si1 0.01427 -0.02136 -0.01909
Si2 0.00028 0.00610 0.00294
Si3 0.01158 -0.02009 -0.01266
Ti1 -0.04252 -0.02937 -0.00502
Ti2 -0.03896 -0.03342 -0.01119
Ge1 -0.00412 0.00323 0.00235
Ge2 0.00054 -0.00054 0.00385
Ge3 0.00140 -0.01586 0.00113
Zr1 0.00716 -0.01096 0.01812
Zr2 0.00946 -0.01609 0.01815
Ba1 0.00028 -0.00069 -0.00409
Ba2 0.00050 -0.00273 0.00173
Ba3 -0.00672 0.00245 -0.01602
Ba4 -0.00651 0.00914 0.02023
Ba5 0.00110 0.01428 0.00027
Ba6 0.00056 0.01365 0.00121
Ba7 -0.00494 0.00668 0.02145
Ba8 -0.00665 0.00131 -0.01996
Ba9 0.00085 -0.00324 0.00112
Ba10 -0.00008 -0.00323 -0.00317
Ba11 0.00259 -0.04027 0.00262
Ba12 0.00215 -0.03872 0.00172
Pb1 0.08979 0.31276 -0.02166
Pb2 0.00089 -0.01247 0.00040

Pb1 moved by 0.00237 0.00695 0.01308
O1 0.00155 -0.00932 -0.00426
O2 -0.00095 0.00225 -0.00460
O3 -0.00309 -0.01367 -0.01229
O4 0.00413 0.00437 -0.00295
O5 0.00135 -0.00939 -0.00238
O6 -0.00147 -0.00447 0.00021
O7 -0.00393 0.00098 -0.00077
O8 -0.00143 0.00028 0.00335
O9 0.01273 -0.00327 -0.01516
O10 -0.00625 -0.00023 -0.00215
O11 -0.00148 -0.00181 -0.00264
O12 -0.00277 0.00464 -0.00661
O13 0.02211 -0.00796 0.04379
O14 -0.01718 0.03734 0.05069
O15 0.01572 0.02052 0.01133
O16 0.01522 0.01957 0.01315
O17 -0.02382 0.04777 0.06268
O18 0.02380 -0.01091 0.04554
O19 -0.00117 0.00472 -0.00657
O20 -0.00132 0.00385 -0.00212
O21 -0.00573 0.00007 -0.00209
O22 0.01383 -0.00120 -0.00922
O23 -0.00052 0.00424 0.00241
O24 -0.00665 0.00186 -0.00019
O25 -0.00011 -0.00141 0.00204
O26 -0.00638 -0.00277 0.00301
O27 0.00576 0.00677 -0.00058
O28 -0.00137 -0.01396 -0.01659
O29 0.00308 -0.00162 -0.00886
O30 -0.00157 0.00437 -0.00865
O31 0.00853 -0.01157 0.00236
O32 -0.00009 0.00104 0.00155
O33 -0.00367 -0.00412 0.00154
O34 -0.00193 -0.00180 0.00304
O35 -0.00279 0.00769 0.00565
O36 0.01219 -0.01475 0.00512
Si1 -0.02444 0.03511 0.02591
Si2 0.00325 0.00138 0.00106
Si3 -0.02716 0.03792 0.03379
Ti1 0.01420 0.01260 0.00461
Ti2 0.01879 0.00782 -0.00240
Ge1 -0.00542 0.00883 0.00311
Ge2 0.00321 -0.00702 0.00305
Ge3 0.00025 -0.00923 0.00217
Zr1 0.00870 -0.01810 0.02172
Zr2 0.01031 -0.02314 0.02132
Ba1 -0.00182 0.00261 0.00474
Ba2 0.00111 0.00244 0.00215
Ba3 0.01738 0.01150 0.02887
Ba4 -0.01673 -0.01557 0.01260
Ba5 -0.00026 -0.00588 -0.01217
Ba6 0.00024 -0.00640 -0.01129
Ba7 -0.01495 -0.01793 0.01472
Ba8 0.01660 0.01040 0.02446
Ba9 0.00140 0.00211 0.00166
Ba10 -0.00199 0.00033 0.00558
Ba11 0.00030 0.01943 -0.01103
Ba12 -0.00067 0.01963 -0.01173
Pb1 -0.04447 -0.13364 -0.29953
Pb2 -0.00219 0.00671 -0.01213

Pb1 moved by -0.00237 -0.00695 -0.01308
O1 0.00145 -0.00392 0.00877
O2 -0.00345 0.00203 0.00940
O3 0.00131 0.01316 0.01653
O4 -0.00537 -0.00658 0.00092
O5 0.00468 0.00399 -0.00076
O6 -0.00002 0.00245 -0.00258
O7 0.00541 -0.00037 -0.00104
O8 0.00086 -0.00340 -0.00267
O9 -0.01337 0.00114 0.00916
O10 0.00502 0.00031 0.00207
O11 0.00062 -0.00252 0.00322
O12 0.00155 -0.00346 0.00634
O13 -0.02452 0.01142 -0.04573
O14 0.02071 -0.04177 -0.05609
O15 -0.01772 -0.02148 -0.01259
O16 -0.01400 -0.01864 -0.01233
O17 0.02040 -0.04251 -0.05591
O18 -0.02142 0.00734 -0.04291
O19 0.00225 -0.00433 0.00701
O20 0.00097 0.00331 0.00404
O21 0.00761 0.00151 0.00200
O22 -0.01223 0.00251 0.01418
O23 0.00195 -0.00027 -0.00474
O24 0.00276 -0.00043 -0.00014
O25 0.00110 0.00564 -0.00080
O26 -0.00296 0.01134 0.00472
O27 -0.00399 -0.00415 0.00309
O28 0.00360 0.01351 0.01209
O29 0.00055 -0.00141 0.00575
O30 -0.00167 0.00964 0.00440
O31 -0.01141 0.01458 -0.00586
O32 0.00292 -0.00776 -0.00610
O33 0.00190 0.00201 -0.00292
O34 0.00338 0.00424 -0.00144
O35 0.00031 -0.00087 -0.00176
O36 -0.00818 0.01161 -0.00299
Si1 0.02614 -0.03674 -0.03246
Si2 -0.00376 0.00312 -0.00214
Si3 0.02288 -0.03542 -0.02608
Ti1 -0.01589 -0.01045 0.00111
Ti2 -0.01194 -0.01510 -0.00502
Ge1 0.00095 0.00726 -0.00416
Ge2 -0.00280 -0.00418 -0.00019
Ge3 0.00633 -0.01160 -0.00562
Zr1 -0.01133 0.02364 -0.02226
Zr2 -0.00750 0.01893 -0.02170
Ba1 0.00245 0.00013 -0.00524
Ba2 -0.00140 -0.00229 -0.00171
Ba3 -0.01714 -0.01060 -0.02472
Ba4 0.01501 0.01723 -0.01352
Ba5 0.00107 0.00645 0.01127
Ba6 -0.00084 0.00610 0.01266
Ba7 0.01687 0.01518 -0.01298
Ba8 -0.01715 -0.01195 -0.02906
Ba9 -0.00099 -0.00283 -0.00250
Ba10 0.00206 -0.00256 -0.00416
Ba11 0.00033 -0.01937 0.01162
Ba12 -0.00025 -0.01868 0.01066
Pb1 0.04447 0.13262 0.29949
Pb2 0.00140 -0.00676 0.01245

Pb2 moved by 0.01500 0.00000 0.00000
O1 -0.00235 -0.00511 0.00292
O2 -0.00725 0.00584 0.00649
O3 -0.00707 0.00172 -0.00266
O4 -0.00926 -0.00168 0.00139
O5 -0.01110 0.00067 0.00464
O6 -0.01072 0.00039 -0.00493
O7 0.00109 -0.01037 0.00479
O8 0.00228 -0.00753 -0.00286
O9 0.00176 0.00578 -0.00833
O10 0.00708 0.00209 0.00000
O11 0.00397 -0.00469 -0.00002
O12 0.00331 -0.00136 0.00468
O13 -0.00516 0.00744 -0.00263
O14 -0.00554 0.00706 0.00029
O15 -0.01271 -0.00424 -0.00185
O16 -0.01092 -0.00364 -0.00129
O17 -0.00576 0.00761 0.00178
O18 -0.00373 0.00561 -0.00153
O19 0.00423 -0.00194 0.00561
O20 0.00387 0.00145 0.00080
O21 0.00883 0.00305 -0.00002
O22 0.00329 0.00745 -0.00287
O23 0.00273 -0.00477 -0.00439
O24 -0.00048 -0.01084 0.00602
O25 -0.00958 0.00372 -0.00348
O26 -0.01924 0.00746 0.00958
O27 -0.00818 0.00062 0.00360
O28 -0.00513 0.00167 -0.00701
O29 -0.00322 0.00199 0.00243
O30 -0.00545 0.00852 -0.00149
O31 0.01896 -0.01758 0.01658
O32 0.04225 -0.02452 -0.03985
O33 0.05578 0.03287 0.01066
O34 0.05679 0.03314 0.01033
O35 0.03965 -0.01688 -0.03392
O36 0.02215 -0.02047 0.01947
Si1 0.01594 -0.01724 0.01072
Si2 -0.01147 0.00628 0.00016
Si3 0.01348 -0.01521 0.01760
Ti1 0.04173 0.02662 -0.00470
Ti2 0.04573 0.02129 -0.00996
Ge1 0.00960 0.00546 -0.00169
Ge2 -0.01146 -0.00110 0.00098
Ge3 0.01538 -0.01296 -0.00279
Zr1 0.00762 -0.01713 -0.01925
Zr2 0.01109 -0.02188 -0.01999
Ba1 -0.00395 0.00934 -0.01243
Ba2 -0.00237 0.00764 0.02314
Ba3 0.00446 -0.00072 0.00171
Ba4 0.00306 -0.00090 -0.00043
Ba5 -0.01373 0.00600 -0.00068
Ba6 -0.01439 0.00486 0.00070
Ba7 0.00489 -0.00324 0.00075
Ba8 0.00435 -0.00181 -0.00242
Ba9 -0.00240 0.00694 0.02200
Ba10 -0.00441 0.00683 -0.01111
Ba11 0.03767 -0.01410 0.00053
Ba12 0.03820 -0.01426 0.00000
Pb1 0.01186 -0.00565 -0.00125
Pb2 -0.33604 0.01444 0.01555

Pb2 moved by -0.01500 0.00000 0.00000
O1 0.00533 -0.00820 0.00164
O2 0.00285 -0.00156 -0.00164
O3 0.00529 -0.00229 0.00693
O4 0.00802 -0.00055 -0.00336
O5 0.01710 -0.00612 -0.00771
O6 0.00926 -0.00243 0.00267
O7 0.00039 0.01105 -0.00667
O8 -0.00284 0.00439 0.00349
O9 -0.00246 -0.00794 0.00240
O10 -0.00832 -0.00201 -0.00009
O11 -0.00479 0.00034 0.00057
O12 -0.00452 0.00250 -0.00494
O13 0.00383 -0.00563 0.00182
O14 0.00599 -0.00741 -0.00128
O15 0.01035 0.00317 0.00098
O16 0.01248 0.00465 0.00176
O17 0.00564 -0.00682 0.00023
O18 0.00503 -0.00756 0.00304
O19 -0.00315 0.00236 -0.00518
O20 -0.00425 0.00573 0.00114
O21 -0.00695 -0.00147 -0.00006
O22 -0.00163 -0.00612 0.00776
O23 -0.00131 0.00876 0.00210
O24 -0.00340 0.01221 -0.00628
O25 0.01055 0.00053 0.00460
O26 0.00992 0.00117 -0.00192
O27 0.00994 0.00201 -0.00115
O28 0.00735 -0.00205 0.00249
O29 0.00687 -0.00500 -0.00559
O30 0.00223 0.00556 -0.00281
O31 -0.02182 0.02129 -0.02087
O32 -0.03902 0.01644 0.03323
O33 -0.05296 -0.03045 -0.01098
O34 -0.06020 -0.03540 -0.00978
O35 -0.04252 0.02510 0.03991
O36 -0.01812 0.01661 -0.01653
Si1 -0.01438 0.01580 -0.01700
Si2 0.01097 -0.00175 -0.00120
Si3 -0.01761 0.01750 -0.01016
Ti1 -0.04354 -0.02441 0.01041
Ti2 -0.03874 -0.02861 0.00255
Ge1 -0.01407 0.01071 0.00050
Ge2 0.01186 -0.01013 0.00183
Ge3 -0.00879 -0.00795 -0.00052
Zr1 -0.01039 0.02283 0.01865
Zr2 -0.00815 0.01749 0.01967
Ba1 0.00451 -0.00658 0.01184
Ba2 0.00218 -0.00748 -0.02283
Ba3 -0.00450 0.00147 0.00213
Ba4 -0.00466 0.00274 -0.00047
Ba5 0.01445 -0.00521 -0.00018
Ba6 0.01391 -0.00537 0.00063
Ba7 -0.00309 0.00031 0.00096
Ba8 -0.00462 0.00041 -0.00186
Ba9 0.00271 -0.00768 -0.02272
Ba10 0.00455 -0.00909 0.01262
Ba11 -0.03758 0.01449 -0.00006
Ba12 -0.03857 0.01489 -0.00095
Pb1 -0.01205 0.00510 0.00149
Pb2 0.33546 -0.01434 -0.01525

Pb2 moved by 0.00478 0.01422 0.00000
O1 0.00125 -0.00559 0.00401
O2 -0.00131 0.00021 -0.00233
O3 0.00704 0.00119 0.01031
O4 0.00297 -0.00035 -0.00359
O5 -0.00699 0.00413 0.00584
O6 -0.00668 0.00349 -0.00638
O7 -0.00185 -0.01464 0.00493
O8 -0.00248 -0.00950 -0.00306
O9 -0.00119 -0.00815 0.00494
O10 -0.00266 -0.00371 -0.00487
O11 -0.00042 -0.00316 0.00182
O12 -0.00162 0.00115 -0.00565
O13 0.00219 -0.00389 -0.00075
O14 0.00590 -0.00768 -0.00087
O15 -0.00978 -0.00894 -0.00248
O16 -0.00824 -0.00831 -0.00207
O17 0.00549 -0.00712 0.00055
O18 0.00364 -0.00558 0.00021
O19 -0.00045 0.00122 -0.00552
O20 -0.00013 0.00298 0.00289
O21 -0.00109 -0.00348 -0.00452
O22 -0.00031 -0.00640 0.01037
O23 -0.00130 -0.00683 -0.00447
O24 -0.00377 -0.01520 0.00622
O25 -0.00570 0.00699 -0.00496
O26 -0.01451 0.01092 0.01078
O27 0.00441 0.00204 -0.00123
O28 0.00893 0.00131 0.00562
O29 0.00272 -0.00333 -0.00618
O30 -0.00184 0.00810 -0.00039
O31 -0.01175 0.03118 -0.02313
O32 -0.00857 0.02375 0.01833
O33 0.04741 0.05235 0.01131
O34 0.04626 0.05258 0.01036
O35 -0.01222 0.03149 0.02425
O36 -0.00628 0.02563 -0.01714
Si1 -0.01254 0.01992 -0.02075
Si2 0.00202 0.00570 0.00386
Si3 -0.01549 0.02140 -0.01342
Ti1 0.04322 0.02968 -0.00526
Ti2 0.04606 0.02451 -0.01041
Ge1 -0.00221 0.00275 0.00151
Ge2 0.00218 -0.00078 0.00434
Ge3 0.00336 -0.01612 0.00039
Zr1 -0.00961 0.01686 0.01654
Zr2 -0.00710 0.01107 0.01734
Ba1 0.00651 -0.00042 -0.01779
Ba2 0.00629 -0.00797 0.02153
Ba3 0.00016 0.00258 -0.00191
Ba4 -0.00129 0.00377 0.00112
Ba5 -0.00129 0.03926 0.00134
Ba6 -0.00243 0.03905 0.00348
Ba7 0.00031 0.00129 0.00236
Ba8 -0.00002 0.00147 -0.00600
Ba9 0.00619 -0.00902 0.01990
Ba10 0.00626 -0.00233 -0.01709
Ba11 -0.00089 -0.01413 0.00126
Ba12 -0.00200 -0.01359 0.00058
Pb1 -0.00117 0.01210 0.00041
Pb2 -0.09362 -0.30588 -0.03645

Pb2 moved by -0.00478 -0.01422 0.00000
O1 0.00172 -0.00771 0.00055
O2 -0.00308 0.00406 0.00717
O3 -0.00878 -0.00174 -0.00605
O4 -0.00420 -0.00190 0.00157
O5 0.01290 -0.00946 -0.00889
O6 0.00523 -0.00556 0.00408
O7 0.00341 0.01519 -0.00680
O8 0.00191 0.00639 0.00363
O9 0.00045 0.00598 -0.01088
O10 0.00147 0.00380 0.00473
O11 -0.00041 -0.00119 -0.00128
O12 0.00039 0.00000 0.00534
O13 -0.00355 0.00566 -0.00005
O14 -0.00541 0.00733 -0.00013
O15 0.00747 0.00780 0.00162
O16 0.00975 0.00938 0.00253
O17 -0.00565 0.00790 0.00148
O18 -0.00231 0.00365 0.00129
O19 0.00154 -0.00081 0.00598
O20 -0.00026 0.00420 -0.00095
O21 0.00293 0.00505 0.00449
O22 0.00200 0.00774 -0.00547
O23 0.00274 0.01081 0.00224
O24 -0.00020 0.01667 -0.00649
O25 0.00666 -0.00270 0.00611
O26 0.00528 -0.00241 -0.00313
O27 -0.00266 0.00061 0.00373
O28 -0.00675 -0.00170 -0.01013
O29 0.00092 0.00032 0.00304
O30 -0.00138 0.00596 -0.00390
O31 0.00803 -0.02766 0.01848
O32 0.01188 -0.03034 -0.02336
O33 -0.04288 -0.05009 -0.01148
O34 -0.05129 -0.05451 -0.00993
O35 0.00922 -0.02479 -0.01984
O36 0.01108 -0.02923 0.02035
Si1 0.01401 -0.02135 0.01444
Si2 -0.00253 -0.00116 -0.00482
Si3 0.01144 -0.01911 0.02088
Ti1 -0.04481 -0.02763 0.01096
Ti2 -0.03928 -0.03167 0.00300
Ge1 -0.00228 0.01339 -0.00266
Ge2 -0.00178 -0.01046 -0.00159
Ge3 0.00323 -0.00476 -0.00375
Zr1 0.00692 -0.01101 -0.01708
Zr2 0.00998 -0.01559 -0.01773
Ba1 -0.00588 0.00309 0.01716
Ba2 -0.00655 0.00827 -0.02115
Ba3 -0.00021 -0.00181 0.00575
Ba4 -0.00028 -0.00195 -0.00200
Ba5 0.00204 -0.03920 -0.00221
Ba6 0.00189 -0.03884 -0.00212
Ba7 0.00147 -0.00420 -0.00066
Ba8 -0.00024 -0.00288 0.00171
Ba9 -0.00582 0.00814 -0.02069
Ba10 -0.00620 0.00016 0.01865
Ba11 0.00170 0.01422 -0.00078
Ba12 0.00090 0.01452 -0.00155
Pb1 0.00097 -0.01264 -0.00017
Pb2 0.09310 0.30580 0.03676

Pb2 moved by 0.00237 0.00695 0.01308
O1 0.00240 -0.00598 0.00091
O2 0.00085 -0.00471 -0.00966
O3 -0.00541 0.00248 -0.00196
O4 0.00980 0.00022 -0.00573
O5 -0.00216 0.00256 0.00534
O6 -0.00539 0.00105 -0.00276
O7 0.00019 -0.00782 0.00440
O8 -0.00181 -0.00622 -0.00196
O9 0.00090 0.00456 -0.00951
O10 -0.00736 -0.00909 -0.00706
O11 -0.00071 -0.00097 -0.00418
O12 -0.00324 0.00057 -0.01253
O13 0.00386 -0.00828 0.00390
O14 -0.00427 0.00545 0.00194
O15 -0.00692 -0.00573 -0.00019
O16 -0.00529 -0.00492 0.00029
O17 -0.00437 0.00585 0.00342
O18 0.00518 -0.01011 0.00486
O19 -0.00168 0.00129 -0.01285
O20 -0.00023 0.00560 -0.00338
O21 -0.00618 -0.00917 -0.00640
O22 0.00221 0.00648 -0.00393
O23 -0.00058 -0.00318 -0.00313
O24 -0.00199 -0.00792 0.00552
O25 -0.00424 0.00436 -0.00115
O26 -0.00977 0.00931 0.01033
O27 0.01145 0.00275 -0.00322
O28 -0.00350 0.00251 -0.00618
O29 0.00487 -0.00815 -0.01364
O30 -0.00075 0.00773 -0.00352
O31 0.00803 -0.00792 0.02400
O32 -0.03350 0.03375 0.07021
O33 0.02907 0.03047 0.02209
O34 0.03021 0.03203 0.02300
O35 -0.04157 0.04593 0.08093
O36 0.01137 -0.01060 0.02632
Si1 0.01095 -0.01436 0.01094
Si2 0.00609 0.00598 0.00715
Si3 0.00809 -0.01220 0.01765
Ti1 0.02605 0.01813 -0.00341
Ti2 0.02968 0.01332 -0.00888
Ge1 -0.00553 0.00445 0.00337
Ge2 0.00550 -0.00178 0.00802
Ge3 0.00020 -0.01432 0.00230
Zr1 -0.02015 0.03974 0.03807
Zr2 -0.01842 0.03376 0.03982
Ba1 -0.00953 -0.01181 0.00892
Ba2 0.02257 0.00828 0.03484
Ba3 0.00201 0.00127 0.00299
Ba4 -0.00258 0.00131 0.00307
Ba5 -0.00193 0.01878 -0.00921
Ba6 -0.00246 0.01916 -0.00772
Ba7 -0.00099 -0.00116 0.00435
Ba8 0.00192 0.00017 -0.00111
Ba9 0.02290 0.00750 0.03454
Ba10 -0.00927 -0.01408 0.00855
Ba11 -0.00028 -0.00717 -0.01118
Ba12 -0.00138 -0.00667 -0.01192
Pb1 0.00025 0.00526 -0.01191
Pb2 -0.03318 -0.18771 -0.33372

Pb2 moved by -0.00237 -0.00695 -0.01308
O1 0.00057 -0.00734 0.00364
O2 -0.00519 0.00896 0.01448
O3 0.00365 -0.00308 0.00619
O4 -0.01111 -0.00247 0.00372
O5 0.00815 -0.00791 -0.00843
O6 0.00393 -0.00312 0.00039
O7 0.00129 0.00841 -0.00624
O8 0.00123 0.00309 0.00264
O9 -0.00162 -0.00674 0.00361
O10 0.00613 0.00911 0.00695
O11 -0.00012 -0.00342 0.00477
O12 0.00200 0.00056 0.01232
O13 -0.00526 0.01015 -0.00478
O14 0.00472 -0.00579 -0.00295
O15 0.00455 0.00457 -0.00070
O16 0.00687 0.00601 0.00020
O17 0.00423 -0.00508 -0.00138
O18 -0.00382 0.00809 -0.00328
O19 0.00279 -0.00086 0.01322
O20 -0.00014 0.00161 0.00528
O21 0.00805 0.01082 0.00633
O22 -0.00053 -0.00512 0.00879
O23 0.00203 0.00716 0.00080
O24 -0.00191 0.00938 -0.00583
O25 0.00521 -0.00009 0.00239
O26 0.00046 -0.00077 -0.00265
O27 -0.00962 -0.00009 0.00571
O28 0.00570 -0.00286 0.00171
O29 -0.00129 0.00516 0.01051
O30 -0.00247 0.00636 -0.00076
O31 -0.01108 0.01147 -0.02757
O32 0.04098 -0.04417 -0.08052
O33 -0.02837 -0.03083 -0.02362
O34 -0.03122 -0.03127 -0.02121
O35 0.03438 -0.03531 -0.07128
O36 -0.00718 0.00694 -0.02410
Si1 -0.00941 0.01290 -0.01715
Si2 -0.00655 -0.00138 -0.00825
Si3 -0.01221 0.01452 -0.01029
Ti1 -0.02798 -0.01620 0.00904
Ti2 -0.02257 -0.02037 0.00156
Ge1 0.00104 0.01176 -0.00446
Ge2 -0.00514 -0.00953 -0.00514
Ge3 0.00639 -0.00662 -0.00571
Zr1 0.01767 -0.03425 -0.03884
Zr2 0.02108 -0.03793 -0.03997
Ba1 0.01020 0.01464 -0.00942
Ba2 -0.02335 -0.00817 -0.03496
Ba3 -0.00206 -0.00048 0.00082
Ba4 0.00100 0.00054 -0.00399
Ba5 0.00262 -0.01817 0.00846
Ba6 0.00200 -0.01948 0.00893
Ba7 0.00278 -0.00178 -0.00261
Ba8 -0.00218 -0.00160 -0.00315
Ba9 -0.02202 -0.00819 -0.03482
Ba10 0.00930 0.01176 -0.00714
Ba11 0.00108 0.00722 0.01162
Ba12 0.00029 0.00764 0.01099
Pb1 -0.00044 -0.00581 0.01216
Pb2 0.03243 0.18750 0.33399
```

### The stretched cell

Its vectors, as rows in Å, are:

```
10.0425   0.0052  -0.0023
 3.2428   9.6637   0.0030
 1.6224   4.7740   8.9864
```

It returned this stress in GPa, positive in tension:

```
 1.0719  -0.0036   0.0004
-0.0036   1.0709  -0.0003
 0.0004  -0.0003   1.0665
```

So its pressure is -1.0700 GPa from the relaxed cell's 0.0003, at a volume +1.20% from it. The largest force left on an atom is 11.2 meV/Å. Its displaced cells returned these forces in eV/Å, with the shifts in Å:

```
at rest
O1 0.00151 -0.00673 0.00199
O2 -0.00225 0.00191 0.00243
O3 -0.00076 -0.00016 0.00247
O4 -0.00048 -0.00079 -0.00091
O5 0.00284 -0.00265 -0.00154
O6 -0.00067 -0.00102 -0.00129
O7 0.00071 0.00020 -0.00070
O8 -0.00025 -0.00148 0.00035
O9 -0.00012 -0.00091 -0.00299
O10 -0.00050 0.00026 -0.00016
O11 -0.00038 -0.00238 0.00058
O12 -0.00064 0.00053 -0.00013
O13 -0.00063 0.00082 -0.00036
O14 0.00032 -0.00025 -0.00057
O15 -0.00125 -0.00058 -0.00043
O16 0.00085 0.00052 0.00023
O17 -0.00015 0.00047 0.00107
O18 0.00060 -0.00092 0.00070
O19 0.00055 0.00027 0.00018
O20 -0.00025 0.00384 0.00063
O21 0.00080 0.00057 0.00003
O22 0.00057 0.00053 0.00251
O23 0.00062 0.00200 -0.00115
O24 -0.00185 0.00077 -0.00026
O25 0.00047 0.00208 0.00085
O26 -0.00438 0.00420 0.00373
O27 0.00066 0.00094 0.00115
O28 0.00092 -0.00034 -0.00262
O29 0.00187 -0.00135 -0.00162
O30 -0.00167 0.00722 -0.00186
O31 -0.00138 0.00151 -0.00178
O32 0.00139 -0.00333 -0.00223
O33 -0.00088 -0.00108 -0.00070
O34 0.00077 0.00121 0.00082
O35 -0.00120 0.00337 0.00191
O36 0.00193 -0.00156 0.00113
Si1 0.00081 -0.00066 -0.00322
Si2 -0.00027 0.00236 -0.00072
Si3 -0.00199 0.00112 0.00376
Ti1 -0.00092 0.00094 0.00259
Ti2 0.00341 -0.00325 -0.00346
Ge1 -0.00219 0.00816 -0.00033
Ge2 0.00029 -0.00592 0.00158
Ge3 0.00317 -0.01055 -0.00190
Zr1 -0.00143 0.00275 -0.00036
Zr2 0.00157 -0.00205 -0.00012
Ba1 0.00028 0.00128 -0.00014
Ba2 -0.00015 0.00009 0.00015
Ba3 -0.00001 0.00033 0.00170
Ba4 -0.00080 0.00086 -0.00039
Ba5 0.00037 0.00033 -0.00035
Ba6 -0.00025 -0.00025 0.00058
Ba7 0.00094 -0.00137 0.00078
Ba8 -0.00012 -0.00062 -0.00191
Ba9 0.00019 -0.00037 -0.00036
Ba10 0.00005 -0.00102 0.00055
Ba11 0.00033 0.00004 0.00023
Ba12 -0.00046 0.00044 -0.00041
Pb1 -0.00010 -0.00026 0.00010
Pb2 -0.00041 -0.00002 0.00018

O1 moved by 0.01500 0.00001 0.00000
O1 -0.11131 0.09587 -0.05149
O2 0.01129 -0.03109 -0.00947
O3 0.01819 0.00687 0.00999
O4 -0.00138 0.02028 -0.00791
O5 -0.00133 -0.00409 -0.00761
O6 -0.00132 -0.00638 0.00432
O7 0.00291 -0.00062 -0.00128
O8 0.00170 -0.00142 0.00070
O9 0.00672 -0.00666 0.00864
O10 0.00314 0.00064 -0.00057
O11 0.00398 -0.00233 0.00152
O12 0.00232 0.00157 0.00074
O13 -0.00080 0.00324 -0.00142
O14 0.00037 0.00190 0.00111
O15 -0.00241 -0.00100 -0.00068
O16 -0.00094 0.00017 0.00202
O17 -0.00340 0.00082 0.00265
O18 -0.00081 -0.00063 -0.00183
O19 0.00320 -0.00346 0.00143
O20 0.00000 -0.00055 0.00089
O21 0.00256 0.00084 -0.00008
O22 0.00626 0.00061 0.00268
O23 0.00173 0.00076 -0.00136
O24 -0.00219 -0.00065 -0.00105
O25 -0.00056 0.00315 0.00041
O26 -0.00431 0.00464 0.00360
O27 -0.00211 0.00022 0.00030
O28 -0.00275 -0.00197 -0.00223
O29 0.00128 0.00099 -0.00061
O30 -0.00174 0.00983 -0.00192
O31 0.00370 0.00072 -0.00019
O32 0.00336 -0.00223 -0.00405
O33 0.00027 -0.00082 -0.00154
O34 0.00264 0.00128 0.00129
O35 0.00065 0.00076 -0.00030
O36 0.00207 -0.00377 0.00283
Si1 -0.00687 -0.00620 -0.00855
Si2 -0.00517 0.00196 -0.00187
Si3 0.00383 0.00661 -0.00237
Ti1 -0.00117 0.00176 0.00434
Ti2 0.00130 -0.00056 -0.00505
Ge1 0.07108 -0.08255 0.05131
Ge2 -0.00261 -0.00289 0.00131
Ge3 0.00642 -0.01241 -0.00183
Zr1 -0.00772 -0.00370 0.00081
Zr2 -0.00305 0.00686 0.00995
Ba1 -0.00008 0.00575 -0.00053
Ba2 -0.00635 0.00224 -0.00117
Ba3 -0.00086 -0.00320 0.00832
Ba4 0.00456 -0.00231 -0.00472
Ba5 -0.00082 0.00072 -0.00129
Ba6 -0.00192 0.00059 0.00148
Ba7 0.00281 -0.00075 0.00013
Ba8 0.00669 0.00241 0.00017
Ba9 -0.00057 -0.00002 -0.00044
Ba10 -0.00335 0.00032 -0.00024
Ba11 0.00135 -0.00110 -0.00172
Ba12 0.00197 -0.00045 0.00090
Pb1 0.00378 -0.00152 0.00016
Pb2 -0.00421 0.00099 0.00139

O1 moved by -0.01500 -0.00001 0.00000
O1 0.11574 -0.10751 0.05456
O2 -0.01583 0.03449 0.01419
O3 -0.01932 -0.00705 -0.00493
O4 0.00068 -0.02174 0.00602
O5 0.00709 -0.00126 0.00435
O6 -0.00006 0.00428 -0.00684
O7 -0.00149 0.00102 -0.00014
O8 -0.00219 -0.00156 -0.00001
O9 -0.00704 0.00491 -0.01480
O10 -0.00416 -0.00013 0.00025
O11 -0.00475 -0.00246 -0.00039
O12 -0.00357 -0.00056 -0.00100
O13 -0.00045 -0.00159 0.00067
O14 0.00023 -0.00236 -0.00221
O15 -0.00010 -0.00015 -0.00018
O16 0.00263 0.00086 -0.00157
O17 0.00311 0.00011 -0.00049
O18 0.00201 -0.00120 0.00324
O19 -0.00210 0.00401 -0.00106
O20 -0.00048 0.00827 0.00037
O21 -0.00092 0.00032 0.00015
O22 -0.00516 0.00052 0.00234
O23 -0.00048 0.00325 -0.00095
O24 -0.00146 0.00219 0.00056
O25 0.00149 0.00101 0.00128
O26 -0.00446 0.00376 0.00385
O27 0.00342 0.00167 0.00200
O28 0.00464 0.00128 -0.00298
O29 0.00247 -0.00369 -0.00261
O30 -0.00161 0.00461 -0.00180
O31 -0.00649 0.00228 -0.00331
O32 -0.00057 -0.00449 -0.00041
O33 -0.00201 -0.00133 0.00014
O34 -0.00112 0.00114 0.00036
O35 -0.00306 0.00598 0.00412
O36 0.00180 0.00065 -0.00057
Si1 0.00854 0.00485 0.00207
Si2 0.00462 0.00280 0.00046
Si3 -0.00785 -0.00437 0.00990
Ti1 -0.00075 0.00017 0.00085
Ti2 0.00554 -0.00595 -0.00184
Ge1 -0.07663 0.09711 -0.05080
Ge2 0.00318 -0.00898 0.00184
Ge3 -0.00006 -0.00870 -0.00199
Zr1 0.00471 0.00920 -0.00152
Zr2 0.00622 -0.01099 -0.01022
Ba1 -0.00022 -0.00308 0.00056
Ba2 0.00605 -0.00201 0.00148
Ba3 0.00114 0.00388 -0.00508
Ba4 -0.00627 0.00396 0.00382
Ba5 0.00155 -0.00005 0.00059
Ba6 0.00142 -0.00111 -0.00034
Ba7 -0.00089 -0.00204 0.00143
Ba8 -0.00702 -0.00362 -0.00400
Ba9 0.00094 -0.00070 -0.00027
Ba10 0.00346 -0.00239 0.00136
Ba11 -0.00066 0.00118 0.00218
Ba12 -0.00288 0.00133 -0.00170
Pb1 -0.00395 0.00098 0.00004
Pb2 0.00338 -0.00100 -0.00106

O1 moved by 0.00477 0.01422 0.00000
O1 0.05849 -0.31044 0.10408
O2 -0.02858 0.02405 0.01458
O3 0.01287 -0.00053 0.00663
O4 0.02282 0.04280 -0.01944
O5 -0.00023 -0.00685 0.00339
O6 -0.00448 -0.00177 -0.00571
O7 0.00108 0.00083 -0.00216
O8 0.00126 -0.00211 0.00190
O9 -0.00370 -0.00470 -0.00477
O10 -0.00204 -0.00015 0.00082
O11 0.00088 -0.00438 0.00031
O12 0.00236 0.00032 0.00109
O13 0.00109 0.00991 -0.00143
O14 0.00267 0.00171 0.00259
O15 -0.00099 0.00026 -0.00150
O16 0.00117 0.00094 0.00472
O17 -0.00055 -0.00255 -0.00102
O18 0.00055 -0.00288 0.00395
O19 -0.00196 0.00420 -0.00092
O20 -0.00442 0.00634 0.00059
O21 0.00379 0.00515 -0.00002
O22 0.00242 0.00208 0.00268
O23 0.00003 0.00316 -0.00152
O24 -0.00360 0.00049 0.00196
O25 0.00124 0.00363 0.00117
O26 -0.00409 0.00444 0.00207
O27 0.00235 0.00488 0.00213
O28 -0.00245 0.00751 -0.01394
O29 0.00362 0.00582 -0.00070
O30 0.00083 0.01075 -0.00383
O31 0.00094 -0.00032 0.00088
O32 0.00381 -0.00485 -0.00534
O33 -0.00205 -0.00191 -0.00049
O34 0.00086 0.00172 0.00006
O35 -0.00295 0.00596 0.00470
O36 -0.00026 -0.00059 -0.00133
Si1 -0.00452 -0.00344 -0.00676
Si2 -0.00140 0.00543 -0.00145
Si3 0.00532 0.00390 0.01177
Ti1 -0.00027 0.00038 -0.00112
Ti2 0.00424 -0.00551 -0.00037
Ge1 -0.06201 0.21344 -0.09926
Ge2 0.00228 -0.01054 0.00159
Ge3 0.00099 -0.01659 -0.00080
Zr1 -0.02031 -0.01249 0.00239
Zr2 0.00679 -0.01039 -0.01123
Ba1 0.00224 0.00808 -0.00096
Ba2 0.00172 0.00304 0.00129
Ba3 -0.00343 0.00546 0.00657
Ba4 -0.00294 0.00539 -0.00851
Ba5 0.00066 -0.00015 -0.00076
Ba6 -0.00011 -0.00041 -0.00040
Ba7 0.00152 -0.00812 0.00162
Ba8 0.00722 0.02244 0.00733
Ba9 0.00135 -0.00393 0.00024
Ba10 -0.00022 -0.00170 0.00122
Ba11 -0.00005 0.00155 -0.00163
Ba12 -0.00090 0.00113 0.00456
Pb1 -0.00086 -0.00083 -0.00230
Pb2 -0.00010 0.00095 0.00076

O1 moved by -0.00477 -0.01422 0.00000
O1 -0.06257 0.30580 -0.10859
O2 0.02447 -0.02026 -0.00982
O3 -0.01436 0.00010 -0.00170
O4 -0.02429 -0.04546 0.01817
O5 0.00596 0.00143 -0.00673
O6 0.00310 -0.00015 0.00301
O7 0.00032 -0.00042 0.00075
O8 -0.00177 -0.00086 -0.00121
O9 0.00348 0.00280 -0.00116
O10 0.00102 0.00068 -0.00115
O11 -0.00165 -0.00037 0.00087
O12 -0.00366 0.00078 -0.00138
O13 -0.00232 -0.00821 0.00081
O14 -0.00196 -0.00225 -0.00370
O15 -0.00147 -0.00139 0.00065
O16 0.00050 0.00006 -0.00425
O17 0.00025 0.00347 0.00321
O18 0.00065 0.00105 -0.00252
O19 0.00305 -0.00363 0.00127
O20 0.00384 0.00132 0.00067
O21 -0.00226 -0.00400 0.00010
O22 -0.00127 -0.00105 0.00234
O23 0.00121 0.00085 -0.00078
O24 -0.00012 0.00100 -0.00243
O25 -0.00030 0.00054 0.00049
O26 -0.00467 0.00395 0.00537
O27 -0.00100 -0.00297 0.00015
O28 0.00426 -0.00808 0.00849
O29 0.00015 -0.00849 -0.00261
O30 -0.00413 0.00366 0.00006
O31 -0.00369 0.00333 -0.00445
O32 -0.00106 -0.00175 0.00092
O33 0.00029 -0.00024 -0.00093
O34 0.00065 0.00070 0.00158
O35 0.00054 0.00079 -0.00089
O36 0.00410 -0.00254 0.00360
Si1 0.00611 0.00218 0.00036
Si2 0.00088 -0.00074 0.00002
Si3 -0.00924 -0.00158 -0.00423
Ti1 -0.00161 0.00162 0.00632
Ti2 0.00261 -0.00106 -0.00649
Ge1 0.06443 -0.20685 0.10656
Ge2 -0.00163 -0.00130 0.00157
Ge3 0.00531 -0.00451 -0.00294
Zr1 0.01762 0.01794 -0.00310
Zr2 -0.00362 0.00623 0.01094
Ba1 -0.00174 -0.00542 0.00068
Ba2 -0.00197 -0.00288 -0.00099
Ba3 0.00354 -0.00470 -0.00329
Ba4 0.00116 -0.00402 0.00744
Ba5 0.00010 0.00080 0.00002
Ba6 -0.00039 -0.00010 0.00155
Ba7 0.00030 0.00535 -0.00006
Ba8 -0.00707 -0.02153 -0.01028
Ba9 -0.00094 0.00318 -0.00091
Ba10 0.00032 -0.00032 -0.00012
Ba11 0.00073 -0.00144 0.00213
Ba12 -0.00004 -0.00029 -0.00539
Pb1 0.00062 0.00030 0.00240
Pb2 -0.00070 -0.00101 -0.00040

O1 moved by 0.00236 0.00695 0.01308
O1 -0.01511 -0.04515 -0.07033
O2 -0.02292 0.02501 0.00348
O3 0.00971 0.00057 0.00200
O4 0.00326 0.00601 -0.01249
O5 -0.00508 0.00343 0.02765
O6 0.00221 -0.00837 0.00003
O7 0.00093 -0.00081 0.00092
O8 0.00201 -0.00121 0.00302
O9 0.00746 -0.00730 0.00158
O10 -0.00177 0.00031 0.00035
O11 -0.00034 -0.00304 -0.00080
O12 0.00120 0.00133 -0.00164
O13 0.00023 0.00482 0.00102
O14 0.00178 0.00117 0.00164
O15 -0.00202 -0.00136 0.00045
O16 0.00360 0.00363 0.00621
O17 -0.00051 -0.00144 0.00654
O18 0.00003 -0.00087 0.00457
O19 -0.00159 0.00354 -0.00145
O20 -0.00258 0.00517 -0.00120
O21 0.00097 0.00242 -0.00041
O22 0.00142 0.00197 0.00210
O23 0.00044 0.00235 -0.00146
O24 -0.00490 0.00413 -0.00067
O25 0.00122 0.00287 0.00337
O26 -0.00443 0.00342 0.00480
O27 0.00153 0.00435 0.00196
O28 -0.00025 -0.00522 -0.00507
O29 0.00309 0.00195 -0.00347
O30 -0.00045 0.00723 -0.00406
O31 -0.00025 0.00062 -0.00019
O32 0.00169 -0.00423 -0.00305
O33 -0.00421 -0.00289 0.00087
O34 0.00178 0.00128 0.00137
O35 -0.00250 0.00544 0.00473
O36 0.00228 -0.00371 0.00288
Si1 -0.00229 -0.00283 -0.00565
Si2 -0.00122 0.00327 -0.00059
Si3 -0.00199 0.00965 -0.00023
Ti1 0.00411 -0.00855 -0.00632
Ti2 0.00215 -0.00036 -0.00655
Ge1 0.01180 0.00079 0.04155
Ge2 0.00224 -0.00877 0.00335
Ge3 0.00138 -0.01281 -0.00101
Zr1 -0.00500 -0.00250 0.00248
Zr2 0.00653 -0.01028 -0.00824
Ba1 0.00005 0.00398 0.00677
Ba2 -0.00002 0.00182 0.00312
Ba3 0.00478 0.00537 0.00390
Ba4 -0.00549 -0.00089 -0.00576
Ba5 -0.00023 -0.00075 -0.00281
Ba6 0.00080 -0.00092 -0.00124
Ba7 0.00042 -0.00371 0.00245
Ba8 0.00566 0.01864 0.01186
Ba9 0.00051 -0.00110 -0.00011
Ba10 -0.00071 -0.00038 0.00140
Ba11 -0.00214 -0.00011 -0.00391
Ba12 0.00070 0.00365 -0.00194
Pb1 -0.00017 -0.00237 -0.00613
Pb2 0.00019 0.00171 -0.00166

O1 moved by -0.00236 -0.00695 -0.01308
O1 0.01891 0.02891 0.07583
O2 0.01851 -0.02115 0.00163
O3 -0.01120 -0.00093 0.00287
O4 -0.00400 -0.00721 0.01064
O5 0.01062 -0.00875 -0.03023
O6 -0.00359 0.00634 -0.00267
O7 0.00047 0.00122 -0.00234
O8 -0.00258 -0.00174 -0.00232
O9 -0.00778 0.00554 -0.00758
O10 0.00074 0.00020 -0.00065
O11 -0.00043 -0.00172 0.00198
O12 -0.00249 -0.00028 0.00142
O13 -0.00147 -0.00311 -0.00176
O14 -0.00111 -0.00168 -0.00278
O15 -0.00046 0.00022 -0.00132
O16 -0.00188 -0.00259 -0.00580
O17 0.00021 0.00241 -0.00445
O18 0.00120 -0.00098 -0.00315
O19 0.00269 -0.00299 0.00182
O20 0.00204 0.00249 0.00246
O21 0.00065 -0.00124 0.00048
O22 -0.00027 -0.00092 0.00292
O23 0.00080 0.00166 -0.00085
O24 0.00115 -0.00256 0.00011
O25 -0.00028 0.00125 -0.00168
O26 -0.00432 0.00496 0.00263
O27 -0.00017 -0.00247 0.00035
O28 0.00210 0.00456 -0.00022
O29 0.00068 -0.00459 0.00025
O30 -0.00287 0.00719 0.00033
O31 -0.00251 0.00239 -0.00339
O32 0.00110 -0.00243 -0.00143
O33 0.00240 0.00071 -0.00228
O34 -0.00026 0.00115 0.00027
O35 0.00008 0.00131 -0.00090
O36 0.00157 0.00060 -0.00063
Si1 0.00389 0.00154 -0.00076
Si2 0.00073 0.00143 -0.00088
Si3 -0.00194 -0.00744 0.00774
Ti1 -0.00588 0.01041 0.01150
Ti2 0.00469 -0.00618 -0.00032
Ge1 -0.01704 0.01703 -0.04383
Ge2 -0.00163 -0.00309 -0.00018
Ge3 0.00494 -0.00826 -0.00281
Zr1 0.00197 0.00787 -0.00322
Zr2 -0.00338 0.00612 0.00789
Ba1 0.00042 -0.00137 -0.00707
Ba2 -0.00024 -0.00164 -0.00282
Ba3 -0.00472 -0.00468 -0.00062
Ba4 0.00365 0.00213 0.00452
Ba5 0.00098 0.00138 0.00212
Ba6 -0.00129 0.00040 0.00240
Ba7 0.00146 0.00091 -0.00090
Ba8 -0.00566 -0.01856 -0.01541
Ba9 -0.00010 0.00037 -0.00060
Ba10 0.00081 -0.00166 -0.00031
Ba11 0.00278 0.00023 0.00439
Ba12 -0.00163 -0.00275 0.00117
Pb1 -0.00008 0.00183 0.00637
Pb2 -0.00098 -0.00174 0.00205

O2 moved by 0.01500 0.00001 0.00000
O1 0.01508 -0.03903 -0.00689
O2 -0.16335 0.09051 0.11655
O3 -0.00294 0.00453 0.00423
O4 0.03035 0.00665 -0.01896
O5 0.00418 -0.00520 -0.00580
O6 -0.01206 0.00060 -0.00831
O7 0.00024 0.00124 -0.00165
O8 0.00711 -0.00090 -0.00056
O9 0.00223 -0.00345 -0.00141
O10 0.01869 -0.00047 -0.00924
O11 0.00297 0.00019 0.00025
O12 0.00627 -0.00043 0.00187
O13 0.00002 0.00235 -0.00216
O14 -0.00082 0.00165 -0.00077
O15 -0.00215 0.00043 -0.00178
O16 -0.00013 0.00041 0.00192
O17 -0.00104 -0.00020 0.00243
O18 -0.00650 0.00415 -0.00589
O19 0.00729 -0.01864 0.00455
O20 0.00246 0.00024 0.00168
O21 0.00766 0.00090 0.00089
O22 0.00053 0.00134 0.00265
O23 0.00005 0.00131 0.00058
O24 -0.00037 -0.00033 -0.00006
O25 0.00123 0.00236 0.00115
O26 -0.00556 0.00566 0.00334
O27 -0.00522 0.00866 0.00884
O28 0.00117 -0.00197 -0.00114
O29 0.00333 0.00084 -0.00001
O30 -0.00230 0.00924 -0.00146
O31 -0.00113 0.00374 -0.00186
O32 0.00781 -0.00552 -0.00379
O33 0.00287 0.00000 -0.00175
O34 -0.00171 -0.00087 0.00283
O35 0.00617 -0.00881 -0.01126
O36 0.00398 -0.00396 0.00232
Si1 0.00097 -0.00378 -0.00356
Si2 -0.01393 -0.00192 -0.00062
Si3 -0.00323 0.00430 0.00058
Ti1 -0.00518 0.00243 0.00413
Ti2 0.00837 -0.00556 -0.00206
Ge1 0.07575 -0.02561 -0.05466
Ge2 -0.00548 -0.00136 -0.00506
Ge3 0.00294 -0.01311 -0.00274
Zr1 -0.02178 -0.00369 0.00074
Zr2 0.03200 -0.00830 -0.01106
Ba1 -0.00584 0.00371 0.00068
Ba2 0.00844 -0.00069 -0.00229
Ba3 0.00577 -0.00405 0.00122
Ba4 -0.00773 0.00119 -0.00965
Ba5 -0.00130 0.00132 -0.00074
Ba6 -0.00126 -0.00118 0.00283
Ba7 0.00696 -0.00754 0.00210
Ba8 0.00127 0.00365 -0.00075
Ba9 -0.00444 0.00202 -0.00022
Ba10 0.00028 0.00005 0.00060
Ba11 0.00345 0.00048 0.00078
Ba12 -0.00087 0.00056 0.00313
Pb1 0.00377 -0.00266 0.00208
Pb2 -0.00533 0.00255 0.00317

O2 moved by -0.01500 -0.00001 0.00000
O1 -0.01204 0.02600 0.01093
O2 0.16057 -0.08899 -0.11639
O3 0.00138 -0.00482 0.00071
O4 -0.03190 -0.00831 0.01764
O5 0.00153 -0.00012 0.00269
O6 0.01073 -0.00268 0.00547
O7 0.00115 -0.00082 0.00023
O8 -0.00764 -0.00206 0.00121
O9 -0.00246 0.00165 -0.00457
O10 -0.01945 0.00092 0.00869
O11 -0.00375 -0.00491 0.00090
O12 -0.00754 0.00147 -0.00214
O13 -0.00126 -0.00074 0.00146
O14 0.00146 -0.00214 -0.00035
O15 -0.00035 -0.00158 0.00092
O16 0.00185 0.00062 -0.00149
O17 0.00077 0.00113 -0.00029
O18 0.00767 -0.00600 0.00751
O19 -0.00626 0.01905 -0.00418
O20 -0.00297 0.00743 -0.00043
O21 -0.00609 0.00020 -0.00082
O22 0.00060 -0.00027 0.00236
O23 0.00118 0.00268 -0.00289
O24 -0.00333 0.00187 -0.00046
O25 -0.00027 0.00179 0.00055
O26 -0.00321 0.00276 0.00411
O27 0.00668 -0.00667 -0.00652
O28 0.00070 0.00128 -0.00410
O29 0.00045 -0.00358 -0.00327
O30 -0.00102 0.00519 -0.00228
O31 -0.00165 -0.00068 -0.00168
O32 -0.00501 -0.00113 -0.00061
O33 -0.00463 -0.00214 0.00034
O34 0.00318 0.00328 -0.00114
O35 -0.00854 0.01560 0.01511
O36 -0.00012 0.00083 -0.00005
Si1 0.00067 0.00243 -0.00287
Si2 0.01336 0.00657 -0.00080
Si3 -0.00076 -0.00207 0.00694
Ti1 0.00331 -0.00052 0.00106
Ti2 -0.00146 -0.00101 -0.00481
Ge1 -0.08212 0.04458 0.05883
Ge2 0.00611 -0.01045 0.00825
Ge3 0.00330 -0.00800 -0.00103
Zr1 0.01899 0.00929 -0.00148
Zr2 -0.02883 0.00345 0.00990
Ba1 0.00638 -0.00118 -0.00096
Ba2 -0.00785 0.00095 0.00309
Ba3 -0.00574 0.00477 0.00216
Ba4 0.00578 0.00058 0.00877
Ba5 0.00204 -0.00066 0.00004
Ba6 0.00079 0.00066 -0.00166
Ba7 -0.00515 0.00473 -0.00050
Ba8 -0.00152 -0.00486 -0.00305
Ba9 0.00482 -0.00272 -0.00048
Ba10 -0.00016 -0.00211 0.00050
Ba11 -0.00277 -0.00038 -0.00031
Ba12 -0.00009 0.00031 -0.00397
Pb1 -0.00404 0.00218 -0.00192
Pb2 0.00455 -0.00262 -0.00287

O2 moved by 0.00477 0.01422 0.00000
O1 -0.02546 0.01556 0.01257
O2 0.03113 -0.11914 -0.07840
O3 0.00576 0.00860 0.00908
O4 0.00632 -0.00815 -0.00751
O5 0.00171 -0.00121 0.00232
O6 -0.00265 -0.00939 0.00729
O7 0.00179 -0.00011 -0.00195
O8 0.00016 -0.00210 0.00021
O9 -0.00150 -0.00049 -0.00483
O10 -0.00349 -0.00691 -0.00301
O11 0.00166 -0.00298 -0.00073
O12 0.00033 -0.00084 -0.00032
O13 -0.00025 0.00158 -0.00129
O14 0.00069 0.00359 0.00106
O15 -0.00179 -0.00185 -0.00216
O16 0.00146 0.00053 0.00093
O17 -0.00094 -0.00025 -0.00081
O18 0.00226 -0.00980 0.00419
O19 -0.01508 0.01613 -0.00478
O20 -0.00290 0.00785 -0.00045
O21 -0.00028 -0.00073 -0.00111
O22 0.00170 0.00390 0.00244
O23 -0.00024 0.00181 -0.00401
O24 -0.00238 0.00130 -0.00015
O25 0.00317 0.00256 0.00288
O26 -0.00326 0.00623 0.00397
O27 0.01611 0.02151 0.01577
O28 -0.00046 0.00221 -0.00397
O29 0.00447 -0.00066 -0.00306
O30 0.00024 0.01409 -0.00200
O31 0.00036 0.00134 0.00159
O32 0.00358 -0.00455 -0.00251
O33 -0.00258 -0.00197 0.00031
O34 0.00251 0.00263 0.00330
O35 -0.00753 0.01564 0.01478
O36 0.00043 0.00032 0.00022
Si1 -0.00441 -0.00568 -0.00756
Si2 -0.00068 0.00525 0.00086
Si3 0.00014 -0.00073 0.00678
Ti1 0.00018 0.00045 0.00027
Ti2 0.00170 -0.00028 -0.00358
Ge1 -0.00465 0.05427 0.01704
Ge2 0.00613 -0.00980 0.00904
Ge3 -0.00738 -0.01930 -0.00020
Zr1 -0.00500 0.00383 0.00135
Zr2 0.00107 0.02965 0.01407
Ba1 0.00324 0.00013 -0.00119
Ba2 -0.00118 0.00767 -0.00019
Ba3 -0.00298 -0.00610 0.00741
Ba4 -0.00168 0.00863 0.00058
Ba5 0.00050 0.00041 0.00017
Ba6 0.00019 0.00028 0.00054
Ba7 -0.00203 -0.00853 0.00926
Ba8 -0.00021 -0.00737 -0.00378
Ba9 0.00210 -0.00100 -0.00071
Ba10 -0.00052 -0.00559 0.00050
Ba11 -0.00072 -0.00139 -0.00491
Ba12 0.00064 0.00020 -0.00053
Pb1 -0.00089 0.00095 0.00002
Pb2 0.00143 -0.00220 -0.00516

O2 moved by -0.00477 -0.01422 0.00000
O1 0.02811 -0.02893 -0.00854
O2 -0.03611 0.12418 0.08493
O3 -0.00719 -0.00877 -0.00402
O4 -0.00719 0.00668 0.00569
O5 0.00398 -0.00412 -0.00544
O6 0.00127 0.00729 -0.01012
O7 -0.00037 0.00051 0.00052
O8 -0.00066 -0.00088 0.00049
O9 0.00127 -0.00135 -0.00116
O10 0.00241 0.00746 0.00273
O11 -0.00240 -0.00181 0.00189
O12 -0.00160 0.00188 0.00005
O13 -0.00101 0.00008 0.00056
O14 -0.00007 -0.00408 -0.00213
O15 -0.00071 0.00070 0.00132
O16 0.00025 0.00050 -0.00046
O17 0.00063 0.00117 0.00295
O18 -0.00106 0.00796 -0.00261
O19 0.01641 -0.01572 0.00520
O20 0.00241 -0.00019 0.00172
O21 0.00191 0.00189 0.00119
O22 -0.00053 -0.00284 0.00259
O23 0.00151 0.00219 0.00172
O24 -0.00132 0.00024 -0.00037
O25 -0.00227 0.00162 -0.00122
O26 -0.00549 0.00217 0.00341
O27 -0.01506 -0.01999 -0.01384
O28 0.00228 -0.00289 -0.00128
O29 -0.00076 -0.00201 -0.00016
O30 -0.00359 0.00035 -0.00171
O31 -0.00311 0.00166 -0.00513
O32 -0.00079 -0.00212 -0.00195
O33 0.00082 -0.00018 -0.00173
O34 -0.00100 -0.00021 -0.00166
O35 0.00513 -0.00894 -0.01097
O36 0.00343 -0.00345 0.00204
Si1 0.00600 0.00435 0.00107
Si2 0.00015 -0.00048 -0.00227
Si3 -0.00410 0.00298 0.00074
Ti1 -0.00203 0.00143 0.00492
Ti2 0.00515 -0.00629 -0.00325
Ge1 0.00015 -0.03857 -0.01773
Ge2 -0.00556 -0.00203 -0.00591
Ge3 0.01385 -0.00178 -0.00364
Zr1 0.00208 0.00160 -0.00208
Zr2 0.00293 -0.03435 -0.01569
Ba1 -0.00272 0.00245 0.00091
Ba2 0.00098 -0.00745 0.00055
Ba3 0.00306 0.00708 -0.00412
Ba4 0.00000 -0.00691 -0.00143
Ba5 0.00024 0.00026 -0.00088
Ba6 -0.00069 -0.00078 0.00061
Ba7 0.00387 0.00560 -0.00770
Ba8 -0.00001 0.00615 -0.00005
Ba9 -0.00171 0.00025 0.00000
Ba10 0.00060 0.00356 0.00060
Ba11 0.00140 0.00149 0.00542
Ba12 -0.00157 0.00068 -0.00025
Pb1 0.00069 -0.00145 0.00014
Pb2 -0.00225 0.00217 0.00553

O2 moved by 0.00236 0.00695 0.01308
O1 -0.02194 0.01874 0.00197
O2 0.11795 -0.16670 -0.26919
O3 0.00588 0.00976 0.00579
O4 -0.02100 -0.01125 -0.00005
O5 -0.00053 0.00299 0.00496
O6 -0.00103 -0.00160 0.05056
O7 0.00239 -0.00331 0.00091
O8 -0.00134 -0.00302 0.00152
O9 -0.00158 -0.00094 -0.00591
O10 -0.01996 -0.00585 -0.00065
O11 -0.00044 -0.00417 -0.00257
O12 -0.00206 0.00033 -0.00474
O13 -0.00077 -0.00074 0.00099
O14 0.00003 0.00260 0.00448
O15 -0.00406 -0.00603 0.00171
O16 0.00410 0.00206 0.00225
O17 0.00071 -0.00208 0.00015
O18 0.00495 -0.01324 0.03088
O19 -0.01002 0.01268 -0.01459
O20 -0.00252 0.00703 -0.00095
O21 -0.00210 -0.00237 -0.00153
O22 0.00169 0.00225 0.00243
O23 0.00112 -0.00017 -0.00286
O24 -0.00288 0.00137 0.00060
O25 0.00353 0.00332 0.00358
O26 -0.00300 0.00450 0.00908
O27 0.02377 0.02707 0.01189
O28 0.00035 0.00169 -0.00469
O29 0.00454 -0.00275 -0.00633
O30 0.00012 0.01129 -0.00420
O31 0.00084 0.00185 0.00356
O32 0.00208 -0.00330 -0.00004
O33 -0.00522 -0.00226 0.00136
O34 0.00610 0.00437 0.00612
O35 -0.01577 0.03046 0.03077
O36 -0.00033 0.00099 0.00063
Si1 -0.00372 -0.00555 -0.00816
Si2 0.00758 0.00909 0.00414
Si3 -0.00087 0.00009 0.00810
Ti1 0.00160 -0.00236 -0.00251
Ti2 -0.00326 0.00888 -0.01273
Ge1 -0.05382 0.07079 0.10908
Ge2 0.00559 -0.00797 0.00942
Ge3 -0.01073 -0.01963 0.00115
Zr1 0.00665 0.01009 0.00292
Zr2 -0.00848 0.02219 0.04265
Ba1 0.00463 -0.00127 -0.00059
Ba2 -0.00460 0.00497 0.00859
Ba3 -0.00143 0.00262 0.01014
Ba4 -0.00664 0.00805 0.00551
Ba5 0.00029 0.00121 -0.00137
Ba6 0.00255 0.00163 -0.00330
Ba7 -0.00044 0.00336 0.00771
Ba8 -0.00086 -0.00762 -0.00330
Ba9 0.00358 -0.00254 0.00084
Ba10 -0.00005 -0.00537 0.00122
Ba11 -0.00369 -0.00736 -0.01006
Ba12 0.00384 0.00045 -0.00592
Pb1 -0.00522 0.00713 -0.00950
Pb2 0.00390 -0.00643 -0.01195

O2 moved by -0.00236 -0.00695 -0.01308
O1 0.02482 -0.03224 0.00171
O2 -0.11761 0.17024 0.27033
O3 -0.00739 -0.01001 -0.00088
O4 0.02023 0.00967 -0.00197
O5 0.00622 -0.00831 -0.00811
O6 -0.00038 -0.00059 -0.05204
O7 -0.00096 0.00367 -0.00228
O8 0.00088 0.00006 -0.00081
O9 0.00136 -0.00091 -0.00005
O10 0.01913 0.00655 0.00046
O11 -0.00033 -0.00058 0.00375
O12 0.00082 0.00072 0.00449
O13 -0.00049 0.00240 -0.00175
O14 0.00061 -0.00309 -0.00569
O15 0.00157 0.00490 -0.00260
O16 -0.00246 -0.00103 -0.00178
O17 -0.00101 0.00304 0.00205
O18 -0.00385 0.01173 -0.03002
O19 0.01108 -0.01201 0.01524
O20 0.00201 0.00065 0.00220
O21 0.00373 0.00353 0.00160
O22 -0.00055 -0.00117 0.00258
O23 0.00012 0.00416 0.00053
O24 -0.00081 0.00018 -0.00114
O25 -0.00264 0.00084 -0.00190
O26 -0.00579 0.00386 -0.00158
O27 -0.02301 -0.02572 -0.00970
O28 0.00152 -0.00240 -0.00052
O29 -0.00081 0.00008 0.00315
O30 -0.00348 0.00306 0.00051
O31 -0.00362 0.00119 -0.00720
O32 0.00073 -0.00339 -0.00445
O33 0.00353 0.00014 -0.00279
O34 -0.00462 -0.00201 -0.00452
O35 0.01361 -0.02423 -0.02750
O36 0.00423 -0.00417 0.00167
Si1 0.00536 0.00423 0.00177
Si2 -0.00817 -0.00440 -0.00559
Si3 -0.00313 0.00218 -0.00064
Ti1 -0.00347 0.00423 0.00771
Ti2 0.01007 -0.01530 0.00577
Ge1 0.04147 -0.04955 -0.10103
Ge2 -0.00500 -0.00387 -0.00622
Ge3 0.01724 -0.00138 -0.00506
Zr1 -0.00968 -0.00468 -0.00361
Zr2 0.01479 -0.03042 -0.04796
Ba1 -0.00413 0.00385 0.00033
Ba2 0.00478 -0.00472 -0.00791
Ba3 0.00150 -0.00181 -0.00682
Ba4 0.00481 -0.00637 -0.00654
Ba5 0.00044 -0.00054 0.00067
Ba6 -0.00309 -0.00217 0.00450
Ba7 0.00231 -0.00629 -0.00607
Ba8 0.00063 0.00644 -0.00048
Ba9 -0.00322 0.00182 -0.00160
Ba10 0.00015 0.00338 -0.00016
Ba11 0.00440 0.00744 0.01059
Ba12 -0.00473 0.00044 0.00512
Pb1 0.00511 -0.00775 0.00980
Pb2 -0.00481 0.00645 0.01243

O3 moved by 0.01500 0.00001 0.00000
O1 0.02007 0.00128 0.00623
O2 -0.00440 0.00942 0.00639
O3 -0.29203 -0.15930 -0.16271
O4 0.00333 0.00311 -0.00184
O5 0.00756 -0.00404 -0.00650
O6 -0.00072 0.00733 -0.00539
O7 -0.00117 0.00151 -0.00115
O8 0.00157 -0.00279 -0.00096
O9 0.00299 -0.00138 -0.00258
O10 -0.00229 -0.00113 -0.00076
O11 0.00565 -0.00779 -0.00845
O12 0.00164 -0.00156 0.00046
O13 -0.00072 -0.00048 -0.00077
O14 -0.01231 0.00140 0.00091
O15 -0.00201 0.00014 0.00023
O16 0.00083 0.00003 -0.00005
O17 0.00073 0.00062 0.00204
O18 -0.00030 0.00049 0.00154
O19 0.00028 0.00145 -0.00065
O20 0.00508 0.00392 0.00057
O21 0.00345 -0.00110 -0.00001
O22 0.01890 0.02341 0.00696
O23 0.00127 0.00368 -0.00025
O24 0.00117 0.00015 -0.00052
O25 0.00098 0.00185 0.00096
O26 -0.00599 0.00498 0.00442
O27 -0.00057 0.00096 0.00121
O28 0.00309 -0.00148 0.00036
O29 0.00209 -0.00291 -0.00151
O30 -0.00535 0.00481 -0.00117
O31 0.02703 -0.00559 0.03898
O32 0.00416 -0.00636 -0.00325
O33 0.00442 0.00013 0.00033
O34 -0.00193 -0.00124 0.00210
O35 -0.00288 0.00494 0.00587
O36 0.00375 -0.00266 0.00228
Si1 0.23147 0.13991 0.11513
Si2 -0.00181 0.00815 0.00144
Si3 -0.00566 0.00166 0.00145
Ti1 -0.00678 0.00285 0.00581
Ti2 0.00895 -0.00597 -0.00265
Ge1 -0.01239 -0.01132 0.00143
Ge2 -0.00471 -0.00748 0.00217
Ge3 0.00330 -0.00961 -0.00267
Zr1 -0.00661 0.00549 0.00063
Zr2 0.00721 -0.00722 -0.00358
Ba1 -0.00989 0.00307 0.00168
Ba2 0.01079 -0.00043 0.00196
Ba3 0.00765 0.00091 0.00197
Ba4 -0.00308 -0.00031 -0.00226
Ba5 -0.00096 0.00122 -0.00028
Ba6 -0.00137 -0.00356 -0.00277
Ba7 0.00438 -0.00653 0.00088
Ba8 -0.00396 0.00619 -0.00261
Ba9 -0.00145 0.00103 -0.00115
Ba10 -0.00104 -0.00265 0.00594
Ba11 0.00571 -0.00025 0.00488
Ba12 -0.00213 0.00052 -0.00001
Pb1 0.00151 -0.00171 -0.00169
Pb2 -0.00650 0.01024 -0.00906

O3 moved by -0.01500 -0.00001 0.00000
O1 -0.01744 -0.01486 -0.00241
O2 -0.00008 -0.00569 -0.00158
O3 0.28015 0.14711 0.15691
O4 -0.00431 -0.00473 0.00002
O5 -0.00191 -0.00127 0.00346
O6 -0.00058 -0.00943 0.00288
O7 0.00257 -0.00112 -0.00026
O8 -0.00208 -0.00019 0.00165
O9 -0.00324 -0.00044 -0.00343
O10 0.00127 0.00166 0.00045
O11 -0.00640 0.00298 0.00953
O12 -0.00293 0.00260 -0.00072
O13 -0.00051 0.00211 0.00007
O14 0.01289 -0.00239 -0.00248
O15 -0.00052 -0.00134 -0.00109
O16 0.00092 0.00102 0.00051
O17 -0.00100 0.00030 0.00010
O18 0.00149 -0.00230 -0.00018
O19 0.00083 -0.00089 0.00101
O20 -0.00561 0.00376 0.00067
O21 -0.00187 0.00230 0.00008
O22 -0.01746 -0.02184 -0.00185
O23 -0.00003 0.00033 -0.00205
O24 -0.00488 0.00140 0.00002
O25 -0.00003 0.00230 0.00074
O26 -0.00278 0.00341 0.00305
O27 0.00188 0.00090 0.00107
O28 -0.00122 0.00080 -0.00563
O29 0.00167 0.00021 -0.00175
O30 0.00204 0.00952 -0.00250
O31 -0.02949 0.00848 -0.04171
O32 -0.00139 -0.00033 -0.00122
O33 -0.00617 -0.00227 -0.00173
O34 0.00343 0.00365 -0.00047
O35 0.00046 0.00181 -0.00202
O36 0.00010 -0.00046 -0.00002
Si1 -0.21926 -0.12917 -0.11131
Si2 0.00130 -0.00344 -0.00290
Si3 0.00168 0.00058 0.00610
Ti1 0.00491 -0.00099 -0.00068
Ti2 -0.00210 -0.00052 -0.00428
Ge1 0.00808 0.02784 -0.00211
Ge2 0.00529 -0.00441 0.00099
Ge3 0.00301 -0.01144 -0.00114
Zr1 0.00377 0.00002 -0.00134
Zr2 -0.00406 0.00309 0.00337
Ba1 0.01045 -0.00050 -0.00196
Ba2 -0.01104 0.00036 -0.00162
Ba3 -0.00770 -0.00028 0.00138
Ba4 0.00147 0.00206 0.00150
Ba5 0.00170 -0.00057 -0.00043
Ba6 0.00091 0.00303 0.00391
Ba7 -0.00246 0.00380 0.00065
Ba8 0.00330 -0.00713 -0.00118
Ba9 0.00184 -0.00177 0.00044
Ba10 0.00117 0.00061 -0.00482
Ba11 -0.00510 0.00030 -0.00433
Ba12 0.00120 0.00037 -0.00083
Pb1 -0.00182 0.00127 0.00199
Pb2 0.00569 -0.01021 0.00942

O3 moved by 0.00477 0.01422 0.00000
O1 0.01400 -0.00665 0.00430
O2 0.00145 0.01142 0.00975
O3 -0.24523 -0.27011 -0.17016
O4 0.00359 0.00273 -0.00111
O5 0.00516 -0.00530 -0.00408
O6 0.00642 0.00990 -0.00862
O7 0.00021 0.00121 -0.00039
O8 -0.00038 -0.00128 0.00160
O9 0.00079 -0.00195 -0.00251
O10 -0.00086 0.00105 0.00247
O11 -0.00315 -0.00597 0.00183
O12 -0.00246 0.00105 0.00049
O13 -0.00308 0.00446 -0.00200
O14 -0.00272 0.03506 0.04162
O15 0.00217 0.00520 0.00100
O16 -0.00196 -0.00092 0.00175
O17 0.00017 0.00066 0.00198
O18 0.00182 -0.00217 0.00669
O19 0.00145 0.00386 0.00015
O20 0.00174 0.00548 -0.00007
O21 -0.00160 0.00568 0.00001
O22 0.02747 0.01514 0.00742
O23 0.00222 0.00594 -0.00068
O24 -0.00100 0.00025 0.00076
O25 -0.00004 0.00298 -0.00022
O26 -0.00446 0.00384 0.00201
O27 0.00304 0.00474 0.00074
O28 0.00060 -0.00166 -0.00338
O29 0.00035 0.00120 -0.00070
O30 -0.00469 0.01496 -0.01131
O31 0.00068 -0.01200 0.00403
O32 0.00020 -0.00381 -0.00345
O33 -0.00053 -0.00166 -0.00052
O34 0.00007 0.00161 -0.00290
O35 -0.00170 0.00417 0.00311
O36 0.00199 -0.00152 0.00063
Si1 0.21024 0.20339 0.12425
Si2 0.00144 0.00229 -0.00316
Si3 -0.00218 0.00209 0.00323
Ti1 -0.00107 0.00377 0.00360
Ti2 0.00231 -0.00916 -0.00028
Ge1 -0.02168 -0.00391 -0.00096
Ge2 -0.00418 -0.01330 0.00149
Ge3 0.00470 -0.01544 -0.00020
Zr1 0.00072 -0.00160 0.00116
Zr2 0.00130 -0.00760 -0.00818
Ba1 -0.00419 0.00570 0.00100
Ba2 0.00189 0.00745 0.00039
Ba3 0.00253 0.00779 0.00160
Ba4 -0.00184 -0.00029 -0.00295
Ba5 0.00085 -0.00063 -0.00042
Ba6 -0.00328 -0.00108 -0.00351
Ba7 0.00041 -0.01161 0.00181
Ba8 0.00601 0.00617 0.00044
Ba9 0.00062 -0.00129 -0.00056
Ba10 -0.00232 -0.00022 0.00666
Ba11 0.00146 0.00575 0.00490
Ba12 -0.00172 -0.00001 0.00109
Pb1 0.00666 -0.00965 -0.01119
Pb2 -0.00038 0.00383 -0.00044

O3 moved by -0.00477 -0.01422 0.00000
O1 -0.01113 -0.00673 -0.00039
O2 -0.00604 -0.00778 -0.00503
O3 0.22725 0.26061 0.16220
O4 -0.00459 -0.00432 -0.00072
O5 0.00053 0.00001 0.00098
O6 -0.00789 -0.01213 0.00623
O7 0.00121 -0.00085 -0.00099
O8 -0.00011 -0.00169 -0.00092
O9 -0.00105 0.00012 -0.00347
O10 -0.00015 -0.00053 -0.00280
O11 0.00229 0.00129 -0.00059
O12 0.00120 0.00002 -0.00076
O13 0.00181 -0.00282 0.00127
O14 0.00322 -0.03516 -0.04193
O15 -0.00465 -0.00634 -0.00183
O16 0.00364 0.00193 -0.00130
O17 -0.00044 0.00024 0.00014
O18 -0.00060 0.00034 -0.00524
O19 -0.00034 -0.00334 0.00021
O20 -0.00221 0.00217 0.00131
O21 0.00325 -0.00459 0.00006
O22 -0.02574 -0.01389 -0.00231
O23 -0.00097 -0.00195 -0.00162
O24 -0.00269 0.00129 -0.00128
O25 0.00097 0.00119 0.00190
O26 -0.00430 0.00457 0.00547
O27 -0.00174 -0.00288 0.00153
O28 0.00130 0.00100 -0.00183
O29 0.00340 -0.00392 -0.00254
O30 0.00133 -0.00049 0.00748
O31 -0.00388 0.01502 -0.00798
O32 0.00257 -0.00282 -0.00098
O33 -0.00128 -0.00050 -0.00092
O34 0.00149 0.00084 0.00459
O35 -0.00069 0.00254 0.00064
O36 0.00185 -0.00157 0.00162
Si1 -0.19223 -0.19509 -0.11852
Si2 -0.00199 0.00234 0.00173
Si3 -0.00181 0.00013 0.00429
Ti1 -0.00076 -0.00187 0.00158
Ti2 0.00447 0.00269 -0.00671
Ge1 0.01756 0.02029 0.00032
Ge2 0.00474 0.00149 0.00169
Ge3 0.00165 -0.00562 -0.00363
Zr1 -0.00359 0.00711 -0.00188
Zr2 0.00181 0.00357 0.00805
Ba1 0.00476 -0.00313 -0.00129
Ba2 -0.00180 -0.00812 -0.00002
Ba3 -0.00257 -0.00717 0.00179
Ba4 0.00025 0.00201 0.00218
Ba5 -0.00011 0.00129 -0.00030
Ba6 0.00278 0.00061 0.00467
Ba7 0.00149 0.00886 -0.00025
Ba8 -0.00641 -0.00731 -0.00426
Ba9 -0.00025 0.00057 -0.00014
Ba10 0.00243 -0.00180 -0.00554
Ba11 -0.00085 -0.00573 -0.00433
Ba12 0.00082 0.00088 -0.00193
Pb1 -0.00682 0.00911 0.01138
Pb2 -0.00040 -0.00400 0.00089

O3 moved by 0.00236 0.00695 0.01308
O1 0.01411 -0.00502 0.00068
O2 0.00107 0.01203 0.00616
O3 -0.26578 -0.24331 -0.26335
O4 0.00216 0.00197 -0.00230
O5 0.00213 -0.00403 -0.00311
O6 0.00028 0.00073 -0.00620
O7 -0.00045 -0.00003 0.00299
O8 -0.00103 0.00008 0.00309
O9 0.00023 -0.00170 -0.00263
O10 -0.00042 0.00296 0.00210
O11 -0.01059 0.00038 0.00543
O12 -0.00269 0.00274 -0.00142
O13 -0.00336 0.00453 -0.00225
O14 0.00071 0.05434 0.04158
O15 0.00213 0.00522 0.00317
O16 -0.00204 0.00062 0.00253
O17 0.00243 0.00120 0.00398
O18 0.00240 0.00057 0.00860
O19 0.00086 0.00222 0.00007
O20 0.00055 0.00450 -0.00021
O21 -0.00054 0.00291 -0.00037
O22 0.01023 0.00477 -0.00495
O23 0.00155 0.00387 -0.00134
O24 -0.00143 0.00134 -0.00050
O25 0.00050 0.00109 0.00242
O26 -0.00590 0.00184 0.00628
O27 0.00060 0.00115 0.00305
O28 0.00347 -0.00256 -0.00261
O29 0.00246 -0.00184 -0.00271
O30 -0.00250 0.00031 -0.00320
O31 0.03589 -0.01061 0.02465
O32 0.00229 -0.00589 -0.00434
O33 0.00207 -0.00091 0.00119
O34 -0.00071 -0.00138 -0.00037
O35 -0.00190 0.00469 0.00653
O36 0.00297 -0.00281 0.00252
Si1 0.21057 0.18369 0.18221
Si2 0.00256 -0.00348 -0.00412
Si3 -0.00447 0.00235 0.00187
Ti1 -0.00087 0.00098 0.00214
Ti2 0.00292 -0.00431 -0.00541
Ge1 -0.01302 -0.00120 0.00733
Ge2 -0.00161 -0.00906 0.00226
Ge3 0.00219 -0.00785 -0.00331
Zr1 -0.00080 0.00070 0.00449
Zr2 0.00227 -0.00898 -0.00880
Ba1 -0.00319 0.00350 0.00387
Ba2 0.00205 0.00396 0.00824
Ba3 0.00154 0.00449 0.01527
Ba4 -0.00196 -0.00076 -0.00289
Ba5 0.00086 -0.00022 -0.00141
Ba6 -0.00400 -0.00402 -0.00415
Ba7 0.00014 -0.00755 0.00459
Ba8 0.00335 0.00394 0.00634
Ba9 -0.00015 -0.00042 -0.00139
Ba10 0.00219 0.00239 0.00179
Ba11 0.00620 0.00676 -0.00864
Ba12 -0.00125 0.00127 -0.00128
Pb1 0.00734 -0.01303 -0.01605
Pb2 -0.00460 0.01090 -0.00813

O3 moved by -0.00236 -0.00695 -0.01308
O1 -0.01125 -0.00840 0.00335
O2 -0.00564 -0.00841 -0.00133
O3 0.24503 0.22874 0.25989
O4 -0.00312 -0.00356 0.00048
O5 0.00359 -0.00128 -0.00001
O6 -0.00156 -0.00267 0.00362
O7 0.00191 0.00044 -0.00442
O8 0.00054 -0.00306 -0.00241
O9 -0.00049 -0.00012 -0.00333
O10 -0.00057 -0.00246 -0.00240
O11 0.00992 -0.00511 -0.00422
O12 0.00141 -0.00170 0.00117
O13 0.00205 -0.00286 0.00147
O14 -0.00007 -0.05355 -0.04186
O15 -0.00457 -0.00628 -0.00406
O16 0.00369 0.00037 -0.00208
O17 -0.00279 -0.00028 -0.00187
O18 -0.00118 -0.00249 -0.00716
O19 0.00027 -0.00171 0.00033
O20 -0.00105 0.00315 0.00148
O21 0.00211 -0.00176 0.00043
O22 -0.00930 -0.00394 0.00980
O23 -0.00030 0.00011 -0.00100
O24 -0.00227 0.00021 -0.00005
O25 0.00044 0.00307 -0.00072
O26 -0.00283 0.00661 0.00117
O27 0.00069 0.00069 -0.00076
O28 -0.00164 0.00194 -0.00259
O29 0.00128 -0.00088 -0.00054
O30 -0.00080 0.01407 -0.00038
O31 -0.03817 0.01342 -0.02809
O32 0.00048 -0.00077 -0.00013
O33 -0.00383 -0.00124 -0.00260
O34 0.00226 0.00384 0.00199
O35 -0.00050 0.00202 -0.00274
O36 0.00086 -0.00028 -0.00028
Si1 -0.18978 -0.17153 -0.17943
Si2 -0.00311 0.00819 0.00267
Si3 0.00054 -0.00016 0.00563
Ti1 -0.00096 0.00093 0.00307
Ti2 0.00382 -0.00225 -0.00144
Ge1 0.00870 0.01753 -0.00814
Ge2 0.00222 -0.00273 0.00090
Ge3 0.00415 -0.01321 -0.00052
Zr1 -0.00201 0.00481 -0.00516
Zr2 0.00083 0.00501 0.00856
Ba1 0.00379 -0.00098 -0.00415
Ba2 -0.00231 -0.00397 -0.00795
Ba3 -0.00187 -0.00389 -0.01358
Ba4 0.00039 0.00250 0.00209
Ba5 -0.00011 0.00088 0.00072
Ba6 0.00346 0.00353 0.00535
Ba7 0.00172 0.00484 -0.00300
Ba8 -0.00374 -0.00510 -0.01020
Ba9 0.00054 -0.00031 0.00066
Ba10 -0.00208 -0.00445 -0.00077
Ba11 -0.00551 -0.00664 0.00923
Ba12 0.00035 -0.00044 0.00048
Pb1 -0.00742 0.01250 0.01625
Pb2 0.00381 -0.01095 0.00853

O4 moved by 0.01500 0.00001 0.00000
O1 0.00033 0.01844 -0.00706
O2 0.02912 -0.00136 -0.02531
O3 0.00304 0.00288 0.00319
O4 -0.34128 -0.17546 0.01662
O5 -0.00187 0.00238 0.00339
O6 0.04028 0.00675 0.02670
O7 0.00358 -0.00207 0.00024
O8 0.00025 -0.00193 0.00335
O9 -0.00194 -0.00044 -0.00363
O10 0.00844 0.00044 0.00058
O11 0.00333 -0.00545 0.00140
O12 0.01611 -0.00716 0.01850
O13 -0.00711 0.02109 -0.01836
O14 -0.00105 0.00085 0.00107
O15 -0.00475 -0.00385 0.00168
O16 0.00104 0.00324 -0.00059
O17 -0.00127 0.00042 -0.00114
O18 0.00031 -0.00029 -0.00212
O19 0.00738 -0.00323 0.00299
O20 0.00150 0.00623 0.00217
O21 0.03886 0.02055 0.00121
O22 0.00310 -0.00238 0.00269
O23 0.00742 0.00076 -0.00303
O24 -0.00237 0.00259 -0.00135
O25 -0.00124 0.00262 0.00344
O26 -0.00411 0.00311 0.00575
O27 -0.00375 -0.00223 0.00017
O28 -0.00030 0.00256 -0.00396
O29 -0.00377 0.01660 0.01540
O30 -0.00438 0.00974 -0.00184
O31 0.00207 -0.00095 0.00004
O32 0.02516 -0.01918 -0.02761
O33 -0.00308 -0.00389 -0.00137
O34 0.01117 0.00246 0.00173
O35 0.00161 0.00060 -0.00042
O36 0.00108 -0.00061 -0.00103
Si1 -0.00176 -0.00112 -0.00648
Si2 -0.01068 0.00846 -0.01079
Si3 0.00056 -0.00055 0.00662
Ti1 0.00333 -0.00226 -0.00019
Ti2 -0.00460 0.00687 -0.01200
Ge1 0.13968 0.08523 -0.00798
Ge2 -0.01459 -0.01194 -0.00043
Ge3 0.01321 -0.01423 -0.00944
Zr1 0.05663 0.02296 0.00079
Zr2 -0.00874 0.01203 0.01484
Ba1 0.00272 0.00918 -0.00204
Ba2 -0.01580 0.00312 0.00061
Ba3 -0.00268 -0.00317 0.00463
Ba4 0.01067 0.00304 0.00035
Ba5 -0.00254 -0.00106 0.00329
Ba6 -0.00196 0.00046 0.00083
Ba7 0.00727 0.00424 0.00027
Ba8 0.00063 -0.01030 -0.00381
Ba9 -0.00221 -0.00228 -0.00399
Ba10 -0.00150 -0.00028 0.00038
Ba11 -0.00050 -0.00446 -0.00402
Ba12 0.01107 0.00124 -0.00180
Pb1 0.00786 -0.00540 0.00686
Pb2 -0.00898 0.00639 0.01001

O4 moved by -0.01500 -0.00001 0.00000
O1 0.00240 -0.03200 0.01104
O2 -0.03313 0.00526 0.02971
O3 -0.00460 -0.00318 0.00173
O4 0.33454 0.16812 -0.01759
O5 0.00755 -0.00784 -0.00661
O6 -0.04089 -0.00858 -0.02862
O7 -0.00217 0.00245 -0.00163
O8 -0.00071 -0.00105 -0.00271
O9 0.00173 -0.00143 -0.00233
O10 -0.00948 0.00008 -0.00094
O11 -0.00412 0.00074 -0.00024
O12 -0.01762 0.00839 -0.01914
O13 0.00618 -0.01957 0.01784
O14 0.00169 -0.00135 -0.00222
O15 0.00222 0.00273 -0.00255
O16 0.00063 -0.00222 0.00110
O17 0.00097 0.00052 0.00332
O18 0.00085 -0.00152 0.00350
O19 -0.00634 0.00376 -0.00266
O20 -0.00201 0.00135 -0.00093
O21 -0.03808 -0.01981 -0.00115
O22 -0.00196 0.00346 0.00232
O23 -0.00626 0.00321 0.00077
O24 -0.00130 -0.00110 0.00085
O25 0.00217 0.00152 -0.00179
O26 -0.00470 0.00531 0.00173
O27 0.00503 0.00413 0.00212
O28 0.00217 -0.00327 -0.00128
O29 0.00782 -0.01937 -0.01881
O30 0.00105 0.00468 -0.00189
O31 -0.00486 0.00402 -0.00363
O32 -0.02274 0.01294 0.02372
O33 0.00140 0.00178 -0.00004
O34 -0.00972 -0.00007 -0.00006
O35 -0.00401 0.00613 0.00421
O36 0.00283 -0.00255 0.00335
Si1 0.00339 -0.00023 0.00008
Si2 0.01020 -0.00383 0.00949
Si3 -0.00458 0.00283 0.00086
Ti1 -0.00530 0.00422 0.00543
Ti2 0.01150 -0.01334 0.00503
Ge1 -0.13143 -0.05862 0.00594
Ge2 0.01533 0.00025 0.00362
Ge3 -0.00687 -0.00687 0.00567
Zr1 -0.06658 -0.02192 -0.00136
Zr2 0.01196 -0.01612 -0.01502
Ba1 -0.00235 -0.00651 0.00176
Ba2 0.01555 -0.00299 -0.00031
Ba3 0.00271 0.00381 -0.00125
Ba4 -0.01235 -0.00133 -0.00130
Ba5 0.00326 0.00176 -0.00405
Ba6 0.00147 -0.00097 0.00034
Ba7 -0.00512 -0.00732 0.00128
Ba8 -0.00087 0.00917 0.00002
Ba9 0.00257 0.00159 0.00334
Ba10 0.00161 -0.00176 0.00071
Ba11 0.00121 0.00452 0.00450
Ba12 -0.01198 -0.00035 0.00115
Pb1 -0.00804 0.00488 -0.00669
Pb2 0.00817 -0.00652 -0.00976

O4 moved by 0.00477 0.01422 0.00000
O1 0.02128 0.03928 -0.01752
O2 0.01472 -0.00899 -0.01377
O3 0.00418 0.00308 0.00382
O4 -0.27478 -0.23366 0.02276
O5 0.00053 0.00674 0.00896
O6 0.02439 -0.00631 0.01590
O7 0.00232 -0.00124 -0.00098
O8 -0.00060 -0.00163 0.00191
O9 -0.00201 0.00061 -0.00591
O10 0.00298 -0.00051 0.00002
O11 0.00110 -0.00424 0.00052
O12 0.00524 -0.00866 0.00959
O13 0.00205 0.02401 -0.02101
O14 -0.00030 0.00348 0.00006
O15 -0.00532 -0.00353 -0.00294
O16 0.00332 0.00445 -0.00151
O17 0.00008 -0.00043 -0.00289
O18 0.00079 -0.00095 -0.00104
O19 0.00297 -0.00232 0.00364
O20 0.00057 0.00905 0.00159
O21 0.03252 0.01776 0.00116
O22 -0.00039 0.00500 0.00272
O23 0.00289 0.00144 -0.00401
O24 -0.00290 0.00422 -0.00131
O25 0.00017 0.00187 0.00545
O26 -0.00399 0.00323 0.00518
O27 -0.00368 -0.00189 0.00336
O28 0.00065 0.00442 -0.00473
O29 0.00711 0.02297 0.02096
O30 -0.00327 0.01213 -0.00022
O31 -0.00018 0.00121 -0.00070
O32 0.00856 -0.01815 -0.01417
O33 -0.00332 -0.00284 0.00019
O34 0.00567 0.00105 0.00175
O35 0.00001 0.00212 0.00151
O36 0.00118 -0.00058 -0.00036
Si1 -0.00150 -0.00478 -0.00547
Si2 -0.00487 0.00597 -0.00537
Si3 -0.00066 -0.00107 0.00880
Ti1 0.00321 -0.00507 -0.00309
Ti2 0.00097 0.00616 -0.00800
Ge1 0.11454 0.11890 -0.01126
Ge2 -0.00873 -0.01316 -0.00037
Ge3 0.01162 -0.01636 -0.01441
Zr1 0.03594 0.04167 -0.00010
Zr2 -0.00212 0.00856 0.00651
Ba1 0.01033 -0.00379 -0.00045
Ba2 -0.00918 0.00356 0.00074
Ba3 -0.00459 -0.00265 0.00598
Ba4 0.00561 0.00884 0.00365
Ba5 -0.00209 -0.00059 0.00354
Ba6 -0.00010 -0.00104 0.00136
Ba7 0.00714 0.00308 0.00133
Ba8 -0.00247 -0.01586 -0.00488
Ba9 -0.00253 -0.00174 -0.00436
Ba10 0.00037 -0.00213 -0.00011
Ba11 -0.00126 -0.00294 -0.00382
Ba12 0.00495 0.00642 -0.00280
Pb1 0.00463 -0.00688 0.01026
Pb2 -0.00374 0.00273 0.00432

O4 moved by -0.00477 -0.01422 0.00000
O1 -0.01785 -0.05166 0.02084
O2 -0.01925 0.01270 0.01862
O3 -0.00568 -0.00341 0.00112
O4 0.26561 0.22725 -0.02298
O5 0.00517 -0.01201 -0.01198
O6 -0.02561 0.00407 -0.01835
O7 -0.00091 0.00165 -0.00043
O8 0.00011 -0.00135 -0.00120
O9 0.00176 -0.00246 -0.00008
O10 -0.00399 0.00104 -0.00033
O11 -0.00187 -0.00053 0.00065
O12 -0.00639 0.00984 -0.00987
O13 -0.00335 -0.02274 0.02069
O14 0.00096 -0.00399 -0.00119
O15 0.00285 0.00243 0.00207
O16 -0.00164 -0.00344 0.00204
O17 -0.00038 0.00136 0.00505
O18 0.00040 -0.00088 0.00246
O19 -0.00191 0.00289 -0.00331
O20 -0.00111 -0.00142 -0.00036
O21 -0.03141 -0.01693 -0.00110
O22 0.00152 -0.00393 0.00230
O23 -0.00169 0.00257 0.00173
O24 -0.00081 -0.00269 0.00081
O25 0.00078 0.00229 -0.00381
O26 -0.00479 0.00517 0.00225
O27 0.00503 0.00382 -0.00107
O28 0.00119 -0.00510 -0.00056
O29 -0.00344 -0.02610 -0.02472
O30 -0.00003 0.00228 -0.00352
O31 -0.00258 0.00179 -0.00285
O32 -0.00560 0.01162 0.00969
O33 0.00154 0.00068 -0.00161
O34 -0.00413 0.00140 -0.00011
O35 -0.00243 0.00463 0.00230
O36 0.00267 -0.00253 0.00260
Si1 0.00310 0.00347 -0.00096
Si2 0.00433 -0.00122 0.00392
Si3 -0.00329 0.00330 -0.00124
Ti1 -0.00505 0.00696 0.00825
Ti2 0.00587 -0.01273 0.00110
Ge1 -0.10592 -0.09553 0.00941
Ge2 0.00944 0.00136 0.00355
Ge3 -0.00541 -0.00473 0.01073
Zr1 -0.04404 -0.03819 -0.00033
Zr2 0.00531 -0.01274 -0.00681
Ba1 -0.00976 0.00648 0.00017
Ba2 0.00892 -0.00341 -0.00044
Ba3 0.00456 0.00333 -0.00256
Ba4 -0.00722 -0.00708 -0.00457
Ba5 0.00286 0.00124 -0.00429
Ba6 -0.00039 0.00053 -0.00021
Ba7 -0.00504 -0.00625 0.00023
Ba8 0.00221 0.01465 0.00106
Ba9 0.00295 0.00100 0.00370
Ba10 -0.00026 0.00009 0.00121
Ba11 0.00192 0.00305 0.00429
Ba12 -0.00586 -0.00550 0.00207
Pb1 -0.00490 0.00639 -0.01015
Pb2 0.00293 -0.00274 -0.00393

O4 moved by 0.00236 0.00695 0.01308
O1 0.00496 0.00017 -0.00979
O2 -0.00987 -0.00409 -0.00126
O3 0.00084 0.00152 0.00183
O4 -0.11842 -0.09757 -0.05270
O5 0.00206 0.00842 0.00526
O6 0.03052 0.00159 0.00867
O7 0.00234 -0.00197 0.00063
O8 0.00109 -0.00176 0.00331
O9 -0.00064 -0.00282 -0.00343
O10 0.00102 0.00003 0.00102
O11 0.00084 -0.00447 0.00057
O12 0.00951 -0.00379 0.00568
O13 -0.00442 0.00297 -0.00872
O14 0.00014 0.00117 -0.00079
O15 -0.00220 -0.00490 -0.00061
O16 0.00249 0.00360 0.00425
O17 -0.00117 -0.00229 0.00193
O18 0.00039 -0.00186 0.00245
O19 0.00096 0.00030 0.00075
O20 0.00027 0.00633 0.00065
O21 0.01486 0.00810 -0.00005
O22 0.00018 0.00266 0.00223
O23 0.00174 0.00095 -0.00339
O24 -0.00266 0.00313 -0.00124
O25 0.00150 0.00437 0.00676
O26 -0.00234 0.00362 0.00621
O27 -0.00237 0.00191 0.00413
O28 0.00085 0.00158 -0.00151
O29 0.01074 0.02165 0.01253
O30 -0.00321 0.01074 -0.00076
O31 -0.00133 0.00237 -0.00201
O32 -0.00587 -0.00878 -0.00539
O33 -0.00267 -0.00055 0.00085
O34 0.00359 0.00091 0.00213
O35 -0.00158 0.00461 0.00401
O36 0.00104 -0.00196 0.00273
Si1 0.00003 -0.00292 -0.00300
Si2 -0.00428 0.00679 -0.00525
Si3 -0.00079 0.00255 0.00324
Ti1 0.00123 -0.00636 -0.00305
Ti2 -0.00055 0.00490 -0.00840
Ge1 0.04437 0.05203 0.02724
Ge2 -0.00370 -0.00930 0.00268
Ge3 0.00807 -0.01739 -0.01339
Zr1 0.01646 0.02098 0.02067
Zr2 0.00397 -0.00213 -0.00333
Ba1 0.00416 -0.00093 0.00341
Ba2 -0.00477 0.00180 0.00454
Ba3 -0.00113 0.00058 0.00183
Ba4 0.00132 0.00550 -0.00423
Ba5 -0.00033 0.00128 0.00011
Ba6 -0.00015 -0.00031 0.00013
Ba7 0.00410 0.00113 0.00677
Ba8 -0.00128 -0.00674 -0.00137
Ba9 -0.00203 -0.00233 -0.00400
Ba10 0.00016 -0.00154 -0.00059
Ba11 -0.00132 -0.00393 -0.00372
Ba12 0.00115 0.00133 -0.00679
Pb1 0.00222 0.00075 0.00087
Pb2 -0.00008 -0.00167 -0.00130

O4 moved by -0.00236 -0.00695 -0.01308
O1 -0.00202 -0.01385 0.01373
O2 0.00531 0.00796 0.00623
O3 -0.00237 -0.00184 0.00310
O4 0.11705 0.09618 0.05146
O5 0.00364 -0.01353 -0.00826
O6 -0.03136 -0.00368 -0.01119
O7 -0.00092 0.00235 -0.00204
O8 -0.00163 -0.00120 -0.00261
O9 0.00041 0.00101 -0.00253
O10 -0.00204 0.00049 -0.00133
O11 -0.00161 -0.00030 0.00060
O12 -0.01085 0.00485 -0.00591
O13 0.00322 -0.00117 0.00789
O14 0.00051 -0.00167 -0.00036
O15 -0.00030 0.00372 -0.00026
O16 -0.00076 -0.00255 -0.00383
O17 0.00088 0.00322 0.00021
O18 0.00083 0.00002 -0.00103
O19 0.00014 0.00024 -0.00037
O20 -0.00078 0.00134 0.00061
O21 -0.01321 -0.00694 0.00010
O22 0.00095 -0.00159 0.00279
O23 -0.00049 0.00305 0.00106
O24 -0.00106 -0.00155 0.00070
O25 -0.00055 -0.00019 -0.00507
O26 -0.00638 0.00475 0.00124
O27 0.00374 -0.00003 -0.00184
O28 0.00099 -0.00229 -0.00369
O29 -0.00723 -0.02478 -0.01594
O30 -0.00010 0.00367 -0.00296
O31 -0.00143 0.00065 -0.00156
O32 0.00874 0.00202 0.00079
O33 0.00086 -0.00162 -0.00226
O34 -0.00202 0.00153 -0.00049
O35 -0.00083 0.00214 -0.00019
O36 0.00278 -0.00116 -0.00047
Si1 0.00159 0.00160 -0.00343
Si2 0.00376 -0.00208 0.00380
Si3 -0.00316 -0.00031 0.00425
Ti1 -0.00302 0.00816 0.00820
Ti2 0.00733 -0.01138 0.00151
Ge1 -0.04779 -0.03539 -0.02884
Ge2 0.00427 -0.00257 0.00048
Ge3 -0.00179 -0.00367 0.00960
Zr1 -0.02022 -0.01570 -0.02093
Zr2 -0.00085 -0.00202 0.00302
Ba1 -0.00362 0.00353 -0.00366
Ba2 0.00447 -0.00162 -0.00423
Ba3 0.00112 0.00010 0.00153
Ba4 -0.00297 -0.00372 0.00302
Ba5 0.00106 -0.00064 -0.00079
Ba6 -0.00034 -0.00020 0.00103
Ba7 -0.00216 -0.00396 -0.00520
Ba8 0.00104 0.00554 -0.00244
Ba9 0.00246 0.00159 0.00328
Ba10 -0.00006 -0.00050 0.00168
Ba11 0.00195 0.00400 0.00420
Ba12 -0.00204 -0.00036 0.00645
Pb1 -0.00242 -0.00129 -0.00059
Pb2 -0.00072 0.00166 0.00173

O5 moved by 0.01500 0.00001 0.00000
O1 -0.00274 -0.00856 -0.00522
O2 -0.00094 0.00028 -0.00080
O3 0.00399 0.00070 0.00029
O4 -0.00519 -0.00165 -0.00050
O5 -0.12653 0.08282 0.08028
O6 0.00664 -0.01607 -0.00606
O7 0.00295 -0.00310 0.00035
O8 0.00216 -0.00502 -0.00662
O9 -0.00189 -0.00066 -0.00252
O10 0.00213 0.00083 -0.00121
O11 0.00180 -0.00281 0.00028
O12 -0.00088 0.00137 -0.00132
O13 -0.00178 0.00191 -0.00006
O14 0.00248 0.00247 -0.00053
O15 -0.00205 -0.00131 -0.00002
O16 -0.01397 0.00780 0.00903
O17 -0.00114 0.00139 0.00083
O18 0.00152 0.00032 0.00064
O19 0.00198 -0.00081 0.00098
O20 -0.00061 0.00215 0.00304
O21 0.00027 -0.00038 0.00046
O22 0.00367 0.00050 0.00247
O23 0.00301 -0.00119 -0.00066
O24 0.01174 -0.02726 0.00536
O25 -0.00512 0.00344 0.00331
O26 -0.00465 -0.00077 0.00448
O27 0.00096 0.00129 0.00322
O28 -0.00077 0.00007 -0.00447
O29 0.00075 0.00030 -0.00073
O30 -0.00149 0.00750 -0.00215
O31 0.00464 0.00064 -0.00109
O32 0.00203 0.00044 0.00026
O33 0.02924 0.00381 -0.01951
O34 0.00406 -0.00051 0.00100
O35 0.00709 0.00244 0.00243
O36 0.00123 -0.00011 -0.00040
Si1 -0.00571 -0.00233 -0.00338
Si2 -0.00324 0.00229 0.00283
Si3 0.00126 0.00025 0.00522
Ti1 0.08397 -0.06068 -0.07030
Ti2 -0.00093 0.00456 -0.00563
Ge1 0.00234 0.01924 0.01439
Ge2 -0.00243 -0.00184 -0.00151
Ge3 0.00470 -0.01037 -0.00301
Zr1 0.00260 -0.00013 -0.00228
Zr2 -0.00316 -0.00172 0.00004
Ba1 -0.00100 -0.00017 -0.00838
Ba2 -0.00447 0.00152 0.00176
Ba3 -0.00076 0.00056 0.00318
Ba4 0.00207 0.00033 0.00047
Ba5 0.00116 0.00467 0.00085
Ba6 -0.00745 0.00291 0.00196
Ba7 0.00041 -0.00032 0.00084
Ba8 0.00477 -0.00654 0.00190
Ba9 0.00101 -0.00169 0.00314
Ba10 -0.00177 -0.00004 -0.00040
Ba11 0.00521 0.00162 -0.00123
Ba12 0.00967 0.00381 -0.00409
Pb1 0.00148 -0.00250 -0.00098
Pb2 -0.01433 -0.00565 -0.00024

O5 moved by -0.01500 -0.00001 0.00000
O1 0.00568 -0.00486 0.00930
O2 -0.00359 0.00356 0.00567
O3 -0.00547 -0.00101 0.00458
O4 0.00422 0.00008 -0.00132
O5 0.13123 -0.09059 -0.08660
O6 -0.00796 0.01382 0.00344
O7 -0.00152 0.00347 -0.00175
O8 -0.00263 0.00201 0.00723
O9 0.00167 -0.00117 -0.00348
O10 -0.00312 -0.00030 0.00089
O11 -0.00256 -0.00197 0.00087
O12 -0.00038 -0.00032 0.00105
O13 0.00052 -0.00026 -0.00065
O14 -0.00184 -0.00291 -0.00061
O15 -0.00047 0.00017 -0.00083
O16 0.01551 -0.00680 -0.00862
O17 0.00084 -0.00045 0.00131
O18 -0.00033 -0.00211 0.00077
O19 -0.00086 0.00134 -0.00059
O20 0.00012 0.00552 -0.00176
O21 0.00134 0.00152 -0.00039
O22 -0.00251 0.00058 0.00254
O23 -0.00174 0.00516 -0.00164
O24 -0.01533 0.02890 -0.00575
O25 0.00597 0.00078 -0.00183
O26 -0.00416 0.00909 0.00298
O27 0.00032 0.00060 -0.00089
O28 0.00263 -0.00075 -0.00078
O29 0.00300 -0.00300 -0.00254
O30 -0.00186 0.00693 -0.00158
O31 -0.00735 0.00237 -0.00250
O32 0.00077 -0.00713 -0.00472
O33 -0.03134 -0.00588 0.01848
O34 -0.00250 0.00289 0.00064
O35 -0.00940 0.00430 0.00146
O36 0.00265 -0.00302 0.00267
Si1 0.00728 0.00096 -0.00302
Si2 0.00264 0.00242 -0.00422
Si3 -0.00526 0.00200 0.00230
Ti1 -0.08564 0.06520 0.07807
Ti2 0.00775 -0.01099 -0.00129
Ge1 -0.00658 -0.00295 -0.01502
Ge2 0.00299 -0.00996 0.00465
Ge3 0.00175 -0.01074 -0.00077
Zr1 -0.00548 0.00565 0.00158
Zr2 0.00629 -0.00244 -0.00035
Ba1 0.00132 0.00275 0.00796
Ba2 0.00414 -0.00131 -0.00143
Ba3 0.00077 0.00010 0.00022
Ba4 -0.00367 0.00139 -0.00125
Ba5 -0.00043 -0.00396 -0.00154
Ba6 0.00690 -0.00344 -0.00080
Ba7 0.00149 -0.00243 0.00071
Ba8 -0.00489 0.00535 -0.00578
Ba9 -0.00067 0.00096 -0.00386
Ba10 0.00186 -0.00199 0.00149
Ba11 -0.00344 -0.00158 0.00219
Ba12 -0.01049 -0.00311 0.00332
Pb1 -0.00160 0.00193 0.00115
Pb2 0.01341 0.00567 0.00062

O5 moved by 0.00477 0.01422 0.00000
O1 -0.00118 -0.01097 0.00857
O2 -0.00423 0.00365 0.00677
O3 -0.00058 -0.00211 0.00171
O4 0.00285 0.00662 0.00608
O5 0.04570 -0.16872 -0.08920
O6 -0.01295 0.00776 0.00241
O7 -0.00163 0.00328 -0.00167
O8 -0.00395 0.00200 0.00840
O9 0.00059 -0.00040 -0.00202
O10 -0.00161 -0.00006 0.00124
O11 -0.00069 -0.00149 0.00211
O12 0.00001 0.00031 0.00265
O13 0.00052 0.00690 -0.00215
O14 0.00286 -0.00061 -0.00205
O15 -0.00276 0.00401 -0.00021
O16 0.01882 0.02682 0.01960
O17 0.00154 0.00714 0.00031
O18 0.00248 -0.00142 0.00351
O19 -0.00001 0.00087 0.00012
O20 -0.00175 0.00358 -0.00211
O21 0.00239 0.00312 -0.00057
O22 0.00108 0.00005 0.00156
O23 -0.00180 0.00510 -0.00155
O24 -0.02392 0.02700 -0.00604
O25 -0.00008 -0.00324 -0.00370
O26 -0.00898 0.00510 0.00250
O27 -0.00014 0.00049 0.00163
O28 0.00111 -0.00081 -0.00553
O29 0.00283 0.00075 -0.00214
O30 -0.00116 0.00739 -0.00292
O31 -0.00088 0.00029 -0.00217
O32 0.00583 -0.00247 -0.00202
O33 -0.00323 -0.01928 -0.00850
O34 -0.00031 0.00154 0.00028
O35 -0.00129 0.00319 0.00264
O36 0.00448 -0.00135 -0.00005
Si1 -0.00069 0.00111 -0.00194
Si2 0.00233 0.00208 -0.00592
Si3 -0.00303 0.00047 0.00510
Ti1 -0.03535 0.11213 0.08545
Ti2 0.00882 -0.00972 -0.00137
Ge1 0.00872 0.00214 -0.02050
Ge2 0.00245 -0.00999 0.00514
Ge3 0.00446 -0.01087 -0.00038
Zr1 -0.00885 -0.00493 -0.00211
Zr2 0.00265 -0.00209 -0.00372
Ba1 -0.00326 0.00857 -0.00286
Ba2 0.00163 0.00011 -0.00114
Ba3 0.00090 -0.00003 0.00228
Ba4 -0.00224 -0.00007 -0.00660
Ba5 0.00054 -0.00775 -0.00195
Ba6 0.00456 -0.00111 -0.00084
Ba7 0.00153 -0.00439 0.00033
Ba8 -0.00241 0.00272 0.00606
Ba9 -0.00065 0.00071 0.00045
Ba10 0.00033 -0.00080 0.00110
Ba11 0.00579 0.00933 0.00374
Ba12 0.00347 0.00722 -0.00077
Pb1 -0.00981 -0.01243 0.00084
Pb2 -0.00185 0.00359 0.00209

O5 moved by -0.00477 -0.01422 0.00000
O1 0.00418 -0.00241 -0.00447
O2 -0.00026 0.00017 -0.00193
O3 -0.00095 0.00178 0.00324
O4 -0.00384 -0.00833 -0.00807
O5 -0.03689 0.16299 0.08211
O6 0.01178 -0.00981 -0.00501
O7 0.00307 -0.00291 0.00027
O8 0.00350 -0.00500 -0.00780
O9 -0.00085 -0.00144 -0.00393
O10 0.00061 0.00058 -0.00157
O11 -0.00008 -0.00327 -0.00094
O12 -0.00130 0.00075 -0.00294
O13 -0.00180 -0.00530 0.00140
O14 -0.00223 0.00009 0.00092
O15 0.00032 -0.00523 -0.00066
O16 -0.01703 -0.02546 -0.01879
O17 -0.00187 -0.00631 0.00190
O18 -0.00127 -0.00045 -0.00209
O19 0.00112 -0.00033 0.00024
O20 0.00124 0.00407 0.00339
O21 -0.00082 -0.00199 0.00064
O22 0.00008 0.00100 0.00345
O23 0.00306 -0.00112 -0.00077
O24 0.02002 -0.02544 0.00565
O25 0.00100 0.00753 0.00519
O26 0.00030 0.00333 0.00497
O27 0.00145 0.00140 0.00063
O28 0.00074 0.00015 0.00033
O29 0.00092 -0.00347 -0.00117
O30 -0.00217 0.00704 -0.00081
O31 -0.00188 0.00272 -0.00137
O32 -0.00315 -0.00419 -0.00245
O33 0.00155 0.01722 0.00700
O34 0.00185 0.00090 0.00137
O35 -0.00111 0.00355 0.00113
O36 -0.00070 -0.00174 0.00232
Si1 0.00230 -0.00241 -0.00450
Si2 -0.00288 0.00263 0.00454
Si3 -0.00088 0.00177 0.00234
Ti1 0.03054 -0.10891 -0.07692
Ti2 -0.00208 0.00323 -0.00554
Ge1 -0.01326 0.01405 0.01998
Ge2 -0.00186 -0.00180 -0.00198
Ge3 0.00192 -0.01025 -0.00337
Zr1 0.00610 0.01050 0.00148
Zr2 0.00048 -0.00198 0.00350
Ba1 0.00373 -0.00610 0.00250
Ba2 -0.00193 0.00007 0.00146
Ba3 -0.00093 0.00070 0.00108
Ba4 0.00065 0.00181 0.00582
Ba5 0.00023 0.00846 0.00126
Ba6 -0.00509 0.00063 0.00201
Ba7 0.00033 0.00167 0.00125
Ba8 0.00228 -0.00365 -0.01012
Ba9 0.00104 -0.00146 -0.00115
Ba10 -0.00023 -0.00124 -0.00002
Ba11 -0.00495 -0.00939 -0.00319
Ba12 -0.00474 -0.00763 0.00054
Pb1 0.00959 0.01203 -0.00061
Pb2 0.00106 -0.00375 -0.00176

O5 moved by 0.00236 0.00695 0.01308
O1 -0.00495 -0.00239 0.03130
O2 -0.00690 0.00755 0.00919
O3 -0.00502 -0.00198 0.00180
O4 0.00547 0.01092 0.00414
O5 0.09970 -0.19205 -0.22993
O6 -0.01339 0.01142 -0.00180
O7 -0.00150 0.00306 -0.00096
O8 -0.00455 0.00362 0.01033
O9 0.00095 -0.00138 0.00084
O10 -0.00184 0.00071 0.00209
O11 -0.00042 -0.00052 0.00377
O12 0.00038 0.00104 0.00321
O13 -0.00011 0.00493 -0.00412
O14 0.00159 -0.00174 -0.00418
O15 -0.00178 0.00201 -0.00094
O16 0.02529 0.02895 0.01284
O17 0.00059 0.00519 0.00353
O18 0.00270 -0.00125 0.00424
O19 0.00004 0.00061 0.00093
O20 -0.00030 0.00155 -0.00221
O21 0.00255 0.00258 -0.00078
O22 0.00125 -0.00090 0.00127
O23 -0.00187 0.00529 -0.00234
O24 -0.01825 0.02271 -0.03529
O25 0.00379 -0.00649 0.01738
O26 -0.00603 0.00336 0.00246
O27 0.00199 0.00142 0.00312
O28 0.00169 -0.00232 -0.00056
O29 0.00207 -0.00028 0.00313
O30 -0.00166 0.00585 -0.00044
O31 -0.00211 0.00156 -0.00507
O32 0.00505 -0.00333 -0.00526
O33 -0.02207 -0.01862 -0.00220
O34 -0.00044 0.00152 -0.00036
O35 -0.00304 0.00396 0.00451
O36 0.00378 -0.00321 0.00224
Si1 0.00231 0.00164 0.00062
Si2 0.00296 0.00058 -0.00816
Si3 -0.00349 0.00242 -0.00011
Ti1 -0.08251 0.15103 0.20533
Ti2 0.00755 -0.00892 0.00079
Ge1 0.01542 -0.01833 -0.02350
Ge2 0.00214 -0.00919 0.00664
Ge3 -0.00066 -0.00781 -0.00845
Zr1 -0.01055 -0.00491 -0.00049
Zr2 0.00329 -0.00494 -0.00734
Ba1 -0.01146 0.00839 -0.00400
Ba2 0.00287 -0.00100 -0.00059
Ba3 0.00263 0.00070 -0.00118
Ba4 -0.00377 -0.00290 -0.00995
Ba5 0.00054 -0.00775 -0.00172
Ba6 0.00578 -0.00244 -0.00022
Ba7 0.00181 -0.00423 0.00055
Ba8 0.00093 0.01177 -0.00033
Ba9 0.00097 0.00143 -0.00375
Ba10 0.00015 0.00010 -0.00038
Ba11 0.00931 0.00752 0.01261
Ba12 -0.00270 -0.00274 0.01055
Pb1 -0.01001 -0.01020 0.00291
Pb2 0.00381 0.00644 0.00432

O5 moved by -0.00236 -0.00695 -0.01308
O1 0.00811 -0.01099 -0.02800
O2 0.00244 -0.00377 -0.00435
O3 0.00347 0.00166 0.00316
O4 -0.00649 -0.01271 -0.00604
O5 -0.08588 0.17620 0.21753
O6 0.01219 -0.01354 -0.00062
O7 0.00289 -0.00264 -0.00046
O8 0.00402 -0.00653 -0.00959
O9 -0.00120 -0.00043 -0.00685
O10 0.00080 -0.00021 -0.00241
O11 -0.00037 -0.00424 -0.00261
O12 -0.00166 -0.00001 -0.00346
O13 -0.00113 -0.00328 0.00341
O14 -0.00098 0.00122 0.00305
O15 -0.00074 -0.00314 0.00009
O16 -0.02321 -0.02750 -0.01233
O17 -0.00086 -0.00421 -0.00142
O18 -0.00148 -0.00061 -0.00283
O19 0.00106 -0.00007 -0.00058
O20 -0.00020 0.00614 0.00342
O21 -0.00095 -0.00143 0.00084
O22 -0.00014 0.00197 0.00375
O23 0.00309 -0.00127 0.00004
O24 0.01452 -0.02106 0.03390
O25 -0.00282 0.01055 -0.01559
O26 -0.00277 0.00511 0.00499
O27 -0.00068 0.00045 -0.00086
O28 0.00019 0.00168 -0.00467
O29 0.00167 -0.00246 -0.00640
O30 -0.00167 0.00858 -0.00329
O31 -0.00068 0.00144 0.00154
O32 -0.00228 -0.00334 0.00084
O33 0.02033 0.01619 0.00056
O34 0.00196 0.00093 0.00202
O35 0.00060 0.00277 -0.00073
O36 0.00009 0.00011 0.00000
Si1 -0.00064 -0.00294 -0.00708
Si2 -0.00346 0.00414 0.00672
Si3 -0.00050 -0.00023 0.00768
Ti1 0.07172 -0.13860 -0.18941
Ti2 -0.00068 0.00235 -0.00774
Ge1 -0.02013 0.03489 0.02305
Ge2 -0.00151 -0.00270 -0.00342
Ge3 0.00700 -0.01329 0.00470
Zr1 0.00775 0.01047 -0.00024
Zr2 -0.00014 0.00089 0.00715
Ba1 0.01192 -0.00586 0.00356
Ba2 -0.00316 0.00117 0.00088
Ba3 -0.00266 -0.00006 0.00459
Ba4 0.00216 0.00466 0.00918
Ba5 0.00019 0.00834 0.00100
Ba6 -0.00622 0.00193 0.00137
Ba7 0.00007 0.00150 0.00100
Ba8 -0.00119 -0.01294 -0.00367
Ba9 -0.00059 -0.00215 0.00307
Ba10 -0.00003 -0.00216 0.00150
Ba11 -0.00801 -0.00754 -0.01190
Ba12 0.00175 0.00344 -0.01142
Pb1 0.00975 0.00966 -0.00266
Pb2 -0.00463 -0.00651 -0.00397

O6 moved by 0.01500 0.00001 0.00000
O1 0.00091 -0.01051 0.00739
O2 -0.01366 0.00368 0.00337
O3 -0.00087 0.00742 -0.00049
O4 0.03968 0.01178 0.02017
O5 0.01013 -0.01806 -0.00927
O6 -0.16801 0.03742 -0.12508
O7 0.00417 -0.00570 0.00296
O8 0.00166 -0.00291 -0.00049
O9 0.00175 -0.00162 -0.00212
O10 -0.00045 -0.00038 -0.00179
O11 0.00157 -0.00168 -0.00115
O12 0.00606 -0.00121 0.00045
O13 0.00024 0.00358 -0.00213
O14 -0.00088 0.00258 0.00037
O15 -0.00524 0.00258 -0.00320
O16 -0.00124 0.00027 0.00017
O17 0.00008 0.00113 0.00090
O18 -0.00020 0.00055 0.00047
O19 -0.00011 -0.00065 -0.00104
O20 0.00090 0.00280 0.00049
O21 0.00772 0.00051 0.00001
O22 0.00130 0.00195 0.00234
O23 0.00291 -0.00428 -0.00247
O24 0.00059 -0.00270 0.00114
O25 -0.00101 0.00170 -0.00009
O26 -0.01018 0.00524 0.00781
O27 -0.00107 0.00116 0.00256
O28 0.00139 -0.00104 -0.00241
O29 0.00261 0.00123 0.00030
O30 -0.00269 0.00838 -0.00140
O31 0.00063 0.00379 -0.00083
O32 0.00829 -0.00575 -0.00444
O33 0.00223 -0.00101 -0.00126
O34 0.01764 0.00046 0.01215
O35 -0.00097 0.00508 0.00387
O36 0.00612 -0.00252 0.00172
Si1 -0.00074 -0.00587 -0.00448
Si2 -0.00367 0.00429 0.00058
Si3 -0.00378 0.00220 0.00292
Ti1 -0.00542 0.00747 0.00675
Ti2 0.00932 0.01042 -0.01572
Ge1 0.09881 -0.03157 0.10064
Ge2 -0.00326 -0.00337 0.00411
Ge3 0.00625 -0.01210 -0.00346
Zr1 -0.02343 -0.00427 0.00027
Zr2 0.00485 -0.00402 -0.00069
Ba1 -0.00444 0.00311 -0.00056
Ba2 0.00949 0.00023 -0.00116
Ba3 0.00339 0.00014 0.00215
Ba4 -0.00150 0.00033 -0.00450
Ba5 -0.00277 0.00250 -0.00041
Ba6 -0.00075 0.00068 0.00063
Ba7 0.00674 -0.00615 0.00020
Ba8 0.00163 0.00113 -0.00162
Ba9 -0.00161 0.00056 0.00015
Ba10 -0.00079 -0.00137 -0.00069
Ba11 0.00790 -0.00133 0.00076
Ba12 -0.00015 -0.00037 0.00652
Pb1 0.00188 -0.00304 0.00040
Pb2 -0.00995 -0.00285 -0.00175

O6 moved by -0.01500 -0.00001 0.00000
O1 0.00217 -0.00293 -0.00350
O2 0.00912 0.00020 0.00188
O3 -0.00073 -0.00773 0.00542
O4 -0.04149 -0.01370 -0.02261
O5 -0.00446 0.01291 0.00623
O6 0.16810 -0.04152 0.12910
O7 -0.00270 0.00607 -0.00434
O8 -0.00216 -0.00006 0.00117
O9 -0.00197 -0.00021 -0.00386
O10 -0.00061 0.00088 0.00143
O11 -0.00234 -0.00305 0.00227
O12 -0.00730 0.00226 -0.00078
O13 -0.00146 -0.00199 0.00145
O14 0.00151 -0.00307 -0.00149
O15 0.00283 -0.00362 0.00229
O16 0.00296 0.00076 0.00029
O17 -0.00036 -0.00022 0.00125
O18 0.00140 -0.00238 0.00095
O19 0.00117 0.00120 0.00139
O20 -0.00141 0.00487 0.00076
O21 -0.00614 0.00058 0.00006
O22 -0.00018 -0.00088 0.00268
O23 -0.00169 0.00824 0.00017
O24 -0.00430 0.00425 -0.00167
O25 0.00197 0.00247 0.00178
O26 0.00135 0.00321 -0.00048
O27 0.00242 0.00075 -0.00027
O28 0.00046 0.00035 -0.00282
O29 0.00116 -0.00398 -0.00358
O30 -0.00063 0.00605 -0.00233
O31 -0.00342 -0.00073 -0.00273
O32 -0.00552 -0.00090 0.00001
O33 -0.00400 -0.00113 -0.00015
O34 -0.01589 0.00193 -0.01029
O35 -0.00148 0.00171 -0.00001
O36 -0.00228 -0.00061 0.00058
Si1 0.00241 0.00452 -0.00193
Si2 0.00314 0.00042 -0.00194
Si3 -0.00020 0.00007 0.00458
Ti1 0.00355 -0.00559 -0.00157
Ti2 -0.00236 -0.01712 0.00900
Ge1 -0.10500 0.05025 -0.10746
Ge2 0.00390 -0.00844 -0.00093
Ge3 0.00004 -0.00898 -0.00033
Zr1 0.02063 0.00989 -0.00100
Zr2 -0.00158 -0.00021 0.00035
Ba1 0.00498 -0.00058 0.00029
Ba2 -0.00850 -0.00008 0.00081
Ba3 -0.00339 0.00053 0.00124
Ba4 -0.00016 0.00139 0.00373
Ba5 0.00351 -0.00183 -0.00030
Ba6 0.00028 -0.00120 0.00053
Ba7 -0.00490 0.00332 0.00131
Ba8 -0.00189 -0.00234 -0.00219
Ba9 0.00200 -0.00129 -0.00086
Ba10 0.00091 -0.00069 0.00178
Ba11 -0.00720 0.00147 -0.00020
Ba12 -0.00127 0.00124 -0.00710
Pb1 -0.00216 0.00253 -0.00021
Pb2 0.00915 0.00276 0.00208

O6 moved by 0.00477 0.01422 0.00000
O1 -0.00378 -0.00705 -0.00387
O2 -0.00435 -0.00634 0.00678
O3 0.00722 0.01068 -0.00257
O4 0.01978 -0.00425 0.01149
O5 -0.00906 0.00595 0.00492
O6 -0.01720 -0.06843 0.01553
O7 -0.00282 0.00551 -0.00487
O8 -0.00108 -0.00068 0.00079
O9 -0.00090 -0.00028 -0.00462
O10 -0.00062 0.00014 -0.00062
O11 0.00016 -0.00257 -0.00079
O12 0.00161 -0.00050 0.00092
O13 0.00133 0.00248 -0.00047
O14 0.00056 0.00534 0.00100
O15 0.00627 0.01323 -0.00885
O16 0.00122 0.00369 0.00080
O17 0.00109 0.00014 -0.00092
O18 0.00127 0.00248 0.00018
O19 -0.00040 -0.00011 0.00219
O20 -0.00107 0.00504 0.00084
O21 0.00175 0.00030 0.00081
O22 0.00228 0.00440 0.00255
O23 -0.00454 0.00757 0.00005
O24 -0.00412 0.00390 -0.00162
O25 -0.00037 0.00074 0.00215
O26 -0.00513 -0.00155 -0.00133
O27 0.00066 0.00073 0.00427
O28 0.00088 0.00041 -0.00408
O29 0.00241 -0.00011 0.00011
O30 -0.00104 0.00873 -0.00166
O31 0.00163 0.00177 -0.00054
O32 0.00344 -0.00503 -0.00291
O33 -0.00212 -0.00219 -0.00004
O34 -0.00096 -0.00402 0.00239
O35 0.00016 0.00323 0.00346
O36 0.00277 -0.00155 0.00028
Si1 -0.00526 -0.00812 -0.00741
Si2 -0.00046 0.00279 -0.00009
Si3 -0.00217 0.00055 0.00638
Ti1 0.00349 -0.00418 -0.00104
Ti2 0.01696 -0.00600 0.01247
Ge1 -0.00438 0.05275 -0.02242
Ge2 0.00316 -0.00785 -0.00172
Ge3 0.00334 -0.00965 -0.00370
Zr1 -0.00983 0.00051 -0.00142
Zr2 0.00117 -0.00294 -0.00306
Ba1 0.00167 0.00171 0.00003
Ba2 0.00238 0.00755 -0.00189
Ba3 -0.00076 0.00000 0.00657
Ba4 -0.00028 0.00198 -0.00115
Ba5 0.00134 -0.00043 0.00000
Ba6 0.00035 -0.00335 0.00067
Ba7 -0.00066 -0.01254 -0.00611
Ba8 0.00039 -0.00568 -0.00137
Ba9 0.00021 -0.00031 -0.00090
Ba10 0.00042 -0.00115 0.00129
Ba11 0.00247 0.00977 0.00035
Ba12 -0.00255 0.00730 0.00214
Pb1 -0.00563 -0.00738 0.00114
Pb2 -0.00228 0.00290 -0.00056

O6 moved by -0.00477 -0.01422 0.00000
O1 0.00673 -0.00642 0.00777
O2 -0.00022 0.01026 -0.00150
O3 -0.00860 -0.01083 0.00735
O4 -0.02060 0.00290 -0.01332
O5 0.01464 -0.01127 -0.00801
O6 0.01492 0.06662 -0.02048
O7 0.00428 -0.00520 0.00353
O8 0.00057 -0.00229 -0.00008
O9 0.00067 -0.00155 -0.00136
O10 -0.00040 0.00038 0.00032
O11 -0.00092 -0.00222 0.00197
O12 -0.00289 0.00155 -0.00116
O13 -0.00262 -0.00079 -0.00029
O14 0.00008 -0.00583 -0.00213
O15 -0.00891 -0.01462 0.00815
O16 0.00045 -0.00264 -0.00033
O17 -0.00141 0.00081 0.00309
O18 -0.00005 -0.00434 0.00133
O19 0.00151 0.00068 -0.00184
O20 0.00057 0.00263 0.00041
O21 -0.00010 0.00087 -0.00075
O22 -0.00111 -0.00335 0.00246
O23 0.00586 -0.00362 -0.00237
O24 0.00042 -0.00236 0.00110
O25 0.00129 0.00342 -0.00045
O26 -0.00366 0.00999 0.00874
O27 0.00068 0.00119 -0.00194
O28 0.00096 -0.00109 -0.00117
O29 0.00133 -0.00255 -0.00334
O30 -0.00231 0.00570 -0.00210
O31 -0.00436 0.00121 -0.00301
O32 -0.00065 -0.00165 -0.00157
O33 0.00035 0.00003 -0.00137
O34 0.00248 0.00647 -0.00078
O35 -0.00255 0.00353 0.00040
O36 0.00108 -0.00157 0.00198
Si1 0.00682 0.00679 0.00094
Si2 -0.00008 0.00194 -0.00137
Si3 -0.00179 0.00168 0.00114
Ti1 -0.00533 0.00608 0.00622
Ti2 -0.01007 -0.00061 -0.01926
Ge1 0.00074 -0.03717 0.02302
Ge2 -0.00261 -0.00400 0.00491
Ge3 0.00303 -0.01146 -0.00012
Zr1 0.00688 0.00489 0.00074
Zr2 0.00201 -0.00130 0.00264
Ba1 -0.00114 0.00088 -0.00031
Ba2 -0.00258 -0.00738 0.00217
Ba3 0.00077 0.00069 -0.00317
Ba4 -0.00135 -0.00026 0.00031
Ba5 -0.00061 0.00108 -0.00071
Ba6 -0.00086 0.00286 0.00047
Ba7 0.00252 0.00971 0.00770
Ba8 -0.00060 0.00445 -0.00242
Ba9 0.00017 -0.00042 0.00018
Ba10 -0.00033 -0.00089 -0.00019
Ba11 -0.00161 -0.00904 0.00070
Ba12 0.00156 -0.00646 -0.00286
Pb1 0.00550 0.00685 -0.00095
Pb2 0.00145 -0.00290 0.00093

O6 moved by 0.00236 0.00695 0.01308
O1 0.00380 -0.01254 0.00264
O2 -0.00920 0.00784 0.05089
O3 -0.00052 -0.00055 -0.00123
O4 0.03334 0.00514 0.00670
O5 -0.00709 0.00630 -0.00084
O6 -0.11670 0.01696 -0.24605
O7 0.00628 -0.00876 0.00466
O8 -0.00004 -0.00200 0.00270
O9 0.00068 -0.00213 -0.00154
O10 -0.00285 -0.00014 0.00174
O11 -0.00041 -0.00391 0.00213
O12 0.00065 -0.00002 0.00178
O13 -0.00086 0.00342 -0.00417
O14 0.00105 0.00206 -0.00250
O15 -0.00517 -0.00461 -0.00369
O16 0.00094 0.00412 0.00134
O17 -0.00028 -0.00044 0.00233
O18 0.00219 -0.00091 0.00782
O19 -0.00144 0.00327 0.00075
O20 -0.00047 0.00471 0.00059
O21 0.00300 0.00247 -0.00048
O22 0.00072 0.00216 0.00209
O23 -0.00063 0.00304 -0.00467
O24 -0.00332 0.00274 -0.00185
O25 -0.00078 0.00291 0.00435
O26 -0.00250 -0.00370 0.02106
O27 0.00307 0.00436 0.00647
O28 0.00092 -0.00103 -0.00119
O29 0.00238 0.00107 0.00096
O30 -0.00174 0.00843 0.00075
O31 0.00029 0.00190 -0.00398
O32 0.00351 -0.00561 -0.00746
O33 -0.00277 -0.00172 -0.00027
O34 0.01648 0.00075 0.00386
O35 -0.00143 0.00801 0.00867
O36 0.00215 -0.00228 0.00300
Si1 -0.00031 -0.00251 -0.00057
Si2 0.00013 0.00491 -0.00390
Si3 -0.00230 0.00299 0.00110
Ti1 0.00293 -0.00391 -0.00026
Ti2 -0.00613 0.02148 -0.00135
Ge1 0.08465 -0.02372 0.15823
Ge2 0.00130 -0.00870 0.00320
Ge3 0.00321 -0.01309 -0.00784
Zr1 -0.01348 -0.00366 0.00335
Zr2 0.00739 -0.01626 -0.02047
Ba1 -0.00112 0.00316 0.00144
Ba2 -0.00008 0.00303 0.01056
Ba3 0.00259 0.00480 -0.00174
Ba4 -0.00376 0.00076 -0.00626
Ba5 -0.00109 0.00116 0.00066
Ba6 0.00005 0.00029 0.00086
Ba7 0.00012 -0.01213 0.00142
Ba8 0.00041 -0.00021 0.00013
Ba9 0.00067 -0.00122 -0.00232
Ba10 -0.00128 -0.00137 -0.00258
Ba11 0.00153 0.00302 0.00512
Ba12 0.00578 0.00360 0.00297
Pb1 0.00006 -0.00151 0.00017
Pb2 -0.00450 -0.00218 0.00070

O6 moved by -0.00236 -0.00695 -0.01308
O1 -0.00079 -0.00092 0.00136
O2 0.00488 -0.00406 -0.04728
O3 -0.00105 0.00014 0.00619
O4 -0.03479 -0.00674 -0.00853
O5 0.01275 -0.01166 -0.00235
O6 0.12154 -0.02503 0.25130
O7 -0.00478 0.00908 -0.00599
O8 -0.00047 -0.00097 -0.00201
O9 -0.00091 0.00030 -0.00443
O10 0.00189 0.00067 -0.00205
O11 -0.00036 -0.00086 -0.00094
O12 -0.00195 0.00107 -0.00203
O13 -0.00039 -0.00178 0.00345
O14 -0.00040 -0.00255 0.00134
O15 0.00274 0.00359 0.00275
O16 0.00071 -0.00306 -0.00089
O17 -0.00001 0.00138 -0.00018
O18 -0.00097 -0.00083 -0.00646
O19 0.00258 -0.00276 -0.00033
O20 -0.00003 0.00296 0.00068
O21 -0.00142 -0.00132 0.00056
O22 0.00042 -0.00111 0.00293
O23 0.00183 0.00104 0.00238
O24 -0.00039 -0.00119 0.00132
O25 0.00168 0.00124 -0.00265
O26 -0.00625 0.01193 -0.01330
O27 -0.00178 -0.00249 -0.00415
O28 0.00092 0.00034 -0.00404
O29 0.00135 -0.00376 -0.00418
O30 -0.00160 0.00598 -0.00446
O31 -0.00304 0.00111 0.00038
O32 -0.00073 -0.00105 0.00300
O33 0.00102 -0.00043 -0.00115
O34 -0.01481 0.00162 -0.00222
O35 -0.00092 -0.00131 -0.00488
O36 0.00172 -0.00086 -0.00072
Si1 0.00196 0.00123 -0.00579
Si2 -0.00068 -0.00021 0.00243
Si3 -0.00167 -0.00075 0.00640
Ti1 -0.00476 0.00580 0.00547
Ti2 0.01302 -0.02811 -0.00516
Ge1 -0.09540 0.04545 -0.16702
Ge2 -0.00071 -0.00314 -0.00010
Ge3 0.00318 -0.00798 0.00400
Zr1 0.01064 0.00915 -0.00406
Zr2 -0.00435 0.01225 0.02029
Ba1 0.00166 -0.00060 -0.00172
Ba2 -0.00011 -0.00281 -0.01030
Ba3 -0.00261 -0.00417 0.00511
Ba4 0.00218 0.00094 0.00546
Ba5 0.00184 -0.00050 -0.00135
Ba6 -0.00056 -0.00081 0.00032
Ba7 0.00171 0.00931 0.00001
Ba8 -0.00065 -0.00100 -0.00394
Ba9 -0.00029 0.00050 0.00160
Ba10 0.00137 -0.00066 0.00366
Ba11 -0.00052 -0.00195 -0.00382
Ba12 -0.00680 -0.00272 -0.00367
Pb1 -0.00029 0.00090 0.00006
Pb2 0.00364 0.00216 -0.00030

O7 moved by 0.01500 0.00001 0.00000
O1 0.00372 -0.00708 0.00204
O2 -0.00271 0.00320 0.00376
O3 -0.00262 -0.00006 0.00141
O4 0.00241 -0.00004 0.00005
O5 0.00508 -0.00589 -0.00275
O6 0.00279 -0.00595 0.00709
O7 -0.13073 0.09115 -0.08701
O8 0.00563 -0.01506 0.00574
O9 0.00442 -0.00042 -0.00088
O10 -0.00470 -0.00052 -0.00032
O11 -0.00429 -0.00455 0.00828
O12 0.00032 -0.00079 0.00280
O13 0.00788 0.00019 -0.00135
O14 -0.00030 0.00118 0.00094
O15 0.02986 0.00411 0.01949
O16 0.00396 -0.00146 0.00018
O17 0.00579 -0.00056 0.00028
O18 0.00081 0.00284 -0.00148
O19 -0.00067 0.00215 -0.00098
O20 0.00021 0.00408 0.00102
O21 0.00152 0.00108 -0.00204
O22 -0.00140 0.00065 0.00446
O23 -0.00481 0.00278 -0.00486
O24 -0.00167 -0.00453 -0.00081
O25 0.00280 -0.00095 0.00042
O26 0.00887 -0.02421 -0.00121
O27 0.00012 0.00008 0.00075
O28 0.00405 -0.00062 -0.00259
O29 0.00332 -0.00235 -0.00251
O30 -0.00237 0.00550 -0.00431
O31 -0.00256 0.00252 -0.00202
O32 0.00238 -0.00263 -0.00233
O33 -0.00136 -0.00173 -0.00104
O34 -0.01137 0.01184 -0.00928
O35 -0.00239 0.00495 0.00189
O36 0.00467 0.00108 0.00146
Si1 0.00457 -0.00122 -0.00398
Si2 0.00428 0.00918 -0.01051
Si3 -0.00881 0.00028 0.00350
Ti1 -0.00508 0.00818 0.00361
Ti2 0.08491 -0.06836 0.06957
Ge1 -0.00530 0.00837 -0.00345
Ge2 0.00126 -0.00580 0.00307
Ge3 0.00048 -0.00647 0.00150
Zr1 -0.00627 0.00262 -0.00015
Zr2 0.00573 -0.00552 0.00150
Ba1 -0.00061 0.00169 -0.00153
Ba2 0.00273 -0.00077 -0.00015
Ba3 0.00059 -0.00129 0.00873
Ba4 -0.00490 0.00220 -0.00198
Ba5 0.00601 0.00217 0.00055
Ba6 0.00920 0.00387 0.00409
Ba7 0.00203 -0.00274 -0.00267
Ba8 -0.00198 0.00052 -0.00088
Ba9 -0.00057 0.00057 -0.00033
Ba10 0.00491 -0.00597 -0.00381
Ba11 0.00155 0.00393 -0.00084
Ba12 -0.00756 0.00348 -0.00163
Pb1 -0.01373 -0.00598 0.00047
Pb2 -0.00007 -0.00289 0.00103

O7 moved by -0.01500 -0.00001 0.00000
O1 -0.00068 -0.00640 0.00195
O2 -0.00179 0.00061 0.00113
O3 0.00112 -0.00026 0.00355
O4 -0.00334 -0.00152 -0.00187
O5 0.00061 0.00056 -0.00035
O6 -0.00409 0.00384 -0.00954
O7 0.13092 -0.09310 0.08859
O8 -0.00614 0.01191 -0.00497
O9 -0.00462 -0.00140 -0.00505
O10 0.00369 0.00106 0.00000
O11 0.00344 -0.00017 -0.00722
O12 -0.00161 0.00186 -0.00307
O13 -0.00904 0.00147 0.00053
O14 0.00097 -0.00170 -0.00208
O15 -0.03272 -0.00521 -0.02075
O16 -0.00224 0.00244 0.00028
O17 -0.00604 0.00150 0.00188
O18 0.00042 -0.00469 0.00289
O19 0.00178 -0.00161 0.00138
O20 -0.00074 0.00360 0.00024
O21 0.00004 0.00007 0.00207
O22 0.00254 0.00040 0.00057
O23 0.00595 0.00127 0.00275
O24 -0.00207 0.00600 0.00028
O25 -0.00184 0.00508 0.00127
O26 -0.01748 0.03268 0.00854
O27 0.00121 0.00180 0.00153
O28 -0.00218 -0.00004 -0.00265
O29 0.00043 -0.00035 -0.00075
O30 -0.00095 0.00893 0.00056
O31 -0.00019 0.00051 -0.00152
O32 0.00038 -0.00400 -0.00212
O33 -0.00044 -0.00042 -0.00037
O34 0.01275 -0.00940 0.01095
O35 -0.00002 0.00179 0.00191
O36 -0.00081 -0.00413 0.00081
Si1 -0.00297 -0.00009 -0.00245
Si2 -0.00471 -0.00453 0.00905
Si3 0.00478 0.00191 0.00399
Ti1 0.00324 -0.00622 0.00156
Ti2 -0.07758 0.06437 -0.07894
Ge1 0.00084 0.00795 0.00273
Ge2 -0.00057 -0.00604 0.00007
Ge3 0.00583 -0.01459 -0.00527
Zr1 0.00341 0.00282 -0.00049
Zr2 -0.00261 0.00143 -0.00175
Ba1 0.00119 0.00088 0.00124
Ba2 -0.00302 0.00095 0.00046
Ba3 -0.00092 0.00196 -0.00510
Ba4 0.00328 -0.00044 0.00116
Ba5 -0.00407 -0.00158 -0.00176
Ba6 -0.00960 -0.00455 -0.00298
Ba7 -0.00018 -0.00001 0.00422
Ba8 0.00172 -0.00174 -0.00292
Ba9 0.00096 -0.00131 -0.00038
Ba10 -0.00468 0.00398 0.00498
Ba11 -0.00089 -0.00379 0.00129
Ba12 0.00658 -0.00262 0.00080
Pb1 0.01343 0.00551 -0.00027
Pb2 -0.00067 0.00280 -0.00062

O7 moved by 0.00477 0.01422 0.00000
O1 0.00144 -0.00596 0.00057
O2 -0.00143 0.00169 -0.00075
O3 -0.00012 0.00048 0.00131
O4 -0.00170 -0.00128 -0.00218
O5 0.00044 0.00045 -0.00047
O6 -0.00513 0.00463 -0.01111
O7 0.04815 -0.17711 0.09619
O8 -0.01184 0.00647 -0.00405
O9 0.00030 -0.00275 -0.00252
O10 0.00190 0.00621 -0.00617
O11 -0.00346 -0.00627 -0.00740
O12 -0.00218 0.00196 -0.00409
O13 -0.00060 0.00052 -0.00061
O14 0.00212 0.00007 0.00044
O15 -0.00044 -0.01816 0.00852
O16 0.00012 0.00098 0.00062
O17 0.00067 -0.00082 0.00134
O18 0.00536 0.00076 -0.00020
O19 0.00139 0.00180 0.00125
O20 0.00036 0.00411 0.00192
O21 -0.00021 -0.00002 -0.00022
O22 0.00070 0.00024 0.00564
O23 -0.00049 -0.00305 0.00485
O24 -0.00664 0.00222 0.00072
O25 -0.00198 0.00511 0.00118
O26 -0.02727 0.03124 0.00942
O27 0.00207 0.00333 0.00180
O28 0.00142 -0.00088 -0.00176
O29 0.00133 -0.00084 -0.00145
O30 -0.00323 0.00660 0.00099
O31 0.00070 0.00868 -0.00076
O32 0.00341 -0.00383 -0.00507
O33 -0.00261 0.00344 -0.00095
O34 0.02072 0.02851 -0.01887
O35 -0.00014 0.00926 0.00383
O36 0.00428 -0.00225 0.00261
Si1 -0.00014 -0.00105 -0.00468
Si2 0.00643 -0.00255 0.01437
Si3 -0.00357 0.00290 0.00275
Ti1 0.00439 -0.00507 0.00153
Ti2 -0.03651 0.11197 -0.09209
Ge1 0.00076 0.00752 0.00482
Ge2 0.00197 -0.00643 -0.00064
Ge3 0.00545 -0.01465 -0.00597
Zr1 -0.00040 0.00344 0.00265
Zr2 -0.00449 -0.00929 0.00212
Ba1 0.00112 0.00094 -0.00083
Ba2 -0.00147 -0.00071 0.00593
Ba3 -0.00370 0.00780 0.00543
Ba4 0.00086 0.00078 0.00084
Ba5 0.00689 0.00908 -0.00417
Ba6 0.00374 0.00624 0.00141
Ba7 0.00006 -0.00035 -0.00045
Ba8 0.00009 -0.00045 -0.00243
Ba9 0.00070 -0.00312 -0.00001
Ba10 -0.00128 0.00506 -0.00524
Ba11 0.00022 -0.00801 0.00168
Ba12 0.00424 0.00011 0.00089
Pb1 -0.00250 0.00241 -0.00187
Pb2 -0.01028 -0.01209 -0.00061

O7 moved by -0.00477 -0.01422 0.00000
O1 0.00160 -0.00751 0.00340
O2 -0.00309 0.00215 0.00566
O3 -0.00143 -0.00081 0.00359
O4 0.00075 -0.00030 0.00036
O5 0.00526 -0.00578 -0.00264
O6 0.00385 -0.00671 0.00864
O7 -0.04348 0.17687 -0.09331
O8 0.01150 -0.00944 0.00477
O9 -0.00055 0.00092 -0.00348
O10 -0.00292 -0.00580 0.00598
O11 0.00266 0.00161 0.00846
O12 0.00092 -0.00090 0.00385
O13 -0.00067 0.00111 -0.00007
O14 -0.00155 -0.00054 -0.00158
O15 -0.00199 0.01712 -0.00930
O16 0.00159 0.00007 -0.00016
O17 -0.00097 0.00174 0.00078
O18 -0.00426 -0.00260 0.00163
O19 -0.00028 -0.00128 -0.00082
O20 -0.00086 0.00357 -0.00066
O21 0.00181 0.00116 0.00031
O22 0.00044 0.00083 -0.00067
O23 0.00174 0.00718 -0.00698
O24 0.00302 -0.00064 -0.00125
O25 0.00294 -0.00097 0.00052
O26 0.01828 -0.02283 -0.00206
O27 -0.00078 -0.00147 0.00050
O28 0.00045 0.00020 -0.00348
O29 0.00242 -0.00186 -0.00179
O30 -0.00010 0.00781 -0.00475
O31 -0.00351 -0.00576 -0.00287
O32 -0.00063 -0.00287 0.00061
O33 0.00090 -0.00567 -0.00044
O34 -0.01902 -0.02574 0.02015
O35 -0.00229 -0.00256 0.00001
O36 -0.00043 -0.00089 -0.00036
Si1 0.00183 -0.00027 -0.00168
Si2 -0.00710 0.00717 -0.01593
Si3 -0.00040 -0.00065 0.00477
Ti1 -0.00632 0.00697 0.00364
Ti2 0.04008 -0.11710 0.08141
Ge1 -0.00516 0.00879 -0.00552
Ge2 -0.00136 -0.00543 0.00375
Ge3 0.00089 -0.00640 0.00217
Zr1 -0.00246 0.00209 -0.00338
Zr2 0.00772 0.00525 -0.00245
Ba1 -0.00058 0.00164 0.00060
Ba2 0.00117 0.00090 -0.00563
Ba3 0.00359 -0.00724 -0.00195
Ba4 -0.00246 0.00094 -0.00163
Ba5 -0.00597 -0.00858 0.00338
Ba6 -0.00456 -0.00806 -0.00085
Ba7 0.00183 -0.00242 0.00199
Ba8 -0.00034 -0.00079 -0.00137
Ba9 -0.00033 0.00241 -0.00073
Ba10 0.00155 -0.00673 0.00669
Ba11 0.00048 0.00814 -0.00121
Ba12 -0.00519 0.00080 -0.00172
Pb1 0.00234 -0.00304 0.00212
Pb2 0.00945 0.01217 0.00096

O7 moved by 0.00236 0.00695 0.01308
O1 0.00099 -0.00753 0.00365
O2 -0.00267 0.00094 0.00308
O3 -0.00084 0.00056 0.00547
O4 -0.00025 -0.00156 -0.00006
O5 0.00260 -0.00235 -0.00080
O6 0.00037 -0.00324 0.00136
O7 -0.05345 0.02634 -0.14467
O8 0.00058 -0.00524 -0.00397
O9 0.00413 -0.00139 -0.00306
O10 -0.00258 -0.00352 -0.00208
O11 0.00423 -0.01260 0.02081
O12 0.00180 -0.00337 0.00149
O13 0.00118 0.00012 0.00143
O14 0.00060 0.00165 0.00161
O15 0.01926 -0.00107 0.00645
O16 0.00085 0.00048 -0.00032
O17 0.00093 -0.00089 -0.00192
O18 0.00151 -0.00002 -0.00258
O19 0.00126 0.00104 0.00544
O20 0.00060 0.00555 0.00370
O21 -0.00125 -0.00022 0.00153
O22 -0.00025 0.00173 0.00779
O23 -0.00381 0.00586 0.02037
O24 -0.00461 0.00239 -0.00006
O25 0.00049 0.00201 0.00002
O26 -0.01025 0.00920 -0.02500
O27 0.00065 0.00164 0.00093
O28 0.00061 0.00054 -0.00292
O29 0.00175 -0.00092 -0.00070
O30 -0.00342 0.00970 -0.00190
O31 -0.00020 0.00346 0.00130
O32 0.00120 -0.00348 -0.00145
O33 -0.00177 0.00090 -0.00137
O34 -0.00543 -0.00084 -0.00615
O35 -0.00056 0.00552 -0.00004
O36 0.00308 -0.00064 -0.00099
Si1 0.00132 -0.00205 -0.00805
Si2 -0.00503 0.01811 0.00032
Si3 -0.00479 0.00081 0.00610
Ti1 0.00045 -0.00012 0.00417
Ti2 0.04703 -0.04299 0.11460
Ge1 -0.00273 0.00987 -0.00287
Ge2 0.00556 -0.00888 -0.00665
Ge3 0.00364 -0.01173 -0.00023
Zr1 -0.00203 0.00515 -0.00379
Zr2 0.00289 -0.00234 0.00144
Ba1 -0.00142 0.00073 -0.00364
Ba2 0.00125 0.00259 -0.00301
Ba3 0.00766 0.00088 0.00087
Ba4 -0.00181 0.00195 0.00019
Ba5 -0.00345 0.00221 0.00833
Ba6 0.00539 0.01045 0.01213
Ba7 -0.00067 -0.00219 -0.00362
Ba8 0.00004 -0.00149 -0.00346
Ba9 -0.00014 -0.00068 -0.00007
Ba10 -0.00300 -0.00715 -0.00481
Ba11 0.00037 -0.00005 0.00061
Ba12 -0.00170 0.00178 0.00037
Pb1 -0.00576 -0.00327 0.00239
Pb2 -0.00035 -0.00230 0.00228

O7 moved by -0.00236 -0.00695 -0.01308
O1 0.00205 -0.00595 0.00036
O2 -0.00185 0.00288 0.00182
O3 -0.00070 -0.00088 -0.00052
O4 -0.00069 -0.00002 -0.00176
O5 0.00310 -0.00298 -0.00229
O6 -0.00163 0.00111 -0.00376
O7 0.05562 -0.02687 0.14314
O8 -0.00112 0.00233 0.00462
O9 -0.00430 -0.00046 -0.00294
O10 0.00158 0.00404 0.00174
O11 -0.00493 0.00759 -0.01929
O12 -0.00305 0.00438 -0.00175
O13 -0.00243 0.00152 -0.00212
O14 0.00001 -0.00213 -0.00272
O15 -0.02181 0.00010 -0.00723
O16 0.00085 0.00055 0.00078
O17 -0.00121 0.00181 0.00403
O18 -0.00033 -0.00178 0.00396
O19 -0.00015 -0.00042 -0.00511
O20 -0.00105 0.00213 -0.00240
O21 0.00290 0.00139 -0.00145
O22 0.00135 -0.00068 -0.00270
O23 0.00513 -0.00188 -0.02308
O24 0.00094 -0.00083 -0.00044
O25 0.00046 0.00214 0.00165
O26 0.00151 -0.00104 0.03236
O27 0.00066 0.00025 0.00135
O28 0.00124 -0.00122 -0.00233
O29 0.00200 -0.00177 -0.00253
O30 0.00004 0.00476 -0.00185
O31 -0.00258 -0.00053 -0.00485
O32 0.00155 -0.00319 -0.00296
O33 0.00004 -0.00307 -0.00004
O34 0.00671 0.00295 0.00794
O35 -0.00185 0.00121 0.00380
O36 0.00078 -0.00248 0.00320
Si1 0.00036 0.00075 0.00158
Si2 0.00447 -0.01332 -0.00163
Si3 0.00077 0.00142 0.00146
Ti1 -0.00233 0.00200 0.00099
Ti2 -0.04083 0.03881 -0.12171
Ge1 -0.00169 0.00646 0.00213
Ge2 -0.00504 -0.00299 0.00977
Ge3 0.00271 -0.00936 -0.00351
Zr1 -0.00086 0.00034 0.00303
Zr2 0.00029 -0.00182 -0.00165
Ba1 0.00194 0.00186 0.00333
Ba2 -0.00154 -0.00239 0.00325
Ba3 -0.00772 -0.00022 0.00267
Ba4 0.00020 -0.00021 -0.00097
Ba5 0.00435 -0.00157 -0.00901
Ba6 -0.00616 -0.01217 -0.01141
Ba7 0.00259 -0.00060 0.00514
Ba8 -0.00029 0.00026 -0.00037
Ba9 0.00050 -0.00006 -0.00063
Ba10 0.00327 0.00548 0.00627
Ba11 0.00031 0.00019 -0.00015
Ba12 0.00072 -0.00088 -0.00119
Pb1 0.00552 0.00269 -0.00218
Pb2 -0.00038 0.00238 -0.00186

O8 moved by 0.01500 0.00001 0.00000
O1 0.00346 -0.00576 0.00379
O2 0.00514 -0.00013 0.00094
O3 0.00108 -0.00091 0.00163
O4 -0.00003 -0.00134 0.00086
O5 0.00525 -0.00740 -0.00439
O6 0.00124 -0.00253 -0.00058
O7 0.00661 -0.01404 0.00679
O8 -0.20103 0.01823 0.14980
O9 0.00021 0.00715 0.00009
O10 0.05209 0.01889 -0.03211
O11 -0.00084 -0.00992 -0.01115
O12 -0.01392 -0.00005 0.00356
O13 -0.00018 0.00220 -0.00205
O14 0.00392 -0.00131 -0.00135
O15 0.00163 -0.00070 0.00008
O16 0.01536 -0.00010 -0.01000
O17 0.00224 0.00269 0.00006
O18 0.00777 -0.00340 0.00330
O19 0.00145 0.00337 -0.00213
O20 -0.00141 0.00497 0.00030
O21 -0.00123 0.00054 -0.00136
O22 0.00111 -0.00021 0.00229
O23 -0.00097 0.00140 -0.00036
O24 -0.00672 0.00108 -0.00416
O25 0.00278 -0.00405 0.00213
O26 -0.00204 0.00092 0.00238
O27 0.00775 0.00083 0.00110
O28 0.00175 0.00115 -0.00242
O29 0.00140 -0.00233 -0.00063
O30 -0.00053 0.00610 -0.00174
O31 -0.00097 0.00241 -0.00155
O32 0.00047 -0.00191 -0.00197
O33 -0.00539 0.00095 0.00146
O34 -0.00131 0.00138 0.00078
O35 -0.00044 0.00661 0.00403
O36 0.00093 0.00134 0.00019
Si1 -0.00130 0.00065 -0.00245
Si2 0.12970 -0.02195 -0.11638
Si3 -0.00411 -0.00384 0.00519
Ti1 0.00438 0.01645 0.01725
Ti2 -0.00063 0.00308 -0.00734
Ge1 -0.00631 0.01002 -0.00099
Ge2 0.00369 -0.00745 0.00333
Ge3 -0.00046 -0.00795 -0.00434
Zr1 0.00140 0.00166 -0.00039
Zr2 -0.02305 -0.01037 -0.00072
Ba1 0.00394 0.00101 -0.00058
Ba2 -0.00054 -0.00050 0.00497
Ba3 -0.00501 0.00272 0.00207
Ba4 0.00647 0.00036 0.00013
Ba5 0.00848 -0.00066 -0.00111
Ba6 0.00155 -0.00087 -0.00731
Ba7 -0.00097 -0.00053 0.00038
Ba8 -0.00086 -0.00083 -0.00080
Ba9 0.00648 -0.00573 -0.00002
Ba10 0.00202 0.00108 0.00013
Ba11 -0.00275 0.00202 0.00033
Ba12 -0.00105 0.00117 -0.00041
Pb1 -0.00966 -0.00255 0.00178
Pb2 0.00199 -0.00306 -0.00033

O8 moved by -0.01500 -0.00001 0.00000
O1 -0.00043 -0.00766 0.00023
O2 -0.00960 0.00395 0.00398
O3 -0.00257 0.00059 0.00330
O4 -0.00099 -0.00026 -0.00265
O5 0.00046 0.00207 0.00128
O6 -0.00258 0.00049 -0.00199
O7 -0.00516 0.01451 -0.00820
O8 0.20263 -0.02254 -0.15752
O9 -0.00053 -0.00894 -0.00606
O10 -0.05411 -0.01884 0.03265
O11 0.00023 0.00515 0.01234
O12 0.01257 0.00126 -0.00452
O13 -0.00112 -0.00050 0.00128
O14 -0.00327 0.00080 0.00019
O15 -0.00413 -0.00044 -0.00093
O16 -0.01347 0.00111 0.01027
O17 -0.00256 -0.00170 0.00208
O18 -0.00655 0.00158 -0.00192
O19 -0.00032 -0.00289 0.00254
O20 0.00092 0.00270 0.00096
O21 0.00287 0.00064 0.00142
O22 0.00004 0.00125 0.00271
O23 0.00224 0.00260 -0.00195
O24 0.00296 0.00052 0.00368
O25 -0.00187 0.00818 -0.00044
O26 -0.00671 0.00746 0.00507
O27 -0.00645 0.00099 0.00119
O28 0.00008 -0.00181 -0.00282
O29 0.00229 -0.00035 -0.00258
O30 -0.00281 0.00832 -0.00198
O31 -0.00178 0.00058 -0.00202
O32 0.00230 -0.00475 -0.00251
O33 0.00368 -0.00303 -0.00282
O34 0.00285 0.00103 0.00087
O35 -0.00193 0.00007 -0.00026
O36 0.00292 -0.00445 0.00207
Si1 0.00291 -0.00193 -0.00396
Si2 -0.13270 0.02839 0.12311
Si3 0.00019 0.00603 0.00231
Ti1 -0.00603 -0.01464 -0.01217
Ti2 0.00741 -0.00955 0.00040
Ge1 0.00193 0.00629 0.00025
Ge2 -0.00315 -0.00437 -0.00018
Ge3 0.00686 -0.01311 0.00052
Zr1 -0.00410 0.00370 -0.00016
Zr2 0.02623 0.00639 0.00049
Ba1 -0.00336 0.00158 0.00032
Ba2 0.00016 0.00067 -0.00467
Ba3 0.00496 -0.00210 0.00132
Ba4 -0.00677 0.00129 -0.00035
Ba5 -0.00768 0.00139 0.00028
Ba6 -0.00254 0.00033 0.00817
Ba7 0.00286 -0.00221 0.00116
Ba8 0.00062 -0.00042 -0.00300
Ba9 -0.00613 0.00489 -0.00066
Ba10 -0.00193 -0.00306 0.00097
Ba11 0.00341 -0.00191 0.00015
Ba12 0.00016 -0.00030 -0.00041
Pb1 0.00945 0.00196 -0.00152
Pb2 -0.00287 0.00304 0.00072

O8 moved by 0.00477 0.01422 0.00000
O1 0.00220 -0.00709 0.00318
O2 0.00064 0.00047 0.00059
O3 -0.00141 0.00021 0.00379
O4 -0.00075 -0.00096 -0.00059
O5 0.00028 0.00044 0.00120
O6 -0.00142 -0.00024 -0.00206
O7 -0.01025 0.00788 -0.00662
O8 -0.04572 -0.07610 0.02120
O9 0.00802 0.00966 0.00192
O10 0.03342 -0.00146 -0.01943
O11 -0.01126 -0.00243 0.01405
O12 -0.00512 -0.00954 -0.01418
O13 0.00071 0.00132 -0.00269
O14 0.00102 -0.00029 0.00007
O15 -0.00232 -0.00168 -0.00105
O16 0.00072 -0.00392 -0.00148
O17 0.00273 0.00051 -0.00017
O18 0.00316 -0.00277 0.00203
O19 0.00109 0.00210 -0.00190
O20 0.00023 0.00549 0.00040
O21 0.00096 0.00081 -0.00313
O22 0.00044 0.00131 0.00393
O23 -0.00043 0.00083 -0.00249
O24 -0.00294 -0.00409 0.00307
O25 -0.00403 0.00659 0.00000
O26 -0.00645 0.00707 0.00500
O27 0.00233 0.00098 0.00044
O28 0.00261 0.00341 -0.00260
O29 0.00086 -0.00127 -0.00320
O30 -0.00242 0.00840 -0.00196
O31 -0.00036 0.00130 -0.00007
O32 0.00195 -0.00097 -0.00243
O33 0.00425 0.01015 0.00701
O34 0.00101 0.00450 0.00023
O35 0.00063 0.00578 0.00267
O36 0.00234 0.00392 -0.00035
Si1 0.00077 -0.00107 -0.00558
Si2 0.01926 0.06145 -0.00163
Si3 -0.00837 -0.00539 0.00746
Ti1 0.01299 -0.00097 -0.01333
Ti2 0.00761 -0.00811 0.00005
Ge1 -0.00245 0.00884 -0.00069
Ge2 0.00077 -0.00579 0.00381
Ge3 0.00549 -0.01266 0.00064
Zr1 -0.00069 0.00006 0.00440
Zr2 -0.01004 -0.00607 0.00049
Ba1 -0.00038 0.00135 -0.00474
Ba2 0.00004 0.00139 0.00174
Ba3 0.00131 0.00115 0.00149
Ba4 0.00026 0.00855 0.00044
Ba5 0.00309 0.00961 -0.00057
Ba6 -0.00089 0.00681 -0.00219
Ba7 0.00089 -0.00146 0.00139
Ba8 -0.00001 -0.00079 -0.00226
Ba9 -0.00068 -0.01318 0.00567
Ba10 0.00104 -0.00680 -0.00030
Ba11 0.00082 -0.00055 -0.00018
Ba12 0.00004 -0.00219 -0.00044
Pb1 -0.00252 0.00222 0.00071
Pb2 -0.00508 -0.00670 -0.00074

O8 moved by -0.00477 -0.01422 0.00000
O1 0.00083 -0.00639 0.00080
O2 -0.00514 0.00335 0.00426
O3 -0.00010 -0.00054 0.00113
O4 -0.00023 -0.00062 -0.00125
O5 0.00543 -0.00579 -0.00433
O6 0.00007 -0.00180 -0.00053
O7 0.01158 -0.00752 0.00523
O8 0.04386 0.07270 -0.01747
O9 -0.00815 -0.01134 -0.00775
O10 -0.03452 0.00225 0.01918
O11 0.01041 -0.00239 -0.01280
O12 0.00384 0.01078 0.01343
O13 -0.00195 0.00034 0.00192
O14 -0.00039 -0.00021 -0.00119
O15 -0.00018 0.00052 0.00020
O16 0.00099 0.00496 0.00196
O17 -0.00299 0.00039 0.00230
O18 -0.00194 0.00093 -0.00061
O19 0.00002 -0.00153 0.00226
O20 -0.00076 0.00218 0.00089
O21 0.00066 0.00038 0.00315
O22 0.00071 -0.00025 0.00108
O23 0.00167 0.00316 0.00018
O24 -0.00079 0.00566 -0.00357
O25 0.00502 -0.00247 0.00171
O26 -0.00230 0.00132 0.00246
O27 -0.00098 0.00093 0.00185
O28 -0.00071 -0.00409 -0.00264
O29 0.00288 -0.00140 -0.00003
O30 -0.00090 0.00603 -0.00176
O31 -0.00240 0.00172 -0.00349
O32 0.00084 -0.00572 -0.00211
O33 -0.00613 -0.01250 -0.00857
O34 0.00050 -0.00205 0.00141
O35 -0.00306 0.00099 0.00117
O36 0.00151 -0.00702 0.00260
Si1 0.00085 -0.00024 -0.00084
Si2 -0.01845 -0.05697 -0.00180
Si3 0.00435 0.00762 0.00008
Ti1 -0.01486 0.00277 0.01850
Ti2 -0.00078 0.00163 -0.00698
Ge1 -0.00194 0.00750 0.00005
Ge2 -0.00016 -0.00606 -0.00063
Ge3 0.00082 -0.00844 -0.00449
Zr1 -0.00211 0.00531 -0.00492
Zr2 0.01309 0.00188 -0.00075
Ba1 0.00096 0.00124 0.00448
Ba2 -0.00038 -0.00121 -0.00138
Ba3 -0.00136 -0.00047 0.00190
Ba4 -0.00174 -0.00684 -0.00122
Ba5 -0.00212 -0.00834 -0.00075
Ba6 0.00031 -0.00736 0.00321
Ba7 0.00100 -0.00129 0.00017
Ba8 -0.00025 -0.00044 -0.00156
Ba9 0.00104 0.01238 -0.00643
Ba10 -0.00089 0.00477 0.00137
Ba11 -0.00016 0.00062 0.00065
Ba12 -0.00097 0.00308 -0.00037
Pb1 0.00230 -0.00272 -0.00050
Pb2 0.00432 0.00665 0.00113

O8 moved by 0.00236 0.00695 0.01308
O1 0.00217 -0.00559 0.00446
O2 -0.00159 0.00132 0.00274
O3 -0.00222 0.00157 0.00526
O4 0.00205 -0.00033 0.00143
O5 -0.00439 0.00824 0.00574
O6 -0.00175 0.00000 0.00048
O7 0.00013 -0.00178 -0.00569
O8 0.11715 -0.06544 -0.31472
O9 0.00755 0.00921 -0.00238
O10 -0.01089 -0.00837 -0.00732
O11 -0.01583 0.00853 0.01639
O12 0.00088 -0.01993 0.05541
O13 0.00056 -0.00351 0.00460
O14 0.00067 0.00047 0.00191
O15 -0.00044 -0.00115 -0.00055
O16 -0.01311 -0.00344 0.00110
O17 0.00110 0.00020 -0.00213
O18 0.00090 -0.00040 -0.00341
O19 0.00036 -0.00063 0.00080
O20 0.00034 0.00428 0.00256
O21 -0.00171 -0.00335 0.00278
O22 0.00034 0.00218 0.00551
O23 0.00076 -0.00010 0.00146
O24 -0.00532 0.00385 0.01666
O25 -0.00308 0.00617 -0.00352
O26 -0.00493 0.00497 0.00336
O27 -0.00001 -0.00079 -0.00012
O28 0.00231 0.00160 -0.00311
O29 0.00328 -0.00474 -0.00296
O30 -0.00219 0.00758 -0.00216
O31 -0.00020 0.00253 0.00137
O32 0.00057 0.00002 0.00531
O33 0.00846 0.01496 0.00447
O34 0.00093 0.00039 0.00152
O35 0.00077 0.00281 -0.00144
O36 0.00148 0.00108 -0.00231
Si1 0.00110 -0.00306 -0.00840
Si2 -0.10144 0.06819 0.22947
Si3 -0.00656 -0.00330 0.00986
Ti1 0.02366 -0.02815 -0.01533
Ti2 0.00352 -0.00264 -0.00319
Ge1 -0.00243 0.00577 -0.00442
Ge2 0.00119 -0.00316 -0.00212
Ge3 0.00459 -0.01003 0.00286
Zr1 -0.00853 0.01533 -0.01863
Zr2 0.00441 0.00115 0.00458
Ba1 -0.00333 -0.00340 -0.00823
Ba2 0.00392 0.00134 -0.00524
Ba3 0.00306 -0.00108 0.00341
Ba4 -0.00181 0.00502 0.01153
Ba5 0.00098 0.00618 0.00464
Ba6 -0.00716 0.00347 0.00168
Ba7 0.00043 -0.00057 -0.00068
Ba8 0.00115 -0.00032 -0.00522
Ba9 -0.00033 -0.00045 0.00723
Ba10 0.00031 -0.00749 0.00225
Ba11 0.00222 -0.00131 0.00076
Ba12 -0.00023 -0.00258 -0.00038
Pb1 0.00151 0.00419 0.00101
Pb2 -0.00534 -0.00546 -0.00101

O8 moved by -0.00236 -0.00695 -0.01308
O1 0.00087 -0.00790 -0.00053
O2 -0.00290 0.00248 0.00207
O3 0.00069 -0.00189 -0.00033
O4 -0.00298 -0.00125 -0.00328
O5 0.01021 -0.01376 -0.00899
O6 0.00042 -0.00205 -0.00306
O7 0.00142 0.00201 0.00438
O8 -0.10634 0.06127 0.30061
O9 -0.00772 -0.01097 -0.00362
O10 0.01049 0.00905 0.00663
O11 0.01473 -0.01316 -0.01501
O12 -0.00225 0.02042 -0.05471
O13 -0.00182 0.00514 -0.00530
O14 -0.00005 -0.00097 -0.00306
O15 -0.00204 0.00002 -0.00029
O16 0.01494 0.00455 -0.00060
O17 -0.00141 0.00073 0.00428
O18 0.00033 -0.00145 0.00488
O19 0.00076 0.00121 -0.00047
O20 -0.00085 0.00342 -0.00134
O21 0.00329 0.00448 -0.00270
O22 0.00079 -0.00111 -0.00051
O23 0.00049 0.00412 -0.00377
O24 0.00167 -0.00231 -0.01761
O25 0.00401 -0.00198 0.00526
O26 -0.00381 0.00340 0.00409
O27 0.00136 0.00271 0.00241
O28 -0.00046 -0.00226 -0.00214
O29 0.00048 0.00203 -0.00032
O30 -0.00114 0.00686 -0.00158
O31 -0.00259 0.00049 -0.00494
O32 0.00220 -0.00672 -0.00978
O33 -0.01039 -0.01738 -0.00592
O34 0.00058 0.00201 0.00014
O35 -0.00319 0.00398 0.00531
O36 0.00237 -0.00422 0.00459
Si1 0.00053 0.00175 0.00198
Si2 0.08925 -0.06141 -0.21588
Si3 0.00259 0.00557 -0.00233
Ti1 -0.02563 0.03012 0.02028
Ti2 0.00325 -0.00381 -0.00378
Ge1 -0.00199 0.01058 0.00383
Ge2 -0.00057 -0.00872 0.00533
Ge3 0.00175 -0.01109 -0.00664
Zr1 0.00564 -0.00976 0.01789
Zr2 -0.00146 -0.00536 -0.00488
Ba1 0.00389 0.00596 0.00798
Ba2 -0.00420 -0.00114 0.00558
Ba3 -0.00308 0.00175 0.00001
Ba4 0.00053 -0.00330 -0.01216
Ba5 -0.00020 -0.00551 -0.00546
Ba6 0.00636 -0.00407 -0.00087
Ba7 0.00145 -0.00219 0.00225
Ba8 -0.00142 -0.00093 0.00143
Ba9 0.00072 -0.00041 -0.00794
Ba10 -0.00020 0.00544 -0.00114
Ba11 -0.00157 0.00140 -0.00031
Ba12 -0.00070 0.00348 -0.00047
Pb1 -0.00171 -0.00474 -0.00084
Pb2 0.00461 0.00547 0.00135

O9 moved by 0.01500 0.00001 0.00000
O1 0.00841 -0.01286 0.01278
O2 0.00008 -0.00034 0.00151
O3 0.00235 -0.00023 0.00237
O4 -0.00232 -0.00216 -0.00047
O5 0.00106 -0.00128 -0.00071
O6 0.00119 -0.00247 0.00005
O7 0.00522 -0.00089 0.00386
O8 0.00014 0.00690 0.00454
O9 -0.32422 -0.16569 0.16987
O10 0.00285 0.00415 0.00089
O11 0.01786 0.00710 -0.00401
O12 -0.00293 0.00624 -0.00288
O13 -0.00254 0.00241 -0.00425
O14 0.00221 -0.00131 -0.00168
O15 0.00442 0.00088 -0.00188
O16 -0.00195 -0.00203 -0.00098
O17 0.03245 -0.00906 -0.03938
O18 0.00336 -0.00408 0.00188
O19 0.00090 -0.00150 0.00021
O20 -0.00404 0.00069 -0.00077
O21 -0.00088 0.00006 0.00004
O22 0.00319 -0.00043 -0.00090
O23 0.00130 0.00160 -0.00135
O24 -0.00365 0.00188 -0.00140
O25 0.00112 0.00357 0.00002
O26 -0.00128 0.00374 0.00434
O27 0.00289 -0.00061 0.00120
O28 0.01793 0.02100 -0.00645
O29 0.00187 -0.00034 -0.00097
O30 0.00430 0.00709 -0.00201
O31 -0.00032 0.00174 -0.00267
O32 0.00061 -0.00167 -0.00310
O33 -0.00177 -0.00033 -0.00141
O34 0.00095 0.00068 0.00131
O35 -0.00149 0.00173 0.00257
O36 -0.01042 0.00195 -0.00179
Si1 -0.00337 -0.00060 -0.00116
Si2 -0.00539 -0.01320 -0.00236
Si3 0.24986 0.14857 -0.12493
Ti1 0.00440 -0.00140 0.00252
Ti2 -0.00268 -0.00158 -0.00694
Ge1 -0.00343 0.01350 -0.00189
Ge2 0.00034 -0.00442 0.00254
Ge3 -0.00215 -0.01183 -0.00261
Zr1 0.00397 -0.00135 0.00235
Zr2 -0.00329 0.00121 -0.00119
Ba1 0.00770 0.00161 -0.00041
Ba2 -0.00238 -0.00087 0.00194
Ba3 -0.00973 0.00168 -0.00024
Ba4 0.00971 0.00115 -0.00205
Ba5 0.00546 -0.00027 -0.00553
Ba6 -0.00196 -0.00015 0.00029
Ba7 -0.00072 0.00016 0.00183
Ba8 -0.00091 -0.00225 -0.00683
Ba9 0.00378 -0.00532 -0.00064
Ba10 -0.00170 0.00248 0.00168
Ba11 -0.00102 0.00098 0.00005
Ba12 -0.00153 -0.00278 0.00281
Pb1 -0.00548 0.01010 0.01036
Pb2 0.00167 -0.00156 0.00200

O9 moved by -0.01500 -0.00001 0.00000
O1 -0.00535 -0.00066 -0.00868
O2 -0.00460 0.00415 0.00335
O3 -0.00388 -0.00010 0.00257
O4 0.00134 0.00058 -0.00138
O5 0.00461 -0.00401 -0.00238
O6 -0.00254 0.00044 -0.00264
O7 -0.00382 0.00127 -0.00531
O8 -0.00059 -0.00993 -0.00391
O9 0.31167 0.15095 -0.16412
O10 -0.00386 -0.00366 -0.00122
O11 -0.01901 -0.01203 0.00532
O12 0.00168 -0.00524 0.00264
O13 0.00126 -0.00075 0.00348
O14 -0.00159 0.00082 0.00057
O15 -0.00688 -0.00202 0.00101
O16 0.00362 0.00305 0.00145
O17 -0.03229 0.00978 0.04062
O18 -0.00215 0.00222 -0.00046
O19 0.00024 0.00203 0.00018
O20 0.00357 0.00688 0.00196
O21 0.00247 0.00106 0.00003
O22 -0.00203 0.00148 0.00594
O23 -0.00003 0.00238 -0.00096
O24 -0.00006 -0.00033 0.00087
O25 -0.00018 0.00062 0.00165
O26 -0.00749 0.00465 0.00309
O27 -0.00160 0.00255 0.00108
O28 -0.01578 -0.02119 0.00113
O29 0.00187 -0.00233 -0.00226
O30 -0.00766 0.00736 -0.00170
O31 -0.00241 0.00126 -0.00088
O32 0.00216 -0.00497 -0.00131
O33 -0.00003 -0.00186 0.00000
O34 0.00063 0.00176 0.00034
O35 -0.00088 0.00501 0.00121
O36 0.01415 -0.00550 0.00445
Si1 0.00498 -0.00071 -0.00530
Si2 0.00485 0.01803 0.00097
Si3 -0.24123 -0.13327 0.12125
Ti1 -0.00622 0.00327 0.00266
Ti2 0.00947 -0.00494 0.00007
Ge1 -0.00092 0.00280 0.00126
Ge2 0.00021 -0.00738 0.00062
Ge3 0.00848 -0.00933 -0.00120
Zr1 -0.00680 0.00681 -0.00307
Zr2 0.00644 -0.00531 0.00094
Ba1 -0.00718 0.00093 0.00021
Ba2 0.00207 0.00107 -0.00165
Ba3 0.00972 -0.00101 0.00363
Ba4 -0.01126 0.00035 0.00124
Ba5 -0.00479 0.00090 0.00473
Ba6 0.00145 -0.00034 0.00088
Ba7 0.00260 -0.00292 -0.00028
Ba8 0.00069 0.00102 0.00299
Ba9 -0.00338 0.00459 -0.00006
Ba10 0.00124 -0.00406 -0.00064
Ba11 0.00169 -0.00092 0.00043
Ba12 0.00065 0.00364 -0.00362
Pb1 0.00528 -0.01054 -0.01012
Pb2 -0.00260 0.00160 -0.00170

O9 moved by 0.00477 0.01422 0.00000
O1 -0.00182 -0.01054 0.00039
O2 -0.00392 0.00244 0.00191
O3 -0.00022 -0.00107 0.00213
O4 -0.00059 0.00016 -0.00365
O5 0.00252 -0.00179 -0.00207
O6 -0.00075 -0.00061 -0.00252
O7 0.00262 -0.00214 0.00123
O8 0.00742 0.00905 0.00698
O9 -0.25954 -0.26599 0.16964
O10 0.00321 0.00364 -0.00004
O11 0.01345 -0.00157 -0.00254
O12 0.00211 0.00720 -0.00537
O13 -0.00100 0.00119 -0.00106
O14 0.00047 -0.00027 -0.00007
O15 -0.00100 -0.00122 -0.00057
O16 0.00014 0.00103 0.00406
O17 0.00044 -0.01272 -0.00245
O18 -0.00035 -0.00124 0.00163
O19 -0.00097 0.00277 -0.00079
O20 -0.00360 0.01169 0.01094
O21 0.00287 0.00398 0.00066
O22 0.00051 -0.00087 0.00322
O23 0.00009 0.00296 0.00011
O24 -0.00202 0.00053 0.00104
O25 0.00205 0.00613 0.00041
O26 -0.00344 0.00379 0.00277
O27 -0.00180 0.00593 0.00115
O28 0.02675 0.01308 -0.00689
O29 0.00279 0.00202 -0.00156
O30 0.00025 0.00885 -0.00116
O31 -0.00109 0.00185 -0.00269
O32 0.00230 -0.00394 -0.00778
O33 0.00206 0.00421 -0.00209
O34 -0.00174 -0.00004 -0.00057
O35 -0.00353 0.00680 0.00334
O36 0.00181 0.03074 -0.04182
Si1 0.00048 0.00013 -0.00278
Si2 -0.01362 -0.00719 0.00105
Si3 0.21854 0.20381 -0.12650
Ti1 -0.00233 -0.00418 0.00039
Ti2 0.00338 -0.00086 -0.00421
Ge1 -0.00052 0.00776 0.00229
Ge2 0.00186 -0.01075 0.00003
Ge3 -0.00152 -0.01801 -0.00169
Zr1 -0.00240 -0.00136 0.00595
Zr2 0.00377 -0.00618 -0.00142
Ba1 0.00263 0.00851 -0.00015
Ba2 -0.00098 -0.00106 0.00259
Ba3 -0.00380 0.00454 0.00071
Ba4 0.00123 0.00652 -0.00066
Ba5 0.00130 0.00637 -0.00552
Ba6 -0.00151 -0.00056 -0.00096
Ba7 0.00132 -0.00219 0.00097
Ba8 -0.00232 0.00026 -0.00778
Ba9 -0.00011 -0.01073 -0.00128
Ba10 0.00418 0.00704 -0.00154
Ba11 0.00079 -0.00099 0.00021
Ba12 -0.00388 -0.00030 0.00365
Pb1 0.00034 0.00305 0.00038
Pb2 0.00672 -0.00964 0.01032

O9 moved by -0.00477 -0.01422 0.00000
O1 0.00477 -0.00285 0.00351
O2 -0.00057 0.00139 0.00297
O3 -0.00130 0.00075 0.00280
O4 -0.00036 -0.00173 0.00185
O5 0.00316 -0.00353 -0.00104
O6 -0.00060 -0.00141 -0.00006
O7 -0.00119 0.00254 -0.00262
O8 -0.00807 -0.01220 -0.00645
O9 0.24252 0.25601 -0.16322
O10 -0.00424 -0.00312 -0.00027
O11 -0.01440 -0.00313 0.00376
O12 -0.00345 -0.00624 0.00518
O13 -0.00025 0.00044 0.00039
O14 0.00018 -0.00023 -0.00107
O15 -0.00153 0.00006 -0.00027
O16 0.00157 0.00003 -0.00364
O17 -0.00119 0.01370 0.00495
O18 0.00155 -0.00057 -0.00025
O19 0.00208 -0.00225 0.00116
O20 0.00304 -0.00397 -0.00956
O21 -0.00128 -0.00285 -0.00058
O22 0.00065 0.00193 0.00177
O23 0.00116 0.00104 -0.00241
O24 -0.00168 0.00104 -0.00158
O25 -0.00111 -0.00197 0.00126
O26 -0.00530 0.00459 0.00469
O27 0.00318 -0.00410 0.00114
O28 -0.02432 -0.01357 0.00155
O29 0.00096 -0.00473 -0.00166
O30 -0.00353 0.00557 -0.00256
O31 -0.00167 0.00117 -0.00088
O32 0.00048 -0.00272 0.00328
O33 -0.00382 -0.00635 0.00067
O34 0.00325 0.00244 0.00223
O35 0.00111 -0.00007 0.00048
O36 0.00196 -0.03355 0.04327
Si1 0.00112 -0.00146 -0.00365
Si2 0.01326 0.01191 -0.00251
Si3 -0.20570 -0.19291 0.12237
Ti1 0.00046 0.00608 0.00484
Ti2 0.00346 -0.00562 -0.00271
Ge1 -0.00387 0.00849 -0.00296
Ge2 -0.00127 -0.00106 0.00315
Ge3 0.00783 -0.00306 -0.00212
Zr1 -0.00046 0.00691 -0.00675
Zr2 -0.00065 0.00209 0.00118
Ba1 -0.00210 -0.00599 -0.00010
Ba2 0.00068 0.00124 -0.00230
Ba3 0.00378 -0.00388 0.00270
Ba4 -0.00246 -0.00564 -0.00017
Ba5 -0.00061 -0.00578 0.00471
Ba6 0.00103 0.00004 0.00214
Ba7 0.00056 -0.00055 0.00057
Ba8 0.00208 -0.00147 0.00395
Ba9 0.00052 0.00997 0.00057
Ba10 -0.00423 -0.00901 0.00265
Ba11 -0.00013 0.00107 0.00027
Ba12 0.00296 0.00121 -0.00448
Pb1 -0.00052 -0.00370 -0.00025
Pb2 -0.00749 0.00958 -0.00994

O9 moved by 0.00236 0.00695 0.01308
O1 0.01017 -0.01373 0.00667
O2 -0.00169 0.00001 0.00012
O3 -0.00012 -0.00029 0.00241
O4 -0.00110 -0.00282 -0.00128
O5 0.00311 -0.00149 0.00159
O6 0.00005 -0.00258 0.00035
O7 0.00345 -0.00110 -0.00005
O8 0.00616 0.00720 0.00188
O9 0.02317 -0.02360 -0.10188
O10 0.00097 0.00080 -0.00154
O11 0.00047 -0.00439 -0.00398
O12 -0.00014 0.00021 -0.00330
O13 -0.00053 0.00009 0.00326
O14 -0.00060 0.00099 0.00130
O15 -0.00387 -0.00141 0.00144
O16 0.00157 0.00360 0.00275
O17 -0.03502 0.00045 0.01885
O18 -0.00131 0.00120 -0.00021
O19 -0.00156 0.00336 -0.00181
O20 -0.00278 0.01933 0.00983
O21 0.00332 0.00423 0.00247
O22 -0.00241 0.00152 0.00328
O23 0.00016 0.00401 0.00179
O24 -0.00043 0.00291 0.00395
O25 0.00108 0.00413 0.00018
O26 -0.00403 0.00319 0.00258
O27 -0.00041 0.00345 0.00076
O28 0.01699 0.00919 -0.01441
O29 0.00240 0.00022 -0.00168
O30 -0.00055 0.00807 -0.00202
O31 -0.00316 0.00096 0.00018
O32 0.00069 -0.00617 0.00018
O33 -0.00109 -0.00162 0.00132
O34 0.00124 -0.00027 0.00169
O35 -0.00072 0.00304 0.00130
O36 -0.00178 -0.02341 0.00482
Si1 0.00312 -0.00087 -0.00480
Si2 -0.00672 0.00133 0.00685
Si3 -0.00705 0.01871 0.06481
Ti1 -0.00165 -0.00321 -0.00184
Ti2 0.00311 -0.00058 -0.00500
Ge1 -0.00296 0.01375 -0.00105
Ge2 0.00263 -0.01362 -0.00159
Ge3 0.00062 -0.01461 -0.00112
Zr1 -0.00237 0.00416 -0.00122
Zr2 0.00288 -0.00392 0.00358
Ba1 0.00080 0.00444 0.01436
Ba2 -0.00007 0.00059 0.00014
Ba3 -0.00036 0.00231 0.00475
Ba4 -0.00063 0.00299 0.00725
Ba5 -0.00479 -0.00113 -0.01360
Ba6 -0.00079 -0.00147 -0.00185
Ba7 0.00172 -0.00216 -0.00006
Ba8 -0.00448 -0.00322 -0.00657
Ba9 0.00045 -0.00434 0.00254
Ba10 0.00192 0.00170 0.00667
Ba11 0.00032 -0.00045 -0.00077
Ba12 0.00063 0.00321 -0.00120
Pb1 0.00383 -0.00697 -0.00801
Pb2 -0.00181 0.00409 -0.00511

O9 moved by -0.00236 -0.00695 -0.01308
O1 -0.00708 0.00023 -0.00272
O2 -0.00281 0.00380 0.00472
O3 -0.00141 -0.00003 0.00252
O4 0.00015 0.00124 -0.00055
O5 0.00259 -0.00382 -0.00467
O6 -0.00141 0.00055 -0.00293
O7 -0.00207 0.00152 -0.00135
O8 -0.00676 -0.01031 -0.00121
O9 -0.02118 0.02367 0.09255
O10 -0.00200 -0.00028 0.00122
O11 -0.00123 -0.00035 0.00513
O12 -0.00114 0.00083 0.00304
O13 -0.00071 0.00155 -0.00397
O14 0.00124 -0.00148 -0.00243
O15 0.00136 0.00025 -0.00229
O16 0.00015 -0.00256 -0.00228
O17 0.03501 0.00060 -0.01656
O18 0.00250 -0.00303 0.00162
O19 0.00264 -0.00280 0.00214
O20 0.00224 -0.01139 -0.00842
O21 -0.00167 -0.00303 -0.00242
O22 0.00352 -0.00045 0.00172
O23 0.00105 0.00001 -0.00409
O24 -0.00325 -0.00139 -0.00445
O25 -0.00014 0.00002 0.00152
O26 -0.00474 0.00522 0.00489
O27 0.00173 -0.00157 0.00152
O28 -0.01510 -0.00992 0.00906
O29 0.00135 -0.00294 -0.00158
O30 -0.00278 0.00635 -0.00172
O31 0.00036 0.00205 -0.00372
O32 0.00207 -0.00053 -0.00458
O33 -0.00070 -0.00058 -0.00270
O34 0.00031 0.00271 -0.00002
O35 -0.00167 0.00367 0.00251
O36 0.00565 0.02009 -0.00215
Si1 -0.00147 -0.00046 -0.00163
Si2 0.00621 0.00335 -0.00833
Si3 0.00085 -0.01792 -0.05560
Ti1 -0.00022 0.00514 0.00698
Ti2 0.00374 -0.00595 -0.00192
Ge1 -0.00142 0.00254 0.00040
Ge2 -0.00203 0.00177 0.00479
Ge3 0.00575 -0.00644 -0.00269
Zr1 -0.00052 0.00135 0.00052
Zr2 0.00027 -0.00018 -0.00379
Ba1 -0.00053 -0.00203 -0.01343
Ba2 -0.00022 -0.00041 0.00017
Ba3 0.00038 -0.00167 -0.00134
Ba4 -0.00088 -0.00160 -0.00801
Ba5 0.00553 0.00174 0.01280
Ba6 0.00032 0.00096 0.00300
Ba7 0.00018 -0.00059 0.00162
Ba8 0.00419 0.00198 0.00279
Ba9 -0.00007 0.00367 -0.00322
Ba10 -0.00191 -0.00373 -0.00554
Ba11 0.00035 0.00053 0.00123
Ba12 -0.00152 -0.00231 0.00033
Pb1 -0.00400 0.00638 0.00814
Pb2 0.00093 -0.00401 0.00534

O10 moved by 0.01500 0.00001 0.00000
O1 0.00516 -0.00954 0.00141
O2 0.01668 -0.00749 -0.01816
O3 -0.00252 0.00005 0.00275
O4 0.00846 -0.00012 -0.00111
O5 0.00546 -0.00470 -0.00244
O6 -0.00057 -0.00116 -0.00392
O7 -0.00348 0.00408 -0.00438
O8 0.05328 0.01679 -0.03145
O9 0.00321 0.00190 -0.00337
O10 -0.40554 -0.19211 -0.02654
O11 0.00133 0.02710 0.01123
O12 0.04286 0.00049 0.03428
O13 0.00223 -0.00213 0.00222
O14 -0.00017 0.00050 0.00139
O15 -0.00282 -0.00309 0.00012
O16 0.00976 0.00134 -0.00078
O17 0.00324 -0.00185 -0.00071
O18 0.02158 -0.01442 0.02465
O19 -0.00426 0.01736 -0.01634
O20 -0.00286 0.00624 0.00076
O21 -0.00373 -0.00261 0.00104
O22 -0.00080 0.00284 0.00365
O23 -0.00116 0.00253 -0.00358
O24 -0.00139 -0.00044 -0.00182
O25 0.00720 0.00062 0.00258
O26 -0.00468 0.00584 0.00463
O27 0.03708 0.01979 -0.00031
O28 0.00361 -0.00373 -0.00275
O29 0.00877 -0.00508 -0.00422
O30 0.00006 0.00934 -0.00324
O31 -0.00253 0.00155 0.00009
O32 0.00081 -0.00246 0.00093
O33 -0.00404 -0.00396 -0.00278
O34 0.00067 0.00381 0.00174
O35 -0.00697 0.02289 0.01789
O36 0.00082 -0.00053 -0.00030
Si1 0.00331 -0.00206 -0.00533
Si2 0.18496 0.08892 0.01370
Si3 -0.00461 0.00112 0.00655
Ti1 -0.00828 0.00930 0.00957
Ti2 0.00712 -0.00617 -0.00097
Ge1 -0.01204 0.01404 0.00980
Ge2 0.01022 -0.00965 0.00853
Ge3 -0.01134 -0.01642 -0.00020
Zr1 -0.01235 0.01647 -0.01708
Zr2 0.05272 0.01324 0.00087
Ba1 -0.00250 -0.00261 -0.00321
Ba2 0.01215 0.00174 -0.00146
Ba3 0.00217 0.00813 0.00294
Ba4 -0.01664 0.00335 -0.00070
Ba5 -0.00037 -0.00432 0.00446
Ba6 0.01187 0.00056 0.00258
Ba7 -0.00151 -0.00305 0.00414
Ba8 -0.00169 0.00033 -0.00188
Ba9 0.00714 0.00608 0.00098
Ba10 0.00119 -0.01005 0.00206
Ba11 -0.00250 -0.00148 -0.00323
Ba12 -0.00226 0.00111 -0.00057
Pb1 -0.00879 0.00654 -0.00828
Pb2 0.00729 -0.00475 -0.00647

O10 moved by -0.01500 -0.00001 0.00000
O1 -0.00215 -0.00387 0.00258
O2 -0.02147 0.01153 0.02346
O3 0.00104 -0.00040 0.00217
O4 -0.00946 -0.00146 -0.00067
O5 0.00021 -0.00060 -0.00065
O6 -0.00073 -0.00088 0.00139
O7 0.00491 -0.00382 0.00308
O8 -0.05291 -0.01929 0.03142
O9 -0.00349 -0.00372 -0.00259
O10 0.39344 0.18369 0.02409
O11 -0.00253 -0.03216 -0.01020
O12 -0.04351 0.00071 -0.03397
O13 -0.00348 0.00377 -0.00293
O14 0.00086 -0.00104 -0.00257
O15 0.00040 0.00197 -0.00097
O16 -0.00814 -0.00035 0.00121
O17 -0.00356 0.00284 0.00289
O18 -0.02069 0.01296 -0.02378
O19 0.00566 -0.01691 0.01688
O20 0.00236 0.00142 0.00049
O21 0.00529 0.00377 -0.00098
O22 0.00196 -0.00181 0.00137
O23 0.00240 0.00144 0.00131
O24 -0.00237 0.00200 0.00128
O25 -0.00636 0.00352 -0.00093
O26 -0.00405 0.00250 0.00280
O27 -0.03655 -0.01829 0.00261
O28 -0.00177 0.00309 -0.00249
O29 -0.00510 0.00236 0.00101
O30 -0.00340 0.00500 -0.00047
O31 -0.00023 0.00147 -0.00368
O32 0.00192 -0.00417 -0.00536
O33 0.00224 0.00185 0.00141
O34 0.00084 -0.00140 -0.00015
O35 0.00487 -0.01628 -0.01427
O36 0.00304 -0.00259 0.00258
Si1 -0.00174 0.00079 -0.00107
Si2 -0.16790 -0.07133 -0.01244
Si3 0.00066 0.00108 0.00093
Ti1 0.00653 -0.00740 -0.00435
Ti2 -0.00042 -0.00025 -0.00600
Ge1 0.00770 0.00218 -0.01061
Ge2 -0.00965 -0.00218 -0.00539
Ge3 0.01785 -0.00453 -0.00362
Zr1 0.00958 -0.01094 0.01630
Zr2 -0.05639 -0.02137 -0.00133
Ba1 0.00312 0.00515 0.00296
Ba2 -0.01254 -0.00157 0.00194
Ba3 -0.00238 -0.00738 0.00046
Ba4 0.01509 -0.00168 -0.00009
Ba5 0.00116 0.00496 -0.00517
Ba6 -0.01239 -0.00103 -0.00161
Ba7 0.00337 0.00035 -0.00265
Ba8 0.00145 -0.00156 -0.00192
Ba9 -0.00650 -0.00714 -0.00168
Ba10 -0.00109 0.00812 -0.00099
Ba11 0.00316 0.00160 0.00376
Ba12 0.00135 -0.00024 -0.00027
Pb1 0.00861 -0.00716 0.00859
Pb2 -0.00811 0.00471 0.00688

O10 moved by 0.00477 0.01422 0.00000
O1 0.00304 -0.00818 0.00208
O2 0.00323 -0.00802 -0.00711
O3 -0.00265 0.00113 0.00510
O4 0.00253 -0.00140 -0.00084
O5 0.00421 -0.00379 -0.00115
O6 -0.00124 -0.00098 -0.00252
O7 -0.00137 0.00771 -0.00921
O8 0.03456 -0.00373 -0.01820
O9 0.00465 0.00211 -0.00434
O10 -0.31147 -0.26191 -0.03431
O11 0.03170 0.05581 0.02680
O12 0.01803 -0.01049 0.01522
O13 0.00047 -0.00036 0.00000
O14 -0.00037 0.00079 0.00074
O15 -0.00321 -0.00205 -0.00131
O16 0.00500 0.00024 -0.00067
O17 0.00094 0.00026 -0.00010
O18 0.00700 -0.01386 0.01219
O19 0.00650 0.02283 -0.02134
O20 -0.00158 0.00866 -0.00083
O21 -0.00323 -0.00209 -0.00192
O22 -0.00001 0.00452 0.00441
O23 0.00025 0.00203 -0.00546
O24 -0.00120 -0.00027 -0.00129
O25 0.00245 0.00129 0.00353
O26 -0.00530 0.00727 0.00463
O27 0.02960 0.01627 -0.00011
O28 0.00004 0.00431 -0.00278
O29 0.00423 -0.00382 -0.00472
O30 -0.00104 0.01199 -0.00262
O31 -0.00128 0.00062 0.00174
O32 0.00153 -0.00345 -0.00042
O33 -0.00466 -0.00385 0.00174
O34 0.00295 0.00482 0.00260
O35 0.00197 0.02515 0.02002
O36 0.00147 0.00186 0.00070
Si1 0.00220 -0.00271 -0.00752
Si2 0.13812 0.13651 0.01532
Si3 -0.00469 -0.00288 0.00554
Ti1 -0.00310 0.00894 0.00588
Ti2 0.00681 -0.00858 0.00159
Ge1 -0.00598 0.01134 0.00373
Ge2 0.00841 -0.01179 0.01304
Ge3 -0.00493 -0.01736 -0.00043
Zr1 -0.00507 0.01220 -0.00691
Zr2 0.03315 0.03401 0.00079
Ba1 -0.00471 -0.00199 -0.00485
Ba2 0.00673 0.00777 -0.00480
Ba3 0.01012 -0.00510 0.00209
Ba4 -0.00953 0.00393 -0.00090
Ba5 -0.00122 -0.00279 0.00402
Ba6 0.00563 0.00530 0.00457
Ba7 -0.00167 -0.00261 0.00440
Ba8 0.00009 -0.00164 -0.00120
Ba9 0.00537 0.00624 -0.00047
Ba10 -0.00174 -0.01590 0.00324
Ba11 -0.00193 -0.00083 -0.00337
Ba12 -0.00034 -0.00026 -0.00119
Pb1 -0.00333 0.00261 -0.00324
Pb2 0.00391 -0.00578 -0.00962

O10 moved by -0.00477 -0.01422 0.00000
O1 -0.00001 -0.00530 0.00189
O2 -0.00759 0.01196 0.01198
O3 0.00113 -0.00148 -0.00015
O4 -0.00350 -0.00017 -0.00101
O5 0.00146 -0.00150 -0.00193
O6 -0.00009 -0.00105 -0.00007
O7 0.00280 -0.00731 0.00777
O8 -0.03496 0.00050 0.01884
O9 -0.00488 -0.00396 -0.00165
O10 0.29859 0.25626 0.03138
O11 -0.03173 -0.05920 -0.02485
O12 -0.01958 0.01141 -0.01565
O13 -0.00174 0.00202 -0.00073
O14 0.00101 -0.00128 -0.00186
O15 0.00070 0.00088 0.00046
O16 -0.00330 0.00081 0.00114
O17 -0.00123 0.00067 0.00224
O18 -0.00565 0.01217 -0.01079
O19 -0.00549 -0.02269 0.02221
O20 0.00111 -0.00101 0.00210
O21 0.00487 0.00329 0.00199
O22 0.00113 -0.00346 0.00065
O23 0.00101 0.00195 0.00322
O24 -0.00253 0.00183 0.00078
O25 -0.00156 0.00289 -0.00187
O26 -0.00347 0.00111 0.00280
O27 -0.02872 -0.01466 0.00241
O28 0.00181 -0.00500 -0.00247
O29 -0.00053 0.00116 0.00152
O30 -0.00232 0.00240 -0.00109
O31 -0.00149 0.00240 -0.00533
O32 0.00124 -0.00323 -0.00406
O33 0.00292 0.00175 -0.00314
O34 -0.00143 -0.00242 -0.00102
O35 -0.00443 -0.01879 -0.01659
O36 0.00241 -0.00500 0.00156
Si1 -0.00055 0.00139 0.00105
Si2 -0.12264 -0.12385 -0.01460
Si3 0.00070 0.00513 0.00197
Ti1 0.00128 -0.00712 -0.00073
Ti2 0.00001 0.00209 -0.00849
Ge1 0.00160 0.00501 -0.00437
Ge2 -0.00795 -0.00004 -0.01000
Ge3 0.01139 -0.00371 -0.00340
Zr1 0.00228 -0.00681 0.00630
Zr2 -0.03468 -0.03982 -0.00130
Ba1 0.00524 0.00458 0.00455
Ba2 -0.00704 -0.00755 0.00523
Ba3 -0.01013 0.00588 0.00131
Ba4 0.00798 -0.00223 0.00010
Ba5 0.00196 0.00348 -0.00474
Ba6 -0.00612 -0.00576 -0.00350
Ba7 0.00359 -0.00015 -0.00289
Ba8 -0.00033 0.00041 -0.00262
Ba9 -0.00473 -0.00746 -0.00025
Ba10 0.00184 0.01388 -0.00213
Ba11 0.00263 0.00090 0.00388
Ba12 -0.00057 0.00114 0.00038
Pb1 0.00314 -0.00311 0.00344
Pb2 -0.00481 0.00579 0.01010

O10 moved by 0.00236 0.00695 0.01308
O1 0.00191 -0.00642 0.00205
O2 -0.00732 -0.00304 -0.00148
O3 -0.00223 0.00309 0.00470
O4 0.00169 -0.00115 0.00021
O5 0.00260 -0.00162 0.00021
O6 -0.00238 -0.00096 0.00023
O7 -0.00046 -0.00169 -0.00378
O8 -0.01156 -0.01080 -0.00613
O9 0.00314 0.00037 -0.00509
O10 -0.17445 -0.15090 -0.09782
O11 0.02476 0.04594 0.00850
O12 0.03394 -0.00362 0.01427
O13 0.00091 -0.00173 0.00230
O14 0.00016 0.00106 0.00220
O15 -0.00173 -0.00266 0.00020
O16 0.00255 0.00054 0.00054
O17 0.00090 -0.00061 -0.00028
O18 0.01385 -0.00886 0.00939
O19 -0.00311 0.00070 -0.00725
O20 -0.00017 0.00515 0.00015
O21 -0.00064 -0.00314 0.00088
O22 0.00018 0.00293 0.00533
O23 -0.00073 -0.00047 0.00042
O24 -0.00332 0.00054 0.00105
O25 0.00146 0.00253 0.00132
O26 -0.00458 0.00523 0.00386
O27 0.01714 0.00982 -0.00035
O28 0.00045 0.00197 -0.00307
O29 0.00407 -0.00413 -0.00435
O30 -0.00144 0.00960 -0.00274
O31 -0.00026 0.00332 0.00280
O32 0.00188 -0.00235 0.00158
O33 -0.00382 0.00038 0.00169
O34 0.00146 0.00197 0.00632
O35 0.00517 0.02351 0.01262
O36 0.00154 0.00047 0.00049
Si1 0.00099 -0.00401 -0.00814
Si2 0.08029 0.07914 0.05855
Si3 -0.00368 -0.00058 0.00589
Ti1 0.00097 0.00137 0.00155
Ti2 0.00512 -0.00190 -0.00366
Ge1 -0.00260 0.00718 -0.00063
Ge2 0.00364 -0.00491 0.00204
Ge3 -0.00155 -0.01420 0.00100
Zr1 -0.00795 0.01324 -0.01125
Zr2 0.01804 0.01599 0.02246
Ba1 -0.00352 -0.00229 -0.00456
Ba2 0.00499 0.00347 -0.00834
Ba3 0.00573 -0.00221 0.00560
Ba4 -0.00476 0.00222 0.00370
Ba5 0.00057 0.00164 -0.00044
Ba6 0.00333 0.00490 -0.00382
Ba7 0.00050 -0.00083 0.00105
Ba8 -0.00002 -0.00107 -0.00232
Ba9 0.00285 0.00285 0.00540
Ba10 -0.00078 -0.01003 0.00384
Ba11 -0.00134 -0.00181 -0.00298
Ba12 -0.00044 -0.00027 -0.00162
Pb1 -0.00370 0.00432 -0.00502
Pb2 0.00175 -0.00716 -0.00926

O10 moved by -0.00236 -0.00695 -0.01308
O1 0.00113 -0.00706 0.00192
O2 0.00294 0.00680 0.00620
O3 0.00069 -0.00339 0.00022
O4 -0.00262 -0.00042 -0.00205
O5 0.00308 -0.00368 -0.00330
O6 0.00099 -0.00107 -0.00282
O7 0.00188 0.00204 0.00241
O8 0.01071 0.00777 0.00704
O9 -0.00337 -0.00220 -0.00090
O10 0.16918 0.14853 0.09786
O11 -0.02508 -0.04972 -0.00735
O12 -0.03480 0.00459 -0.01452
O13 -0.00217 0.00337 -0.00302
O14 0.00047 -0.00154 -0.00333
O15 -0.00077 0.00151 -0.00105
O16 -0.00089 0.00050 -0.00007
O17 -0.00120 0.00154 0.00243
O18 -0.01273 0.00710 -0.00799
O19 0.00429 0.00000 0.00753
O20 -0.00034 0.00253 0.00110
O21 0.00225 0.00427 -0.00082
O22 0.00095 -0.00185 -0.00033
O23 0.00199 0.00448 -0.00277
O24 -0.00036 0.00101 -0.00156
O25 -0.00054 0.00164 0.00037
O26 -0.00419 0.00316 0.00360
O27 -0.01587 -0.00797 0.00260
O28 0.00140 -0.00264 -0.00217
O29 -0.00032 0.00144 0.00110
O30 -0.00190 0.00482 -0.00099
O31 -0.00251 -0.00029 -0.00637
O32 0.00092 -0.00432 -0.00603
O33 0.00209 -0.00254 -0.00310
O34 0.00005 0.00041 -0.00461
O35 -0.00774 -0.01705 -0.00890
O36 0.00233 -0.00360 0.00179
Si1 0.00065 0.00266 0.00172
Si2 -0.07578 -0.07188 -0.06076
Si3 -0.00031 0.00282 0.00161
Ti1 -0.00282 0.00045 0.00357
Ti2 0.00172 -0.00456 -0.00328
Ge1 -0.00180 0.00918 0.00006
Ge2 -0.00302 -0.00694 0.00121
Ge3 0.00789 -0.00692 -0.00482
Zr1 0.00507 -0.00772 0.01056
Zr2 -0.01609 -0.02055 -0.02234
Ba1 0.00405 0.00484 0.00428
Ba2 -0.00526 -0.00314 0.00919
Ba3 -0.00576 0.00294 -0.00218
Ba4 0.00319 -0.00049 -0.00447
Ba5 0.00017 -0.00094 -0.00030
Ba6 -0.00390 -0.00541 0.00452
Ba7 0.00138 -0.00194 0.00053
Ba8 -0.00022 -0.00016 -0.00148
Ba9 -0.00241 -0.00369 -0.00610
Ba10 0.00088 0.00799 -0.00276
Ba11 0.00204 0.00187 0.00344
Ba12 -0.00048 0.00115 0.00079
Pb1 0.00352 -0.00485 0.00521
Pb2 -0.00263 0.00715 0.00963

O11 moved by 0.01500 0.00001 0.00000
O1 0.00587 -0.00687 0.00133
O2 0.00112 0.00290 0.00121
O3 0.00523 -0.00502 -0.00769
O4 0.00323 -0.00048 -0.00035
O5 0.00502 -0.00370 -0.00140
O6 0.00129 -0.00110 -0.00162
O7 -0.00311 -0.00177 0.00633
O8 -0.00084 -0.01276 -0.01112
O9 0.01848 0.00767 -0.00992
O10 0.00156 0.03311 0.01067
O11 -0.12010 0.10192 0.04142
O12 0.01105 -0.04207 0.01314
O13 0.00107 -0.00155 0.00169
O14 0.00067 -0.00250 -0.00215
O15 -0.00007 -0.00037 0.00037
O16 0.00298 0.00060 -0.00041
O17 0.00532 -0.00043 -0.00016
O18 0.00269 -0.00033 0.00273
O19 -0.00007 0.00290 -0.00123
O20 -0.00057 0.00652 0.00064
O21 -0.00209 -0.00035 0.00115
O22 -0.00296 -0.00095 0.00198
O23 -0.00050 0.00301 -0.00078
O24 -0.00161 0.00108 -0.00002
O25 0.00174 0.00073 0.00102
O26 -0.00437 0.00267 0.00428
O27 0.00305 0.00135 0.00122
O28 0.00599 0.00007 -0.00281
O29 0.00483 -0.00508 -0.00272
O30 -0.00125 0.00319 -0.00218
O31 -0.00428 0.00178 -0.00345
O32 -0.00036 -0.00304 0.00033
O33 -0.00225 -0.00174 -0.00052
O34 -0.00109 0.00097 -0.00084
O35 -0.00142 0.00609 0.00338
O36 0.00193 0.00052 -0.00067
Si1 0.00612 0.00512 0.00290
Si2 0.08528 -0.08626 -0.04197
Si3 -0.00938 -0.00312 0.00866
Ti1 -0.00352 0.00422 0.00453
Ti2 0.00294 -0.00203 -0.00527
Ge1 -0.00779 0.00799 0.00107
Ge2 0.00386 -0.00787 0.00184
Ge3 -0.00014 -0.00779 -0.00145
Zr1 -0.00659 0.01111 -0.01150
Zr2 -0.00713 -0.00923 -0.00140
Ba1 0.00062 -0.00279 -0.00632
Ba2 0.00512 -0.00379 0.00549
Ba3 -0.00465 0.00518 0.00002
Ba4 -0.00833 0.00336 0.00092
Ba5 0.00125 -0.00131 0.00244
Ba6 0.00272 -0.00111 -0.00096
Ba7 0.00005 -0.00104 0.00090
Ba8 -0.00326 0.00066 -0.00135
Ba9 0.00273 0.00032 0.00054
Ba10 0.00714 0.00038 -0.00071
Ba11 -0.00092 0.00045 0.00104
Ba12 -0.00216 0.00127 -0.00120
Pb1 -0.00399 0.00078 -0.00090
Pb2 0.00386 -0.00145 -0.00018

O11 moved by -0.01500 -0.00001 0.00000
O1 -0.00286 -0.00661 0.00267
O2 -0.00560 0.00087 0.00363
O3 -0.00682 0.00477 0.01280
O4 -0.00421 -0.00111 -0.00148
O5 0.00066 -0.00160 -0.00167
O6 -0.00262 -0.00094 -0.00095
O7 0.00462 0.00210 -0.00760
O8 0.00023 0.00974 0.01177
O9 -0.01839 -0.00934 0.00383
O10 -0.00229 -0.03252 -0.01096
O11 0.12110 -0.10576 -0.04007
O12 -0.01252 0.04270 -0.01326
O13 -0.00233 0.00320 -0.00242
O14 -0.00002 0.00202 0.00102
O15 -0.00240 -0.00077 -0.00124
O16 -0.00130 0.00043 0.00088
O17 -0.00564 0.00134 0.00225
O18 -0.00146 -0.00155 -0.00132
O19 0.00118 -0.00236 0.00158
O20 0.00005 0.00116 0.00062
O21 0.00369 0.00150 -0.00108
O22 0.00412 0.00200 0.00302
O23 0.00175 0.00098 -0.00152
O24 -0.00209 0.00048 -0.00049
O25 -0.00080 0.00344 0.00068
O26 -0.00435 0.00571 0.00315
O27 -0.00170 0.00056 0.00106
O28 -0.00417 -0.00069 -0.00243
O29 -0.00109 0.00241 -0.00053
O30 -0.00206 0.01129 -0.00154
O31 0.00153 0.00123 -0.00011
O32 0.00312 -0.00363 -0.00480
O33 0.00047 -0.00041 -0.00088
O34 0.00262 0.00145 0.00250
O35 -0.00098 0.00065 0.00045
O36 0.00190 -0.00362 0.00291
Si1 -0.00457 -0.00647 -0.00935
Si2 -0.08734 0.09013 0.03996
Si3 0.00547 0.00534 -0.00111
Ti1 0.00170 -0.00237 0.00060
Ti2 0.00381 -0.00441 -0.00166
Ge1 0.00341 0.00837 -0.00175
Ge2 -0.00326 -0.00397 0.00134
Ge3 0.00648 -0.01334 -0.00235
Zr1 0.00377 -0.00565 0.01085
Zr2 0.01012 0.00512 0.00117
Ba1 0.00022 0.00541 0.00624
Ba2 -0.00555 0.00392 -0.00506
Ba3 0.00401 -0.00442 0.00320
Ba4 0.00674 -0.00158 -0.00170
Ba5 -0.00048 0.00198 -0.00316
Ba6 -0.00323 0.00059 0.00208
Ba7 0.00183 -0.00170 0.00066
Ba8 0.00302 -0.00192 -0.00249
Ba9 -0.00233 -0.00111 -0.00125
Ba10 -0.00709 -0.00237 0.00181
Ba11 0.00158 -0.00037 -0.00059
Ba12 0.00124 -0.00040 0.00039
Pb1 0.00379 -0.00128 0.00113
Pb2 -0.00466 0.00140 0.00055

O11 moved by 0.00477 0.01422 0.00000
O1 0.00297 -0.00880 0.00212
O2 0.00123 0.00086 0.00042
O3 -0.00394 -0.00368 0.00410
O4 -0.00224 -0.00156 -0.00201
O5 0.00313 -0.00196 0.00005
O6 0.00060 -0.00143 -0.00296
O7 -0.00258 -0.00374 -0.00724
O8 -0.00759 -0.00256 0.00860
O9 0.01486 -0.00053 -0.00782
O10 0.02789 0.05811 0.02430
O11 0.05550 -0.39397 -0.11599
O12 -0.03303 0.03146 -0.01266
O13 -0.00231 0.00339 -0.00327
O14 -0.00209 0.00092 0.00203
O15 -0.00243 -0.00145 -0.00073
O16 0.00073 0.00094 0.00120
O17 0.00207 -0.00156 -0.00166
O18 0.00328 -0.00270 0.00416
O19 0.00240 0.00739 -0.00153
O20 0.00238 0.00798 0.00257
O21 0.00265 0.00466 -0.00130
O22 -0.00308 0.00786 0.01350
O23 0.00142 0.00325 -0.00152
O24 -0.00154 0.00117 0.00183
O25 -0.00034 0.00342 0.00139
O26 -0.00618 0.00442 0.00174
O27 0.00376 0.00531 0.00117
O28 0.00240 0.00184 -0.00284
O29 -0.00128 0.00318 -0.00077
O30 -0.00587 0.01014 -0.00174
O31 -0.00172 -0.00130 0.00068
O32 0.00132 -0.00584 -0.00559
O33 -0.00081 -0.00028 0.00071
O34 0.00144 0.00189 -0.00329
O35 0.00092 0.01310 0.00334
O36 0.00367 0.00074 -0.00186
Si1 0.00867 0.00207 -0.01122
Si2 -0.05092 0.27827 0.09885
Si3 -0.00735 -0.00178 0.00750
Ti1 0.00023 -0.00148 -0.00104
Ti2 0.00446 -0.00444 0.00046
Ge1 -0.00317 0.01169 0.00090
Ge2 -0.00178 -0.01243 0.00085
Ge3 0.00537 -0.01565 -0.00218
Zr1 0.00486 -0.00544 0.01303
Zr2 -0.02044 -0.01746 -0.00247
Ba1 -0.00355 0.00645 -0.00509
Ba2 -0.00371 0.00412 0.01055
Ba3 0.00182 0.00728 0.00239
Ba4 0.00187 0.00442 -0.00139
Ba5 -0.00009 0.00248 0.00154
Ba6 -0.00099 0.00070 -0.00550
Ba7 0.00208 -0.00488 0.00037
Ba8 -0.00043 -0.00166 -0.00258
Ba9 0.00115 -0.00863 -0.00151
Ba10 0.00507 0.01596 -0.00465
Ba11 0.00059 -0.00065 0.00033
Ba12 -0.00019 0.00017 0.00047
Pb1 0.00028 0.00095 -0.00059
Pb2 -0.00139 -0.00073 0.00182

O11 moved by -0.00477 -0.01422 0.00000
O1 0.00006 -0.00466 0.00185
O2 -0.00575 0.00301 0.00448
O3 0.00244 0.00328 0.00078
O4 0.00126 -0.00002 0.00018
O5 0.00254 -0.00333 -0.00314
O6 -0.00194 -0.00060 0.00038
O7 0.00403 0.00398 0.00605
O8 0.00703 -0.00016 -0.00773
O9 -0.01500 -0.00141 0.00182
O10 -0.02948 -0.05892 -0.02535
O11 -0.06530 0.40590 0.12833
O12 0.03219 -0.03039 0.01242
O13 0.00105 -0.00174 0.00254
O14 0.00270 -0.00141 -0.00315
O15 -0.00006 0.00030 -0.00011
O16 0.00094 0.00009 -0.00074
O17 -0.00234 0.00247 0.00380
O18 -0.00210 0.00092 -0.00279
O19 -0.00126 -0.00683 0.00197
O20 -0.00284 -0.00032 -0.00127
O21 -0.00101 -0.00348 0.00138
O22 0.00418 -0.00670 -0.00829
O23 -0.00016 0.00077 -0.00076
O24 -0.00216 0.00038 -0.00234
O25 0.00126 0.00076 0.00028
O26 -0.00260 0.00392 0.00566
O27 -0.00250 -0.00341 0.00112
O28 -0.00052 -0.00254 -0.00239
O29 0.00500 -0.00585 -0.00245
O30 0.00247 0.00428 -0.00198
O31 -0.00104 0.00428 -0.00426
O32 0.00145 -0.00082 0.00112
O33 -0.00093 -0.00185 -0.00213
O34 0.00007 0.00051 0.00491
O35 -0.00330 -0.00632 0.00036
O36 0.00022 -0.00387 0.00409
Si1 -0.00697 -0.00328 0.00477
Si2 0.05914 -0.29098 -0.11083
Si3 0.00335 0.00405 0.00000
Ti1 -0.00205 0.00329 0.00615
Ti2 0.00233 -0.00197 -0.00739
Ge1 -0.00120 0.00461 -0.00157
Ge2 0.00232 0.00057 0.00225
Ge3 0.00105 -0.00546 -0.00162
Zr1 -0.00767 0.01087 -0.01368
Zr2 0.02376 0.01332 0.00221
Ba1 0.00425 -0.00376 0.00495
Ba2 0.00325 -0.00420 -0.01002
Ba3 -0.00193 -0.00653 0.00100
Ba4 -0.00339 -0.00272 0.00060
Ba5 0.00085 -0.00178 -0.00228
Ba6 0.00045 -0.00124 0.00664
Ba7 -0.00016 0.00210 0.00115
Ba8 0.00017 0.00044 -0.00124
Ba9 -0.00083 0.00789 0.00079
Ba10 -0.00468 -0.01606 0.00508
Ba11 0.00010 0.00073 0.00017
Ba12 -0.00073 0.00071 -0.00129
Pb1 -0.00047 -0.00149 0.00080
Pb2 0.00052 0.00070 -0.00134

O11 moved by 0.00236 0.00695 0.01308
O1 0.00308 -0.00828 0.00078
O2 -0.00082 0.00029 -0.00108
O3 -0.01021 0.00187 0.00751
O4 -0.00062 -0.00147 -0.00144
O5 0.00274 -0.00084 0.00168
O6 -0.00154 -0.00199 0.00010
O7 0.00583 -0.01117 0.01987
O8 -0.01393 0.01353 0.01339
O9 0.00309 -0.00223 -0.00837
O10 0.02265 0.04907 0.00732
O11 0.06087 -0.31242 -0.18275
O12 -0.00576 -0.00147 -0.01263
O13 -0.00102 0.00113 -0.00015
O14 -0.00244 0.00287 0.00356
O15 0.00067 0.00020 0.00082
O16 -0.00043 0.00092 0.00181
O17 0.00088 -0.00060 -0.00002
O18 0.00290 -0.00174 0.00320
O19 0.00119 0.00433 -0.00305
O20 0.00115 0.00789 0.00028
O21 0.00166 0.00104 -0.00016
O22 -0.00214 0.01223 0.01088
O23 0.00070 0.00258 0.00087
O24 -0.00150 0.00210 0.00325
O25 -0.00022 0.00323 0.00089
O26 -0.00323 0.00105 0.00138
O27 0.00342 0.00361 0.00067
O28 0.00144 0.00024 -0.00326
O29 0.00146 -0.00067 -0.00233
O30 -0.00347 0.00859 -0.00355
O31 -0.00150 0.00050 0.00487
O32 0.00197 -0.00569 -0.00120
O33 0.00015 0.00087 0.00164
O34 -0.00134 -0.00117 0.00244
O35 -0.00001 0.00873 0.00428
O36 0.00257 -0.00096 0.00030
Si1 0.00859 -0.00573 -0.01496
Si2 -0.05897 0.24356 0.14812
Si3 -0.00401 0.00050 0.00504
Ti1 0.00181 -0.00478 -0.00465
Ti2 -0.00027 0.00489 -0.00847
Ge1 -0.00214 0.01082 0.00063
Ge2 0.00007 -0.00984 0.00143
Ge3 0.00337 -0.01260 -0.00001
Zr1 -0.00123 0.00319 0.00293
Zr2 -0.01601 -0.01224 0.00061
Ba1 -0.00750 0.00105 -0.00174
Ba2 0.00233 0.00649 0.00307
Ba3 0.00026 0.00463 0.00888
Ba4 0.00224 0.00221 0.00210
Ba5 0.00280 0.00305 -0.00390
Ba6 -0.00263 -0.00260 -0.00747
Ba7 0.00175 -0.00412 0.00053
Ba8 0.00016 -0.00213 -0.00185
Ba9 0.00156 -0.00581 0.00076
Ba10 0.00107 0.00179 0.00681
Ba11 0.00117 0.00036 -0.00187
Ba12 -0.00123 0.00079 -0.00128
Pb1 -0.00024 -0.00060 -0.00250
Pb2 -0.00120 0.00096 -0.00401

O11 moved by -0.00236 -0.00695 -0.01308
O1 -0.00002 -0.00519 0.00317
O2 -0.00368 0.00355 0.00595
O3 0.00856 -0.00220 -0.00257
O4 -0.00036 -0.00012 -0.00040
O5 0.00297 -0.00448 -0.00476
O6 0.00020 -0.00004 -0.00269
O7 -0.00446 0.01174 -0.02148
O8 0.01372 -0.01681 -0.01288
O9 -0.00344 0.00037 0.00238
O10 -0.02406 -0.04949 -0.00755
O11 -0.06891 0.32658 0.18962
O12 0.00417 0.00305 0.01229
O13 -0.00025 0.00054 -0.00060
O14 0.00306 -0.00336 -0.00468
O15 -0.00318 -0.00135 -0.00166
O16 0.00215 0.00013 -0.00135
O17 -0.00117 0.00154 0.00220
O18 -0.00171 -0.00007 -0.00179
O19 -0.00008 -0.00382 0.00344
O20 -0.00165 -0.00019 0.00096
O21 -0.00003 0.00014 0.00022
O22 0.00324 -0.01095 -0.00576
O23 0.00055 0.00143 -0.00318
O24 -0.00219 -0.00054 -0.00377
O25 0.00117 0.00092 0.00082
O26 -0.00554 0.00733 0.00609
O27 -0.00213 -0.00174 0.00163
O28 0.00041 -0.00095 -0.00198
O29 0.00226 -0.00199 -0.00091
O30 0.00013 0.00582 -0.00019
O31 -0.00130 0.00252 -0.00837
O32 0.00081 -0.00102 -0.00328
O33 -0.00193 -0.00304 -0.00303
O34 0.00287 0.00359 -0.00081
O35 -0.00240 -0.00202 -0.00047
O36 0.00129 -0.00218 0.00199
Si1 -0.00685 0.00437 0.00848
Si2 0.06614 -0.25749 -0.15547
Si3 0.00005 0.00175 0.00245
Ti1 -0.00368 0.00669 0.00983
Ti2 0.00709 -0.01140 0.00153
Ge1 -0.00225 0.00551 -0.00128
Ge2 0.00049 -0.00202 0.00174
Ge3 0.00299 -0.00848 -0.00383
Zr1 -0.00156 0.00224 -0.00348
Zr2 0.01926 0.00817 -0.00086
Ba1 0.00831 0.00160 0.00177
Ba2 -0.00269 -0.00634 -0.00263
Ba3 -0.00039 -0.00392 -0.00548
Ba4 -0.00383 -0.00050 -0.00292
Ba5 -0.00207 -0.00242 0.00320
Ba6 0.00215 0.00208 0.00865
Ba7 0.00015 0.00135 0.00103
Ba8 -0.00042 0.00088 -0.00195
Ba9 -0.00120 0.00509 -0.00150
Ba10 -0.00096 -0.00375 -0.00573
Ba11 -0.00051 -0.00028 0.00233
Ba12 0.00031 0.00010 0.00045
Pb1 0.00004 0.00004 0.00269
Pb2 0.00037 -0.00094 0.00435

O12 moved by 0.01500 0.00001 0.00000
O1 0.00446 -0.00452 0.00242
O2 0.00466 0.00061 0.00023
O3 0.00153 -0.00285 0.00114
O4 0.01648 -0.00035 0.00757
O5 0.00257 -0.00187 -0.00073
O6 0.00600 -0.00088 -0.00105
O7 0.00169 -0.00177 0.00295
O8 -0.01347 -0.00182 0.00492
O9 -0.00244 0.00281 -0.00397
O10 0.04226 0.00558 0.02824
O11 0.01149 -0.04052 0.01309
O12 -0.19620 0.10404 -0.13203
O13 0.00619 -0.01139 0.01306
O14 0.00237 -0.00263 -0.00164
O15 0.00223 0.00032 0.00052
O16 -0.00097 -0.00153 -0.00199
O17 0.00035 0.00305 0.00118
O18 0.00691 -0.00325 0.00323
O19 0.00224 0.00304 -0.00178
O20 -0.00098 0.00581 0.00005
O21 -0.00556 0.00746 -0.00744
O22 0.00086 -0.00086 0.00120
O23 0.00129 0.00220 -0.00152
O24 -0.00317 0.00207 -0.00024
O25 -0.00017 0.00121 -0.00096
O26 -0.00294 0.00313 0.00344
O27 0.00797 0.00149 0.00022
O28 0.00053 0.00070 -0.00281
O29 0.01016 -0.02122 -0.00453
O30 0.00109 0.00363 -0.00304
O31 -0.00203 0.00087 -0.00288
O32 -0.00550 0.00182 0.00427
O33 -0.00209 -0.00028 0.00082
O34 -0.00008 0.00121 -0.00084
O35 -0.00051 0.00532 0.00400
O36 0.00090 0.00026 0.00152
Si1 -0.00046 0.00253 -0.00061
Si2 0.10531 -0.03890 0.06099
Si3 -0.00147 -0.00198 0.00393
Ti1 0.00369 -0.00013 0.00209
Ti2 -0.00058 -0.00188 -0.00477
Ge1 -0.01442 0.00474 -0.00049
Ge2 0.00046 -0.00868 0.00293
Ge3 -0.00293 -0.00610 0.00510
Zr1 0.02870 0.00094 0.00609
Zr2 -0.02143 -0.00974 -0.00123
Ba1 0.00554 -0.00356 0.00035
Ba2 -0.00553 0.00024 0.01020
Ba3 -0.00582 0.00335 0.00093
Ba4 0.00711 -0.00044 0.00217
Ba5 0.00333 0.00029 -0.00081
Ba6 -0.00015 0.00017 -0.00348
Ba7 -0.00373 0.00061 0.00063
Ba8 0.00034 0.00069 -0.00190
Ba9 0.00793 -0.00692 -0.00131
Ba10 0.00111 0.00302 -0.00036
Ba11 -0.00147 0.00099 0.00062
Ba12 -0.00137 -0.00042 -0.00248
Pb1 -0.00564 0.00275 -0.00295
Pb2 0.00341 -0.00238 -0.00228

O12 moved by -0.01500 -0.00001 0.00000
O1 -0.00143 -0.00890 0.00157
O2 -0.00916 0.00321 0.00464
O3 -0.00305 0.00254 0.00379
O4 -0.01724 -0.00129 -0.00919
O5 0.00308 -0.00341 -0.00234
O6 -0.00736 -0.00114 -0.00149
O7 -0.00024 0.00214 -0.00433
O8 0.01303 -0.00126 -0.00372
O9 0.00215 -0.00462 -0.00200
O10 -0.04411 -0.00510 -0.02932
O11 -0.01208 0.03616 -0.01201
O12 0.19749 -0.10645 0.13775
O13 -0.00740 0.01304 -0.01379
O14 -0.00172 0.00214 0.00051
O15 -0.00470 -0.00146 -0.00137
O16 0.00261 0.00254 0.00240
O17 -0.00066 -0.00207 0.00094
O18 -0.00570 0.00143 -0.00188
O19 -0.00109 -0.00254 0.00219
O20 0.00049 0.00187 0.00122
O21 0.00731 -0.00619 0.00745
O22 0.00030 0.00192 0.00380
O23 -0.00001 0.00179 -0.00079
O24 -0.00054 -0.00050 -0.00028
O25 0.00108 0.00295 0.00265
O26 -0.00582 0.00526 0.00402
O27 -0.00667 0.00035 0.00206
O28 0.00132 -0.00135 -0.00242
O29 -0.00646 0.01834 0.00129
O30 -0.00442 0.01080 -0.00069
O31 -0.00070 0.00214 -0.00066
O32 0.00824 -0.00850 -0.00891
O33 0.00032 -0.00187 -0.00223
O34 0.00165 0.00120 0.00251
O35 -0.00187 0.00137 -0.00022
O36 0.00294 -0.00336 0.00072
Si1 0.00205 -0.00385 -0.00583
Si2 -0.10883 0.04742 -0.06871
Si3 -0.00247 0.00418 0.00359
Ti1 -0.00544 0.00195 0.00304
Ti2 0.00736 -0.00460 -0.00217
Ge1 0.01000 0.01152 -0.00018
Ge2 0.00002 -0.00317 0.00020
Ge3 0.00931 -0.01497 -0.00891
Zr1 -0.03135 0.00388 -0.00576
Zr2 0.02465 0.00575 0.00101
Ba1 -0.00492 0.00619 -0.00060
Ba2 0.00480 0.00002 -0.00976
Ba3 0.00578 -0.00272 0.00247
Ba4 -0.00776 0.00227 -0.00340
Ba5 -0.00257 0.00039 0.00009
Ba6 -0.00041 -0.00069 0.00465
Ba7 0.00561 -0.00333 0.00091
Ba8 -0.00057 -0.00194 -0.00192
Ba9 -0.00761 0.00611 0.00053
Ba10 -0.00101 -0.00502 0.00144
Ba11 0.00214 -0.00090 -0.00015
Ba12 0.00049 0.00129 0.00164
Pb1 0.00546 -0.00331 0.00322
Pb2 -0.00430 0.00238 0.00269

O12 moved by 0.00477 0.01422 0.00000
O1 0.00347 -0.00661 0.00312
O2 -0.00094 0.00043 0.00224
O3 -0.00200 0.00015 0.00419
O4 -0.00251 -0.00741 0.00198
O5 0.00356 -0.00288 -0.00059
O6 -0.00019 -0.00145 -0.00128
O7 -0.00023 0.00141 -0.00450
O8 -0.00510 -0.01163 -0.01461
O9 0.00460 0.00521 -0.00726
O10 0.01322 -0.00889 0.01038
O11 -0.03714 0.02996 -0.01428
O12 0.03672 -0.13985 0.08707
O13 -0.00561 0.01051 -0.01110
O14 -0.00105 0.00139 0.00020
O15 -0.00269 -0.00139 -0.00133
O16 0.00226 0.00149 -0.00225
O17 0.00113 0.00079 -0.00169
O18 0.00280 -0.00227 0.00147
O19 0.00335 0.00093 0.00122
O20 0.00173 0.01003 0.00065
O21 0.01389 0.02000 -0.01582
O22 -0.00072 0.00297 0.00390
O23 0.00323 0.00241 -0.00321
O24 -0.00087 0.00230 -0.00075
O25 -0.00074 0.00167 0.00354
O26 -0.00495 0.00486 0.00374
O27 0.00020 -0.00024 0.00213
O28 0.00143 0.00318 -0.00244
O29 -0.01292 0.01200 0.00112
O30 -0.00415 0.01079 -0.00084
O31 -0.00192 0.00094 -0.00026
O32 0.00232 -0.01058 -0.00216
O33 -0.00140 -0.00229 0.00131
O34 0.00122 0.00130 0.00021
O35 -0.00042 0.00422 0.00295
O36 0.00255 0.00199 0.00064
Si1 0.00290 -0.00224 -0.00596
Si2 -0.00278 0.07535 -0.02804
Si3 -0.00639 -0.00358 0.00675
Ti1 -0.00218 0.00403 0.00286
Ti2 0.00444 -0.00385 -0.00120
Ge1 -0.00308 0.01035 -0.00153
Ge2 -0.00982 -0.01377 0.00035
Ge3 0.00855 -0.01383 -0.00839
Zr1 0.00191 0.02986 -0.00814
Zr2 -0.00386 -0.00148 -0.00170
Ba1 -0.00404 -0.00754 -0.00671
Ba2 -0.00037 0.00779 -0.00093
Ba3 0.00330 -0.00078 0.00271
Ba4 -0.00271 0.00753 0.00012
Ba5 -0.00070 -0.00121 0.00463
Ba6 0.00100 -0.00024 0.00065
Ba7 0.00236 -0.00184 0.00126
Ba8 -0.00027 -0.00494 -0.00167
Ba9 -0.00088 -0.00556 -0.00778
Ba10 -0.00034 -0.00833 0.00234
Ba11 0.00044 0.00007 -0.00027
Ba12 -0.00009 0.00069 -0.00067
Pb1 0.00135 -0.00217 0.00436
Pb2 -0.00089 0.00031 -0.00077

O12 moved by -0.00477 -0.01422 0.00000
O1 -0.00042 -0.00687 0.00086
O2 -0.00354 0.00338 0.00262
O3 0.00049 -0.00048 0.00074
O4 0.00149 0.00584 -0.00383
O5 0.00212 -0.00241 -0.00248
O6 -0.00115 -0.00059 -0.00132
O7 0.00166 -0.00104 0.00311
O8 0.00456 0.00846 0.01565
O9 -0.00480 -0.00695 0.00120
O10 -0.01407 0.00955 -0.01065
O11 0.03576 -0.03448 0.01533
O12 -0.03762 0.14219 -0.08811
O13 0.00434 -0.00887 0.01035
O14 0.00169 -0.00190 -0.00133
O15 0.00020 0.00024 0.00048
O16 -0.00058 -0.00046 0.00271
O17 -0.00142 0.00013 0.00382
O18 -0.00157 0.00043 -0.00006
O19 -0.00227 -0.00035 -0.00088
O20 -0.00226 -0.00236 0.00060
O21 -0.01251 -0.01921 0.01629
O22 0.00184 -0.00191 0.00112
O23 -0.00202 0.00159 0.00093
O24 -0.00283 -0.00074 0.00029
O25 0.00169 0.00251 -0.00187
O26 -0.00380 0.00353 0.00370
O27 0.00115 0.00215 0.00015
O28 0.00045 -0.00387 -0.00281
O29 0.01686 -0.01481 -0.00438
O30 0.00083 0.00363 -0.00289
O31 -0.00085 0.00207 -0.00329
O32 0.00045 0.00389 -0.00245
O33 -0.00038 0.00015 -0.00273
O34 0.00031 0.00113 0.00143
O35 -0.00200 0.00254 0.00087
O36 0.00128 -0.00512 0.00155
Si1 -0.00127 0.00094 -0.00048
Si2 0.00180 -0.07125 0.02625
Si3 0.00239 0.00582 0.00081
Ti1 0.00035 -0.00221 0.00225
Ti2 0.00237 -0.00266 -0.00572
Ge1 -0.00131 0.00601 0.00085
Ge2 0.01052 0.00195 0.00283
Ge3 -0.00223 -0.00726 0.00461
Zr1 -0.00417 -0.02464 0.00831
Zr2 0.00690 -0.00271 0.00147
Ba1 0.00466 0.01028 0.00648
Ba2 -0.00001 -0.00761 0.00130
Ba3 -0.00335 0.00146 0.00069
Ba4 0.00125 -0.00576 -0.00096
Ba5 0.00146 0.00190 -0.00538
Ba6 -0.00152 -0.00027 0.00046
Ba7 -0.00047 -0.00092 0.00029
Ba8 0.00000 0.00372 -0.00216
Ba9 0.00116 0.00446 0.00695
Ba10 0.00048 0.00631 -0.00123
Ba11 0.00022 0.00001 0.00074
Ba12 -0.00083 0.00019 -0.00014
Pb1 -0.00155 0.00164 -0.00414
Pb2 0.00008 -0.00032 0.00119

O12 moved by 0.00236 0.00695 0.01308
O1 0.00323 -0.00578 0.00039
O2 0.00015 0.00043 -0.00220
O3 -0.00084 0.00038 0.00169
O4 0.01507 -0.00060 0.00153
O5 0.00216 0.00015 0.00088
O6 0.00012 -0.00045 0.00011
O7 0.00281 -0.00372 0.00102
O8 0.00093 -0.02003 0.05424
O9 -0.00025 -0.00201 -0.00564
O10 0.03580 0.00005 0.01180
O11 -0.00649 -0.00235 -0.01291
O12 -0.09891 0.05044 -0.21975
O13 0.00722 -0.01445 0.01628
O14 0.00106 -0.00095 -0.00020
O15 0.00121 -0.00043 0.00056
O16 -0.00247 -0.00123 0.00287
O17 -0.00072 0.00016 0.00309
O18 0.00288 -0.00226 0.00324
O19 0.00073 0.00244 -0.00339
O20 -0.00013 0.00612 -0.00174
O21 -0.00758 -0.00668 -0.00253
O22 -0.00003 0.00118 0.00208
O23 0.00015 0.00109 -0.00037
O24 -0.00248 0.00232 0.00381
O25 -0.00140 0.00409 0.00187
O26 -0.00400 0.00428 0.00450
O27 0.00275 0.00257 0.00057
O28 0.00049 0.00188 -0.00269
O29 -0.00154 -0.00054 -0.01186
O30 -0.00188 0.00774 -0.00246
O31 -0.00260 0.00337 -0.00075
O32 -0.00191 0.00235 0.02515
O33 0.00140 0.00324 0.00364
O34 -0.00183 -0.00037 0.00225
O35 -0.00023 0.00578 0.00417
O36 0.00274 -0.00062 0.00507
Si1 0.00140 -0.00143 -0.00252
Si2 0.04993 -0.00643 0.10659
Si3 -0.00247 0.00054 0.00317
Ti1 0.00364 -0.00628 -0.00525
Ti2 0.00218 -0.00046 -0.00621
Ge1 -0.00917 0.00452 0.00243
Ge2 0.00417 -0.00516 0.00355
Ge3 0.00360 -0.01224 -0.00040
Zr1 0.00870 0.01178 0.02641
Zr2 -0.01219 -0.00851 0.00162
Ba1 -0.00198 -0.00881 0.00146
Ba2 0.00471 0.00087 0.00575
Ba3 -0.00097 0.00195 0.00242
Ba4 0.00460 0.00347 0.00809
Ba5 0.00343 0.00620 -0.00594
Ba6 -0.00372 -0.00027 -0.00551
Ba7 -0.00067 0.00001 0.00223
Ba8 -0.00024 -0.00059 -0.00107
Ba9 0.00063 -0.01171 -0.00048
Ba10 0.00020 -0.00132 0.00123
Ba11 0.00051 -0.00080 -0.00135
Ba12 -0.00247 -0.00094 -0.00415
Pb1 -0.00300 0.00433 -0.00651
Pb2 0.00361 -0.00625 -0.00991

O12 moved by -0.00236 -0.00695 -0.01308
O1 -0.00019 -0.00768 0.00356
O2 -0.00465 0.00339 0.00705
O3 -0.00067 -0.00072 0.00322
O4 -0.01586 -0.00100 -0.00335
O5 0.00353 -0.00545 -0.00398
O6 -0.00145 -0.00158 -0.00270
O7 -0.00139 0.00411 -0.00238
O8 -0.00139 0.01762 -0.05460
O9 -0.00003 0.00013 -0.00033
O10 -0.03721 0.00061 -0.01215
O11 0.00605 -0.00289 0.01421
O12 0.10098 -0.05253 0.22272
O13 -0.00841 0.01600 -0.01685
O14 -0.00041 0.00043 -0.00096
O15 -0.00368 -0.00071 -0.00141
O16 0.00416 0.00225 -0.00238
O17 0.00041 0.00077 -0.00090
O18 -0.00168 0.00043 -0.00182
O19 0.00038 -0.00189 0.00377
O20 -0.00038 0.00158 0.00300
O21 0.00921 0.00794 0.00244
O22 0.00116 -0.00012 0.00291
O23 0.00111 0.00291 -0.00195
O24 -0.00122 -0.00075 -0.00435
O25 0.00237 0.00007 -0.00014
O26 -0.00475 0.00411 0.00297
O27 -0.00146 -0.00068 0.00173
O28 0.00138 -0.00258 -0.00254
O29 0.00512 -0.00191 0.00864
O30 -0.00147 0.00672 -0.00125
O31 -0.00019 -0.00033 -0.00284
O32 0.00465 -0.00897 -0.02912
O33 -0.00316 -0.00536 -0.00505
O34 0.00332 0.00278 -0.00061
O35 -0.00219 0.00097 -0.00035
O36 0.00112 -0.00255 -0.00276
Si1 0.00023 0.00013 -0.00387
Si2 -0.05439 0.01516 -0.11204
Si3 -0.00149 0.00174 0.00431
Ti1 -0.00553 0.00816 0.01043
Ti2 0.00464 -0.00603 -0.00072
Ge1 0.00475 0.01177 -0.00306
Ge2 -0.00362 -0.00673 -0.00040
Ge3 0.00277 -0.00887 -0.00353
Zr1 -0.01083 -0.00751 -0.02591
Zr2 0.01536 0.00439 -0.00188
Ba1 0.00262 0.01152 -0.00153
Ba2 -0.00514 -0.00069 -0.00530
Ba3 0.00090 -0.00129 0.00096
Ba4 -0.00614 -0.00172 -0.00894
Ba5 -0.00268 -0.00554 0.00524
Ba6 0.00324 -0.00025 0.00668
Ba7 0.00257 -0.00274 -0.00065
Ba8 -0.00002 -0.00066 -0.00273
Ba9 -0.00040 0.01073 -0.00046
Ba10 -0.00007 -0.00065 -0.00016
Ba11 0.00016 0.00088 0.00181
Ba12 0.00152 0.00183 0.00331
Pb1 0.00278 -0.00485 0.00669
Pb2 -0.00434 0.00616 0.01025

O13 moved by 0.01500 0.00001 0.00000
O1 0.00133 -0.00487 0.00201
O2 -0.00163 0.00210 0.00206
O3 -0.00087 -0.00270 0.00073
O4 -0.00719 0.00425 -0.00677
O5 0.00169 -0.00105 -0.00161
O6 0.00016 0.00080 -0.00268
O7 0.00915 -0.00261 0.00134
O8 0.00023 -0.00026 0.00098
O9 -0.00200 -0.00067 -0.00267
O10 0.00236 0.00046 0.00098
O11 0.00132 -0.00473 0.00108
O12 0.00616 -0.00704 0.01164
O13 -0.10456 0.05484 -0.07084
O14 0.00792 -0.01260 -0.00411
O15 0.02734 0.00925 0.00986
O16 -0.00808 -0.00060 -0.00125
O17 -0.00632 0.00449 0.00499
O18 0.00057 -0.00196 0.00175
O19 0.00688 0.00039 0.00110
O20 0.00161 0.00590 0.00173
O21 0.02582 0.00076 0.01286
O22 0.00336 -0.00129 0.00097
O23 0.00742 0.00183 -0.00266
O24 -0.00144 0.00547 -0.00183
O25 -0.00034 0.00308 0.00229
O26 -0.00352 0.00617 0.00512
O27 0.00030 0.00121 0.00088
O28 0.00003 0.00118 -0.00130
O29 -0.00543 0.00310 0.00300
O30 -0.00320 0.00769 -0.00253
O31 0.00180 -0.00259 -0.00084
O32 0.00597 -0.01872 -0.00732
O33 -0.00204 -0.00219 -0.00085
O34 0.00750 0.00244 -0.00047
O35 -0.00051 0.00304 0.00230
O36 0.00036 -0.00162 -0.00057
Si1 -0.00476 0.00648 0.00176
Si2 -0.00457 0.00537 -0.00423
Si3 0.00264 -0.00286 0.00296
Ti1 0.00459 -0.00146 0.00443
Ti2 -0.01393 -0.01034 -0.00600
Ge1 -0.00176 0.00680 0.00073
Ge2 -0.01328 -0.01243 0.00036
Ge3 0.00626 -0.01268 -0.00427
Zr1 0.02783 -0.00918 0.01038
Zr2 -0.00161 -0.00100 -0.00127
Ba1 0.00033 0.00254 -0.00044
Ba2 -0.00455 0.00312 0.00027
Ba3 -0.00049 0.00041 -0.00023
Ba4 0.00194 0.00116 -0.00172
Ba5 -0.00131 -0.00130 0.00437
Ba6 -0.00470 0.00155 -0.00035
Ba7 -0.00608 -0.00103 0.00905
Ba8 0.00498 -0.00428 -0.00224
Ba9 0.00012 -0.00155 -0.00321
Ba10 -0.00157 -0.00042 0.00095
Ba11 0.00043 0.00113 -0.00030
Ba12 0.00468 -0.00587 -0.00168
Pb1 0.03746 -0.02148 0.02759
Pb2 -0.00480 0.00437 0.00374

O13 moved by -0.01500 -0.00001 0.00000
O1 0.00168 -0.00859 0.00197
O2 -0.00291 0.00173 0.00282
O3 -0.00066 0.00237 0.00420
O4 0.00608 -0.00594 0.00500
O5 0.00399 -0.00427 -0.00149
O6 -0.00155 -0.00280 0.00007
O7 -0.00777 0.00300 -0.00272
O8 -0.00072 -0.00275 -0.00024
O9 0.00179 -0.00116 -0.00331
O10 -0.00335 0.00005 -0.00130
O11 -0.00208 -0.00005 0.00010
O12 -0.00742 0.00800 -0.01179
O13 0.10272 -0.05266 0.06870
O14 -0.00719 0.01190 0.00292
O15 -0.02924 -0.01024 -0.01045
O16 0.00977 0.00161 0.00172
O17 0.00599 -0.00351 -0.00283
O18 0.00058 0.00016 -0.00039
O19 -0.00574 0.00016 -0.00077
O20 -0.00210 0.00175 -0.00048
O21 -0.02446 0.00048 -0.01308
O22 -0.00221 0.00232 0.00404
O23 -0.00616 0.00215 0.00034
O24 -0.00224 -0.00398 0.00132
O25 0.00127 0.00109 -0.00056
O26 -0.00527 0.00228 0.00237
O27 0.00098 0.00068 0.00141
O28 0.00183 -0.00186 -0.00394
O29 0.00915 -0.00578 -0.00599
O30 -0.00017 0.00676 -0.00120
O31 -0.00455 0.00558 -0.00272
O32 -0.00310 0.01203 0.00280
O33 0.00028 0.00002 -0.00056
O34 -0.00592 0.00004 0.00211
O35 -0.00189 0.00370 0.00151
O36 0.00352 -0.00149 0.00284
Si1 0.00636 -0.00776 -0.00818
Si2 0.00398 -0.00064 0.00274
Si3 -0.00667 0.00512 0.00456
Ti1 -0.00651 0.00338 0.00071
Ti2 0.02066 0.00371 -0.00093
Ge1 -0.00249 0.00955 -0.00137
Ge2 0.01385 0.00064 0.00282
Ge3 0.00019 -0.00848 0.00039
Zr1 -0.03062 0.01549 -0.01190
Zr2 0.00476 -0.00311 0.00102
Ba1 0.00020 0.00005 0.00016
Ba2 0.00423 -0.00294 0.00004
Ba3 0.00050 0.00024 0.00360
Ba4 -0.00354 0.00058 0.00091
Ba5 0.00153 0.00199 -0.00473
Ba6 0.00419 -0.00201 0.00150
Ba7 0.00824 -0.00177 -0.00753
Ba8 -0.00523 0.00298 -0.00159
Ba9 0.00022 0.00082 0.00249
Ba10 0.00167 -0.00162 0.00014
Ba11 0.00026 -0.00106 0.00077
Ba12 -0.00549 0.00678 0.00093
Pb1 -0.03714 0.01973 -0.02569
Pb2 0.00393 -0.00441 -0.00335

O13 moved by 0.00477 0.01422 0.00000
O1 0.00375 0.00214 0.00148
O2 -0.00057 0.00221 0.00019
O3 -0.00201 0.00308 0.00400
O4 0.01677 0.01786 -0.01311
O5 0.00350 0.00361 -0.00034
O6 0.00225 0.00030 0.00023
O7 0.00280 -0.00079 -0.00067
O8 0.00117 -0.00102 -0.00442
O9 0.00078 -0.00096 -0.00390
O10 -0.00239 0.00007 -0.00192
O11 -0.00210 0.00020 -0.00031
O12 -0.01009 0.01176 -0.01813
O13 0.01766 -0.10517 0.07143
O14 -0.01086 0.00994 0.00309
O15 -0.00055 -0.00831 0.00365
O16 0.01157 0.01688 -0.01104
O17 0.00186 -0.00489 -0.00070
O18 -0.00035 -0.00025 -0.00106
O19 0.00040 -0.00017 -0.00021
O20 0.00112 0.00268 0.00105
O21 -0.00620 -0.00996 0.00282
O22 -0.00156 0.00056 0.00440
O23 0.00043 0.00110 0.00002
O24 0.00181 0.00240 -0.00028
O25 0.00154 0.00546 -0.00060
O26 -0.00286 0.00384 0.00408
O27 0.00112 0.00086 0.00001
O28 0.00188 -0.00170 -0.00009
O29 0.00468 -0.01070 -0.00899
O30 -0.00175 0.00525 -0.00105
O31 -0.00503 0.00618 -0.00279
O32 -0.01133 0.01595 0.00482
O33 0.00313 0.00375 -0.00084
O34 -0.00182 -0.00071 0.00194
O35 -0.00131 0.00340 0.00101
O36 0.00220 -0.00342 0.00359
Si1 0.00702 -0.00747 -0.00809
Si2 0.00398 -0.00048 0.00645
Si3 -0.00562 0.00360 0.00330
Ti1 -0.01303 -0.01073 0.00197
Ti2 0.00420 -0.00036 -0.00454
Ge1 -0.01278 -0.00133 0.00114
Ge2 0.00194 -0.00230 0.00077
Ge3 0.00098 -0.00779 0.00142
Zr1 -0.00154 0.04535 -0.01877
Zr2 0.00263 -0.00256 0.00319
Ba1 -0.00062 -0.00368 0.00010
Ba2 0.00258 -0.00113 0.00021
Ba3 0.00088 -0.00013 0.00145
Ba4 -0.00225 0.00010 0.00722
Ba5 -0.00212 0.00727 -0.00062
Ba6 0.00047 -0.00033 0.00164
Ba7 -0.00125 0.00634 -0.00001
Ba8 -0.00242 -0.00527 -0.00981
Ba9 0.00070 0.00137 0.00045
Ba10 0.00015 -0.00112 0.00030
Ba11 0.00152 -0.00486 0.00097
Ba12 -0.00603 -0.00594 -0.00903
Pb1 -0.00342 0.02532 -0.01088
Pb2 0.00440 -0.00532 -0.00620

O13 moved by -0.00477 -0.01422 0.00000
O1 -0.00071 -0.01562 0.00248
O2 -0.00391 0.00158 0.00465
O3 0.00052 -0.00341 0.00093
O4 -0.01752 -0.01920 0.01106
O5 0.00218 -0.00892 -0.00274
O6 -0.00357 -0.00234 -0.00279
O7 -0.00137 0.00118 -0.00075
O8 -0.00168 -0.00194 0.00511
O9 -0.00101 -0.00086 -0.00211
O10 0.00138 0.00044 0.00161
O11 0.00132 -0.00496 0.00147
O12 0.00876 -0.01061 0.01775
O13 -0.01841 0.10550 -0.07044
O14 0.01164 -0.01053 -0.00426
O15 -0.00196 0.00712 -0.00453
O16 -0.00999 -0.01606 0.01172
O17 -0.00217 0.00583 0.00281
O18 0.00154 -0.00155 0.00244
O19 0.00072 0.00070 0.00062
O20 -0.00164 0.00503 0.00020
O21 0.00805 0.01105 -0.00260
O22 0.00271 0.00052 0.00060
O23 0.00082 0.00290 -0.00233
O24 -0.00554 -0.00083 -0.00024
O25 -0.00060 -0.00128 0.00235
O26 -0.00588 0.00452 0.00337
O27 0.00019 0.00102 0.00230
O28 -0.00005 0.00101 -0.00521
O29 -0.00095 0.00797 0.00594
O30 -0.00157 0.00920 -0.00268
O31 0.00227 -0.00316 -0.00077
O32 0.01396 -0.02249 -0.00924
O33 -0.00492 -0.00591 -0.00055
O34 0.00333 0.00310 -0.00029
O35 -0.00109 0.00333 0.00281
O36 0.00165 0.00028 -0.00132
Si1 -0.00541 0.00615 0.00166
Si2 -0.00451 0.00520 -0.00788
Si3 0.00163 -0.00131 0.00426
Ti1 0.01124 0.01262 0.00319
Ti2 0.00266 -0.00607 -0.00236
Ge1 0.00830 0.01763 -0.00182
Ge2 -0.00142 -0.00965 0.00239
Ge3 0.00540 -0.01335 -0.00529
Zr1 -0.00246 -0.03838 0.01589
Zr2 0.00049 -0.00149 -0.00347
Ba1 0.00120 0.00622 -0.00036
Ba2 -0.00290 0.00135 0.00009
Ba3 -0.00091 0.00078 0.00197
Ba4 0.00065 0.00163 -0.00799
Ba5 0.00278 -0.00666 -0.00001
Ba6 -0.00097 -0.00021 -0.00048
Ba7 0.00323 -0.00909 0.00150
Ba8 0.00211 0.00367 0.00586
Ba9 -0.00032 -0.00211 -0.00120
Ba10 -0.00004 -0.00092 0.00080
Ba11 -0.00087 0.00496 -0.00052
Ba12 0.00516 0.00700 0.00823
Pb1 0.00367 -0.02589 0.01157
Pb2 -0.00520 0.00531 0.00654

O13 moved by 0.00236 0.00695 0.01308
O1 0.00168 -0.00316 0.00369
O2 -0.00302 0.00174 0.00317
O3 -0.00173 0.00004 0.00216
O4 -0.00794 -0.00569 -0.00485
O5 0.00341 -0.00129 -0.00385
O6 -0.00082 0.00008 -0.00433
O7 0.00093 -0.00027 0.00123
O8 -0.00101 -0.00290 0.00411
O9 -0.00307 -0.00047 0.00056
O10 0.00083 -0.00024 0.00146
O11 0.00059 -0.00441 0.00180
O12 0.00651 -0.00787 0.01293
O13 -0.05323 0.03547 -0.11864
O14 -0.00156 0.00052 -0.00611
O15 0.01923 0.00438 0.00085
O16 -0.00617 -0.00759 -0.00014
O17 -0.00308 0.00428 0.02013
O18 0.00107 -0.00263 0.00208
O19 0.00215 -0.00018 0.00236
O20 0.00195 0.00582 0.00168
O21 0.02140 0.00018 0.00399
O22 0.00059 0.00113 0.00214
O23 0.00285 0.00157 -0.00549
O24 -0.00213 0.00165 -0.00326
O25 0.00083 0.00314 0.00766
O26 -0.00353 0.00674 0.00606
O27 -0.00151 0.00006 0.00329
O28 0.00222 0.00439 0.00356
O29 -0.00291 -0.00017 0.02362
O30 -0.00397 0.01006 0.00091
O31 -0.00195 0.00225 -0.00274
O32 0.00051 -0.00416 -0.01418
O33 -0.00222 -0.00139 -0.00010
O34 0.00341 0.00382 -0.00069
O35 -0.00157 0.00436 0.00361
O36 -0.00009 0.00177 0.00224
Si1 0.00087 -0.00086 -0.00227
Si2 -0.00319 0.00603 -0.00636
Si3 0.00487 -0.00951 -0.00493
Ti1 0.00432 0.00300 0.00411
Ti2 -0.00557 -0.00977 -0.00286
Ge1 0.00148 0.00886 0.00198
Ge2 -0.00817 -0.01086 0.00300
Ge3 0.00910 -0.01562 -0.01339
Zr1 0.00635 0.00208 0.03470
Zr2 0.00118 -0.00014 -0.00451
Ba1 -0.00017 0.00146 0.00016
Ba2 -0.00187 0.00193 0.00169
Ba3 -0.00155 -0.00031 -0.00260
Ba4 0.00105 0.00502 -0.00586
Ba5 0.00346 0.00228 0.00549
Ba6 -0.00116 0.00187 0.00104
Ba7 0.00743 -0.00028 0.00600
Ba8 -0.00195 -0.00983 -0.00282
Ba9 -0.00192 -0.00207 -0.00525
Ba10 0.00051 -0.00208 -0.00154
Ba11 -0.00053 -0.00003 0.00065
Ba12 -0.00346 -0.01032 -0.00123
Pb1 0.02036 -0.00959 0.04212
Pb2 -0.00007 -0.00226 0.00172

O13 moved by -0.00236 -0.00695 -0.01308
O1 0.00132 -0.01041 0.00030
O2 -0.00149 0.00207 0.00170
O3 0.00023 -0.00037 0.00279
O4 0.00687 0.00395 0.00314
O5 0.00226 -0.00399 0.00077
O6 -0.00054 -0.00211 0.00173
O7 0.00050 0.00065 -0.00263
O8 0.00051 -0.00008 -0.00342
O9 0.00278 -0.00136 -0.00651
O10 -0.00184 0.00076 -0.00177
O11 -0.00135 -0.00037 -0.00061
O12 -0.00775 0.00883 -0.01313
O13 0.05140 -0.03326 0.11756
O14 0.00222 -0.00103 0.00498
O15 -0.02151 -0.00550 -0.00174
O16 0.00784 0.00861 0.00057
O17 0.00278 -0.00333 -0.01752
O18 0.00009 0.00082 -0.00073
O19 -0.00104 0.00072 -0.00198
O20 -0.00248 0.00185 -0.00042
O21 -0.01986 0.00105 -0.00389
O22 0.00055 -0.00006 0.00288
O23 -0.00159 0.00243 0.00318
O24 -0.00157 -0.00009 0.00274
O25 0.00011 0.00106 -0.00599
O26 -0.00521 0.00165 0.00139
O27 0.00286 0.00184 -0.00100
O28 -0.00036 -0.00503 -0.00880
O29 0.00669 -0.00243 -0.02719
O30 0.00066 0.00438 -0.00463
O31 -0.00079 0.00074 -0.00081
O32 0.00234 -0.00270 0.00969
O33 0.00043 -0.00077 -0.00133
O34 -0.00185 -0.00139 0.00233
O35 -0.00083 0.00238 0.00019
O36 0.00389 -0.00485 -0.00001
Si1 0.00075 -0.00047 -0.00419
Si2 0.00262 -0.00131 0.00490
Si3 -0.00874 0.01166 0.01240
Ti1 -0.00619 -0.00117 0.00104
Ti2 0.01236 0.00327 -0.00405
Ge1 -0.00578 0.00753 -0.00265
Ge2 0.00875 -0.00100 0.00015
Ge3 -0.00279 -0.00546 0.00960
Zr1 -0.00958 0.00459 -0.03606
Zr2 0.00194 -0.00395 0.00424
Ba1 0.00075 0.00113 -0.00046
Ba2 0.00153 -0.00174 -0.00140
Ba3 0.00150 0.00098 0.00598
Ba4 -0.00264 -0.00327 0.00505
Ba5 -0.00283 -0.00163 -0.00609
Ba6 0.00066 -0.00238 0.00012
Ba7 -0.00546 -0.00250 -0.00450
Ba8 0.00163 0.00831 -0.00122
Ba9 0.00232 0.00132 0.00454
Ba10 -0.00040 0.00004 0.00263
Ba11 0.00119 0.00010 -0.00017
Ba12 0.00261 0.01126 0.00056
Pb1 -0.01969 0.00777 -0.04099
Pb2 -0.00077 0.00225 -0.00125

O14 moved by 0.01500 0.00001 0.00000
O1 0.00160 -0.00433 0.00235
O2 -0.00338 0.00269 0.00190
O3 -0.01336 0.00124 0.00488
O4 -0.00183 -0.00099 -0.00077
O5 0.00501 -0.00071 -0.00150
O6 -0.00186 -0.00035 -0.00060
O7 0.00006 0.00236 -0.00139
O8 0.00334 -0.00194 0.00037
O9 0.00177 -0.00139 -0.00413
O10 -0.00103 -0.00029 0.00006
O11 -0.00006 -0.00501 -0.00121
O12 0.00139 -0.00159 0.00147
O13 0.00684 -0.01341 0.00367
O14 -0.16214 0.12790 0.12465
O15 -0.01012 -0.00187 0.00195
O16 0.01451 0.00396 -0.00765
O17 0.00085 -0.00077 -0.00067
O18 -0.00575 0.00323 -0.00395
O19 0.00102 0.00186 -0.00137
O20 0.00558 0.00445 0.00068
O21 0.00440 0.00061 0.00065
O22 0.03313 -0.00895 -0.03708
O23 0.00280 0.00435 -0.00108
O24 0.00391 -0.00045 0.00071
O25 0.00071 0.00328 0.00003
O26 -0.00535 0.00650 0.00355
O27 -0.00043 0.00153 -0.00015
O28 0.00182 -0.00035 0.00011
O29 0.00091 -0.00188 -0.00017
O30 -0.00489 0.00791 -0.00210
O31 0.01595 -0.03304 0.00333
O32 0.00481 -0.00858 -0.00353
O33 0.00452 -0.00015 -0.00023
O34 -0.00146 -0.00129 0.00166
O35 -0.00232 0.00432 0.00399
O36 0.00355 -0.00247 0.00139
Si1 0.10027 -0.06421 -0.06527
Si2 -0.00202 0.00446 -0.00060
Si3 -0.00509 0.00133 0.00401
Ti1 -0.01418 -0.00419 0.00125
Ti2 0.00905 -0.00429 -0.00376
Ge1 0.00008 0.00701 -0.00057
Ge2 -0.00611 -0.00868 0.00229
Ge3 0.00530 -0.01175 -0.00162
Zr1 -0.00626 0.01169 -0.00627
Zr2 0.00529 -0.00618 0.00250
Ba1 -0.00725 0.00375 0.00095
Ba2 0.00071 0.00297 0.00150
Ba3 0.00243 0.00040 0.00309
Ba4 -0.00137 0.00149 0.00265
Ba5 -0.00391 0.00220 0.00067
Ba6 -0.00663 -0.00405 -0.00765
Ba7 0.00937 -0.00771 0.00040
Ba8 0.00028 -0.00271 -0.00723
Ba9 -0.00152 0.00029 -0.00101
Ba10 -0.00089 -0.00125 0.00652
Ba11 0.00680 -0.00369 -0.00040
Ba12 -0.00056 0.00151 -0.00018
Pb1 0.01785 -0.01261 -0.01300
Pb2 -0.00616 0.00783 -0.00808

O14 moved by -0.01500 -0.00001 0.00000
O1 0.00146 -0.00916 0.00162
O2 -0.00111 0.00113 0.00298
O3 0.01183 -0.00097 0.00055
O4 0.00091 -0.00058 -0.00106
O5 0.00069 -0.00464 -0.00160
O6 0.00053 -0.00166 -0.00200
O7 0.00133 -0.00193 -0.00002
O8 -0.00385 -0.00102 0.00036
O9 -0.00201 -0.00043 -0.00185
O10 0.00001 0.00082 -0.00036
O11 -0.00075 0.00026 0.00241
O12 -0.00269 0.00266 -0.00175
O13 -0.00828 0.01539 -0.00455
O14 0.16045 -0.12354 -0.12118
O15 0.00770 0.00072 -0.00286
O16 -0.01318 -0.00306 0.00834
O17 -0.00109 0.00162 0.00272
O18 0.00705 -0.00513 0.00543
O19 0.00006 -0.00132 0.00175
O20 -0.00613 0.00323 0.00057
O21 -0.00284 0.00055 -0.00059
O22 -0.03152 0.00987 0.04127
O23 -0.00158 -0.00034 -0.00125
O24 -0.00764 0.00200 -0.00124
O25 0.00024 0.00085 0.00168
O26 -0.00342 0.00191 0.00391
O27 0.00175 0.00035 0.00245
O28 0.00004 -0.00034 -0.00540
O29 0.00287 -0.00084 -0.00309
O30 0.00159 0.00648 -0.00158
O31 -0.01870 0.03568 -0.00690
O32 -0.00205 0.00193 -0.00092
O33 -0.00633 -0.00205 -0.00117
O34 0.00297 0.00371 -0.00002
O35 -0.00011 0.00242 -0.00018
O36 0.00030 -0.00065 0.00087
Si1 -0.09615 0.05746 0.05415
Si2 0.00152 0.00022 -0.00087
Si3 0.00113 0.00092 0.00352
Ti1 0.01243 0.00618 0.00395
Ti2 -0.00217 -0.00224 -0.00315
Ge1 -0.00456 0.00929 -0.00008
Ge2 0.00674 -0.00318 0.00089
Ge3 0.00099 -0.00930 -0.00221
Zr1 0.00344 -0.00627 0.00565
Zr2 -0.00212 0.00207 -0.00277
Ba1 0.00783 -0.00118 -0.00122
Ba2 -0.00096 -0.00288 -0.00119
Ba3 -0.00248 0.00025 0.00022
Ba4 -0.00025 0.00023 -0.00347
Ba5 0.00468 -0.00157 -0.00139
Ba6 0.00638 0.00353 0.00891
Ba7 -0.00746 0.00509 0.00110
Ba8 -0.00114 0.00153 0.00316
Ba9 0.00191 -0.00103 0.00030
Ba10 0.00102 -0.00079 -0.00544
Ba11 -0.00623 0.00370 0.00098
Ba12 -0.00038 -0.00062 -0.00066
Pb1 -0.01811 0.01258 0.01378
Pb2 0.00540 -0.00789 0.00847

O14 moved by 0.00477 0.01422 0.00000
O1 0.00355 -0.00464 0.00260
O2 -0.00081 0.00541 0.00331
O3 -0.00294 0.03450 0.04274
O4 0.00013 0.00254 -0.00132
O5 0.00607 -0.00323 -0.00297
O6 0.00163 0.00389 -0.00155
O7 0.00189 0.00071 0.00099
O8 -0.00011 -0.00134 0.00116
O9 -0.00052 -0.00074 -0.00200
O10 0.00008 0.00088 0.00077
O11 -0.00242 -0.00132 0.00280
O12 -0.00226 0.00227 -0.00126
O13 -0.00997 0.01050 -0.00370
O14 0.06693 -0.18947 -0.11246
O15 0.00742 0.01582 0.00797
O16 -0.00273 -0.00643 -0.00120
O17 -0.00096 0.00267 0.00403
O18 0.00244 -0.00602 0.00586
O19 0.00323 0.00004 -0.00095
O20 0.00078 0.00239 0.00066
O21 -0.00055 0.00103 -0.00083
O22 0.00181 -0.01268 -0.00333
O23 0.00357 0.00210 -0.00129
O24 -0.00097 -0.00059 -0.00067
O25 0.00114 0.00197 -0.00025
O26 -0.00358 0.01181 0.00512
O27 0.00029 0.00023 -0.00187
O28 0.00137 -0.00019 -0.00101
O29 0.00084 -0.00210 -0.00365
O30 -0.00236 0.00421 -0.00243
O31 -0.02771 0.02432 -0.00639
O32 -0.00174 0.00138 -0.00098
O33 -0.00286 -0.00232 -0.00174
O34 0.00339 0.00571 -0.00050
O35 -0.00156 0.00209 -0.00145
O36 0.00154 -0.00096 0.00130
Si1 -0.02470 0.09578 0.04604
Si2 0.00071 0.00008 -0.00210
Si3 -0.00185 -0.00012 0.00231
Ti1 -0.00020 0.00506 0.00457
Ti2 -0.00710 -0.01351 -0.00637
Ge1 -0.00661 0.00162 -0.00063
Ge2 -0.00145 -0.00362 0.00290
Ge3 0.00339 -0.00952 0.00039
Zr1 0.00372 -0.00463 0.00490
Zr2 -0.00036 0.00060 -0.00010
Ba1 0.00192 0.00138 -0.00144
Ba2 0.00126 -0.00803 -0.00085
Ba3 -0.00155 -0.00003 -0.00614
Ba4 -0.00044 0.00043 -0.00121
Ba5 0.00166 -0.00018 -0.00126
Ba6 -0.00236 0.00592 0.00015
Ba7 0.00171 0.00564 0.00255
Ba8 -0.00342 0.00652 -0.00302
Ba9 0.00032 0.00004 0.00032
Ba10 0.00027 -0.00032 0.00015
Ba11 -0.00426 -0.00320 0.00693
Ba12 0.00019 -0.00370 -0.00108
Pb1 -0.00944 0.02672 0.01981
Pb2 0.00458 -0.00738 0.00762

O14 moved by -0.00477 -0.01422 0.00000
O1 -0.00053 -0.00878 0.00138
O2 -0.00368 -0.00156 0.00154
O3 0.00149 -0.03523 -0.03860
O4 -0.00110 -0.00409 -0.00052
O5 -0.00041 -0.00206 -0.00014
O6 -0.00297 -0.00590 -0.00106
O7 -0.00043 -0.00035 -0.00235
O8 -0.00039 -0.00163 -0.00048
O9 0.00027 -0.00108 -0.00397
O10 -0.00107 -0.00035 -0.00109
O11 0.00164 -0.00339 -0.00159
O12 0.00096 -0.00119 0.00097
O13 0.00846 -0.00862 0.00281
O14 -0.06902 0.19044 0.11395
O15 -0.00964 -0.01649 -0.00865
O16 0.00431 0.00734 0.00165
O17 0.00070 -0.00181 -0.00196
O18 -0.00114 0.00406 -0.00430
O19 -0.00207 0.00045 0.00133
O20 -0.00131 0.00523 0.00060
O21 0.00212 0.00010 0.00088
O22 -0.00125 0.01385 0.00884
O23 -0.00230 0.00185 -0.00104
O24 -0.00276 0.00215 0.00012
O25 -0.00022 0.00219 0.00196
O26 -0.00518 -0.00341 0.00238
O27 0.00103 0.00164 0.00414
O28 0.00049 -0.00048 -0.00420
O29 0.00290 -0.00063 0.00038
O30 -0.00096 0.01016 -0.00122
O31 0.02519 -0.02125 0.00278
O32 0.00450 -0.00801 -0.00347
O33 0.00107 0.00017 0.00033
O34 -0.00179 -0.00324 0.00214
O35 -0.00082 0.00463 0.00525
O36 0.00230 -0.00215 0.00097
Si1 0.02988 -0.09956 -0.05571
Si2 -0.00124 0.00460 0.00065
Si3 -0.00211 0.00234 0.00519
Ti1 -0.00159 -0.00319 0.00061
Ti2 0.01374 0.00693 -0.00058
Ge1 0.00222 0.01462 -0.00001
Ge2 0.00207 -0.00811 0.00029
Ge3 0.00297 -0.01150 -0.00422
Zr1 -0.00650 0.01006 -0.00553
Zr2 0.00344 -0.00467 -0.00016
Ba1 -0.00128 0.00111 0.00117
Ba2 -0.00158 0.00817 0.00116
Ba3 0.00152 0.00066 0.00946
Ba4 -0.00115 0.00128 0.00042
Ba5 -0.00091 0.00085 0.00054
Ba6 0.00197 -0.00633 0.00113
Ba7 0.00040 -0.00746 -0.00144
Ba8 0.00302 -0.00773 -0.00087
Ba9 0.00007 -0.00076 -0.00104
Ba10 -0.00016 -0.00171 0.00083
Ba11 0.00479 0.00289 -0.00618
Ba12 -0.00106 0.00454 0.00024
Pb1 0.00848 -0.02682 -0.01853
Pb2 -0.00537 0.00728 -0.00720

O14 moved by 0.00236 0.00695 0.01308
O1 0.00395 -0.00330 0.00296
O2 -0.00175 0.00513 0.00719
O3 -0.00042 0.05412 0.04321
O4 0.00126 0.00092 -0.00163
O5 0.00448 -0.00433 -0.00514
O6 0.00126 0.00256 -0.00409
O7 0.00261 0.00095 0.00178
O8 -0.00084 -0.00061 0.00293
O9 -0.00129 -0.00004 -0.00088
O10 0.00152 0.00118 0.00243
O11 -0.00276 0.00098 0.00453
O12 -0.00236 0.00239 -0.00067
O13 -0.00828 0.00997 -0.00941
O14 0.13736 -0.22968 -0.24598
O15 0.01035 0.01707 0.00268
O16 -0.01279 -0.00671 0.00217
O17 -0.00199 0.00477 0.00647
O18 0.00507 -0.00612 0.02269
O19 0.00186 -0.00281 0.00341
O20 -0.00065 0.00108 0.00099
O21 -0.00152 0.00024 -0.00122
O22 -0.03219 0.00141 0.01776
O23 0.00124 0.00116 -0.00397
O24 -0.00223 0.00066 -0.00353
O25 0.00065 0.00028 0.00250
O26 -0.00417 0.00708 0.00727
O27 -0.00151 -0.00238 0.00249
O28 0.00201 0.00029 0.00066
O29 0.00263 -0.00387 -0.00259
O30 -0.00061 0.00332 0.00429
O31 -0.01551 0.01426 -0.01614
O32 -0.00072 -0.00010 -0.00233
O33 -0.00351 -0.00336 -0.00127
O34 0.00399 0.00469 -0.00097
O35 -0.00009 0.00039 0.00029
O36 0.00159 -0.00130 0.00231
Si1 -0.05552 0.09972 0.11664
Si2 0.00082 -0.00196 -0.00443
Si3 -0.00160 -0.00100 0.00019
Ti1 0.00628 0.00846 0.00640
Ti2 -0.00898 -0.01149 -0.00431
Ge1 -0.00680 0.00157 0.00067
Ge2 0.00203 -0.00062 0.00370
Ge3 0.00234 -0.00511 -0.00525
Zr1 0.00199 -0.00250 0.00688
Zr2 -0.00279 0.00835 -0.01317
Ba1 0.00426 -0.00151 0.00007
Ba2 0.00235 -0.00853 0.00057
Ba3 -0.00276 -0.00307 -0.01070
Ba4 0.00054 0.00002 -0.00495
Ba5 0.00252 -0.00157 -0.00055
Ba6 -0.00650 0.00306 0.00444
Ba7 0.00035 0.00812 0.00754
Ba8 -0.00806 0.00475 -0.00009
Ba9 0.00011 0.00092 -0.00145
Ba10 0.00161 -0.00037 -0.00619
Ba11 -0.00187 0.00252 0.00794
Ba12 0.00083 -0.00314 -0.00073
Pb1 -0.02050 0.03738 0.04918
Pb2 0.00275 -0.00427 0.00642

O14 moved by -0.00236 -0.00695 -0.01308
O1 -0.00094 -0.01014 0.00103
O2 -0.00277 -0.00134 -0.00228
O3 -0.00114 -0.05583 -0.03914
O4 -0.00220 -0.00251 -0.00020
O5 0.00123 -0.00100 0.00203
O6 -0.00260 -0.00456 0.00151
O7 -0.00116 -0.00057 -0.00317
O8 0.00035 -0.00236 -0.00223
O9 0.00104 -0.00178 -0.00509
O10 -0.00249 -0.00066 -0.00272
O11 0.00199 -0.00570 -0.00332
O12 0.00107 -0.00133 0.00041
O13 0.00684 -0.00814 0.00841
O14 -0.14305 0.23575 0.24860
O15 -0.01248 -0.01768 -0.00349
O16 0.01421 0.00752 -0.00171
O17 0.00177 -0.00397 -0.00445
O18 -0.00370 0.00409 -0.02064
O19 -0.00074 0.00330 -0.00297
O20 0.00012 0.00657 0.00027
O21 0.00310 0.00090 0.00128
O22 0.03346 -0.00024 -0.01241
O23 0.00000 0.00282 0.00164
O24 -0.00148 0.00088 0.00297
O25 0.00030 0.00388 -0.00081
O26 -0.00458 0.00141 0.00022
O27 0.00281 0.00423 -0.00019
O28 -0.00015 -0.00096 -0.00588
O29 0.00112 0.00116 -0.00066
O30 -0.00270 0.01111 -0.00801
O31 0.01239 -0.01067 0.01258
O32 0.00345 -0.00650 -0.00210
O33 0.00169 0.00117 -0.00015
O34 -0.00238 -0.00219 0.00261
O35 -0.00230 0.00630 0.00346
O36 0.00225 -0.00180 -0.00005
Si1 0.06633 -0.11069 -0.13045
Si2 -0.00137 0.00664 0.00297
Si3 -0.00237 0.00323 0.00732
Ti1 -0.00805 -0.00650 -0.00118
Ti2 0.01561 0.00486 -0.00265
Ge1 0.00244 0.01475 -0.00134
Ge2 -0.00141 -0.01117 -0.00053
Ge3 0.00401 -0.01597 0.00142
Zr1 -0.00481 0.00793 -0.00755
Zr2 0.00586 -0.01225 0.01277
Ba1 -0.00363 0.00405 -0.00037
Ba2 -0.00268 0.00869 -0.00031
Ba3 0.00274 0.00368 0.01406
Ba4 -0.00212 0.00170 0.00413
Ba5 -0.00176 0.00221 -0.00015
Ba6 0.00613 -0.00346 -0.00307
Ba7 0.00151 -0.01080 -0.00594
Ba8 0.00758 -0.00600 -0.00390
Ba9 0.00027 -0.00164 0.00074
Ba10 -0.00150 -0.00168 0.00723
Ba11 0.00246 -0.00250 -0.00739
Ba12 -0.00171 0.00396 -0.00010
Pb1 0.01765 -0.03430 -0.04518
Pb2 -0.00348 0.00411 -0.00588

O15 moved by 0.01500 0.00001 0.00000
O1 0.00036 -0.00609 0.00097
O2 -0.00316 0.00163 -0.00049
O3 -0.00151 0.00371 0.00441
O4 -0.00392 -0.00394 0.00030
O5 0.00206 -0.00401 -0.00128
O6 -0.00477 0.00831 -0.01007
O7 0.03235 -0.00970 0.02271
O8 0.00264 -0.00360 0.00186
O9 0.00553 -0.00253 -0.00615
O10 -0.00214 -0.00128 0.00039
O11 0.00078 -0.00403 0.00348
O12 0.00283 -0.00215 0.00346
O13 0.02742 -0.00790 0.02231
O14 -0.00854 0.01177 0.00774
O15 -0.18448 -0.08176 -0.01095
O16 0.00333 0.00295 0.00006
O17 0.01442 -0.00812 -0.01341
O18 -0.00853 0.01292 -0.01280
O19 -0.00169 0.00284 -0.00478
O20 0.00173 0.00326 -0.00056
O21 0.01155 0.00264 -0.00041
O22 -0.00222 0.00055 0.00378
O23 0.01834 -0.00584 -0.02042
O24 0.00136 -0.00149 0.00050
O25 -0.00171 0.00320 0.00072
O26 -0.01847 0.02947 0.02115
O27 0.00085 0.00349 0.00177
O28 0.00074 -0.00338 -0.00450
O29 0.00089 -0.00031 0.00185
O30 -0.00341 0.00826 0.00122
O31 -0.00359 0.00489 -0.00424
O32 0.00793 -0.00820 -0.00646
O33 0.00128 -0.00398 -0.00094
O34 0.02901 0.02000 -0.00462
O35 -0.00210 0.00787 0.00536
O36 0.00739 -0.00535 0.00312
Si1 0.01039 -0.00722 -0.00732
Si2 -0.00329 0.00696 -0.00500
Si3 -0.01080 0.01368 0.01028
Ti1 -0.00570 0.00140 0.00253
Ti2 0.03547 -0.00190 0.00033
Ge1 0.00445 0.00861 0.00482
Ge2 -0.00567 -0.00577 0.01095
Ge3 0.00729 -0.01591 -0.00717
Zr1 -0.01245 0.01766 -0.01455
Zr2 0.00759 -0.01099 0.00694
Ba1 -0.00107 0.00223 0.00028
Ba2 -0.00141 -0.00120 0.00399
Ba3 0.00812 0.00309 -0.00037
Ba4 -0.00309 -0.00104 0.00133
Ba5 -0.01317 0.00267 0.00228
Ba6 0.00155 0.01350 0.00074
Ba7 0.01238 -0.00019 0.00139
Ba8 -0.00191 -0.00366 -0.00415
Ba9 -0.00127 0.00039 -0.00083
Ba10 -0.00351 -0.00277 -0.00545
Ba11 0.00102 -0.00909 0.00151
Ba12 0.01301 0.00439 0.00117
Pb1 0.05083 0.02611 -0.00720
Pb2 -0.01132 -0.00505 -0.00156

O15 moved by -0.01500 -0.00001 0.00000
O1 0.00268 -0.00738 0.00302
O2 -0.00136 0.00217 0.00536
O3 -0.00003 -0.00399 0.00054
O4 0.00305 0.00234 -0.00211
O5 0.00363 -0.00130 -0.00182
O6 0.00331 -0.01043 0.00750
O7 -0.03026 0.00971 -0.02339
O8 -0.00312 0.00059 -0.00116
O9 -0.00577 0.00069 0.00018
O10 0.00109 0.00177 -0.00071
O11 -0.00156 -0.00074 -0.00226
O12 -0.00411 0.00321 -0.00374
O13 -0.02919 0.00964 -0.02351
O14 0.00929 -0.01221 -0.00893
O15 0.18132 0.08107 0.00781
O16 -0.00143 -0.00179 0.00037
O17 -0.01488 0.00912 0.01582
O18 0.00987 -0.01468 0.01420
O19 0.00273 -0.00228 0.00513
O20 -0.00223 0.00440 0.00181
O21 -0.00995 -0.00148 0.00045
O22 0.00332 0.00057 0.00127
O23 -0.01688 0.00968 0.01782
O24 -0.00506 0.00301 -0.00101
O25 0.00264 0.00099 0.00098
O26 0.00909 -0.02086 -0.01340
O27 0.00049 -0.00159 0.00057
O28 0.00113 0.00272 -0.00072
O29 0.00291 -0.00241 -0.00512
O30 0.00010 0.00620 -0.00488
O31 0.00078 -0.00180 0.00063
O32 -0.00511 0.00154 0.00196
O33 -0.00304 0.00184 -0.00047
O34 -0.02703 -0.01729 0.00620
O35 -0.00033 -0.00106 -0.00149
O36 -0.00350 0.00223 -0.00083
Si1 -0.00865 0.00579 0.00085
Si2 0.00275 -0.00219 0.00352
Si3 0.00682 -0.01144 -0.00277
Ti1 0.00383 0.00049 0.00265
Ti2 -0.02374 -0.00121 -0.00667
Ge1 -0.00888 0.00776 -0.00551
Ge2 0.00633 -0.00609 -0.00775
Ge3 -0.00098 -0.00523 0.00328
Zr1 0.00954 -0.01221 0.01395
Zr2 -0.00434 0.00680 -0.00716
Ba1 0.00162 0.00032 -0.00056
Ba2 0.00114 0.00136 -0.00365
Ba3 -0.00808 -0.00239 0.00388
Ba4 0.00144 0.00278 -0.00213
Ba5 0.01384 -0.00196 -0.00295
Ba6 -0.00177 -0.01409 0.00051
Ba7 -0.01049 -0.00258 0.00004
Ba8 0.00163 0.00245 0.00033
Ba9 0.00166 -0.00112 0.00011
Ba10 0.00360 0.00068 0.00643
Ba11 -0.00035 0.00910 -0.00101
Ba12 -0.01425 -0.00305 -0.00190
Pb1 -0.05566 -0.03104 0.00851
Pb2 0.01042 0.00490 0.00190

O15 moved by 0.00477 0.01422 0.00000
O1 0.00073 -0.00557 0.00036
O2 -0.00160 0.00023 -0.00375
O3 -0.00030 0.00658 0.00624
O4 -0.00470 -0.00374 -0.00362
O5 0.00187 0.00177 -0.00111
O6 0.00097 0.01500 -0.01604
O7 0.01501 -0.02231 0.01545
O8 0.00055 -0.00321 0.00078
O9 0.00307 -0.00253 -0.00458
O10 -0.00340 -0.00089 -0.00146
O11 0.00018 -0.00385 0.00281
O12 0.00131 -0.00143 0.00160
O13 0.01758 -0.01266 0.01627
O14 -0.00375 0.01992 0.01221
O15 -0.13580 -0.14239 -0.01362
O16 0.00399 0.00340 0.00012
O17 0.00820 -0.01106 -0.00816
O18 -0.00393 0.02039 -0.02085
O19 -0.00215 0.00304 -0.00397
O20 0.00047 0.00411 0.00044
O21 0.00529 0.00069 0.00016
O22 -0.00276 0.00177 0.00580
O23 0.00510 -0.00570 -0.00927
O24 -0.00245 0.00105 -0.00020
O25 -0.00047 0.00578 0.00316
O26 -0.00119 0.03751 0.02590
O27 0.00347 0.00495 0.00262
O28 0.00029 -0.00274 -0.00225
O29 0.00145 -0.00089 0.00135
O30 -0.00253 0.00811 0.00237
O31 -0.00436 0.00798 -0.00433
O32 0.00465 -0.00720 -0.00751
O33 -0.00295 0.00212 -0.00072
O34 0.02851 0.01909 -0.00461
O35 -0.00262 0.00990 0.00589
O36 0.00411 -0.00457 0.00400
Si1 0.01327 -0.01281 -0.01123
Si2 -0.00095 0.00661 -0.00267
Si3 -0.00730 0.01104 0.00664
Ti1 -0.00231 -0.00452 0.00224
Ti2 0.01107 0.02995 -0.00085
Ge1 0.00326 0.00681 0.01064
Ge2 -0.00115 -0.00692 0.00605
Ge3 0.00455 -0.01656 -0.00978
Zr1 -0.00585 0.01667 -0.00836
Zr2 0.00739 -0.01465 0.01166
Ba1 0.00049 0.00052 0.00028
Ba2 -0.00193 -0.00076 0.00477
Ba3 0.00492 0.00666 -0.00082
Ba4 -0.00357 -0.00005 0.00203
Ba5 -0.00794 0.00383 0.00212
Ba6 0.01089 0.00207 0.00222
Ba7 0.00646 0.00659 0.00141
Ba8 -0.00300 -0.00329 -0.00486
Ba9 0.00057 -0.00107 -0.00182
Ba10 -0.00324 -0.00223 -0.00599
Ba11 -0.00227 -0.01340 0.00150
Ba12 0.01009 0.00385 0.00239
Pb1 0.04196 0.04761 -0.00751
Pb2 -0.00723 -0.00858 -0.00155

O15 moved by -0.00477 -0.01422 0.00000
O1 0.00228 -0.00789 0.00361
O2 -0.00293 0.00358 0.00863
O3 -0.00123 -0.00693 -0.00137
O4 0.00375 0.00211 0.00181
O5 0.00378 -0.00709 -0.00197
O6 -0.00231 -0.01685 0.01327
O7 -0.01378 0.02211 -0.01667
O8 -0.00104 0.00023 -0.00008
O9 -0.00327 0.00069 -0.00143
O10 0.00242 0.00141 0.00116
O11 -0.00094 -0.00092 -0.00163
O12 -0.00258 0.00247 -0.00186
O13 -0.01893 0.01456 -0.01720
O14 0.00439 -0.02084 -0.01371
O15 0.13483 0.14220 0.01024
O16 -0.00211 -0.00219 0.00030
O17 -0.00845 0.01211 0.01035
O18 0.00527 -0.02250 0.02267
O19 0.00325 -0.00254 0.00443
O20 -0.00098 0.00357 0.00083
O21 -0.00374 0.00042 -0.00006
O22 0.00393 -0.00066 -0.00081
O23 -0.00409 0.00971 0.00710
O24 -0.00125 0.00051 -0.00034
O25 0.00137 -0.00160 -0.00146
O26 -0.00758 -0.02843 -0.01781
O27 -0.00217 -0.00306 -0.00026
O28 0.00157 0.00205 -0.00299
O29 0.00232 -0.00181 -0.00457
O30 -0.00079 0.00635 -0.00603
O31 0.00161 -0.00496 0.00074
O32 -0.00182 0.00050 0.00301
O33 0.00120 -0.00428 -0.00069
O34 -0.02664 -0.01643 0.00621
O35 0.00023 -0.00315 -0.00204
O36 -0.00022 0.00142 -0.00171
Si1 -0.01171 0.01153 0.00488
Si2 0.00039 -0.00189 0.00121
Si3 0.00329 -0.00871 0.00092
Ti1 0.00047 0.00639 0.00295
Ti2 0.00032 -0.03339 -0.00557
Ge1 -0.00757 0.00956 -0.01128
Ge2 0.00178 -0.00496 -0.00297
Ge3 0.00184 -0.00458 0.00585
Zr1 0.00297 -0.01110 0.00765
Zr2 -0.00427 0.01062 -0.01204
Ba1 0.00005 0.00203 -0.00054
Ba2 0.00162 0.00097 -0.00444
Ba3 -0.00489 -0.00600 0.00435
Ba4 0.00198 0.00176 -0.00283
Ba5 0.00866 -0.00316 -0.00280
Ba6 -0.01130 -0.00286 -0.00099
Ba7 -0.00460 -0.00940 0.00000
Ba8 0.00277 0.00204 0.00106
Ba9 -0.00019 0.00035 0.00109
Ba10 0.00331 0.00019 0.00702
Ba11 0.00295 0.01342 -0.00101
Ba12 -0.01117 -0.00246 -0.00310
Pb1 -0.04836 -0.05274 0.00901
Pb2 0.00632 0.00852 0.00190

O15 moved by 0.00236 0.00695 0.01308
O1 0.00092 -0.00708 0.00261
O2 -0.00310 -0.00011 0.00240
O3 0.00003 0.00423 0.00724
O4 -0.00071 -0.00514 -0.00117
O5 0.00272 -0.00042 -0.00196
O6 -0.00228 -0.00029 -0.00749
O7 0.02548 -0.00846 0.00967
O8 0.00059 -0.00307 0.00072
O9 0.00018 -0.00142 -0.00183
O10 -0.00147 -0.00129 0.00026
O11 0.00060 -0.00362 0.00308
O12 0.00115 -0.00155 0.00215
O13 0.01711 -0.00501 0.00713
O14 0.00037 0.01652 0.00477
O15 -0.07685 -0.07910 -0.07719
O16 0.00217 0.00183 -0.00027
O17 -0.00389 -0.00425 -0.00049
O18 -0.00273 -0.00026 -0.00494
O19 -0.00261 -0.00004 0.00211
O20 -0.00031 0.00484 0.00153
O21 0.00219 0.00002 0.00093
O22 -0.00208 0.00460 0.00480
O23 -0.00725 0.00023 -0.00286
O24 -0.00227 0.00144 -0.00113
O25 -0.00014 0.00441 0.00275
O26 0.00459 0.03581 0.01724
O27 0.00121 0.00168 0.00621
O28 0.00033 0.00008 -0.00082
O29 0.00312 -0.00090 0.00167
O30 -0.00061 0.01129 0.00408
O31 -0.00348 0.00612 -0.00426
O32 0.00408 -0.00667 -0.00679
O33 -0.00173 0.00049 -0.00080
O34 0.01933 0.01344 -0.00328
O35 -0.00179 0.00668 0.00469
O36 0.00245 -0.00183 0.00228
Si1 0.00763 -0.01090 -0.00798
Si2 -0.00176 0.00602 -0.00324
Si3 -0.00225 0.00171 0.00200
Ti1 -0.00175 -0.00180 0.00287
Ti2 0.00739 0.01180 0.02372
Ge1 0.00039 0.01108 0.00181
Ge2 0.00179 -0.00803 0.00086
Ge3 0.00332 -0.01543 -0.01026
Zr1 -0.00759 0.01303 -0.00589
Zr2 0.00454 -0.00276 -0.00256
Ba1 0.00046 0.00070 -0.00047
Ba2 0.00008 0.00083 0.00207
Ba3 0.00215 0.00247 -0.01161
Ba4 -0.00158 0.00211 -0.00098
Ba5 -0.00472 0.00278 0.00377
Ba6 0.00414 0.00274 0.00710
Ba7 0.00368 0.00271 0.01251
Ba8 -0.00241 -0.00321 -0.00433
Ba9 0.00031 -0.00105 -0.00226
Ba10 -0.00212 -0.00351 -0.00598
Ba11 -0.00073 -0.00782 0.00280
Ba12 0.00559 0.00129 0.00782
Pb1 0.01297 0.01757 0.01455
Pb2 -0.00481 -0.00555 0.00063

O15 moved by -0.00236 -0.00695 -0.01308
O1 0.00211 -0.00638 0.00137
O2 -0.00140 0.00395 0.00246
O3 -0.00156 -0.00459 -0.00232
O4 -0.00026 0.00358 -0.00062
O5 0.00295 -0.00491 -0.00113
O6 0.00091 -0.00185 0.00498
O7 -0.02379 0.00866 -0.01101
O8 -0.00109 0.00008 -0.00004
O9 -0.00040 -0.00041 -0.00417
O10 0.00044 0.00180 -0.00058
O11 -0.00136 -0.00115 -0.00190
O12 -0.00242 0.00259 -0.00241
O13 -0.01855 0.00674 -0.00787
O14 0.00020 -0.01733 -0.00598
O15 0.07242 0.07667 0.07766
O16 -0.00044 -0.00077 0.00072
O17 0.00362 0.00513 0.00259
O18 0.00396 -0.00145 0.00627
O19 0.00378 0.00060 -0.00176
O20 -0.00019 0.00283 -0.00026
O21 -0.00062 0.00111 -0.00084
O22 0.00327 -0.00358 0.00021
O23 0.00844 0.00384 0.00071
O24 -0.00145 0.00012 0.00061
O25 0.00105 -0.00025 -0.00108
O26 -0.01311 -0.02679 -0.00956
O27 0.00013 0.00026 -0.00400
O28 0.00152 -0.00076 -0.00443
O29 0.00058 -0.00178 -0.00491
O30 -0.00275 0.00312 -0.00782
O31 0.00075 -0.00314 0.00072
O32 -0.00130 0.00000 0.00235
O33 -0.00005 -0.00265 -0.00061
O34 -0.01774 -0.01097 0.00496
O35 -0.00061 0.00007 -0.00088
O36 0.00141 -0.00129 -0.00003
Si1 -0.00604 0.00964 0.00156
Si2 0.00122 -0.00128 0.00181
Si3 -0.00175 0.00059 0.00556
Ti1 -0.00008 0.00369 0.00232
Ti2 0.00144 -0.01702 -0.03079
Ge1 -0.00480 0.00522 -0.00254
Ge2 -0.00122 -0.00381 0.00222
Ge3 0.00310 -0.00569 0.00648
Zr1 0.00476 -0.00755 0.00515
Zr2 -0.00142 -0.00144 0.00242
Ba1 0.00008 0.00186 0.00020
Ba2 -0.00039 -0.00063 -0.00179
Ba3 -0.00213 -0.00176 0.01504
Ba4 -0.00003 -0.00041 0.00020
Ba5 0.00545 -0.00213 -0.00446
Ba6 -0.00455 -0.00338 -0.00596
Ba7 -0.00183 -0.00570 -0.01264
Ba8 0.00220 0.00199 0.00051
Ba9 0.00008 0.00032 0.00156
Ba10 0.00218 0.00148 0.00708
Ba11 0.00140 0.00789 -0.00231
Ba12 -0.00663 -0.00015 -0.00862
Pb1 -0.01351 -0.01833 -0.01414
Pb2 0.00399 0.00553 -0.00026

O16 moved by 0.01500 0.00001 0.00000
O1 -0.00028 -0.00579 0.00491
O2 -0.00327 0.00288 0.00587
O3 -0.00081 -0.00311 0.00073
O4 -0.00028 0.00175 -0.00047
O5 -0.01159 0.02111 0.01612
O6 -0.00278 0.00009 -0.00137
O7 0.00381 -0.00160 -0.00030
O8 0.01409 -0.00641 -0.01559
O9 -0.00288 -0.00076 -0.00178
O10 0.00846 0.00164 -0.00052
O11 0.00176 -0.00321 -0.00084
O12 -0.00239 0.00262 -0.00472
O13 -0.00964 0.01517 -0.01443
O14 0.01425 -0.00864 -0.01423
O15 0.00103 0.00178 -0.00063
O16 -0.17137 -0.07785 -0.01121
O17 -0.00911 0.01310 0.00979
O18 0.02815 -0.00962 0.02216
O19 0.00409 -0.00270 0.00406
O20 0.00087 0.00228 0.00355
O21 -0.00134 -0.00129 0.00081
O22 0.00615 -0.00088 -0.00031
O23 0.00361 -0.00018 0.00035
O24 0.02984 -0.00974 0.02219
O25 -0.00387 0.01201 -0.00833
O26 -0.00530 0.00284 0.00407
O27 -0.00310 -0.00233 0.00243
O28 0.00021 0.00373 -0.00070
O29 0.00100 -0.00169 -0.00469
O30 -0.00280 0.00782 -0.00286
O31 0.00399 -0.00225 0.00026
O32 0.00046 0.00124 0.00132
O33 0.02786 0.01840 -0.00692
O34 0.00306 -0.00182 0.00072
O35 0.00545 -0.00153 -0.00239
O36 -0.00044 0.00177 -0.00136
Si1 -0.00814 0.01138 0.00287
Si2 -0.00656 0.00185 0.00847
Si3 0.00779 -0.00575 -0.00051
Ti1 0.02680 -0.00358 0.00595
Ti2 -0.00142 -0.00287 -0.00331
Ge1 0.00175 0.00291 -0.00522
Ge2 -0.00382 -0.00029 -0.00449
Ge3 0.01008 -0.01021 0.00350
Zr1 0.00517 -0.00577 0.00673
Zr2 -0.00836 0.01331 -0.01401
Ba1 -0.00304 -0.00047 -0.00591
Ba2 -0.00155 0.00092 -0.00051
Ba3 -0.00176 -0.00279 -0.00053
Ba4 0.01052 0.00217 0.00062
Ba5 0.00222 0.01419 0.00035
Ba6 -0.01417 0.00204 0.00359
Ba7 -0.00130 -0.00328 0.00256
Ba8 0.00764 0.00220 -0.00358
Ba9 -0.00107 -0.00162 0.00356
Ba10 -0.00135 -0.00012 0.00108
Ba11 0.01263 0.00496 0.00165
Ba12 0.00044 -0.00859 0.00072
Pb1 0.05203 0.02578 -0.00760
Pb2 -0.01141 -0.00518 -0.00170

O16 moved by -0.01500 -0.00001 0.00000
O1 0.00328 -0.00769 -0.00100
O2 -0.00128 0.00095 -0.00098
O3 -0.00072 0.00278 0.00418
O4 -0.00069 -0.00335 -0.00142
O5 0.01790 -0.02660 -0.01949
O6 0.00143 -0.00214 -0.00122
O7 -0.00239 0.00202 -0.00111
O8 -0.01474 0.00354 0.01650
O9 0.00268 -0.00112 -0.00422
O10 -0.00944 -0.00112 0.00023
O11 -0.00252 -0.00155 0.00201
O12 0.00118 -0.00158 0.00447
O13 0.00823 -0.01359 0.01370
O14 -0.01345 0.00808 0.01286
O15 -0.00374 -0.00307 -0.00019
O16 0.17356 0.07853 0.01406
O17 0.00870 -0.01220 -0.00758
O18 -0.02646 0.00768 -0.02030
O19 -0.00297 0.00323 -0.00366
O20 -0.00136 0.00540 -0.00234
O21 0.00299 0.00246 -0.00075
O22 -0.00502 0.00195 0.00530
O23 -0.00238 0.00421 -0.00266
O24 -0.03421 0.01166 -0.02341
O25 0.00491 -0.00774 0.01001
O26 -0.00348 0.00555 0.00340
O27 0.00433 0.00423 -0.00016
O28 0.00166 -0.00444 -0.00455
O29 0.00276 -0.00100 0.00144
O30 -0.00054 0.00662 -0.00087
O31 -0.00678 0.00527 -0.00385
O32 0.00234 -0.00798 -0.00583
O33 -0.03008 -0.02085 0.00559
O34 -0.00153 0.00424 0.00094
O35 -0.00790 0.00826 0.00625
O36 0.00434 -0.00497 0.00367
Si1 0.00976 -0.01270 -0.00929
Si2 0.00596 0.00288 -0.00993
Si3 -0.01188 0.00809 0.00806
Ti1 -0.03348 0.00213 -0.00144
Ti2 0.00826 -0.00364 -0.00362
Ge1 -0.00609 0.01344 0.00464
Ge2 0.00442 -0.01162 0.00773
Ge3 -0.00369 -0.01093 -0.00727
Zr1 -0.00813 0.01135 -0.00745
Zr2 0.01156 -0.01735 0.01365
Ba1 0.00360 0.00308 0.00574
Ba2 0.00124 -0.00073 0.00082
Ba3 0.00177 0.00342 0.00393
Ba4 -0.01213 -0.00043 -0.00132
Ba5 -0.00178 -0.01343 -0.00114
Ba6 0.01373 -0.00260 -0.00247
Ba7 0.00323 0.00051 -0.00099
Ba8 -0.00792 -0.00348 -0.00034
Ba9 0.00141 0.00091 -0.00430
Ba10 0.00145 -0.00191 0.00002
Ba11 -0.01163 -0.00529 -0.00127
Ba12 -0.00135 0.00953 -0.00158
Pb1 -0.04759 -0.02213 0.00672
Pb2 0.01066 0.00526 0.00210

O16 moved by 0.00477 0.01422 0.00000
O1 0.00061 -0.00589 0.00604
O2 -0.00268 0.00226 0.00519
O3 -0.00125 -0.00237 0.00281
O4 0.00218 0.00310 0.00044
O5 0.00509 0.02842 0.02058
O6 -0.00156 0.00257 0.00090
O7 -0.00015 0.00069 -0.00085
O8 0.00386 -0.00732 -0.00680
O9 -0.00343 0.00042 0.00050
O10 0.00315 0.00015 -0.00012
O11 0.00037 -0.00225 0.00033
O12 -0.00313 0.00283 -0.00403
O13 -0.00459 0.02235 -0.02259
O14 0.00802 -0.01094 -0.00896
O15 0.00167 0.00214 -0.00055
O16 -0.12862 -0.13827 -0.01263
O17 -0.00368 0.02167 0.01448
O18 0.01822 -0.01389 0.01613
O19 0.00251 -0.00173 0.00196
O20 0.00031 0.00250 0.00290
O21 -0.00257 -0.00090 -0.00122
O22 0.00361 -0.00094 0.00119
O23 0.00152 0.00026 -0.00069
O24 0.01334 -0.02170 0.01518
O25 0.00179 0.01876 -0.01428
O26 -0.00540 0.00881 0.00426
O27 -0.00375 -0.00196 -0.00162
O28 0.00159 0.00675 0.00124
O29 0.00256 -0.00310 -0.00792
O30 -0.00244 0.00835 -0.00344
O31 0.00084 -0.00133 0.00099
O32 0.00001 0.00317 0.00171
O33 0.02733 0.01745 -0.00695
O34 -0.00126 0.00443 0.00073
O35 0.00218 -0.00033 -0.00316
O36 -0.00109 0.00502 -0.00132
Si1 -0.00449 0.00851 -0.00065
Si2 -0.00189 0.00127 0.00363
Si3 0.01038 -0.01149 -0.00468
Ti1 0.00286 0.02952 0.00638
Ti2 0.00212 -0.00871 -0.00363
Ge1 -0.00103 0.00238 -0.00757
Ge2 -0.00112 -0.00075 -0.00168
Ge3 0.00881 -0.01219 0.00916
Zr1 0.00506 -0.00934 0.01157
Zr2 -0.00213 0.01162 -0.00760
Ba1 -0.00280 0.00003 -0.00661
Ba2 0.00024 -0.00059 -0.00124
Ba3 -0.00287 -0.00229 -0.00125
Ba4 0.00468 0.00894 0.00086
Ba5 0.01095 0.00402 0.00114
Ba6 -0.00874 0.00332 0.00327
Ba7 -0.00187 -0.00220 0.00332
Ba8 0.00447 0.00558 -0.00450
Ba9 -0.00157 -0.00133 0.00430
Ba10 0.00031 -0.00182 0.00078
Ba11 0.01130 0.00174 0.00275
Ba12 -0.00279 -0.01277 0.00070
Pb1 0.04252 0.04629 -0.00723
Pb2 -0.00757 -0.00891 -0.00164

O16 moved by -0.00477 -0.01422 0.00000
O1 0.00240 -0.00760 -0.00214
O2 -0.00185 0.00155 -0.00035
O3 -0.00028 0.00205 0.00212
O4 -0.00312 -0.00468 -0.00235
O5 0.00063 -0.03439 -0.02431
O6 0.00024 -0.00462 -0.00348
O7 0.00157 -0.00031 -0.00055
O8 -0.00416 0.00435 0.00738
O9 0.00316 -0.00231 -0.00646
O10 -0.00413 0.00038 -0.00022
O11 -0.00114 -0.00252 0.00083
O12 0.00187 -0.00175 0.00369
O13 0.00322 -0.02045 0.02147
O14 -0.00744 0.01037 0.00781
O15 -0.00434 -0.00347 -0.00026
O16 0.12925 0.13874 0.01559
O17 0.00341 -0.02031 -0.01198
O18 -0.01694 0.01183 -0.01455
O19 -0.00141 0.00227 -0.00160
O20 -0.00082 0.00517 -0.00166
O21 0.00416 0.00205 0.00128
O22 -0.00249 0.00202 0.00384
O23 -0.00028 0.00374 -0.00163
O24 -0.01688 0.02384 -0.01586
O25 -0.00086 -0.01480 0.01618
O26 -0.00333 -0.00040 0.00319
O27 0.00505 0.00390 0.00389
O28 0.00028 -0.00740 -0.00641
O29 0.00120 0.00041 0.00466
O30 -0.00087 0.00608 -0.00028
O31 -0.00363 0.00437 -0.00456
O32 0.00274 -0.00986 -0.00620
O33 -0.02947 -0.01987 0.00561
O34 0.00279 -0.00200 0.00093
O35 -0.00465 0.00710 0.00701
O36 0.00492 -0.00814 0.00361
Si1 0.00615 -0.00992 -0.00582
Si2 0.00131 0.00347 -0.00498
Si3 -0.01431 0.01369 0.01212
Ti1 -0.00925 -0.03073 -0.00186
Ti2 0.00470 0.00221 -0.00329
Ge1 -0.00339 0.01399 0.00703
Ge2 0.00174 -0.01110 0.00489
Ge3 -0.00254 -0.00896 -0.01299
Zr1 -0.00790 0.01479 -0.01215
Zr2 0.00532 -0.01578 0.00737
Ba1 0.00340 0.00253 0.00640
Ba2 -0.00054 0.00076 0.00156
Ba3 0.00284 0.00296 0.00463
Ba4 -0.00627 -0.00716 -0.00152
Ba5 -0.01033 -0.00305 -0.00191
Ba6 0.00826 -0.00384 -0.00213
Ba7 0.00374 -0.00053 -0.00175
Ba8 -0.00476 -0.00682 0.00055
Ba9 0.00195 0.00058 -0.00504
Ba10 -0.00020 -0.00022 0.00031
Ba11 -0.01050 -0.00213 -0.00239
Ba12 0.00186 0.01371 -0.00155
Pb1 -0.03694 -0.04270 0.00625
Pb2 0.00685 0.00890 0.00203

O16 moved by 0.00236 0.00695 0.01308
O1 0.00265 -0.00270 0.00781
O2 -0.00095 0.00221 0.00546
O3 -0.00123 0.00025 0.00421
O4 0.00007 -0.00030 0.00472
O5 0.01146 0.02749 0.01253
O6 -0.00116 0.00128 0.00063
O7 0.00026 0.00081 -0.00152
O8 -0.00708 -0.00298 -0.00150
O9 -0.00281 0.00368 -0.00066
O10 0.00043 -0.00033 0.00060
O11 -0.00057 -0.00124 0.00156
O12 -0.00380 0.00000 0.00181
O13 -0.00385 0.00120 -0.00590
O14 -0.00286 -0.00442 -0.00202
O15 0.00008 0.00075 -0.00095
O16 -0.07245 -0.07587 -0.08161
O17 0.00045 0.01792 0.00661
O18 0.01737 -0.00658 0.00719
O19 0.00233 -0.00188 0.00252
O20 0.00070 0.00277 0.00324
O21 -0.00032 -0.00117 0.00052
O22 0.00093 0.00003 0.00367
O23 0.00152 0.00036 -0.00083
O24 0.02283 -0.00892 0.00988
O25 -0.00122 0.00304 -0.00569
O26 -0.00447 0.00650 0.00330
O27 0.00067 -0.00345 0.00078
O28 0.00180 0.00422 0.00206
O29 0.00102 -0.00347 -0.00161
O30 -0.00223 0.00683 -0.00126
O31 -0.00076 0.00125 -0.00062
O32 0.00080 -0.00001 0.00054
O33 0.01860 0.01194 -0.00543
O34 -0.00015 0.00286 0.00070
O35 0.00163 0.00018 -0.00259
O36 -0.00030 0.00327 -0.00143
Si1 0.00039 -0.00016 -0.00490
Si2 0.00149 0.00047 -0.00162
Si3 0.00473 -0.00953 -0.00114
Ti1 0.00064 0.01495 0.03108
Ti2 0.00256 -0.00587 -0.00309
Ge1 -0.00244 0.00340 -0.00838
Ge2 -0.00175 -0.00150 -0.00201
Ge3 0.00575 -0.00768 0.00038
Zr1 0.00196 0.00242 -0.00300
Zr2 -0.00435 0.00795 -0.00507
Ba1 -0.00158 -0.00131 -0.00682
Ba2 -0.00005 -0.00057 -0.00171
Ba3 -0.00237 -0.00215 -0.00065
Ba4 0.00186 0.00557 0.01576
Ba5 0.00490 0.00358 0.00657
Ba6 -0.00543 0.00221 0.00487
Ba7 0.00014 -0.00010 0.00020
Ba8 0.00201 0.00140 -0.01494
Ba9 0.00051 0.00032 0.00165
Ba10 0.00034 -0.00170 0.00014
Ba11 0.00661 -0.00012 0.00824
Ba12 -0.00134 -0.00733 0.00208
Pb1 0.01111 0.01618 0.01512
Pb2 -0.00510 -0.00593 0.00048

O16 moved by -0.00236 -0.00695 -0.01308
O1 0.00041 -0.01074 -0.00382
O2 -0.00352 0.00158 -0.00060
O3 -0.00027 -0.00055 0.00075
O4 -0.00105 -0.00134 -0.00646
O5 -0.00603 -0.03344 -0.01586
O6 -0.00016 -0.00331 -0.00318
O7 0.00117 -0.00042 0.00011
O8 0.00662 -0.00003 0.00206
O9 0.00254 -0.00545 -0.00534
O10 -0.00143 0.00085 -0.00094
O11 -0.00020 -0.00353 -0.00041
O12 0.00247 0.00103 -0.00206
O13 0.00258 0.00030 0.00526
O14 0.00348 0.00397 0.00093
O15 -0.00260 -0.00194 0.00009
O16 0.07622 0.07827 0.08066
O17 -0.00067 -0.01667 -0.00438
O18 -0.01603 0.00467 -0.00579
O19 -0.00122 0.00242 -0.00216
O20 -0.00122 0.00492 -0.00199
O21 0.00193 0.00232 -0.00044
O22 0.00018 0.00104 0.00136
O23 -0.00027 0.00364 -0.00147
O24 -0.02680 0.01068 -0.01046
O25 0.00218 0.00124 0.00730
O26 -0.00428 0.00191 0.00415
O27 0.00065 0.00531 0.00147
O28 0.00005 -0.00486 -0.00730
O29 0.00272 0.00075 -0.00163
O30 -0.00110 0.00761 -0.00248
O31 -0.00202 0.00178 -0.00294
O32 0.00197 -0.00668 -0.00499
O33 -0.02045 -0.01415 0.00400
O34 0.00168 -0.00044 0.00095
O35 -0.00404 0.00656 0.00639
O36 0.00413 -0.00637 0.00368
Si1 0.00127 -0.00122 -0.00157
Si2 -0.00201 0.00424 0.00026
Si3 -0.00868 0.01170 0.00865
Ti1 -0.00453 -0.01446 -0.02581
Ti2 0.00424 -0.00063 -0.00384
Ge1 -0.00202 0.01295 0.00770
Ge2 0.00235 -0.01036 0.00519
Ge3 0.00062 -0.01341 -0.00413
Zr1 -0.00480 0.00320 0.00218
Zr2 0.00747 -0.01204 0.00488
Ba1 0.00219 0.00385 0.00654
Ba2 -0.00026 0.00075 0.00200
Ba3 0.00232 0.00280 0.00405
Ba4 -0.00346 -0.00361 -0.01475
Ba5 -0.00425 -0.00278 -0.00725
Ba6 0.00495 -0.00272 -0.00372
Ba7 0.00175 -0.00263 0.00134
Ba8 -0.00230 -0.00270 0.01110
Ba9 -0.00013 -0.00106 -0.00235
Ba10 -0.00022 -0.00035 0.00095
Ba11 -0.00583 -0.00006 -0.00780
Ba12 0.00042 0.00823 -0.00293
Pb1 -0.01098 -0.01647 -0.01508
Pb2 0.00430 0.00588 -0.00011

O17 moved by 0.01500 0.00001 0.00000
O1 -0.00176 -0.00605 0.00178
O2 -0.00317 0.00138 0.00387
O3 0.00011 -0.00012 0.00531
O4 -0.00160 -0.00017 -0.00222
O5 0.00185 -0.00053 -0.00167
O6 -0.00047 0.00024 -0.00215
O7 0.00663 -0.00092 0.00005
O8 0.00216 0.00072 0.00019
O9 0.03202 -0.01084 -0.04326
O10 0.00291 0.00026 0.00043
O11 0.00512 -0.00191 0.00052
O12 -0.00011 0.00169 -0.00150
O13 -0.00683 0.00504 -0.00486
O14 0.00126 -0.00140 -0.00221
O15 0.01358 0.00337 -0.00957
O16 -0.00809 -0.00024 0.00291
O17 -0.15986 0.12635 0.12656
O18 0.00834 -0.01525 0.00459
O19 0.00260 -0.00198 0.00181
O20 0.00013 0.00121 -0.00127
O21 0.00016 -0.00005 0.00032
O22 0.00246 0.00006 0.00139
O23 0.00439 0.00127 -0.00147
O24 -0.00224 0.00306 -0.00078
O25 -0.00070 0.00278 0.00151
O26 -0.00232 0.00633 0.00389
O27 -0.00084 0.00077 0.00132
O28 -0.01154 0.00169 0.00026
O29 0.00076 -0.00058 -0.00212
O30 -0.00163 0.00951 -0.00153
O31 0.00025 0.00057 -0.00149
O32 0.00037 -0.00232 -0.00023
O33 -0.00304 -0.00359 0.00011
O34 0.00617 0.00204 0.00140
O35 0.00219 -0.00178 0.00059
O36 0.01903 -0.03519 0.00597
Si1 -0.00234 -0.00048 -0.00303
Si2 -0.00538 0.00059 0.00025
Si3 0.09377 -0.05853 -0.05485
Ti1 0.00413 0.00002 0.00239
Ti2 -0.01029 -0.00855 -0.00481
Ge1 0.00001 0.00693 -0.00002
Ge2 -0.00175 -0.00392 0.00170
Ge3 0.00559 -0.01167 -0.00217
Zr1 0.00219 -0.00104 0.00197
Zr2 -0.00296 0.00700 -0.00598
Ba1 -0.00082 0.00074 0.00590
Ba2 -0.00185 0.00078 -0.00053
Ba3 0.00037 -0.00168 -0.00369
Ba4 0.00717 -0.00607 -0.00044
Ba5 -0.00673 -0.00352 -0.00832
Ba6 -0.00476 0.00157 0.00161
Ba7 0.00051 -0.00079 0.00386
Ba8 0.00230 -0.00056 -0.00066
Ba9 0.00102 0.00248 0.00103
Ba10 -0.00776 0.00135 0.00158
Ba11 0.00033 0.00103 0.00049
Ba12 0.00632 -0.00331 -0.00105
Pb1 0.01878 -0.01551 -0.01579
Pb2 -0.00611 0.00776 -0.00786

O17 moved by -0.01500 -0.00001 0.00000
O1 0.00476 -0.00738 0.00214
O2 -0.00136 0.00244 0.00101
O3 -0.00163 -0.00018 -0.00032
O4 0.00064 -0.00140 0.00038
O5 0.00383 -0.00479 -0.00142
O6 -0.00090 -0.00224 -0.00044
O7 -0.00520 0.00131 -0.00145
O8 -0.00264 -0.00370 0.00052
O9 -0.03272 0.00916 0.03813
O10 -0.00389 0.00025 -0.00074
O11 -0.00584 -0.00287 0.00066
O12 -0.00114 -0.00065 0.00123
O13 0.00548 -0.00333 0.00407
O14 -0.00068 0.00098 0.00117
O15 -0.01570 -0.00437 0.00845
O16 0.00971 0.00126 -0.00240
O17 0.16164 -0.13003 -0.12879
O18 -0.00695 0.01309 -0.00303
O19 -0.00147 0.00249 -0.00142
O20 -0.00059 0.00644 0.00250
O21 0.00146 0.00119 -0.00028
O22 -0.00133 0.00100 0.00363
O23 -0.00313 0.00271 -0.00087
O24 -0.00144 -0.00154 0.00026
O25 0.00161 0.00137 0.00020
O26 -0.00646 0.00212 0.00359
O27 0.00212 0.00111 0.00097
O28 0.01338 -0.00298 -0.00600
O29 0.00297 -0.00214 -0.00114
O30 -0.00174 0.00495 -0.00219
O31 -0.00301 0.00245 -0.00207
O32 0.00243 -0.00435 -0.00422
O33 0.00130 0.00144 -0.00151
O34 -0.00460 0.00042 0.00024
O35 -0.00458 0.00850 0.00323
O36 -0.01519 0.03243 -0.00368
Si1 0.00395 -0.00086 -0.00341
Si2 0.00481 0.00415 -0.00170
Si3 -0.09993 0.06602 0.06689
Ti1 -0.00603 0.00189 0.00278
Ti2 0.01701 0.00193 -0.00212
Ge1 -0.00435 0.00934 -0.00062
Ge2 0.00230 -0.00788 0.00150
Ge3 0.00086 -0.00940 -0.00164
Zr1 -0.00507 0.00655 -0.00264
Zr2 0.00607 -0.01102 0.00565
Ba1 0.00135 0.00182 -0.00616
Ba2 0.00153 -0.00059 0.00084
Ba3 0.00021 0.00228 0.00732
Ba4 -0.00882 0.00765 -0.00029
Ba5 0.00719 0.00419 0.00751
Ba6 0.00424 -0.00205 -0.00044
Ba7 0.00140 -0.00195 -0.00227
Ba8 -0.00251 -0.00068 -0.00307
Ba9 -0.00069 -0.00312 -0.00175
Ba10 0.00784 -0.00341 -0.00049
Ba11 0.00037 -0.00096 -0.00002
Ba12 -0.00713 0.00426 0.00011
Pb1 -0.01897 0.01446 0.01539
Pb2 0.00524 -0.00777 0.00820

O17 moved by 0.00477 0.01422 0.00000
O1 0.00081 -0.00961 0.00140
O2 -0.00317 0.00125 0.00049
O3 -0.00033 0.00001 0.00406
O4 -0.00088 -0.00146 -0.00384
O5 0.00339 0.00446 -0.00007
O6 0.00004 -0.00117 -0.00238
O7 0.00163 -0.00112 -0.00123
O8 0.00258 -0.00139 -0.00003
O9 0.00155 -0.01437 -0.00924
O10 -0.00163 0.00081 -0.00102
O11 0.00054 -0.00393 0.00047
O12 0.00192 0.00043 -0.00108
O13 0.00116 -0.00441 0.00511
O14 -0.00052 0.00201 0.00249
O15 -0.00470 -0.00813 -0.00220
O16 0.00985 0.01700 0.00861
O17 0.07173 -0.19501 -0.12122
O18 -0.00885 0.00869 -0.00255
O19 -0.00105 0.00213 -0.00109
O20 -0.00221 0.00462 0.00278
O21 0.00143 0.00112 0.00097
O22 0.00015 0.00071 0.00351
O23 0.00084 0.00205 -0.00048
O24 -0.00059 0.00125 0.00141
O25 0.00270 0.00716 0.00044
O26 -0.00098 0.00362 0.00234
O27 0.00139 0.00423 0.00071
O28 -0.00028 0.03620 0.03891
O29 0.00324 0.00222 -0.00056
O30 0.00046 0.00925 -0.00123
O31 -0.00175 0.00212 -0.00160
O32 0.00099 -0.00457 -0.00552
O33 0.00188 0.00357 -0.00213
O34 -0.00119 -0.00006 -0.00022
O35 -0.00430 0.00804 0.00312
O36 -0.02476 0.02132 -0.00334
Si1 0.00097 -0.00187 -0.00470
Si2 -0.00201 0.00434 0.00076
Si3 -0.03252 0.10237 0.05935
Ti1 -0.01129 -0.00945 -0.00013
Ti2 0.00421 0.00094 -0.00139
Ge1 -0.00195 0.00913 0.00190
Ge2 0.00109 -0.00795 0.00023
Ge3 -0.00157 -0.01730 -0.00214
Zr1 -0.00339 0.00549 -0.00068
Zr2 0.00641 -0.00961 0.00521
Ba1 0.00036 0.00190 -0.00033
Ba2 -0.00003 0.00050 0.00082
Ba3 -0.00320 0.00761 0.00072
Ba4 -0.00079 0.00560 0.00263
Ba5 -0.00183 0.00679 -0.00062
Ba6 0.00117 -0.00074 -0.00035
Ba7 0.00129 -0.00179 -0.00013
Ba8 -0.00157 -0.00084 -0.00967
Ba9 0.00179 -0.00855 -0.00153
Ba10 0.00150 -0.00080 -0.00067
Ba11 0.00088 -0.00409 -0.00038
Ba12 -0.00500 -0.00228 0.00623
Pb1 -0.01014 0.02891 0.02154
Pb2 0.00455 -0.00736 0.00754

O17 moved by -0.00477 -0.01422 0.00000
O1 0.00220 -0.00380 0.00250
O2 -0.00133 0.00259 0.00439
O3 -0.00119 -0.00033 0.00085
O4 -0.00007 -0.00010 0.00202
O5 0.00229 -0.00977 -0.00307
O6 -0.00138 -0.00086 -0.00021
O7 -0.00019 0.00151 -0.00015
O8 -0.00311 -0.00153 0.00074
O9 -0.00116 0.01242 0.00272
O10 0.00065 -0.00028 0.00072
O11 -0.00128 -0.00078 0.00070
O12 -0.00324 0.00065 0.00081
O13 -0.00251 0.00619 -0.00599
O14 0.00112 -0.00245 -0.00355
O15 0.00231 0.00710 0.00136
O16 -0.00846 -0.01647 -0.00833
O17 -0.06925 0.19421 0.12066
O18 0.01032 -0.01077 0.00413
O19 0.00218 -0.00163 0.00149
O20 0.00171 0.00300 -0.00156
O21 0.00015 0.00001 -0.00090
O22 0.00100 0.00034 0.00149
O23 0.00042 0.00194 -0.00182
O24 -0.00315 0.00033 -0.00198
O25 -0.00177 -0.00302 0.00127
O26 -0.00776 0.00476 0.00513
O27 -0.00006 -0.00238 0.00159
O28 0.00209 -0.03643 -0.04333
O29 0.00049 -0.00496 -0.00267
O30 -0.00379 0.00514 -0.00251
O31 -0.00101 0.00090 -0.00198
O32 0.00176 -0.00207 0.00108
O33 -0.00372 -0.00577 0.00073
O34 0.00275 0.00248 0.00188
O35 0.00191 -0.00134 0.00069
O36 0.02838 -0.02450 0.00566
Si1 0.00064 0.00056 -0.00170
Si2 0.00146 0.00028 -0.00222
Si3 0.02482 -0.09743 -0.04832
Ti1 0.00963 0.01141 0.00534
Ti2 0.00257 -0.00743 -0.00553
Ge1 -0.00244 0.00712 -0.00253
Ge2 -0.00051 -0.00385 0.00295
Ge3 0.00792 -0.00371 -0.00169
Zr1 0.00060 -0.00001 -0.00002
Zr2 -0.00334 0.00559 -0.00554
Ba1 0.00018 0.00064 0.00018
Ba2 -0.00029 -0.00032 -0.00051
Ba3 0.00333 -0.00699 0.00275
Ba4 -0.00104 -0.00476 -0.00303
Ba5 0.00245 -0.00623 -0.00021
Ba6 -0.00168 0.00023 0.00152
Ba7 0.00057 -0.00095 0.00169
Ba8 0.00134 -0.00037 0.00593
Ba9 -0.00140 0.00787 0.00082
Ba10 -0.00148 -0.00118 0.00176
Ba11 -0.00025 0.00420 0.00086
Ba12 0.00422 0.00356 -0.00734
Pb1 0.01077 -0.02995 -0.02253
Pb2 -0.00539 0.00739 -0.00722

O17 moved by 0.00236 0.00695 0.01308
O1 0.00253 -0.01056 0.00824
O2 -0.00152 -0.00055 0.00145
O3 0.00030 0.00049 0.00572
O4 -0.00261 -0.00411 0.00044
O5 0.00290 0.00012 0.00204
O6 -0.00048 -0.00288 0.00041
O7 0.00047 0.00004 -0.00406
O8 0.00027 -0.00228 -0.00243
O9 -0.03435 0.00076 0.01343
O10 -0.00261 -0.00002 -0.00136
O11 -0.00097 -0.00529 0.00075
O12 0.00072 -0.00207 0.00272
O13 0.00359 -0.00443 0.02169
O14 -0.00160 0.00414 0.00497
O15 -0.01553 -0.00841 0.00170
O16 0.01267 0.01805 0.00337
O17 0.14863 -0.24644 -0.25894
O18 -0.00714 0.00798 -0.00809
O19 -0.00122 0.00226 -0.00058
O20 -0.00256 0.00689 0.00447
O21 0.00310 0.00161 0.00256
O22 -0.00063 0.00141 0.00462
O23 -0.00013 0.00296 0.00125
O24 0.00006 0.00142 0.00220
O25 0.00234 0.00584 -0.00212
O26 -0.00278 0.00243 0.00017
O27 0.00245 0.00265 0.00039
O28 0.00260 0.05618 0.03870
O29 0.00238 0.00210 0.00323
O30 0.00083 0.01058 -0.00086
O31 -0.00172 0.00177 -0.00059
O32 0.00247 -0.00634 -0.00381
O33 0.00245 0.00255 -0.00257
O34 -0.00188 -0.00102 0.00024
O35 -0.00328 0.00654 0.00180
O36 -0.01222 0.01096 -0.01314
Si1 0.00129 -0.00276 -0.00679
Si2 0.00042 0.00695 0.00121
Si3 -0.06916 0.11553 0.13480
Ti1 -0.01277 -0.00769 0.00167
Ti2 0.01116 0.00425 0.00034
Ge1 -0.00301 0.01371 -0.00364
Ge2 0.00116 -0.01000 -0.00198
Ge3 -0.00191 -0.01757 -0.00084
Zr1 -0.00605 0.01271 -0.01319
Zr2 0.00476 -0.00746 0.00711
Ba1 0.00186 0.00216 -0.00692
Ba2 -0.00024 0.00133 -0.00095
Ba3 -0.00797 0.00588 0.00373
Ba4 -0.00122 0.01049 0.00642
Ba5 -0.00551 0.00396 0.00410
Ba6 0.00201 -0.00203 0.00046
Ba7 0.00234 -0.00222 -0.00387
Ba8 -0.00278 -0.00388 -0.01405
Ba9 0.00286 -0.00899 -0.00014
Ba10 0.00409 -0.00373 0.00089
Ba11 0.00148 -0.00345 -0.00007
Ba12 -0.00270 0.00304 0.00750
Pb1 -0.02030 0.03871 0.04994
Pb2 0.00265 -0.00425 0.00625

O17 moved by -0.00236 -0.00695 -0.01308
O1 0.00048 -0.00291 -0.00427
O2 -0.00299 0.00437 0.00341
O3 -0.00181 -0.00080 -0.00080
O4 0.00167 0.00256 -0.00229
O5 0.00278 -0.00552 -0.00515
O6 -0.00087 0.00085 -0.00299
O7 0.00096 0.00035 0.00268
O8 -0.00076 -0.00068 0.00315
O9 0.03395 -0.00269 -0.01975
O10 0.00163 0.00055 0.00105
O11 0.00022 0.00055 0.00042
O12 -0.00200 0.00317 -0.00304
O13 -0.00501 0.00627 -0.02307
O14 0.00216 -0.00452 -0.00598
O15 0.01332 0.00749 -0.00256
O16 -0.01138 -0.01757 -0.00295
O17 -0.14257 0.24057 0.25721
O18 0.00854 -0.00999 0.00977
O19 0.00235 -0.00175 0.00096
O20 0.00205 0.00075 -0.00325
O21 -0.00154 -0.00047 -0.00251
O22 0.00177 -0.00036 0.00039
O23 0.00138 0.00103 -0.00356
O24 -0.00379 0.00014 -0.00275
O25 -0.00142 -0.00169 0.00381
O26 -0.00601 0.00598 0.00731
O27 -0.00115 -0.00076 0.00190
O28 -0.00068 -0.05546 -0.04309
O29 0.00138 -0.00479 -0.00652
O30 -0.00414 0.00384 -0.00287
O31 -0.00104 0.00125 -0.00297
O32 0.00029 -0.00027 -0.00058
O33 -0.00429 -0.00478 0.00118
O34 0.00347 0.00348 0.00142
O35 0.00092 0.00013 0.00200
O36 0.01645 -0.01466 0.01541
Si1 0.00034 0.00144 0.00037
Si2 -0.00098 -0.00228 -0.00265
Si3 0.05582 -0.10310 -0.11949
Ti1 0.01111 0.00971 0.00355
Ti2 -0.00441 -0.01082 -0.00729
Ge1 -0.00138 0.00260 0.00300
Ge2 -0.00056 -0.00181 0.00516
Ge3 0.00823 -0.00353 -0.00295
Zr1 0.00327 -0.00740 0.01264
Zr2 -0.00166 0.00343 -0.00740
Ba1 -0.00130 0.00040 0.00671
Ba2 -0.00007 -0.00115 0.00125
Ba3 0.00817 -0.00521 -0.00017
Ba4 -0.00037 -0.00884 -0.00724
Ba5 0.00609 -0.00341 -0.00501
Ba6 -0.00252 0.00154 0.00070
Ba7 -0.00049 -0.00052 0.00545
Ba8 0.00254 0.00269 0.01027
Ba9 -0.00244 0.00830 -0.00053
Ba10 -0.00405 0.00171 0.00022
Ba11 -0.00084 0.00357 0.00054
Ba12 0.00186 -0.00210 -0.00840
Pb1 0.02293 -0.04318 -0.05380
Pb2 -0.00355 0.00433 -0.00604

O18 moved by 0.01500 0.00001 0.00000
O1 0.00012 -0.00632 0.00135
O2 -0.00933 0.00601 0.00643
O3 -0.00166 0.00142 0.00384
O4 -0.00073 -0.00049 -0.00127
O5 0.00378 -0.00102 -0.00022
O6 -0.00147 -0.00006 0.00013
O7 0.00090 0.00524 -0.00235
O8 0.00690 -0.00119 -0.00076
O9 0.00263 -0.00282 -0.00465
O10 0.02072 -0.00022 0.01161
O11 0.00168 -0.00023 0.00171
O12 0.00565 0.00071 0.00126
O13 -0.00060 -0.00019 0.00075
O14 -0.00606 0.00376 0.00346
O15 -0.01044 -0.00232 -0.00167
O16 0.02787 0.00982 0.00935
O17 0.00745 -0.01210 -0.00254
O18 -0.10043 0.04862 -0.05918
O19 0.00711 -0.00797 0.01227
O20 0.00147 0.00156 0.00101
O21 0.00355 0.00089 0.00105
O22 -0.00141 0.00063 0.00276
O23 0.00080 0.00384 -0.00069
O24 0.00760 -0.00231 0.00143
O25 0.00141 0.00387 -0.00044
O26 -0.00561 0.00597 0.00367
O27 -0.00523 0.00699 -0.00521
O28 0.00077 -0.00286 -0.00444
O29 0.00259 -0.00122 -0.00210
O30 -0.00176 0.00935 -0.00190
O31 -0.00303 0.00133 -0.00359
O32 0.00208 -0.00368 -0.00182
O33 0.00591 -0.00014 -0.00206
O34 -0.00040 0.00014 0.00068
O35 0.00320 -0.01178 -0.00277
O36 0.00517 -0.00568 0.00209
Si1 0.00574 -0.00476 -0.00391
Si2 -0.01350 -0.00378 -0.00225
Si3 -0.00754 0.00846 0.00898
Ti1 -0.01812 -0.00592 -0.00033
Ti2 0.00964 -0.00594 -0.00151
Ge1 0.00060 0.00622 -0.00241
Ge2 -0.00394 -0.00296 -0.00206
Ge3 0.00310 -0.01209 -0.00086
Zr1 -0.00485 0.00383 -0.00156
Zr2 0.02970 -0.01084 0.00799
Ba1 -0.00128 0.00190 0.00031
Ba2 -0.00009 -0.00102 -0.00255
Ba3 0.00517 -0.00330 0.00135
Ba4 -0.00913 0.00134 0.00805
Ba5 -0.00431 0.00203 -0.00128
Ba6 0.00189 -0.00214 0.00251
Ba7 0.00372 -0.00113 -0.00049
Ba8 -0.00076 -0.00055 -0.00370
Ba9 -0.00406 0.00256 -0.00023
Ba10 0.00003 0.00009 0.00034
Ba11 0.00508 -0.00635 -0.00121
Ba12 -0.00046 0.00170 -0.00099
Pb1 0.03678 -0.01929 0.02502
Pb2 -0.00462 0.00446 0.00358

O18 moved by -0.01500 -0.00001 0.00000
O1 0.00294 -0.00716 0.00263
O2 0.00484 -0.00222 -0.00181
O3 0.00013 -0.00173 0.00109
O4 -0.00019 -0.00109 -0.00055
O5 0.00193 -0.00434 -0.00291
O6 0.00012 -0.00199 -0.00275
O7 0.00050 -0.00478 0.00093
O8 -0.00741 -0.00178 0.00148
O9 -0.00288 0.00103 -0.00133
O10 -0.02153 0.00064 -0.01168
O11 -0.00247 -0.00452 -0.00054
O12 -0.00695 0.00033 -0.00149
O13 -0.00059 0.00180 -0.00143
O14 0.00673 -0.00430 -0.00460
O15 0.00794 0.00118 0.00081
O16 -0.02672 -0.00893 -0.00913
O17 -0.00783 0.01323 0.00474
O18 0.10201 -0.05112 0.06231
O19 -0.00602 0.00861 -0.01203
O20 -0.00198 0.00613 0.00024
O21 -0.00196 0.00026 -0.00099
O22 0.00253 0.00044 0.00224
O23 0.00043 0.00020 -0.00166
O24 -0.01126 0.00386 -0.00199
O25 -0.00044 0.00027 0.00216
O26 -0.00315 0.00243 0.00380
O27 0.00672 -0.00501 0.00746
O28 0.00110 0.00220 -0.00079
O29 0.00118 -0.00149 -0.00116
O30 -0.00155 0.00509 -0.00184
O31 0.00024 0.00168 0.00002
O32 0.00069 -0.00299 -0.00264
O33 -0.00772 -0.00207 0.00066
O34 0.00192 0.00229 0.00097
O35 -0.00571 0.01854 0.00665
O36 -0.00133 0.00258 0.00017
Si1 -0.00406 0.00342 -0.00252
Si2 0.01298 0.00845 0.00079
Si3 0.00358 -0.00625 -0.00147
Ti1 0.01634 0.00793 0.00552
Ti2 -0.00274 -0.00060 -0.00536
Ge1 -0.00509 0.01016 0.00182
Ge2 0.00458 -0.00890 0.00529
Ge3 0.00311 -0.00903 -0.00296
Zr1 0.00198 0.00168 0.00085
Zr2 -0.02659 0.00603 -0.00753
Ba1 0.00184 0.00066 -0.00058
Ba2 -0.00018 0.00120 0.00286
Ba3 -0.00517 0.00402 0.00207
Ba4 0.00729 0.00044 -0.00883
Ba5 0.00506 -0.00142 0.00058
Ba6 -0.00168 0.00160 -0.00181
Ba7 -0.00183 -0.00163 0.00207
Ba8 0.00049 -0.00068 -0.00009
Ba9 0.00445 -0.00327 -0.00049
Ba10 0.00010 -0.00216 0.00075
Ba11 -0.00452 0.00639 0.00161
Ba12 -0.00048 -0.00080 0.00016
Pb1 -0.03757 0.02002 -0.02655
Pb2 0.00386 -0.00449 -0.00324

O18 moved by 0.00477 0.01422 0.00000
O1 0.00133 -0.00866 0.00289
O2 0.00031 -0.00725 -0.00520
O3 0.00029 -0.00135 0.00526
O4 0.00002 -0.00092 -0.00204
O5 0.00427 -0.00298 -0.00120
O6 0.00045 0.00223 -0.00272
O7 0.00435 0.00226 -0.00118
O8 -0.00034 -0.00246 0.00155
O9 -0.00223 -0.00086 -0.00103
O10 -0.00684 -0.00850 0.00175
O11 0.00086 -0.00372 0.00099
O12 -0.00086 -0.00002 -0.00045
O13 -0.00163 0.00147 -0.00222
O14 0.00225 -0.00533 -0.00213
O15 0.00894 0.01602 -0.01170
O16 0.00135 -0.00659 0.00391
O17 -0.01122 0.01071 0.00456
O18 0.01550 -0.10518 0.06874
O19 -0.00838 0.01298 -0.01850
O20 -0.00202 0.00641 -0.00010
O21 -0.00088 0.00031 -0.00158
O22 0.00153 0.00069 0.00167
O23 0.00234 0.00203 -0.00597
O24 0.00051 -0.00022 -0.00041
O25 0.00343 0.00341 0.00237
O26 -0.00365 0.01077 0.00488
O27 0.01878 0.01990 -0.01078
O28 -0.00036 0.00296 -0.00109
O29 0.00359 -0.00100 -0.00388
O30 0.00046 0.01629 -0.00236
O31 -0.00114 -0.00029 0.00066
O32 0.00127 -0.00332 -0.00312
O33 -0.00337 -0.00309 0.00044
O34 0.00467 0.00591 0.00079
O35 -0.01425 0.02259 0.00895
O36 -0.00174 0.00306 0.00016
Si1 -0.00278 0.00148 -0.00381
Si2 0.00154 0.00576 -0.00129
Si3 0.00408 -0.00569 -0.00117
Ti1 -0.00053 0.00383 0.00142
Ti2 -0.00873 -0.01459 -0.00371
Ge1 -0.00446 0.01109 0.00289
Ge2 0.00439 -0.00877 0.00906
Ge3 -0.00747 -0.02035 -0.00052
Zr1 -0.00038 0.00230 0.00293
Zr2 0.00301 0.03396 -0.01253
Ba1 0.00036 0.00113 -0.00040
Ba2 0.00037 0.00173 0.00085
Ba3 -0.00195 -0.00336 -0.00576
Ba4 -0.00337 0.00838 -0.00088
Ba5 0.00104 0.00025 0.00065
Ba6 -0.00150 0.00669 -0.00061
Ba7 -0.00056 -0.00203 0.00820
Ba8 0.00079 -0.00112 -0.00221
Ba9 0.00287 -0.00154 -0.00029
Ba10 -0.00097 -0.00582 0.00049
Ba11 -0.00516 -0.00687 -0.00833
Ba12 0.00083 -0.00453 0.00029
Pb1 -0.00343 0.02509 -0.01102
Pb2 0.00443 -0.00524 -0.00618

O18 moved by -0.00477 -0.01422 0.00000
O1 0.00169 -0.00482 0.00109
O2 -0.00481 0.01111 0.00988
O3 -0.00179 0.00104 -0.00027
O4 -0.00097 -0.00065 0.00019
O5 0.00139 -0.00229 -0.00188
O6 -0.00181 -0.00428 0.00008
O7 -0.00291 -0.00189 -0.00024
O8 -0.00017 -0.00053 -0.00085
O9 0.00199 -0.00098 -0.00495
O10 0.00565 0.00908 -0.00220
O11 -0.00161 -0.00108 0.00017
O12 -0.00044 0.00107 0.00015
O13 0.00039 0.00014 0.00152
O14 -0.00160 0.00483 0.00104
O15 -0.01135 -0.01697 0.01064
O16 0.00036 0.00766 -0.00344
O17 0.01079 -0.00970 -0.00238
O18 -0.01476 0.10466 -0.06905
O19 0.00953 -0.01255 0.01897
O20 0.00152 0.00125 0.00136
O21 0.00249 0.00084 0.00165
O22 -0.00040 0.00036 0.00337
O23 -0.00108 0.00195 0.00367
O24 -0.00423 0.00178 -0.00009
O25 -0.00253 0.00077 -0.00070
O26 -0.00511 -0.00237 0.00256
O27 -0.01770 -0.01827 0.01330
O28 0.00219 -0.00363 -0.00415
O29 0.00012 -0.00168 0.00066
O30 -0.00380 -0.00185 -0.00134
O31 -0.00162 0.00333 -0.00422
O32 0.00151 -0.00334 -0.00133
O33 0.00162 0.00097 -0.00185
O34 -0.00313 -0.00349 0.00084
O35 0.01200 -0.01600 -0.00518
O36 0.00560 -0.00618 0.00211
Si1 0.00442 -0.00286 -0.00267
Si2 -0.00201 -0.00095 -0.00013
Si3 -0.00805 0.00794 0.00870
Ti1 -0.00135 -0.00203 0.00375
Ti2 0.01551 0.00808 -0.00319
Ge1 0.00004 0.00527 -0.00350
Ge2 -0.00381 -0.00307 -0.00591
Ge3 0.01393 -0.00072 -0.00327
Zr1 -0.00246 0.00316 -0.00361
Zr2 0.00122 -0.03951 0.01440
Ba1 0.00020 0.00143 0.00012
Ba2 -0.00068 -0.00154 -0.00052
Ba3 0.00202 0.00441 0.00932
Ba4 0.00166 -0.00665 0.00016
Ba5 -0.00031 0.00044 -0.00135
Ba6 0.00109 -0.00717 0.00169
Ba7 0.00244 -0.00071 -0.00667
Ba8 -0.00103 -0.00011 -0.00163
Ba9 -0.00248 0.00078 -0.00043
Ba10 0.00105 0.00380 0.00059
Ba11 0.00579 0.00677 0.00878
Ba12 -0.00173 0.00539 -0.00110
Pb1 0.00279 -0.02558 0.01075
Pb2 -0.00528 0.00518 0.00658

O18 moved by 0.00236 0.00695 0.01308
O1 -0.00080 -0.00396 0.00471
O2 -0.00687 0.00246 0.02771
O3 0.00049 0.00447 0.00878
O4 -0.00271 -0.00165 0.00114
O5 0.00348 -0.00022 0.00079
O6 -0.00034 0.00010 0.00545
O7 0.00058 0.00101 -0.00376
O8 0.00200 -0.00151 -0.00387
O9 -0.00013 -0.00038 -0.00341
O10 0.01763 -0.00060 0.00385
O11 0.00199 -0.00042 0.00158
O12 0.00151 0.00021 0.00188
O13 -0.00017 -0.00079 0.00101
O14 -0.00284 0.00331 0.01763
O15 -0.00806 -0.00859 -0.00082
O16 0.01955 0.00494 0.00101
O17 -0.00219 0.00124 -0.00456
O18 -0.04496 0.02877 -0.11267
O19 0.00755 -0.00913 0.01402
O20 0.00080 0.00185 0.00172
O21 0.00204 0.00016 0.00155
O22 -0.00235 0.00077 0.00591
O23 -0.00025 0.00086 0.00256
O24 -0.00176 0.00022 0.00192
O25 0.00026 0.00323 -0.00216
O26 -0.00386 0.00572 0.00142
O27 -0.00676 -0.00359 -0.00328
O28 -0.00013 -0.00003 -0.00300
O29 0.00113 -0.00147 -0.00091
O30 -0.00154 0.01101 -0.00020
O31 -0.00327 0.00470 -0.00062
O32 0.00104 -0.00234 -0.00055
O33 0.00162 0.00155 -0.00218
O34 -0.00046 0.00100 0.00145
O35 -0.00241 0.00330 -0.00955
O36 0.00128 -0.00076 0.00014
Si1 0.00767 -0.01096 -0.01177
Si2 -0.00919 -0.00230 0.00047
Si3 -0.00179 0.00091 0.00480
Ti1 -0.00908 -0.00581 0.00290
Ti2 0.00894 -0.00156 -0.00197
Ge1 0.00385 0.00316 -0.01154
Ge2 -0.00260 -0.00207 -0.00444
Ge3 0.00674 -0.01005 0.00043
Zr1 -0.00187 0.00448 -0.00456
Zr2 0.00877 0.00042 0.03095
Ba1 0.00074 0.00031 -0.00218
Ba2 -0.00227 -0.00148 -0.00471
Ba3 -0.00165 -0.00810 0.00138
Ba4 0.00558 0.00193 0.00471
Ba5 -0.00051 0.00254 0.00017
Ba6 0.00102 0.00175 0.00757
Ba7 0.00284 0.00263 -0.00459
Ba8 -0.00164 -0.00132 -0.00614
Ba9 -0.00140 0.00135 0.00124
Ba10 -0.00053 -0.00100 0.00094
Ba11 -0.00282 -0.01075 -0.00058
Ba12 -0.00133 0.00043 -0.00001
Pb1 0.01947 -0.00764 0.04078
Pb2 -0.00006 -0.00234 0.00142

O18 moved by -0.00236 -0.00695 -0.01308
O1 0.00381 -0.00951 -0.00073
O2 0.00233 0.00125 -0.02253
O3 -0.00201 -0.00482 -0.00385
O4 0.00172 0.00006 -0.00297
O5 0.00218 -0.00508 -0.00388
O6 -0.00102 -0.00216 -0.00802
O7 0.00084 -0.00063 0.00234
O8 -0.00250 -0.00147 0.00456
O9 -0.00011 -0.00146 -0.00258
O10 -0.01857 0.00104 -0.00418
O11 -0.00274 -0.00435 -0.00041
O12 -0.00277 0.00084 -0.00214
O13 -0.00105 0.00241 -0.00168
O14 0.00349 -0.00383 -0.01922
O15 0.00559 0.00744 -0.00001
O16 -0.01806 -0.00394 -0.00052
O17 0.00187 -0.00030 0.00669
O18 0.04675 -0.03130 0.11440
O19 -0.00647 0.00976 -0.01371
O20 -0.00132 0.00583 -0.00047
O21 -0.00045 0.00098 -0.00149
O22 0.00355 0.00030 -0.00093
O23 0.00150 0.00313 -0.00487
O24 -0.00197 0.00134 -0.00245
O25 0.00068 0.00095 0.00387
O26 -0.00489 0.00265 0.00604
O27 0.00820 0.00564 0.00546
O28 0.00197 -0.00063 -0.00226
O29 0.00262 -0.00122 -0.00234
O30 -0.00177 0.00353 -0.00353
O31 0.00056 -0.00173 -0.00291
O32 0.00173 -0.00432 -0.00390
O33 -0.00343 -0.00372 0.00078
O34 0.00202 0.00143 0.00022
O35 -0.00008 0.00363 0.01340
O36 0.00255 -0.00234 0.00211
Si1 -0.00615 0.00973 0.00538
Si2 0.00867 0.00703 -0.00189
Si3 -0.00218 0.00134 0.00275
Ti1 0.00728 0.00769 0.00228
Ti2 -0.00210 -0.00489 -0.00492
Ge1 -0.00820 0.01314 0.01087
Ge2 0.00321 -0.00977 0.00764
Ge3 -0.00047 -0.01111 -0.00423
Zr1 -0.00097 0.00101 0.00387
Zr2 -0.00531 -0.00560 -0.03057
Ba1 -0.00019 0.00225 0.00191
Ba2 0.00195 0.00168 0.00501
Ba3 0.00172 0.00907 0.00226
Ba4 -0.00726 -0.00017 -0.00545
Ba5 0.00125 -0.00189 -0.00088
Ba6 -0.00140 -0.00223 -0.00649
Ba7 -0.00097 -0.00541 0.00615
Ba8 0.00143 0.00007 0.00234
Ba9 0.00180 -0.00209 -0.00194
Ba10 0.00061 -0.00107 0.00017
Ba11 0.00342 0.01076 0.00089
Ba12 0.00042 0.00045 -0.00082
Pb1 -0.02055 0.00838 -0.04148
Pb2 -0.00074 0.00228 -0.00115

O19 moved by 0.01500 0.00001 0.00000
O1 0.00416 -0.01026 0.00093
O2 0.00456 -0.01690 -0.00086
O3 -0.00102 0.00088 0.00230
O4 0.00639 -0.00050 -0.00182
O5 0.00426 -0.00372 -0.00181
O6 -0.00130 -0.00181 -0.00305
O7 -0.00051 0.00148 -0.00037
O8 0.00061 -0.00121 -0.00018
O9 0.00020 -0.00262 -0.00455
O10 -0.00553 0.00822 -0.00774
O11 -0.00102 -0.00024 0.00028
O12 0.00101 0.00295 -0.00153
O13 0.00567 -0.00147 0.00157
O14 0.00081 0.00236 -0.00056
O15 -0.00343 -0.00267 -0.00255
O16 0.00437 0.00139 0.00115
O17 0.00188 -0.00192 -0.00007
O18 0.00716 -0.01258 0.01375
O19 -0.15980 0.09017 -0.11342
O20 0.01239 -0.02783 0.00875
O21 0.03255 0.00750 0.01895
O22 -0.00180 0.00471 0.00115
O23 -0.01083 0.00353 0.00482
O24 -0.00061 -0.00169 0.00370
O25 0.00722 0.00226 0.00119
O26 -0.00472 0.00526 0.00471
O27 0.01871 0.00050 0.01083
O28 0.00338 -0.00282 -0.00396
O29 0.00871 -0.00258 -0.00354
O30 0.00136 0.00975 -0.00127
O31 -0.00244 0.00332 -0.00164
O32 0.00202 -0.00173 -0.00041
O33 -0.00171 -0.00117 -0.00226
O34 -0.00023 0.00211 0.00223
O35 -0.00861 0.00853 0.00787
O36 0.00133 -0.00222 -0.00012
Si1 0.00123 -0.00376 -0.00297
Si2 -0.00097 -0.00059 0.00013
Si3 -0.00351 0.00431 0.00667
Ti1 -0.00499 0.00248 0.00115
Ti2 0.00829 -0.00525 -0.00450
Ge1 -0.00806 0.01276 0.00620
Ge2 0.07838 -0.04310 0.05819
Ge3 -0.00943 -0.01443 -0.00246
Zr1 -0.02262 -0.00369 -0.00100
Zr2 0.03147 -0.00670 0.00804
Ba1 0.00151 0.00534 -0.00132
Ba2 0.00650 -0.00600 -0.00111
Ba3 0.00048 0.00141 0.00162
Ba4 -0.00537 0.00312 -0.00052
Ba5 0.00018 0.00053 -0.00380
Ba6 0.00281 0.00006 0.00011
Ba7 0.00994 -0.00234 0.00299
Ba8 -0.00611 0.00180 -0.00280
Ba9 -0.00561 -0.00029 0.00840
Ba10 0.00559 -0.00550 0.00080
Ba11 -0.00054 -0.00090 -0.00196
Ba12 -0.00222 0.00141 0.00003
Pb1 -0.00535 0.00266 -0.00248
Pb2 0.00322 -0.00233 -0.00189

O19 moved by -0.01500 -0.00001 0.00000
O1 -0.00113 -0.00320 0.00304
O2 -0.00899 0.02084 0.00571
O3 -0.00048 -0.00120 0.00263
O4 -0.00733 -0.00104 -0.00001
O5 0.00142 -0.00158 -0.00128
O6 -0.00002 -0.00022 0.00048
O7 0.00194 -0.00111 -0.00105
O8 -0.00115 -0.00175 0.00088
O9 -0.00045 0.00080 -0.00143
O10 0.00438 -0.00779 0.00745
O11 0.00023 -0.00453 0.00087
O12 -0.00232 -0.00186 0.00123
O13 -0.00695 0.00310 -0.00224
O14 -0.00015 -0.00291 -0.00056
O15 0.00099 0.00154 0.00174
O16 -0.00269 -0.00037 -0.00070
O17 -0.00219 0.00286 0.00222
O18 -0.00598 0.01070 -0.01231
O19 0.15945 -0.08727 0.10932
O20 -0.01291 0.03510 -0.00744
O21 -0.03037 -0.00630 -0.01837
O22 0.00297 -0.00368 0.00386
O23 0.01206 0.00052 -0.00740
O24 -0.00312 0.00326 -0.00424
O25 -0.00626 0.00191 0.00045
O26 -0.00401 0.00310 0.00273
O27 -0.01759 0.00147 -0.00877
O28 -0.00154 0.00211 -0.00128
O29 -0.00497 -0.00012 0.00029
O30 -0.00469 0.00464 -0.00247
O31 -0.00032 -0.00032 -0.00190
O32 0.00073 -0.00490 -0.00401
O33 -0.00009 -0.00097 0.00082
O34 0.00176 0.00032 -0.00058
O35 0.00623 -0.00177 -0.00383
O36 0.00250 -0.00090 0.00238
Si1 0.00036 0.00248 -0.00346
Si2 0.00056 0.00531 -0.00153
Si3 -0.00043 -0.00207 0.00085
Ti1 0.00318 -0.00063 0.00405
Ti2 -0.00157 -0.00119 -0.00238
Ge1 0.00364 0.00353 -0.00684
Ge2 -0.07599 0.02858 -0.05046
Ge3 0.01580 -0.00661 -0.00133
Zr1 0.01971 0.00909 0.00027
Zr2 -0.02839 0.00327 -0.00918
Ba1 -0.00095 -0.00281 0.00105
Ba2 -0.00673 0.00626 0.00147
Ba3 -0.00051 -0.00073 0.00178
Ba4 0.00376 -0.00142 -0.00026
Ba5 0.00061 0.00013 0.00308
Ba6 -0.00332 -0.00059 0.00105
Ba7 -0.00904 -0.00051 -0.00091
Ba8 0.00588 -0.00301 -0.00102
Ba9 0.00638 -0.00049 -0.00922
Ba10 -0.00553 0.00340 0.00028
Ba11 0.00118 0.00099 0.00244
Ba12 0.00130 -0.00053 -0.00086
Pb1 0.00513 -0.00315 0.00261
Pb2 -0.00396 0.00225 0.00221

O19 moved by 0.00477 0.01422 0.00000
O1 -0.00119 -0.00274 0.00313
O2 -0.01808 0.01789 0.00639
O3 0.00025 0.00340 0.00264
O4 -0.00162 -0.00220 0.00022
O5 0.00227 -0.00205 -0.00158
O6 -0.00176 -0.00137 0.00164
O7 0.00209 0.00154 -0.00065
O8 0.00303 -0.00059 -0.00181
O9 -0.00169 0.00161 -0.00146
O10 0.01426 0.02028 -0.01449
O11 0.00191 0.00458 0.00115
O12 0.00255 0.00103 0.00146
O13 0.00148 -0.00038 -0.00002
O14 0.00196 -0.00010 -0.00376
O15 0.00048 0.00073 -0.00294
O16 -0.00084 -0.00026 -0.00075
O17 -0.00162 0.00229 0.00188
O18 -0.00518 0.01080 -0.01218
O19 0.03399 -0.12018 0.08392
O20 -0.02644 0.02607 -0.00921
O21 0.00694 -0.00742 0.00660
O22 0.00659 0.00850 -0.00318
O23 -0.00130 -0.00597 -0.01168
O24 -0.00301 0.00233 -0.00405
O25 0.00076 0.00151 0.00078
O26 -0.00348 0.00352 0.00450
O27 -0.00347 -0.00688 0.00395
O28 -0.00026 -0.00012 -0.00085
O29 0.00295 -0.00278 -0.00135
O30 0.00049 0.00707 -0.00052
O31 -0.00087 0.00519 -0.00318
O32 0.00206 -0.00265 -0.00142
O33 -0.00025 -0.00093 -0.00141
O34 0.00010 -0.00026 0.00269
O35 0.00039 -0.00537 -0.00049
O36 0.00139 -0.00230 0.00268
Si1 -0.00473 -0.00561 0.00062
Si2 -0.01208 -0.00604 -0.00300
Si3 0.00029 -0.00045 0.00072
Ti1 0.00018 0.00016 0.00475
Ti2 0.00140 0.00086 -0.00317
Ge1 0.00397 0.00443 -0.00778
Ge2 -0.00346 0.04352 -0.01864
Ge3 0.00300 -0.00750 -0.00348
Zr1 -0.00512 0.00424 -0.00209
Zr2 0.00301 0.02918 -0.01274
Ba1 0.00014 -0.00558 0.00169
Ba2 -0.00259 -0.00608 -0.00834
Ba3 -0.00050 -0.00438 0.00192
Ba4 0.00094 0.00015 0.00002
Ba5 0.00157 0.00008 -0.00007
Ba6 -0.00143 -0.00200 0.00583
Ba7 0.00043 0.00591 0.00064
Ba8 0.00295 -0.00185 -0.00088
Ba9 -0.00063 0.00753 -0.00151
Ba10 -0.00329 -0.00951 -0.00604
Ba11 0.00082 0.00050 0.00032
Ba12 -0.00034 0.00056 -0.00088
Pb1 0.00179 -0.00269 0.00524
Pb2 -0.00119 0.00082 0.00023

O19 moved by -0.00477 -0.01422 0.00000
O1 0.00421 -0.01071 0.00085
O2 0.01336 -0.01394 -0.00150
O3 -0.00179 -0.00371 0.00230
O4 0.00063 0.00061 -0.00204
O5 0.00341 -0.00325 -0.00150
O6 0.00040 -0.00066 -0.00421
O7 -0.00069 -0.00116 -0.00083
O8 -0.00348 -0.00239 0.00247
O9 0.00146 -0.00344 -0.00452
O10 -0.01503 -0.01941 0.01383
O11 -0.00267 -0.00934 0.00004
O12 -0.00379 -0.00001 -0.00169
O13 -0.00275 0.00202 -0.00071
O14 -0.00135 -0.00037 0.00266
O15 -0.00296 -0.00188 0.00208
O16 0.00253 0.00129 0.00120
O17 0.00133 -0.00136 0.00025
O18 0.00638 -0.01260 0.01358
O19 -0.03272 0.11944 -0.08233
O20 0.02633 -0.01852 0.01052
O21 -0.00544 0.00846 -0.00653
O22 -0.00551 -0.00758 0.00830
O23 0.00258 0.01006 0.00914
O24 -0.00071 -0.00076 0.00351
O25 0.00017 0.00267 0.00093
O26 -0.00528 0.00487 0.00295
O27 0.00487 0.00874 -0.00161
O28 0.00212 -0.00053 -0.00438
O29 0.00078 0.00009 -0.00189
O30 -0.00385 0.00738 -0.00321
O31 -0.00187 -0.00220 -0.00030
O32 0.00072 -0.00403 -0.00303
O33 -0.00153 -0.00123 0.00000
O34 0.00145 0.00268 -0.00102
O35 -0.00280 0.01211 0.00449
O36 0.00245 -0.00079 -0.00044
Si1 0.00639 0.00429 -0.00710
Si2 0.01141 0.01074 0.00155
Si3 -0.00427 0.00266 0.00681
Ti1 -0.00201 0.00172 0.00043
Ti2 0.00539 -0.00731 -0.00368
Ge1 -0.00832 0.01188 0.00709
Ge2 0.00435 -0.05480 0.02198
Ge3 0.00334 -0.01364 -0.00031
Zr1 0.00233 0.00134 0.00136
Zr2 -0.00063 -0.03275 0.01122
Ba1 0.00038 0.00813 -0.00198
Ba2 0.00235 0.00650 0.00868
Ba3 0.00051 0.00502 0.00150
Ba4 -0.00255 0.00159 -0.00081
Ba5 -0.00082 0.00058 -0.00059
Ba6 0.00092 0.00147 -0.00463
Ba7 0.00133 -0.00870 0.00098
Ba8 -0.00316 0.00059 -0.00294
Ba9 0.00109 -0.00825 0.00074
Ba10 0.00334 0.00726 0.00709
Ba11 -0.00015 -0.00042 0.00013
Ba12 -0.00057 0.00031 0.00005
Pb1 -0.00199 0.00217 -0.00503
Pb2 0.00037 -0.00089 0.00009

O19 moved by 0.00236 0.00695 0.01308
O1 0.00130 -0.00618 0.00143
O2 -0.00603 0.00364 -0.00816
O3 -0.00099 0.00181 0.00243
O4 0.00146 0.00090 -0.00152
O5 0.00324 -0.00264 -0.00079
O6 -0.00228 0.00103 -0.00033
O7 0.00035 0.00215 0.00412
O8 -0.00071 -0.00228 0.00097
O9 -0.00086 -0.00058 -0.00374
O10 -0.00786 -0.00527 -0.00374
O11 -0.00049 -0.00020 -0.00154
O12 -0.00082 0.00233 -0.00346
O13 0.00124 -0.00043 0.00218
O14 -0.00023 -0.00077 0.00160
O15 -0.00473 -0.00236 0.00233
O16 0.00339 0.00064 0.00122
O17 0.00053 -0.00030 0.00134
O18 0.00837 -0.01600 0.01737
O19 -0.08192 0.05223 -0.18770
O20 -0.00337 0.00084 -0.00971
O21 0.02881 0.00340 0.00795
O22 0.00027 -0.00066 -0.00026
O23 -0.00117 -0.00739 0.04101
O24 0.00036 -0.00343 0.00230
O25 0.00157 0.00270 0.00231
O26 -0.00514 0.00741 0.00630
O27 0.01788 0.00059 0.00443
O28 0.00102 0.00016 -0.00360
O29 0.00405 -0.00272 -0.00627
O30 0.00019 0.00827 -0.00358
O31 -0.00065 0.00213 0.00205
O32 0.00213 -0.00104 -0.00008
O33 -0.00376 -0.00282 0.00071
O34 0.00331 0.00555 0.00492
O35 -0.00534 0.00834 0.03013
O36 0.00056 0.00029 0.00198
Si1 0.00030 -0.00082 -0.00400
Si2 0.00358 0.00279 0.00111
Si3 -0.00138 0.00046 0.00496
Ti1 -0.00217 0.00396 -0.00027
Ti2 0.00821 -0.01213 -0.01195
Ge1 -0.00186 0.00651 0.00087
Ge2 0.04432 -0.02279 0.08797
Ge3 -0.00445 -0.01472 0.00073
Zr1 -0.01387 -0.00331 0.00170
Zr2 0.01109 0.00421 0.02854
Ba1 0.00076 0.00156 0.00031
Ba2 -0.00099 -0.01102 -0.00076
Ba3 -0.00022 0.00032 0.00242
Ba4 -0.00242 0.00243 0.00106
Ba5 -0.00265 0.00015 -0.00571
Ba6 0.00268 0.00574 -0.00468
Ba7 0.00415 0.00119 0.00976
Ba8 -0.00146 0.00081 -0.00134
Ba9 0.00547 0.00017 0.00471
Ba10 -0.00162 -0.01111 0.00188
Ba11 -0.00184 -0.00139 -0.00365
Ba12 -0.00022 -0.00040 -0.00195
Pb1 -0.00293 0.00441 -0.00652
Pb2 0.00387 -0.00636 -0.00982

O19 moved by -0.00236 -0.00695 -0.01308
O1 0.00175 -0.00732 0.00253
O2 0.00169 -0.00011 0.01296
O3 -0.00054 -0.00210 0.00249
O4 -0.00239 -0.00247 -0.00033
O5 0.00243 -0.00266 -0.00232
O6 0.00090 -0.00305 -0.00229
O7 0.00106 -0.00177 -0.00552
O8 0.00018 -0.00070 -0.00026
O9 0.00064 -0.00124 -0.00222
O10 0.00679 0.00564 0.00356
O11 -0.00028 -0.00461 0.00270
O12 -0.00046 -0.00129 0.00318
O13 -0.00248 0.00206 -0.00291
O14 0.00087 0.00028 -0.00276
O15 0.00223 0.00121 -0.00320
O16 -0.00171 0.00038 -0.00076
O17 -0.00084 0.00125 0.00083
O18 -0.00722 0.01420 -0.01608
O19 0.08055 -0.04937 0.18570
O20 0.00271 0.00708 0.01088
O21 -0.02684 -0.00231 -0.00780
O22 0.00090 0.00178 0.00525
O23 0.00236 0.01108 -0.04242
O24 -0.00406 0.00498 -0.00285
O25 -0.00065 0.00146 -0.00062
O26 -0.00365 0.00099 0.00116
O27 -0.01671 0.00134 -0.00216
O28 0.00083 -0.00083 -0.00162
O29 -0.00030 0.00001 0.00303
O30 -0.00353 0.00616 -0.00013
O31 -0.00212 0.00095 -0.00565
O32 0.00067 -0.00563 -0.00438
O33 0.00203 0.00068 -0.00211
O34 -0.00179 -0.00314 -0.00327
O35 0.00298 -0.00161 -0.02676
O36 0.00332 -0.00343 0.00031
Si1 0.00131 -0.00054 -0.00240
Si2 -0.00405 0.00198 -0.00251
Si3 -0.00260 0.00177 0.00251
Ti1 0.00033 -0.00209 0.00545
Ti2 -0.00134 0.00560 0.00501
Ge1 -0.00256 0.00983 -0.00139
Ge2 -0.04081 0.00771 -0.08170
Ge3 0.01083 -0.00636 -0.00456
Zr1 0.01097 0.00882 -0.00240
Zr2 -0.00856 -0.00694 -0.02989
Ba1 -0.00023 0.00095 -0.00057
Ba2 0.00079 0.01134 0.00124
Ba3 0.00022 0.00036 0.00096
Ba4 0.00080 -0.00071 -0.00187
Ba5 0.00337 0.00052 0.00500
Ba6 -0.00319 -0.00625 0.00582
Ba7 -0.00231 -0.00398 -0.00814
Ba8 0.00126 -0.00204 -0.00246
Ba9 -0.00499 -0.00090 -0.00553
Ba10 0.00166 0.00889 -0.00098
Ba11 0.00254 0.00146 0.00413
Ba12 -0.00069 0.00128 0.00113
Pb1 0.00274 -0.00494 0.00673
Pb2 -0.00476 0.00637 0.01021

O20 moved by 0.01500 0.00001 0.00000
O1 0.00174 -0.01120 0.00165
O2 0.00046 -0.00181 0.00131
O3 0.00460 0.00010 0.00227
O4 0.00126 -0.00050 -0.00078
O5 0.00245 -0.00410 -0.00075
O6 0.00048 -0.00227 -0.00108
O7 0.00119 0.00067 -0.00011
O8 -0.00142 -0.00057 0.00075
O9 -0.00395 -0.00313 -0.00399
O10 -0.00311 -0.00028 0.00070
O11 -0.00069 0.00047 0.00073
O12 -0.00138 0.00288 -0.00109
O13 0.00122 0.00168 0.00140
O14 0.00619 -0.00110 -0.00158
O15 0.00074 -0.00048 -0.00091
O16 0.00194 0.00074 0.00101
O17 0.00020 -0.00172 -0.00047
O18 0.00233 -0.00336 0.00292
O19 0.01323 -0.03160 0.01139
O20 -0.11575 0.10394 0.05547
O21 -0.00031 0.02146 0.00732
O22 0.01944 0.00793 -0.00511
O23 0.00015 -0.00345 -0.00698
O24 -0.00583 -0.00055 0.00540
O25 0.00228 0.00204 0.00046
O26 -0.00225 0.00306 0.00376
O27 0.00428 0.00136 0.00167
O28 0.00750 -0.00505 -0.01336
O29 0.00496 -0.00002 -0.00266
O30 0.00276 0.00710 -0.00272
O31 -0.00117 0.00353 -0.00356
O32 0.00125 -0.00076 -0.00128
O33 -0.00263 -0.00141 -0.00237
O34 -0.00039 0.00074 0.00112
O35 -0.00287 0.00365 0.00433
O36 -0.00097 -0.00129 -0.00052
Si1 -0.00716 -0.00520 0.00203
Si2 0.00298 0.00027 -0.00086
Si3 0.00297 0.00677 0.00997
Ti1 -0.00107 0.00186 0.00094
Ti2 0.00083 0.00009 -0.00186
Ge1 -0.00520 0.01119 -0.00006
Ge2 0.07630 -0.09550 -0.05134
Ge3 -0.00226 -0.01095 -0.00040
Zr1 -0.00774 -0.00378 -0.00151
Zr2 -0.00302 0.00629 -0.01042
Ba1 0.00732 0.00416 -0.00204
Ba2 0.00178 0.00072 0.00091
Ba3 -0.00319 0.00158 0.00239
Ba4 -0.00155 0.00119 -0.00032
Ba5 0.00285 -0.00059 -0.00165
Ba6 0.00078 -0.00154 0.00255
Ba7 -0.00533 0.00051 0.00201
Ba8 -0.00025 0.00346 -0.00164
Ba9 0.00588 -0.00351 0.00361
Ba10 0.00033 -0.00482 -0.00551
Ba11 -0.00127 0.00090 -0.00063
Ba12 -0.00162 0.00083 0.00045
Pb1 -0.00381 0.00063 -0.00102
Pb2 0.00351 -0.00126 0.00005

O20 moved by -0.01500 -0.00001 0.00000
O1 0.00126 -0.00233 0.00232
O2 -0.00496 0.00560 0.00355
O3 -0.00609 -0.00048 0.00267
O4 -0.00226 -0.00110 -0.00104
O5 0.00319 -0.00119 -0.00230
O6 -0.00183 0.00024 -0.00150
O7 0.00023 -0.00029 -0.00131
O8 0.00091 -0.00240 -0.00006
O9 0.00367 0.00131 -0.00198
O10 0.00211 0.00080 -0.00101
O11 -0.00006 -0.00525 0.00044
O12 0.00010 -0.00184 0.00085
O13 -0.00250 0.00002 -0.00213
O14 -0.00552 0.00062 0.00051
O15 -0.00323 -0.00067 0.00005
O16 -0.00028 0.00029 -0.00054
O17 -0.00052 0.00266 0.00261
O18 -0.00112 0.00152 -0.00150
O19 -0.01207 0.03253 -0.01114
O20 0.11396 -0.09811 -0.05520
O21 0.00164 -0.02045 -0.00730
O22 -0.01869 -0.00702 0.01026
O23 0.00113 0.00751 0.00473
O24 0.00205 0.00215 -0.00608
O25 -0.00136 0.00213 0.00122
O26 -0.00651 0.00533 0.00368
O27 -0.00295 0.00054 0.00062
O28 -0.00556 0.00431 0.00795
O29 -0.00123 -0.00264 -0.00057
O30 -0.00608 0.00735 -0.00104
O31 -0.00156 -0.00055 0.00003
O32 0.00152 -0.00591 -0.00320
O33 0.00087 -0.00074 0.00096
O34 0.00193 0.00168 0.00052
O35 0.00048 0.00308 -0.00051
O36 0.00481 -0.00182 0.00279
Si1 0.00873 0.00391 -0.00850
Si2 -0.00354 0.00446 -0.00059
Si3 -0.00689 -0.00452 -0.00243
Ti1 -0.00070 -0.00004 0.00425
Ti2 0.00598 -0.00658 -0.00503
Ge1 0.00083 0.00516 -0.00061
Ge2 -0.07456 0.08550 0.05575
Ge3 0.00861 -0.01018 -0.00339
Zr1 0.00505 0.00928 0.00079
Zr2 0.00613 -0.01036 0.01014
Ba1 -0.00668 -0.00162 0.00175
Ba2 -0.00212 -0.00049 -0.00061
Ba3 0.00316 -0.00090 0.00103
Ba4 -0.00004 0.00053 -0.00047
Ba5 -0.00211 0.00125 0.00097
Ba6 -0.00131 0.00103 -0.00140
Ba7 0.00720 -0.00331 -0.00046
Ba8 0.00082 -0.00481 -0.00189
Ba9 -0.00540 0.00284 -0.00443
Ba10 -0.00054 0.00274 0.00642
Ba11 0.00194 -0.00081 0.00108
Ba12 0.00071 0.00004 -0.00126
Pb1 0.00362 -0.00119 0.00119
Pb2 -0.00436 0.00124 0.00032

O20 moved by 0.00477 0.01422 0.00000
O1 -0.00256 -0.00423 0.00201
O2 -0.00479 0.00588 0.00341
O3 0.00101 0.00158 0.00226
O4 0.00243 0.00376 -0.00094
O5 0.00113 -0.00279 -0.00364
O6 -0.00128 0.00011 -0.00090
O7 0.00109 0.00054 0.00120
O8 0.00045 0.00010 0.00004
O9 -0.00424 0.00714 0.00913
O10 0.00093 0.00414 -0.00104
O11 0.00203 0.00184 0.00278
O12 0.00098 0.00683 -0.00130
O13 0.00195 -0.00078 0.00300
O14 0.00275 -0.00213 -0.00314
O15 -0.00115 -0.00010 0.00037
O16 -0.00028 -0.00025 0.00001
O17 -0.00251 0.00142 0.00350
O18 -0.00102 0.00161 -0.00212
O19 -0.02545 0.02240 -0.01145
O20 0.06271 -0.30373 -0.11339
O21 0.02452 0.04450 0.01988
O22 0.01489 0.00065 -0.00205
O23 -0.00293 0.00070 0.00287
O24 -0.00488 -0.00265 -0.00577
O25 0.00198 0.00170 -0.00091
O26 -0.00407 0.00459 0.00484
O27 -0.00109 0.00045 0.00009
O28 -0.00192 -0.00422 -0.00151
O29 0.00518 -0.00206 -0.00318
O30 -0.00021 0.00527 -0.00174
O31 0.00034 0.00355 -0.00473
O32 0.00343 0.00649 -0.00185
O33 -0.00031 -0.00046 -0.00504
O34 0.00089 0.00187 0.00196
O35 -0.00136 0.00135 -0.00129
O36 0.00150 -0.00444 0.00302
Si1 -0.00479 -0.00349 0.00049
Si2 -0.00158 -0.00394 -0.00157
Si3 0.00564 0.00449 -0.00351
Ti1 -0.00019 -0.00018 0.00638
Ti2 0.00402 -0.00503 -0.00636
Ge1 -0.00027 0.00355 -0.00046
Ge2 -0.06626 0.20399 0.10942
Ge3 0.00203 -0.00730 -0.00076
Zr1 -0.02106 -0.01200 -0.00255
Zr2 0.00681 -0.00990 0.01111
Ba1 0.00707 0.02095 -0.00696
Ba2 0.00058 -0.00668 -0.00066
Ba3 -0.00044 -0.00044 0.00105
Ba4 0.00021 -0.00276 -0.00100
Ba5 0.00006 0.00108 -0.00532
Ba6 -0.00070 0.00114 0.00247
Ba7 0.00268 0.00167 -0.00040
Ba8 0.00179 0.00593 -0.00129
Ba9 -0.00172 0.00456 0.00696
Ba10 -0.00327 0.00369 -0.00436
Ba11 0.00048 -0.00013 0.00117
Ba12 -0.00022 -0.00011 -0.00008
Pb1 0.00016 0.00076 -0.00055
Pb2 -0.00115 -0.00043 0.00239

O20 moved by -0.00477 -0.01422 0.00000
O1 0.00565 -0.00923 0.00196
O2 0.00031 -0.00209 0.00144
O3 -0.00254 -0.00187 0.00268
O4 -0.00332 -0.00535 -0.00088
O5 0.00456 -0.00246 0.00060
O6 -0.00005 -0.00216 -0.00166
O7 0.00033 -0.00015 -0.00261
O8 -0.00096 -0.00307 0.00062
O9 0.00405 -0.00907 -0.01533
O10 -0.00197 -0.00364 0.00071
O11 -0.00284 -0.00659 -0.00166
O12 -0.00228 -0.00581 0.00098
O13 -0.00318 0.00237 -0.00368
O14 -0.00213 0.00164 0.00199
O15 -0.00133 -0.00106 -0.00123
O16 0.00197 0.00128 0.00043
O17 0.00222 -0.00047 -0.00135
O18 0.00222 -0.00345 0.00353
O19 0.02618 -0.02181 0.01172
O20 -0.05619 0.30316 0.10626
O21 -0.02242 -0.04232 -0.01924
O22 -0.01379 0.00052 0.00706
O23 0.00422 0.00319 -0.00529
O24 0.00114 0.00431 0.00502
O25 -0.00104 0.00246 0.00260
O26 -0.00468 0.00379 0.00261
O27 0.00242 0.00143 0.00220
O28 0.00374 0.00360 -0.00367
O29 -0.00142 -0.00069 -0.00010
O30 -0.00312 0.00915 -0.00198
O31 -0.00315 -0.00051 0.00118
O32 -0.00068 -0.01322 -0.00249
O33 -0.00143 -0.00166 0.00364
O34 0.00061 0.00053 -0.00030
O35 -0.00104 0.00538 0.00512
O36 0.00236 0.00133 -0.00071
Si1 0.00644 0.00213 -0.00689
Si2 0.00109 0.00866 0.00019
Si3 -0.00966 -0.00233 0.01103
Ti1 -0.00162 0.00194 -0.00118
Ti2 0.00278 -0.00140 -0.00051
Ge1 -0.00417 0.01277 -0.00020
Ge2 0.06016 -0.20669 -0.09836
Ge3 0.00431 -0.01376 -0.00304
Zr1 0.01805 0.01755 0.00185
Zr2 -0.00369 0.00586 -0.01140
Ba1 -0.00690 -0.02050 0.00749
Ba2 -0.00083 0.00688 0.00097
Ba3 0.00043 0.00108 0.00235
Ba4 -0.00184 0.00451 0.00025
Ba5 0.00072 -0.00039 0.00462
Ba6 0.00019 -0.00168 -0.00128
Ba7 -0.00086 -0.00439 0.00195
Ba8 -0.00198 -0.00725 -0.00253
Ba9 0.00228 -0.00493 -0.00796
Ba10 0.00324 -0.00585 0.00533
Ba11 0.00019 0.00021 -0.00071
Ba12 -0.00072 0.00099 -0.00078
Pb1 -0.00038 -0.00127 0.00075
Pb2 0.00038 0.00039 -0.00212

O20 moved by 0.00236 0.00695 0.01308
O1 -0.00027 -0.00561 0.00019
O2 -0.00257 0.00253 0.00186
O3 0.00007 0.00008 0.00186
O4 0.00230 0.00189 -0.00139
O5 0.00410 -0.00597 -0.00408
O6 -0.00110 -0.00022 -0.00126
O7 0.00123 0.00143 0.00265
O8 -0.00020 -0.00085 0.00228
O9 -0.00333 0.01273 0.00703
O10 0.00032 0.00076 -0.00034
O11 0.00082 0.00144 0.00041
O12 -0.00035 0.00383 -0.00308
O13 0.00160 0.00011 0.00212
O14 0.00156 -0.00117 -0.00149
O15 -0.00225 -0.00018 0.00095
O16 0.00288 0.00138 0.00162
O17 -0.00294 0.00347 0.00507
O18 0.00015 -0.00048 0.00079
O19 -0.00493 -0.00053 -0.01099
O20 0.08068 -0.26912 -0.18359
O21 0.02108 0.03845 0.00786
O22 0.00350 -0.00054 -0.00220
O23 -0.00623 0.00871 0.00474
O24 0.00266 -0.00908 0.02186
O25 -0.00031 0.00112 0.00224
O26 -0.00451 0.00562 0.00631
O27 0.00038 0.00050 0.00069
O28 -0.00894 0.00134 0.00247
O29 0.00314 -0.00272 -0.00486
O30 -0.00015 0.00581 -0.00308
O31 -0.00077 0.00203 -0.00257
O32 0.00245 0.00200 -0.00022
O33 -0.00325 -0.00366 0.00095
O34 0.00166 0.00271 0.00283
O35 -0.00058 0.00129 0.00270
O36 0.00178 -0.00260 0.00769
Si1 -0.00138 -0.00123 -0.00214
Si2 0.00015 -0.00112 -0.00075
Si3 0.00604 -0.00354 -0.00758
Ti1 -0.00514 0.00992 -0.00233
Ti2 0.00529 -0.00802 -0.00964
Ge1 -0.00223 0.00645 0.00138
Ge2 -0.08145 0.21315 0.15236
Ge3 0.00334 -0.00807 -0.00103
Zr1 -0.01748 -0.00690 0.00065
Zr2 0.00158 -0.00194 0.00291
Ba1 0.00165 0.00434 0.00513
Ba2 0.00105 -0.00433 0.00113
Ba3 0.00015 -0.00103 0.00183
Ba4 0.00001 -0.00204 -0.00074
Ba5 -0.00113 -0.00216 -0.00711
Ba6 0.00184 0.00143 -0.00190
Ba7 0.00264 -0.00014 0.00268
Ba8 0.00169 0.00307 0.00550
Ba9 0.00258 0.00537 0.00230
Ba10 -0.00734 -0.00155 -0.00163
Ba11 -0.00049 0.00049 -0.00058
Ba12 0.00035 0.00088 -0.00240
Pb1 -0.00041 -0.00086 -0.00243
Pb2 -0.00099 0.00132 -0.00363

O20 moved by -0.00236 -0.00695 -0.01308
O1 0.00329 -0.00782 0.00379
O2 -0.00193 0.00126 0.00299
O3 -0.00159 -0.00037 0.00308
O4 -0.00322 -0.00344 -0.00045
O5 0.00159 0.00066 0.00094
O6 -0.00026 -0.00180 -0.00133
O7 0.00018 -0.00105 -0.00405
O8 -0.00031 -0.00214 -0.00158
O9 0.00312 -0.01484 -0.01315
O10 -0.00133 -0.00026 0.00003
O11 -0.00158 -0.00622 0.00079
O12 -0.00092 -0.00275 0.00280
O13 -0.00284 0.00151 -0.00283
O14 -0.00093 0.00065 0.00032
O15 -0.00028 -0.00098 -0.00180
O16 -0.00117 -0.00034 -0.00117
O17 0.00265 -0.00253 -0.00291
O18 0.00106 -0.00137 0.00063
O19 0.00612 0.00087 0.01128
O20 -0.07367 0.26153 0.17835
O21 -0.01896 -0.03633 -0.00773
O22 -0.00225 0.00162 0.00719
O23 0.00728 -0.00447 -0.00689
O24 -0.00630 0.01042 -0.02202
O25 0.00123 0.00304 -0.00054
O26 -0.00428 0.00279 0.00115
O27 0.00095 0.00139 0.00160
O28 0.01093 -0.00200 -0.00772
O29 0.00060 -0.00001 0.00159
O30 -0.00321 0.00862 -0.00062
O31 -0.00200 0.00101 -0.00102
O32 0.00033 -0.00862 -0.00423
O33 0.00148 0.00150 -0.00233
O34 -0.00012 -0.00027 -0.00118
O35 -0.00182 0.00548 0.00113
O36 0.00211 -0.00053 -0.00548
Si1 0.00299 -0.00012 -0.00426
Si2 -0.00067 0.00585 -0.00068
Si3 -0.01008 0.00584 0.01511
Ti1 0.00327 -0.00799 0.00751
Ti2 0.00157 0.00146 0.00270
Ge1 -0.00215 0.00985 -0.00201
Ge2 0.07406 -0.21028 -0.14261
Ge3 0.00301 -0.01304 -0.00279
Zr1 0.01447 0.01234 -0.00134
Zr2 0.00152 -0.00212 -0.00326
Ba1 -0.00107 -0.00179 -0.00537
Ba2 -0.00134 0.00448 -0.00080
Ba3 -0.00015 0.00169 0.00154
Ba4 -0.00162 0.00376 -0.00005
Ba5 0.00185 0.00283 0.00638
Ba6 -0.00232 -0.00191 0.00305
Ba7 -0.00075 -0.00260 -0.00110
Ba8 -0.00182 -0.00436 -0.00931
Ba9 -0.00217 -0.00607 -0.00312
Ba10 0.00717 -0.00056 0.00244
Ba11 0.00116 -0.00043 0.00106
Ba12 -0.00126 -0.00001 0.00158
Pb1 0.00020 0.00037 0.00264
Pb2 0.00017 -0.00140 0.00402

O21 moved by 0.01500 0.00001 0.00000
O1 0.00326 -0.00407 0.00046
O2 0.00466 -0.00155 -0.00034
O3 0.00190 -0.00362 0.00230
O4 0.03840 0.02024 -0.00284
O5 0.00229 -0.00075 -0.00042
O6 0.00630 -0.00235 0.00073
O7 0.00148 -0.00113 -0.00250
O8 -0.00230 -0.00062 -0.00262
O9 -0.00181 0.00186 -0.00128
O10 -0.00499 -0.00251 0.00046
O11 -0.00327 0.00052 0.00053
O12 -0.00724 0.01664 -0.01722
O13 0.02471 -0.01537 0.02755
O14 0.00396 -0.00291 -0.00249
O15 0.00955 0.00060 -0.00136
O16 -0.00136 -0.00233 0.00083
O17 -0.00083 0.00139 0.00341
O18 0.00336 -0.00362 0.00306
O19 0.03178 -0.00382 0.02833
O20 -0.00107 0.02898 0.01045
O21 -0.35420 -0.17705 -0.01813
O22 0.00445 0.00359 0.00189
O23 0.04205 0.01070 -0.02834
O24 -0.00663 0.00617 -0.00520
O25 0.00047 0.00199 -0.00204
O26 -0.00142 0.00176 0.00260
O27 0.00958 0.00158 0.00078
O28 -0.00110 -0.00022 -0.00220
O29 0.02038 -0.01177 -0.02354
O30 0.00208 0.00418 -0.00258
O31 -0.00255 0.00269 -0.00332
O32 -0.00529 0.01831 0.01481
O33 -0.00071 0.00175 0.00034
O34 -0.00257 -0.00228 -0.00151
O35 -0.00172 0.00400 0.00471
O36 0.00080 -0.00173 0.00330
Si1 -0.00210 -0.00065 0.00010
Si2 0.01046 -0.00173 0.00667
Si3 0.00117 -0.00029 0.00089
Ti1 0.00359 -0.00275 0.00546
Ti2 -0.00506 0.00707 0.00468
Ge1 -0.01749 0.00189 0.00115
Ge2 0.13498 0.06558 0.01164
Ge3 -0.00676 -0.00450 0.00893
Zr1 0.07455 0.03342 -0.00239
Zr2 -0.00885 0.01149 -0.01531
Ba1 0.00112 -0.00848 0.00207
Ba2 0.00605 0.00591 0.00074
Ba3 -0.00166 0.00116 0.00179
Ba4 -0.00291 -0.00124 0.00323
Ba5 0.01177 0.00078 0.00143
Ba6 -0.00101 -0.00501 0.00518
Ba7 -0.01511 0.00149 0.00009
Ba8 0.00261 0.00733 -0.00033
Ba9 0.01183 0.00179 -0.00134
Ba10 -0.00270 -0.00440 -0.00242
Ba11 -0.00139 0.00079 0.00007
Ba12 -0.00355 -0.00128 -0.00431
Pb1 -0.00947 0.00713 -0.00967
Pb2 0.00753 -0.00473 -0.00699

O21 moved by -0.01500 -0.00001 0.00000
O1 -0.00022 -0.00929 0.00350
O2 -0.00909 0.00537 0.00516
O3 -0.00342 0.00328 0.00263
O4 -0.03854 -0.02140 0.00098
O5 0.00336 -0.00450 -0.00264
O6 -0.00756 0.00035 -0.00327
O7 -0.00001 0.00150 0.00112
O8 0.00180 -0.00232 0.00328
O9 0.00154 -0.00365 -0.00469
O10 0.00403 0.00302 -0.00078
O11 0.00251 -0.00528 0.00063
O12 0.00565 -0.01556 0.01682
O13 -0.02559 0.01658 -0.02765
O14 -0.00328 0.00235 0.00132
O15 -0.01196 -0.00171 0.00053
O16 0.00296 0.00332 -0.00037
O17 0.00047 -0.00040 -0.00120
O18 -0.00216 0.00178 -0.00167
O19 -0.03116 0.00428 -0.02843
O20 0.00088 -0.02120 -0.00918
O21 0.36120 0.18394 0.01987
O22 -0.00327 -0.00254 0.00311
O23 -0.04158 -0.00693 0.02670
O24 0.00292 -0.00446 0.00455
O25 0.00042 0.00219 0.00368
O26 -0.00733 0.00663 0.00486
O27 -0.00823 0.00032 0.00146
O28 0.00291 -0.00043 -0.00302
O29 -0.01639 0.00882 0.01986
O30 -0.00539 0.01020 -0.00115
O31 -0.00021 0.00033 -0.00026
O32 0.00774 -0.02486 -0.01907
O33 -0.00104 -0.00388 -0.00170
O34 0.00414 0.00466 0.00313
O35 -0.00065 0.00270 -0.00092
O36 0.00305 -0.00140 -0.00101
Si1 0.00370 -0.00065 -0.00650
Si2 -0.01100 0.00645 -0.00808
Si3 -0.00508 0.00248 0.00659
Ti1 -0.00531 0.00453 -0.00022
Ti2 0.01179 -0.01360 -0.01165
Ge1 0.01295 0.01428 -0.00179
Ge2 -0.14738 -0.08805 -0.01033
Ge3 0.01305 -0.01650 -0.01259
Zr1 -0.06956 -0.02306 0.00151
Zr2 0.01191 -0.01559 0.01512
Ba1 -0.00057 0.01092 -0.00232
Ba2 -0.00663 -0.00536 -0.00045
Ba3 0.00163 -0.00051 0.00160
Ba4 0.00133 0.00292 -0.00395
Ba5 -0.01103 -0.00015 -0.00195
Ba6 0.00046 0.00452 -0.00402
Ba7 0.01693 -0.00418 0.00147
Ba8 -0.00267 -0.00867 -0.00350
Ba9 -0.01138 -0.00251 0.00044
Ba10 0.00274 0.00237 0.00350
Ba11 0.00205 -0.00071 0.00041
Ba12 0.00265 0.00211 0.00342
Pb1 0.00925 -0.00755 0.00976
Pb2 -0.00836 0.00470 0.00732

O21 moved by 0.00477 0.01422 0.00000
O1 0.00232 -0.00139 0.00106
O2 0.00029 -0.00063 -0.00097
O3 -0.00152 0.00442 0.00223
O4 0.03110 0.01691 -0.00261
O5 0.00177 0.00081 -0.00036
O6 0.00152 -0.00172 0.00157
O7 0.00143 -0.00098 -0.00185
O8 -0.00096 -0.00098 -0.00499
O9 -0.00112 0.00353 -0.00033
O10 -0.00498 -0.00231 -0.00255
O11 -0.00219 0.00292 -0.00111
O12 0.00379 0.02326 -0.02418
O13 0.00742 -0.01490 0.01353
O14 0.00150 -0.00063 -0.00178
O15 0.00412 -0.00074 -0.00140
O16 -0.00162 -0.00126 -0.00069
O17 -0.00095 0.00151 0.00264
O18 0.00178 -0.00214 0.00115
O19 0.01715 -0.01111 0.01653
O20 0.01910 0.04804 0.02095
O21 -0.27979 -0.23355 -0.02312
O22 0.00561 0.00390 0.00120
O23 0.02679 -0.00249 -0.01836
O24 -0.00421 0.01058 -0.01057
O25 -0.00007 0.00218 -0.00066
O26 -0.00282 0.00266 0.00386
O27 0.00401 0.00039 0.00122
O28 -0.00107 0.00068 0.00001
O29 0.00735 -0.01232 -0.01226
O30 -0.00005 0.00559 -0.00186
O31 -0.00203 0.00515 -0.00237
O32 0.00476 0.02195 0.01741
O33 0.00174 0.00309 0.00096
O34 -0.00345 -0.00179 0.00337
O35 -0.00111 0.00338 0.00374
O36 0.00214 -0.00269 0.00501
Si1 -0.00200 -0.00469 -0.00099
Si2 0.00978 -0.00386 0.01192
Si3 0.00007 -0.00060 -0.00130
Ti1 0.00325 -0.00577 0.00808
Ti2 0.00072 0.00657 0.00089
Ge1 -0.01134 0.00096 0.00117
Ge2 0.11003 0.10142 0.01493
Ge3 -0.00100 -0.00725 0.00276
Zr1 0.04941 0.04804 -0.00157
Zr2 -0.00221 0.00819 -0.00690
Ba1 -0.00196 -0.01379 0.00317
Ba2 0.00559 0.00562 -0.00013
Ba3 0.00015 -0.00070 0.00246
Ba4 -0.00341 -0.00080 0.00351
Ba5 0.00573 0.00575 0.00256
Ba6 -0.00185 -0.00353 0.00495
Ba7 -0.00836 0.00195 0.00006
Ba8 0.00992 -0.00572 -0.00176
Ba9 0.00659 0.00755 -0.00465
Ba10 -0.00464 -0.00411 -0.00381
Ba11 0.00054 -0.00072 -0.00057
Ba12 -0.00310 -0.00051 -0.00442
Pb1 -0.00393 0.00303 -0.00421
Pb2 0.00428 -0.00630 -0.01054

O21 moved by -0.00477 -0.01422 0.00000
O1 0.00073 -0.01203 0.00290
O2 -0.00474 0.00442 0.00579
O3 0.00001 -0.00474 0.00271
O4 -0.03161 -0.01818 0.00077
O5 0.00391 -0.00610 -0.00271
O6 -0.00282 -0.00032 -0.00412
O7 0.00000 0.00136 0.00043
O8 0.00045 -0.00198 0.00562
O9 0.00089 -0.00536 -0.00569
O10 0.00394 0.00279 0.00223
O11 0.00139 -0.00766 0.00226
O12 -0.00502 -0.02185 0.02340
O13 -0.00886 0.01636 -0.01425
O14 -0.00086 0.00014 0.00065
O15 -0.00662 -0.00043 0.00054
O16 0.00332 0.00230 0.00114
O17 0.00065 -0.00058 -0.00050
O18 -0.00057 0.00030 0.00026
O19 -0.01599 0.01175 -0.01615
O20 -0.02000 -0.04141 -0.02038
O21 0.28971 0.23966 0.02551
O22 -0.00448 -0.00282 0.00383
O23 -0.02570 0.00670 0.01619
O24 0.00049 -0.00907 0.01011
O25 0.00100 0.00199 0.00237
O26 -0.00593 0.00572 0.00359
O27 -0.00269 0.00149 0.00109
O28 0.00292 -0.00133 -0.00526
O29 -0.00375 0.00949 0.00901
O30 -0.00328 0.00885 -0.00187
O31 -0.00076 -0.00211 -0.00120
O32 -0.00192 -0.02819 -0.02147
O33 -0.00350 -0.00522 -0.00231
O34 0.00496 0.00416 -0.00174
O35 -0.00129 0.00336 0.00010
O36 0.00172 -0.00043 -0.00273
Si1 0.00363 0.00336 -0.00543
Si2 -0.01018 0.00857 -0.01324
Si3 -0.00406 0.00284 0.00885
Ti1 -0.00510 0.00764 -0.00292
Ti2 0.00608 -0.01302 -0.00779
Ge1 0.00684 0.01533 -0.00181
Ge2 -0.12280 -0.12044 -0.01340
Ge3 0.00734 -0.01388 -0.00659
Zr1 -0.04668 -0.04051 0.00090
Zr2 0.00530 -0.01220 0.00660
Ba1 0.00253 0.01632 -0.00345
Ba2 -0.00613 -0.00500 0.00043
Ba3 -0.00017 0.00135 0.00095
Ba4 0.00178 0.00253 -0.00425
Ba5 -0.00499 -0.00514 -0.00317
Ba6 0.00136 0.00299 -0.00378
Ba7 0.01020 -0.00467 0.00149
Ba8 -0.01017 0.00436 -0.00206
Ba9 -0.00620 -0.00833 0.00380
Ba10 0.00476 0.00205 0.00492
Ba11 0.00012 0.00079 0.00103
Ba12 0.00215 0.00140 0.00355
Pb1 0.00372 -0.00359 0.00443
Pb2 -0.00502 0.00623 0.01080

O21 moved by 0.00236 0.00695 0.01308
O1 0.00181 -0.00415 0.00112
O2 -0.00027 -0.00064 -0.00023
O3 -0.00117 0.00205 0.00196
O4 0.01595 0.00853 -0.00235
O5 0.00269 -0.00164 -0.00149
O6 0.00038 -0.00064 -0.00080
O7 -0.00075 -0.00002 0.00035
O8 -0.00182 -0.00373 0.00205
O9 -0.00061 0.00183 0.00047
O10 -0.00181 -0.00307 0.00048
O11 -0.00029 -0.00137 0.00023
O12 -0.00501 -0.00111 -0.00635
O13 0.01475 -0.00819 0.00906
O14 0.00145 -0.00141 -0.00200
O15 0.00104 -0.00043 -0.00008
O16 0.00032 -0.00174 0.00087
O17 -0.00027 0.00174 0.00392
O18 0.00207 -0.00330 0.00323
O19 0.02481 -0.00472 0.01282
O20 0.01551 0.04118 0.00892
O21 -0.15393 -0.13091 -0.07391
O22 0.00386 0.00210 0.00057
O23 -0.00530 -0.00566 -0.00869
O24 -0.00330 -0.00092 -0.00378
O25 -0.00099 0.00210 0.00239
O26 -0.00453 0.00499 0.00528
O27 0.00264 0.00052 0.00241
O28 -0.00043 0.00259 -0.00032
O29 -0.00380 -0.00640 -0.00495
O30 -0.00133 0.00753 -0.00174
O31 -0.00187 0.00367 -0.00257
O32 0.00813 0.01811 0.00801
O33 -0.00020 -0.00016 0.00422
O34 -0.00247 0.00270 0.00322
O35 -0.00086 0.00438 0.00553
O36 0.00313 0.00012 0.00579
Si1 -0.00095 -0.00238 -0.00080
Si2 0.00290 0.00333 -0.00069
Si3 -0.00159 -0.00199 -0.00153
Ti1 0.00075 0.00213 0.00249
Ti2 0.00491 -0.00188 -0.00378
Ge1 -0.00696 0.00466 0.00243
Ge2 0.06827 0.05927 0.04206
Ge3 0.00279 -0.01166 -0.00259
Zr1 0.02229 0.02463 0.01935
Zr2 -0.00425 0.00803 -0.01015
Ba1 -0.00076 -0.00749 0.00357
Ba2 0.00265 0.00234 0.00578
Ba3 0.00002 -0.00013 0.00121
Ba4 -0.00112 0.00138 -0.00026
Ba5 0.00426 0.00522 -0.00480
Ba6 -0.00005 0.00060 0.00074
Ba7 -0.00342 0.00017 0.00454
Ba8 0.00575 -0.00353 0.00180
Ba9 0.00429 0.00229 -0.01031
Ba10 -0.00326 -0.00419 -0.00371
Ba11 0.00040 -0.00068 -0.00091
Ba12 -0.00233 -0.00137 -0.00363
Pb1 -0.00402 0.00448 -0.00536
Pb2 0.00188 -0.00718 -0.00913

O21 moved by -0.00236 -0.00695 -0.01308
O1 0.00123 -0.00932 0.00286
O2 -0.00425 0.00446 0.00510
O3 -0.00035 -0.00238 0.00298
O4 -0.01691 -0.01009 0.00057
O5 0.00300 -0.00366 -0.00160
O6 -0.00172 -0.00140 -0.00179
O7 0.00214 0.00041 -0.00177
O8 0.00130 0.00074 -0.00131
O9 0.00037 -0.00366 -0.00644
O10 0.00080 0.00362 -0.00079
O11 -0.00047 -0.00342 0.00095
O12 0.00367 0.00196 0.00622
O13 -0.01592 0.00975 -0.00981
O14 -0.00081 0.00091 0.00086
O15 -0.00351 -0.00073 -0.00079
O16 0.00138 0.00277 -0.00042
O17 -0.00001 -0.00082 -0.00178
O18 -0.00087 0.00147 -0.00183
O19 -0.02404 0.00530 -0.01251
O20 -0.01632 -0.03433 -0.00776
O21 0.15875 0.13454 0.07366
O22 -0.00273 -0.00103 0.00445
O23 0.00670 0.00967 0.00625
O24 -0.00040 0.00251 0.00321
O25 0.00197 0.00207 -0.00068
O26 -0.00423 0.00339 0.00217
O27 -0.00135 0.00137 -0.00010
O28 0.00230 -0.00329 -0.00491
O29 0.00744 0.00376 0.00185
O30 -0.00201 0.00692 -0.00197
O31 -0.00091 -0.00064 -0.00101
O32 -0.00519 -0.02452 -0.01240
O33 -0.00155 -0.00195 -0.00569
O34 0.00396 -0.00026 -0.00157
O35 -0.00156 0.00236 -0.00172
O36 0.00073 -0.00325 -0.00353
Si1 0.00258 0.00105 -0.00562
Si2 -0.00349 0.00140 -0.00084
Si3 -0.00240 0.00426 0.00905
Ti1 -0.00261 -0.00029 0.00270
Ti2 0.00193 -0.00456 -0.00307
Ge1 0.00260 0.01169 -0.00308
Ge2 -0.07155 -0.07320 -0.03800
Ge3 0.00357 -0.00948 -0.00131
Zr1 -0.02406 -0.01877 -0.02058
Zr2 0.00743 -0.01215 0.00990
Ba1 0.00131 0.01006 -0.00383
Ba2 -0.00301 -0.00209 -0.00549
Ba3 -0.00005 0.00079 0.00218
Ba4 -0.00048 0.00037 -0.00056
Ba5 -0.00347 -0.00456 0.00452
Ba6 -0.00045 -0.00115 0.00045
Ba7 0.00529 -0.00292 -0.00300
Ba8 -0.00600 0.00222 -0.00565
Ba9 -0.00396 -0.00315 0.00918
Ba10 0.00339 0.00215 0.00480
Ba11 0.00027 0.00075 0.00138
Ba12 0.00139 0.00226 0.00281
Pb1 0.00381 -0.00501 0.00558
Pb2 -0.00265 0.00712 0.00950

O22 moved by 0.01500 0.00001 0.00000
O1 0.00723 -0.00671 0.00191
O2 -0.00229 0.00309 0.00309
O3 0.01728 0.02157 -0.00125
O4 0.00206 -0.00267 -0.00082
O5 0.00594 -0.00317 -0.00103
O6 0.00007 0.00052 -0.00206
O7 -0.00126 0.00100 -0.00169
O8 0.00027 -0.00181 0.00017
O9 0.00249 -0.00186 -0.00637
O10 -0.00188 0.00014 -0.00028
O11 -0.00394 -0.00498 -0.00042
O12 -0.00037 -0.00092 -0.00010
O13 0.00216 -0.00235 0.00085
O14 0.03242 -0.00938 -0.03872
O15 -0.00400 -0.00317 -0.00163
O16 0.00641 0.00184 -0.00105
O17 0.00175 -0.00062 -0.00007
O18 -0.00135 0.00075 -0.00320
O19 -0.00184 0.00749 -0.00359
O20 0.01903 0.01263 -0.00424
O21 0.00467 0.00461 0.00099
O22 -0.30139 -0.14648 0.15582
O23 0.00038 0.01041 0.00310
O24 0.00312 -0.00067 0.00495
O25 0.00232 0.00073 0.00211
O26 -0.00610 0.00585 0.00477
O27 -0.00116 -0.00049 0.00153
O28 0.00432 -0.00050 -0.00296
O29 0.00427 -0.00348 -0.00249
O30 0.00491 0.00139 0.00824
O31 -0.01363 0.00635 -0.00628
O32 0.00093 -0.00495 -0.00136
O33 -0.00102 -0.00167 -0.00032
O34 0.00010 0.00229 0.00007
O35 -0.00200 0.00474 0.00082
O36 0.00285 -0.00130 0.00018
Si1 0.23317 0.12847 -0.11276
Si2 -0.00009 0.00360 0.00008
Si3 -0.00607 0.00140 0.00613
Ti1 -0.00694 0.00303 -0.00108
Ti2 0.00903 -0.00634 -0.00419
Ge1 -0.00739 0.00697 -0.00096
Ge2 -0.00940 -0.02599 -0.00042
Ge3 0.00162 -0.00542 -0.00361
Zr1 -0.00655 0.00568 -0.00135
Zr2 0.00705 -0.00678 0.00345
Ba1 -0.00104 0.00561 0.00083
Ba2 0.00333 -0.00533 -0.00003
Ba3 -0.00092 -0.00119 -0.00350
Ba4 -0.00247 0.00248 0.00067
Ba5 -0.00125 0.00041 -0.00065
Ba6 0.00497 -0.00047 -0.00408
Ba7 0.01113 0.00060 -0.00086
Ba8 -0.01024 0.00089 -0.00407
Ba9 -0.00204 -0.00163 0.00160
Ba10 0.00775 -0.00033 0.00048
Ba11 -0.00096 -0.00316 0.00351
Ba12 -0.00183 0.00142 -0.00055
Pb1 -0.00564 0.00994 0.01037
Pb2 0.00205 -0.00204 0.00231

O22 moved by -0.01500 -0.00001 0.00000
O1 -0.00418 -0.00677 0.00206
O2 -0.00221 0.00070 0.00176
O3 -0.01908 -0.02237 0.00626
O4 -0.00299 0.00104 -0.00100
O5 -0.00024 -0.00214 -0.00204
O6 -0.00141 -0.00257 -0.00051
O7 0.00268 -0.00061 0.00029
O8 -0.00080 -0.00115 0.00053
O9 -0.00274 0.00005 0.00035
O10 0.00088 0.00040 -0.00004
O11 0.00314 0.00031 0.00165
O12 -0.00093 0.00197 -0.00018
O13 -0.00342 0.00402 -0.00159
O14 -0.03223 0.00906 0.03844
O15 0.00154 0.00203 0.00076
O16 -0.00475 -0.00083 0.00152
O17 -0.00204 0.00155 0.00220
O18 0.00259 -0.00260 0.00465
O19 0.00293 -0.00688 0.00391
O20 -0.01911 -0.00483 0.00533
O21 -0.00306 -0.00344 -0.00091
O22 0.31488 0.16016 -0.16215
O23 0.00081 -0.00636 -0.00534
O24 -0.00679 0.00222 -0.00542
O25 -0.00138 0.00344 -0.00042
O26 -0.00264 0.00254 0.00268
O27 0.00249 0.00237 0.00077
O28 -0.00245 -0.00018 -0.00231
O29 -0.00051 0.00078 -0.00075
O30 -0.00827 0.01309 -0.01207
O31 0.01098 -0.00287 0.00228
O32 0.00181 -0.00171 -0.00306
O33 -0.00080 -0.00050 -0.00109
O34 0.00146 0.00018 0.00158
O35 -0.00040 0.00197 0.00295
O36 0.00097 -0.00181 0.00208
Si1 -0.24414 -0.14251 0.11726
Si2 -0.00041 0.00106 -0.00151
Si3 0.00210 0.00083 0.00142
Ti1 0.00512 -0.00112 0.00622
Ti2 -0.00225 -0.00017 -0.00273
Ge1 0.00301 0.00941 0.00030
Ge2 0.00993 0.01396 0.00355
Ge3 0.00470 -0.01566 -0.00023
Zr1 0.00369 -0.00018 0.00064
Zr2 -0.00393 0.00272 -0.00367
Ba1 0.00210 -0.00345 -0.00108
Ba2 -0.00366 0.00550 0.00032
Ba3 0.00088 0.00183 0.00692
Ba4 0.00086 -0.00074 -0.00146
Ba5 0.00201 0.00023 -0.00006
Ba6 -0.00540 -0.00001 0.00533
Ba7 -0.00933 -0.00311 0.00244
Ba8 0.00998 -0.00213 0.00026
Ba9 0.00243 0.00089 -0.00229
Ba10 -0.00760 -0.00169 0.00053
Ba11 0.00159 0.00326 -0.00305
Ba12 0.00092 -0.00054 -0.00028
Pb1 0.00543 -0.01054 -0.01019
Pb2 -0.00275 0.00192 -0.00186

O22 moved by 0.00477 0.01422 0.00000
O1 0.00335 -0.00516 0.00270
O2 -0.00151 0.00541 0.00270
O3 0.02618 0.01406 -0.00171
O4 -0.00247 0.00404 -0.00094
O5 0.00378 -0.00327 -0.00269
O6 0.00090 0.00291 -0.00181
O7 0.00020 0.00011 0.00046
O8 -0.00077 -0.00058 0.00166
O9 -0.00020 -0.00231 -0.00224
O10 0.00127 0.00348 0.00027
O11 -0.00289 0.00452 0.00895
O12 -0.00186 0.00295 -0.00071
O13 -0.00145 0.00038 0.00069
O14 0.00191 -0.01348 -0.00504
O15 -0.00215 -0.00020 0.00300
O16 0.00130 -0.00009 0.00006
O17 0.00000 0.00046 0.00158
O18 0.00006 -0.00024 -0.00040
O19 0.00380 0.00933 -0.00667
O20 0.01299 0.00426 -0.00216
O21 0.00496 0.00425 0.00024
O22 -0.23440 -0.24592 0.15625
O23 0.00750 0.01340 0.00648
O24 0.00051 -0.00195 0.00223
O25 0.00047 0.00241 -0.00030
O26 -0.00480 0.00554 0.00357
O27 0.00024 0.00156 -0.00135
O28 0.00172 -0.00131 -0.00313
O29 0.00029 -0.00098 -0.00223
O30 -0.00443 0.00327 -0.00302
O31 -0.00077 0.03341 -0.04373
O32 -0.00090 0.00024 -0.00088
O33 -0.00351 -0.00242 -0.00212
O34 0.00381 0.00666 -0.00047
O35 -0.00034 0.00242 -0.00380
O36 0.00204 -0.00123 0.00024
Si1 0.19685 0.18828 -0.11272
Si2 0.00095 -0.00310 -0.00259
Si3 -0.00227 0.00202 0.00449
Ti1 -0.00124 0.00390 0.00184
Ti2 0.00293 -0.00951 -0.00653
Ge1 -0.00668 0.00104 -0.00018
Ge2 -0.01916 -0.01891 0.00227
Ge3 0.00456 -0.01061 0.00045
Zr1 0.00014 -0.00152 -0.00177
Zr2 0.00168 -0.00704 0.00745
Ba1 0.00559 0.00904 -0.00240
Ba2 -0.00045 -0.01055 -0.00067
Ba3 -0.00234 0.00100 -0.00462
Ba4 -0.00050 0.00006 -0.00030
Ba5 -0.00097 -0.00003 -0.00184
Ba6 0.00096 0.00562 -0.00414
Ba7 0.00413 0.00334 0.00037
Ba8 -0.00447 0.00372 -0.00303
Ba9 -0.00084 -0.00158 0.00218
Ba10 0.00274 0.00671 0.00076
Ba11 -0.00316 -0.00081 0.00442
Ba12 0.00001 -0.00052 -0.00035
Pb1 0.00002 0.00323 0.00077
Pb2 0.00669 -0.00967 0.01049

O22 moved by -0.00477 -0.01422 0.00000
O1 -0.00036 -0.00829 0.00127
O2 -0.00300 -0.00158 0.00215
O3 -0.02829 -0.01457 0.00673
O4 0.00146 -0.00557 -0.00089
O5 0.00189 -0.00202 -0.00040
O6 -0.00225 -0.00493 -0.00075
O7 0.00121 0.00027 -0.00185
O8 0.00028 -0.00240 -0.00099
O9 -0.00007 0.00048 -0.00372
O10 -0.00227 -0.00295 -0.00060
O11 0.00216 -0.00929 -0.00786
O12 0.00060 -0.00189 0.00045
O13 0.00020 0.00123 -0.00138
O14 -0.00082 0.01294 0.00356
O15 -0.00037 -0.00099 -0.00383
O16 0.00043 0.00113 0.00038
O17 -0.00030 0.00046 0.00056
O18 0.00113 -0.00157 0.00175
O19 -0.00262 -0.00864 0.00692
O20 -0.01331 0.00334 0.00334
O21 -0.00331 -0.00309 -0.00018
O22 0.25195 0.25510 -0.16325
O23 -0.00613 -0.00919 -0.00859
O24 -0.00422 0.00348 -0.00275
O25 0.00047 0.00175 0.00199
O26 -0.00397 0.00288 0.00391
O27 0.00106 0.00032 0.00362
O28 0.00015 0.00063 -0.00211
O29 0.00345 -0.00174 -0.00104
O30 0.00118 0.01108 -0.00063
O31 -0.00193 -0.03071 0.04097
O32 0.00368 -0.00690 -0.00358
O33 0.00176 0.00028 0.00070
O34 -0.00228 -0.00424 0.00213
O35 -0.00207 0.00431 0.00765
O36 0.00179 -0.00188 0.00202
Si1 -0.21161 -0.19811 0.11755
Si2 -0.00149 0.00779 0.00115
Si3 -0.00169 0.00022 0.00303
Ti1 -0.00062 -0.00204 0.00334
Ti2 0.00392 0.00297 -0.00045
Ge1 0.00233 0.01526 -0.00047
Ge2 0.01948 0.00700 0.00091
Ge3 0.00179 -0.01041 -0.00425
Zr1 -0.00298 0.00702 0.00106
Zr2 0.00149 0.00288 -0.00759
Ba1 -0.00488 -0.00657 0.00211
Ba2 0.00013 0.01075 0.00098
Ba3 0.00232 -0.00037 0.00804
Ba4 -0.00110 0.00166 -0.00047
Ba5 0.00169 0.00070 0.00112
Ba6 -0.00141 -0.00607 0.00539
Ba7 -0.00256 -0.00535 0.00121
Ba8 0.00421 -0.00497 -0.00080
Ba9 0.00121 0.00085 -0.00287
Ba10 -0.00261 -0.00872 0.00033
Ba11 0.00383 0.00085 -0.00395
Ba12 -0.00092 0.00140 -0.00049
Pb1 -0.00025 -0.00362 -0.00048
Pb2 -0.00755 0.00966 -0.01013

O22 moved by 0.00236 0.00695 0.01308
O1 0.00258 -0.00586 0.00185
O2 -0.00176 0.00351 0.00253
O3 0.01639 0.01008 -0.00930
O4 -0.00128 0.00170 -0.00131
O5 0.00328 -0.00382 -0.00289
O6 -0.00005 0.00100 -0.00200
O7 0.00214 0.00250 0.00355
O8 -0.00068 0.00032 0.00330
O9 -0.00312 0.00006 -0.00220
O10 0.00134 0.00321 0.00197
O11 -0.00207 0.01105 0.00763
O12 -0.00237 0.00335 -0.00149
O13 -0.00236 0.00280 -0.00115
O14 -0.03323 -0.00093 0.01531
O15 -0.00061 0.00228 0.00192
O16 -0.00136 -0.00018 0.00195
O17 -0.00104 0.00171 0.00294
O18 0.00056 -0.00145 0.00400
O19 0.00094 -0.00020 -0.00310
O20 -0.00049 0.00213 -0.00317
O21 0.00231 0.00134 -0.00116
O22 0.01854 -0.02269 -0.08958
O23 0.00663 0.01153 0.00138
O24 0.00134 -0.00061 0.00074
O25 0.00120 0.00056 0.00241
O26 -0.00419 0.00538 0.00680
O27 -0.00013 -0.00103 0.00091
O28 0.00170 -0.00049 -0.00269
O29 0.00238 -0.00322 -0.00389
O30 0.00662 0.00043 0.00254
O31 -0.00550 -0.01983 0.00093
O32 0.00184 -0.00350 -0.00282
O33 -0.00059 -0.00259 0.00007
O34 0.00074 0.00087 0.00299
O35 -0.00183 0.00083 0.00393
O36 0.00017 -0.00216 0.00303
Si1 0.00009 0.02085 0.05666
Si2 0.00186 -0.00564 -0.00412
Si3 0.00022 0.00100 0.00228
Ti1 -0.00165 0.00417 0.00121
Ti2 0.00301 -0.00772 -0.00841
Ge1 -0.00473 0.00417 0.00047
Ge2 -0.00835 -0.00875 0.00993
Ge3 0.00224 -0.00502 -0.00274
Zr1 -0.00036 0.00100 0.00292
Zr2 0.00117 -0.00080 -0.00097
Ba1 0.00284 0.00375 0.00589
Ba2 0.00016 -0.00409 0.00305
Ba3 -0.00436 -0.00227 -0.00326
Ba4 -0.00017 0.00002 -0.00128
Ba5 -0.00016 -0.00112 -0.00288
Ba6 -0.00464 -0.00148 -0.01266
Ba7 0.00159 0.00018 0.00848
Ba8 -0.00077 0.00149 0.00103
Ba9 0.00023 0.00019 -0.00035
Ba10 0.00109 0.00196 0.01273
Ba11 0.00131 0.00271 -0.00038
Ba12 -0.00047 0.00000 -0.00134
Pb1 0.00350 -0.00662 -0.00752
Pb2 -0.00171 0.00395 -0.00469

O22 moved by -0.00236 -0.00695 -0.01308
O1 0.00045 -0.00760 0.00214
O2 -0.00274 0.00032 0.00234
O3 -0.01796 -0.01036 0.01436
O4 0.00032 -0.00327 -0.00052
O5 0.00241 -0.00149 -0.00021
O6 -0.00129 -0.00302 -0.00059
O7 -0.00075 -0.00209 -0.00499
O8 0.00020 -0.00331 -0.00261
O9 0.00292 -0.00190 -0.00377
O10 -0.00237 -0.00272 -0.00227
O11 0.00132 -0.01604 -0.00657
O12 0.00111 -0.00232 0.00125
O13 0.00112 -0.00117 0.00043
O14 0.03363 0.00031 -0.01661
O15 -0.00192 -0.00344 -0.00278
O16 0.00307 0.00120 -0.00150
O17 0.00075 -0.00078 -0.00080
O18 0.00062 -0.00038 -0.00261
O19 0.00017 0.00075 0.00346
O20 -0.00001 0.00552 0.00445
O21 -0.00069 -0.00019 0.00122
O22 -0.01958 0.02191 0.09785
O23 -0.00530 -0.00738 -0.00364
O24 -0.00501 0.00214 -0.00126
O25 -0.00026 0.00361 -0.00072
O26 -0.00460 0.00303 0.00064
O27 0.00144 0.00292 0.00139
O28 0.00016 -0.00019 -0.00254
O29 0.00136 0.00052 0.00066
O30 -0.01001 0.01403 -0.00624
O31 0.00273 0.02306 -0.00489
O32 0.00092 -0.00314 -0.00164
O33 -0.00119 0.00042 -0.00149
O34 0.00081 0.00160 -0.00138
O35 -0.00056 0.00594 -0.00018
O36 0.00372 -0.00095 -0.00079
Si1 0.00369 -0.02079 -0.06471
Si2 -0.00242 0.01039 0.00267
Si3 -0.00423 0.00124 0.00523
Ti1 -0.00022 -0.00227 0.00397
Ti2 0.00385 0.00117 0.00152
Ge1 0.00033 0.01211 -0.00113
Ge2 0.00891 -0.00307 -0.00672
Ge3 0.00410 -0.01606 -0.00108
Zr1 -0.00250 0.00450 -0.00366
Zr2 0.00200 -0.00331 0.00073
Ba1 -0.00220 -0.00122 -0.00621
Ba2 -0.00046 0.00422 -0.00277
Ba3 0.00439 0.00294 0.00662
Ba4 -0.00145 0.00171 0.00049
Ba5 0.00087 0.00178 0.00220
Ba6 0.00414 0.00102 0.01386
Ba7 0.00022 -0.00264 -0.00694
Ba8 0.00048 -0.00271 -0.00486
Ba9 0.00014 -0.00092 -0.00037
Ba10 -0.00072 -0.00390 -0.01287
Ba11 -0.00068 -0.00266 0.00089
Ba12 -0.00044 0.00088 0.00053
Pb1 -0.00373 0.00617 0.00779
Pb2 0.00095 -0.00410 0.00521

O23 moved by 0.01500 0.00001 0.00000
O1 0.00262 -0.00772 0.00211
O2 -0.00280 0.00117 0.00348
O3 -0.00010 0.00130 0.00263
O4 0.00637 -0.00064 -0.00094
O5 0.00522 -0.00601 -0.00303
O6 0.00164 -0.00725 0.00021
O7 -0.00463 0.00079 -0.00525
O8 -0.00186 -0.00206 0.00108
O9 0.00053 -0.00170 -0.00319
O10 -0.00231 0.00044 -0.00150
O11 -0.00152 -0.00116 0.00024
O12 0.00000 0.00310 -0.00217
O13 0.00617 -0.00167 0.00230
O14 0.00251 0.00210 -0.00149
O15 0.01624 -0.00162 -0.01193
O16 0.00384 0.00046 0.00074
O17 0.00362 -0.00058 0.00008
O18 0.00081 0.00081 -0.00124
O19 -0.01088 0.00203 -0.00054
O20 -0.00077 0.00021 -0.00515
O21 0.04306 0.01442 -0.02197
O22 0.00041 0.00780 0.00553
O23 -0.17069 0.03965 0.13539
O24 0.00521 -0.01445 0.00715
O25 0.00239 0.00041 0.00169
O26 -0.00102 -0.00177 0.00014
O27 0.00069 0.00035 0.00261
O28 0.00281 -0.00096 -0.00345
O29 0.00879 -0.00324 -0.00267
O30 0.00010 0.00817 -0.00020
O31 -0.00240 0.00425 -0.00276
O32 0.00213 -0.00057 -0.00042
O33 -0.00297 -0.00130 -0.00050
O34 -0.00330 0.00428 0.00345
O35 -0.00207 0.00477 0.00219
O36 0.00246 -0.00071 0.00138
Si1 -0.00087 -0.00551 -0.00203
Si2 0.00275 0.00089 0.00058
Si3 -0.00426 0.00231 0.00464
Ti1 -0.00529 0.00784 -0.00142
Ti2 0.00906 0.01118 0.00912
Ge1 -0.00572 0.01059 -0.00291
Ge2 0.10575 -0.04700 -0.10908
Ge3 -0.00054 -0.00863 -0.00252
Zr1 -0.02367 -0.00429 -0.00025
Zr2 0.00471 -0.00394 0.00059
Ba1 0.00204 0.00299 -0.00043
Ba2 0.00560 -0.00471 0.00074
Ba3 -0.00075 0.00003 0.00299
Ba4 -0.00258 0.00174 -0.00087
Ba5 0.00111 -0.00043 -0.00741
Ba6 0.00766 -0.00119 -0.00054
Ba7 0.00817 -0.00164 0.00100
Ba8 -0.00475 0.00124 -0.00154
Ba9 -0.00038 -0.00098 0.00361
Ba10 0.00347 -0.00120 0.00018
Ba11 -0.00009 0.00090 0.00018
Ba12 -0.00367 0.00261 -0.00038
Pb1 -0.00959 -0.00310 0.00196
Pb2 0.00151 -0.00276 -0.00018

O23 moved by -0.01500 -0.00001 0.00000
O1 0.00041 -0.00574 0.00186
O2 -0.00166 0.00263 0.00136
O3 -0.00140 -0.00163 0.00230
O4 -0.00730 -0.00088 -0.00089
O5 0.00046 0.00071 -0.00006
O6 -0.00296 0.00525 -0.00278
O7 0.00613 -0.00047 0.00373
O8 0.00134 -0.00092 -0.00039
O9 -0.00079 -0.00012 -0.00277
O10 0.00126 0.00005 0.00118
O11 0.00073 -0.00359 0.00094
O12 -0.00130 -0.00201 0.00187
O13 -0.00742 0.00330 -0.00299
O14 -0.00186 -0.00263 0.00038
O15 -0.01898 0.00050 0.01130
O16 -0.00214 0.00057 -0.00029
O17 -0.00391 0.00151 0.00208
O18 0.00044 -0.00269 0.00268
O19 0.01201 -0.00156 0.00129
O20 0.00021 0.00743 0.00632
O21 -0.04057 -0.01291 0.02141
O22 0.00083 -0.00673 -0.00052
O23 0.17029 -0.03369 -0.13082
O24 -0.00890 0.01585 -0.00762
O25 -0.00145 0.00376 -0.00001
O26 -0.00778 0.01019 0.00735
O27 0.00069 0.00156 -0.00036
O28 -0.00096 0.00029 -0.00178
O29 -0.00509 0.00054 -0.00063
O30 -0.00343 0.00622 -0.00356
O31 -0.00035 -0.00125 -0.00078
O32 0.00060 -0.00603 -0.00399
O33 0.00117 -0.00085 -0.00091
O34 0.00474 -0.00196 -0.00185
O35 -0.00033 0.00196 0.00163
O36 0.00137 -0.00237 0.00087
Si1 0.00243 0.00422 -0.00437
Si2 -0.00323 0.00381 -0.00199
Si3 0.00029 -0.00010 0.00287
Ti1 0.00347 -0.00596 0.00661
Ti2 -0.00240 -0.01749 -0.01585
Ge1 0.00129 0.00570 0.00226
Ge2 -0.10323 0.03285 0.10582
Ge3 0.00688 -0.01245 -0.00121
Zr1 0.02075 0.00968 -0.00047
Zr2 -0.00170 -0.00004 -0.00092
Ba1 -0.00147 -0.00046 0.00015
Ba2 -0.00586 0.00498 -0.00048
Ba3 0.00072 0.00064 0.00041
Ba4 0.00096 -0.00002 0.00009
Ba5 0.00010 0.00108 0.00693
Ba6 -0.00817 0.00063 0.00178
Ba7 -0.00749 -0.00106 -0.00010
Ba8 0.00452 -0.00244 -0.00227
Ba9 0.00082 0.00025 -0.00431
Ba10 -0.00338 -0.00085 0.00091
Ba11 0.00073 -0.00082 0.00029
Ba12 0.00276 -0.00175 -0.00046
Pb1 0.00937 0.00263 -0.00179
Pb2 -0.00225 0.00271 0.00053

O23 moved by 0.00477 0.01422 0.00000
O1 0.00068 -0.00550 0.00178
O2 -0.00308 0.00168 0.00051
O3 0.00101 0.00372 0.00247
O4 0.00051 -0.00095 -0.00176
O5 0.00058 0.00040 -0.00010
O6 -0.00591 0.00461 -0.00270
O7 -0.00027 -0.00498 0.00479
O8 -0.00132 -0.00264 -0.00108
O9 -0.00027 -0.00008 -0.00139
O10 -0.00056 0.00017 -0.00327
O11 0.00023 -0.00108 0.00042
O12 -0.00023 0.00167 -0.00197
O13 0.00137 -0.00081 0.00048
O14 0.00323 -0.00010 -0.00184
O15 -0.00300 -0.00617 -0.00199
O16 -0.00028 -0.00054 -0.00046
O17 0.00036 0.00042 0.00178
O18 0.00238 -0.00091 -0.00115
O19 -0.00162 -0.00772 -0.00566
O20 -0.00557 0.00319 0.00660
O21 0.02238 -0.00261 -0.01278
O22 0.00839 0.01139 0.00765
O23 -0.01826 -0.06514 -0.01256
O24 -0.01329 0.00893 -0.00632
O25 -0.00052 0.00310 0.00021
O26 -0.00805 0.00946 0.00788
O27 0.00047 0.00094 0.00159
O28 0.00021 0.00012 -0.00117
O29 0.00421 -0.00257 -0.00296
O30 -0.00111 0.00703 -0.00049
O31 -0.00095 0.00713 -0.00345
O32 0.00337 -0.00155 -0.00218
O33 -0.00058 0.00221 -0.00118
O34 0.00832 0.01503 0.00922
O35 -0.00054 0.00658 0.00260
O36 0.00310 -0.00184 0.00296
Si1 -0.00600 -0.00759 0.00086
Si2 0.00019 0.00285 0.00142
Si3 -0.00200 0.00069 0.00122
Ti1 0.00355 -0.00447 0.00599
Ti2 0.01764 -0.00648 -0.01960
Ge1 0.00058 0.00615 0.00298
Ge2 -0.00086 0.03786 0.02144
Ge3 0.00333 -0.01047 -0.00291
Zr1 -0.01008 0.00055 0.00100
Zr2 0.00129 -0.00350 0.00313
Ba1 0.00100 -0.00372 -0.00068
Ba2 -0.00178 -0.01122 0.00711
Ba3 0.00029 0.00030 0.00107
Ba4 -0.00075 0.00084 0.00015
Ba5 -0.00157 0.00736 -0.00299
Ba6 0.00226 0.01082 -0.00058
Ba7 0.00310 0.00604 0.00256
Ba8 0.00125 -0.00016 -0.00209
Ba9 0.00064 0.00072 0.00037
Ba10 -0.00074 -0.00132 -0.00427
Ba11 0.00084 -0.00307 0.00016
Ba12 0.00048 -0.00025 -0.00078
Pb1 -0.00202 0.00268 0.00075
Pb2 -0.00601 -0.00717 -0.00077

O23 moved by -0.00477 -0.01422 0.00000
O1 0.00234 -0.00797 0.00219
O2 -0.00143 0.00210 0.00434
O3 -0.00257 -0.00403 0.00247
O4 -0.00152 -0.00067 -0.00007
O5 0.00509 -0.00570 -0.00299
O6 0.00450 -0.00659 0.00011
O7 0.00172 0.00533 -0.00622
O8 0.00084 -0.00033 0.00179
O9 0.00004 -0.00174 -0.00459
O10 -0.00046 0.00031 0.00300
O11 -0.00098 -0.00369 0.00072
O12 -0.00103 -0.00065 0.00173
O13 -0.00265 0.00247 -0.00123
O14 -0.00262 -0.00037 0.00071
O15 0.00051 0.00498 0.00109
O16 0.00197 0.00158 0.00091
O17 -0.00066 0.00051 0.00037
O18 -0.00119 -0.00095 0.00261
O19 0.00279 0.00812 0.00645
O20 0.00513 0.00449 -0.00542
O21 -0.02091 0.00350 0.01284
O22 -0.00737 -0.01049 -0.00279
O23 0.02057 0.06911 0.00767
O24 0.00968 -0.00735 0.00580
O25 0.00145 0.00107 0.00150
O26 -0.00076 -0.00099 -0.00036
O27 0.00087 0.00095 0.00072
O28 0.00163 -0.00079 -0.00406
O29 -0.00046 -0.00012 -0.00027
O30 -0.00223 0.00742 -0.00322
O31 -0.00182 -0.00412 -0.00012
O32 -0.00056 -0.00516 -0.00231
O33 -0.00117 -0.00438 -0.00023
O34 -0.00665 -0.01238 -0.00741
O35 -0.00189 0.00019 0.00131
O36 0.00077 -0.00130 -0.00068
Si1 0.00768 0.00627 -0.00732
Si2 -0.00075 0.00188 -0.00287
Si3 -0.00198 0.00154 0.00628
Ti1 -0.00540 0.00633 -0.00080
Ti2 -0.01088 0.00007 0.01280
Ge1 -0.00493 0.01018 -0.00360
Ge2 0.00057 -0.04900 -0.01686
Ge3 0.00302 -0.01065 -0.00092
Zr1 0.00733 0.00505 -0.00169
Zr2 0.00181 -0.00046 -0.00355
Ba1 -0.00048 0.00628 0.00043
Ba2 0.00150 0.01148 -0.00677
Ba3 -0.00029 0.00035 0.00233
Ba4 -0.00085 0.00090 -0.00094
Ba5 0.00238 -0.00666 0.00240
Ba6 -0.00295 -0.01204 0.00241
Ba7 -0.00131 -0.00877 -0.00103
Ba8 -0.00147 -0.00111 -0.00171
Ba9 -0.00023 -0.00144 -0.00114
Ba10 0.00082 -0.00075 0.00536
Ba11 -0.00016 0.00313 0.00030
Ba12 -0.00138 0.00114 -0.00005
Pb1 0.00184 -0.00323 -0.00054
Pb2 0.00513 0.00714 0.00112

O23 moved by 0.00236 0.00695 0.01308
O1 0.00093 -0.00641 0.00178
O2 -0.00115 -0.00133 0.00121
O3 0.00090 0.00190 0.00208
O4 -0.00164 -0.00295 -0.00214
O5 0.00216 -0.00165 -0.00184
O6 -0.00436 0.00319 -0.00611
O7 -0.00313 0.00422 0.02111
O8 -0.00009 -0.00353 0.00291
O9 -0.00036 0.00070 0.00012
O10 -0.00265 -0.00305 0.00202
O11 0.00024 -0.00221 0.00274
O12 -0.00076 -0.00072 0.00077
O13 -0.00095 0.00154 -0.00487
O14 0.00183 -0.00032 -0.00394
O15 -0.01883 -0.00529 0.00102
O16 0.00160 -0.00002 -0.00002
O17 -0.00015 0.00115 0.00350
O18 0.00190 -0.00547 0.00583
O19 0.00478 -0.01477 0.04353
O20 -0.00786 0.00894 0.00731
O21 -0.01268 -0.00875 -0.00511
O22 0.00805 0.01152 0.00388
O23 0.10230 -0.07771 -0.26002
O24 -0.00337 0.00003 -0.00572
O25 -0.00074 0.00338 0.00263
O26 -0.01349 0.01837 0.01300
O27 0.00310 0.00147 0.00369
O28 -0.00053 0.00126 0.00020
O29 0.00287 -0.00180 -0.00072
O30 -0.00106 0.00862 0.00113
O31 -0.00178 0.00459 -0.00540
O32 0.00344 -0.00434 -0.00588
O33 -0.00062 -0.00168 -0.00023
O34 0.01202 0.01866 0.00578
O35 -0.00216 0.00692 0.00960
O36 0.00320 -0.00079 0.00413
Si1 -0.00458 -0.00577 0.00345
Si2 0.00078 0.00482 -0.00396
Si3 -0.00164 -0.00108 -0.00134
Ti1 -0.00053 0.00079 0.00322
Ti2 0.02690 -0.03130 -0.01625
Ge1 -0.00052 0.00899 0.00435
Ge2 -0.08874 0.06745 0.18177
Ge3 0.00326 -0.01340 -0.00698
Zr1 0.00229 0.00691 0.00417
Zr2 -0.00465 0.01035 -0.01761
Ba1 0.00048 -0.00405 0.00136
Ba2 -0.00085 -0.00003 0.00755
Ba3 0.00160 0.00069 -0.00219
Ba4 -0.00129 0.00171 -0.00187
Ba5 -0.00775 0.00397 0.00001
Ba6 0.00033 0.00580 0.00561
Ba7 0.00242 0.00265 0.01264
Ba8 0.00257 -0.00206 -0.00049
Ba9 0.00366 0.00090 -0.00544
Ba10 -0.00321 -0.00556 -0.00766
Ba11 0.00052 -0.00347 0.00052
Ba12 0.00187 -0.00101 0.00037
Pb1 0.00205 0.00472 0.00143
Pb2 -0.00589 -0.00567 -0.00064

O23 moved by -0.00236 -0.00695 -0.01308
O1 0.00209 -0.00706 0.00222
O2 -0.00337 0.00516 0.00368
O3 -0.00243 -0.00223 0.00287
O4 0.00065 0.00135 0.00032
O5 0.00350 -0.00362 -0.00124
O6 0.00302 -0.00525 0.00349
O7 0.00450 -0.00384 -0.02193
O8 -0.00042 0.00053 -0.00222
O9 0.00013 -0.00254 -0.00609
O10 0.00166 0.00358 -0.00236
O11 -0.00100 -0.00258 -0.00153
O12 -0.00052 0.00173 -0.00101
O13 -0.00033 0.00012 0.00409
O14 -0.00118 -0.00017 0.00280
O15 0.01616 0.00403 -0.00193
O16 0.00007 0.00103 0.00047
O17 -0.00014 -0.00021 -0.00134
O18 -0.00069 0.00365 -0.00446
O19 -0.00370 0.01574 -0.04413
O20 0.00758 -0.00135 -0.00621
O21 0.01397 0.00986 0.00543
O22 -0.00700 -0.01058 0.00112
O23 -0.11031 0.08411 0.26925
O24 -0.00048 0.00171 0.00511
O25 0.00165 0.00081 -0.00094
O26 0.00455 -0.00969 -0.00531
O27 -0.00181 0.00042 -0.00139
O28 0.00239 -0.00193 -0.00544
O29 0.00086 -0.00088 -0.00248
O30 -0.00228 0.00584 -0.00482
O31 -0.00098 -0.00154 0.00182
O32 -0.00065 -0.00237 0.00137
O33 -0.00113 -0.00043 -0.00119
O34 -0.01028 -0.01594 -0.00410
O35 -0.00023 -0.00014 -0.00577
O36 0.00067 -0.00233 -0.00186
Si1 0.00621 0.00443 -0.00991
Si2 -0.00135 -0.00006 0.00249
Si3 -0.00234 0.00331 0.00886
Ti1 -0.00126 0.00100 0.00202
Ti2 -0.02020 0.02505 0.00988
Ge1 -0.00386 0.00735 -0.00505
Ge2 0.09935 -0.08296 -0.19062
Ge3 0.00313 -0.00773 0.00311
Zr1 -0.00498 -0.00132 -0.00485
Zr2 0.00783 -0.01454 0.01742
Ba1 0.00007 0.00662 -0.00166
Ba2 0.00055 0.00034 -0.00726
Ba3 -0.00159 -0.00003 0.00555
Ba4 -0.00031 0.00003 0.00107
Ba5 0.00872 -0.00322 -0.00042
Ba6 -0.00086 -0.00629 -0.00436
Ba7 -0.00096 -0.00540 -0.01134
Ba8 -0.00281 0.00081 -0.00334
Ba9 -0.00330 -0.00165 0.00471
Ba10 0.00331 0.00352 0.00873
Ba11 0.00016 0.00352 -0.00002
Ba12 -0.00277 0.00187 -0.00117
Pb1 -0.00224 -0.00521 -0.00119
Pb2 0.00499 0.00559 0.00105

O24 moved by 0.01500 0.00001 0.00000
O1 0.00114 -0.00844 -0.00049
O2 -0.00078 0.00085 0.00155
O3 0.00226 -0.00029 0.00247
O4 -0.00102 -0.00171 -0.00125
O5 0.01631 -0.03040 -0.00798
O6 0.00176 -0.00422 -0.00171
O7 0.00093 -0.00494 -0.00117
O8 -0.00505 -0.00102 -0.00313
O9 -0.00192 -0.00049 -0.00128
O10 0.00001 0.00079 -0.00221
O11 -0.00013 -0.00214 0.00080
O12 -0.00195 0.00200 -0.00141
O13 -0.00024 0.00457 -0.00275
O14 0.00607 -0.00124 -0.00152
O15 0.00195 -0.00227 -0.00057
O16 0.03305 0.00566 0.02035
O17 -0.00057 0.00196 0.00257
O18 0.00998 -0.00159 -0.00048
O19 0.00182 -0.00137 0.00336
O20 -0.00415 0.00196 0.00750
O21 -0.00396 -0.00030 -0.00030
O22 0.00550 0.00135 0.00478
O23 0.00766 -0.01238 0.00358
O24 -0.13276 0.08828 -0.07812
O25 0.00399 -0.00309 0.00942
O26 -0.00199 0.00065 0.00248
O27 0.00365 0.00166 0.00217
O28 -0.00089 -0.00019 -0.00326
O29 0.00153 -0.00024 -0.00021
O30 0.00043 0.00680 -0.00167
O31 0.00106 0.00426 -0.00164
O32 0.00021 -0.00203 -0.00245
O33 -0.01497 0.00788 -0.00964
O34 0.00009 0.00042 0.00041
O35 -0.00043 0.00432 0.00197
O36 0.00084 -0.00067 0.00111
Si1 -0.00608 -0.00180 -0.00307
Si2 0.00075 0.00238 0.00095
Si3 0.00148 0.00027 0.00269
Ti1 0.07980 -0.06292 0.07073
Ti2 -0.00108 0.00465 -0.00156
Ge1 -0.00499 0.01229 0.00288
Ge2 0.00468 0.00492 -0.01265
Ge3 -0.00018 -0.00997 -0.00510
Zr1 0.00282 -0.00023 0.00133
Zr2 -0.00319 -0.00210 -0.00010
Ba1 0.00514 -0.00457 -0.00418
Ba2 -0.00074 0.00111 0.00013
Ba3 -0.00189 0.00141 0.00273
Ba4 0.00026 -0.00050 -0.00402
Ba5 0.01006 0.00441 0.00346
Ba6 0.00556 0.00120 0.00199
Ba7 -0.00329 -0.00012 -0.00087
Ba8 -0.00124 -0.00228 0.00626
Ba9 0.00308 -0.00102 -0.00102
Ba10 -0.00071 -0.00077 -0.00093
Ba11 -0.00670 0.00314 -0.00098
Ba12 0.00044 0.00447 -0.00152
Pb1 -0.01418 -0.00599 0.00049
Pb2 0.00079 -0.00241 0.00108

O24 moved by -0.01500 -0.00001 0.00000
O1 0.00187 -0.00502 0.00449
O2 -0.00374 0.00297 0.00333
O3 -0.00379 -0.00004 0.00247
O4 0.00004 0.00013 -0.00058
O5 -0.01075 0.02500 0.00501
O6 -0.00313 0.00221 -0.00087
O7 0.00053 0.00540 -0.00023
O8 0.00463 -0.00199 0.00366
O9 0.00168 -0.00133 -0.00471
O10 -0.00097 -0.00028 0.00193
O11 -0.00061 -0.00263 0.00036
O12 0.00068 -0.00095 0.00113
O13 -0.00104 -0.00291 0.00202
O14 -0.00548 0.00074 0.00037
O15 -0.00447 0.00116 -0.00029
O16 -0.03098 -0.00469 -0.01950
O17 0.00024 -0.00100 -0.00041
O18 -0.00888 -0.00026 0.00198
O19 -0.00069 0.00189 -0.00299
O20 0.00372 0.00567 -0.00615
O21 0.00558 0.00144 0.00038
O22 -0.00441 -0.00031 0.00017
O23 -0.00644 0.01658 -0.00594
O24 0.13013 -0.08419 0.07441
O25 -0.00310 0.00732 -0.00783
O26 -0.00679 0.00777 0.00498
O27 -0.00235 0.00021 0.00012
O28 0.00273 -0.00048 -0.00199
O29 0.00220 -0.00246 -0.00305
O30 -0.00377 0.00765 -0.00207
O31 -0.00383 -0.00131 -0.00193
O32 0.00257 -0.00464 -0.00199
O33 0.01337 -0.01000 0.00818
O34 0.00147 0.00200 0.00124
O35 -0.00196 0.00237 0.00184
O36 0.00301 -0.00246 0.00114
Si1 0.00775 0.00052 -0.00333
Si2 -0.00139 0.00234 -0.00235
Si3 -0.00542 0.00194 0.00483
Ti1 -0.08182 0.06205 -0.06309
Ti2 0.00790 -0.01124 -0.00536
Ge1 0.00064 0.00399 -0.00356
Ge2 -0.00424 -0.01672 0.01584
Ge3 0.00660 -0.01113 0.00134
Zr1 -0.00566 0.00572 -0.00204
Zr2 0.00634 -0.00194 -0.00021
Ba1 -0.00471 0.00709 0.00384
Ba2 0.00042 -0.00092 0.00017
Ba3 0.00188 -0.00078 0.00065
Ba4 -0.00183 0.00222 0.00323
Ba5 -0.00942 -0.00357 -0.00411
Ba6 -0.00729 -0.00165 -0.00028
Ba7 0.00519 -0.00266 0.00245
Ba8 0.00122 0.00103 -0.01021
Ba9 -0.00271 0.00030 0.00031
Ba10 0.00079 -0.00127 0.00203
Ba11 0.00742 -0.00304 0.00146
Ba12 -0.00133 -0.00364 0.00070
Pb1 0.01408 0.00541 -0.00027
Pb2 -0.00170 0.00241 -0.00074

O24 moved by 0.00477 0.01422 0.00000
O1 0.00005 -0.00707 0.00498
O2 -0.00282 0.00245 0.00251
O3 -0.00038 -0.00051 0.00336
O4 0.00111 0.00179 -0.00032
O5 -0.01938 0.02367 0.00634
O6 -0.00320 0.00221 -0.00094
O7 -0.00427 0.00165 0.00015
O8 -0.00152 -0.00635 0.00513
O9 0.00037 -0.00139 0.00004
O10 -0.00150 -0.00023 -0.00053
O11 -0.00002 -0.00201 0.00187
O12 0.00016 0.00212 0.00030
O13 0.00402 0.00212 -0.00105
O14 0.00100 -0.00155 -0.00025
O15 -0.00236 -0.00015 0.00011
O16 0.00085 -0.01725 0.00799
O17 0.00193 0.00066 0.00201
O18 0.00069 -0.00115 0.00023
O19 -0.00139 0.00208 -0.00420
O20 -0.00277 0.00015 -0.00588
O21 0.00433 0.00850 -0.00724
O22 0.00078 -0.00146 0.00320
O23 -0.01158 0.01035 -0.00486
O24 0.03650 -0.17097 0.08123
O25 -0.00447 0.00797 -0.00955
O26 -0.00699 0.00770 0.00493
O27 -0.00073 0.00039 -0.00021
O28 0.00192 0.00047 -0.00355
O29 0.00280 -0.00181 -0.00510
O30 -0.00193 0.00791 -0.00312
O31 0.00104 0.00093 -0.00017
O32 0.00240 0.00268 0.00003
O33 0.01934 0.02733 -0.02061
O34 -0.00078 0.00590 0.00054
O35 0.00099 0.00292 -0.00106
O36 0.00437 0.00624 0.00215
Si1 -0.00061 0.00118 -0.00445
Si2 0.00158 0.00187 -0.00246
Si3 -0.00364 0.00048 0.00246
Ti1 -0.03429 0.10954 -0.07274
Ti2 0.00907 -0.01012 -0.00519
Ge1 0.00004 0.00388 -0.00423
Ge2 0.01114 -0.01194 0.02147
Ge3 0.00631 -0.01129 0.00338
Zr1 -0.00922 -0.00516 0.00190
Zr2 0.00268 -0.00172 0.00342
Ba1 -0.00227 0.00440 -0.00867
Ba2 0.00051 -0.00294 0.00059
Ba3 0.00031 0.00046 0.00102
Ba4 -0.00183 0.00216 -0.00150
Ba5 0.00479 0.00943 0.00099
Ba6 0.00594 0.00920 -0.00330
Ba7 0.00274 -0.00135 0.00222
Ba8 -0.00365 0.00688 0.00100
Ba9 -0.00125 -0.00135 0.00578
Ba10 0.00118 -0.00158 -0.00039
Ba11 0.00507 -0.00060 0.00161
Ba12 -0.00036 -0.00780 0.00098
Pb1 -0.00205 0.00293 -0.00176
Pb2 -0.01071 -0.01282 -0.00059

O24 moved by -0.00477 -0.01422 0.00000
O1 0.00298 -0.00638 -0.00098
O2 -0.00169 0.00136 0.00234
O3 -0.00114 0.00020 0.00159
O4 -0.00204 -0.00335 -0.00152
O5 0.02526 -0.02900 -0.00934
O6 0.00184 -0.00422 -0.00164
O7 0.00560 -0.00128 -0.00155
O8 0.00102 0.00327 -0.00460
O9 -0.00059 -0.00044 -0.00598
O10 0.00050 0.00076 0.00018
O11 -0.00075 -0.00276 -0.00071
O12 -0.00143 -0.00104 -0.00062
O13 -0.00519 -0.00048 0.00031
O14 -0.00036 0.00105 -0.00087
O15 -0.00014 -0.00103 -0.00096
O16 0.00073 0.01819 -0.00762
O17 -0.00217 0.00025 0.00015
O18 0.00053 -0.00068 0.00114
O19 0.00250 -0.00154 0.00455
O20 0.00229 0.00743 0.00725
O21 -0.00270 -0.00722 0.00716
O22 0.00037 0.00252 0.00183
O23 0.01266 -0.00635 0.00253
O24 -0.04356 0.17337 -0.08609
O25 0.00534 -0.00378 0.01116
O26 -0.00179 0.00071 0.00254
O27 0.00204 0.00150 0.00249
O28 -0.00005 -0.00114 -0.00167
O29 0.00096 -0.00091 0.00182
O30 -0.00141 0.00652 -0.00060
O31 -0.00380 0.00213 -0.00339
O32 0.00039 -0.00931 -0.00451
O33 -0.02126 -0.02986 0.01958
O34 0.00225 -0.00342 0.00109
O35 -0.00341 0.00385 0.00489
O36 -0.00046 -0.00927 0.00019
Si1 0.00224 -0.00252 -0.00199
Si2 -0.00214 0.00286 0.00109
Si3 -0.00040 0.00175 0.00498
Ti1 0.03574 -0.10943 0.08154
Ti2 -0.00217 0.00360 -0.00171
Ge1 -0.00442 0.01240 0.00356
Ge2 -0.01041 0.00023 -0.01818
Ge3 0.00005 -0.00981 -0.00715
Zr1 0.00626 0.01060 -0.00253
Zr2 0.00047 -0.00241 -0.00364
Ba1 0.00272 -0.00212 0.00816
Ba2 -0.00079 0.00310 -0.00026
Ba3 -0.00032 0.00020 0.00237
Ba4 0.00022 -0.00041 0.00073
Ba5 -0.00371 -0.00744 -0.00105
Ba6 -0.00663 -0.00955 0.00456
Ba7 -0.00086 -0.00139 -0.00066
Ba8 0.00350 -0.00803 -0.00490
Ba9 0.00163 0.00060 -0.00649
Ba10 -0.00105 -0.00049 0.00144
Ba11 -0.00438 0.00065 -0.00113
Ba12 -0.00058 0.00864 -0.00180
Pb1 0.00183 -0.00334 0.00193
Pb2 0.00992 0.01267 0.00098

O24 moved by 0.00236 0.00695 0.01308
O1 0.00011 -0.00465 0.00200
O2 -0.00235 0.00221 0.00329
O3 -0.00081 0.00068 0.00219
O4 -0.00066 -0.00019 -0.00107
O5 -0.00321 0.00328 -0.02941
O6 -0.00068 -0.00110 -0.00204
O7 -0.00220 0.00197 -0.00059
O8 -0.00433 0.00036 0.01840
O9 -0.00086 0.00040 0.00202
O10 -0.00236 -0.00049 0.00147
O11 -0.00003 -0.00035 0.00369
O12 -0.00024 0.00079 0.00444
O13 0.00026 0.00190 -0.00368
O14 0.00150 -0.00153 -0.00346
O15 -0.00113 -0.00052 -0.00108
O16 0.02084 -0.00062 0.00659
O17 0.00042 0.00227 0.00317
O18 0.00216 -0.00168 0.00273
O19 0.00306 -0.00347 0.00246
O20 0.00349 -0.00450 0.02177
O21 -0.00173 -0.00368 -0.00191
O22 0.00517 0.00034 0.00262
O23 0.00117 -0.00171 -0.00539
O24 -0.04947 0.01628 -0.12574
O25 0.00127 0.00004 0.00299
O26 -0.00461 0.00444 0.00435
O27 0.00096 0.00022 0.00198
O28 0.00069 0.00044 0.00019
O29 0.00147 -0.00219 -0.00103
O30 -0.00197 0.00652 -0.00043
O31 -0.00031 0.00247 -0.00384
O32 0.00200 -0.00139 -0.00426
O33 -0.00652 -0.00272 -0.00779
O34 -0.00030 0.00325 0.00003
O35 -0.00141 0.00324 0.00272
O36 0.00337 0.00106 0.00446
Si1 -0.00235 -0.00120 -0.00062
Si2 0.00475 0.00024 -0.00883
Si3 -0.00164 -0.00055 -0.00139
Ti1 0.03871 -0.03245 0.11014
Ti2 0.00471 -0.00399 -0.00126
Ge1 -0.00179 0.00723 0.00099
Ge2 -0.00644 0.01412 -0.00126
Ge3 0.00271 -0.00898 -0.00414
Zr1 0.00036 0.00259 0.00131
Zr2 0.00084 0.00061 -0.00378
Ba1 -0.00333 -0.00786 -0.00728
Ba2 -0.00045 -0.00007 0.00047
Ba3 0.00005 -0.00051 0.00018
Ba4 -0.00241 0.00024 -0.00479
Ba5 0.00689 0.01246 0.01189
Ba6 -0.00406 0.00129 0.00939
Ba7 -0.00024 -0.00034 0.00130
Ba8 0.00813 -0.00032 -0.00330
Ba9 0.00159 0.00223 -0.00350
Ba10 -0.00154 -0.00186 -0.00315
Ba11 -0.00066 0.00134 0.00098
Ba12 -0.00054 0.00016 -0.00001
Pb1 -0.00566 -0.00314 0.00247
Pb2 -0.00042 -0.00254 0.00232

O24 moved by -0.00236 -0.00695 -0.01308
O1 0.00295 -0.00882 0.00201
O2 -0.00215 0.00160 0.00156
O3 -0.00072 -0.00101 0.00275
O4 -0.00028 -0.00140 -0.00075
O5 0.00887 -0.00837 0.02644
O6 -0.00069 -0.00091 -0.00053
O7 0.00357 -0.00158 -0.00083
O8 0.00378 -0.00334 -0.01739
O9 0.00065 -0.00222 -0.00805
O10 0.00130 0.00098 -0.00181
O11 -0.00079 -0.00441 -0.00254
O12 -0.00104 0.00020 -0.00466
O13 -0.00149 -0.00028 0.00297
O14 -0.00089 0.00105 0.00237
O15 -0.00138 -0.00064 0.00022
O16 -0.01909 0.00147 -0.00621
O17 -0.00067 -0.00137 -0.00105
O18 -0.00095 -0.00015 -0.00135
O19 -0.00198 0.00405 -0.00211
O20 -0.00404 0.01236 -0.02097
O21 0.00335 0.00483 0.00200
O22 -0.00409 0.00074 0.00240
O23 0.00010 0.00566 0.00313
O24 0.04512 -0.01444 0.12550
O25 -0.00042 0.00423 -0.00147
O26 -0.00418 0.00397 0.00311
O27 0.00034 0.00166 0.00029
O28 0.00120 -0.00110 -0.00544
O29 0.00228 -0.00052 -0.00225
O30 -0.00136 0.00793 -0.00332
O31 -0.00245 0.00053 0.00034
O32 0.00077 -0.00527 -0.00015
O33 0.00501 0.00089 0.00623
O34 0.00179 -0.00079 0.00162
O35 -0.00097 0.00349 0.00106
O36 0.00050 -0.00408 -0.00221
Si1 0.00401 -0.00011 -0.00586
Si2 -0.00523 0.00451 0.00742
Si3 -0.00240 0.00277 0.00894
Ti1 -0.04016 0.03258 -0.10501
Ti2 0.00216 -0.00253 -0.00564
Ge1 -0.00260 0.00908 -0.00170
Ge2 0.00704 -0.02608 0.00432
Ge3 0.00368 -0.01213 0.00041
Zr1 -0.00324 0.00296 -0.00204
Zr2 0.00233 -0.00470 0.00360
Ba1 0.00380 0.01022 0.00678
Ba2 0.00017 0.00026 -0.00018
Ba3 -0.00006 0.00117 0.00322
Ba4 0.00076 0.00153 0.00403
Ba5 -0.00585 -0.01055 -0.01209
Ba6 0.00342 -0.00178 -0.00825
Ba7 0.00213 -0.00242 0.00024
Ba8 -0.00837 -0.00092 -0.00064
Ba9 -0.00123 -0.00297 0.00285
Ba10 0.00169 -0.00021 0.00427
Ba11 0.00138 -0.00128 -0.00051
Ba12 -0.00038 0.00065 -0.00082
Pb1 0.00550 0.00268 -0.00227
Pb2 -0.00049 0.00237 -0.00200

O25 moved by 0.01500 0.00001 0.00000
O1 0.00048 -0.00557 0.00242
O2 -0.00151 0.00455 0.00446
O3 -0.00026 -0.00085 0.00277
O4 -0.00220 -0.00055 0.00043
O5 -0.00267 -0.00139 0.00261
O6 -0.00218 -0.00139 -0.00223
O7 0.00302 -0.00317 0.00068
O8 0.00209 -0.00702 -0.00119
O9 0.00054 0.00053 -0.00318
O10 0.00628 0.00013 -0.00015
O11 0.00089 -0.00365 0.00024
O12 -0.00124 -0.00056 -0.00159
O13 -0.00143 0.00222 -0.00055
O14 0.00054 0.00040 -0.00075
O15 -0.00343 -0.00081 -0.00059
O16 -0.00358 0.00334 -0.00242
O17 -0.00130 0.00321 0.00198
O18 0.00151 0.00195 -0.00123
O19 0.00728 -0.00169 0.00131
O20 0.00157 0.00480 -0.00109
O21 0.00086 0.00001 -0.00135
O22 0.00241 -0.00008 0.00333
O23 0.00254 0.00032 -0.00197
O24 0.00167 -0.00557 0.00343
O25 -0.16987 0.04325 -0.12728
O26 0.00315 -0.01210 -0.00460
O27 0.04300 0.01427 0.02324
O28 0.00060 0.00723 -0.00563
O29 -0.00930 0.00048 -0.00040
O30 -0.00225 0.00366 0.00330
O31 0.00276 0.00055 -0.00114
O32 0.00161 -0.00157 -0.00024
O33 0.01704 -0.00179 0.01109
O34 0.00386 0.00122 0.00028
O35 0.00573 0.00084 -0.00052
O36 0.00387 0.00076 0.00204
Si1 -0.00100 0.00035 -0.00406
Si2 -0.00389 0.00473 0.00231
Si3 -0.00350 -0.00399 0.00268
Ti1 0.00522 0.01493 -0.01035
Ti2 -0.00108 0.00373 0.00088
Ge1 0.00088 0.00649 -0.00190
Ge2 -0.00343 -0.00395 0.00230
Ge3 0.10553 -0.05391 0.10227
Zr1 0.00189 0.00072 -0.00091
Zr2 -0.02076 -0.00861 0.00000
Ba1 -0.00048 0.00103 -0.00142
Ba2 -0.00200 0.00097 0.00063
Ba3 0.00167 0.00200 0.00190
Ba4 0.00531 -0.00372 -0.00076
Ba5 -0.00013 0.00136 -0.00032
Ba6 -0.00355 0.00199 0.00057
Ba7 0.00041 -0.00189 -0.00333
Ba8 0.00321 -0.00077 -0.00151
Ba9 0.00828 -0.00029 -0.00089
Ba10 -0.00446 0.00076 0.00015
Ba11 0.00046 -0.00077 0.00726
Ba12 0.00739 -0.00121 0.00023
Pb1 0.00202 -0.00290 0.00043
Pb2 -0.01006 -0.00298 -0.00167

O25 moved by -0.01500 -0.00001 0.00000
O1 0.00253 -0.00789 0.00156
O2 -0.00301 -0.00069 0.00044
O3 -0.00127 0.00055 0.00215
O4 0.00121 -0.00105 -0.00226
O5 0.00842 -0.00397 -0.00558
O6 0.00080 -0.00064 -0.00035
O7 -0.00161 0.00357 -0.00209
O8 -0.00256 0.00408 0.00188
O9 -0.00076 -0.00237 -0.00280
O10 -0.00726 0.00045 -0.00016
O11 -0.00165 -0.00111 0.00094
O12 0.00001 0.00160 0.00136
O13 0.00019 -0.00059 -0.00018
O14 0.00007 -0.00087 -0.00038
O15 0.00091 -0.00033 -0.00027
O16 0.00518 -0.00243 0.00294
O17 0.00101 -0.00228 0.00016
O18 -0.00034 -0.00372 0.00259
O19 -0.00621 0.00222 -0.00088
O20 -0.00207 0.00283 0.00238
O21 0.00080 0.00115 0.00145
O22 -0.00128 0.00115 0.00168
O23 -0.00130 0.00368 -0.00033
O24 -0.00542 0.00714 -0.00398
O25 0.16919 -0.03684 0.12230
O26 -0.01190 0.02033 0.01199
O27 -0.04078 -0.01203 -0.02031
O28 0.00135 -0.00790 0.00039
O29 0.01306 -0.00323 -0.00320
O30 -0.00113 0.01074 -0.00694
O31 -0.00552 0.00247 -0.00245
O32 0.00121 -0.00514 -0.00425
O33 -0.01905 -0.00033 -0.01273
O34 -0.00233 0.00119 0.00137
O35 -0.00813 0.00588 0.00430
O36 0.00001 -0.00392 0.00021
Si1 0.00263 -0.00170 -0.00236
Si2 0.00331 -0.00004 -0.00376
Si3 -0.00053 0.00624 0.00481
Ti1 -0.00723 -0.01284 0.01531
Ti2 0.00794 -0.01024 -0.00781
Ge1 -0.00521 0.00981 0.00122
Ge2 0.00401 -0.00788 0.00080
Ge3 -0.09721 0.03028 -0.09988
Zr1 -0.00486 0.00490 0.00029
Zr2 0.02383 0.00440 -0.00023
Ba1 0.00102 0.00155 0.00115
Ba2 0.00168 -0.00079 -0.00033
Ba3 -0.00166 -0.00138 0.00150
Ba4 -0.00687 0.00553 0.00001
Ba5 0.00084 -0.00069 -0.00039
Ba6 0.00305 -0.00251 0.00060
Ba7 0.00152 -0.00086 0.00487
Ba8 -0.00347 -0.00049 -0.00230
Ba9 -0.00915 -0.00043 0.00085
Ba10 0.00458 -0.00277 0.00094
Ba11 0.00069 0.00084 -0.00702
Ba12 -0.00833 0.00202 -0.00115
Pb1 -0.00214 0.00236 -0.00021
Pb2 0.00921 0.00299 0.00208

O25 moved by 0.00477 0.01422 0.00000
O1 0.00221 -0.00516 0.00221
O2 -0.00174 0.00310 0.00416
O3 -0.00081 0.00058 0.00102
O4 -0.00051 -0.00111 0.00208
O5 0.00235 -0.00808 -0.00662
O6 -0.00151 -0.00235 0.00003
O7 -0.00142 0.00313 -0.00195
O8 -0.00534 0.00324 0.00190
O9 0.00146 0.00314 -0.00297
O10 0.00026 -0.00014 0.00075
O11 -0.00127 -0.00103 0.00103
O12 -0.00166 0.00002 0.00181
O13 0.00005 0.00433 -0.00113
O14 0.00156 -0.00055 -0.00254
O15 -0.00088 0.00268 0.00009
O16 0.00888 0.01519 -0.00866
O17 0.00015 0.00620 0.00274
O18 0.00262 0.00071 0.00064
O19 0.00286 -0.00099 0.00150
O20 0.00028 0.00379 -0.00077
O21 0.00072 0.00052 -0.00045
O22 -0.00013 0.00110 0.00094
O23 -0.00035 0.00301 -0.00056
O24 -0.00569 0.00633 -0.00451
O25 -0.01508 -0.06724 0.02080
O26 -0.01655 0.01296 0.01055
O27 0.02147 -0.00275 0.01373
O28 0.00908 0.01126 -0.00778
O29 0.00010 -0.00972 0.00134
O30 -0.00665 0.00670 -0.00720
O31 -0.00063 0.00152 -0.00264
O32 0.00275 -0.00360 -0.00082
O33 -0.00307 -0.00682 0.00090
O34 -0.00047 0.00015 0.00150
O35 0.00078 0.00170 0.00130
O36 0.00501 -0.00124 0.00240
Si1 0.00063 -0.00115 -0.00064
Si2 0.00279 0.00095 -0.00457
Si3 -0.00843 -0.00652 -0.00055
Ti1 0.01307 -0.00172 0.01902
Ti2 0.00781 -0.00862 -0.00721
Ge1 -0.00208 0.00898 -0.00215
Ge2 0.00038 -0.00579 0.00260
Ge3 -0.00119 0.03555 -0.02652
Zr1 -0.00193 0.00220 -0.00277
Zr2 -0.00679 -0.00386 -0.00157
Ba1 0.00069 0.00115 0.00052
Ba2 -0.00014 0.00013 -0.00038
Ba3 0.00049 -0.00455 0.00218
Ba4 -0.00214 -0.01025 -0.00737
Ba5 0.00104 -0.00295 -0.00025
Ba6 0.00077 -0.00107 0.00096
Ba7 0.00150 -0.00026 0.00017
Ba8 -0.00087 -0.00109 0.00300
Ba9 0.00260 0.00738 -0.00256
Ba10 0.00153 -0.00083 0.00077
Ba11 -0.00187 0.00714 0.00265
Ba12 0.00144 0.00912 -0.00086
Pb1 -0.00598 -0.00749 0.00123
Pb2 -0.00214 0.00302 -0.00057

O25 moved by -0.00477 -0.01422 0.00000
O1 0.00083 -0.00830 0.00180
O2 -0.00275 0.00068 0.00068
O3 -0.00070 -0.00090 0.00392
O4 -0.00047 -0.00051 -0.00395
O5 0.00336 0.00272 0.00357
O6 0.00018 0.00033 -0.00262
O7 0.00283 -0.00273 0.00054
O8 0.00478 -0.00618 -0.00119
O9 -0.00174 -0.00495 -0.00301
O10 -0.00130 0.00063 -0.00107
O11 0.00049 -0.00374 0.00015
O12 0.00038 0.00100 -0.00206
O13 -0.00132 -0.00266 0.00030
O14 -0.00090 0.00003 0.00138
O15 -0.00160 -0.00385 -0.00095
O16 -0.00704 -0.01391 0.00896
O17 -0.00045 -0.00527 -0.00060
O18 -0.00138 -0.00259 0.00080
O19 -0.00176 0.00153 -0.00115
O20 -0.00079 0.00390 0.00201
O21 0.00089 0.00063 0.00051
O22 0.00126 -0.00003 0.00407
O23 0.00160 0.00099 -0.00176
O24 0.00194 -0.00470 0.00392
O25 0.01689 0.07124 -0.01696
O26 0.00790 -0.00453 -0.00310
O27 -0.02031 0.00438 -0.01145
O28 -0.00737 -0.01212 0.00270
O29 0.00371 0.00693 -0.00500
O30 0.00339 0.00773 0.00355
O31 -0.00213 0.00149 -0.00091
O32 0.00002 -0.00308 -0.00368
O33 0.00133 0.00463 -0.00226
O34 0.00200 0.00229 0.00015
O35 -0.00319 0.00505 0.00253
O36 -0.00119 -0.00185 -0.00014
Si1 0.00098 -0.00016 -0.00579
Si2 -0.00329 0.00378 0.00310
Si3 0.00452 0.00876 0.00810
Ti1 -0.01499 0.00371 -0.01397
Ti2 -0.00100 0.00209 0.00028
Ge1 -0.00233 0.00736 0.00150
Ge2 0.00022 -0.00607 0.00060
Ge3 0.00687 -0.05592 0.02161
Zr1 -0.00096 0.00344 0.00223
Zr2 0.01004 -0.00013 0.00130
Ba1 -0.00012 0.00141 -0.00080
Ba2 -0.00017 0.00006 0.00069
Ba3 -0.00054 0.00520 0.00120
Ba4 0.00057 0.01208 0.00656
Ba5 -0.00028 0.00360 -0.00044
Ba6 -0.00125 0.00057 0.00020
Ba7 0.00040 -0.00248 0.00144
Ba8 0.00060 -0.00018 -0.00681
Ba9 -0.00234 -0.00810 0.00189
Ba10 -0.00140 -0.00124 0.00032
Ba11 0.00261 -0.00702 -0.00229
Ba12 -0.00254 -0.00890 -0.00056
Pb1 0.00571 0.00698 -0.00100
Pb2 0.00134 -0.00309 0.00093

O25 moved by 0.00236 0.00695 0.01308
O1 0.00148 -0.00552 0.00444
O2 -0.00174 0.00430 0.00501
O3 -0.00068 -0.00080 0.00385
O4 0.00180 0.00256 0.00420
O5 0.00482 -0.01006 0.01449
O6 -0.00189 -0.00020 0.00222
O7 -0.00070 0.00205 -0.00228
O8 -0.00158 -0.00040 -0.00288
O9 -0.00004 0.00092 -0.00344
O10 0.00144 0.00204 -0.00057
O11 -0.00066 -0.00126 0.00055
O12 -0.00273 0.00331 0.00047
O13 0.00095 0.00072 0.00686
O14 0.00020 -0.00117 0.00067
O15 -0.00117 0.00317 0.00062
O16 -0.00329 -0.00376 -0.00307
O17 0.00056 0.00270 -0.00085
O18 0.00044 0.00169 -0.00310
O19 0.00203 -0.00053 0.00233
O20 -0.00032 0.00231 0.00218
O21 -0.00176 -0.00002 0.00208
O22 0.00133 -0.00062 0.00386
O23 0.00089 0.00165 0.00123
O24 0.00378 -0.00856 0.00493
O25 -0.11952 0.02531 -0.24037
O26 -0.01463 0.01348 0.00460
O27 0.03579 0.00702 0.00863
O28 0.00107 -0.00069 -0.00653
O29 -0.00453 0.00376 0.04741
O30 0.00060 0.00170 -0.00143
O31 -0.00109 0.00080 0.00006
O32 0.00119 0.00137 0.00443
O33 0.01553 -0.00151 0.00266
O34 -0.00109 0.00062 0.00128
O35 0.00101 0.00106 -0.00336
O36 0.00354 -0.00112 -0.00115
Si1 0.00042 0.00112 -0.00577
Si2 0.00088 -0.00026 0.00072
Si3 -0.00308 -0.00081 0.00649
Ti1 -0.01072 0.02618 0.00405
Ti2 0.00724 -0.00830 -0.00639
Ge1 -0.00233 0.00571 -0.00613
Ge2 0.00038 -0.00299 -0.00225
Ge3 0.09238 -0.04729 0.15580
Zr1 0.00467 -0.01109 -0.02055
Zr2 -0.01062 -0.00805 0.00321
Ba1 -0.00093 0.00086 -0.00330
Ba2 0.00032 -0.00075 -0.00185
Ba3 0.00040 0.00063 0.00370
Ba4 -0.00130 -0.00993 0.00059
Ba5 0.00072 0.00088 0.00009
Ba6 -0.00175 0.00058 0.00179
Ba7 -0.00215 -0.00142 -0.00508
Ba8 0.00239 0.00389 -0.00523
Ba9 0.00037 0.00255 0.00992
Ba10 -0.00115 0.00072 0.00214
Ba11 0.00679 0.00319 0.00344
Ba12 0.00058 0.00195 0.00384
Pb1 0.00009 -0.00138 0.00011
Pb2 -0.00461 -0.00230 0.00063

O25 moved by -0.00236 -0.00695 -0.01308
O1 0.00156 -0.00793 -0.00048
O2 -0.00276 -0.00049 -0.00017
O3 -0.00083 0.00050 0.00108
O4 -0.00273 -0.00412 -0.00606
O5 0.00084 0.00491 -0.01786
O6 0.00057 -0.00182 -0.00481
O7 0.00212 -0.00166 0.00088
O8 0.00111 -0.00265 0.00355
O9 -0.00019 -0.00273 -0.00254
O10 -0.00242 -0.00152 0.00024
O11 -0.00011 -0.00350 0.00060
O12 0.00143 -0.00224 -0.00078
O13 -0.00221 0.00084 -0.00753
O14 0.00043 0.00066 -0.00181
O15 -0.00128 -0.00435 -0.00146
O16 0.00493 0.00466 0.00362
O17 -0.00087 -0.00177 0.00303
O18 0.00075 -0.00353 0.00450
O19 -0.00090 0.00106 -0.00198
O20 -0.00019 0.00537 -0.00095
O21 0.00331 0.00115 -0.00202
O22 -0.00020 0.00168 0.00114
O23 0.00036 0.00235 -0.00354
O24 -0.00757 0.01019 -0.00552
O25 0.11461 -0.01527 0.23500
O26 0.00589 -0.00503 0.00296
O27 -0.03398 -0.00512 -0.00634
O28 0.00083 0.00012 0.00126
O29 0.00811 -0.00646 -0.04945
O30 -0.00392 0.01274 -0.00233
O31 -0.00169 0.00223 -0.00363
O32 0.00153 -0.00801 -0.00887
O33 -0.01745 -0.00059 -0.00406
O34 0.00260 0.00179 0.00038
O35 -0.00342 0.00568 0.00718
O36 0.00031 -0.00200 0.00346
Si1 0.00121 -0.00245 -0.00065
Si2 -0.00142 0.00498 -0.00209
Si3 -0.00093 0.00300 0.00095
Ti1 0.00882 -0.02420 0.00069
Ti2 -0.00043 0.00178 -0.00056
Ge1 -0.00210 0.01059 0.00551
Ge2 0.00023 -0.00884 0.00546
Ge3 -0.08003 0.02095 -0.15221
Zr1 -0.00742 0.01652 0.01978
Zr2 0.01376 0.00396 -0.00345
Ba1 0.00150 0.00168 0.00305
Ba2 -0.00063 0.00093 0.00217
Ba3 -0.00042 0.00000 -0.00031
Ba4 -0.00025 0.01174 -0.00124
Ba5 0.00003 -0.00021 -0.00081
Ba6 0.00125 -0.00108 -0.00064
Ba7 0.00400 -0.00130 0.00665
Ba8 -0.00264 -0.00511 0.00145
Ba9 -0.00011 -0.00332 -0.01057
Ba10 0.00127 -0.00277 -0.00105
Ba11 -0.00601 -0.00312 -0.00309
Ba12 -0.00181 -0.00205 -0.00550
Pb1 -0.00026 0.00094 0.00007
Pb2 0.00383 0.00225 -0.00029

O26 moved by 0.01500 0.00001 0.00000
O1 0.00160 -0.00645 0.00177
O2 -0.00343 0.00348 0.00342
O3 -0.00236 0.00030 0.00076
O4 -0.00016 -0.00047 0.00115
O5 0.00261 -0.00743 -0.00082
O6 -0.00639 0.00012 0.00139
O7 0.01383 -0.02830 0.00523
O8 0.00207 -0.00444 0.00087
O9 0.00298 -0.00098 -0.00311
O10 -0.00082 -0.00059 0.00012
O11 -0.00041 -0.00426 0.00290
O12 0.00080 -0.00056 0.00061
O13 0.00025 0.00209 -0.00025
O14 -0.00065 0.00092 -0.00077
O15 -0.01494 0.00744 0.00800
O16 -0.00005 -0.00027 0.00070
O17 0.00192 0.00331 0.00103
O18 -0.00063 0.00027 0.00089
O19 0.00020 0.00134 -0.00116
O20 0.00187 0.00345 0.00033
O21 0.00375 0.00122 -0.00102
O22 -0.00117 0.00068 0.00298
O23 0.00398 -0.00294 -0.00941
O24 0.00054 -0.00276 0.00094
O25 0.00798 -0.01322 -0.00406
O26 -0.13230 0.08909 0.08013
O27 -0.00413 0.00015 0.00164
O28 0.00589 0.00064 -0.00516
O29 0.00310 -0.00289 -0.00486
O30 -0.00615 0.00567 -0.00880
O31 -0.00192 0.00297 -0.00333
O32 0.00991 -0.00432 -0.00150
O33 0.00252 -0.00283 -0.00052
O34 0.03200 0.00574 -0.01784
O35 -0.00042 0.00713 0.00445
O36 0.00818 -0.00240 0.00172
Si1 0.00395 -0.00153 -0.00183
Si2 -0.00245 0.00567 -0.00254
Si3 -0.00861 -0.00078 0.00369
Ti1 -0.00522 0.00874 0.00004
Ti2 0.08224 -0.06305 -0.07046
Ge1 -0.00069 0.00838 -0.00169
Ge2 -0.00297 -0.00563 0.00492
Ge3 0.00810 0.00077 0.01355
Zr1 -0.00630 0.00286 -0.00037
Zr2 0.00543 -0.00515 -0.00197
Ba1 -0.00152 0.00233 -0.00117
Ba2 0.00063 -0.00117 0.00374
Ba3 0.00519 -0.00578 0.00523
Ba4 -0.00129 0.00201 -0.00026
Ba5 -0.00678 0.00354 0.00084
Ba6 0.00044 0.00398 0.00163
Ba7 0.00381 -0.00192 0.00153
Ba8 -0.00083 -0.00049 -0.00043
Ba9 -0.00419 0.00103 0.00139
Ba10 -0.00249 -0.00236 -0.00839
Ba11 0.01070 0.00424 -0.00383
Ba12 0.00615 0.00185 -0.00101
Pb1 0.00133 -0.00280 -0.00079
Pb2 -0.01468 -0.00557 -0.00023

O26 moved by -0.01500 -0.00001 0.00000
O1 0.00145 -0.00702 0.00222
O2 -0.00108 0.00033 0.00147
O3 0.00084 -0.00061 0.00418
O4 -0.00075 -0.00112 -0.00303
O5 0.00311 0.00219 -0.00228
O6 0.00514 -0.00220 -0.00374
O7 -0.01253 0.02857 -0.00675
O8 -0.00259 0.00149 -0.00017
O9 -0.00323 -0.00086 -0.00287
O10 -0.00020 0.00112 -0.00045
O11 -0.00038 -0.00050 -0.00175
O12 -0.00208 0.00162 -0.00089
O13 -0.00150 -0.00050 -0.00048
O14 0.00129 -0.00143 -0.00035
O15 0.01261 -0.00856 -0.00880
O16 0.00177 0.00129 -0.00024
O17 -0.00222 -0.00245 0.00113
O18 0.00183 -0.00210 0.00051
O19 0.00090 -0.00080 0.00155
O20 -0.00239 0.00423 0.00095
O21 -0.00217 -0.00008 0.00109
O22 0.00229 0.00039 0.00204
O23 -0.00277 0.00700 0.00720
O24 -0.00426 0.00433 -0.00147
O25 -0.00708 0.01761 0.00580
O26 0.12472 -0.07828 -0.06953
O27 0.00546 0.00174 0.00064
O28 -0.00409 -0.00133 -0.00001
O29 0.00067 0.00017 0.00161
O30 0.00290 0.00871 0.00497
O31 -0.00088 0.00007 -0.00024
O32 -0.00723 -0.00235 -0.00304
O33 -0.00431 0.00073 -0.00088
O34 -0.03011 -0.00339 0.01913
O35 -0.00201 -0.00037 -0.00063
O36 -0.00438 -0.00072 0.00058
Si1 -0.00231 0.00020 -0.00460
Si2 0.00194 -0.00098 0.00112
Si3 0.00469 0.00307 0.00380
Ti1 0.00337 -0.00694 0.00513
Ti2 -0.07558 0.05394 0.06109
Ge1 -0.00381 0.00795 0.00100
Ge2 0.00362 -0.00622 -0.00180
Ge3 -0.00191 -0.02183 -0.01738
Zr1 0.00346 0.00270 -0.00026
Zr2 -0.00227 0.00104 0.00171
Ba1 0.00208 0.00022 0.00090
Ba2 -0.00090 0.00135 -0.00343
Ba3 -0.00533 0.00639 -0.00177
Ba4 -0.00033 -0.00027 -0.00052
Ba5 0.00757 -0.00286 -0.00156
Ba6 -0.00092 -0.00454 -0.00048
Ba7 -0.00194 -0.00081 0.00002
Ba8 0.00055 -0.00074 -0.00339
Ba9 0.00460 -0.00179 -0.00213
Ba10 0.00280 0.00029 0.00960
Ba11 -0.01013 -0.00397 0.00424
Ba12 -0.00835 -0.00094 -0.00039
Pb1 -0.00162 0.00232 0.00103
Pb2 0.01396 0.00547 0.00059

O26 moved by 0.00477 0.01422 0.00000
O1 0.00195 -0.00654 0.00095
O2 -0.00125 0.00399 0.00204
O3 -0.00052 -0.00064 -0.00051
O4 -0.00143 -0.00130 -0.00033
O5 -0.00195 -0.00175 -0.00273
O6 -0.00154 -0.00681 -0.00579
O7 -0.02197 0.02722 -0.00759
O8 -0.00261 0.00149 -0.00016
O9 0.00043 -0.00118 -0.00392
O10 0.00098 0.00254 -0.00058
O11 -0.00183 -0.00223 -0.00223
O12 -0.00119 0.00118 -0.00014
O13 0.00149 0.00029 0.00261
O14 0.00220 0.00707 -0.00163
O15 0.01815 0.02676 0.01852
O16 -0.00075 0.00534 0.00043
O17 0.00251 0.00015 -0.00058
O18 0.00189 0.00549 -0.00105
O19 0.00148 -0.00042 0.00362
O20 -0.00065 0.00447 0.00185
O21 -0.00057 0.00003 0.00140
O22 0.00161 0.00139 0.00320
O23 -0.00400 0.00755 0.00874
O24 -0.00447 0.00429 -0.00148
O25 -0.01261 0.01109 0.00473
O26 0.03253 -0.16414 -0.07389
O27 0.00426 0.00872 0.00877
O28 0.00117 -0.00238 -0.00347
O29 -0.00017 0.00036 0.00292
O30 -0.00416 0.00268 0.00471
O31 0.00139 0.00172 -0.00311
O32 0.00157 -0.00359 -0.00150
O33 -0.00209 -0.00088 -0.00128
O34 -0.00068 -0.01609 -0.00632
O35 0.00353 0.00417 0.00237
O36 0.00250 -0.00284 0.00080
Si1 -0.00049 -0.00152 -0.00147
Si2 0.00104 -0.00105 0.00157
Si3 -0.00355 0.00286 0.00507
Ti1 0.00487 -0.00566 0.00503
Ti2 -0.02679 0.10083 0.06936
Ge1 -0.00078 0.00782 0.00117
Ge2 0.00327 -0.00622 -0.00367
Ge3 0.01500 -0.01621 -0.02355
Zr1 -0.00022 0.00287 -0.00410
Zr2 -0.00641 -0.00947 -0.00262
Ba1 0.00055 0.00138 0.00057
Ba2 -0.00109 0.00138 0.00105
Ba3 -0.00315 0.00214 0.01121
Ba4 -0.00007 -0.00237 -0.00096
Ba5 0.00531 -0.00059 -0.00168
Ba6 -0.00015 -0.00865 -0.00080
Ba7 -0.00056 -0.00232 -0.00551
Ba8 0.00096 -0.00107 -0.00111
Ba9 0.00204 -0.00014 -0.00184
Ba10 -0.00305 0.00678 -0.00126
Ba11 0.00518 0.01129 -0.00204
Ba12 0.00530 0.01045 0.00331
Pb1 -0.01005 -0.01343 0.00092
Pb2 -0.00232 0.00373 0.00198

O26 moved by -0.00477 -0.01422 0.00000
O1 0.00107 -0.00693 0.00303
O2 -0.00325 -0.00015 0.00289
O3 -0.00098 0.00031 0.00540
O4 0.00047 -0.00027 -0.00147
O5 0.00755 -0.00359 -0.00037
O6 0.00020 0.00465 0.00342
O7 0.02362 -0.02687 0.00609
O8 0.00210 -0.00444 0.00085
O9 -0.00068 -0.00063 -0.00206
O10 -0.00197 -0.00200 0.00027
O11 0.00107 -0.00251 0.00338
O12 -0.00009 -0.00013 -0.00011
O13 -0.00276 0.00139 -0.00335
O14 -0.00152 -0.00746 0.00042
O15 -0.02078 -0.02826 -0.01973
O16 0.00239 -0.00424 0.00004
O17 -0.00280 0.00081 0.00272
O18 -0.00067 -0.00729 0.00249
O19 -0.00035 0.00094 -0.00321
O20 0.00014 0.00320 -0.00060
O21 0.00216 0.00112 -0.00132
O22 -0.00044 -0.00032 0.00177
O23 0.00519 -0.00353 -0.01095
O24 0.00075 -0.00271 0.00094
O25 0.01337 -0.00692 -0.00302
O26 -0.04457 0.17307 0.08555
O27 -0.00292 -0.00670 -0.00632
O28 0.00070 0.00171 -0.00178
O29 0.00391 -0.00307 -0.00615
O30 0.00086 0.01165 -0.00857
O31 -0.00407 0.00126 -0.00046
O32 0.00121 -0.00307 -0.00292
O33 0.00031 -0.00130 -0.00013
O34 0.00210 0.01843 0.00806
O35 -0.00585 0.00255 0.00146
O36 0.00134 -0.00027 0.00144
Si1 0.00205 0.00020 -0.00487
Si2 -0.00158 0.00573 -0.00301
Si3 -0.00041 -0.00065 0.00246
Ti1 -0.00664 0.00753 0.00015
Ti2 0.03669 -0.10894 -0.07977
Ge1 -0.00363 0.00853 -0.00189
Ge2 -0.00267 -0.00561 0.00680
Ge3 -0.00850 -0.00473 0.01962
Zr1 -0.00262 0.00260 0.00337
Zr2 0.00944 0.00531 0.00229
Ba1 0.00001 0.00118 -0.00083
Ba2 0.00078 -0.00117 -0.00076
Ba3 0.00305 -0.00177 -0.00760
Ba4 -0.00151 0.00407 0.00015
Ba5 -0.00454 0.00122 0.00096
Ba6 -0.00038 0.00810 0.00196
Ba7 0.00244 -0.00044 0.00706
Ba8 -0.00119 -0.00018 -0.00266
Ba9 -0.00166 -0.00058 0.00112
Ba10 0.00326 -0.00875 0.00246
Ba11 -0.00410 -0.00973 0.00184
Ba12 -0.00641 -0.00943 -0.00423
Pb1 0.00987 0.01278 -0.00074
Pb2 0.00147 -0.00365 -0.00158

O26 moved by 0.00236 0.00695 0.01308
O1 0.00162 -0.00812 0.00337
O2 -0.00210 0.00331 0.00743
O3 -0.00005 -0.00220 0.00442
O4 0.00082 -0.00028 0.00115
O5 0.00119 -0.00360 -0.00279
O6 0.00250 -0.00961 0.01604
O7 -0.01467 0.02006 -0.03509
O8 -0.00257 0.00152 -0.00088
O9 0.00072 -0.00211 -0.00414
O10 0.00102 0.00194 -0.00068
O11 -0.00060 -0.00430 -0.00216
O12 -0.00115 0.00095 0.00062
O13 0.00160 0.00049 0.00325
O14 0.00106 0.00458 0.00180
O15 0.02310 0.02772 0.01160
O16 0.00038 0.00323 -0.00036
O17 0.00129 -0.00100 -0.00262
O18 0.00116 0.00329 -0.00304
O19 0.00187 0.00037 0.00404
O20 -0.00040 0.00515 0.00327
O21 -0.00083 0.00077 0.00219
O22 0.00197 0.00047 0.00604
O23 -0.00475 0.00950 0.01076
O24 -0.00421 0.00393 -0.00081
O25 -0.01319 0.01521 0.00015
O26 0.07581 -0.16820 -0.20142
O27 0.00706 0.01318 0.00660
O28 -0.00362 -0.00235 -0.00323
O29 -0.00289 0.00430 0.00543
O30 -0.00771 0.01090 0.02901
O31 0.00043 -0.00003 -0.00081
O32 -0.00006 -0.00282 0.00032
O33 -0.00223 -0.00092 -0.00195
O34 -0.01872 -0.01452 -0.00081
O35 0.00249 0.00330 -0.00081
O36 0.00129 -0.00155 -0.00211
Si1 -0.00073 0.00048 -0.00686
Si2 0.00058 0.00023 0.00246
Si3 -0.00040 0.00350 0.00769
Ti1 0.00334 -0.00478 0.00740
Ti2 -0.06334 0.12651 0.17288
Ge1 -0.00602 0.01065 -0.00694
Ge2 0.00371 -0.00765 -0.00577
Ge3 0.02232 -0.03825 -0.02774
Zr1 0.00040 -0.00011 -0.00756
Zr2 -0.00799 -0.00955 -0.00090
Ba1 0.00031 0.00229 -0.00095
Ba2 0.00072 0.00190 -0.00313
Ba3 0.00054 0.01254 0.00412
Ba4 0.00006 -0.00225 -0.00076
Ba5 0.00608 -0.00172 -0.00083
Ba6 -0.00005 -0.00809 -0.00036
Ba7 -0.00209 -0.00518 -0.00876
Ba8 0.00272 -0.00011 -0.00467
Ba9 0.00337 -0.00124 -0.00133
Ba10 -0.01171 0.00689 -0.00254
Ba11 -0.00203 -0.00282 0.01130
Ba12 0.00926 0.00850 0.01255
Pb1 -0.00988 -0.01051 0.00282
Pb2 0.00319 0.00621 0.00406

O26 moved by -0.00236 -0.00695 -0.01308
O1 0.00141 -0.00534 0.00061
O2 -0.00240 0.00054 -0.00254
O3 -0.00148 0.00185 0.00052
O4 -0.00177 -0.00129 -0.00294
O5 0.00453 -0.00178 -0.00030
O6 -0.00387 0.00770 -0.01874
O7 0.01607 -0.01971 0.03454
O8 0.00208 -0.00451 0.00157
O9 -0.00093 0.00028 -0.00185
O10 -0.00202 -0.00143 0.00036
O11 -0.00017 -0.00049 0.00337
O12 -0.00012 0.00010 -0.00087
O13 -0.00288 0.00118 -0.00398
O14 -0.00044 -0.00514 -0.00290
O15 -0.02598 -0.02929 -0.01249
O16 0.00133 -0.00223 0.00081
O17 -0.00157 0.00197 0.00476
O18 0.00003 -0.00513 0.00444
O19 -0.00075 0.00019 -0.00367
O20 -0.00008 0.00252 -0.00200
O21 0.00246 0.00039 -0.00212
O22 -0.00084 0.00057 -0.00098
O23 0.00602 -0.00558 -0.01314
O24 0.00052 -0.00241 0.00030
O25 0.01395 -0.01093 0.00137
O26 -0.09205 0.18677 0.21743
O27 -0.00568 -0.01108 -0.00424
O28 0.00548 0.00166 -0.00205
O29 0.00660 -0.00696 -0.00865
O30 0.00426 0.00344 -0.03204
O31 -0.00321 0.00304 -0.00274
O32 0.00286 -0.00384 -0.00473
O33 0.00047 -0.00126 0.00053
O34 0.02018 0.01718 0.00267
O35 -0.00489 0.00344 0.00459
O36 0.00260 -0.00157 0.00435
Si1 0.00237 -0.00175 0.00037
Si2 -0.00114 0.00452 -0.00392
Si3 -0.00362 -0.00129 -0.00014
Ti1 -0.00523 0.00672 -0.00218
Ti2 0.07854 -0.14316 -0.18969
Ge1 0.00164 0.00567 0.00622
Ge2 -0.00316 -0.00419 0.00894
Ge3 -0.01563 0.01688 0.02368
Zr1 -0.00326 0.00556 0.00680
Zr2 0.01106 0.00539 0.00069
Ba1 0.00023 0.00029 0.00065
Ba2 -0.00103 -0.00173 0.00341
Ba3 -0.00053 -0.01195 -0.00055
Ba4 -0.00166 0.00397 -0.00003
Ba5 -0.00540 0.00237 0.00013
Ba6 -0.00044 0.00765 0.00152
Ba7 0.00398 0.00240 0.01030
Ba8 -0.00295 -0.00110 0.00084
Ba9 -0.00300 0.00052 0.00063
Ba10 0.01188 -0.00891 0.00378
Ba11 0.00273 0.00307 -0.01077
Ba12 -0.01086 -0.00752 -0.01361
Pb1 0.00973 0.01000 -0.00265
Pb2 -0.00401 -0.00621 -0.00367

O27 moved by 0.01500 0.00001 0.00000
O1 -0.00125 -0.00403 0.00203
O2 -0.00837 0.02039 0.02064
O3 -0.00200 0.00279 0.00107
O4 -0.00485 -0.00392 -0.00197
O5 0.00319 -0.00361 0.00042
O6 -0.00242 -0.00043 0.00152
O7 0.00014 0.00191 -0.00152
O8 0.00689 -0.00211 -0.00140
O9 0.00213 -0.00430 -0.00282
O10 0.03672 0.01886 0.00236
O11 0.00200 0.00017 0.00202
O12 0.00672 -0.00243 0.00256
O13 -0.00095 0.00142 -0.00312
O14 -0.00077 -0.00027 -0.00285
O15 -0.00105 0.00235 -0.00142
O16 -0.00286 -0.00290 0.00273
O17 -0.00162 0.00173 0.00274
O18 -0.00555 0.02042 -0.01820
O19 0.01883 -0.01036 0.02254
O20 0.00338 0.00075 0.00128
O21 0.00973 0.00112 0.00045
O22 -0.00128 0.00073 0.00183
O23 0.00060 0.00179 0.00180
O24 0.00116 -0.00169 0.00086
O25 0.04197 0.00995 0.02872
O26 -0.00918 0.00967 0.00910
O27 -0.33948 -0.16958 0.01488
O28 0.00488 0.00284 -0.00196
O29 0.03236 -0.00390 -0.02929
O30 -0.00321 0.03181 -0.01073
O31 -0.00217 0.00246 -0.00402
O32 0.00414 -0.00608 -0.00437
O33 0.01002 0.00029 0.00023
O34 -0.00156 -0.00172 0.00019
O35 0.02290 -0.01310 -0.02425
O36 0.00543 -0.00410 0.00304
Si1 0.00330 -0.00228 -0.00036
Si2 -0.01568 -0.00317 -0.00289
Si3 -0.00440 0.00075 0.00035
Ti1 -0.00912 0.01089 -0.00644
Ti2 0.00784 -0.00681 -0.00659
Ge1 0.00826 0.00413 -0.00811
Ge2 -0.00968 0.00069 -0.00909
Ge3 0.12756 0.05611 -0.00919
Zr1 -0.01201 0.01608 0.01448
Zr2 0.07571 0.02649 -0.00019
Ba1 -0.00122 0.00211 -0.00024
Ba2 -0.00268 -0.00194 -0.00370
Ba3 0.00067 -0.00944 -0.00019
Ba4 0.00529 0.00705 -0.00075
Ba5 -0.00134 0.00119 -0.00030
Ba6 -0.00359 -0.00191 0.00443
Ba7 0.01287 0.00077 0.00191
Ba8 -0.00284 -0.00424 0.00091
Ba9 -0.01580 0.00260 0.00040
Ba10 0.00243 0.00627 -0.00086
Ba11 0.01221 0.00087 -0.00130
Ba12 -0.00125 -0.00416 -0.00467
Pb1 0.00828 -0.00551 0.00706
Pb2 -0.00939 0.00656 0.01021

O27 moved by -0.01500 -0.00001 0.00000
O1 0.00428 -0.00942 0.00194
O2 0.00354 -0.01649 -0.01559
O3 0.00046 -0.00308 0.00386
O4 0.00393 0.00233 0.00013
O5 0.00254 -0.00171 -0.00353
O6 0.00107 -0.00158 -0.00406
O7 0.00124 -0.00147 0.00009
O8 -0.00730 -0.00084 0.00206
O9 -0.00237 0.00246 -0.00316
O10 -0.03691 -0.01796 -0.00264
O11 -0.00275 -0.00485 -0.00083
O12 -0.00792 0.00349 -0.00278
O13 -0.00026 0.00019 0.00242
O14 0.00141 -0.00023 0.00169
O15 -0.00142 -0.00348 0.00051
O16 0.00458 0.00389 -0.00224
O17 0.00133 -0.00079 -0.00058
O18 0.00642 -0.02211 0.01939
O19 -0.01748 0.01065 -0.02172
O20 -0.00386 0.00687 -0.00001
O21 -0.00808 0.00003 -0.00034
O22 0.00238 0.00037 0.00317
O23 0.00060 0.00221 -0.00406
O24 -0.00485 0.00324 -0.00139
O25 -0.04182 -0.00598 -0.02770
O26 0.00042 -0.00112 -0.00151
O27 0.34529 0.17697 -0.01374
O28 -0.00298 -0.00353 -0.00327
O29 -0.02908 0.00109 0.02651
O30 0.00019 -0.01723 0.00698
O31 -0.00065 0.00060 0.00041
O32 -0.00137 -0.00058 -0.00006
O33 -0.01170 -0.00240 -0.00167
O34 0.00300 0.00410 0.00147
O35 -0.02495 0.01940 0.02749
O36 -0.00155 0.00092 -0.00075
Si1 -0.00163 0.00092 -0.00603
Si2 0.01497 0.00776 0.00143
Si3 0.00041 0.00151 0.00714
Ti1 0.00719 -0.00904 0.01167
Ti2 -0.00090 0.00021 -0.00039
Ge1 -0.01262 0.01219 0.00741
Ge2 0.01021 -0.01243 0.01211
Ge3 -0.13327 -0.08748 0.00682
Zr1 0.00908 -0.01059 -0.01524
Zr2 -0.06470 -0.02593 -0.00007
Ba1 0.00177 0.00045 -0.00003
Ba2 0.00240 0.00207 0.00394
Ba3 -0.00069 0.00997 0.00356
Ba4 -0.00717 -0.00496 -0.00003
Ba5 0.00208 -0.00053 -0.00041
Ba6 0.00310 0.00136 -0.00321
Ba7 -0.01091 -0.00350 -0.00017
Ba8 0.00253 0.00302 -0.00470
Ba9 0.01611 -0.00327 -0.00112
Ba10 -0.00215 -0.00840 0.00196
Ba11 -0.01153 -0.00082 0.00159
Ba12 0.00029 0.00505 0.00383
Pb1 -0.00848 0.00499 -0.00681
Pb2 0.00855 -0.00651 -0.00971

O27 moved by 0.00477 0.01422 0.00000
O1 -0.00007 -0.00171 0.00363
O2 0.00316 0.02628 0.02610
O3 -0.00112 0.00457 0.00028
O4 -0.00490 -0.00365 0.00133
O5 0.00328 -0.00353 -0.00014
O6 -0.00104 -0.00112 0.00347
O7 -0.00028 0.00341 -0.00148
O8 0.00195 -0.00164 -0.00213
O9 -0.00090 0.00352 -0.00287
O10 0.02947 0.01567 0.00206
O11 0.00076 0.00266 0.00164
O12 0.00225 -0.00180 0.00313
O13 -0.00048 0.00085 -0.00218
O14 0.00054 -0.00115 -0.00451
O15 0.00122 0.00355 -0.00212
O16 -0.00346 -0.00247 -0.00217
O17 -0.00080 0.00424 0.00170
O18 0.00440 0.02321 -0.02065
O19 0.00580 -0.01079 0.01097
O20 0.00129 0.00224 0.00061
O21 0.00423 -0.00001 -0.00002
O22 -0.00136 0.00167 -0.00017
O23 0.00005 0.00211 0.00035
O24 -0.00020 -0.00081 -0.00039
O25 0.02620 -0.00303 0.01822
O26 -0.00667 0.01385 0.01447
O27 -0.26821 -0.23014 0.02192
O28 0.00612 0.00310 -0.00129
O29 0.01893 -0.01165 -0.01825
O30 0.01641 0.05182 -0.02079
O31 -0.00211 0.00243 -0.00328
O32 0.00261 -0.00463 -0.00259
O33 0.00438 -0.00119 0.00032
O34 -0.00172 -0.00058 0.00172
O35 0.00583 -0.01169 -0.01047
O36 0.00324 -0.00184 0.00215
Si1 0.00218 -0.00260 0.00170
Si2 -0.00955 -0.00390 -0.00313
Si3 -0.00453 -0.00305 0.00154
Ti1 -0.00342 0.01038 -0.00243
Ti2 0.00749 -0.00954 -0.00924
Ge1 0.00658 0.00207 -0.01294
Ge2 -0.00391 -0.00244 -0.00304
Ge3 0.10613 0.09506 -0.01253
Zr1 -0.00524 0.01312 0.00648
Zr2 0.04978 0.04187 -0.00045
Ba1 0.00064 0.00026 -0.00092
Ba2 -0.00297 -0.00128 -0.00399
Ba3 -0.00228 -0.01466 -0.00125
Ba4 0.00471 0.00614 0.00037
Ba5 0.00057 -0.00044 0.00042
Ba6 -0.00311 -0.00130 0.00460
Ba7 0.00745 0.00641 0.00529
Ba8 -0.00472 -0.00379 0.00223
Ba9 -0.00910 0.00304 0.00040
Ba10 0.00967 -0.00624 0.00012
Ba11 0.00600 0.00611 -0.00220
Ba12 -0.00210 -0.00265 -0.00449
Pb1 0.00495 -0.00704 0.01043
Pb2 -0.00401 0.00272 0.00443

O27 moved by -0.00477 -0.01422 0.00000
O1 0.00306 -0.01173 0.00036
O2 -0.00758 -0.02207 -0.02073
O3 -0.00039 -0.00489 0.00470
O4 0.00391 0.00203 -0.00316
O5 0.00241 -0.00179 -0.00293
O6 -0.00032 -0.00089 -0.00600
O7 0.00170 -0.00301 0.00006
O8 -0.00241 -0.00134 0.00280
O9 0.00067 -0.00536 -0.00312
O10 -0.03004 -0.01487 -0.00236
O11 -0.00150 -0.00739 -0.00045
O12 -0.00348 0.00283 -0.00336
O13 -0.00077 0.00080 0.00144
O14 0.00011 0.00065 0.00336
O15 -0.00371 -0.00469 0.00120
O16 0.00513 0.00345 0.00264
O17 0.00048 -0.00328 0.00045
O18 -0.00313 -0.02467 0.02165
O19 -0.00485 0.01121 -0.01060
O20 -0.00179 0.00544 0.00065
O21 -0.00263 0.00114 0.00007
O22 0.00251 -0.00059 0.00520
O23 0.00119 0.00188 -0.00267
O24 -0.00349 0.00234 -0.00013
O25 -0.02541 0.00741 -0.01666
O26 -0.00211 -0.00550 -0.00709
O27 0.27785 0.23753 -0.02151
O28 -0.00429 -0.00376 -0.00396
O29 -0.01518 0.00905 0.01503
O30 -0.02012 -0.03846 0.01772
O31 -0.00066 0.00058 -0.00026
O32 0.00017 -0.00204 -0.00186
O33 -0.00615 -0.00099 -0.00172
O34 0.00326 0.00301 -0.00006
O35 -0.00842 0.01829 0.01429
O36 0.00061 -0.00127 0.00011
Si1 -0.00059 0.00129 -0.00818
Si2 0.00890 0.00860 0.00167
Si3 0.00058 0.00527 0.00598
Ti1 0.00155 -0.00845 0.00758
Ti2 -0.00068 0.00303 0.00234
Ge1 -0.01084 0.01425 0.01217
Ge2 0.00450 -0.00944 0.00623
Ge3 -0.11293 -0.12369 0.01006
Zr1 0.00235 -0.00754 -0.00713
Zr2 -0.04124 -0.04411 0.00007
Ba1 -0.00009 0.00230 0.00063
Ba2 0.00263 0.00148 0.00424
Ba3 0.00228 0.01529 0.00466
Ba4 -0.00655 -0.00401 -0.00115
Ba5 0.00016 0.00110 -0.00112
Ba6 0.00258 0.00081 -0.00339
Ba7 -0.00557 -0.00921 -0.00360
Ba8 0.00450 0.00254 -0.00607
Ba9 0.00944 -0.00375 -0.00110
Ba10 -0.00958 0.00410 0.00098
Ba11 -0.00533 -0.00609 0.00258
Ba12 0.00119 0.00350 0.00365
Pb1 -0.00507 0.00648 -0.01013
Pb2 0.00318 -0.00279 -0.00408

O27 moved by 0.00236 0.00695 0.01308
O1 -0.00001 -0.00311 0.00311
O2 0.00718 0.02534 0.01755
O3 -0.00087 0.00180 0.00346
O4 -0.00352 0.00013 0.00209
O5 0.00482 -0.00321 0.00088
O6 0.00037 0.00135 0.00482
O7 -0.00011 0.00247 -0.00160
O8 0.00078 -0.00219 -0.00178
O9 -0.00044 0.00123 -0.00332
O10 0.01282 0.00702 0.00008
O11 0.00024 0.00008 0.00060
O12 -0.00002 0.00056 0.00040
O13 -0.00080 -0.00014 0.00145
O14 -0.00071 -0.00307 0.00032
O15 0.00047 0.00257 0.00318
O16 -0.00012 -0.00384 0.00007
O17 -0.00031 0.00185 0.00085
O18 -0.00312 0.00152 -0.00809
O19 0.01177 -0.00545 0.00740
O20 0.00097 0.00192 0.00068
O21 0.00221 0.00045 0.00123
O22 -0.00005 -0.00132 0.00216
O23 0.00165 0.00201 0.00191
O24 -0.00015 -0.00154 0.00119
O25 0.03188 0.00479 0.01069
O26 -0.00509 0.01563 0.01069
O27 -0.12076 -0.09792 -0.05158
O28 0.00268 0.00143 -0.00330
O29 -0.00586 -0.00753 -0.00516
O30 0.00167 0.01425 -0.01355
O31 -0.00231 0.00115 -0.00026
O32 0.00103 -0.00209 -0.00010
O33 0.00225 -0.00128 0.00066
O34 -0.00113 0.00172 0.00238
O35 -0.00797 -0.00255 -0.00200
O36 0.00205 -0.00077 0.00088
Si1 0.00202 0.00075 -0.00373
Si2 -0.00444 -0.00065 0.00021
Si3 -0.00293 -0.00114 0.00403
Ti1 -0.00492 0.00894 -0.00263
Ti2 0.00577 -0.01088 -0.00922
Ge1 0.00294 0.00112 -0.01207
Ge2 -0.00353 -0.00134 -0.00354
Ge3 0.04742 0.03348 0.02604
Zr1 0.00087 0.00268 -0.00358
Zr2 0.02359 0.01866 0.02113
Ba1 0.00048 0.00078 -0.00133
Ba2 -0.00243 -0.00187 -0.00364
Ba3 -0.00119 -0.00580 0.00231
Ba4 0.00212 0.00372 0.00555
Ba5 0.00050 0.00030 -0.00071
Ba6 -0.00097 0.00059 0.00126
Ba7 0.00331 0.00347 -0.00393
Ba8 -0.00134 -0.00040 -0.00181
Ba9 -0.00459 0.00128 0.00409
Ba10 0.00391 -0.00323 0.00366
Ba11 0.00212 0.00071 -0.00563
Ba12 -0.00221 -0.00351 -0.00435
Pb1 0.00225 0.00071 0.00096
Pb2 -0.00022 -0.00162 -0.00108

O27 moved by -0.00236 -0.00695 -0.01308
O1 0.00302 -0.01033 0.00086
O2 -0.01143 -0.02110 -0.01251
O3 -0.00063 -0.00208 0.00144
O4 0.00251 -0.00171 -0.00391
O5 0.00081 -0.00207 -0.00397
O6 -0.00174 -0.00341 -0.00740
O7 0.00154 -0.00211 0.00022
O8 -0.00130 -0.00078 0.00248
O9 0.00021 -0.00307 -0.00267
O10 -0.01386 -0.00651 -0.00038
O11 -0.00101 -0.00485 0.00056
O12 -0.00125 0.00048 -0.00067
O13 -0.00047 0.00179 -0.00219
O14 0.00135 0.00258 -0.00145
O15 -0.00299 -0.00375 -0.00400
O16 0.00182 0.00490 0.00041
O17 0.00001 -0.00092 0.00131
O18 0.00426 -0.00352 0.00961
O19 -0.01060 0.00596 -0.00706
O20 -0.00147 0.00575 0.00057
O21 -0.00059 0.00069 -0.00118
O22 0.00119 0.00237 0.00284
O23 -0.00038 0.00197 -0.00423
O24 -0.00356 0.00310 -0.00171
O25 -0.03146 -0.00057 -0.00905
O26 -0.00370 -0.00744 -0.00333
O27 0.12237 0.09963 0.05340
O28 -0.00081 -0.00210 -0.00194
O29 0.00965 0.00478 0.00180
O30 -0.00492 0.00040 0.00985
O31 -0.00042 0.00187 -0.00330
O32 0.00176 -0.00459 -0.00437
O33 -0.00405 -0.00089 -0.00206
O34 0.00271 0.00071 -0.00072
O35 0.00547 0.00937 0.00596
O36 0.00180 -0.00235 0.00139
Si1 -0.00042 -0.00208 -0.00268
Si2 0.00392 0.00540 -0.00163
Si3 -0.00104 0.00337 0.00348
Ti1 0.00311 -0.00709 0.00778
Ti2 0.00099 0.00446 0.00233
Ge1 -0.00725 0.01516 0.01139
Ge2 0.00410 -0.01049 0.00673
Ge3 -0.04202 -0.05493 -0.02890
Zr1 -0.00371 0.00289 0.00294
Zr2 -0.01943 -0.02252 -0.02183
Ba1 0.00007 0.00178 0.00107
Ba2 0.00209 0.00207 0.00396
Ba3 0.00117 0.00641 0.00108
Ba4 -0.00379 -0.00191 -0.00636
Ba5 0.00023 0.00036 0.00000
Ba6 0.00048 -0.00108 -0.00012
Ba7 -0.00138 -0.00626 0.00585
Ba8 0.00108 -0.00086 -0.00197
Ba9 0.00496 -0.00201 -0.00481
Ba10 -0.00379 0.00115 -0.00259
Ba11 -0.00147 -0.00073 0.00555
Ba12 0.00134 0.00439 0.00352
Pb1 -0.00246 -0.00121 -0.00083
Pb2 -0.00062 0.00155 0.00138

O28 moved by 0.01500 0.00001 0.00000
O1 -0.00220 -0.00897 0.00249
O2 -0.00203 0.00039 0.00253
O3 0.00138 -0.00126 0.00559
O4 -0.00171 -0.00065 -0.00084
O5 0.00114 -0.00190 -0.00080
O6 -0.00022 -0.00120 -0.00128
O7 0.00383 -0.00033 -0.00135
O8 0.00059 -0.00004 0.00100
O9 0.01660 0.02012 0.00103
O10 0.00219 -0.00161 -0.00021
O11 0.00470 -0.00255 0.00036
O12 -0.00102 0.00116 -0.00090
O13 -0.00152 0.00212 0.00062
O14 0.00118 -0.00006 0.00044
O15 -0.00147 -0.00120 -0.00076
O16 0.00015 0.00147 0.00087
O17 -0.01256 0.00364 0.00387
O18 0.00042 -0.00220 0.00019
O19 0.00302 -0.00182 0.00096
O20 0.00626 -0.00132 -0.00914
O21 -0.00119 -0.00086 -0.00041
O22 0.00397 0.00023 0.00294
O23 0.00251 0.00062 -0.00243
O24 -0.00366 0.00242 -0.00109
O25 0.00007 0.01093 -0.00367
O26 0.00063 0.00277 -0.00165
O27 0.00460 0.00513 0.00022
O28 -0.28872 -0.15067 -0.15225
O29 -0.00041 0.00653 0.00271
O30 0.01852 0.01559 0.00312
O31 0.00045 0.00038 -0.00058
O32 -0.00023 -0.00174 0.00159
O33 -0.00366 -0.00361 0.00063
O34 0.00615 0.00234 0.00189
O35 0.00162 0.00042 0.00090
O36 0.03118 -0.00844 0.04021
Si1 -0.00292 -0.00022 -0.00560
Si2 -0.00372 0.00203 0.00013
Si3 0.22340 0.13298 0.10908
Ti1 0.00469 -0.00191 0.00368
Ti2 -0.00246 -0.00100 0.00018
Ge1 -0.00195 0.00898 -0.00103
Ge2 -0.00122 -0.00066 0.00353
Ge3 -0.00780 -0.03171 -0.00004
Zr1 0.00428 -0.00220 -0.00406
Zr2 -0.00388 0.00068 0.00078
Ba1 -0.00075 -0.00034 0.00495
Ba2 -0.00178 0.00156 -0.00068
Ba3 -0.00315 0.00698 0.00133
Ba4 0.00245 -0.00469 -0.00026
Ba5 -0.00108 -0.00303 -0.00375
Ba6 -0.00164 0.00070 0.00069
Ba7 -0.00137 -0.00271 -0.00133
Ba8 0.00759 0.00012 -0.00183
Ba9 0.01152 -0.00065 0.00155
Ba10 -0.01017 0.00079 0.00236
Ba11 -0.00133 0.00000 0.00070
Ba12 0.00539 0.00025 0.00397
Pb1 0.00188 -0.00196 -0.00202
Pb2 -0.00653 0.01017 -0.00910

O28 moved by -0.01500 -0.00001 0.00000
O1 0.00520 -0.00439 0.00142
O2 -0.00250 0.00343 0.00234
O3 -0.00292 0.00094 -0.00063
O4 0.00076 -0.00091 -0.00099
O5 0.00454 -0.00342 -0.00231
O6 -0.00115 -0.00081 -0.00132
O7 -0.00240 0.00072 -0.00008
O8 -0.00108 -0.00296 -0.00033
O9 -0.01712 -0.02244 -0.00709
O10 -0.00318 0.00207 -0.00011
O11 -0.00546 -0.00222 0.00082
O12 -0.00024 -0.00014 0.00065
O13 0.00027 -0.00051 -0.00129
O14 -0.00058 -0.00042 -0.00155
O15 -0.00108 0.00002 -0.00009
O16 0.00159 -0.00039 -0.00041
O17 0.01236 -0.00223 -0.00130
O18 0.00075 0.00038 0.00119
O19 -0.00190 0.00236 -0.00059
O20 -0.00680 0.00904 0.01051
O21 0.00281 0.00200 0.00047
O22 -0.00281 0.00083 0.00209
O23 -0.00125 0.00337 0.00012
O24 -0.00003 -0.00088 0.00057
O25 0.00082 -0.00669 0.00528
O26 -0.00936 0.00563 0.00906
O27 -0.00326 -0.00321 0.00206
O28 0.30179 0.16234 0.15770
O29 0.00413 -0.00914 -0.00588
O30 -0.02140 -0.00104 -0.00667
O31 -0.00320 0.00262 -0.00296
O32 0.00303 -0.00493 -0.00609
O33 0.00192 0.00146 -0.00202
O34 -0.00464 0.00007 -0.00025
O35 -0.00402 0.00634 0.00292
O36 -0.02770 0.00546 -0.03881
Si1 0.00455 -0.00111 -0.00087
Si2 0.00319 0.00274 -0.00156
Si3 -0.23879 -0.14333 -0.11179
Ti1 -0.00657 0.00378 0.00151
Ti2 0.00931 -0.00548 -0.00706
Ge1 -0.00239 0.00729 0.00037
Ge2 0.00178 -0.01117 -0.00034
Ge3 0.01406 0.01039 -0.00375
Zr1 -0.00715 0.00773 0.00332
Zr2 0.00700 -0.00479 -0.00102
Ba1 0.00128 0.00290 -0.00525
Ba2 0.00147 -0.00136 0.00099
Ba3 0.00355 -0.00662 0.00205
Ba4 -0.00408 0.00640 -0.00051
Ba5 0.00178 0.00372 0.00306
Ba6 0.00114 -0.00120 0.00048
Ba7 0.00326 -0.00006 0.00285
Ba8 -0.00780 -0.00133 -0.00193
Ba9 -0.01122 0.00020 -0.00229
Ba10 0.01026 -0.00284 -0.00126
Ba11 0.00201 0.00006 -0.00023
Ba12 -0.00624 0.00065 -0.00489
Pb1 -0.00197 0.00135 0.00214
Pb2 0.00571 -0.01028 0.00949

O28 moved by 0.00477 0.01422 0.00000
O1 -0.00119 0.00083 -0.00724
O2 -0.00372 0.00450 0.00333
O3 -0.00116 -0.00147 0.00171
O4 0.00189 0.00310 -0.00131
O5 0.00269 -0.00303 -0.00324
O6 -0.00118 -0.00011 -0.00242
O7 0.00142 -0.00041 0.00034
O8 0.00141 0.00226 0.00066
O9 0.02497 0.01239 0.00151
O10 -0.00290 0.00545 -0.00013
O11 0.00157 -0.00037 0.00000
O12 0.00021 0.00394 0.00017
O13 0.00052 -0.00060 0.00576
O14 0.00059 -0.00004 0.00035
O15 -0.00419 -0.00218 0.00120
O16 0.00448 0.00657 0.00159
O17 -0.00186 0.03676 0.04288
O18 -0.00184 0.00277 -0.00087
O19 -0.00100 0.00058 0.00088
O20 -0.00257 -0.00027 0.00137
O21 0.00025 0.00108 0.00256
O22 0.00151 -0.00048 0.00300
O23 0.00063 0.00221 -0.00007
O24 -0.00230 0.00207 -0.00012
O25 0.00757 0.01429 -0.00735
O26 -0.00186 0.00137 0.00093
O27 0.00495 0.00469 0.00094
O28 -0.23284 -0.26385 -0.15735
O29 0.00561 0.00875 0.00633
O30 0.01177 0.00723 0.00088
O31 -0.00130 0.00151 -0.00226
O32 0.00087 -0.00242 -0.00094
O33 -0.00166 -0.00071 -0.00432
O34 0.00128 0.00061 0.00105
O35 -0.00233 0.00285 0.00062
O36 0.00498 -0.01502 0.00752
Si1 0.00065 0.00031 -0.00381
Si2 -0.00339 -0.00394 -0.00072
Si3 0.19536 0.19722 0.11446
Ti1 -0.00178 -0.00526 0.00623
Ti2 0.00324 -0.00027 -0.00240
Ge1 -0.00076 0.00309 0.00141
Ge2 0.00178 -0.00554 -0.00075
Ge3 -0.01793 -0.02387 -0.00256
Zr1 -0.00147 -0.00262 -0.00888
Zr2 0.00343 -0.00647 0.00132
Ba1 -0.00211 0.00171 0.00583
Ba2 0.00030 -0.00074 -0.00012
Ba3 0.00647 0.00680 0.00398
Ba4 -0.00148 -0.00962 0.00064
Ba5 -0.00292 -0.00063 -0.00447
Ba6 0.00029 -0.00126 0.00056
Ba7 -0.00024 -0.00259 -0.00197
Ba8 0.00260 0.00708 -0.00193
Ba9 0.00142 0.00810 -0.00024
Ba10 -0.00476 0.00338 0.00173
Ba11 -0.00104 -0.00041 0.00181
Ba12 0.00090 0.00650 0.00402
Pb1 0.00672 -0.00982 -0.01145
Pb2 -0.00054 0.00403 -0.00064

O28 moved by -0.00477 -0.01422 0.00000
O1 0.00425 -0.01433 0.01132
O2 -0.00079 -0.00067 0.00153
O3 -0.00038 0.00116 0.00321
O4 -0.00284 -0.00465 -0.00050
O5 0.00299 -0.00228 0.00013
O6 -0.00016 -0.00193 -0.00015
O7 -0.00001 0.00081 -0.00174
O8 -0.00192 -0.00522 0.00003
O9 -0.02575 -0.01437 -0.00760
O10 0.00185 -0.00486 -0.00018
O11 -0.00238 -0.00438 0.00118
O12 -0.00149 -0.00287 -0.00043
O13 -0.00180 0.00224 -0.00653
O14 0.00004 -0.00046 -0.00149
O15 0.00172 0.00105 -0.00205
O16 -0.00280 -0.00556 -0.00116
O17 0.00166 -0.03625 -0.04155
O18 0.00307 -0.00461 0.00229
O19 0.00211 -0.00006 -0.00048
O20 0.00216 0.00787 -0.00018
O21 0.00133 0.00005 -0.00248
O22 -0.00036 0.00154 0.00203
O23 0.00063 0.00177 -0.00224
O24 -0.00141 -0.00050 -0.00043
O25 -0.00652 -0.00988 0.00883
O26 -0.00691 0.00700 0.00652
O27 -0.00359 -0.00279 0.00135
O28 0.25172 0.27260 0.16470
O29 -0.00177 -0.01126 -0.00941
O30 -0.01492 0.00712 -0.00453
O31 -0.00147 0.00151 -0.00130
O32 0.00189 -0.00422 -0.00346
O33 -0.00013 -0.00147 0.00287
O34 0.00029 0.00182 0.00062
O35 -0.00007 0.00386 0.00316
O36 -0.00067 0.01187 -0.00486
Si1 0.00099 -0.00161 -0.00262
Si2 0.00287 0.00862 -0.00072
Si3 -0.21631 -0.20483 -0.11877
Ti1 -0.00002 0.00709 -0.00098
Ti2 0.00356 -0.00625 -0.00452
Ge1 -0.00362 0.01320 -0.00205
Ge2 -0.00118 -0.00622 0.00391
Ge3 0.02399 0.00269 -0.00127
Zr1 -0.00134 0.00805 0.00807
Zr2 -0.00029 0.00236 -0.00156
Ba1 0.00266 0.00083 -0.00612
Ba2 -0.00060 0.00091 0.00041
Ba3 -0.00633 -0.00625 -0.00057
Ba4 -0.00014 0.01135 -0.00143
Ba5 0.00366 0.00125 0.00377
Ba6 -0.00078 0.00074 0.00061
Ba7 0.00211 -0.00016 0.00351
Ba8 -0.00282 -0.00827 -0.00188
Ba9 -0.00146 -0.00800 -0.00051
Ba10 0.00485 -0.00543 -0.00062
Ba11 0.00168 0.00050 -0.00132
Ba12 -0.00176 -0.00556 -0.00495
Pb1 -0.00697 0.00932 0.01168
Pb2 -0.00032 -0.00393 0.00093

O28 moved by 0.00236 0.00695 0.01308
O1 0.00049 -0.01343 0.00044
O2 -0.00167 0.00150 0.00144
O3 0.00167 -0.00242 0.00244
O4 -0.00048 -0.00040 0.00100
O5 0.00114 -0.00501 0.00113
O6 -0.00075 -0.00196 0.00029
O7 0.00108 0.00069 -0.00090
O8 0.00075 0.00030 0.00001
O9 0.00909 0.00300 -0.01034
O10 -0.00177 0.00266 -0.00052
O11 0.00043 -0.00154 -0.00023
O12 -0.00040 0.00243 -0.00016
O13 0.00108 0.00213 0.00755
O14 0.00288 0.00053 0.00240
O15 -0.00432 -0.00046 0.00200
O16 0.00427 0.00639 0.00373
O17 0.00166 0.05456 0.04208
O18 -0.00217 0.00281 -0.00116
O19 -0.00136 0.00243 -0.00133
O20 -0.01074 0.00593 0.00555
O21 0.00088 0.00313 0.00226
O22 0.00077 -0.00033 0.00291
O23 -0.00010 0.00368 0.00150
O24 -0.00264 0.00072 0.00311
O25 0.00126 0.00402 -0.00445
O26 -0.00540 0.00279 0.00220
O27 0.00333 0.00382 -0.00030
O28 -0.24381 -0.22758 -0.25001
O29 0.00526 0.00942 0.00254
O30 0.01180 0.00897 -0.00298
O31 -0.00032 0.00017 -0.00033
O32 0.00079 -0.00195 0.00236
O33 -0.00233 -0.00366 -0.00184
O34 0.00365 0.00131 0.00274
O35 -0.00032 0.00085 -0.00023
O36 0.03861 -0.01315 0.02601
Si1 -0.00155 0.00065 -0.00522
Si2 -0.00170 -0.00034 0.00002
Si3 0.18830 0.16982 0.17196
Ti1 -0.00114 -0.00038 0.00084
Ti2 0.00381 -0.00349 -0.00417
Ge1 -0.00311 0.01071 -0.00173
Ge2 0.00274 -0.01109 -0.00161
Ge3 -0.00837 -0.02063 0.00632
Zr1 -0.00072 -0.00426 -0.00925
Zr2 0.00200 -0.00432 0.00473
Ba1 0.00194 0.00430 0.00131
Ba2 -0.00047 0.00006 -0.00092
Ba3 0.00370 0.00462 0.00993
Ba4 -0.00167 -0.00540 0.00333
Ba5 -0.00364 -0.00341 -0.00490
Ba6 0.00024 -0.00076 -0.00044
Ba7 -0.00033 -0.00312 -0.00186
Ba8 0.00152 0.00372 0.01300
Ba9 0.00213 0.00401 0.00754
Ba10 -0.00365 0.00124 0.00450
Ba11 -0.00044 0.00096 -0.00062
Ba12 0.00546 0.00721 -0.00952
Pb1 0.00731 -0.01312 -0.01611
Pb2 -0.00465 0.01070 -0.00800

O28 moved by -0.00236 -0.00695 -0.01308
O1 0.00250 0.00002 0.00340
O2 -0.00283 0.00233 0.00342
O3 -0.00317 0.00206 0.00246
O4 -0.00045 -0.00114 -0.00283
O5 0.00451 -0.00034 -0.00420
O6 -0.00061 -0.00006 -0.00288
O7 0.00033 -0.00029 -0.00048
O8 -0.00124 -0.00326 0.00070
O9 -0.00914 -0.00461 0.00451
O10 0.00078 -0.00216 0.00021
O11 -0.00119 -0.00320 0.00139
O12 -0.00090 -0.00136 -0.00013
O13 -0.00235 -0.00041 -0.00832
O14 -0.00218 -0.00102 -0.00350
O15 0.00187 -0.00066 -0.00284
O16 -0.00264 -0.00545 -0.00323
O17 -0.00200 -0.05494 -0.04077
O18 0.00342 -0.00467 0.00262
O19 0.00248 -0.00189 0.00169
O20 0.01014 0.00170 -0.00434
O21 0.00070 -0.00198 -0.00221
O22 0.00040 0.00139 0.00209
O23 0.00135 0.00032 -0.00380
O24 -0.00110 0.00083 -0.00361
O25 -0.00038 0.00006 0.00613
O26 -0.00340 0.00561 0.00529
O27 -0.00200 -0.00192 0.00257
O28 0.26445 0.24061 0.25216
O29 -0.00144 -0.01191 -0.00574
O30 -0.01494 0.00542 -0.00079
O31 -0.00242 0.00281 -0.00321
O32 0.00198 -0.00470 -0.00679
O33 0.00054 0.00147 0.00045
O34 -0.00213 0.00111 -0.00109
O35 -0.00208 0.00589 0.00405
O36 -0.03523 0.01022 -0.02384
Si1 0.00312 -0.00193 -0.00119
Si2 0.00116 0.00502 -0.00145
Si3 -0.21097 -0.18047 -0.17261
Ti1 -0.00064 0.00232 0.00427
Ti2 0.00300 -0.00305 -0.00278
Ge1 -0.00127 0.00557 0.00110
Ge2 -0.00213 -0.00073 0.00480
Ge3 0.01465 -0.00048 -0.00997
Zr1 -0.00209 0.00964 0.00854
Zr2 0.00110 0.00022 -0.00500
Ba1 -0.00139 -0.00173 -0.00151
Ba2 0.00017 0.00013 0.00124
Ba3 -0.00357 -0.00404 -0.00649
Ba4 0.00009 0.00708 -0.00415
Ba5 0.00442 0.00405 0.00415
Ba6 -0.00075 0.00025 0.00158
Ba7 0.00219 0.00036 0.00342
Ba8 -0.00148 -0.00491 -0.01513
Ba9 -0.00180 -0.00453 -0.00825
Ba10 0.00371 -0.00325 -0.00339
Ba11 0.00110 -0.00085 0.00107
Ba12 -0.00640 -0.00638 0.00855
Pb1 -0.00763 0.01259 0.01632
Pb2 0.00380 -0.01071 0.00833

O29 moved by 0.01500 0.00001 0.00000
O1 0.00091 -0.00469 0.00241
O2 -0.00083 0.00420 0.00405
O3 -0.00055 -0.00183 0.00400
O4 -0.00635 0.00666 0.00643
O5 0.00172 -0.00127 -0.00184
O6 0.00004 -0.00068 -0.00101
O7 0.00215 -0.00086 -0.00055
O8 -0.00069 -0.00240 0.00251
O9 -0.00011 0.00005 -0.00290
O10 0.00644 0.00046 0.00101
O11 0.00258 -0.00669 0.00188
O12 0.00770 -0.01788 0.00437
O13 -0.00790 0.00624 -0.00754
O14 -0.00067 -0.00101 0.00088
O15 -0.00228 -0.00069 0.00128
O16 -0.00003 0.00153 -0.00112
O17 -0.00125 0.00228 0.00088
O18 0.00130 0.00069 -0.00114
O19 0.00740 -0.00089 0.00206
O20 0.00285 0.00626 0.00024
O21 0.01908 0.00030 -0.00946
O22 0.00296 -0.00195 0.00397
O23 0.00758 0.00213 -0.00130
O24 -0.00217 0.00184 -0.00123
O25 -0.01072 0.00395 -0.00524
O26 -0.00318 0.00165 -0.00057
O27 0.03165 0.00867 -0.01763
O28 -0.00132 0.00430 -0.00083
O29 -0.15871 0.08424 0.11145
O30 0.01246 -0.02541 -0.01118
O31 0.00065 -0.00091 -0.00058
O32 0.00833 -0.01589 -0.01508
O33 -0.00333 -0.00318 0.00111
O34 0.00438 0.00217 -0.00019
O35 0.00513 0.00114 0.00035
O36 0.00218 0.00065 0.00108
Si1 -0.00041 0.00254 -0.00636
Si2 -0.00674 0.00719 -0.00825
Si3 -0.00193 -0.00194 0.00354
Ti1 0.00380 -0.00112 0.00388
Ti2 -0.00069 -0.00173 -0.00199
Ge1 -0.00226 0.00550 -0.00120
Ge2 -0.01262 -0.00968 0.00190
Ge3 0.07910 -0.04327 -0.05622
Zr1 0.02887 -0.00144 -0.00915
Zr2 -0.01893 -0.00810 0.00060
Ba1 0.00065 0.00242 -0.00017
Ba2 -0.00488 0.00237 0.00032
Ba3 0.00128 0.00448 0.00288
Ba4 0.00540 -0.00505 0.00080
Ba5 -0.00069 -0.00052 0.00181
Ba6 -0.00197 0.00074 0.00013
Ba7 -0.00392 -0.00140 -0.00800
Ba8 0.00571 -0.00492 -0.00255
Ba9 0.00734 -0.00155 -0.00334
Ba10 -0.00583 0.00154 0.00145
Ba11 0.00003 0.00020 0.00381
Ba12 0.00269 0.00080 0.00009
Pb1 0.00398 -0.00281 0.00217
Pb2 -0.00536 0.00257 0.00329

O29 moved by -0.01500 -0.00001 0.00000
O1 0.00210 -0.00877 0.00159
O2 -0.00371 -0.00035 0.00084
O3 -0.00098 0.00153 0.00093
O4 0.00524 -0.00836 -0.00830
O5 0.00397 -0.00405 -0.00123
O6 -0.00142 -0.00133 -0.00158
O7 -0.00074 0.00125 -0.00086
O8 0.00021 -0.00057 -0.00182
O9 -0.00012 -0.00188 -0.00308
O10 -0.00743 0.00010 -0.00133
O11 -0.00335 0.00193 -0.00071
O12 -0.00892 0.01910 -0.00464
O13 0.00668 -0.00458 0.00660
O14 0.00129 0.00051 -0.00201
O15 -0.00025 -0.00045 -0.00211
O16 0.00173 -0.00050 0.00158
O17 0.00096 -0.00136 0.00126
O18 -0.00011 -0.00249 0.00252
O19 -0.00629 0.00143 -0.00169
O20 -0.00335 0.00137 0.00103
O21 -0.01768 0.00092 0.00975
O22 -0.00183 0.00298 0.00104
O23 -0.00630 0.00186 -0.00096
O24 -0.00150 -0.00032 0.00073
O25 0.01164 0.00026 0.00720
O26 -0.00561 0.00676 0.00804
O27 -0.02978 -0.00671 0.01942
O28 0.00321 -0.00501 -0.00440
O29 0.16090 -0.08491 -0.11033
O30 -0.01578 0.03940 0.00738
O31 -0.00343 0.00394 -0.00299
O32 -0.00560 0.00919 0.01060
O33 0.00162 0.00104 -0.00256
O34 -0.00286 0.00024 0.00184
O35 -0.00756 0.00558 0.00341
O36 0.00170 -0.00381 0.00117
Si1 0.00205 -0.00385 -0.00008
Si2 0.00617 -0.00249 0.00681
Si3 -0.00208 0.00421 0.00398
Ti1 -0.00574 0.00307 0.00125
Ti2 0.00754 -0.00481 -0.00494
Ge1 -0.00201 0.01082 0.00051
Ge2 0.01322 -0.00210 0.00125
Ge3 -0.07094 0.01974 0.04783
Zr1 -0.03182 0.00768 0.00940
Zr2 0.02201 0.00391 -0.00082
Ba1 -0.00012 0.00016 -0.00011
Ba2 0.00457 -0.00221 -0.00003
Ba3 -0.00129 -0.00386 0.00051
Ba4 -0.00695 0.00684 -0.00163
Ba5 0.00140 0.00119 -0.00252
Ba6 0.00147 -0.00125 0.00103
Ba7 0.00624 -0.00140 0.00969
Ba8 -0.00600 0.00362 -0.00124
Ba9 -0.00785 0.00075 0.00214
Ba10 0.00596 -0.00355 -0.00035
Ba11 0.00069 -0.00012 -0.00333
Ba12 -0.00361 0.00005 -0.00092
Pb1 -0.00411 0.00224 -0.00192
Pb2 0.00451 -0.00257 -0.00286

O29 moved by 0.00477 0.01422 0.00000
O1 0.00355 0.00033 0.00186
O2 0.00031 0.00259 0.00102
O3 -0.00216 0.00236 0.00108
O4 0.01486 0.02060 0.01377
O5 0.00404 -0.00063 -0.00154
O6 0.00204 -0.00052 0.00079
O7 0.00022 0.00069 -0.00046
O8 -0.00134 -0.00140 -0.00268
O9 0.00081 0.00246 -0.00305
O10 -0.00184 -0.00099 -0.00149
O11 -0.00300 0.00196 -0.00068
O12 -0.01686 0.01439 -0.00506
O13 0.00127 -0.00822 0.00349
O14 -0.00048 -0.00105 -0.00245
O15 -0.00058 -0.00049 0.00034
O16 0.00024 -0.00081 -0.00157
O17 0.00025 0.00438 0.00282
O18 0.00096 -0.00012 -0.00019
O19 0.00156 -0.00114 0.00006
O20 0.00196 0.00352 -0.00061
O21 -0.00307 -0.00717 -0.00275
O22 -0.00070 0.00081 0.00074
O23 0.00103 0.00142 -0.00106
O24 -0.00090 0.00031 -0.00124
O25 -0.00131 -0.00622 0.00899
O26 -0.00545 0.00560 0.00759
O27 0.00802 -0.00623 -0.00594
O28 0.00758 0.00857 0.00414
O29 0.03151 -0.12015 -0.07859
O30 -0.02814 0.02852 0.00864
O31 -0.00281 0.00332 -0.00268
O32 -0.00427 0.00844 0.00954
O33 0.00077 0.00021 0.00160
O34 -0.00078 0.00042 0.00184
O35 0.00102 0.00213 0.00159
O36 0.00369 -0.00168 0.00441
Si1 0.00287 -0.00232 -0.00022
Si2 0.00593 -0.00151 0.00707
Si3 -0.00741 -0.00398 -0.00047
Ti1 -0.00258 0.00396 0.00236
Ti2 0.00436 -0.00378 -0.00578
Ge1 -0.01290 -0.00045 0.00142
Ge2 0.00002 -0.00285 0.00310
Ge3 0.00252 0.03520 0.01366
Zr1 -0.00124 0.03415 0.01294
Zr2 -0.00221 -0.00094 0.00157
Ba1 -0.00015 -0.00329 -0.00008
Ba2 0.00166 -0.00061 -0.00030
Ba3 0.00000 -0.00621 -0.00017
Ba4 -0.00318 -0.00632 0.00802
Ba5 0.00080 0.00068 -0.00043
Ba6 -0.00012 -0.00016 0.00110
Ba7 0.00036 0.00648 0.00195
Ba8 -0.00305 -0.00708 0.00337
Ba9 -0.00090 0.00739 -0.00052
Ba10 0.00298 -0.00238 -0.00047
Ba11 0.00141 -0.00017 0.00020
Ba12 -0.00148 -0.00092 -0.00553
Pb1 -0.00093 0.00095 -0.00013
Pb2 0.00124 -0.00203 -0.00497

O29 moved by -0.00477 -0.01422 0.00000
O1 -0.00050 -0.01380 0.00210
O2 -0.00479 0.00119 0.00381
O3 0.00067 -0.00268 0.00386
O4 -0.01556 -0.02180 -0.01525
O5 0.00163 -0.00468 -0.00147
O6 -0.00335 -0.00152 -0.00334
O7 0.00120 -0.00030 -0.00095
O8 0.00082 -0.00158 0.00336
O9 -0.00107 -0.00428 -0.00294
O10 0.00080 0.00150 0.00116
O11 0.00222 -0.00671 0.00184
O12 0.01538 -0.01325 0.00475
O13 -0.00252 0.00985 -0.00439
O14 0.00113 0.00057 0.00132
O15 -0.00192 -0.00067 -0.00120
O16 0.00145 0.00184 0.00202
O17 -0.00052 -0.00346 -0.00074
O18 0.00026 -0.00173 0.00160
O19 -0.00047 0.00168 0.00031
O20 -0.00249 0.00417 0.00187
O21 0.00475 0.00829 0.00278
O22 0.00183 0.00026 0.00427
O23 0.00020 0.00258 -0.00126
O24 -0.00280 0.00123 0.00073
O25 0.00228 0.01044 -0.00704
O26 -0.00332 0.00282 -0.00010
O27 -0.00678 0.00800 0.00822
O28 -0.00582 -0.00942 -0.00952
O29 -0.02729 0.11637 0.07377
O30 0.02518 -0.01415 -0.01242
O31 0.00004 -0.00030 -0.00087
O32 0.00704 -0.01508 -0.01399
O33 -0.00252 -0.00236 -0.00300
O34 0.00230 0.00199 -0.00018
O35 -0.00344 0.00461 0.00223
O36 0.00014 -0.00142 -0.00216
Si1 -0.00127 0.00098 -0.00621
Si2 -0.00645 0.00622 -0.00848
Si3 0.00348 0.00622 0.00804
Ti1 0.00071 -0.00202 0.00274
Ti2 0.00248 -0.00272 -0.00115
Ge1 0.00839 0.01676 -0.00206
Ge2 0.00057 -0.00903 0.00005
Ge3 0.00392 -0.05572 -0.01743
Zr1 -0.00242 -0.02808 -0.01237
Zr2 0.00541 -0.00309 -0.00180
Ba1 0.00073 0.00584 -0.00021
Ba2 -0.00197 0.00081 0.00060
Ba3 -0.00005 0.00685 0.00358
Ba4 0.00163 0.00822 -0.00881
Ba5 -0.00006 -0.00002 -0.00026
Ba6 -0.00038 -0.00035 0.00006
Ba7 0.00160 -0.00922 -0.00033
Ba8 0.00270 0.00550 -0.00706
Ba9 0.00117 -0.00816 -0.00025
Ba10 -0.00284 0.00032 0.00156
Ba11 -0.00072 0.00025 0.00022
Ba12 0.00055 0.00177 0.00466
Pb1 0.00073 -0.00150 0.00037
Pb2 -0.00205 0.00199 0.00534

O29 moved by 0.00236 0.00695 0.01308
O1 0.00338 -0.00265 -0.00041
O2 0.00042 0.00043 -0.00231
O3 -0.00136 0.00190 0.00024
O4 0.02211 0.02585 0.00927
O5 0.00423 -0.00236 0.00342
O6 0.00236 0.00025 0.00145
O7 -0.00030 0.00085 0.00026
O8 0.00007 -0.00319 -0.00165
O9 0.00090 0.00058 -0.00309
O10 -0.00342 -0.00246 -0.00200
O11 -0.00260 0.00081 -0.00115
O12 -0.01100 0.01055 -0.01423
O13 0.00427 -0.01195 0.03089
O14 0.00120 -0.00294 -0.00149
O15 0.00214 0.00117 0.00178
O16 -0.00212 -0.00504 0.00246
O17 -0.00040 0.00349 0.00633
O18 0.00036 -0.00248 0.00210
O19 -0.00063 0.00039 -0.00467
O20 -0.00006 0.00256 -0.00246
O21 -0.02010 -0.00674 0.00044
O22 -0.00081 0.00038 -0.00034
O23 -0.00007 0.00077 0.00043
O24 -0.00015 -0.00303 0.00153
O25 0.00083 0.00059 0.05109
O26 -0.00772 0.01000 0.01046
O27 -0.02008 -0.00966 0.00245
O28 0.00793 0.01001 0.00101
O29 0.11038 -0.16132 -0.26313
O30 -0.02548 0.03259 -0.00133
O31 -0.00362 0.00407 -0.00230
O32 -0.01241 0.02424 0.02577
O33 0.00451 0.00206 0.00449
O34 -0.00340 0.00021 0.00290
O35 -0.00057 0.00340 0.00408
O36 0.00423 -0.00121 0.00647
Si1 0.00192 -0.00151 0.00115
Si2 0.00520 0.00028 0.00717
Si3 -0.00686 -0.00393 -0.00124
Ti1 -0.00766 0.01311 -0.00678
Ti2 0.00577 -0.00687 -0.00866
Ge1 -0.01613 -0.00050 0.00274
Ge2 0.00774 0.00097 0.00586
Ge3 -0.03606 0.04367 0.09435
Zr1 -0.01282 0.02882 0.04474
Zr2 0.01000 0.00496 0.00368
Ba1 0.00023 -0.00314 0.00081
Ba2 0.00320 -0.00215 0.00143
Ba3 -0.00066 -0.00657 0.00023
Ba4 -0.00197 0.00581 0.00641
Ba5 0.00303 0.00208 -0.00434
Ba6 -0.00030 0.00066 -0.00051
Ba7 -0.00420 0.00579 0.00758
Ba8 -0.00172 0.00151 0.00671
Ba9 -0.00484 0.00438 0.00769
Ba10 0.00442 -0.00367 0.00001
Ba11 0.00454 0.00000 -0.00526
Ba12 -0.00444 -0.00687 -0.01059
Pb1 -0.00525 0.00730 -0.00997
Pb2 0.00384 -0.00623 -0.01202

O29 moved by -0.00236 -0.00695 -0.01308
O1 -0.00033 -0.01074 0.00436
O2 -0.00491 0.00335 0.00711
O3 -0.00018 -0.00219 0.00467
O4 -0.02256 -0.02690 -0.01101
O5 0.00148 -0.00292 -0.00655
O6 -0.00366 -0.00228 -0.00402
O7 0.00171 -0.00046 -0.00165
O8 -0.00057 0.00021 0.00238
O9 -0.00114 -0.00243 -0.00289
O10 0.00240 0.00297 0.00169
O11 0.00184 -0.00559 0.00232
O12 0.00980 -0.00966 0.01373
O13 -0.00541 0.01326 -0.03104
O14 -0.00055 0.00242 0.00031
O15 -0.00459 -0.00233 -0.00264
O16 0.00381 0.00605 -0.00197
O17 0.00009 -0.00257 -0.00412
O18 0.00084 0.00062 -0.00066
O19 0.00169 0.00015 0.00502
O20 -0.00043 0.00509 0.00369
O21 0.02149 0.00768 -0.00050
O22 0.00194 0.00070 0.00534
O23 0.00127 0.00322 -0.00275
O24 -0.00356 0.00461 -0.00209
O25 0.00016 0.00376 -0.05047
O26 -0.00104 -0.00158 -0.00294
O27 0.02121 0.01155 0.00003
O28 -0.00610 -0.01077 -0.00624
O29 -0.11131 0.15895 0.26373
O30 0.02231 -0.01814 -0.00211
O31 0.00081 -0.00099 -0.00130
O32 0.01497 -0.03040 -0.02971
O33 -0.00623 -0.00415 -0.00584
O34 0.00486 0.00218 -0.00123
O35 -0.00188 0.00335 -0.00023
O36 -0.00036 -0.00194 -0.00413
Si1 -0.00028 0.00016 -0.00753
Si2 -0.00575 0.00445 -0.00866
Si3 0.00288 0.00617 0.00872
Ti1 0.00583 -0.01131 0.01200
Ti2 0.00108 0.00037 0.00172
Ge1 0.01159 0.01674 -0.00331
Ge2 -0.00708 -0.01277 -0.00266
Ge3 0.05009 -0.06951 -0.10693
Zr1 0.00690 -0.01936 -0.04052
Zr2 -0.00669 -0.00898 -0.00393
Ba1 0.00033 0.00566 -0.00105
Ba2 -0.00348 0.00232 -0.00108
Ba3 0.00063 0.00717 0.00314
Ba4 0.00037 -0.00390 -0.00728
Ba5 -0.00225 -0.00139 0.00359
Ba6 -0.00018 -0.00117 0.00166
Ba7 0.00634 -0.00851 -0.00577
Ba8 0.00139 -0.00290 -0.01046
Ba9 0.00475 -0.00518 -0.00876
Ba10 -0.00427 0.00161 0.00106
Ba11 -0.00389 0.00006 0.00570
Ba12 0.00348 0.00774 0.00971
Pb1 0.00495 -0.00771 0.01008
Pb2 -0.00457 0.00613 0.01228

O30 moved by 0.01500 0.00001 0.00000
O1 0.00146 -0.00410 0.00198
O2 -0.00289 0.00414 0.00342
O3 -0.00448 -0.00209 0.00316
O4 -0.00319 -0.00159 -0.00179
O5 0.00303 -0.00218 -0.00182
O6 -0.00170 -0.00001 -0.00172
O7 -0.00003 -0.00121 -0.00183
O8 0.00090 -0.00268 0.00016
O9 0.00588 -0.00097 -0.00278
O10 0.00120 0.00034 -0.00026
O11 0.00000 -0.00694 0.00087
O12 0.00212 -0.00303 0.00103
O13 -0.00213 0.00123 -0.00296
O14 -0.00294 0.00011 0.00103
O15 -0.00300 -0.00091 0.00130
O16 -0.00027 0.00007 0.00003
O17 -0.00007 0.00266 0.00270
O18 0.00049 0.00137 -0.00034
O19 0.00357 0.00157 0.00108
O20 0.00417 0.00389 0.00157
O21 0.00454 0.00103 -0.00049
O22 0.00721 -0.00467 0.01368
O23 0.00238 0.00201 -0.00077
O24 0.00025 -0.00021 -0.00046
O25 -0.00007 -0.00299 0.00622
O26 -0.00894 0.00310 -0.00163
O27 -0.00117 0.02073 -0.00528
O28 0.02069 0.00698 0.00513
O29 0.01601 -0.03398 -0.01403
O30 -0.11998 0.11089 -0.05589
O31 -0.00121 -0.00069 -0.00008
O32 0.00317 -0.00600 -0.00436
O33 0.00099 -0.00101 -0.00024
O34 0.00186 0.00146 -0.00005
O35 0.00072 0.00436 0.00022
O36 0.00712 -0.00225 0.00276
Si1 0.00631 0.00469 -0.00949
Si2 -0.00317 0.00555 -0.00096
Si3 -0.00990 -0.00463 -0.00139
Ti1 -0.00317 0.00374 0.00080
Ti2 0.00351 -0.00274 -0.00168
Ge1 0.00104 0.00632 -0.00026
Ge2 -0.00507 -0.00643 0.00008
Ge3 0.08089 -0.10165 0.04999
Zr1 -0.00616 0.01144 0.00991
Zr2 -0.00439 -0.00824 0.00107
Ba1 -0.00294 0.00269 -0.00100
Ba2 -0.00097 0.00051 0.00004
Ba3 0.00677 0.00271 0.00349
Ba4 0.00094 0.00169 -0.00102
Ba5 -0.00130 0.00125 0.00067
Ba6 -0.00137 0.00014 -0.00028
Ba7 0.00691 -0.00419 -0.00308
Ba8 -0.00105 -0.00448 0.00468
Ba9 -0.00602 0.00171 -0.00161
Ba10 0.00062 0.00361 -0.00019
Ba11 0.00267 -0.00083 0.00151
Ba12 0.00063 -0.00071 -0.00236
Pb1 0.00375 -0.00152 0.00018
Pb2 -0.00419 0.00095 0.00134

O30 moved by -0.01500 -0.00001 0.00000
O1 0.00159 -0.00938 0.00199
O2 -0.00162 -0.00033 0.00142
O3 0.00291 0.00178 0.00174
O4 0.00224 0.00000 -0.00004
O5 0.00265 -0.00313 -0.00126
O6 0.00036 -0.00203 -0.00085
O7 0.00140 0.00161 0.00038
O8 -0.00140 -0.00030 0.00052
O9 -0.00608 -0.00093 -0.00320
O10 -0.00226 0.00016 -0.00006
O11 -0.00080 0.00212 0.00031
O12 -0.00339 0.00407 -0.00128
O13 0.00089 0.00041 0.00223
O14 0.00356 -0.00059 -0.00216
O15 0.00051 -0.00025 -0.00215
O16 0.00198 0.00096 0.00044
O17 -0.00019 -0.00178 -0.00060
O18 0.00071 -0.00320 0.00177
O19 -0.00248 -0.00098 -0.00072
O20 -0.00467 0.00379 -0.00028
O21 -0.00292 0.00012 0.00056
O22 -0.00598 0.00567 -0.00849
O23 -0.00115 0.00200 -0.00153
O24 -0.00396 0.00176 -0.00005
O25 0.00104 0.00723 -0.00458
O26 0.00011 0.00535 0.00927
O27 0.00223 -0.01899 0.00763
O28 -0.01924 -0.00779 -0.01049
O29 -0.01224 0.03171 0.01094
O30 0.11551 -0.09864 0.05330
O31 -0.00156 0.00369 -0.00347
O32 -0.00039 -0.00066 -0.00010
O33 -0.00276 -0.00114 -0.00118
O34 -0.00036 0.00096 0.00169
O35 -0.00314 0.00243 0.00360
O36 -0.00326 -0.00084 -0.00058
Si1 -0.00464 -0.00600 0.00304
Si2 0.00264 -0.00080 -0.00046
Si3 0.00587 0.00689 0.00896
Ti1 0.00131 -0.00185 0.00436
Ti2 0.00339 -0.00383 -0.00525
Ge1 -0.00544 0.01002 -0.00038
Ge2 0.00567 -0.00544 0.00306
Ge3 -0.07353 0.08270 -0.05521
Zr1 0.00328 -0.00592 -0.01059
Zr2 0.00770 0.00414 -0.00130
Ba1 0.00349 -0.00011 0.00070
Ba2 0.00068 -0.00032 0.00027
Ba3 -0.00670 -0.00208 -0.00009
Ba4 -0.00258 0.00008 0.00023
Ba5 0.00204 -0.00058 -0.00135
Ba6 0.00089 -0.00065 0.00144
Ba7 -0.00493 0.00151 0.00475
Ba8 0.00051 0.00321 -0.00834
Ba9 0.00640 -0.00249 0.00090
Ba10 0.00031 -0.00578 0.00098
Ba11 -0.00200 0.00091 -0.00106
Ba12 -0.00157 0.00159 0.00154
Pb1 -0.00399 0.00101 0.00003
Pb2 0.00339 -0.00102 -0.00094

O30 moved by 0.00477 0.01422 0.00000
O1 0.00395 -0.00316 0.00014
O2 -0.00055 0.00883 0.00360
O3 -0.00415 0.00765 -0.00879
O4 0.00104 0.00307 0.00004
O5 0.00317 -0.00242 -0.00320
O6 0.00010 0.00045 -0.00089
O7 -0.00114 -0.00028 0.00193
O8 -0.00093 -0.00033 0.00006
O9 0.00165 0.00078 -0.00286
O10 0.00214 0.00439 -0.00015
O11 -0.00406 0.00040 0.00063
O12 -0.00315 0.00410 -0.00110
O13 -0.00067 -0.00117 0.00294
O14 -0.00003 -0.00333 -0.00273
O15 -0.00082 -0.00011 0.00409
O16 0.00104 0.00131 -0.00086
O17 0.00200 0.00252 0.00416
O18 0.00257 0.00818 -0.00044
O19 0.00395 -0.00032 0.00171
O20 0.00104 0.00195 0.00042
O21 -0.00086 0.00004 0.00107
O22 -0.00288 -0.00313 0.00071
O23 0.00212 0.00149 0.00058
O24 -0.00158 0.00128 -0.00146
O25 -0.00305 0.00102 -0.00310
O26 -0.00728 -0.00011 0.00858
O27 0.02358 0.04513 -0.01769
O28 0.01515 -0.00052 0.00175
O29 -0.02455 0.01985 0.01077
O30 0.06393 -0.29377 0.10381
O31 -0.00354 0.00251 -0.00432
O32 -0.00027 -0.00073 0.00048
O33 -0.00081 -0.00062 -0.00145
O34 -0.00032 0.00040 0.00105
O35 0.00125 0.00172 -0.00130
O36 0.00419 -0.00334 0.00385
Si1 0.00784 0.00221 0.00476
Si2 0.00162 -0.00215 -0.00068
Si3 -0.00723 -0.00187 0.00030
Ti1 -0.00022 -0.00098 0.00551
Ti2 0.00380 -0.00373 -0.00731
Ge1 -0.00420 0.00217 0.00055
Ge2 -0.00089 -0.00261 0.00051
Ge3 -0.06430 0.19613 -0.10418
Zr1 0.00380 -0.00505 -0.01115
Zr2 -0.01791 -0.01645 0.00200
Ba1 0.00011 0.00049 0.00053
Ba2 0.00089 -0.00340 0.00068
Ba3 0.00635 0.01881 0.00849
Ba4 0.00008 -0.00574 0.00043
Ba5 0.00054 0.00008 -0.00129
Ba6 0.00005 -0.00085 0.00021
Ba7 -0.00079 0.00414 -0.00661
Ba8 -0.00372 0.00430 0.00298
Ba9 0.00185 0.00272 0.00080
Ba10 0.00201 0.00517 -0.00006
Ba11 -0.00005 0.00086 0.00524
Ba12 -0.00083 0.00182 -0.00234
Pb1 -0.00083 -0.00080 -0.00214
Pb2 -0.00016 0.00103 0.00073

O30 moved by -0.00477 -0.01422 0.00000
O1 -0.00096 -0.01028 0.00388
O2 -0.00397 -0.00504 0.00132
O3 0.00268 -0.00807 0.01392
O4 -0.00203 -0.00467 -0.00186
O5 0.00251 -0.00289 0.00013
O6 -0.00146 -0.00249 -0.00166
O7 0.00257 0.00074 -0.00339
O8 0.00044 -0.00265 0.00063
O9 -0.00190 -0.00257 -0.00312
O10 -0.00307 -0.00388 -0.00017
O11 0.00336 -0.00516 0.00054
O12 0.00190 -0.00308 0.00085
O13 -0.00059 0.00281 -0.00368
O14 0.00067 0.00285 0.00156
O15 -0.00166 -0.00101 -0.00495
O16 0.00063 -0.00030 0.00131
O17 -0.00235 -0.00156 -0.00203
O18 -0.00139 -0.01006 0.00174
O19 -0.00282 0.00080 -0.00131
O20 -0.00154 0.00571 0.00083
O21 0.00247 0.00109 -0.00100
O22 0.00401 0.00426 0.00425
O23 -0.00086 0.00250 -0.00289
O24 -0.00211 0.00025 0.00094
O25 0.00402 0.00305 0.00491
O26 -0.00152 0.00861 -0.00087
O27 -0.02178 -0.04218 0.01943
O28 -0.01332 -0.00004 -0.00698
O29 0.02792 -0.02254 -0.01391
O30 -0.06025 0.29996 -0.09960
O31 0.00080 0.00052 0.00076
O32 0.00305 -0.00594 -0.00493
O33 -0.00093 -0.00153 0.00005
O34 0.00184 0.00201 0.00062
O35 -0.00363 0.00496 0.00507
O36 -0.00035 0.00022 -0.00157
Si1 -0.00627 -0.00361 -0.01121
Si2 -0.00223 0.00688 -0.00075
Si3 0.00329 0.00405 0.00718
Ti1 -0.00165 0.00292 -0.00038
Ti2 0.00306 -0.00290 0.00037
Ge1 -0.00014 0.01416 -0.00128
Ge2 0.00146 -0.00919 0.00264
Ge3 0.06392 -0.20823 0.09286
Zr1 -0.00668 0.01061 0.01050
Zr2 0.02089 0.01241 -0.00224
Ba1 0.00044 0.00205 -0.00081
Ba2 -0.00122 0.00360 -0.00041
Ba3 -0.00673 -0.02018 -0.00589
Ba4 -0.00163 0.00748 -0.00122
Ba5 0.00020 0.00057 0.00059
Ba6 -0.00058 0.00035 0.00098
Ba7 0.00285 -0.00653 0.00847
Ba8 0.00335 -0.00564 -0.00668
Ba9 -0.00152 -0.00342 -0.00151
Ba10 -0.00186 -0.00730 0.00117
Ba11 0.00075 -0.00074 -0.00477
Ba12 -0.00009 -0.00097 0.00148
Pb1 0.00067 0.00027 0.00245
Pb2 -0.00067 -0.00105 -0.00035

O30 moved by 0.00236 0.00695 0.01308
O1 0.00265 -0.00676 -0.00016
O2 -0.00107 0.00502 0.00069
O3 -0.00185 -0.00516 0.00012
O4 0.00026 0.00261 -0.00017
O5 0.00275 -0.00342 -0.00041
O6 0.00011 -0.00021 0.00139
O7 -0.00230 0.00329 -0.00081
O8 -0.00047 -0.00106 -0.00003
O9 0.00062 0.00060 -0.00342
O10 -0.00044 0.00197 -0.00066
O11 -0.00247 -0.00082 -0.00113
O12 -0.00288 0.00355 -0.00171
O13 -0.00125 0.00080 0.00362
O14 -0.00009 -0.00226 0.00487
O15 0.00159 0.00260 0.00570
O16 0.00007 -0.00026 0.00109
O17 0.00119 0.00197 0.00328
O18 0.00153 0.00305 0.00209
O19 0.00275 0.00106 -0.00149
O20 -0.00035 0.00328 -0.00077
O21 -0.00061 0.00053 0.00065
O22 0.00780 -0.00538 0.00663
O23 0.00286 0.00250 0.00200
O24 -0.00154 -0.00021 0.00122
O25 0.00323 -0.00487 0.00199
O26 -0.01174 0.01019 0.03306
O27 0.00392 0.00701 -0.01020
O28 0.01217 0.00064 -0.00287
O29 -0.01907 0.02132 -0.00048
O30 -0.01969 -0.02685 -0.07691
O31 -0.00104 -0.00059 -0.00005
O32 0.00016 -0.00123 0.00058
O33 0.00010 -0.00102 -0.00014
O34 -0.00244 -0.00044 0.00242
O35 -0.00093 0.00242 0.00102
O36 0.00310 -0.00245 0.00278
Si1 0.00058 0.00761 -0.00715
Si2 0.00154 -0.00031 0.00097
Si3 -0.00512 -0.00121 0.00126
Ti1 -0.00206 0.00373 -0.00047
Ti2 0.00834 -0.01334 -0.01270
Ge1 -0.00400 0.00581 0.00042
Ge2 -0.00103 -0.00505 0.00131
Ge3 0.01891 -0.01981 0.04206
Zr1 0.00368 -0.00512 -0.00831
Zr2 -0.00176 -0.00703 0.00290
Ba1 -0.00039 0.00185 0.00073
Ba2 0.00010 -0.00059 0.00031
Ba3 0.00507 0.01624 0.01413
Ba4 -0.00117 -0.00138 0.00131
Ba5 0.00140 -0.00037 -0.00212
Ba6 -0.00074 -0.00134 -0.00178
Ba7 -0.00318 -0.00177 -0.00369
Ba8 0.00452 0.00453 0.00069
Ba9 0.00028 0.00144 0.00261
Ba10 -0.00007 0.00154 0.00748
Ba11 0.00153 0.00347 -0.00138
Ba12 -0.00305 0.00024 -0.00455
Pb1 -0.00013 -0.00226 -0.00614
Pb2 0.00014 0.00172 -0.00171

O30 moved by -0.00236 -0.00695 -0.01308
O1 0.00036 -0.00670 0.00415
O2 -0.00345 -0.00126 0.00414
O3 0.00033 0.00483 0.00485
O4 -0.00127 -0.00419 -0.00168
O5 0.00292 -0.00188 -0.00266
O6 -0.00146 -0.00178 -0.00397
O7 0.00376 -0.00291 -0.00056
O8 -0.00002 -0.00193 0.00073
O9 -0.00086 -0.00242 -0.00256
O10 -0.00058 -0.00148 0.00034
O11 0.00172 -0.00394 0.00230
O12 0.00162 -0.00251 0.00144
O13 -0.00004 0.00085 -0.00435
O14 0.00072 0.00172 -0.00593
O15 -0.00412 -0.00377 -0.00651
O16 0.00161 0.00128 -0.00062
O17 -0.00152 -0.00102 -0.00113
O18 -0.00035 -0.00495 -0.00066
O19 -0.00162 -0.00052 0.00180
O20 -0.00015 0.00439 0.00201
O21 0.00224 0.00061 -0.00059
O22 -0.00657 0.00639 -0.00160
O23 -0.00155 0.00147 -0.00430
O24 -0.00215 0.00173 -0.00173
O25 -0.00226 0.00903 -0.00025
O26 0.00311 -0.00177 -0.02612
O27 -0.00282 -0.00550 0.01251
O28 -0.01035 -0.00127 -0.00231
O29 0.02272 -0.02407 -0.00301
O30 0.01555 0.04380 0.07161
O31 -0.00171 0.00360 -0.00349
O32 0.00262 -0.00545 -0.00505
O33 -0.00187 -0.00114 -0.00126
O34 0.00401 0.00288 -0.00076
O35 -0.00149 0.00431 0.00282
O36 0.00075 -0.00066 -0.00050
Si1 0.00100 -0.00891 0.00072
Si2 -0.00210 0.00505 -0.00241
Si3 0.00116 0.00342 0.00624
Ti1 0.00020 -0.00180 0.00559
Ti2 -0.00159 0.00685 0.00577
Ge1 -0.00035 0.01048 -0.00107
Ge2 0.00157 -0.00677 0.00189
Ge3 -0.01170 -0.00269 -0.04428
Zr1 -0.00654 0.01068 0.00771
Zr2 0.00508 0.00306 -0.00311
Ba1 0.00094 0.00070 -0.00100
Ba2 -0.00043 0.00078 -0.00001
Ba3 -0.00531 -0.01681 -0.01099
Ba4 -0.00043 0.00316 -0.00209
Ba5 -0.00067 0.00103 0.00141
Ba6 0.00023 0.00086 0.00293
Ba7 0.00531 -0.00045 0.00575
Ba8 -0.00483 -0.00580 -0.00439
Ba9 0.00006 -0.00216 -0.00332
Ba10 0.00026 -0.00364 -0.00637
Ba11 -0.00085 -0.00341 0.00180
Ba12 0.00217 0.00060 0.00372
Pb1 -0.00002 0.00176 0.00631
Pb2 -0.00098 -0.00177 0.00206

O31 moved by 0.01500 0.00001 0.00000
O1 0.00663 -0.00600 0.00197
O2 -0.00198 0.00365 0.00402
O3 0.02735 -0.00721 0.04318
O4 0.00300 -0.00069 -0.00155
O5 0.00885 -0.00415 -0.00267
O6 0.00136 0.00145 -0.00107
O7 -0.00047 0.00281 -0.00052
O8 0.00014 -0.00054 0.00116
O9 0.00093 -0.00095 -0.00520
O10 -0.00165 0.00076 0.00108
O11 -0.00330 -0.00175 0.00069
O12 -0.00131 0.00019 -0.00122
O13 0.00256 -0.00411 0.00102
O14 0.01764 -0.03376 -0.00181
O15 -0.00342 -0.00300 -0.00119
O16 0.00625 0.00108 -0.00031
O17 0.00148 -0.00046 0.00088
O18 -0.00102 -0.00012 -0.00163
O19 -0.00051 0.00114 0.00076
O20 -0.00008 0.00562 0.00036
O21 -0.00039 0.00030 -0.00016
O22 -0.01176 0.00500 -0.00226
O23 -0.00042 0.00279 -0.00186
O24 0.00058 0.00253 -0.00040
O25 0.00460 0.00148 0.00078
O26 -0.00489 0.00723 0.00429
O27 -0.00010 0.00044 0.00048
O28 0.00274 -0.00086 -0.00148
O29 0.00392 -0.00355 -0.00337
O30 -0.00147 0.00486 -0.00025
O31 -0.15341 0.11674 -0.12810
O32 0.00895 -0.01747 -0.00644
O33 0.01358 0.00208 0.00694
O34 -0.00819 0.00011 -0.00144
O35 -0.00745 0.00746 0.00756
O36 0.00355 -0.00342 0.00321
Si1 0.09129 -0.05362 0.05595
Si2 0.00146 0.00132 -0.00123
Si3 -0.00511 0.00173 0.00328
Ti1 -0.01505 -0.00355 0.00410
Ti2 0.00934 -0.00472 -0.00318
Ge1 -0.00824 0.00545 -0.00108
Ge2 0.00203 -0.00688 0.00190
Ge3 0.00120 -0.00893 -0.00161
Zr1 -0.00625 0.01177 0.00501
Zr2 0.00611 -0.00670 -0.00258
Ba1 -0.00333 -0.00077 0.00707
Ba2 0.00811 -0.00687 0.00012
Ba3 -0.00072 0.00005 -0.00400
Ba4 -0.00246 0.00150 0.00030
Ba5 0.00004 0.00128 -0.00056
Ba6 0.00607 -0.00377 0.00106
Ba7 0.00220 0.00110 -0.00063
Ba8 -0.00719 0.00172 -0.00322
Ba9 -0.00055 0.00026 -0.00331
Ba10 0.00233 -0.00085 -0.00038
Ba11 -0.00265 -0.00407 0.00659
Ba12 -0.00482 0.00218 -0.00130
Pb1 -0.00510 0.00740 0.00833
Pb2 0.01902 -0.01469 0.01391

O31 moved by -0.01500 -0.00001 0.00000
O1 -0.00356 -0.00747 0.00200
O2 -0.00250 0.00016 0.00085
O3 -0.02917 0.00699 -0.03904
O4 -0.00392 -0.00090 -0.00029
O5 -0.00315 -0.00117 -0.00044
O6 -0.00268 -0.00350 -0.00153
O7 0.00190 -0.00244 -0.00088
O8 -0.00066 -0.00241 -0.00045
O9 -0.00117 -0.00086 -0.00083
O10 0.00065 -0.00023 -0.00139
O11 0.00251 -0.00297 0.00052
O12 0.00001 0.00088 0.00094
O13 -0.00380 0.00573 -0.00174
O14 -0.01701 0.03363 0.00061
O15 0.00094 0.00183 0.00032
O16 -0.00451 -0.00001 0.00077
O17 -0.00177 0.00140 0.00126
O18 0.00224 -0.00172 0.00303
O19 0.00161 -0.00062 -0.00036
O20 -0.00047 0.00207 0.00090
O21 0.00195 0.00084 0.00022
O22 0.01285 -0.00456 0.00783
O23 0.00164 0.00118 -0.00047
O24 -0.00431 -0.00093 -0.00015
O25 -0.00367 0.00267 0.00096
O26 -0.00385 0.00113 0.00317
O27 0.00143 0.00145 0.00184
O28 -0.00089 0.00017 -0.00376
O29 -0.00015 0.00082 0.00011
O30 -0.00182 0.00955 -0.00344
O31 0.15252 -0.11722 0.12817
O32 -0.00599 0.01049 0.00181
O33 -0.01497 -0.00410 -0.00812
O34 0.00960 0.00227 0.00304
O35 0.00493 -0.00063 -0.00360
O36 0.00024 0.00038 -0.00102
Si1 -0.09142 0.05668 -0.06665
Si2 -0.00195 0.00335 -0.00022
Si3 0.00113 0.00049 0.00425
Ti1 0.01310 0.00532 0.00110
Ti2 -0.00255 -0.00174 -0.00373
Ge1 0.00382 0.01088 0.00044
Ge2 -0.00134 -0.00493 0.00128
Ge3 0.00512 -0.01211 -0.00224
Zr1 0.00337 -0.00618 -0.00564
Zr2 -0.00299 0.00258 0.00228
Ba1 0.00428 0.00325 -0.00745
Ba2 -0.00844 0.00692 0.00014
Ba3 0.00068 0.00060 0.00737
Ba4 0.00084 0.00023 -0.00109
Ba5 0.00073 -0.00063 -0.00015
Ba6 -0.00646 0.00335 0.00023
Ba7 -0.00037 -0.00374 0.00220
Ba8 0.00691 -0.00296 -0.00058
Ba9 0.00095 -0.00098 0.00256
Ba10 -0.00219 -0.00119 0.00137
Ba11 0.00283 0.00413 -0.00587
Ba12 0.00388 -0.00126 0.00046
Pb1 0.00485 -0.00789 -0.00809
Pb2 -0.01974 0.01397 -0.01280

O31 moved by 0.00477 0.01422 0.00000
O1 0.00241 -0.00805 0.00200
O2 -0.00009 0.00163 0.00338
O3 0.00187 -0.01373 0.00998
O4 -0.00172 -0.00025 -0.00003
O5 0.00394 -0.00407 -0.00120
O6 0.00210 -0.00064 -0.00095
O7 0.00128 0.00793 -0.00229
O8 0.00076 -0.00168 0.00183
O9 0.00044 -0.00067 -0.00445
O10 -0.00082 -0.00048 0.00267
O11 -0.00106 -0.00503 0.00102
O12 -0.00145 0.00006 0.00183
O13 -0.00348 0.00521 -0.00158
O14 -0.02688 0.02271 0.00052
O15 0.00119 0.00404 0.00093
O16 -0.00099 -0.00096 0.00128
O17 -0.00052 0.00108 0.00098
O18 -0.00010 -0.00241 0.00442
O19 0.00193 0.00366 -0.00097
O20 0.00174 0.00576 0.00002
O21 0.00155 0.00373 0.00038
O22 0.00099 0.03280 -0.03984
O23 0.00290 0.00699 -0.00105
O24 0.00158 -0.00017 0.00105
O25 0.00088 0.00221 0.00004
O26 -0.00319 0.00497 0.00213
O27 0.00129 0.00140 0.00005
O28 0.00046 -0.00015 -0.00367
O29 0.00024 0.00052 -0.00040
O30 -0.00368 0.00813 -0.00414
O31 0.06200 -0.18533 0.12008
O32 -0.00775 0.00572 0.00137
O33 -0.00437 -0.00817 0.00075
O34 0.00897 0.01749 -0.00699
O35 0.00048 -0.00166 -0.00430
O36 0.00051 0.00116 -0.00204
Si1 -0.02390 0.09648 -0.05984
Si2 -0.00003 0.00336 -0.00311
Si3 -0.00172 -0.00020 0.00526
Ti1 -0.00049 0.00545 0.00072
Ti2 -0.00690 -0.01362 -0.00080
Ge1 -0.00384 0.01010 -0.00167
Ge2 -0.00412 -0.01225 0.00208
Ge3 0.00392 -0.01268 -0.00039
Zr1 0.00335 -0.00481 -0.00495
Zr2 -0.00047 0.00153 0.00013
Ba1 -0.00395 0.00827 0.00138
Ba2 -0.00049 0.00264 -0.00416
Ba3 0.00024 0.00089 0.00174
Ba4 -0.00075 0.00129 -0.00104
Ba5 0.00077 -0.00375 0.00018
Ba6 -0.00371 -0.00138 -0.00479
Ba7 0.00217 -0.00929 0.00206
Ba8 0.00158 -0.00025 -0.00042
Ba9 0.00067 -0.00072 0.00056
Ba10 -0.00142 -0.00135 0.00818
Ba11 -0.00048 0.00680 -0.00016
Ba12 0.00083 -0.00025 0.00036
Pb1 0.00479 -0.00731 -0.00761
Pb2 -0.00947 0.02729 -0.01652

O31 moved by -0.00477 -0.01422 0.00000
O1 0.00065 -0.00537 0.00199
O2 -0.00445 0.00223 0.00149
O3 -0.00281 0.01333 -0.00448
O4 0.00079 -0.00131 -0.00182
O5 0.00176 -0.00124 -0.00192
O6 -0.00347 -0.00134 -0.00165
O7 0.00013 -0.00753 0.00092
O8 -0.00124 -0.00129 -0.00111
O9 -0.00067 -0.00116 -0.00152
O10 -0.00018 0.00101 -0.00299
O11 0.00027 0.00032 0.00020
O12 0.00018 0.00101 -0.00211
O13 0.00225 -0.00361 0.00087
O14 0.02727 -0.02326 -0.00174
O15 -0.00375 -0.00524 -0.00179
O16 0.00271 0.00199 -0.00083
O17 0.00023 -0.00014 0.00118
O18 0.00127 0.00059 -0.00303
O19 -0.00084 -0.00315 0.00133
O20 -0.00224 0.00187 0.00124
O21 0.00006 -0.00261 -0.00032
O22 0.00013 -0.03142 0.04406
O23 -0.00166 -0.00302 -0.00128
O24 -0.00526 0.00170 -0.00159
O25 0.00007 0.00195 0.00165
O26 -0.00561 0.00347 0.00537
O27 0.00001 0.00047 0.00224
O28 0.00141 -0.00054 -0.00155
O29 0.00353 -0.00325 -0.00287
O30 0.00035 0.00625 0.00045
O31 -0.06264 0.18691 -0.12106
O32 0.01076 -0.01258 -0.00600
O33 0.00272 0.00612 -0.00216
O34 -0.00770 -0.01556 0.00880
O35 -0.00299 0.00853 0.00831
O36 0.00330 -0.00422 0.00424
Si1 0.02231 -0.09552 0.04996
Si2 -0.00051 0.00129 0.00164
Si3 -0.00226 0.00244 0.00224
Ti1 -0.00142 -0.00356 0.00447
Ti2 0.01392 0.00718 -0.00615
Ge1 -0.00058 0.00611 0.00104
Ge2 0.00471 0.00048 0.00111
Ge3 0.00242 -0.00838 -0.00343
Zr1 -0.00627 0.01038 0.00431
Zr2 0.00367 -0.00567 -0.00039
Ba1 0.00464 -0.00573 -0.00171
Ba2 0.00004 -0.00322 0.00414
Ba3 -0.00026 -0.00025 0.00152
Ba4 -0.00087 0.00042 0.00025
Ba5 -0.00007 0.00444 -0.00090
Ba6 0.00341 0.00134 0.00628
Ba7 -0.00027 0.00658 -0.00051
Ba8 -0.00191 -0.00092 -0.00339
Ba9 -0.00030 0.00000 -0.00129
Ba10 0.00154 -0.00067 -0.00715
Ba11 0.00100 -0.00682 0.00078
Ba12 -0.00175 0.00112 -0.00120
Pb1 -0.00501 0.00685 0.00787
Pb2 0.00950 -0.02784 0.01796

O31 moved by 0.00236 0.00695 0.01308
O1 0.00331 -0.00538 0.00229
O2 -0.00129 0.00489 0.00664
O3 0.03532 -0.01295 0.02932
O4 0.00052 -0.00008 -0.00124
O5 0.00401 -0.00393 -0.00450
O6 0.00151 0.00003 -0.00390
O7 0.00076 0.00507 0.00107
O8 0.00045 -0.00008 0.00339
O9 -0.00062 -0.00136 -0.00132
O10 0.00098 0.00260 0.00408
O11 -0.00217 -0.00092 0.00619
O12 -0.00199 0.00201 0.00114
O13 -0.00118 0.00173 -0.00141
O14 -0.00826 0.00499 -0.01220
O15 -0.00219 0.00005 -0.00103
O16 0.00178 0.00175 0.00054
O17 -0.00008 0.00086 0.00212
O18 -0.00133 0.00113 0.00245
O19 0.00134 0.00053 0.00419
O20 -0.00085 0.00258 0.00100
O21 -0.00016 0.00202 -0.00029
O22 -0.00296 -0.02154 0.00581
O23 0.00086 0.00320 -0.00390
O24 -0.00004 0.00176 -0.00250
O25 0.00126 0.00115 0.00272
O26 -0.00513 0.00381 0.00456
O27 -0.00098 0.00042 0.00287
O28 0.00173 -0.00104 -0.00147
O29 0.00213 -0.00163 -0.00108
O30 -0.00116 0.00482 -0.00001
O31 -0.08262 0.05857 -0.14833
O32 -0.00033 -0.00276 -0.00823
O33 0.00944 -0.00085 0.00218
O34 -0.00241 -0.00016 -0.00424
O35 -0.00317 0.00269 0.01879
O36 0.00316 -0.00369 0.00330
Si1 0.03912 -0.01619 0.08224
Si2 0.00065 -0.00211 -0.00606
Si3 -0.00233 0.00203 0.00168
Ti1 -0.00774 -0.00199 0.00437
Ti2 0.00553 -0.00511 -0.00124
Ge1 -0.00582 0.00482 0.00043
Ge2 0.00078 -0.00531 0.00295
Ge3 0.00301 -0.00828 -0.00431
Zr1 -0.00014 0.00130 0.00106
Zr2 0.00473 -0.00979 -0.01326
Ba1 0.00641 0.00259 0.00167
Ba2 0.00049 -0.00717 0.00265
Ba3 -0.00128 0.00008 -0.00538
Ba4 -0.00072 0.00001 -0.00213
Ba5 -0.00051 -0.00037 -0.00005
Ba6 -0.00126 -0.00381 0.00321
Ba7 -0.00008 -0.00022 0.00196
Ba8 -0.00286 0.00235 -0.00050
Ba9 -0.00105 0.00015 -0.00400
Ba10 0.00136 0.00186 -0.00434
Ba11 0.00326 0.00278 0.00599
Ba12 -0.00125 0.00183 0.00037
Pb1 0.00137 -0.00276 0.00041
Pb2 0.00870 -0.00700 0.02324

O31 moved by -0.00236 -0.00695 -0.01308
O1 -0.00029 -0.00807 0.00169
O2 -0.00326 -0.00106 -0.00177
O3 -0.03745 0.01288 -0.02460
O4 -0.00147 -0.00151 -0.00059
O5 0.00170 -0.00139 0.00139
O6 -0.00287 -0.00204 0.00133
O7 0.00064 -0.00459 -0.00248
O8 -0.00093 -0.00289 -0.00269
O9 0.00039 -0.00046 -0.00466
O10 -0.00198 -0.00208 -0.00440
O11 0.00140 -0.00381 -0.00505
O12 0.00074 -0.00096 -0.00140
O13 -0.00004 -0.00015 0.00071
O14 0.00921 -0.00594 0.01096
O15 -0.00035 -0.00124 0.00015
O16 -0.00002 -0.00070 -0.00009
O17 -0.00022 0.00008 0.00003
O18 0.00249 -0.00294 -0.00109
O19 -0.00025 -0.00005 -0.00380
O20 0.00033 0.00506 0.00026
O21 0.00179 -0.00090 0.00036
O22 0.00409 0.02247 -0.00038
O23 0.00037 0.00078 0.00157
O24 -0.00364 -0.00021 0.00195
O25 -0.00029 0.00300 -0.00102
O26 -0.00363 0.00461 0.00290
O27 0.00226 0.00145 -0.00057
O28 0.00012 0.00035 -0.00377
O29 0.00163 -0.00109 -0.00217
O30 -0.00215 0.00959 -0.00369
O31 0.08076 -0.05693 0.14513
O32 0.00319 -0.00400 0.00368
O33 -0.01092 -0.00123 -0.00351
O34 0.00386 0.00258 0.00587
O35 0.00067 0.00402 -0.01457
O36 0.00065 0.00063 -0.00109
Si1 -0.03848 0.01709 -0.08937
Si2 -0.00122 0.00682 0.00462
Si3 -0.00165 0.00021 0.00583
Ti1 0.00577 0.00382 0.00083
Ti2 0.00133 -0.00142 -0.00566
Ge1 0.00145 0.01147 -0.00110
Ge2 -0.00016 -0.00645 0.00022
Ge3 0.00334 -0.01278 0.00049
Zr1 -0.00278 0.00426 -0.00179
Zr2 -0.00149 0.00562 0.01296
Ba1 -0.00577 -0.00007 -0.00201
Ba2 -0.00096 0.00674 -0.00276
Ba3 0.00127 0.00055 0.00874
Ba4 -0.00089 0.00171 0.00135
Ba5 0.00123 0.00101 -0.00065
Ba6 0.00103 0.00377 -0.00167
Ba7 0.00198 -0.00243 -0.00043
Ba8 0.00255 -0.00358 -0.00334
Ba9 0.00141 -0.00085 0.00326
Ba10 -0.00123 -0.00389 0.00536
Ba11 -0.00268 -0.00276 -0.00541
Ba12 0.00032 -0.00093 -0.00120
Pb1 -0.00162 0.00234 -0.00003
Pb2 -0.00927 0.00649 -0.02288

O32 moved by 0.01500 0.00001 0.00000
O1 0.00347 -0.00481 0.00096
O2 0.00414 0.00206 0.00194
O3 0.00201 -0.00232 0.00416
O4 0.02358 -0.00141 -0.01345
O5 0.00346 0.00191 0.00015
O6 0.00622 -0.00117 -0.00003
O7 0.00172 0.00196 -0.00202
O8 -0.00117 -0.00059 -0.00088
O9 -0.00089 0.00031 -0.00429
O10 -0.00104 0.00060 0.00031
O11 -0.00211 -0.00188 0.00128
O12 -0.00750 0.00382 -0.00429
O13 0.00386 -0.01402 0.00564
O14 0.00374 -0.00468 -0.00122
O15 0.00525 0.00062 0.00082
O16 -0.00010 -0.00060 0.00032
O17 -0.00119 0.00040 0.00254
O18 0.00129 -0.00128 0.00037
O19 0.00122 0.00075 0.00065
O20 -0.00037 0.00605 0.00070
O21 -0.00563 0.00634 0.00585
O22 0.00013 -0.00173 0.00432
O23 0.00141 0.00380 0.00007
O24 -0.00303 0.00224 -0.00012
O25 0.00066 0.00347 -0.00010
O26 0.00421 0.00152 0.00195
O27 0.00341 0.00130 0.00004
O28 -0.00072 -0.00033 -0.00300
O29 0.00883 -0.00960 -0.01410
O30 0.00011 0.00487 -0.00234
O31 0.00604 -0.01066 0.00135
O32 -0.09872 0.04737 0.06495
O33 -0.00998 -0.00234 0.00110
O34 0.02708 0.01075 -0.00879
O35 -0.00160 0.00259 0.00122
O36 -0.00426 0.00222 -0.00187
Si1 -0.00409 0.00672 -0.00938
Si2 0.00294 0.00025 0.00101
Si3 0.00180 -0.00207 0.00483
Ti1 0.00457 -0.00148 0.00072
Ti2 -0.01367 -0.00979 -0.00118
Ge1 -0.01563 0.00212 0.00072
Ge2 0.00061 -0.00760 0.00057
Ge3 -0.00110 -0.00769 0.00231
Zr1 0.02580 -0.00773 -0.00938
Zr2 -0.00157 -0.00126 0.00062
Ba1 0.00547 -0.00170 -0.00006
Ba2 -0.00595 0.00044 -0.00725
Ba3 -0.00160 0.00102 0.00124
Ba4 -0.00089 -0.00019 0.00238
Ba5 0.00460 -0.00570 0.00113
Ba6 0.00005 0.00091 0.00116
Ba7 -0.00322 0.00137 0.00057
Ba8 -0.00020 0.00062 -0.00176
Ba9 0.00285 -0.00027 0.00086
Ba10 -0.00020 -0.00101 0.00238
Ba11 -0.00423 0.00185 0.00141
Ba12 -0.00235 -0.00130 -0.00473
Pb1 -0.00464 0.00419 -0.00310
Pb2 0.03712 -0.01920 -0.02930

O32 moved by -0.01500 -0.00001 0.00000
O1 -0.00046 -0.00863 0.00302
O2 -0.00868 0.00175 0.00287
O3 -0.00355 0.00203 0.00076
O4 -0.02431 -0.00028 0.01136
O5 0.00221 -0.00715 -0.00323
O6 -0.00758 -0.00085 -0.00256
O7 -0.00028 -0.00162 0.00065
O8 0.00068 -0.00240 0.00160
O9 0.00064 -0.00213 -0.00168
O10 0.00007 -0.00009 -0.00063
O11 0.00138 -0.00291 -0.00011
O12 0.00625 -0.00277 0.00427
O13 -0.00521 0.01569 -0.00641
O14 -0.00313 0.00421 0.00010
O15 -0.00779 -0.00183 -0.00169
O16 0.00179 0.00165 0.00013
O17 0.00088 0.00051 -0.00040
O18 -0.00009 -0.00056 0.00104
O19 -0.00008 -0.00023 -0.00027
O20 -0.00011 0.00161 0.00057
O21 0.00739 -0.00508 -0.00573
O22 0.00103 0.00281 0.00068
O23 -0.00013 0.00017 -0.00241
O24 -0.00068 -0.00068 -0.00041
O25 0.00026 0.00072 0.00183
O26 -0.01294 0.00689 0.00554
O27 -0.00210 0.00058 0.00225
O28 0.00256 -0.00033 -0.00222
O29 -0.00509 0.00699 0.01097
O30 -0.00345 0.00957 -0.00137
O31 -0.00889 0.01387 -0.00494
O32 0.10205 -0.05438 -0.07083
O33 0.00820 0.00019 -0.00250
O34 -0.02606 -0.00848 0.01068
O35 -0.00075 0.00412 0.00255
O36 0.00812 -0.00537 0.00412
Si1 0.00572 -0.00808 0.00296
Si2 -0.00359 0.00454 -0.00251
Si3 -0.00571 0.00427 0.00269
Ti1 -0.00633 0.00333 0.00442
Ti2 0.02057 0.00340 -0.00575
Ge1 0.01128 0.01416 -0.00136
Ge2 -0.00015 -0.00425 0.00261
Ge3 0.00750 -0.01342 -0.00618
Zr1 -0.02868 0.01237 0.00794
Zr2 0.00470 -0.00283 -0.00085
Ba1 -0.00492 0.00433 -0.00025
Ba2 0.00524 -0.00020 0.00746
Ba3 0.00159 -0.00037 0.00215
Ba4 -0.00068 0.00191 -0.00318
Ba5 -0.00395 0.00633 -0.00178
Ba6 -0.00057 -0.00141 -0.00001
Ba7 0.00512 -0.00411 0.00099
Ba8 -0.00003 -0.00188 -0.00206
Ba9 -0.00247 -0.00048 -0.00160
Ba10 0.00028 -0.00102 -0.00131
Ba11 0.00491 -0.00181 -0.00095
Ba12 0.00193 0.00212 0.00424
Pb1 0.00448 -0.00472 0.00334
Pb2 -0.03837 0.02024 0.03140

O32 moved by 0.00477 0.01422 0.00000
O1 0.00322 -0.00805 0.00150
O2 -0.00230 0.00144 0.00300
O3 -0.00274 -0.00041 0.00048
O4 -0.00819 -0.01071 -0.00271
O5 0.00665 -0.00157 -0.00147
O6 -0.00078 -0.00199 -0.00246
O7 0.00167 0.00009 -0.00104
O8 0.00080 0.00071 0.00236
O9 0.00120 -0.00166 -0.00618
O10 0.00012 -0.00002 0.00113
O11 -0.00067 -0.00483 -0.00039
O12 0.00208 -0.00728 0.00858
O13 -0.01369 0.02013 -0.00937
O14 -0.00358 0.00471 0.00023
O15 -0.00378 -0.00247 -0.00159
O16 0.00493 0.00521 0.00042
O17 0.00050 -0.00113 -0.00111
O18 0.00049 -0.00091 0.00167
O19 0.00224 0.00062 0.00245
O20 0.00213 0.01358 0.00116
O21 0.01905 0.02044 0.01157
O22 -0.00111 0.00391 0.00099
O23 0.00344 0.00352 -0.00278
O24 -0.00099 0.00682 -0.00128
O25 0.00223 0.00168 0.00577
O26 -0.00260 0.00340 0.00385
O27 -0.00106 0.00064 0.00285
O28 0.00193 0.00006 -0.00174
O29 -0.00778 0.01169 0.01781
O30 -0.00363 0.00992 -0.00111
O31 -0.01232 0.01123 -0.00493
O32 0.01732 -0.11165 -0.06932
O33 0.01035 0.01529 0.01137
O34 0.00135 -0.00575 -0.00336
O35 -0.00203 0.00381 0.00349
O36 0.00384 -0.00641 0.00204
Si1 0.00694 -0.00712 0.00248
Si2 -0.00309 0.00610 -0.00451
Si3 -0.00554 0.00241 0.00398
Ti1 -0.01378 -0.00942 0.00286
Ti2 0.00422 -0.00096 -0.00230
Ge1 -0.00056 0.01231 0.00055
Ge2 -0.01070 -0.01572 -0.00009
Ge3 0.00747 -0.01317 -0.00979
Zr1 -0.00027 0.04081 0.01336
Zr2 0.00269 -0.00269 -0.00363
Ba1 -0.00114 -0.00026 0.00623
Ba2 -0.00248 0.00831 0.00083
Ba3 0.00014 0.00010 0.00197
Ba4 -0.00035 0.00273 -0.00121
Ba5 -0.00507 -0.00692 0.00833
Ba6 0.00104 -0.00527 -0.00033
Ba7 0.00365 -0.00269 0.00077
Ba8 -0.00122 -0.00570 -0.00183
Ba9 -0.00140 -0.00094 -0.00771
Ba10 0.00104 -0.00166 0.00116
Ba11 0.00125 0.00022 -0.00094
Ba12 -0.00252 0.00775 0.00013
Pb1 0.00460 -0.00590 0.00650
Pb2 -0.00321 0.02364 0.01135

O32 moved by -0.00477 -0.01422 0.00000
O1 -0.00017 -0.00545 0.00247
O2 -0.00222 0.00238 0.00190
O3 0.00122 0.00006 0.00444
O4 0.00703 0.00920 0.00102
O5 -0.00093 -0.00376 -0.00161
O6 -0.00057 -0.00005 -0.00012
O7 -0.00027 0.00034 -0.00038
O8 -0.00131 -0.00370 -0.00163
O9 -0.00143 -0.00015 0.00013
O10 -0.00113 0.00054 -0.00143
O11 -0.00011 0.00005 0.00156
O12 -0.00335 0.00840 -0.00870
O13 0.01260 -0.01865 0.00874
O14 0.00422 -0.00521 -0.00135
O15 0.00131 0.00136 0.00075
O16 -0.00322 -0.00418 0.00005
O17 -0.00079 0.00207 0.00324
O18 0.00071 -0.00092 -0.00026
O19 -0.00117 -0.00005 -0.00210
O20 -0.00265 -0.00590 0.00007
O21 -0.01772 -0.01960 -0.01173
O22 0.00223 -0.00283 0.00402
O23 -0.00222 0.00049 0.00050
O24 -0.00271 -0.00527 0.00078
O25 -0.00129 0.00247 -0.00409
O26 -0.00618 0.00500 0.00359
O27 0.00239 0.00126 -0.00056
O28 -0.00008 -0.00074 -0.00352
O29 0.01158 -0.01452 -0.02118
O30 0.00031 0.00450 -0.00263
O31 0.00944 -0.00816 0.00136
O32 -0.01540 0.10648 0.06704
O33 -0.01203 -0.01727 -0.01256
O34 0.00023 0.00822 0.00499
O35 -0.00037 0.00290 0.00030
O36 0.00000 0.00331 0.00014
Si1 -0.00531 0.00582 -0.00892
Si2 0.00252 -0.00134 0.00304
Si3 0.00160 -0.00025 0.00360
Ti1 0.01190 0.01130 0.00230
Ti2 0.00254 -0.00563 -0.00461
Ge1 -0.00377 0.00410 -0.00121
Ge2 0.01142 0.00390 0.00324
Ge3 -0.00114 -0.00792 0.00600
Zr1 -0.00130 -0.03706 -0.01629
Zr2 0.00047 -0.00145 0.00337
Ba1 0.00181 0.00334 -0.00676
Ba2 0.00206 -0.00812 -0.00060
Ba3 -0.00016 0.00055 0.00143
Ba4 -0.00126 -0.00100 0.00040
Ba5 0.00582 0.00749 -0.00907
Ba6 -0.00152 0.00475 0.00147
Ba7 -0.00177 -0.00009 0.00079
Ba8 0.00095 0.00449 -0.00197
Ba9 0.00178 0.00022 0.00703
Ba10 -0.00092 -0.00038 -0.00003
Ba11 -0.00059 -0.00011 0.00141
Ba12 0.00170 -0.00684 -0.00089
Pb1 -0.00484 0.00537 -0.00633
Pb2 0.00208 -0.02372 -0.01066

O32 moved by 0.00236 0.00695 0.01308
O1 0.00075 -0.00970 0.00247
O2 -0.00364 0.00189 0.00506
O3 -0.00260 -0.00112 0.00001
O4 -0.02647 -0.00901 0.00104
O5 0.00687 -0.00267 -0.00470
O6 -0.00264 -0.00145 -0.00675
O7 0.00110 -0.00244 0.00127
O8 0.00050 -0.00061 0.00891
O9 -0.00026 -0.00611 0.00057
O10 0.00253 0.00089 0.00337
O11 0.00171 -0.00739 0.00280
O12 0.00637 -0.00502 0.03086
O13 -0.01145 0.01823 -0.01996
O14 -0.00270 0.00367 -0.00091
O15 -0.00614 -0.00510 -0.00299
O16 0.00596 0.00541 0.00114
O17 0.00190 -0.00393 0.00001
O18 0.00091 -0.00186 0.00328
O19 0.00295 0.00065 0.00304
O20 0.00173 0.00854 0.00274
O21 0.02431 0.02311 0.00640
O22 0.00050 0.00315 0.00053
O23 0.00354 0.00228 -0.00559
O24 -0.00165 0.00590 -0.00394
O25 0.00308 0.00261 0.00916
O26 -0.00281 0.00423 0.00595
O27 -0.00203 0.00110 0.00428
O28 0.00476 -0.00012 0.00176
O29 -0.01393 0.01944 0.02963
O30 -0.00446 0.01162 0.00000
O31 -0.01030 0.01084 -0.01114
O32 0.06893 -0.13793 -0.18792
O33 0.01830 0.02417 0.01106
O34 -0.01923 -0.01109 -0.00194
O35 -0.00205 0.00513 0.00419
O36 0.00808 -0.01132 0.02093
Si1 0.00612 -0.00665 0.00410
Si2 -0.00900 0.01059 -0.01546
Si3 -0.01189 0.01259 -0.00484
Ti1 -0.01957 -0.01135 0.00510
Ti2 0.01332 0.00567 -0.00175
Ge1 0.00709 0.01641 0.00225
Ge2 -0.01334 -0.01531 0.00239
Ge3 0.00991 -0.01660 -0.01538
Zr1 -0.00540 0.03506 0.04112
Zr2 0.00284 -0.00451 -0.00777
Ba1 -0.00016 0.00572 0.00650
Ba2 -0.00844 0.00671 0.00672
Ba3 -0.00028 0.00115 -0.00011
Ba4 0.00164 0.00407 -0.00585
Ba5 -0.00177 0.00426 0.00595
Ba6 0.00179 -0.00522 0.00009
Ba7 0.00484 -0.00417 0.00240
Ba8 -0.00046 -0.00545 -0.00134
Ba9 -0.00286 -0.00482 -0.01290
Ba10 0.00203 -0.00071 -0.00324
Ba11 0.00217 -0.00200 -0.00046
Ba12 -0.00561 0.00546 0.00604
Pb1 0.00424 -0.00358 0.00689
Pb2 -0.02964 0.03671 0.06490

O32 moved by -0.00236 -0.00695 -0.01308
O1 0.00226 -0.00375 0.00151
O2 -0.00085 0.00193 -0.00017
O3 0.00108 0.00078 0.00493
O4 0.02562 0.00765 -0.00267
O5 -0.00118 -0.00270 0.00155
O6 0.00132 -0.00058 0.00418
O7 0.00033 0.00285 -0.00269
O8 -0.00100 -0.00232 -0.00830
O9 -0.00001 0.00426 -0.00650
O10 -0.00358 -0.00036 -0.00370
O11 -0.00250 0.00268 -0.00160
O12 -0.00777 0.00624 -0.03166
O13 0.01022 -0.01657 0.01958
O14 0.00335 -0.00419 -0.00022
O15 0.00367 0.00397 0.00214
O16 -0.00425 -0.00436 -0.00069
O17 -0.00219 0.00485 0.00213
O18 0.00030 0.00003 -0.00189
O19 -0.00186 -0.00011 -0.00269
O20 -0.00228 -0.00102 -0.00149
O21 -0.02317 -0.02233 -0.00635
O22 0.00067 -0.00211 0.00449
O23 -0.00233 0.00172 0.00332
O24 -0.00207 -0.00432 0.00338
O25 -0.00213 0.00154 -0.00755
O26 -0.00593 0.00417 0.00148
O27 0.00341 0.00081 -0.00201
O28 -0.00289 -0.00057 -0.00700
O29 0.01790 -0.02248 -0.03341
O30 0.00118 0.00275 -0.00373
O31 0.00751 -0.00780 0.00744
O32 -0.06523 0.13367 0.18322
O33 -0.01972 -0.02584 -0.01227
O34 0.02078 0.01338 0.00343
O35 -0.00024 0.00145 -0.00062
O36 -0.00418 0.00801 -0.01838
Si1 -0.00454 0.00538 -0.01058
Si2 0.00857 -0.00599 0.01411
Si3 0.00793 -0.01032 0.01235
Ti1 0.01762 0.01320 0.00017
Ti2 -0.00660 -0.01226 -0.00519
Ge1 -0.01149 -0.00009 -0.00290
Ge2 0.01408 0.00356 0.00079
Ge3 -0.00367 -0.00443 0.01167
Zr1 0.00539 -0.03499 -0.04653
Zr2 0.00030 0.00038 0.00753
Ba1 0.00077 -0.00300 -0.00687
Ba2 0.00791 -0.00658 -0.00661
Ba3 0.00026 -0.00049 0.00350
Ba4 -0.00328 -0.00239 0.00508
Ba5 0.00247 -0.00376 -0.00658
Ba6 -0.00227 0.00470 0.00108
Ba7 -0.00299 0.00143 -0.00088
Ba8 0.00022 0.00427 -0.00249
Ba9 0.00329 0.00412 0.01222
Ba10 -0.00192 -0.00131 0.00434
Ba11 -0.00153 0.00210 0.00095
Ba12 0.00506 -0.00456 -0.00657
Pb1 -0.00447 0.00305 -0.00666
Pb2 0.02469 -0.03333 -0.05914

O33 moved by 0.01500 0.00001 0.00000
O1 0.00265 -0.00835 -0.00118
O2 0.00150 -0.00114 -0.00164
O3 0.00454 -0.00154 0.00562
O4 -0.00275 -0.00262 -0.00157
O5 0.03345 -0.01555 -0.02494
O6 0.00245 -0.00339 -0.00278
O7 0.00026 -0.00150 -0.00075
O8 -0.00484 0.00546 0.00824
O9 -0.00100 0.00250 -0.00488
O10 -0.00360 -0.00269 -0.00142
O11 -0.00174 -0.00187 0.00174
O12 -0.00185 0.00039 0.00276
O13 -0.00181 0.00550 -0.00417
O14 0.00576 -0.00414 -0.00248
O15 0.00091 -0.00348 -0.00023
O16 0.03005 0.02093 0.00669
O17 -0.00234 0.00419 0.00340
O18 0.00745 -0.00584 0.00501
O19 -0.00023 0.00121 -0.00348
O20 -0.00199 0.00503 -0.00243
O21 0.00098 0.00329 -0.00069
O22 0.00047 -0.00221 0.00432
O23 -0.00144 0.00301 -0.00103
O24 -0.01637 0.02708 -0.01837
O25 0.01862 -0.00638 0.02110
O26 -0.00097 0.00177 0.00284
O27 0.01151 0.00286 0.00180
O28 -0.00189 -0.00018 -0.00385
O29 -0.00064 0.00123 0.00363
O30 0.00021 0.00665 -0.00076
O31 0.01282 -0.00700 0.01174
O32 -0.00763 0.01156 0.01331
O33 -0.18455 -0.08357 0.01195
O34 0.00350 0.00369 0.00111
O35 0.02638 -0.00493 -0.02135
O36 -0.00703 0.01044 -0.00706
Si1 -0.00728 0.01128 -0.01083
Si2 0.00634 0.00357 -0.00611
Si3 0.00710 -0.00498 0.00881
Ti1 0.03703 0.00642 -0.00252
Ti2 -0.00190 -0.00247 -0.00367
Ge1 -0.00659 0.01413 0.00625
Ge2 0.00410 -0.01133 0.00666
Ge3 -0.00287 -0.00971 -0.01147
Zr1 0.00584 -0.00738 -0.00731
Zr2 -0.01044 0.01377 0.01366
Ba1 0.00808 0.00434 0.00143
Ba2 -0.00268 -0.00157 -0.00158
Ba3 -0.00144 0.00137 0.00128
Ba4 -0.00187 -0.00052 -0.00450
Ba5 0.00136 -0.00891 -0.00189
Ba6 0.01263 0.00450 -0.00102
Ba7 -0.00051 -0.00073 0.00133
Ba8 -0.00343 -0.00264 0.00405
Ba9 0.01209 0.00047 -0.00062
Ba10 -0.00151 -0.00423 0.00265
Ba11 -0.01355 0.00244 -0.00235
Ba12 0.00231 0.01397 -0.00104
Pb1 -0.01140 -0.00560 0.00202
Pb2 0.04779 0.02346 0.00656

O33 moved by -0.01500 -0.00001 0.00000
O1 0.00037 -0.00512 0.00509
O2 -0.00601 0.00496 0.00652
O3 -0.00605 0.00122 -0.00070
O4 0.00174 0.00101 -0.00026
O5 -0.02715 0.00983 0.02116
O6 -0.00378 0.00131 0.00019
O7 0.00117 0.00189 -0.00064
O8 0.00424 -0.00854 -0.00758
O9 0.00075 -0.00429 -0.00113
O10 0.00268 0.00320 0.00109
O11 0.00099 -0.00292 -0.00058
O12 0.00056 0.00065 -0.00305
O13 0.00052 -0.00379 0.00339
O14 -0.00509 0.00365 0.00131
O15 -0.00341 0.00234 -0.00062
O16 -0.02789 -0.01957 -0.00613
O17 0.00200 -0.00318 -0.00120
O18 -0.00619 0.00400 -0.00356
O19 0.00139 -0.00069 0.00387
O20 0.00151 0.00267 0.00362
O21 0.00064 -0.00213 0.00071
O22 0.00069 0.00328 0.00068
O23 0.00269 0.00100 -0.00129
O24 0.01201 -0.02531 0.01756
O25 -0.01748 0.01040 -0.01910
O26 -0.00780 0.00659 0.00460
O27 -0.01020 -0.00096 0.00052
O28 0.00369 -0.00044 -0.00142
O29 0.00432 -0.00390 -0.00685
O30 -0.00354 0.00778 -0.00295
O31 -0.01575 0.01009 -0.01553
O32 0.01057 -0.01816 -0.01779
O33 0.18163 0.08162 -0.01104
O34 -0.00175 -0.00114 0.00057
O35 -0.02926 0.01175 0.02566
O36 0.01099 -0.01349 0.00936
Si1 0.00889 -0.01259 0.00442
Si2 -0.00693 0.00119 0.00473
Si3 -0.01095 0.00710 -0.00125
Ti1 -0.03341 -0.00093 0.00693
Ti2 0.00870 -0.00401 -0.00325
Ge1 0.00220 0.00227 -0.00682
Ge2 -0.00356 -0.00054 -0.00342
Ge3 0.00929 -0.01139 0.00763
Zr1 -0.00858 0.01280 0.00660
Zr2 0.01352 -0.01793 -0.01401
Ba1 -0.00748 -0.00174 -0.00181
Ba2 0.00233 0.00178 0.00190
Ba3 0.00142 -0.00072 0.00213
Ba4 0.00032 0.00222 0.00368
Ba5 -0.00061 0.00951 0.00115
Ba6 -0.01345 -0.00457 0.00209
Ba7 0.00239 -0.00202 0.00023
Ba8 0.00318 0.00135 -0.00776
Ba9 -0.01172 -0.00123 0.00004
Ba10 0.00159 0.00222 -0.00155
Ba11 0.01415 -0.00231 0.00278
Ba12 -0.00292 -0.01320 0.00011
Pb1 0.01112 0.00495 -0.00179
Pb2 -0.05329 -0.02781 -0.00726

O33 moved by 0.00477 0.01422 0.00000
O1 0.00212 -0.00816 -0.00053
O2 -0.00004 -0.00030 0.00030
O3 0.00208 -0.00156 0.00397
O4 -0.00387 -0.00223 0.00039
O5 0.01699 -0.02677 -0.01821
O6 0.00039 -0.00290 -0.00188
O7 -0.00007 0.00441 -0.00098
O8 0.00018 0.01150 0.01450
O9 0.00032 0.00519 -0.00693
O10 -0.00425 -0.00257 0.00251
O11 -0.00146 -0.00122 0.00267
O12 -0.00028 -0.00100 0.00610
O13 -0.00205 0.00749 -0.00448
O14 0.00296 -0.00305 -0.00298
O15 -0.00332 0.00262 -0.00035
O16 0.02882 0.01949 0.00652
O17 -0.00322 0.00711 0.00333
O18 0.00372 -0.00484 0.00603
O19 0.00021 0.00076 -0.00297
O20 -0.00112 0.00492 -0.00348
O21 0.00351 0.00469 -0.00146
O22 -0.00002 -0.00151 0.00217
O23 -0.00026 0.00569 -0.00354
O24 0.00210 0.03522 -0.02348
O25 0.00541 -0.00608 0.00972
O26 -0.00498 0.00421 0.00353
O27 0.00536 0.00101 0.00118
O28 -0.00235 0.00091 -0.00598
O29 -0.00092 0.00140 0.00270
O30 -0.00101 0.00748 -0.00170
O31 0.00613 -0.00930 0.00654
O32 -0.00265 0.01795 0.02104
O33 -0.13683 -0.14393 0.01464
O34 0.00395 0.00404 0.00093
O35 0.01709 -0.00947 -0.01525
O36 -0.00220 0.01919 -0.01156
Si1 -0.00360 0.00812 -0.00693
Si2 0.00539 0.00238 -0.01245
Si3 0.00982 -0.01025 0.01323
Ti1 0.01189 0.03839 -0.00125
Ti2 0.00192 -0.00825 -0.00322
Ge1 -0.00393 0.01366 0.00351
Ge2 0.00145 -0.01189 0.00908
Ge3 0.00160 -0.01119 -0.00664
Zr1 0.00526 -0.01091 -0.01152
Zr2 -0.00362 0.01236 0.00754
Ba1 0.00496 0.00768 0.00233
Ba2 -0.00330 -0.00059 -0.00227
Ba3 0.00012 -0.00032 0.00131
Ba4 -0.00262 -0.00002 -0.00517
Ba5 -0.00203 -0.01312 -0.00197
Ba6 0.01054 0.00203 -0.00241
Ba7 0.00132 -0.00213 0.00214
Ba8 -0.00334 -0.00215 0.00468
Ba9 0.00596 0.00737 -0.00111
Ba10 -0.00243 -0.00386 0.00323
Ba11 -0.00822 0.00356 -0.00222
Ba12 0.01086 0.00290 -0.00229
Pb1 -0.00748 -0.00906 0.00205
Pb2 0.03905 0.04490 0.00735

O33 moved by -0.00477 -0.01422 0.00000
O1 0.00091 -0.00530 0.00449
O2 -0.00446 0.00411 0.00456
O3 -0.00357 0.00124 0.00099
O4 0.00293 0.00064 -0.00224
O5 -0.01148 0.02088 0.01492
O6 -0.00172 0.00086 -0.00071
O7 0.00146 -0.00403 -0.00043
O8 -0.00069 -0.01434 -0.01365
O9 -0.00057 -0.00704 0.00101
O10 0.00326 0.00305 -0.00285
O11 0.00068 -0.00355 -0.00149
O12 -0.00102 0.00204 -0.00640
O13 0.00080 -0.00583 0.00373
O14 -0.00229 0.00252 0.00182
O15 0.00083 -0.00378 -0.00050
O16 -0.02681 -0.01822 -0.00600
O17 0.00294 -0.00617 -0.00115
O18 -0.00246 0.00297 -0.00458
O19 0.00092 -0.00022 0.00332
O20 0.00062 0.00277 0.00467
O21 -0.00193 -0.00354 0.00146
O22 0.00117 0.00256 0.00285
O23 0.00148 -0.00168 0.00123
O24 -0.00579 -0.03295 0.02230
O25 -0.00471 0.01025 -0.00817
O26 -0.00378 0.00419 0.00394
O27 -0.00409 0.00085 0.00108
O28 0.00423 -0.00154 0.00076
O29 0.00466 -0.00414 -0.00603
O30 -0.00233 0.00697 -0.00204
O31 -0.00884 0.01240 -0.01013
O32 0.00555 -0.02486 -0.02594
O33 0.13612 0.14260 -0.01347
O34 -0.00223 -0.00144 0.00076
O35 -0.01962 0.01644 0.01930
O36 0.00606 -0.02276 0.01417
Si1 0.00518 -0.00934 0.00046
Si2 -0.00587 0.00238 0.01101
Si3 -0.01383 0.01251 -0.00580
Ti1 -0.00891 -0.03349 0.00584
Ti2 0.00490 0.00174 -0.00371
Ge1 -0.00049 0.00267 -0.00413
Ge2 -0.00083 0.00001 -0.00581
Ge3 0.00478 -0.00996 0.00292
Zr1 -0.00813 0.01648 0.01095
Zr2 0.00673 -0.01640 -0.00778
Ba1 -0.00436 -0.00511 -0.00274
Ba2 0.00300 0.00076 0.00259
Ba3 -0.00015 0.00097 0.00207
Ba4 0.00102 0.00177 0.00436
Ba5 0.00279 0.01372 0.00123
Ba6 -0.01119 -0.00205 0.00348
Ba7 0.00056 -0.00061 -0.00057
Ba8 0.00305 0.00091 -0.00843
Ba9 -0.00560 -0.00817 0.00055
Ba10 0.00255 0.00181 -0.00215
Ba11 0.00887 -0.00347 0.00267
Ba12 -0.01167 -0.00232 0.00140
Pb1 0.00719 0.00852 -0.00183
Pb2 -0.04584 -0.04926 -0.00818

O33 moved by 0.00236 0.00695 0.01308
O1 0.00108 -0.00699 0.00223
O2 -0.00208 0.00206 0.00296
O3 0.00152 -0.00096 0.00499
O4 -0.00270 -0.00047 0.00085
O5 -0.00679 -0.01587 -0.00716
O6 -0.00065 -0.00116 -0.00146
O7 0.00004 0.00211 -0.00138
O8 0.00185 0.01148 0.00865
O9 -0.00051 0.00102 -0.00227
O10 -0.00420 0.00175 0.00235
O11 -0.00076 -0.00055 0.00324
O12 0.00087 0.00120 0.00627
O13 -0.00144 0.00396 -0.00166
O14 0.00201 -0.00270 -0.00179
O15 -0.00246 0.00103 -0.00048
O16 0.00891 0.00574 0.00164
O17 -0.00094 0.00216 0.00098
O18 0.00092 -0.00137 0.00124
O19 -0.00098 0.00031 0.00040
O20 -0.00214 0.00084 0.00242
O21 0.00301 0.00378 0.00349
O22 0.00061 -0.00187 0.00382
O23 0.00037 0.00329 -0.00160
O24 -0.00777 0.00145 -0.00858
O25 0.01340 -0.00398 0.00778
O26 -0.00451 0.00362 0.00267
O27 0.00382 0.00165 0.00202
O28 0.00048 -0.00345 -0.00366
O29 0.00213 0.00157 0.00454
O30 -0.00093 0.00651 -0.00085
O31 0.00877 -0.00463 0.00438
O32 0.00093 0.01740 0.01491
O33 -0.05690 -0.06065 -0.06553
O34 0.00249 0.00253 0.00043
O35 -0.00123 -0.00388 -0.00685
O36 -0.00192 0.00189 -0.00624
Si1 -0.00316 0.00710 -0.00821
Si2 0.00265 -0.00112 -0.01020
Si3 0.00326 -0.00021 0.00751
Ti1 0.00357 0.01926 0.02724
Ti2 0.00287 -0.00563 -0.00285
Ge1 -0.00159 0.00894 -0.00055
Ge2 0.00133 -0.00700 0.00090
Ge3 0.00022 -0.00913 -0.00720
Zr1 0.00186 -0.00974 -0.01408
Zr2 0.00331 0.00132 0.00200
Ba1 0.00256 0.00562 -0.01059
Ba2 -0.00234 -0.00176 -0.00284
Ba3 0.00002 0.00021 0.00105
Ba4 -0.00291 -0.00079 -0.00303
Ba5 -0.00106 -0.00483 0.00094
Ba6 0.00421 0.00148 0.00599
Ba7 0.00124 -0.00145 0.00025
Ba8 -0.00117 0.00054 -0.00206
Ba9 0.00268 0.00294 0.01120
Ba10 -0.00041 -0.00114 0.00096
Ba11 -0.00287 0.00098 0.00199
Ba12 0.00582 -0.00011 0.00458
Pb1 -0.00235 -0.00314 0.00223
Pb2 0.02795 0.02888 0.02200

O33 moved by -0.00236 -0.00695 -0.01308
O1 0.00196 -0.00647 0.00176
O2 -0.00243 0.00175 0.00189
O3 -0.00306 0.00065 -0.00006
O4 0.00179 -0.00110 -0.00268
O5 0.01230 0.01060 0.00423
O6 -0.00072 -0.00086 -0.00111
O7 0.00137 -0.00173 -0.00003
O8 -0.00229 -0.01426 -0.00792
O9 0.00029 -0.00284 -0.00376
O10 0.00314 -0.00121 -0.00267
O11 -0.00002 -0.00420 -0.00208
O12 -0.00214 -0.00014 -0.00655
O13 0.00021 -0.00239 0.00100
O14 -0.00140 0.00223 0.00068
O15 -0.00004 -0.00220 -0.00037
O16 -0.00748 -0.00489 -0.00122
O17 0.00066 -0.00125 0.00114
O18 0.00025 -0.00044 0.00011
O19 0.00206 0.00023 -0.00003
O20 0.00162 0.00680 -0.00111
O21 -0.00143 -0.00266 -0.00339
O22 0.00052 0.00296 0.00120
O23 0.00087 0.00068 -0.00068
O24 0.00396 -0.00020 0.00820
O25 -0.01239 0.00811 -0.00616
O26 -0.00425 0.00478 0.00479
O27 -0.00250 0.00024 0.00025
O28 0.00139 0.00274 -0.00159
O29 0.00167 -0.00430 -0.00782
O30 -0.00240 0.00791 -0.00287
O31 -0.01174 0.00775 -0.00806
O32 0.00184 -0.02454 -0.01974
O33 0.05713 0.06046 0.06290
O34 -0.00091 -0.00006 0.00125
O35 -0.00122 0.01069 0.01073
O36 0.00584 -0.00505 0.00857
Si1 0.00483 -0.00847 0.00179
Si2 -0.00317 0.00581 0.00878
Si3 -0.00724 0.00246 0.00005
Ti1 -0.00479 -0.01694 -0.02199
Ti2 0.00399 -0.00084 -0.00407
Ge1 -0.00280 0.00734 -0.00015
Ge2 -0.00071 -0.00480 0.00219
Ge3 0.00611 -0.01197 0.00343
Zr1 -0.00481 0.01538 0.01344
Zr2 -0.00011 -0.00541 -0.00217
Ba1 -0.00206 -0.00315 0.01032
Ba2 0.00208 0.00195 0.00315
Ba3 -0.00003 0.00044 0.00235
Ba4 0.00128 0.00251 0.00228
Ba5 0.00180 0.00556 -0.00163
Ba6 -0.00478 -0.00193 -0.00480
Ba7 0.00065 -0.00130 0.00129
Ba8 0.00093 -0.00174 -0.00182
Ba9 -0.00231 -0.00389 -0.01081
Ba10 0.00052 -0.00091 0.00014
Ba11 0.00359 -0.00093 -0.00151
Ba12 -0.00671 0.00081 -0.00544
Pb1 0.00220 0.00269 -0.00207
Pb2 -0.03087 -0.03044 -0.02157

O34 moved by 0.01500 0.00001 0.00000
O1 0.00340 -0.00725 0.00309
O2 -0.00466 0.00456 0.00759
O3 -0.00342 -0.00004 0.00118
O4 0.00996 0.00087 -0.00049
O5 0.00612 -0.00488 -0.00232
O6 0.01600 -0.00840 0.01743
O7 -0.01104 0.02511 -0.01863
O8 -0.00233 -0.00053 0.00042
O9 0.00003 -0.00360 -0.00105
O10 -0.00060 0.00260 -0.00055
O11 -0.00225 -0.00105 -0.00217
O12 -0.00153 0.00130 -0.00335
O13 0.00606 -0.00415 0.00406
O14 -0.00188 0.00319 0.00162
O15 0.02654 0.01895 0.00527
O16 0.00314 -0.00239 0.00031
O17 0.00522 -0.00342 -0.00089
O18 -0.00055 0.00355 -0.00288
O19 -0.00044 -0.00011 0.00350
O20 -0.00142 0.00438 0.00157
O21 -0.00260 -0.00273 -0.00128
O22 -0.00010 0.00396 0.00077
O23 -0.00335 0.01130 0.00745
O24 -0.00254 -0.00059 -0.00061
O25 0.00355 -0.00023 -0.00058
O26 0.02636 -0.00749 -0.01754
O27 -0.00159 -0.00090 0.00034
O28 0.00632 -0.00162 0.00041
O29 0.00550 -0.00420 -0.00551
O30 -0.00055 0.00570 -0.00493
O31 -0.01034 0.01326 -0.01005
O32 0.02819 -0.01170 -0.02579
O33 0.00163 0.00123 -0.00051
O34 -0.17654 -0.08111 0.00974
O35 -0.01053 0.01843 0.01736
O36 0.01640 -0.01008 0.01471
Si1 0.00942 -0.00656 0.00182
Si2 0.00270 -0.00210 0.00267
Si3 -0.01040 0.01280 -0.00376
Ti1 -0.00607 0.00161 0.00262
Ti2 0.02763 -0.00758 -0.00639
Ge1 -0.00808 0.00874 -0.00971
Ge2 0.00706 -0.00519 -0.00375
Ge3 -0.00119 -0.00470 0.00465
Zr1 -0.01253 0.01907 0.01276
Zr2 0.00893 -0.01161 -0.00745
Ba1 -0.00133 -0.00217 0.00222
Ba2 0.01178 0.00097 -0.00076
Ba3 -0.00333 -0.00160 0.00756
Ba4 -0.00224 0.00161 0.00011
Ba5 0.01313 0.00459 -0.00165
Ba6 0.00077 -0.00930 -0.00054
Ba7 -0.00029 -0.00254 -0.00303
Ba8 -0.00151 0.00039 -0.00233
Ba9 -0.00226 -0.00201 -0.00219
Ba10 0.00789 0.00194 0.00256
Ba11 0.00254 0.01406 -0.00017
Ba12 -0.01427 0.00272 -0.00298
Pb1 -0.01078 -0.00532 0.00197
Pb2 0.05627 0.03027 0.00807

O34 moved by -0.01500 -0.00001 0.00000
O1 -0.00037 -0.00621 0.00088
O2 0.00023 -0.00077 -0.00275
O3 0.00195 -0.00034 0.00378
O4 -0.01092 -0.00246 -0.00137
O5 -0.00044 -0.00039 -0.00076
O6 -0.01754 0.00650 -0.02030
O7 0.01310 -0.02496 0.01754
O8 0.00182 -0.00246 0.00030
O9 -0.00029 0.00177 -0.00491
O10 -0.00042 -0.00209 0.00029
O11 0.00146 -0.00374 0.00341
O12 0.00020 -0.00024 0.00306
O13 -0.00737 0.00580 -0.00483
O14 0.00256 -0.00377 -0.00280
O15 -0.02950 -0.02044 -0.00621
O16 -0.00145 0.00342 0.00014
O17 -0.00556 0.00435 0.00307
O18 0.00178 -0.00546 0.00434
O19 0.00156 0.00066 -0.00312
O20 0.00090 0.00330 -0.00031
O21 0.00411 0.00390 0.00136
O22 0.00126 -0.00293 0.00427
O23 0.00470 -0.00721 -0.00975
O24 -0.00117 0.00214 0.00008
O25 -0.00264 0.00445 0.00227
O26 -0.03577 0.01629 0.02567
O27 0.00296 0.00282 0.00195
O28 -0.00447 0.00096 -0.00563
O29 -0.00175 0.00149 0.00225
O30 -0.00277 0.00873 0.00126
O31 0.00748 -0.01032 0.00646
O32 -0.02497 0.00496 0.02084
O33 -0.00362 -0.00352 -0.00093
O34 0.17865 0.08285 -0.01028
O35 0.00796 -0.01176 -0.01354
O36 -0.01237 0.00689 -0.01221
Si1 -0.00793 0.00535 -0.00830
Si2 -0.00318 0.00684 -0.00416
Si3 0.00645 -0.01057 0.01126
Ti1 0.00425 0.00025 0.00257
Ti2 -0.02583 -0.00212 0.00000
Ge1 0.00362 0.00759 0.00910
Ge2 -0.00643 -0.00670 0.00688
Ge3 0.00755 -0.01648 -0.00855
Zr1 0.00975 -0.01350 -0.01336
Zr2 -0.00591 0.00760 0.00722
Ba1 0.00192 0.00470 -0.00250
Ba2 -0.01209 -0.00077 0.00094
Ba3 0.00332 0.00231 -0.00427
Ba4 0.00063 0.00012 -0.00090
Ba5 -0.01210 -0.00435 0.00105
Ba6 -0.00128 0.00886 0.00174
Ba7 0.00213 -0.00019 0.00462
Ba8 0.00126 -0.00161 -0.00149
Ba9 0.00269 0.00125 0.00147
Ba10 -0.00783 -0.00404 -0.00136
Ba11 -0.00217 -0.01390 0.00074
Ba12 0.01344 -0.00188 0.00219
Pb1 0.01065 0.00492 -0.00178
Pb2 -0.05220 -0.02585 -0.00662

O34 moved by 0.00477 0.01422 0.00000
O1 0.00218 -0.00641 0.00214
O2 -0.00500 0.00486 0.00684
O3 -0.00394 0.00102 -0.00100
O4 0.00406 -0.00083 -0.00101
O5 0.00227 -0.00251 -0.00164
O6 0.00407 -0.00840 0.00709
O7 0.00689 0.03156 -0.02261
O8 -0.00074 0.00204 -0.00225
O9 -0.00058 -0.00283 -0.00334
O10 0.00195 0.00380 -0.00134
O11 -0.00121 -0.00120 -0.00322
O12 -0.00091 0.00085 -0.00290
O13 0.00262 -0.00304 0.00488
O14 -0.00276 0.00612 0.00149
O15 0.02517 0.01740 0.00516
O16 -0.00130 0.00377 0.00035
O17 0.00231 -0.00228 -0.00132
O18 -0.00079 0.00555 -0.00316
O19 0.00110 -0.00161 0.00675
O20 -0.00106 0.00482 0.00218
O21 -0.00356 -0.00233 0.00282
O22 0.00136 0.00675 -0.00138
O23 0.00229 0.01756 0.01301
O24 -0.00281 0.00526 -0.00065
O25 0.00146 0.00026 0.00033
O26 0.00991 -0.01802 -0.01113
O27 -0.00283 -0.00052 0.00240
O28 0.00371 -0.00171 -0.00124
O29 0.00394 -0.00334 -0.00351
O30 -0.00108 0.00585 -0.00422
O31 -0.00526 0.02235 -0.01484
O32 0.01901 -0.01614 -0.01937
O33 0.00215 0.00156 -0.00071
O34 -0.13420 -0.14084 0.01148
O35 -0.00514 0.02518 0.02537
O36 0.00931 -0.01224 0.00926
Si1 0.01211 -0.01200 0.00644
Si2 -0.00043 -0.00233 0.00481
Si3 -0.00645 0.00955 0.00019
Ti1 -0.00244 -0.00414 0.00305
Ti2 0.00440 0.02481 -0.00633
Ge1 -0.00361 0.00740 -0.00496
Ge2 0.00561 -0.00692 -0.00943
Ge3 0.00162 -0.00514 0.00175
Zr1 -0.00576 0.01742 0.00674
Zr2 0.00862 -0.01505 -0.01202
Ba1 -0.00227 -0.00169 0.00283
Ba2 0.00546 0.00777 -0.00129
Ba3 -0.00320 -0.00113 0.00824
Ba4 -0.00035 0.00006 0.00099
Ba5 0.01127 0.00137 -0.00260
Ba6 -0.00259 -0.01337 -0.00049
Ba7 -0.00082 -0.00212 -0.00372
Ba8 0.00008 -0.00125 -0.00217
Ba9 -0.00292 -0.00089 -0.00288
Ba10 0.00454 0.00539 0.00399
Ba11 0.01139 0.00310 -0.00159
Ba12 -0.00882 0.00383 -0.00280
Pb1 -0.00677 -0.00874 0.00184
Pb2 0.04875 0.05177 0.00868

O34 moved by -0.00477 -0.01422 0.00000
O1 0.00085 -0.00706 0.00185
O2 0.00050 -0.00101 -0.00189
O3 0.00239 -0.00141 0.00590
O4 -0.00498 -0.00073 -0.00080
O5 0.00341 -0.00280 -0.00146
O6 -0.00521 0.00636 -0.00954
O7 -0.00552 -0.03186 0.02188
O8 0.00027 -0.00503 0.00295
O9 0.00033 0.00101 -0.00264
O10 -0.00295 -0.00328 0.00109
O11 0.00043 -0.00357 0.00446
O12 -0.00037 0.00020 0.00266
O13 -0.00393 0.00471 -0.00564
O14 0.00338 -0.00662 -0.00264
O15 -0.02799 -0.01879 -0.00606
O16 0.00299 -0.00273 0.00010
O17 -0.00264 0.00323 0.00348
O18 0.00198 -0.00740 0.00459
O19 0.00003 0.00215 -0.00636
O20 0.00057 0.00284 -0.00094
O21 0.00515 0.00352 -0.00273
O22 -0.00019 -0.00566 0.00632
O23 -0.00105 -0.01375 -0.01550
O24 -0.00087 -0.00370 0.00013
O25 -0.00054 0.00391 0.00137
O26 -0.01850 0.02696 0.01875
O27 0.00414 0.00241 -0.00010
O28 -0.00187 0.00105 -0.00402
O29 -0.00019 0.00065 0.00027
O30 -0.00225 0.00858 0.00051
O31 0.00250 -0.01890 0.01095
O32 -0.01613 0.00925 0.01468
O33 -0.00410 -0.00390 -0.00074
O34 0.13409 0.14214 -0.01221
O35 0.00261 -0.01818 -0.02111
O36 -0.00551 0.00904 -0.00697
Si1 -0.01044 0.01065 -0.01279
Si2 -0.00013 0.00707 -0.00632
Si3 0.00252 -0.00740 0.00736
Ti1 0.00059 0.00603 0.00214
Ti2 -0.00193 -0.03403 -0.00016
Ge1 -0.00081 0.00897 0.00422
Ge2 -0.00510 -0.00496 0.01261
Ge3 0.00476 -0.01597 -0.00559
Zr1 0.00295 -0.01197 -0.00745
Zr2 -0.00546 0.01089 0.01164
Ba1 0.00281 0.00426 -0.00309
Ba2 -0.00575 -0.00753 0.00146
Ba3 0.00322 0.00178 -0.00490
Ba4 -0.00126 0.00166 -0.00180
Ba5 -0.01039 -0.00119 0.00200
Ba6 0.00207 0.01293 0.00168
Ba7 0.00271 -0.00066 0.00530
Ba8 -0.00031 0.00002 -0.00163
Ba9 0.00329 0.00017 0.00215
Ba10 -0.00448 -0.00745 -0.00276
Ba11 -0.01082 -0.00271 0.00212
Ba12 0.00793 -0.00296 0.00199
Pb1 0.00665 0.00824 -0.00165
Pb2 -0.04341 -0.04741 -0.00712

O34 moved by 0.00236 0.00695 0.01308
O1 0.00225 -0.00740 0.00299
O2 -0.00189 0.00506 0.00869
O3 -0.00120 -0.00337 0.00142
O4 0.00253 -0.00022 -0.00010
O5 0.00273 -0.00314 -0.00251
O6 0.01137 -0.00645 0.00509
O7 -0.00503 0.00090 -0.00917
O8 -0.00054 -0.00028 0.00004
O9 0.00009 -0.00330 -0.00162
O10 0.00153 0.00339 0.00381
O11 -0.00223 -0.00507 0.00231
O12 -0.00221 0.00061 0.00024
O13 -0.00013 0.00031 0.00019
O14 -0.00046 0.00142 -0.00068
O15 0.00720 0.00499 0.00088
O16 -0.00029 0.00205 0.00021
O17 0.00159 -0.00204 -0.00019
O18 -0.00022 0.00231 -0.00060
O19 0.00203 0.00064 0.00659
O20 -0.00039 0.00526 0.00285
O21 -0.00333 0.00215 0.00254
O22 0.00028 0.00260 0.00346
O23 0.00370 0.01644 0.00669
O24 -0.00269 0.00284 -0.00111
O25 0.00049 0.00196 0.00070
O26 -0.01339 -0.00804 -0.00189
O27 -0.00163 0.00122 0.00287
O28 0.00325 -0.00113 -0.00012
O29 0.00201 -0.00111 -0.00098
O30 -0.00214 0.00699 -0.00155
O31 -0.00528 0.00502 -0.00932
O32 0.00156 -0.01057 -0.01125
O33 0.00086 0.00024 -0.00116
O34 -0.05738 -0.06102 -0.06345
O35 -0.00150 0.02519 0.01954
O36 0.01235 -0.00779 0.00743
Si1 0.00590 -0.00197 0.00055
Si2 0.00044 0.00127 -0.00173
Si3 -0.00616 0.00886 -0.00128
Ti1 -0.00155 -0.00154 0.00329
Ti2 0.00491 0.01116 0.02076
Ge1 -0.00508 0.00946 -0.00551
Ge2 0.00292 -0.01006 -0.00703
Ge3 0.00382 -0.00978 -0.00219
Zr1 0.00066 0.00639 0.00169
Zr2 0.00519 -0.01462 -0.01453
Ba1 -0.00014 0.00119 0.00034
Ba2 0.00242 0.00321 0.01170
Ba3 -0.00104 0.00151 0.00160
Ba4 -0.00047 0.00080 -0.00089
Ba5 0.00491 0.00215 0.00514
Ba6 -0.00163 -0.00549 0.00191
Ba7 -0.00101 -0.00289 -0.00185
Ba8 -0.00011 -0.00071 -0.00253
Ba9 -0.00205 -0.00225 -0.00346
Ba10 0.00233 0.00369 -0.00973
Ba11 0.00655 -0.00024 0.00535
Ba12 -0.00371 0.00143 0.00131
Pb1 -0.00243 -0.00318 0.00232
Pb2 0.03147 0.03095 0.02188

O34 moved by -0.00236 -0.00695 -0.01308
O1 0.00077 -0.00605 0.00099
O2 -0.00266 -0.00122 -0.00380
O3 -0.00034 0.00309 0.00352
O4 -0.00349 -0.00136 -0.00171
O5 0.00296 -0.00217 -0.00057
O6 -0.01279 0.00445 -0.00761
O7 0.00658 -0.00022 0.00763
O8 0.00004 -0.00267 0.00063
O9 -0.00031 0.00146 -0.00437
O10 -0.00251 -0.00285 -0.00416
O11 0.00149 0.00033 -0.00120
O12 0.00097 0.00043 -0.00050
O13 -0.00110 0.00131 -0.00087
O14 0.00109 -0.00190 -0.00042
O15 -0.00946 -0.00598 -0.00170
O16 0.00198 -0.00100 0.00024
O17 -0.00186 0.00295 0.00231
O18 0.00140 -0.00408 0.00195
O19 -0.00093 -0.00011 -0.00620
O20 -0.00010 0.00240 -0.00159
O21 0.00499 -0.00103 -0.00247
O22 0.00084 -0.00154 0.00160
O23 -0.00253 -0.01264 -0.00902
O24 -0.00100 -0.00127 0.00060
O25 0.00046 0.00218 0.00098
O26 0.00483 0.01640 0.00918
O27 0.00290 0.00065 -0.00058
O28 -0.00137 0.00044 -0.00512
O29 0.00174 -0.00160 -0.00226
O30 -0.00120 0.00743 -0.00220
O31 0.00245 -0.00196 0.00569
O32 0.00125 0.00384 0.00674
O33 -0.00267 -0.00243 -0.00028
O34 0.05694 0.06154 0.06647
O35 -0.00089 -0.01797 -0.01536
O36 -0.00830 0.00456 -0.00505
Si1 -0.00428 0.00063 -0.00703
Si2 -0.00103 0.00343 0.00037
Si3 0.00214 -0.00658 0.00879
Ti1 -0.00034 0.00340 0.00189
Ti2 0.00120 -0.01815 -0.02778
Ge1 0.00072 0.00686 0.00481
Ge2 -0.00235 -0.00175 0.01017
Ge3 0.00253 -0.01127 -0.00158
Zr1 -0.00356 -0.00090 -0.00246
Zr2 -0.00195 0.01039 0.01422
Ba1 0.00068 0.00138 -0.00063
Ba2 -0.00272 -0.00279 -0.01259
Ba3 0.00102 -0.00089 0.00186
Ba4 -0.00114 0.00092 0.00011
Ba5 -0.00410 -0.00156 -0.00586
Ba6 0.00113 0.00491 -0.00076
Ba7 0.00292 0.00014 0.00337
Ba8 -0.00015 -0.00053 -0.00129
Ba9 0.00239 0.00152 0.00274
Ba10 -0.00216 -0.00565 0.01085
Ba11 -0.00591 0.00051 -0.00484
Ba12 0.00275 -0.00053 -0.00215
Pb1 0.00219 0.00260 -0.00208
Pb2 -0.03014 -0.02947 -0.02161

O35 moved by 0.01500 0.00001 0.00000
O1 0.00337 -0.00919 0.00147
O2 0.00510 -0.00727 -0.01092
O3 -0.00242 -0.00013 0.00195
O4 0.00233 -0.00045 -0.00203
O5 0.01107 -0.00552 -0.00362
O6 -0.00041 0.00031 -0.00236
O7 -0.00047 0.00172 -0.00056
O8 0.00047 0.00022 0.00159
O9 -0.00043 -0.00326 -0.00114
O10 -0.00649 0.00558 0.00544
O11 -0.00062 -0.00008 0.00077
O12 0.00003 0.00114 0.00053
O13 0.00006 0.00047 -0.00073
O14 -0.00077 -0.00027 0.00091
O15 -0.00213 -0.00178 -0.00030
O16 0.00754 0.00190 0.00156
O17 0.00325 -0.00395 0.00040
O18 0.00510 -0.01626 0.00674
O19 -0.00687 0.00444 -0.00558
O20 -0.00195 0.00424 0.00143
O21 0.00025 0.00085 0.00039
O22 -0.00022 0.00171 0.00129
O23 -0.00025 0.00301 -0.00265
O24 -0.00110 0.00287 -0.00176
O25 0.00740 0.00185 0.00226
O26 -0.00358 0.00884 0.00533
O27 0.02447 0.00048 -0.01048
O28 0.00375 -0.00250 -0.00099
O29 0.00824 -0.00112 -0.00211
O30 0.00027 0.00913 -0.00291
O31 -0.00759 0.00544 -0.00494
O32 0.00094 -0.00406 -0.00277
O33 0.02720 0.00903 -0.01119
O34 -0.00847 0.00022 0.00267
O35 -0.10322 0.05680 0.07333
O36 0.00944 -0.01361 0.00432
Si1 0.00450 -0.00388 -0.00209
Si2 -0.00011 0.00059 -0.00187
Si3 -0.00703 0.00840 -0.00232
Ti1 -0.01833 -0.00595 0.00528
Ti2 0.00883 -0.00573 -0.00515
Ge1 -0.00680 0.01120 0.00408
Ge2 0.00387 -0.00836 0.00390
Ge3 -0.01038 -0.01675 -0.00076
Zr1 -0.00456 0.00354 0.00033
Zr2 0.02924 -0.01248 -0.00897
Ba1 -0.00003 0.00128 0.00169
Ba2 0.00264 0.00024 0.00142
Ba3 -0.00001 0.00162 0.00185
Ba4 -0.00505 0.00364 -0.00066
Ba5 0.00072 0.00144 0.00022
Ba6 0.00459 -0.00644 0.00182
Ba7 0.00060 -0.00245 0.00359
Ba8 -0.00171 0.00009 -0.00232
Ba9 -0.00510 -0.00001 -0.00764
Ba10 0.00509 -0.00466 0.00082
Ba11 -0.00212 -0.00181 -0.00476
Ba12 -0.00512 0.00237 0.00073
Pb1 -0.00483 0.00422 -0.00316
Pb2 0.03783 -0.02090 -0.03139

O35 moved by -0.01500 -0.00001 0.00000
O1 -0.00034 -0.00428 0.00249
O2 -0.00961 0.01100 0.01569
O3 0.00093 -0.00019 0.00298
O4 -0.00328 -0.00113 0.00020
O5 -0.00542 0.00021 0.00050
O6 -0.00092 -0.00237 -0.00025
O7 0.00190 -0.00134 -0.00084
O8 -0.00102 -0.00318 -0.00087
O9 0.00018 0.00142 -0.00483
O10 0.00533 -0.00515 -0.00582
O11 -0.00018 -0.00469 0.00039
O12 -0.00134 -0.00007 -0.00082
O13 -0.00131 0.00117 0.00000
O14 0.00144 -0.00023 -0.00205
O15 -0.00036 0.00062 -0.00055
O16 -0.00581 -0.00082 -0.00109
O17 -0.00353 0.00487 0.00174
O18 -0.00381 0.01441 -0.00529
O19 0.00798 -0.00389 0.00571
O20 0.00141 0.00345 -0.00017
O21 0.00131 0.00030 -0.00031
O22 0.00137 -0.00066 0.00372
O23 0.00149 0.00100 0.00032
O24 -0.00263 -0.00127 0.00121
O25 -0.00646 0.00231 -0.00056
O26 -0.00517 -0.00052 0.00211
O27 -0.02337 0.00151 0.01302
O28 -0.00189 0.00179 -0.00425
O29 -0.00445 -0.00157 -0.00109
O30 -0.00359 0.00528 -0.00082
O31 0.00481 -0.00239 0.00139
O32 0.00178 -0.00258 -0.00163
O33 -0.02843 -0.01102 0.00952
O34 0.01002 0.00219 -0.00103
O35 0.10023 -0.04976 -0.06818
O36 -0.00550 0.01030 -0.00202
Si1 -0.00294 0.00259 -0.00435
Si2 -0.00028 0.00415 0.00042
Si3 0.00305 -0.00613 0.00983
Ti1 0.01641 0.00772 -0.00009
Ti2 -0.00210 -0.00074 -0.00172
Ge1 0.00236 0.00514 -0.00469
Ge2 -0.00317 -0.00354 -0.00067
Ge3 0.01670 -0.00430 -0.00306
Zr1 0.00173 0.00195 -0.00104
Zr2 -0.02607 0.00927 0.00955
Ba1 0.00061 0.00128 -0.00194
Ba2 -0.00294 -0.00004 -0.00110
Ba3 -0.00002 -0.00093 0.00154
Ba4 0.00344 -0.00193 -0.00013
Ba5 0.00005 -0.00079 -0.00092
Ba6 -0.00500 0.00597 -0.00073
Ba7 0.00124 -0.00029 -0.00203
Ba8 0.00146 -0.00132 -0.00149
Ba9 0.00588 -0.00078 0.00703
Ba10 -0.00499 0.00255 0.00029
Ba11 0.00229 0.00194 0.00491
Ba12 0.00420 -0.00146 -0.00155
Pb1 0.00458 -0.00474 0.00335
Pb2 -0.03823 0.01976 0.03003

O35 moved by 0.00477 0.01422 0.00000
O1 -0.00038 -0.00409 0.00271
O2 -0.01151 0.01523 0.02148
O3 0.00020 0.00017 0.00334
O4 -0.00221 -0.00106 0.00074
O5 0.00459 -0.00345 -0.00145
O6 0.00100 -0.00126 0.00352
O7 0.00182 0.00608 -0.00147
O8 0.00310 0.00040 -0.00118
O9 -0.00176 0.00230 -0.00457
O10 0.01629 0.01784 0.01208
O11 0.00213 0.00719 0.00133
O12 0.00147 0.00091 0.00226
O13 -0.00072 0.00085 0.00058
O14 0.00087 -0.00184 -0.00264
O15 0.00270 0.00415 -0.00027
O16 -0.00168 -0.00123 -0.00084
O17 -0.00395 0.00539 0.00186
O18 -0.01245 0.01840 -0.00782
O19 0.00308 -0.00882 0.00836
O20 -0.00051 0.00186 -0.00032
O21 0.00124 0.00046 0.00123
O22 0.00162 -0.00048 -0.00013
O23 0.00168 0.00507 0.00048
O24 -0.00067 0.00064 -0.00062
O25 0.00028 0.00115 -0.00032
O26 -0.00059 0.00531 0.00372
O27 -0.00704 -0.00908 -0.00114
O28 -0.00098 -0.00058 -0.00456
O29 0.00179 -0.00181 -0.00111
O30 -0.00014 0.00592 -0.00236
O31 0.00048 -0.00364 -0.00077
O32 0.00052 -0.00285 -0.00064
O33 0.00005 -0.00821 -0.00502
O34 0.01209 0.01768 0.01321
O35 0.01738 -0.10203 -0.06987
O36 -0.00879 0.00784 -0.00209
Si1 -0.00257 0.00087 -0.00311
Si2 -0.01203 -0.00699 -0.00295
Si3 0.00407 -0.00525 0.00940
Ti1 -0.00031 0.00316 0.00359
Ti2 -0.00956 -0.01372 -0.00336
Ge1 0.00215 0.00556 -0.00794
Ge2 -0.00200 -0.00284 -0.00180
Ge3 0.00477 -0.00653 -0.00101
Zr1 -0.00035 0.00209 -0.00375
Zr2 0.00130 0.03813 0.01633
Ba1 0.00120 0.00072 0.00028
Ba2 -0.00168 -0.00040 -0.00745
Ba3 -0.00113 -0.00465 0.00178
Ba4 0.00168 -0.00042 -0.00038
Ba5 0.00157 -0.00490 -0.00111
Ba6 -0.00593 -0.00770 0.00916
Ba7 0.00146 0.00028 -0.00006
Ba8 -0.00001 -0.00083 -0.00167
Ba9 -0.00180 0.00786 0.00056
Ba10 -0.00171 -0.00573 0.00806
Ba11 -0.00198 0.00735 0.00063
Ba12 0.00048 0.00056 -0.00156
Pb1 0.00466 -0.00581 0.00638
Pb2 -0.00327 0.02482 0.01224

O35 moved by -0.00477 -0.01422 0.00000
O1 0.00340 -0.00936 0.00127
O2 0.00696 -0.01129 -0.01651
O3 -0.00170 -0.00048 0.00162
O4 0.00125 -0.00053 -0.00257
O5 0.00111 -0.00186 -0.00163
O6 -0.00236 -0.00075 -0.00609
O7 -0.00042 -0.00570 0.00005
O8 -0.00358 -0.00339 0.00186
O9 0.00155 -0.00413 -0.00142
O10 -0.01707 -0.01706 -0.01217
O11 -0.00288 -0.01197 -0.00015
O12 -0.00271 0.00011 -0.00251
O13 -0.00053 0.00079 -0.00131
O14 -0.00023 0.00132 0.00150
O15 -0.00521 -0.00530 -0.00060
O16 0.00335 0.00223 0.00129
O17 0.00364 -0.00445 0.00029
O18 0.01349 -0.02009 0.00915
O19 -0.00198 0.00930 -0.00816
O20 0.00001 0.00582 0.00158
O21 0.00035 0.00068 -0.00118
O22 -0.00050 0.00153 0.00520
O23 -0.00043 -0.00107 -0.00284
O24 -0.00301 0.00088 0.00011
O25 0.00065 0.00303 0.00202
O26 -0.00820 0.00310 0.00372
O27 0.00855 0.01089 0.00330
O28 0.00283 -0.00008 -0.00067
O29 0.00196 -0.00089 -0.00217
O30 -0.00321 0.00855 -0.00136
O31 -0.00325 0.00665 -0.00273
O32 0.00224 -0.00379 -0.00379
O33 -0.00183 0.00601 0.00362
O34 -0.01066 -0.01545 -0.01180
O35 -0.01904 0.10736 0.07182
O36 0.01277 -0.01104 0.00438
Si1 0.00416 -0.00212 -0.00338
Si2 0.01138 0.01169 0.00152
Si3 -0.00805 0.00747 -0.00188
Ti1 -0.00149 -0.00120 0.00157
Ti2 0.01642 0.00721 -0.00353
Ge1 -0.00652 0.01076 0.00727
Ge2 0.00262 -0.00903 0.00501
Ge3 0.00153 -0.01466 -0.00280
Zr1 -0.00251 0.00346 0.00307
Zr2 0.00063 -0.04066 -0.01444
Ba1 -0.00065 0.00184 -0.00059
Ba2 0.00138 0.00059 0.00773
Ba3 0.00114 0.00529 0.00161
Ba4 -0.00329 0.00218 -0.00041
Ba5 -0.00084 0.00557 0.00043
Ba6 0.00544 0.00732 -0.00798
Ba7 0.00043 -0.00304 0.00164
Ba8 -0.00024 -0.00041 -0.00215
Ba9 0.00228 -0.00860 -0.00120
Ba10 0.00173 0.00330 -0.00681
Ba11 0.00256 -0.00731 -0.00023
Ba12 -0.00139 0.00029 0.00074
Pb1 -0.00483 0.00530 -0.00613
Pb2 0.00279 -0.02479 -0.01222

O35 moved by 0.00236 0.00695 0.01308
O1 -0.00135 -0.00220 0.00380
O2 -0.01837 0.02424 0.03484
O3 0.00314 -0.00001 0.00691
O4 -0.00337 -0.00061 0.00220
O5 0.00412 -0.00249 0.00076
O6 0.00184 -0.00029 0.00712
O7 0.00125 0.00482 -0.00391
O8 0.00327 -0.00049 -0.00415
O9 -0.00035 0.00178 -0.00506
O10 0.02186 0.02110 0.00759
O11 0.00214 0.00331 0.00259
O12 0.00223 0.00106 0.00278
O13 -0.00033 -0.00012 0.00225
O14 0.00241 -0.00472 -0.00152
O15 0.00365 0.00437 0.00050
O16 -0.00415 -0.00375 -0.00229
O17 -0.00316 0.00438 0.00077
O18 -0.00985 0.01632 -0.01851
O19 0.00694 -0.00828 0.03415
O20 0.00174 -0.00081 0.00250
O21 0.00349 0.00136 0.00335
O22 0.00016 -0.00491 0.00604
O23 0.00138 0.00399 0.00707
O24 -0.00123 -0.00204 0.00185
O25 -0.00173 0.00177 -0.00469
O26 -0.00031 0.00445 0.00083
O27 -0.02570 -0.00788 0.00206
O28 -0.00089 -0.00133 -0.00509
O29 0.00050 -0.00143 0.00093
O30 -0.00238 0.00414 -0.00145
O31 0.00437 -0.00834 0.01828
O32 0.00033 -0.00137 0.00029
O33 -0.02086 -0.01348 -0.00305
O34 0.01959 0.02592 0.01290
O35 0.06889 -0.13471 -0.19014
O36 -0.00706 0.00746 -0.00795
Si1 -0.00889 0.01104 -0.01192
Si2 -0.01516 -0.00703 -0.00063
Si3 0.00355 -0.00482 0.01106
Ti1 0.00902 0.00946 0.00376
Ti2 -0.01509 -0.01572 -0.00182
Ge1 0.00503 0.00194 -0.01378
Ge2 -0.00776 0.00220 -0.01293
Ge3 0.01253 -0.00215 0.00063
Zr1 -0.00012 0.00022 -0.00786
Zr2 -0.00624 0.03808 0.04736
Ba1 0.00236 0.00151 -0.00394
Ba2 -0.00336 -0.00427 -0.01271
Ba3 -0.00052 -0.00453 0.00237
Ba4 0.00304 -0.00201 0.00130
Ba5 0.00235 -0.00474 -0.00059
Ba6 -0.00272 0.00356 0.00746
Ba7 0.00367 0.00178 -0.00476
Ba8 -0.00047 0.00017 -0.00372
Ba9 -0.00769 0.00633 0.00633
Ba10 -0.00029 0.00284 0.00756
Ba11 -0.00533 0.00495 0.00649
Ba12 0.00145 -0.00158 -0.00114
Pb1 0.00428 -0.00349 0.00669
Pb2 -0.02585 0.03504 0.06028

O35 moved by -0.00236 -0.00695 -0.01308
O1 0.00434 -0.01120 0.00018
O2 0.01363 -0.02006 -0.02942
O3 -0.00466 -0.00028 -0.00198
O4 0.00235 -0.00099 -0.00401
O5 0.00154 -0.00281 -0.00383
O6 -0.00320 -0.00172 -0.00962
O7 0.00018 -0.00447 0.00254
O8 -0.00374 -0.00248 0.00481
O9 0.00009 -0.00358 -0.00093
O10 -0.02246 -0.02024 -0.00786
O11 -0.00286 -0.00794 -0.00142
O12 -0.00348 -0.00001 -0.00304
O13 -0.00093 0.00175 -0.00297
O14 -0.00177 0.00421 0.00039
O15 -0.00617 -0.00553 -0.00135
O16 0.00581 0.00475 0.00274
O17 0.00284 -0.00342 0.00139
O18 0.01104 -0.01820 0.01960
O19 -0.00572 0.00859 -0.03321
O20 -0.00222 0.00844 -0.00127
O21 -0.00185 -0.00023 -0.00328
O22 0.00099 0.00598 -0.00107
O23 -0.00014 -0.00004 -0.00929
O24 -0.00249 0.00357 -0.00236
O25 0.00263 0.00240 0.00637
O26 -0.00846 0.00400 0.00668
O27 0.02692 0.00953 0.00003
O28 0.00273 0.00067 -0.00016
O29 0.00323 -0.00129 -0.00420
O30 -0.00094 0.01028 -0.00227
O31 -0.00718 0.01156 -0.02216
O32 0.00233 -0.00515 -0.00451
O33 0.01909 0.01146 0.00181
O34 -0.01842 -0.02399 -0.01145
O35 -0.07207 0.13919 0.19391
O36 0.01095 -0.01062 0.01036
Si1 0.01050 -0.01240 0.00550
Si2 0.01447 0.01166 -0.00081
Si3 -0.00748 0.00701 -0.00349
Ti1 -0.01077 -0.00751 0.00143
Ti2 0.02201 0.00926 -0.00520
Ge1 -0.00930 0.01431 0.01303
Ge2 0.00825 -0.01393 0.01602
Ge3 -0.00617 -0.01895 -0.00444
Zr1 -0.00273 0.00531 0.00716
Zr2 0.00636 -0.03668 -0.04266
Ba1 -0.00181 0.00103 0.00367
Ba2 0.00301 0.00443 0.01298
Ba3 0.00051 0.00513 0.00105
Ba4 -0.00462 0.00373 -0.00206
Ba5 -0.00163 0.00541 -0.00013
Ba6 0.00227 -0.00390 -0.00637
Ba7 -0.00175 -0.00448 0.00629
Ba8 0.00023 -0.00142 -0.00009
Ba9 0.00831 -0.00702 -0.00685
Ba10 0.00035 -0.00507 -0.00637
Ba11 0.00564 -0.00490 -0.00631
Ba12 -0.00234 0.00244 0.00030
Pb1 -0.00446 0.00297 -0.00651
Pb2 0.02922 -0.03860 -0.06531

O36 moved by 0.01500 0.00001 0.00000
O1 0.00163 -0.00906 0.00359
O2 -0.00021 -0.00035 0.00066
O3 0.00106 -0.00069 0.00364
O4 -0.00136 -0.00128 -0.00151
O5 0.00212 0.00034 -0.00088
O6 0.00352 -0.00152 -0.00155
O7 0.00346 0.00173 -0.00069
O8 -0.00123 -0.00070 -0.00039
O9 -0.01240 0.00347 -0.00749
O10 -0.00159 0.00014 -0.00034
O11 -0.00035 -0.00057 0.00035
O12 -0.00166 0.00154 0.00043
O13 -0.00221 0.00164 -0.00279
O14 0.00195 -0.00120 -0.00074
O15 0.00418 -0.00014 -0.00105
O16 -0.00154 -0.00183 -0.00062
O17 0.01696 -0.03347 -0.00048
O18 0.00384 -0.00587 0.00203
O19 -0.00002 -0.00009 -0.00109
O20 -0.00313 0.00433 0.00066
O21 -0.00032 0.00116 0.00129
O22 0.00151 0.00033 0.00043
O23 0.00119 0.00303 -0.00037
O24 -0.00294 0.00370 0.00002
O25 0.00239 0.00472 0.00097
O26 0.00189 0.00271 0.00265
O27 0.00413 0.00117 0.00055
O28 0.03055 -0.00731 0.03848
O29 0.00210 0.00044 0.00001
O30 0.00351 0.00787 -0.00179
O31 0.00030 -0.00056 0.00047
O32 -0.00475 0.00073 0.00365
O33 -0.00983 -0.00238 -0.00279
O34 0.01495 0.00412 0.00837
O35 0.00617 -0.01034 -0.00231
O36 -0.15276 0.11334 -0.12543
Si1 -0.00231 0.00003 -0.00375
Si2 0.00117 0.00139 -0.00058
Si3 0.08907 -0.05337 0.06423
Ti1 0.00521 -0.00070 0.00292
Ti2 -0.01075 -0.00747 -0.00210
Ge1 -0.00405 0.00977 0.00008
Ge2 0.00191 -0.00694 0.00117
Ge3 -0.00308 -0.01368 -0.00264
Zr1 0.00326 -0.00206 -0.00280
Zr2 -0.00344 0.00675 0.00543
Ba1 0.00251 0.00147 -0.00114
Ba2 -0.00097 0.00068 -0.00292
Ba3 -0.00711 0.00277 0.00045
Ba4 0.00056 0.00324 -0.00172
Ba5 0.00679 -0.00293 0.00039
Ba6 -0.00069 0.00083 0.00042
Ba7 -0.00072 -0.00081 0.00143
Ba8 -0.00075 -0.00081 -0.00761
Ba9 0.00871 -0.00715 -0.00024
Ba10 -0.00371 -0.00298 0.00750
Ba11 -0.00400 0.00168 -0.00058
Ba12 -0.00249 -0.00339 0.00529
Pb1 -0.00490 0.00751 0.00841
Pb2 0.01869 -0.01295 0.01244

O36 moved by -0.01500 -0.00001 0.00000
O1 0.00135 -0.00437 0.00034
O2 -0.00432 0.00419 0.00421
O3 -0.00258 0.00038 0.00130
O4 0.00038 -0.00030 -0.00035
O5 0.00354 -0.00561 -0.00222
O6 -0.00487 -0.00049 -0.00108
O7 -0.00202 -0.00139 -0.00069
O8 0.00076 -0.00225 0.00110
O9 0.01219 -0.00467 0.00094
O10 0.00063 0.00039 0.00003
O11 -0.00038 -0.00422 0.00082
O12 0.00039 -0.00048 -0.00072
O13 0.00094 0.00000 0.00208
O14 -0.00131 0.00070 -0.00039
O15 -0.00671 -0.00106 0.00019
O16 0.00323 0.00288 0.00109
O17 -0.01725 0.03404 0.00269
O18 -0.00265 0.00405 -0.00062
O19 0.00116 0.00062 0.00148
O20 0.00265 0.00330 0.00055
O21 0.00192 -0.00003 -0.00123
O22 -0.00037 0.00071 0.00463
O23 0.00009 0.00094 -0.00196
O24 -0.00077 -0.00213 -0.00055
O25 -0.00148 -0.00054 0.00075
O26 -0.01067 0.00569 0.00483
O27 -0.00284 0.00073 0.00175
O28 -0.02835 0.00654 -0.04291
O29 0.00162 -0.00314 -0.00326
O30 -0.00688 0.00657 -0.00193
O31 -0.00301 0.00349 -0.00396
O32 0.00764 -0.00748 -0.00825
O33 0.00817 0.00026 0.00144
O34 -0.01381 -0.00183 -0.00695
O35 -0.00876 0.01739 0.00630
O36 0.15455 -0.11287 0.12402
Si1 0.00393 -0.00134 -0.00269
Si2 -0.00178 0.00330 -0.00085
Si3 -0.09110 0.05116 -0.05237
Ti1 -0.00702 0.00254 0.00225
Ti2 0.01768 0.00108 -0.00483
Ge1 -0.00030 0.00650 -0.00069
Ge2 -0.00137 -0.00485 0.00201
Ge3 0.00947 -0.00742 -0.00118
Zr1 -0.00610 0.00758 0.00215
Zr2 0.00661 -0.01093 -0.00575
Ba1 -0.00199 0.00108 0.00097
Ba2 0.00065 -0.00050 0.00327
Ba3 0.00713 -0.00211 0.00294
Ba4 -0.00211 -0.00162 0.00092
Ba5 -0.00616 0.00349 -0.00124
Ba6 0.00016 -0.00133 0.00074
Ba7 0.00261 -0.00194 0.00013
Ba8 0.00053 -0.00042 0.00382
Ba9 -0.00831 0.00656 -0.00042
Ba10 0.00341 0.00100 -0.00630
Ba11 0.00469 -0.00164 0.00106
Ba12 0.00208 0.00429 -0.00639
Pb1 0.00476 -0.00806 -0.00824
Pb2 -0.01964 0.01359 -0.01282

O36 moved by 0.00477 0.01422 0.00000
O1 -0.00054 -0.00577 -0.00037
O2 -0.00388 0.00384 0.00369
O3 -0.00123 0.00005 0.00144
O4 0.00018 -0.00027 -0.00206
O5 0.00401 -0.00200 -0.00327
O6 -0.00025 -0.00086 -0.00214
O7 0.00403 -0.00080 0.00066
O8 0.00217 0.00331 0.00010
O9 -0.00051 0.03118 -0.04467
O10 0.00011 0.00334 0.00017
O11 0.00158 -0.00014 -0.00005
O12 0.00076 0.00385 -0.00079
O13 -0.00118 -0.00075 0.00346
O14 -0.00003 0.00033 -0.00067
O15 -0.00312 -0.00222 0.00068
O16 0.00331 0.00529 0.00170
O17 -0.02665 0.02341 0.00244
O18 -0.00229 0.00345 -0.00047
O19 -0.00026 -0.00041 0.00221
O20 -0.00091 0.00101 0.00102
O21 0.00029 -0.00032 0.00287
O22 0.00111 0.00072 0.00099
O23 0.00157 0.00179 0.00007
O24 -0.00135 0.00916 -0.00152
O25 0.00332 0.00245 0.00121
O26 -0.00320 0.00270 0.00409
O27 -0.00063 0.00152 0.00198
O28 0.00343 -0.01374 0.00450
O29 0.00408 -0.00164 -0.00065
O30 -0.00070 0.00585 -0.00187
O31 -0.00264 0.00413 -0.00482
O32 0.00307 -0.00816 -0.00835
O33 0.00771 0.01592 -0.00886
O34 -0.00276 -0.00583 0.00222
O35 -0.01028 0.01229 0.00546
O36 0.05935 -0.18438 0.11389
Si1 0.00101 -0.00201 -0.00173
Si2 -0.00347 -0.00315 0.00009
Si3 -0.02170 0.09254 -0.04580
Ti1 -0.01138 -0.00968 0.00578
Ti2 0.00396 0.00125 -0.00530
Ge1 -0.00142 0.00595 0.00120
Ge2 0.00048 -0.00487 -0.00074
Ge3 0.00151 -0.00847 -0.00329
Zr1 -0.00354 0.00664 -0.00063
Zr2 0.00646 -0.00935 -0.00491
Ba1 -0.00137 0.00048 0.00751
Ba2 0.00037 -0.00022 0.00103
Ba3 0.00171 0.00059 0.00315
Ba4 0.00026 -0.00730 0.00089
Ba5 -0.00314 -0.00063 -0.00568
Ba6 0.00012 -0.00440 0.00106
Ba7 0.00101 -0.00095 0.00011
Ba8 0.00012 0.00002 -0.00178
Ba9 0.00031 0.00370 -0.00341
Ba10 -0.00465 0.00577 0.00230
Ba11 0.00157 -0.00063 0.00100
Ba12 -0.00095 0.00735 -0.00114
Pb1 0.00480 -0.00728 -0.00772
Pb2 -0.00975 0.02638 -0.01630

O36 moved by -0.00477 -0.01422 0.00000
O1 0.00357 -0.00764 0.00431
O2 -0.00065 0.00000 0.00120
O3 -0.00030 -0.00036 0.00348
O4 -0.00111 -0.00129 0.00022
O5 0.00171 -0.00335 0.00014
O6 -0.00111 -0.00117 -0.00044
O7 -0.00264 0.00121 -0.00205
O8 -0.00267 -0.00627 0.00062
O9 0.00030 -0.03332 0.03946
O10 -0.00113 -0.00279 -0.00048
O11 -0.00235 -0.00458 0.00122
O12 -0.00202 -0.00276 0.00054
O13 -0.00006 0.00238 -0.00416
O14 0.00066 -0.00084 -0.00048
O15 0.00059 0.00107 -0.00153
O16 -0.00156 -0.00422 -0.00123
O17 0.02660 -0.02243 -0.00021
O18 0.00347 -0.00525 0.00187
O19 0.00137 0.00092 -0.00182
O20 0.00043 0.00661 0.00018
O21 0.00131 0.00145 -0.00279
O22 0.00003 0.00034 0.00400
O23 -0.00034 0.00220 -0.00240
O24 -0.00235 -0.00763 0.00095
O25 -0.00236 0.00167 0.00051
O26 -0.00559 0.00569 0.00339
O27 0.00191 0.00036 0.00033
O28 -0.00216 0.01313 -0.01030
O29 -0.00030 -0.00111 -0.00261
O30 -0.00267 0.00854 -0.00186
O31 -0.00008 -0.00117 0.00132
O32 -0.00019 0.00136 0.00369
O33 -0.00922 -0.01757 0.00728
O34 0.00416 0.00814 -0.00057
O35 0.00764 -0.00536 -0.00147
O36 -0.05749 0.18265 -0.11405
Si1 0.00062 0.00068 -0.00467
Si2 0.00293 0.00780 -0.00155
Si3 0.02080 -0.09247 0.05655
Ti1 0.00934 0.01150 -0.00057
Ti2 0.00292 -0.00777 -0.00163
Ge1 -0.00296 0.01033 -0.00184
Ge2 0.00012 -0.00690 0.00394
Ge3 0.00488 -0.01251 -0.00054
Zr1 0.00062 -0.00109 -0.00006
Zr2 -0.00326 0.00518 0.00460
Ba1 0.00191 0.00205 -0.00771
Ba2 -0.00066 0.00039 -0.00071
Ba3 -0.00164 0.00000 0.00025
Ba4 -0.00188 0.00898 -0.00168
Ba5 0.00364 0.00074 0.00461
Ba6 -0.00058 0.00386 0.00011
Ba7 0.00089 -0.00179 0.00145
Ba8 -0.00037 -0.00124 -0.00191
Ba9 0.00022 -0.00363 0.00308
Ba10 0.00462 -0.00780 -0.00114
Ba11 -0.00089 0.00071 -0.00052
Ba12 0.00018 -0.00638 0.00016
Pb1 -0.00498 0.00669 0.00787
Pb2 0.00813 -0.02595 0.01566

O36 moved by 0.00236 0.00695 0.01308
O1 0.00198 -0.00904 0.00379
O2 -0.00201 0.00166 0.00296
O3 0.00002 -0.00085 0.00361
O4 -0.00206 -0.00125 0.00085
O5 0.00207 -0.00296 -0.00068
O6 0.00003 -0.00188 0.00056
O7 0.00261 0.00098 -0.00285
O8 0.00012 -0.00021 -0.00250
O9 -0.00304 -0.02331 0.00052
O10 -0.00147 0.00179 -0.00044
O11 -0.00097 -0.00349 0.00088
O12 0.00040 0.00163 0.00368
O13 -0.00237 0.00280 0.00144
O14 0.00038 0.00010 0.00048
O15 -0.00046 0.00066 -0.00011
O16 -0.00014 0.00132 -0.00039
O17 -0.00907 0.00628 -0.01032
O18 0.00002 0.00005 -0.00038
O19 -0.00095 0.00176 0.00123
O20 -0.00203 0.00465 0.00653
O21 0.00243 0.00306 0.00419
O22 0.00000 0.00007 0.00411
O23 0.00131 0.00349 0.00156
O24 -0.00162 0.00574 0.00198
O25 0.00266 0.00317 -0.00192
O26 -0.00330 0.00302 0.00083
O27 0.00169 0.00162 0.00079
O28 0.03711 -0.01292 0.02300
O29 0.00292 0.00154 0.00255
O30 0.00029 0.00855 -0.00155
O31 -0.00013 -0.00074 0.00048
O32 -0.00039 -0.00389 0.01383
O33 -0.00388 -0.00233 -0.00574
O34 0.01070 0.00129 0.00373
O35 -0.00284 0.00380 -0.00394
O36 -0.07912 0.05102 -0.14328
Si1 0.00050 0.00027 -0.00531
Si2 -0.00049 0.00258 0.00051
Si3 0.03565 -0.01371 0.08702
Ti1 0.00121 -0.00120 0.00473
Ti2 -0.00307 -0.00630 -0.00199
Ge1 -0.00234 0.01034 -0.00271
Ge2 0.00116 -0.01003 -0.00377
Ge3 -0.00071 -0.01396 -0.00107
Zr1 0.00133 -0.00515 -0.01314
Zr2 0.00292 -0.00360 0.00150
Ba1 0.00159 0.00426 -0.00514
Ba2 -0.00134 0.00052 -0.00358
Ba3 -0.00255 0.00326 0.00319
Ba4 -0.00182 0.00196 0.00090
Ba5 -0.00043 -0.00268 0.00268
Ba6 -0.00115 -0.00092 0.00099
Ba7 0.00106 -0.00221 -0.00098
Ba8 -0.00140 -0.00072 -0.00872
Ba9 0.00137 -0.00629 0.00311
Ba10 0.00593 0.00045 0.00276
Ba11 -0.00048 0.00143 0.00103
Ba12 0.00242 0.00311 0.00553
Pb1 0.00147 -0.00285 0.00016
Pb2 0.00830 -0.00570 0.02279

O36 moved by -0.00236 -0.00695 -0.01308
O1 0.00103 -0.00441 0.00015
O2 -0.00251 0.00217 0.00190
O3 -0.00154 0.00054 0.00132
O4 0.00114 -0.00031 -0.00269
O5 0.00362 -0.00237 -0.00242
O6 -0.00141 -0.00014 -0.00315
O7 -0.00122 -0.00059 0.00147
O8 -0.00061 -0.00275 0.00322
O9 0.00280 0.02161 -0.00692
O10 0.00044 -0.00125 0.00012
O11 0.00022 -0.00125 0.00029
O12 -0.00165 -0.00053 -0.00395
O13 0.00116 -0.00119 -0.00212
O14 0.00026 -0.00061 -0.00162
O15 -0.00210 -0.00183 -0.00072
O16 0.00187 -0.00027 0.00087
O17 0.00846 -0.00489 0.01257
O18 0.00114 -0.00183 0.00177
O19 0.00203 -0.00121 -0.00087
O20 0.00152 0.00299 -0.00524
O21 -0.00083 -0.00193 -0.00412
O22 0.00113 0.00098 0.00089
O23 -0.00008 0.00050 -0.00387
O24 -0.00208 -0.00428 -0.00251
O25 -0.00171 0.00097 0.00359
O26 -0.00549 0.00539 0.00664
O27 -0.00038 0.00028 0.00150
O28 -0.03467 0.01200 -0.02806
O29 0.00086 -0.00427 -0.00581
O30 -0.00362 0.00586 -0.00218
O31 -0.00259 0.00370 -0.00399
O32 0.00326 -0.00274 -0.01868
O33 0.00219 0.00018 0.00435
O34 -0.00945 0.00106 -0.00216
O35 0.00036 0.00303 0.00785
O36 0.08211 -0.05285 0.14513
Si1 0.00113 -0.00159 -0.00112
Si2 -0.00006 0.00206 -0.00195
Si3 -0.03862 0.01381 -0.07877
Ti1 -0.00309 0.00312 0.00044
Ti2 0.01001 -0.00016 -0.00495
Ge1 -0.00204 0.00594 0.00206
Ge2 -0.00054 -0.00179 0.00694
Ge3 0.00705 -0.00710 -0.00273
Zr1 -0.00428 0.01072 0.01248
Zr2 0.00028 -0.00055 -0.00172
Ba1 -0.00106 -0.00172 0.00493
Ba2 0.00106 -0.00036 0.00391
Ba3 0.00260 -0.00261 0.00023
Ba4 0.00019 -0.00033 -0.00167
Ba5 0.00087 0.00283 -0.00377
Ba6 0.00068 0.00042 0.00017
Ba7 0.00083 -0.00054 0.00253
Ba8 0.00115 -0.00049 0.00494
Ba9 -0.00081 0.00623 -0.00337
Ba10 -0.00592 -0.00245 -0.00161
Ba11 0.00116 -0.00137 -0.00056
Ba12 -0.00324 -0.00218 -0.00646
Pb1 -0.00163 0.00222 -0.00013
Pb2 -0.00937 0.00614 -0.02242

Si1 moved by 0.01500 0.00001 0.00000
O1 -0.00619 -0.00970 0.00145
O2 -0.00212 -0.00363 0.00016
O3 0.21930 0.13066 0.11377
O4 -0.00304 -0.00234 -0.00052
O5 -0.00363 -0.00205 0.00096
O6 -0.00225 -0.00684 0.00079
O7 0.00449 -0.00214 0.00041
O8 -0.00236 -0.00082 0.00070
O9 -0.00430 0.00015 -0.00014
O10 0.00204 0.00088 -0.00074
O11 0.00496 0.00412 0.00509
O12 -0.00190 0.00316 -0.00064
O13 -0.00625 0.00929 -0.00383
O14 0.09725 -0.05969 -0.05326
O15 0.00835 0.00947 0.00038
O16 -0.00817 -0.00215 0.00273
O17 -0.00330 0.00170 0.00154
O18 0.00555 -0.00641 0.01071
O19 0.00101 -0.00575 0.00274
O20 -0.00818 0.00053 0.00130
O21 -0.00211 -0.00144 -0.00041
O22 0.24554 0.14223 -0.11996
O23 -0.00103 -0.00469 -0.00351
O24 -0.00879 0.00160 -0.00313
O25 -0.00134 0.00251 0.00049
O26 -0.00126 0.00183 0.00267
O27 0.00310 0.00156 0.00177
O28 -0.00280 0.00074 -0.00517
O29 0.00065 0.00122 -0.00153
O30 0.00382 0.01277 -0.00600
O31 0.09081 -0.05520 0.05716
O32 -0.00347 0.00474 0.00040
O33 -0.00890 -0.00294 -0.00281
O34 0.00936 0.01012 0.00033
O35 0.00248 -0.00139 -0.00723
O36 -0.00119 -0.00031 0.00067
Si1 -0.72168 -0.15945 0.00467
Si2 0.00059 -0.00154 -0.00165
Si3 0.00522 -0.00017 0.00355
Ti1 0.01278 0.00144 0.00296
Ti2 -0.01236 -0.00251 -0.00364
Ge1 0.00871 0.01712 0.00020
Ge2 0.01202 0.00467 0.00108
Ge3 0.00450 -0.01346 -0.00083
Zr1 0.00502 -0.00674 0.00019
Zr2 -0.00846 0.01094 -0.00048
Ba1 0.03108 -0.00883 -0.00749
Ba2 -0.01454 0.00560 -0.00519
Ba3 -0.00022 0.00097 0.01668
Ba4 0.00224 0.00011 -0.00173
Ba5 0.00390 -0.00164 -0.00078
Ba6 0.00178 0.01382 0.02172
Ba7 -0.01414 0.00448 0.00624
Ba8 0.02969 -0.00971 0.00566
Ba9 0.00326 -0.00085 0.00068
Ba10 0.00022 -0.00038 -0.01579
Ba11 0.00180 0.01446 -0.02072
Ba12 0.00290 -0.00182 -0.00021
Pb1 0.01486 -0.01942 -0.02124
Pb2 0.01473 -0.01883 0.01873

Si1 moved by -0.01500 -0.00001 0.00000
O1 0.00922 -0.00366 0.00255
O2 -0.00242 0.00745 0.00473
O3 -0.23143 -0.14265 -0.11870
O4 0.00210 0.00080 -0.00132
O5 0.00937 -0.00326 -0.00413
O6 0.00090 0.00485 -0.00337
O7 -0.00306 0.00248 -0.00178
O8 0.00185 -0.00214 0.00000
O9 0.00405 -0.00198 -0.00579
O10 -0.00301 -0.00033 0.00043
O11 -0.00573 -0.00880 -0.00382
O12 0.00061 -0.00207 0.00035
O13 0.00488 -0.00755 0.00297
O14 -0.09916 0.06370 0.05615
O15 -0.01068 -0.01048 -0.00125
O16 0.00971 0.00307 -0.00227
O17 0.00299 -0.00076 0.00062
O18 -0.00426 0.00448 -0.00914
O19 0.00013 0.00629 -0.00234
O20 0.00770 0.00705 -0.00002
O21 0.00369 0.00255 0.00047
O22 -0.23177 -0.12878 0.11440
O23 0.00228 0.00864 0.00120
O24 0.00504 -0.00004 0.00254
O25 0.00228 0.00165 0.00120
O26 -0.00752 0.00662 0.00482
O27 -0.00182 0.00030 0.00052
O28 0.00467 -0.00142 -0.00002
O29 0.00311 -0.00397 -0.00174
O30 -0.00713 0.00156 0.00240
O31 -0.09188 0.05477 -0.05721
O32 0.00635 -0.01146 -0.00498
O33 0.00726 0.00089 0.00140
O34 -0.00798 -0.00783 0.00131
O35 -0.00496 0.00821 0.01123
O36 0.00505 -0.00281 0.00160
Si1 0.72220 0.15634 0.00142
Si2 -0.00112 0.00617 0.00019
Si3 -0.00919 0.00240 0.00391
Ti1 -0.01462 0.00045 0.00232
Ti2 0.01919 -0.00400 -0.00331
Ge1 -0.01306 -0.00091 -0.00088
Ge2 -0.01148 -0.01641 0.00207
Ge3 0.00183 -0.00755 -0.00302
Zr1 -0.00787 0.01224 -0.00078
Zr2 0.01161 -0.01505 0.00013
Ba1 -0.02999 0.01117 0.00707
Ba2 0.01422 -0.00532 0.00553
Ba3 0.00022 -0.00037 -0.01340
Ba4 -0.00383 0.00160 0.00091
Ba5 -0.00315 0.00233 0.00007
Ba6 -0.00229 -0.01420 -0.02029
Ba7 0.01604 -0.00732 -0.00466
Ba8 -0.03049 0.00872 -0.00962
Ba9 -0.00289 0.00014 -0.00142
Ba10 -0.00012 -0.00161 0.01677
Ba11 -0.00112 -0.01452 0.02146
Ba12 -0.00382 0.00266 -0.00062
Pb1 -0.01501 0.01895 0.02147
Pb2 -0.01564 0.01877 -0.01834

Si1 moved by 0.00477 0.01422 0.00000
O1 -0.00619 -0.00875 0.00094
O2 -0.00514 -0.00388 -0.00091
O3 0.19047 0.19482 0.12052
O4 -0.00169 -0.00528 -0.00105
O5 -0.00076 -0.00020 0.00081
O6 -0.00605 -0.00866 0.00130
O7 0.00137 -0.00076 -0.00167
O8 0.00029 -0.00210 -0.00194
O9 -0.00141 0.00020 -0.00273
O10 -0.00105 -0.00114 -0.00286
O11 0.00677 0.00052 -0.00487
O12 0.00197 -0.00124 -0.00030
O13 0.00433 -0.00552 0.00189
O14 -0.02745 0.09816 0.04587
O15 -0.00433 -0.00748 -0.00489
O16 0.00933 0.00502 -0.00329
O17 -0.00096 -0.00043 -0.00044
O18 -0.00168 0.00079 -0.00845
O19 -0.00227 -0.00560 0.00351
O20 -0.00708 0.00145 0.00174
O21 -0.00015 -0.00407 0.00017
O22 0.21281 0.19811 -0.12057
O23 -0.00455 -0.00552 -0.00376
O24 -0.00517 0.00327 -0.00275
O25 0.00088 0.00139 0.00294
O26 -0.00420 0.00287 0.00506
O27 -0.00008 -0.00030 0.00393
O28 0.00018 0.00083 -0.00254
O29 0.00453 -0.00320 -0.00163
O30 0.00519 0.01018 0.00429
O31 -0.02349 0.09664 -0.05122
O32 0.00686 -0.00962 -0.00455
O33 0.00793 0.00329 0.00245
O34 -0.00217 -0.00539 0.00524
O35 -0.00313 0.00439 0.01101
O36 0.00157 -0.00271 0.00269
Si1 -0.37811 -0.67026 0.00453
Si2 -0.00233 0.00650 0.00291
Si3 -0.00085 0.00198 0.00347
Ti1 -0.00582 -0.00829 0.00251
Ti2 0.00868 0.00654 -0.00342
Ge1 0.01025 0.01918 0.00115
Ge2 0.01201 0.00525 0.00007
Ge3 0.00163 -0.00636 -0.00557
Zr1 -0.00659 0.01108 -0.00047
Zr2 0.00449 -0.00140 -0.00006
Ba1 0.00442 -0.01076 0.00263
Ba2 -0.00479 0.04170 0.00608
Ba3 0.00318 -0.00207 0.01950
Ba4 -0.00051 0.00170 0.00175
Ba5 -0.00001 0.00244 0.00020
Ba6 0.01237 -0.00247 0.02144
Ba7 -0.00300 0.04048 -0.00602
Ba8 0.00362 -0.01280 -0.00513
Ba9 0.00020 0.00071 -0.00252
Ba10 0.00300 -0.00367 -0.01633
Ba11 0.01450 -0.00138 -0.02191
Ba12 -0.00077 0.00266 -0.00095
Pb1 -0.00994 0.01926 0.02118
Pb2 -0.01109 0.01990 -0.01900

Si1 moved by -0.00477 -0.01422 0.00000
O1 0.00919 -0.00473 0.00303
O2 0.00065 0.00770 0.00584
O3 -0.20801 -0.20500 -0.12740
O4 0.00079 0.00368 -0.00078
O5 0.00649 -0.00515 -0.00393
O6 0.00478 0.00666 -0.00390
O7 0.00005 0.00113 0.00026
O8 -0.00082 -0.00086 0.00264
O9 0.00115 -0.00203 -0.00324
O10 0.00005 0.00168 0.00257
O11 -0.00761 -0.00525 0.00614
O12 -0.00328 0.00231 0.00003
O13 -0.00565 0.00729 -0.00273
O14 0.02551 -0.09665 -0.04450
O15 0.00195 0.00639 0.00396
O16 -0.00781 -0.00409 0.00381
O17 0.00068 0.00135 0.00257
O18 0.00297 -0.00270 0.01002
O19 0.00336 0.00613 -0.00307
O20 0.00660 0.00624 -0.00048
O21 0.00169 0.00524 -0.00010
O22 -0.19565 -0.18829 0.11463
O23 0.00572 0.00948 0.00143
O24 0.00142 -0.00168 0.00220
O25 0.00008 0.00276 -0.00123
O26 -0.00456 0.00555 0.00241
O27 0.00139 0.00217 -0.00161
O28 0.00170 -0.00150 -0.00269
O29 -0.00074 0.00048 -0.00163
O30 -0.00843 0.00420 -0.00788
O31 0.02302 -0.09543 0.05026
O32 -0.00404 0.00285 -0.00002
O33 -0.00953 -0.00535 -0.00381
O34 0.00359 0.00775 -0.00367
O35 0.00064 0.00241 -0.00702
O36 0.00226 -0.00039 -0.00045
Si1 0.38005 0.66979 0.00641
Si2 0.00183 -0.00185 -0.00439
Si3 -0.00312 0.00025 0.00402
Ti1 0.00398 0.01017 0.00272
Ti2 -0.00186 -0.01305 -0.00346
Ge1 -0.01472 -0.00283 -0.00187
Ge2 -0.01132 -0.01711 0.00304
Ge3 0.00467 -0.01466 0.00171
Zr1 0.00375 -0.00558 -0.00012
Zr2 -0.00135 -0.00270 -0.00036
Ba1 -0.00390 0.01331 -0.00288
Ba2 0.00460 -0.04236 -0.00594
Ba3 -0.00323 0.00273 -0.01617
Ba4 -0.00109 0.00003 -0.00258
Ba5 0.00079 -0.00178 -0.00090
Ba6 -0.01276 0.00191 -0.02003
Ba7 0.00477 -0.04237 0.00740
Ba8 -0.00384 0.01157 0.00133
Ba9 0.00018 -0.00144 0.00177
Ba10 -0.00286 0.00163 0.01736
Ba11 -0.01395 0.00151 0.02265
Ba12 -0.00018 -0.00178 0.00013
Pb1 0.00963 -0.01987 -0.02095
Pb2 0.01035 -0.01983 0.01939

Si1 moved by 0.00236 0.00695 0.01308
O1 -0.00694 -0.00944 0.00075
O2 -0.00395 -0.00482 -0.00210
O3 0.18626 0.16951 0.17993
O4 -0.00395 -0.00410 0.00034
O5 0.00089 -0.00021 0.00284
O6 -0.00443 -0.00827 0.00467
O7 0.00038 -0.00147 -0.00522
O8 0.00065 -0.00416 -0.00480
O9 0.00103 -0.00058 -0.00466
O10 -0.00261 -0.00371 -0.00431
O11 0.00839 -0.00999 -0.00981
O12 0.00289 -0.00358 0.00177
O13 0.00608 -0.00816 0.00404
O14 -0.06886 0.11618 0.12390
O15 -0.00627 -0.01015 -0.00341
O16 0.01025 0.00330 -0.00441
O17 -0.00037 -0.00142 -0.00252
O18 -0.00108 -0.00042 -0.01207
O19 -0.00061 0.00088 -0.00089
O20 0.00098 0.00451 0.00040
O21 0.00320 -0.00063 0.00141
O22 -0.00070 0.02212 0.06301
O23 -0.00088 0.00173 0.00227
O24 -0.00339 0.00083 0.00174
O25 -0.00008 0.00436 -0.00194
O26 -0.00308 0.00470 -0.00006
O27 0.00277 0.00404 -0.00044
O28 -0.00150 0.00038 -0.00430
O29 0.00043 0.00141 0.00124
O30 -0.00377 0.01778 -0.00669
O31 0.04116 -0.02085 0.08616
O32 -0.00131 0.00064 0.00120
O33 -0.00326 -0.00009 -0.00234
O34 0.00374 0.00533 0.00209
O35 -0.00115 0.00367 -0.00244
O36 0.00127 -0.00061 -0.00092
Si1 -0.16953 -0.32598 -0.49589
Si2 -0.00407 0.01409 0.00603
Si3 -0.00138 0.00148 0.00802
Ti1 -0.00249 -0.00355 0.00125
Ti2 0.00537 0.00127 -0.00357
Ge1 0.01177 0.02232 -0.00108
Ge2 -0.00141 -0.00904 -0.00062
Ge3 0.00538 -0.01808 0.00105
Zr1 -0.00369 0.00594 -0.01040
Zr2 0.00243 -0.00130 0.01193
Ba1 -0.00352 0.00179 -0.00648
Ba2 -0.00869 0.03000 -0.00728
Ba3 0.00968 0.00462 0.02924
Ba4 -0.00099 0.00221 0.00353
Ba5 -0.00084 0.00120 0.00078
Ba6 0.02376 0.01362 0.02338
Ba7 0.00495 0.00976 -0.01232
Ba8 0.00716 -0.01305 -0.01124
Ba9 0.00076 -0.00083 0.00157
Ba10 -0.00684 -0.00752 0.01045
Ba11 -0.01205 -0.01580 0.00284
Ba12 0.00074 0.00163 0.00012
Pb1 -0.01503 0.02686 0.03116
Pb2 0.00636 -0.01034 0.01308

Si1 moved by -0.00236 -0.00695 -0.01308
O1 0.00987 -0.00402 0.00316
O2 -0.00053 0.00860 0.00692
O3 -0.20688 -0.18340 -0.18423
O4 0.00300 0.00251 -0.00218
O5 0.00478 -0.00509 -0.00593
O6 0.00310 0.00618 -0.00720
O7 0.00105 0.00177 0.00388
O8 -0.00121 0.00124 0.00552
O9 -0.00131 -0.00126 -0.00132
O10 0.00164 0.00431 0.00400
O11 -0.00935 0.00545 0.01121
O12 -0.00423 0.00472 -0.00210
O13 -0.00745 0.00995 -0.00487
O14 0.06094 -0.10739 -0.11766
O15 0.00388 0.00903 0.00256
O16 -0.00869 -0.00235 0.00493
O17 0.00010 0.00233 0.00465
O18 0.00239 -0.00147 0.01351
O19 0.00173 -0.00033 0.00126
O20 -0.00147 0.00316 0.00083
O21 -0.00164 0.00178 -0.00135
O22 -0.00088 -0.02279 -0.05593
O23 0.00211 0.00225 -0.00454
O24 -0.00037 0.00075 -0.00227
O25 0.00103 -0.00022 0.00366
O26 -0.00568 0.00370 0.00755
O27 -0.00146 -0.00219 0.00274
O28 0.00338 -0.00105 -0.00093
O29 0.00334 -0.00415 -0.00453
O30 0.00050 -0.00353 0.00304
O31 -0.04347 0.02244 -0.08950
O32 0.00415 -0.00739 -0.00574
O33 0.00155 -0.00198 0.00097
O34 -0.00231 -0.00302 -0.00043
O35 -0.00129 0.00313 0.00634
O36 0.00256 -0.00250 0.00318
Si1 0.20121 0.33215 0.48863
Si2 0.00361 -0.00963 -0.00752
Si3 -0.00259 0.00076 -0.00052
Ti1 0.00070 0.00541 0.00392
Ti2 0.00145 -0.00770 -0.00342
Ge1 -0.01607 -0.00586 0.00044
Ge2 0.00199 -0.00282 0.00377
Ge3 0.00092 -0.00291 -0.00490
Zr1 0.00088 -0.00046 0.00984
Zr2 0.00067 -0.00284 -0.01217
Ba1 0.00408 0.00078 0.00628
Ba2 0.00836 -0.03011 0.00774
Ba3 -0.00993 -0.00405 -0.02607
Ba4 -0.00060 -0.00049 -0.00433
Ba5 0.00162 -0.00052 -0.00152
Ba6 -0.02373 -0.01384 -0.02171
Ba7 -0.00311 -0.01251 0.01381
Ba8 -0.00739 0.01180 0.00748
Ba9 -0.00037 0.00008 -0.00229
Ba10 0.00706 0.00562 -0.00947
Ba11 0.01265 0.01579 -0.00242
Ba12 -0.00167 -0.00075 -0.00097
Pb1 0.01462 -0.02731 -0.03103
Pb2 -0.00718 0.01029 -0.01283

Si2 moved by 0.01500 0.00001 0.00000
O1 -0.00339 -0.00629 0.00149
O2 -0.01589 0.00608 0.01172
O3 -0.00232 0.00216 0.00474
O4 -0.01089 -0.00212 -0.00294
O5 -0.00008 0.00105 0.00066
O6 -0.00408 -0.00007 -0.00071
O7 0.00517 0.00578 -0.00991
O8 0.13206 -0.02650 -0.12353
O9 -0.00533 -0.01352 -0.00283
O10 0.16725 0.07246 0.01474
O11 0.08662 -0.08906 -0.04030
O12 0.10796 -0.03971 0.06363
O13 -0.00488 0.00669 -0.00601
O14 -0.00145 0.00136 0.00013
O15 -0.00426 -0.00026 -0.00175
O16 -0.00541 0.00093 0.00318
O17 -0.00527 0.00035 0.00290
O18 -0.01262 0.00545 -0.01050
O19 -0.00019 -0.01187 0.01116
O20 0.00301 0.00132 0.00183
O21 0.01151 0.00749 -0.00192
O22 0.00072 0.00177 0.00428
O23 0.00361 0.00149 -0.00020
O24 -0.00078 0.00237 0.00438
O25 -0.00314 0.00650 0.00047
O26 -0.00658 0.00631 0.00398
O27 -0.01475 -0.00367 0.00155
O28 -0.00255 -0.00251 -0.00250
O29 -0.00457 0.00734 0.00119
O30 -0.00457 0.01020 -0.00085
O31 0.00032 0.00119 -0.00085
O32 0.00464 -0.00736 -0.01071
O33 0.00574 0.00262 -0.00054
O34 0.00369 0.00006 0.00174
O35 -0.00111 -0.00901 -0.00854
O36 0.00341 -0.00547 0.00272
Si1 0.00169 -0.00313 -0.00645
Si2 -0.58130 0.08374 0.09076
Si3 0.00634 0.00727 -0.00135
Ti1 0.00642 -0.01300 -0.00963
Ti2 0.00663 -0.00701 0.00001
Ge1 0.00966 0.00562 -0.00527
Ge2 -0.01165 -0.00290 -0.00623
Ge3 0.01354 -0.01350 -0.00409
Zr1 0.01456 -0.02306 0.03467
Zr2 0.07241 0.03322 0.00406
Ba1 -0.00251 0.01104 0.00621
Ba2 -0.00089 0.00479 -0.02984
Ba3 0.01513 -0.01370 0.00118
Ba4 0.04805 -0.00545 -0.00362
Ba5 -0.00092 0.00911 -0.00918
Ba6 -0.00978 0.00036 0.01718
Ba7 0.00537 -0.00203 -0.00071
Ba8 0.00192 -0.00223 -0.00282
Ba9 -0.01749 -0.00065 -0.00174
Ba10 -0.00503 -0.00240 0.00200
Ba11 0.00437 -0.00073 0.00140
Ba12 0.00237 -0.00032 0.00073
Pb1 0.01077 -0.00460 0.00446
Pb2 -0.01128 0.00605 0.00632

Si2 moved by -0.01500 -0.00001 0.00000
O1 0.00640 -0.00718 0.00243
O2 0.01142 -0.00221 -0.00687
O3 0.00078 -0.00251 0.00015
O4 0.00998 0.00058 0.00107
O5 0.00581 -0.00642 -0.00380
O6 0.00273 -0.00195 -0.00188
O7 -0.00382 -0.00547 0.00856
O8 -0.13032 0.02167 0.11671
O9 0.00491 0.01141 -0.00308
O10 -0.18563 -0.08442 -0.01752
O11 -0.08601 0.08440 0.04170
O12 -0.10617 0.03700 -0.05801
O13 0.00368 -0.00514 0.00538
O14 0.00208 -0.00187 -0.00127
O15 0.00178 -0.00088 0.00091
O16 0.00711 0.00011 -0.00266
O17 0.00493 0.00058 -0.00068
O18 0.01386 -0.00720 0.01192
O19 0.00133 0.01242 -0.01076
O20 -0.00351 0.00633 -0.00059
O21 -0.00994 -0.00635 0.00198
O22 0.00042 -0.00068 0.00074
O23 -0.00237 0.00251 -0.00210
O24 -0.00292 -0.00082 -0.00498
O25 0.00407 -0.00233 0.00122
O26 -0.00219 0.00208 0.00348
O27 0.01591 0.00551 0.00074
O28 0.00437 0.00179 -0.00273
O29 0.00834 -0.01004 -0.00447
O30 0.00123 0.00419 -0.00288
O31 -0.00309 0.00181 -0.00270
O32 -0.00189 0.00073 0.00629
O33 -0.00754 -0.00481 -0.00088
O34 -0.00217 0.00236 -0.00010
O35 -0.00128 0.01574 0.01232
O36 0.00045 0.00229 -0.00038
Si1 -0.00002 0.00182 0.00002
Si2 0.59109 -0.06068 -0.08850
Si3 -0.01017 -0.00493 0.00872
Ti1 -0.00840 0.01501 0.01488
Ti2 0.00017 0.00052 -0.00695
Ge1 -0.01406 0.01069 0.00467
Ge2 0.01225 -0.00894 0.00941
Ge3 -0.00717 -0.00758 0.00028
Zr1 -0.01746 0.02859 -0.03537
Zr2 -0.06948 -0.03757 -0.00435
Ba1 0.00301 -0.00844 -0.00636
Ba2 0.00069 -0.00464 0.03038
Ba3 -0.01533 0.01457 0.00222
Ba4 -0.04864 0.00695 0.00274
Ba5 0.00162 -0.00848 0.00844
Ba6 0.00938 -0.00089 -0.01610
Ba7 -0.00348 -0.00074 0.00226
Ba8 -0.00217 0.00102 -0.00097
Ba9 0.01785 0.00016 0.00103
Ba10 0.00510 0.00034 -0.00090
Ba11 -0.00371 0.00081 -0.00093
Ba12 -0.00329 0.00121 -0.00157
Pb1 -0.01099 0.00408 -0.00433
Pb2 0.01048 -0.00606 -0.00598

Si2 moved by 0.00477 0.01422 0.00000
O1 -0.00046 -0.00336 0.00119
O2 -0.01061 0.00744 0.01122
O3 0.00421 -0.00128 -0.00312
O4 0.00204 0.00042 0.00136
O5 0.00185 -0.00173 -0.00264
O6 0.00008 -0.00091 0.00146
O7 0.00872 -0.00508 0.01612
O8 0.01674 0.05823 0.00249
O9 -0.01676 -0.00959 0.00110
O10 0.12370 0.12587 0.01676
O11 -0.06124 0.29141 0.11422
O12 -0.00749 0.07574 -0.03131
O13 0.00088 -0.00112 0.00334
O14 0.00177 -0.00267 -0.00383
O15 0.00214 0.00233 0.00086
O16 -0.00162 -0.00029 -0.00032
O17 -0.00351 0.00306 0.00563
O18 -0.00940 0.00642 -0.00972
O19 -0.00243 -0.01105 0.00858
O20 -0.00119 -0.00261 0.00055
O21 0.00032 -0.00217 0.00376
O22 0.00184 -0.00490 -0.00275
O23 0.00020 0.00278 0.00155
O24 -0.00149 0.00078 -0.00086
O25 0.00156 0.00130 -0.00137
O26 -0.00191 0.00041 0.00327
O27 -0.00946 -0.00507 0.00132
O28 -0.00056 -0.00718 -0.00216
O29 0.00439 -0.00401 -0.00096
O30 0.00042 0.00264 -0.00207
O31 -0.00179 0.00277 -0.00687
O32 0.00039 -0.00020 0.00214
O33 0.00234 -0.00028 -0.00440
O34 -0.00254 -0.00244 0.00246
O35 -0.00282 -0.00935 -0.00661
O36 0.00150 -0.00800 0.00487
Si1 -0.00258 0.00392 0.00641
Si2 -0.10462 -0.59606 -0.10612
Si3 0.00802 0.00934 -0.00481
Ti1 -0.00006 -0.00305 0.00213
Ti2 -0.00209 0.00442 -0.01172
Ge1 -0.00113 0.00107 -0.00469
Ge2 -0.00013 0.00159 -0.00395
Ge3 0.00334 -0.00333 -0.00118
Zr1 -0.00895 0.01067 -0.01662
Zr2 0.06058 0.02774 0.00311
Ba1 0.01150 0.00489 0.01654
Ba2 0.00215 -0.01388 -0.01359
Ba3 -0.01177 -0.00382 -0.00141
Ba4 0.00960 -0.01097 0.00099
Ba5 0.00453 0.00095 -0.01055
Ba6 -0.00220 -0.00643 0.01388
Ba7 0.00131 0.00137 -0.00089
Ba8 -0.00043 0.00184 -0.00139
Ba9 -0.00916 0.03995 0.00329
Ba10 0.00096 0.02907 -0.00292
Ba11 0.00133 0.00179 0.00241
Ba12 -0.00145 0.00134 -0.00119
Pb1 0.00174 -0.00470 0.00266
Pb2 -0.00029 0.00404 0.00430

Si2 moved by -0.00477 -0.01422 0.00000
O1 0.00345 -0.01007 0.00276
O2 0.00612 -0.00362 -0.00634
O3 -0.00580 0.00097 0.00810
O4 -0.00296 -0.00200 -0.00316
O5 0.00385 -0.00361 -0.00047
O6 -0.00143 -0.00112 -0.00401
O7 -0.00714 0.00542 -0.01729
O8 -0.01890 -0.06089 0.00059
O9 0.01609 0.00751 -0.00700
O10 -0.14028 -0.13342 -0.01913
O11 0.05162 -0.27878 -0.10240
O12 0.00620 -0.07392 0.03100
O13 -0.00210 0.00271 -0.00400
O14 -0.00114 0.00218 0.00270
O15 -0.00461 -0.00346 -0.00170
O16 0.00334 0.00132 0.00076
O17 0.00312 -0.00207 -0.00341
O18 0.01063 -0.00822 0.01110
O19 0.00363 0.01158 -0.00821
O20 0.00069 0.01026 0.00065
O21 0.00123 0.00326 -0.00372
O22 -0.00066 0.00602 0.00777
O23 0.00106 0.00121 -0.00385
O24 -0.00221 0.00077 0.00028
O25 -0.00067 0.00284 0.00307
O26 -0.00683 0.00796 0.00418
O27 0.01065 0.00688 0.00097
O28 0.00231 0.00652 -0.00307
O29 -0.00067 0.00126 -0.00231
O30 -0.00375 0.01178 -0.00167
O31 -0.00095 0.00023 0.00335
O32 0.00237 -0.00642 -0.00651
O33 -0.00414 -0.00190 0.00304
O34 0.00407 0.00485 -0.00079
O35 0.00049 0.01605 0.01042
O36 0.00235 0.00483 -0.00251
Si1 0.00419 -0.00530 -0.01291
Si2 0.13054 0.59111 0.09351
Si3 -0.01177 -0.00700 0.01210
Ti1 -0.00178 0.00506 0.00309
Ti2 0.00884 -0.01084 0.00473
Ge1 -0.00325 0.01523 0.00403
Ge2 0.00071 -0.01341 0.00718
Ge3 0.00306 -0.01771 -0.00261
Zr1 0.00609 -0.00500 0.01580
Zr2 -0.05772 -0.03187 -0.00338
Ba1 -0.01093 -0.00232 -0.01657
Ba2 -0.00236 0.01421 0.01379
Ba3 0.01181 0.00443 0.00485
Ba4 -0.01131 0.01254 -0.00178
Ba5 -0.00377 -0.00035 0.00972
Ba6 0.00175 0.00597 -0.01267
Ba7 0.00057 -0.00411 0.00244
Ba8 0.00022 -0.00307 -0.00238
Ba9 0.00973 -0.04149 -0.00407
Ba10 -0.00100 -0.03088 0.00409
Ba11 -0.00067 -0.00170 -0.00195
Ba12 0.00055 -0.00045 0.00034
Pb1 -0.00195 0.00413 -0.00249
Pb2 -0.00055 -0.00405 -0.00402

Si2 moved by 0.00236 0.00695 0.01308
O1 -0.00048 -0.00542 0.00211
O2 -0.00628 0.00604 0.01086
O3 0.00358 -0.00360 -0.00246
O4 -0.00810 -0.00149 -0.00204
O5 0.00543 -0.00805 -0.00697
O6 0.00080 -0.00074 -0.00343
O7 -0.00392 0.01435 0.00107
O8 -0.09009 0.06141 0.21597
O9 -0.00967 -0.00303 0.00576
O10 0.07344 0.07247 0.06121
O11 -0.06732 0.25441 0.15717
O12 0.05451 -0.00869 0.10909
O13 -0.00294 0.00749 -0.00767
O14 0.00117 -0.00275 -0.00520
O15 -0.00330 0.00031 -0.00138
O16 0.00766 0.00138 -0.00311
O17 -0.00094 0.00282 0.00449
O18 -0.00564 0.00259 -0.00296
O19 -0.00019 -0.00764 0.00726
O20 -0.00082 -0.00010 0.00100
O21 0.00700 0.00867 -0.00422
O22 0.00190 -0.00410 -0.00254
O23 0.00154 0.00397 -0.00410
O24 -0.00027 -0.00133 -0.00780
O25 0.00364 -0.00271 0.00303
O26 -0.00478 0.00499 0.00558
O27 -0.00621 -0.00359 0.00333
O28 0.00094 -0.00392 -0.00166
O29 -0.00348 0.00673 0.00284
O30 -0.00088 0.00509 -0.00029
O31 -0.00201 0.00009 -0.00847
O32 0.00243 -0.00577 -0.01308
O33 -0.00402 -0.00985 -0.00624
O34 0.00213 0.00355 -0.00217
O35 -0.00298 -0.00459 -0.00112
O36 0.00184 -0.00399 0.00377
Si1 -0.00167 0.00523 0.00649
Si2 0.01823 -0.41039 -0.60989
Si3 0.00222 0.00365 -0.00159
Ti1 -0.01218 0.01724 0.02100
Ti2 0.00590 -0.01017 0.00031
Ge1 0.00155 0.00726 -0.00278
Ge2 -0.00592 -0.00535 0.00075
Ge3 0.00513 -0.00757 -0.01008
Zr1 0.01594 -0.02425 0.03414
Zr2 0.03859 0.01749 -0.00307
Ba1 0.01500 0.01585 0.01788
Ba2 -0.02516 -0.01215 0.02242
Ba3 -0.00848 -0.00221 -0.00510
Ba4 -0.00148 -0.00367 -0.01809
Ba5 -0.00491 -0.01263 0.01003
Ba6 0.01529 0.00148 0.02988
Ba7 0.00264 -0.00068 0.00128
Ba8 -0.00091 -0.00037 0.00017
Ba9 -0.00574 0.02353 -0.01135
Ba10 0.00150 0.01866 -0.00653
Ba11 -0.00046 0.00179 0.00265
Ba12 0.00026 0.00213 0.00132
Pb1 0.00070 -0.00574 0.00475
Pb2 0.00028 0.00588 0.00778

Si2 moved by -0.00236 -0.00695 -0.01308
O1 0.00348 -0.00803 0.00188
O2 0.00179 -0.00220 -0.00596
O3 -0.00508 0.00326 0.00742
O4 0.00718 -0.00006 0.00023
O5 0.00026 0.00271 0.00386
O6 -0.00211 -0.00129 0.00085
O7 0.00539 -0.01414 -0.00240
O8 0.10095 -0.06673 -0.23022
O9 0.00932 0.00114 -0.01165
O10 -0.07886 -0.07431 -0.06103
O11 0.05908 -0.24069 -0.14983
O12 -0.05236 0.00636 -0.10560
O13 0.00172 -0.00590 0.00701
O14 -0.00048 0.00221 0.00404
O15 0.00085 -0.00144 0.00052
O16 -0.00594 -0.00037 0.00353
O17 0.00061 -0.00185 -0.00232
O18 0.00686 -0.00440 0.00432
O19 0.00132 0.00814 -0.00683
O20 0.00032 0.00774 0.00025
O21 -0.00544 -0.00754 0.00429
O22 -0.00072 0.00513 0.00757
O23 -0.00029 0.00000 0.00182
O24 -0.00350 0.00288 0.00726
O25 -0.00273 0.00687 -0.00135
O26 -0.00397 0.00339 0.00186
O27 0.00743 0.00542 -0.00104
O28 0.00088 0.00326 -0.00357
O29 0.00721 -0.00944 -0.00610
O30 -0.00246 0.00933 -0.00343
O31 -0.00073 0.00293 0.00489
O32 0.00031 -0.00082 0.00861
O33 0.00222 0.00777 0.00489
O34 -0.00060 -0.00113 0.00379
O35 0.00063 0.01132 0.00488
O36 0.00202 0.00086 -0.00149
Si1 0.00324 -0.00651 -0.01292
Si2 -0.02126 0.40499 0.61280
Si3 -0.00613 -0.00141 0.00907
Ti1 0.01046 -0.01527 -0.01578
Ti2 0.00086 0.00371 -0.00725
Ge1 -0.00595 0.00903 0.00210
Ge2 0.00652 -0.00645 0.00240
Ge3 0.00124 -0.01350 0.00628
Zr1 -0.01873 0.02970 -0.03488
Zr2 -0.03547 -0.02157 0.00286
Ba1 -0.01421 -0.01306 -0.01791
Ba2 0.02456 0.01216 -0.02194
Ba3 0.00850 0.00283 0.00849
Ba4 -0.00030 0.00538 0.01726
Ba5 0.00571 0.01329 -0.01074
Ba6 -0.01608 -0.00198 -0.02923
Ba7 -0.00077 -0.00206 0.00026
Ba8 0.00067 -0.00085 -0.00398
Ba9 0.00616 -0.02440 0.01079
Ba10 -0.00143 -0.02065 0.00759
Ba11 0.00112 -0.00169 -0.00216
Ba12 -0.00116 -0.00127 -0.00214
Pb1 -0.00094 0.00520 -0.00454
Pb2 -0.00113 -0.00596 -0.00738

Si3 moved by 0.01500 0.00001 0.00000
O1 0.00734 -0.00096 -0.00220
O2 -0.00349 0.00457 0.00256
O3 -0.00443 0.00088 -0.00032
O4 0.00211 -0.00025 -0.00030
O5 0.00611 -0.00491 -0.00268
O6 -0.00246 -0.00061 -0.00154
O7 -0.00606 0.00081 -0.00295
O8 -0.00240 -0.00745 -0.00133
O9 0.23909 0.13426 -0.12164
O10 -0.00312 -0.00168 -0.00057
O11 -0.00781 -0.00549 0.00126
O12 -0.00016 -0.00427 0.00175
O13 0.00399 -0.00453 0.00938
O14 -0.00279 0.00093 -0.00020
O15 -0.00998 -0.00314 0.00227
O16 0.01059 0.01016 0.00098
O17 0.09781 -0.06437 -0.05655
O18 -0.00490 0.00730 -0.00240
O19 -0.00098 0.00317 -0.00038
O20 0.00469 0.01020 0.00550
O21 0.00390 0.00168 -0.00066
O22 -0.00351 0.00160 0.00521
O23 -0.00164 0.00274 -0.00074
O24 0.00159 -0.00206 0.00105
O25 -0.00102 -0.00427 0.00324
O26 -0.01106 0.00477 0.00651
O27 -0.00176 -0.00097 0.00150
O28 0.23775 0.14535 0.11536
O29 0.00197 -0.00712 -0.00417
O30 -0.00954 0.00426 -0.00251
O31 -0.00451 0.00284 -0.00232
O32 0.00518 -0.00839 -0.01169
O33 0.00821 0.00843 -0.00132
O34 -0.00772 -0.00074 -0.00140
O35 -0.00630 0.01149 0.00491
O36 0.09105 -0.05241 0.05359
Si1 0.00801 -0.00188 -0.00314
Si2 0.00800 0.00998 -0.00149
Si3 -0.73383 -0.16892 0.01046
Ti1 -0.01646 0.00140 0.00200
Ti2 0.01722 -0.00275 -0.00360
Ge1 -0.00102 0.00505 0.00070
Ge2 0.00160 -0.00973 0.00061
Ge3 0.01489 -0.00040 -0.00135
Zr1 -0.01159 0.01520 0.00012
Zr2 0.00791 -0.01166 0.00027
Ba1 0.00105 0.00284 -0.01612
Ba2 0.00290 -0.00058 0.00139
Ba3 0.03024 -0.00942 0.00892
Ba4 -0.01540 0.00838 0.00478
Ba5 0.00421 0.01568 0.02191
Ba6 0.00341 -0.00225 0.00011
Ba7 0.00403 -0.00191 -0.00040
Ba8 -0.00050 0.00003 0.01350
Ba9 -0.01485 0.00439 -0.00552
Ba10 0.03084 -0.00996 -0.00631
Ba11 0.00363 -0.00203 0.00041
Ba12 0.00063 0.01513 -0.02240
Pb1 0.01422 -0.01925 -0.02089
Pb2 0.01512 -0.01918 0.01882

Si3 moved by -0.01500 -0.00001 0.00000
O1 -0.00433 -0.01240 0.00604
O2 -0.00103 -0.00072 0.00232
O3 0.00291 -0.00120 0.00520
O4 -0.00302 -0.00130 -0.00153
O5 -0.00041 -0.00045 -0.00045
O6 0.00111 -0.00141 -0.00104
O7 0.00753 -0.00042 0.00162
O8 0.00190 0.00453 0.00203
O9 -0.25200 -0.14878 0.12655
O10 0.00214 0.00224 0.00026
O11 0.00704 0.00082 -0.00012
O12 -0.00116 0.00534 -0.00206
O13 -0.00533 0.00626 -0.01027
O14 0.00344 -0.00143 -0.00095
O15 0.00763 0.00211 -0.00312
O16 -0.00907 -0.00927 -0.00051
O17 -0.09588 0.06101 0.05487
O18 0.00623 -0.00923 0.00394
O19 0.00210 -0.00267 0.00078
O20 -0.00517 -0.00263 -0.00439
O21 -0.00235 -0.00057 0.00073
O22 0.00466 -0.00054 -0.00024
O23 0.00290 0.00124 -0.00157
O24 -0.00531 0.00367 -0.00162
O25 0.00195 0.00840 -0.00155
O26 0.00224 0.00362 0.00102
O27 0.00305 0.00282 0.00080
O28 -0.22445 -0.13381 -0.11074
O29 0.00181 0.00442 0.00090
O30 0.00622 0.01007 -0.00124
O31 0.00173 0.00018 -0.00125
O32 -0.00233 0.00164 0.00704
O33 -0.00982 -0.01044 -0.00007
O34 0.00911 0.00306 0.00305
O35 0.00378 -0.00468 -0.00096
O36 -0.08911 0.05281 -0.05491
Si1 -0.00639 0.00056 -0.00322
Si2 -0.00851 -0.00537 0.00006
Si3 0.73076 0.17247 -0.01579
Ti1 0.01461 0.00048 0.00321
Ti2 -0.01040 -0.00376 -0.00342
Ge1 -0.00335 0.01119 -0.00133
Ge2 -0.00102 -0.00202 0.00259
Ge3 -0.00859 -0.02059 -0.00244
Zr1 0.00874 -0.00968 -0.00071
Zr2 -0.00477 0.00756 -0.00063
Ba1 -0.00049 -0.00035 0.01596
Ba2 -0.00319 0.00075 -0.00106
Ba3 -0.02970 0.00984 -0.00538
Ba4 0.01379 -0.00657 -0.00560
Ba5 -0.00349 -0.01518 -0.02292
Ba6 -0.00392 0.00171 0.00105
Ba7 -0.00216 -0.00082 0.00198
Ba8 0.00024 -0.00121 -0.01721
Ba9 0.01525 -0.00523 0.00477
Ba10 -0.03129 0.00813 0.00754
Ba11 -0.00296 0.00214 0.00007
Ba12 -0.00157 -0.01412 0.02130
Pb1 -0.01447 0.01866 0.02107
Pb2 -0.01585 0.01916 -0.01848

Si3 moved by 0.00477 0.01422 0.00000
O1 0.00853 -0.00389 0.00843
O2 0.00036 -0.00011 0.00231
O3 -0.00142 0.00098 0.00243
O4 -0.00125 -0.00226 0.00198
O5 0.00305 -0.00374 -0.00012
O6 -0.00025 -0.00178 0.00094
O7 -0.00221 0.00240 -0.00269
O8 -0.00557 -0.00830 -0.00153
O9 0.20324 0.19316 -0.12258
O10 -0.00128 -0.00439 -0.00001
O11 -0.00676 -0.00497 0.00167
O12 -0.00339 -0.00472 0.00229
O13 -0.00298 0.00287 -0.01013
O14 -0.00048 -0.00117 -0.00209
O15 0.00794 0.00453 -0.00427
O16 -0.00265 -0.00682 -0.00433
O17 -0.02707 0.09912 0.04784
O18 0.00585 -0.00751 0.00313
O19 0.00311 -0.00138 0.00012
O20 0.00671 0.00746 -0.00479
O21 0.00047 -0.00036 -0.00268
O22 -0.00045 0.00168 0.00277
O23 0.00105 0.00142 -0.00320
O24 -0.00155 -0.00049 -0.00131
O25 -0.00489 -0.00597 0.00362
O26 -0.00834 0.00677 0.00629
O27 -0.00049 -0.00369 0.00102
O28 0.21372 0.20618 0.12244
O29 -0.00102 -0.00731 -0.00524
O30 -0.00962 0.00517 -0.00299
O31 -0.00178 0.00041 -0.00025
O32 -0.00038 -0.00263 0.00645
O33 -0.00367 -0.00750 0.00374
O34 0.00907 0.00531 0.00395
O35 0.00406 -0.00267 -0.00016
O36 -0.02006 0.09166 -0.04677
Si1 0.00188 0.00023 -0.00325
Si2 0.00809 0.01103 -0.00254
Si3 -0.39686 -0.67682 -0.00250
Ti1 0.00469 0.01050 0.00200
Ti2 -0.00166 -0.01227 -0.00391
Ge1 -0.00381 0.01258 -0.00404
Ge2 -0.00151 -0.00215 0.00524
Ge3 0.01634 0.00124 -0.00032
Zr1 0.00168 0.00287 0.00082
Zr2 -0.00359 0.00628 -0.00029
Ba1 0.00405 -0.00009 -0.01737
Ba2 -0.00022 0.00098 -0.00189
Ba3 0.00316 -0.01185 -0.00172
Ba4 -0.00330 0.04221 -0.00678
Ba5 0.01476 -0.00116 0.02152
Ba6 -0.00074 0.00189 0.00118
Ba7 0.00125 -0.00040 0.00308
Ba8 0.00291 -0.00340 0.01570
Ba9 -0.00537 0.04344 0.00662
Ba10 0.00569 -0.01291 0.00297
Ba11 0.00011 0.00230 -0.00032
Ba12 0.01398 -0.00115 -0.02362
Pb1 -0.01022 0.01987 0.02175
Pb2 -0.01091 0.01932 -0.01861

Si3 moved by -0.00477 -0.01422 0.00000
O1 -0.00559 -0.00952 -0.00459
O2 -0.00490 0.00394 0.00256
O3 -0.00011 -0.00130 0.00250
O4 0.00031 0.00070 -0.00384
O5 0.00263 -0.00158 -0.00297
O6 -0.00113 -0.00023 -0.00354
O7 0.00367 -0.00205 0.00131
O8 0.00515 0.00537 0.00224
O9 -0.21989 -0.20394 0.12798
O10 0.00034 0.00489 -0.00030
O11 0.00598 0.00018 -0.00052
O12 0.00213 0.00578 -0.00263
O13 0.00163 -0.00116 0.00923
O14 0.00111 0.00067 0.00097
O15 -0.01026 -0.00557 0.00335
O16 0.00421 0.00778 0.00487
O17 0.02948 -0.10042 -0.04841
O18 -0.00457 0.00555 -0.00160
O19 -0.00196 0.00190 0.00027
O20 -0.00713 0.00016 0.00591
O21 0.00111 0.00149 0.00272
O22 0.00161 -0.00062 0.00225
O23 0.00022 0.00256 0.00087
O24 -0.00216 0.00207 0.00078
O25 0.00575 0.01010 -0.00191
O26 -0.00047 0.00166 0.00120
O27 0.00175 0.00559 0.00127
O28 -0.19525 -0.19678 -0.11621
O29 0.00475 0.00461 0.00193
O30 0.00632 0.00928 -0.00073
O31 -0.00098 0.00260 -0.00330
O32 0.00324 -0.00410 -0.01109
O33 0.00202 0.00541 -0.00507
O34 -0.00771 -0.00299 -0.00236
O35 -0.00651 0.00952 0.00409
O36 0.02178 -0.09312 0.04663
Si1 -0.00026 -0.00155 -0.00315
Si2 -0.00872 -0.00630 0.00116
Si3 0.39213 0.67855 -0.00739
Ti1 -0.00654 -0.00862 0.00314
Ti2 0.00848 0.00577 -0.00306
Ge1 -0.00053 0.00366 0.00343
Ge2 0.00206 -0.00962 -0.00203
Ge3 -0.00990 -0.02237 -0.00343
Zr1 -0.00453 0.00264 -0.00134
Zr2 0.00672 -0.01038 -0.00007
Ba1 -0.00354 0.00265 0.01718
Ba2 -0.00009 -0.00079 0.00223
Ba3 -0.00320 0.01250 0.00510
Ba4 0.00178 -0.04136 0.00615
Ba5 -0.01415 0.00186 -0.02250
Ba6 0.00020 -0.00239 -0.00002
Ba7 0.00063 -0.00235 -0.00149
Ba8 -0.00312 0.00217 -0.01945
Ba9 0.00561 -0.04330 -0.00715
Ba10 -0.00555 0.01088 -0.00190
Ba11 0.00060 -0.00223 0.00078
Ba12 -0.01478 0.00198 0.02252
Pb1 0.01013 -0.02032 -0.02157
Pb2 0.01002 -0.01947 0.01897

Si3 moved by 0.00236 0.00695 0.01308
O1 -0.00041 0.00390 -0.00276
O2 -0.00376 0.00465 0.00529
O3 -0.00313 0.00060 0.00083
O4 0.00166 0.00228 -0.00246
O5 0.00422 -0.00234 -0.00544
O6 -0.00120 0.00127 -0.00413
O7 -0.00093 0.00041 0.00113
O8 -0.00161 -0.00186 0.00369
O9 -0.00207 0.01885 0.05568
O10 0.00156 -0.00119 0.00118
O11 0.00074 -0.00163 0.00058
O12 -0.00184 0.00062 -0.00095
O13 -0.00250 0.00162 -0.01353
O14 0.00012 -0.00208 -0.00417
O15 0.00894 0.00266 -0.00550
O16 -0.00461 -0.00952 -0.00280
O17 -0.06257 0.11154 0.12154
O18 0.00775 -0.01024 0.00534
O19 0.00437 -0.00423 0.00290
O20 0.00867 -0.00299 -0.00992
O21 -0.00186 -0.00376 -0.00410
O22 0.00214 0.00109 0.00080
O23 0.00163 -0.00089 -0.00603
O24 -0.00264 -0.00065 -0.00536
O25 -0.00307 -0.00549 0.00706
O26 -0.00636 0.00666 0.00825
O27 -0.00285 -0.00237 0.00246
O28 0.20696 0.17980 0.17507
O29 0.00026 -0.00811 -0.00625
O30 -0.01003 0.00456 -0.00318
O31 -0.00200 0.00251 -0.00385
O32 0.00146 -0.00315 -0.00669
O33 0.00218 0.00313 0.00051
O34 -0.00173 0.00210 -0.00093
O35 -0.00396 0.00742 0.00545
O36 0.04252 -0.01999 0.08606
Si1 0.00119 -0.00044 0.00117
Si2 -0.00054 0.00031 -0.00280
Si3 -0.19978 -0.33509 -0.48094
Ti1 0.00090 0.00576 0.00270
Ti2 0.00127 -0.00756 -0.00448
Ge1 -0.00008 0.00049 0.00264
Ge2 -0.00332 0.00558 0.00823
Ge3 0.01769 0.00426 -0.00264
Zr1 -0.00012 0.00375 0.01161
Zr2 -0.00042 0.00171 -0.01075
Ba1 -0.00627 -0.00531 0.00920
Ba2 0.00044 -0.00024 0.00208
Ba3 0.00674 -0.01200 -0.00792
Ba4 0.00357 0.01195 -0.01321
Ba5 0.02598 0.01478 0.02206
Ba6 -0.00160 0.00045 0.00172
Ba7 0.00061 0.00002 0.00482
Ba8 0.00997 0.00368 0.02553
Ba9 -0.00869 0.03088 -0.00739
Ba10 -0.00319 -0.00088 -0.00590
Ba11 0.00156 0.00128 0.00077
Ba12 -0.01326 -0.01576 0.00252
Pb1 -0.01515 0.02743 0.03198
Pb2 0.00647 -0.01021 0.01318

Si3 moved by -0.00236 -0.00695 -0.01308
O1 0.00338 -0.01718 0.00666
O2 -0.00078 -0.00080 -0.00038
O3 0.00159 -0.00091 0.00411
O4 -0.00260 -0.00383 0.00062
O5 0.00146 -0.00297 0.00231
O6 -0.00016 -0.00328 0.00153
O7 0.00240 -0.00005 -0.00253
O8 0.00112 -0.00109 -0.00304
O9 0.00465 -0.01893 -0.06389
O10 -0.00253 0.00171 -0.00149
O11 -0.00152 -0.00314 0.00060
O12 0.00056 0.00041 0.00068
O13 0.00114 0.00008 0.01276
O14 0.00049 0.00160 0.00304
O15 -0.01130 -0.00372 0.00459
O16 0.00618 0.01052 0.00326
O17 0.07102 -0.12046 -0.12720
O18 -0.00643 0.00826 -0.00383
O19 -0.00318 0.00467 -0.00244
O20 -0.00894 0.01042 0.01089
O21 0.00340 0.00481 0.00416
O22 -0.00095 -0.00002 0.00422
O23 -0.00031 0.00483 0.00369
O24 -0.00108 0.00230 0.00475
O25 0.00399 0.00973 -0.00542
O26 -0.00239 0.00173 -0.00081
O27 0.00417 0.00426 -0.00016
O28 -0.18645 -0.16750 -0.17215
O29 0.00346 0.00544 0.00306
O30 0.00681 0.00988 -0.00048
O31 -0.00075 0.00051 0.00028
O32 0.00135 -0.00358 0.00215
O33 -0.00384 -0.00517 -0.00193
O34 0.00320 0.00024 0.00253
O35 0.00149 -0.00059 -0.00155
O36 -0.03913 0.01823 -0.08408
Si1 0.00042 -0.00089 -0.00759
Si2 -0.00001 0.00442 0.00138
Si3 0.16596 0.33108 0.49108
Ti1 -0.00274 -0.00396 0.00255
Ti2 0.00549 0.00109 -0.00243
Ge1 -0.00426 0.01573 -0.00326
Ge2 0.00382 -0.01716 -0.00499
Ge3 -0.01144 -0.02551 -0.00119
Zr1 -0.00268 0.00180 -0.01233
Zr2 0.00352 -0.00578 0.01035
Ba1 0.00672 0.00772 -0.00938
Ba2 -0.00075 0.00044 -0.00177
Ba3 -0.00678 0.01267 0.01126
Ba4 -0.00514 -0.01022 0.01248
Ba5 -0.02581 -0.01443 -0.02327
Ba6 0.00106 -0.00097 -0.00053
Ba7 0.00126 -0.00277 -0.00327
Ba8 -0.00997 -0.00483 -0.02911
Ba9 0.00910 -0.03130 0.00651
Ba10 0.00330 -0.00117 0.00691
Ba11 -0.00087 -0.00120 -0.00028
Ba12 0.01243 0.01673 -0.00330
Pb1 0.01515 -0.02804 -0.03171
Pb2 -0.00727 0.01016 -0.01268

Ti1 moved by 0.01500 0.00001 0.00000
O1 0.00132 -0.00597 0.00729
O2 -0.00649 0.00449 0.00471
O3 -0.00659 0.00164 0.00263
O4 0.00383 0.00209 -0.00083
O5 0.08789 -0.06712 -0.07291
O6 -0.00513 0.00513 0.00067
O7 -0.00346 0.00722 -0.00210
O8 0.00494 0.01136 0.02063
O9 0.00518 -0.00419 -0.00304
O10 -0.00788 0.00042 0.00323
O11 -0.00300 -0.00032 0.00308
O12 0.00393 -0.00234 0.00578
O13 0.00491 -0.01384 0.01242
O14 -0.01298 0.00492 0.00730
O15 -0.00600 -0.00046 -0.00059
O16 0.03375 -0.00144 0.00001
O17 0.00491 -0.01225 -0.00673
O18 -0.01660 0.00525 -0.00883
O19 -0.00353 0.00280 -0.00186
O20 -0.00044 0.00466 -0.00463
O21 0.00525 0.00351 -0.00041
O22 -0.00547 0.00223 0.00189
O23 -0.00378 0.00818 -0.00322
O24 0.07872 -0.06194 0.06314
O25 0.00669 0.01489 -0.01838
O26 -0.00867 0.01173 0.00542
O27 -0.00750 0.00108 -0.00207
O28 0.00656 -0.00314 -0.00242
O29 0.00664 -0.00468 -0.00847
O30 -0.00390 0.00873 -0.00356
O31 -0.01547 0.00675 -0.00975
O32 0.00686 -0.01872 -0.01642
O33 0.03128 -0.00374 -0.00149
O34 -0.00441 0.00136 0.00099
O35 -0.01861 0.00988 0.01301
O36 0.00808 -0.01457 0.00944
Si1 0.01451 -0.01043 -0.00236
Si2 0.00710 0.00080 -0.01410
Si3 -0.01752 0.01226 0.00272
Ti1 -0.33370 0.10433 0.01102
Ti2 0.01610 -0.01133 -0.00351
Ge1 0.00320 -0.00095 -0.00978
Ge2 0.00540 -0.01491 0.01067
Ge3 0.01140 -0.01386 0.01060
Zr1 -0.01954 0.01549 0.00018
Zr2 0.02130 -0.01344 -0.00049
Ba1 -0.00413 0.00921 0.01620
Ba2 0.00480 -0.00101 0.00046
Ba3 0.00386 -0.00013 0.00205
Ba4 -0.00773 0.00785 0.01775
Ba5 -0.01358 -0.00614 -0.00432
Ba6 0.04147 -0.02374 -0.00280
Ba7 0.00578 -0.00226 0.00069
Ba8 -0.00460 0.00785 -0.01758
Ba9 -0.00670 0.00680 -0.01835
Ba10 0.00382 -0.00125 0.00011
Ba11 0.04358 -0.02312 0.00306
Ba12 -0.01505 -0.00445 0.00341
Pb1 0.03931 0.02851 -0.00613
Pb2 0.04012 0.03033 0.00656

Ti1 moved by -0.01500 -0.00001 0.00000
O1 0.00173 -0.00752 -0.00341
O2 0.00200 -0.00069 0.00012
O3 0.00510 -0.00196 0.00232
O4 -0.00480 -0.00373 -0.00105
O5 -0.08174 0.05917 0.06720
O6 0.00384 -0.00718 -0.00322
O7 0.00487 -0.00687 0.00070
O8 -0.00547 -0.01452 -0.02023
O9 -0.00543 0.00233 -0.00294
O10 0.00692 0.00008 -0.00360
O11 0.00222 -0.00447 -0.00195
O12 -0.00521 0.00340 -0.00613
O13 -0.00620 0.01551 -0.01322
O14 0.01364 -0.00548 -0.00843
O15 0.00353 -0.00072 -0.00026
O16 -0.02655 0.00594 0.00097
O17 -0.00526 0.01323 0.00897
O18 0.01787 -0.00719 0.01032
O19 0.00464 -0.00225 0.00221
O20 -0.00008 0.00303 0.00580
O21 -0.00364 -0.00231 0.00043
O22 0.00659 -0.00116 0.00314
O23 0.00497 -0.00419 0.00094
O24 -0.08291 0.06604 -0.06603
O25 -0.00576 -0.01052 0.01975
O26 -0.00008 -0.00329 0.00204
O27 0.00878 0.00083 0.00431
O28 -0.00470 0.00250 -0.00282
O29 -0.00289 0.00198 0.00516
O30 0.00058 0.00571 -0.00018
O31 0.01269 -0.00368 0.00620
O32 -0.00404 0.01202 0.01188
O33 -0.03919 -0.00213 0.00072
O34 0.00591 0.00109 0.00066
O35 0.01614 -0.00303 -0.00910
O36 -0.00417 0.01141 -0.00708
Si1 -0.01289 0.00912 -0.00413
Si2 -0.00771 0.00395 0.01284
Si3 0.01356 -0.01003 0.00478
Ti1 0.33259 -0.10210 -0.00168
Ti2 -0.00928 0.00483 -0.00345
Ge1 -0.00770 0.01738 0.00925
Ge2 -0.00471 0.00297 -0.00740
Ge3 -0.00500 -0.00729 -0.01428
Zr1 0.01669 -0.00999 -0.00080
Zr2 -0.01816 0.00934 0.00029
Ba1 0.00481 -0.00664 -0.01651
Ba2 -0.00511 0.00118 -0.00014
Ba3 -0.00389 0.00079 0.00135
Ba4 0.00610 -0.00605 -0.01837
Ba5 0.01432 0.00667 0.00352
Ba6 -0.04268 0.02377 0.00394
Ba7 -0.00389 -0.00047 0.00087
Ba8 0.00424 -0.00910 0.01373
Ba9 0.00710 -0.00762 0.01783
Ba10 -0.00370 -0.00080 0.00099
Ba11 -0.04219 0.02269 -0.00262
Ba12 0.01415 0.00548 -0.00433
Pb1 -0.03917 -0.02865 0.00632
Pb2 -0.04132 -0.03080 -0.00620

Ti1 moved by 0.00477 0.01422 0.00000
O1 0.00220 -0.00737 -0.00634
O2 -0.00221 0.00177 -0.00017
O3 -0.00079 0.00262 0.00103
O4 -0.00219 -0.00486 -0.00557
O5 -0.02858 0.10685 0.07329
O6 0.00410 -0.00630 -0.00323
O7 0.00623 -0.00588 0.00088
O8 0.01626 -0.00418 -0.02403
O9 -0.00064 -0.00634 -0.00484
O10 0.00510 0.00569 -0.00286
O11 0.00191 -0.00517 -0.00361
O12 -0.00018 0.00307 -0.00778
O13 -0.00118 -0.01474 0.01218
O14 -0.00882 0.00717 0.00787
O15 -0.00234 -0.00612 -0.00056
O16 0.01009 0.03214 0.00034
O17 0.00056 -0.01371 -0.00532
O18 -0.01142 0.00617 -0.01116
O19 0.00074 -0.00020 0.00324
O20 0.00060 0.00275 0.00922
O21 -0.00121 -0.00404 0.00479
O22 0.00061 0.00338 0.00422
O23 0.00577 -0.00360 0.00094
O24 -0.03685 0.11093 -0.07479
O25 0.01551 -0.00102 0.02342
O26 0.00167 -0.00249 0.00151
O27 0.00746 0.00722 0.00381
O28 0.00002 -0.00649 -0.00076
O29 0.00141 0.00125 0.00786
O30 0.00028 0.00486 0.00162
O31 -0.01007 0.00909 -0.00987
O32 0.00088 -0.01784 -0.01458
O33 0.01122 0.03170 -0.00021
O34 -0.00022 -0.00406 0.00090
O35 -0.01324 0.00981 0.01357
O36 0.00238 -0.01578 0.00705
Si1 0.00564 -0.01316 -0.00291
Si2 -0.01125 0.00227 0.01494
Si3 -0.00650 0.01407 0.00366
Ti1 -0.00859 -0.35591 0.00077
Ti2 0.00007 0.01007 -0.00321
Ge1 -0.00663 0.01693 0.01261
Ge2 -0.00457 0.00346 -0.01186
Ge3 -0.00857 -0.00822 -0.01742
Zr1 0.00081 0.01513 -0.00174
Zr2 0.00421 -0.01801 0.00010
Ba1 0.00618 -0.00776 0.01449
Ba2 -0.00056 0.00207 0.00297
Ba3 0.00003 0.00358 0.00382
Ba4 0.00507 0.00068 0.02296
Ba5 -0.00583 0.04599 0.00251
Ba6 -0.01286 -0.01318 0.00521
Ba7 0.00028 0.00063 -0.00251
Ba8 0.00652 -0.00892 -0.01797
Ba9 0.00589 0.00001 -0.02182
Ba10 -0.00052 0.00224 -0.00119
Ba11 -0.01035 -0.01360 -0.00383
Ba12 -0.00610 0.04592 -0.00163
Pb1 0.03717 0.02988 -0.00571
Pb2 0.03541 0.02957 0.00568

Ti1 moved by -0.00477 -0.01422 0.00000
O1 0.00082 -0.00613 0.01021
O2 -0.00231 0.00204 0.00503
O3 -0.00071 -0.00294 0.00389
O4 0.00120 0.00325 0.00374
O5 0.03695 -0.11409 -0.07979
O6 -0.00543 0.00420 0.00067
O7 -0.00478 0.00626 -0.00228
O8 -0.01652 0.00120 0.02440
O9 0.00040 0.00450 -0.00118
O10 -0.00602 -0.00516 0.00253
O11 -0.00267 0.00038 0.00474
O12 -0.00110 -0.00202 0.00744
O13 -0.00014 0.01641 -0.01292
O14 0.00947 -0.00768 -0.00903
O15 -0.00018 0.00499 -0.00028
O16 -0.00366 -0.02758 0.00061
O17 -0.00092 0.01467 0.00750
O18 0.01269 -0.00807 0.01269
O19 0.00038 0.00074 -0.00286
O20 -0.00110 0.00495 -0.00805
O21 0.00284 0.00521 -0.00472
O22 0.00051 -0.00231 0.00078
O23 -0.00453 0.00765 -0.00322
O24 0.03034 -0.10711 0.07082
O25 -0.01478 0.00517 -0.02203
O26 -0.01046 0.01089 0.00596
O27 -0.00623 -0.00534 -0.00154
O28 0.00183 0.00584 -0.00452
O29 0.00234 -0.00394 -0.01117
O30 -0.00361 0.00958 -0.00537
O31 0.00730 -0.00606 0.00628
O32 0.00196 0.01113 0.01009
O33 -0.01813 -0.03734 -0.00069
O34 0.00177 0.00646 0.00076
O35 0.01077 -0.00301 -0.00962
O36 0.00153 0.01263 -0.00477
Si1 -0.00402 0.01183 -0.00354
Si2 0.01059 0.00248 -0.01622
Si3 0.00253 -0.01184 0.00390
Ti1 0.00723 0.35746 0.01062
Ti2 0.00675 -0.01657 -0.00376
Ge1 0.00223 -0.00047 -0.01317
Ge2 0.00516 -0.01541 0.01509
Ge3 0.01503 -0.01296 0.01376
Zr1 -0.00366 -0.00961 0.00106
Zr2 -0.00106 0.01391 -0.00041
Ba1 -0.00556 0.01040 -0.01475
Ba2 0.00023 -0.00187 -0.00266
Ba3 -0.00005 -0.00293 -0.00040
Ba4 -0.00661 0.00105 -0.02354
Ba5 0.00638 -0.04457 -0.00325
Ba6 0.01249 0.01262 -0.00414
Ba7 0.00162 -0.00339 0.00407
Ba8 -0.00682 0.00758 0.01415
Ba9 -0.00558 -0.00075 0.02127
Ba10 0.00062 -0.00426 0.00231
Ba11 0.01085 0.01372 0.00420
Ba12 0.00538 -0.04581 0.00073
Pb1 -0.03694 -0.03024 0.00589
Pb2 -0.03661 -0.02974 -0.00533

Ti1 moved by 0.00236 0.00695 0.01308
O1 0.00334 -0.01097 -0.00915
O2 -0.00092 -0.00073 -0.00281
O3 0.00203 0.00118 0.00079
O4 -0.00375 -0.00715 -0.00607
O5 -0.07291 0.14173 0.18766
O6 0.00529 -0.00815 -0.00334
O7 0.00430 -0.00404 0.00220
O8 0.02080 -0.02182 -0.02154
O9 -0.00043 -0.00566 -0.00720
O10 0.00837 0.00395 -0.00413
O11 0.00247 -0.00764 -0.00697
O12 -0.00081 0.00221 -0.01194
O13 0.00075 -0.00793 0.00763
O14 -0.00537 0.00561 0.00640
O15 -0.00186 -0.00360 -0.00005
O16 0.00802 0.01807 0.02660
O17 0.00004 -0.00900 -0.00167
O18 -0.00792 0.00236 -0.00423
O19 -0.00064 0.00248 -0.00225
O20 -0.00130 0.00725 -0.00199
O21 0.00232 0.00259 -0.00047
O22 -0.00261 0.00230 0.00233
O23 -0.00041 0.00360 -0.00120
O24 0.04010 -0.03556 0.10894
O25 -0.00334 0.01967 0.00551
O26 -0.00366 0.00394 0.00626
O27 -0.00395 0.00208 -0.00030
O28 0.00145 -0.00036 -0.00518
O29 0.00281 -0.00064 -0.00634
O30 -0.00228 0.00930 -0.00463
O31 -0.00439 0.00308 -0.00311
O32 -0.00044 -0.00971 -0.00605
O33 0.00188 0.01351 0.02565
O34 0.00028 -0.00095 0.00134
O35 -0.00485 0.00671 0.00836
O36 0.00247 -0.00578 0.00469
Si1 0.00351 -0.00700 -0.00432
Si2 -0.01645 0.00549 0.02577
Si3 -0.00479 0.00720 0.00402
Ti1 -0.00516 -0.17475 -0.36864
Ti2 0.00222 0.00264 -0.00779
Ge1 -0.00916 0.02284 0.01681
Ge2 0.00250 -0.01136 0.00523
Ge3 0.00930 -0.01484 0.01012
Zr1 -0.00068 0.00936 0.00538
Zr2 0.00363 -0.00934 0.00236
Ba1 0.01770 0.00557 0.02857
Ba2 -0.00197 0.00096 0.00366
Ba3 -0.00110 0.00146 0.00399
Ba4 0.01328 0.01135 0.02644
Ba5 -0.00496 0.01740 -0.01112
Ba6 -0.00113 -0.00523 -0.01002
Ba7 0.00236 -0.00012 0.00159
Ba8 -0.01145 -0.01439 0.01196
Ba9 -0.00832 -0.00972 0.00321
Ba10 0.00117 0.00066 0.00101
Ba11 -0.01002 -0.00781 -0.01473
Ba12 -0.00104 0.02862 -0.01336
Pb1 0.02448 0.01943 -0.00476
Pb2 0.01116 0.00964 0.00088

Ti1 moved by -0.00236 -0.00695 -0.01308
O1 -0.00038 -0.00250 0.01310
O2 -0.00363 0.00457 0.00767
O3 -0.00357 -0.00150 0.00411
O4 0.00279 0.00559 0.00419
O5 0.08840 -0.15885 -0.20256
O6 -0.00661 0.00607 0.00075
O7 -0.00285 0.00441 -0.00355
O8 -0.02091 0.01864 0.02216
O9 0.00018 0.00370 0.00123
O10 -0.00918 -0.00335 0.00377
O11 -0.00319 0.00283 0.00808
O12 -0.00044 -0.00111 0.01146
O13 -0.00201 0.00956 -0.00835
O14 0.00598 -0.00610 -0.00754
O15 -0.00068 0.00245 -0.00080
O16 -0.00521 -0.01646 -0.02611
O17 -0.00036 0.00983 0.00383
O18 0.00904 -0.00420 0.00569
O19 0.00173 -0.00190 0.00259
O20 0.00076 0.00040 0.00311
O21 -0.00066 -0.00136 0.00049
O22 0.00373 -0.00124 0.00266
O23 0.00158 0.00049 -0.00113
O24 -0.04424 0.03934 -0.11047
O25 0.00423 -0.01522 -0.00391
O26 -0.00513 0.00448 0.00122
O27 0.00518 -0.00016 0.00258
O28 0.00043 -0.00033 -0.00006
O29 0.00096 -0.00205 0.00299
O30 -0.00106 0.00514 0.00089
O31 0.00154 -0.00002 -0.00055
O32 0.00329 0.00291 0.00140
O33 -0.00434 -0.01643 -0.02729
O34 0.00123 0.00336 0.00031
O35 0.00227 0.00013 -0.00435
O36 0.00146 0.00250 -0.00230
Si1 -0.00183 0.00562 -0.00206
Si2 0.01557 -0.00068 -0.02670
Si3 0.00073 -0.00481 0.00343
Ti1 -0.00733 0.18612 0.38693
Ti2 0.00464 -0.00915 0.00081
Ge1 0.00485 -0.00654 -0.01738
Ge2 -0.00181 -0.00065 -0.00183
Ge3 -0.00280 -0.00638 -0.01376
Zr1 -0.00230 -0.00387 -0.00590
Zr2 -0.00041 0.00508 -0.00268
Ba1 -0.01744 -0.00300 -0.02922
Ba2 0.00166 -0.00079 -0.00330
Ba3 0.00110 -0.00079 -0.00059
Ba4 -0.01456 -0.00940 -0.02667
Ba5 0.00558 -0.01665 0.01013
Ba6 0.00089 0.00454 0.01101
Ba7 -0.00043 -0.00264 -0.00001
Ba8 0.01119 0.01327 -0.01580
Ba9 0.00856 0.00885 -0.00397
Ba10 -0.00104 -0.00264 0.00007
Ba11 0.01069 0.00783 0.01515
Ba12 0.00009 -0.02781 0.01261
Pb1 -0.02425 -0.01971 0.00481
Pb2 -0.01168 -0.00942 -0.00040

Ti2 moved by 0.01500 0.00001 0.00000
O1 -0.00062 -0.00517 0.00009
O2 0.00266 -0.00155 -0.00421
O3 0.00476 -0.00318 0.00255
O4 -0.00850 -0.00068 -0.00401
O5 -0.00151 0.00453 0.00013
O6 0.00518 0.01117 -0.01967
O7 0.08205 -0.06856 0.07202
O8 -0.00425 0.00429 -0.00185
O9 -0.00618 0.00108 -0.00332
O10 0.00326 0.00256 -0.00010
O11 -0.00081 -0.00113 -0.00419
O12 -0.00461 0.00295 -0.00210
O13 -0.01796 0.00751 -0.01109
O14 0.00596 -0.01315 -0.00889
O15 0.02558 -0.00656 -0.00031
O16 -0.00400 0.00079 -0.00001
O17 -0.01381 0.00594 0.00958
O18 0.00682 -0.01581 0.01386
O19 0.00549 -0.00349 0.00680
O20 -0.00282 0.00536 0.00243
O21 -0.00764 0.00058 0.00329
O22 0.00621 -0.00187 0.00229
O23 0.00636 0.01522 0.01800
O24 -0.00634 0.00823 -0.00195
O25 -0.00407 0.00825 0.00277
O26 0.07431 -0.05446 -0.05872
O27 0.00503 0.00381 0.00161
O28 -0.00497 0.00147 -0.00206
O29 -0.00225 0.00103 0.00056
O30 -0.00162 0.00760 0.00367
O31 0.00454 -0.01146 0.00641
O32 -0.01570 0.00324 0.00871
O33 -0.00617 -0.00089 -0.00050
O34 0.03035 -0.00273 0.00093
O35 0.00424 -0.01215 -0.01207
O36 -0.01229 0.00374 -0.00663
Si1 -0.01497 0.01020 -0.00387
Si2 0.00293 -0.00445 0.00518
Si3 0.01183 -0.00887 0.00418
Ti1 0.01177 -0.00684 0.00307
Ti2 -0.31497 0.10468 -0.01485
Ge1 0.00553 0.00520 0.01242
Ge2 0.00849 -0.00834 -0.01128
Ge3 0.00862 -0.01981 -0.01201
Zr1 0.01872 -0.00847 -0.00009
Zr2 -0.01608 0.01155 -0.00017
Ba1 0.00412 0.00091 -0.00055
Ba2 -0.00680 0.00748 -0.01853
Ba3 -0.00542 0.00882 -0.01366
Ba4 0.00401 -0.00015 -0.00060
Ba5 0.04168 -0.02322 -0.00200
Ba6 -0.01372 -0.00639 -0.00275
Ba7 -0.00589 0.00562 0.01867
Ba8 0.00381 -0.00098 -0.00138
Ba9 0.00526 -0.00134 -0.00027
Ba10 -0.00327 0.00704 0.01809
Ba11 -0.01436 -0.00523 0.00421
Ba12 0.04328 -0.02292 0.00220
Pb1 0.03871 0.02923 -0.00636
Pb2 0.04004 0.02980 0.00630

Ti2 moved by -0.01500 -0.00001 0.00000
O1 0.00363 -0.00831 0.00391
O2 -0.00717 0.00538 0.00914
O3 -0.00628 0.00282 0.00239
O4 0.00758 -0.00092 0.00223
O5 0.00718 -0.00987 -0.00323
O6 -0.00650 -0.01342 0.01743
O7 -0.08045 0.06662 -0.07112
O8 0.00379 -0.00726 0.00252
O9 0.00597 -0.00291 -0.00268
O10 -0.00427 -0.00208 -0.00017
O11 0.00006 -0.00366 0.00543
O12 0.00333 -0.00191 0.00185
O13 0.01664 -0.00575 0.01028
O14 -0.00527 0.01261 0.00766
O15 -0.03367 0.00190 -0.00102
O16 0.00568 0.00027 0.00046
O17 0.01350 -0.00495 -0.00743
O18 -0.00558 0.01394 -0.01237
O19 -0.00437 0.00403 -0.00636
O20 0.00233 0.00233 -0.00116
O21 0.00919 0.00058 -0.00317
O22 -0.00506 0.00296 0.00273
O23 -0.00510 -0.01100 -0.01998
O24 0.00265 -0.00664 0.00141
O25 0.00495 -0.00407 -0.00111
O26 -0.08352 0.06533 0.06856
O27 -0.00370 -0.00187 0.00073
O28 0.00680 -0.00214 -0.00319
O29 0.00599 -0.00372 -0.00378
O30 -0.00173 0.00685 -0.00730
O31 -0.00736 0.01451 -0.01005
O32 0.01854 -0.01002 -0.01327
O33 0.00443 -0.00129 -0.00091
O34 -0.02314 0.00846 0.00032
O35 -0.00669 0.01892 0.01596
O36 0.01615 -0.00691 0.00889
Si1 0.01658 -0.01151 -0.00254
Si2 -0.00354 0.00924 -0.00669
Si3 -0.01580 0.01110 0.00340
Ti1 -0.01361 0.00872 0.00215
Ti2 0.32195 -0.11113 0.00369
Ge1 -0.00997 0.01116 -0.01321
Ge2 -0.00784 -0.00355 0.01431
Ge3 -0.00216 -0.00140 0.00807
Zr1 -0.02157 0.01398 -0.00065
Zr2 0.01920 -0.01565 -0.00016
Ba1 -0.00358 0.00166 0.00027
Ba2 0.00647 -0.00722 0.01864
Ba3 0.00553 -0.00815 0.01708
Ba4 -0.00561 0.00187 -0.00020
Ba5 -0.04025 0.02335 0.00136
Ba6 0.01322 0.00603 0.00399
Ba7 0.00780 -0.00844 -0.01730
Ba8 -0.00404 -0.00026 -0.00244
Ba9 -0.00487 0.00062 -0.00046
Ba10 0.00324 -0.00909 -0.01695
Ba11 0.01501 0.00515 -0.00365
Ba12 -0.04495 0.02434 -0.00300
Pb1 -0.03928 -0.03017 0.00658
Pb2 -0.04046 -0.02940 -0.00592

Ti2 moved by 0.00477 0.01422 0.00000
O1 0.00339 -0.00932 0.00573
O2 -0.00284 0.00453 0.01189
O3 -0.00158 -0.00618 0.00454
O4 0.00658 0.00548 0.00191
O5 0.00885 -0.00932 -0.00372
O6 0.01435 -0.00419 0.02133
O7 -0.03505 0.11336 -0.08126
O8 0.00446 -0.00655 0.00286
O9 -0.00045 0.00157 -0.00144
O10 -0.00212 -0.00340 0.00414
O11 0.00061 -0.00361 0.00859
O12 -0.00062 0.00027 0.00257
O13 -0.01283 0.00806 -0.01242
O14 0.00117 -0.01426 -0.00667
O15 0.00542 0.02811 -0.00165
O16 -0.00031 -0.00500 0.00020
O17 -0.00946 0.00806 0.00978
O18 0.00008 -0.01616 0.01273
O19 0.00020 0.00381 -0.00949
O20 0.00209 0.00145 -0.00299
O21 0.00787 0.00708 -0.00270
O22 -0.00056 -0.00549 0.00095
O23 0.01593 -0.00167 -0.02387
O24 0.00424 -0.00625 0.00204
O25 0.00565 -0.00351 -0.00120
O26 -0.03612 0.10971 0.07613
O27 -0.00126 -0.00331 -0.00370
O28 0.00116 0.00252 -0.00426
O29 0.00203 -0.00161 -0.00459
O30 -0.00113 0.00676 -0.01082
O31 -0.00093 -0.01254 0.00435
O32 -0.01028 0.00318 0.00972
O33 -0.00185 -0.00624 -0.00059
O34 0.00892 0.03130 0.00109
O35 -0.00186 -0.01123 -0.01055
O36 -0.00665 0.00600 -0.00704
Si1 -0.00351 0.01235 -0.00377
Si2 -0.00282 0.00905 -0.01043
Si3 0.00289 -0.01124 0.00398
Ti1 -0.00456 0.01436 0.00210
Ti2 0.00470 -0.35035 0.00613
Ge1 -0.01412 0.01027 -0.01664
Ge2 -0.01164 -0.00506 0.01764
Ge3 -0.00196 -0.00116 0.01257
Zr1 0.00038 -0.01404 0.00040
Zr2 0.00402 0.00894 -0.00003
Ba1 -0.00009 0.00494 -0.00227
Ba2 0.00606 -0.00015 -0.02204
Ba3 0.00718 -0.00778 -0.01548
Ba4 -0.00148 0.00300 -0.00345
Ba5 -0.01219 -0.01195 0.00369
Ba6 -0.00621 0.04348 0.00155
Ba7 0.00708 -0.00152 0.02311
Ba8 -0.00039 0.00276 0.00003
Ba9 -0.00047 0.00130 0.00295
Ba10 0.00591 -0.01084 0.01425
Ba11 -0.00457 0.04691 -0.00119
Ba12 -0.01220 -0.01363 -0.00479
Pb1 0.03570 0.02983 -0.00551
Pb2 0.03519 0.02915 0.00562

Ti2 moved by -0.00477 -0.01422 0.00000
O1 -0.00036 -0.00416 -0.00173
O2 -0.00167 -0.00071 -0.00696
O3 0.00006 0.00584 0.00043
O4 -0.00745 -0.00705 -0.00373
O5 -0.00313 0.00400 0.00062
O6 -0.01548 0.00214 -0.02357
O7 0.03923 -0.11495 0.08346
O8 -0.00496 0.00354 -0.00217
O9 0.00023 -0.00340 -0.00453
O10 0.00109 0.00390 -0.00445
O11 -0.00138 -0.00119 -0.00735
O12 -0.00067 0.00078 -0.00284
O13 0.01151 -0.00635 0.01156
O14 -0.00047 0.01373 0.00550
O15 -0.01274 -0.03276 0.00038
O16 0.00203 0.00600 0.00025
O17 0.00916 -0.00711 -0.00759
O18 0.00118 0.01429 -0.01130
O19 0.00092 -0.00327 0.00993
O20 -0.00260 0.00624 0.00427
O21 -0.00636 -0.00594 0.00278
O22 0.00170 0.00657 0.00411
O23 -0.01490 0.00566 0.02189
O24 -0.00798 0.00781 -0.00257
O25 -0.00473 0.00774 0.00287
O26 0.02472 -0.09919 -0.06531
O27 0.00261 0.00523 0.00600
O28 0.00066 -0.00319 -0.00096
O29 0.00173 -0.00109 0.00135
O30 -0.00220 0.00770 0.00720
O31 -0.00190 0.01558 -0.00793
O32 0.01312 -0.00990 -0.01432
O33 0.00006 0.00412 -0.00082
O34 -0.00287 -0.02573 0.00025
O35 -0.00062 0.01800 0.01439
O36 0.01052 -0.00914 0.00934
Si1 0.00513 -0.01366 -0.00269
Si2 0.00228 -0.00425 0.00896
Si3 -0.00686 0.01348 0.00355
Ti1 0.00271 -0.01248 0.00312
Ti2 0.00229 0.34404 -0.01971
Ge1 0.00961 0.00612 0.01581
Ge2 0.01234 -0.00686 -0.01464
Ge3 0.00832 -0.02007 -0.01647
Zr1 -0.00323 0.01954 -0.00104
Zr2 -0.00089 -0.01304 -0.00025
Ba1 0.00064 -0.00239 0.00197
Ba2 -0.00630 0.00034 0.02217
Ba3 -0.00714 0.00853 0.01887
Ba4 -0.00014 -0.00126 0.00265
Ba5 0.01278 0.01267 -0.00431
Ba6 0.00590 -0.04473 -0.00030
Ba7 -0.00526 -0.00123 -0.02174
Ba8 0.00015 -0.00398 -0.00386
Ba9 0.00088 -0.00204 -0.00367
Ba10 -0.00586 0.00871 -0.01318
Ba11 0.00506 -0.04603 0.00173
Ba12 0.01145 0.01446 0.00405
Pb1 -0.03630 -0.03052 0.00574
Pb2 -0.03561 -0.02905 -0.00522

Ti2 moved by 0.00236 0.00695 0.01308
O1 0.00102 -0.00471 -0.00079
O2 -0.00134 0.00262 -0.00209
O3 -0.00045 -0.00037 -0.00008
O4 -0.00445 0.00056 -0.00225
O5 0.00387 -0.00335 0.00064
O6 -0.00413 0.01554 0.00390
O7 0.04786 -0.04709 0.12027
O8 -0.00130 0.00038 0.00017
O9 -0.00335 0.00064 -0.00339
O10 0.00089 0.00234 -0.00070
O11 -0.00146 0.00117 -0.00238
O12 -0.00176 0.00285 -0.00264
O13 -0.00878 0.00409 -0.00514
O14 0.00048 -0.00964 -0.00298
O15 0.00577 0.01516 0.02514
O16 0.00041 -0.00237 0.00067
O17 -0.00589 0.00648 0.00814
O18 0.00203 -0.00919 0.00820
O19 -0.00054 0.00251 -0.01303
O20 0.00226 -0.00046 -0.00587
O21 0.01126 0.00532 -0.00377
O22 -0.00060 -0.00494 -0.00175
O23 0.01895 -0.01829 -0.01758
O24 0.00276 -0.00477 0.00386
O25 0.00676 -0.00533 -0.00123
O26 -0.08112 0.14871 0.18867
O27 -0.00297 -0.00556 -0.00414
O28 0.00420 0.00098 -0.00463
O29 0.00325 -0.00404 -0.00712
O30 0.00018 0.00294 -0.01359
O31 -0.00093 -0.00293 0.00207
O32 -0.00229 0.00022 0.00471
O33 -0.00153 -0.00332 -0.00016
O34 0.00126 0.01359 0.02694
O35 -0.00302 -0.00315 -0.00246
O36 -0.00106 0.00004 -0.00046
Si1 -0.00145 0.00571 -0.00353
Si2 0.00150 -0.00293 0.00227
Si3 0.00032 -0.00527 0.00303
Ti1 -0.00272 0.00774 -0.00207
Ti2 0.00001 -0.16227 -0.38638
Ge1 0.00339 0.00414 0.01125
Ge2 -0.01641 -0.00120 0.02788
Ge3 -0.00443 0.00482 0.01642
Zr1 -0.00049 -0.00515 0.00200
Zr2 0.00321 0.00374 0.00688
Ba1 0.00159 0.00333 0.00012
Ba2 -0.00890 -0.00975 0.00391
Ba3 -0.01187 -0.01365 0.01639
Ba4 0.00056 0.00216 0.00051
Ba5 0.00117 -0.00532 -0.01107
Ba6 -0.00519 0.01421 -0.01099
Ba7 0.01506 0.00856 0.02622
Ba8 -0.00167 0.00059 0.00033
Ba9 -0.00184 0.00030 0.00358
Ba10 0.01863 0.00312 0.03052
Ba11 0.00032 0.02919 -0.01299
Ba12 -0.01166 -0.00762 -0.01574
Pb1 0.02309 0.01902 -0.00471
Pb2 0.01154 0.00990 0.00103

Ti2 moved by -0.00236 -0.00695 -0.01308
O1 0.00201 -0.00877 0.00479
O2 -0.00319 0.00118 0.00707
O3 -0.00109 0.00007 0.00502
O4 0.00358 -0.00218 0.00044
O5 0.00182 -0.00198 -0.00375
O6 0.00285 -0.01786 -0.00632
O7 -0.04584 0.04481 -0.12035
O8 0.00086 -0.00344 0.00055
O9 0.00312 -0.00247 -0.00256
O10 -0.00194 -0.00189 0.00042
O11 0.00073 -0.00593 0.00367
O12 0.00050 -0.00183 0.00241
O13 0.00760 -0.00245 0.00436
O14 0.00018 0.00923 0.00182
O15 -0.00928 -0.01681 -0.02605
O16 0.00131 0.00340 -0.00022
O17 0.00562 -0.00555 -0.00599
O18 -0.00082 0.00735 -0.00679
O19 0.00164 -0.00202 0.01364
O20 -0.00279 0.00817 0.00716
O21 -0.00989 -0.00426 0.00389
O22 0.00176 0.00613 0.00676
O23 -0.01793 0.02234 0.01505
O24 -0.00651 0.00638 -0.00446
O25 -0.00588 0.00957 0.00293
O26 0.06324 -0.12890 -0.17016
O27 0.00430 0.00744 0.00648
O28 -0.00234 -0.00165 -0.00057
O29 0.00054 0.00132 0.00390
O30 -0.00345 0.01150 0.00992
O31 -0.00190 0.00610 -0.00577
O32 0.00523 -0.00699 -0.00937
O33 -0.00021 0.00118 -0.00125
O34 0.00099 -0.01042 -0.02503
O35 0.00055 0.01003 0.00647
O36 0.00500 -0.00321 0.00283
Si1 0.00313 -0.00718 -0.00283
Si2 -0.00210 0.00777 -0.00386
Si3 -0.00434 0.00757 0.00445
Ti1 0.00084 -0.00588 0.00731
Ti2 0.01612 0.14728 0.36705
Ge1 -0.00792 0.01230 -0.01208
Ge2 0.01739 -0.01088 -0.02527
Ge3 0.01072 -0.02594 -0.02035
Zr1 -0.00240 0.01082 -0.00263
Zr2 0.00002 -0.00782 -0.00734
Ba1 -0.00106 -0.00082 -0.00039
Ba2 0.00874 0.01009 -0.00356
Ba3 0.01188 0.01420 -0.01299
Ba4 -0.00221 -0.00042 -0.00133
Ba5 -0.00069 0.00616 0.01053
Ba6 0.00478 -0.01478 0.01245
Ba7 -0.01354 -0.01153 -0.02521
Ba8 0.00142 -0.00184 -0.00415
Ba9 0.00223 -0.00103 -0.00436
Ba10 -0.01823 -0.00518 -0.02906
Ba11 0.00038 -0.02906 0.01339
Ba12 0.01078 0.00854 0.01498
Pb1 -0.02368 -0.01978 0.00507
Pb2 -0.01264 -0.01019 -0.00076

Ge1 moved by 0.01500 0.00001 0.00000
O1 0.07595 -0.09729 0.05316
O2 0.07772 -0.02843 -0.05330
O3 -0.01109 -0.01760 0.00099
O4 0.12893 0.06514 -0.00946
O5 0.00722 0.00741 0.01264
O6 0.10204 -0.03911 0.10599
O7 -0.00233 0.00430 -0.00292
O8 -0.00437 -0.00037 0.00026
O9 -0.00139 0.00126 -0.00479
O10 -0.01034 -0.00041 0.00154
O11 -0.00600 -0.00154 0.00124
O12 -0.01285 0.00372 -0.00759
O13 -0.00025 -0.01044 0.00973
O14 0.00265 -0.00574 -0.00345
O15 0.00539 0.00288 -0.00050
O16 0.00477 0.00044 -0.00067
O17 0.00202 -0.00001 0.00000
O18 0.00344 -0.00423 0.00884
O19 -0.00529 0.00871 -0.00282
O20 -0.00327 0.00688 -0.00050
O21 -0.01450 -0.00394 -0.00032
O22 -0.00465 -0.00252 0.00214
O23 -0.00288 0.00607 -0.00078
O24 -0.00467 0.00407 -0.00105
O25 0.00351 0.00120 0.00063
O26 -0.00283 0.00518 -0.00143
O27 0.01108 0.00662 0.00208
O28 0.00114 0.00111 -0.00449
O29 0.00177 -0.01254 -0.01157
O30 0.00158 0.00397 -0.00281
O31 -0.00744 0.00182 -0.00508
O32 -0.01206 0.00292 0.00756
O33 -0.00527 -0.00141 0.00095
O34 -0.00507 0.00171 -0.00173
O35 -0.00576 0.00944 0.00766
O36 0.00005 -0.00013 0.00054
Si1 0.01179 0.00894 0.00583
Si2 0.01158 -0.00052 0.00293
Si3 -0.00080 -0.00100 0.00707
Ti1 0.00452 -0.00555 -0.00296
Ti2 0.01110 -0.01829 0.00960
Ge1 -0.46792 0.10792 -0.10295
Ge2 0.01061 -0.00906 0.00393
Ge3 -0.00837 -0.00710 0.00505
Zr1 0.06216 0.03568 -0.00480
Zr2 0.01512 -0.02846 -0.03151
Ba1 0.01761 -0.01278 0.00160
Ba2 0.04744 -0.00947 0.00320
Ba3 -0.00309 0.00998 -0.00665
Ba4 -0.00075 0.00533 0.02710
Ba5 0.00440 -0.00098 -0.00156
Ba6 0.00309 -0.00111 -0.00059
Ba7 -0.01470 -0.00056 0.00128
Ba8 -0.00648 -0.00180 -0.00284
Ba9 0.00456 -0.00116 0.00084
Ba10 0.00260 -0.00218 0.00122
Ba11 -0.00209 0.00824 0.00944
Ba12 -0.00866 0.00303 -0.01733
Pb1 -0.01156 0.00575 -0.00481
Pb2 0.01091 -0.00398 -0.00382

Ge1 moved by -0.01500 -0.00001 0.00000
O1 -0.07177 0.08522 -0.05016
O2 -0.08014 0.02958 0.05349
O3 0.00939 0.01694 0.00387
O4 -0.14217 -0.07658 0.00891
O5 -0.00169 -0.01277 -0.01577
O6 -0.10177 0.03474 -0.10270
O7 0.00381 -0.00399 0.00157
O8 0.00386 -0.00260 0.00046
O9 0.00113 -0.00311 -0.00116
O10 0.00939 0.00096 -0.00183
O11 0.00521 -0.00323 -0.00002
O12 0.01158 -0.00262 0.00733
O13 -0.00099 0.01206 -0.01042
O14 -0.00198 0.00514 0.00222
O15 -0.00793 -0.00406 -0.00035
O16 -0.00307 0.00059 0.00114
O17 -0.00234 0.00095 0.00215
O18 -0.00225 0.00243 -0.00749
O19 0.00642 -0.00819 0.00323
O20 0.00275 0.00075 0.00176
O21 0.01595 0.00503 0.00038
O22 0.00575 0.00351 0.00286
O23 0.00413 -0.00209 -0.00154
O24 0.00096 -0.00252 0.00051
O25 -0.00258 0.00297 0.00105
O26 -0.00594 0.00322 0.00895
O27 -0.00980 -0.00475 0.00021
O28 0.00070 -0.00176 -0.00077
O29 0.00201 0.00985 0.00830
O30 -0.00490 0.01043 -0.00089
O31 0.00462 0.00121 0.00141
O32 0.01486 -0.00950 -0.01202
O33 0.00351 -0.00073 -0.00238
O34 0.00663 0.00073 0.00332
O35 0.00341 -0.00277 -0.00394
O36 0.00381 -0.00301 0.00174
Si1 -0.00998 -0.01010 -0.01206
Si2 -0.01214 0.00521 -0.00443
Si3 -0.00312 0.00324 0.00045
Ti1 -0.00638 0.00744 0.00816
Ti2 -0.00441 0.01195 -0.01663
Ge1 0.47074 -0.07771 0.10095
Ge2 -0.01000 -0.00275 -0.00076
Ge3 0.01473 -0.01399 -0.00887
Zr1 -0.06510 -0.03036 0.00411
Zr2 -0.01206 0.02444 0.03132
Ba1 -0.01726 0.01556 -0.00188
Ba2 -0.04684 0.00937 -0.00282
Ba3 0.00300 -0.00931 0.00993
Ba4 -0.00076 -0.00365 -0.02810
Ba5 -0.00367 0.00164 0.00085
Ba6 -0.00359 0.00062 0.00177
Ba7 0.01656 -0.00200 0.00028
Ba8 0.00621 0.00051 -0.00098
Ba9 -0.00418 0.00042 -0.00155
Ba10 -0.00249 0.00016 -0.00017
Ba11 0.00271 -0.00820 -0.00894
Ba12 0.00786 -0.00218 0.01656
Pb1 0.01137 -0.00624 0.00505
Pb2 -0.01174 0.00392 0.00427

Ge1 moved by 0.00477 0.01422 0.00000
O1 -0.06365 0.20759 -0.10563
O2 -0.01040 0.05054 0.02630
O3 -0.02284 -0.01165 -0.00176
O4 0.10434 0.10251 -0.01276
O5 0.01487 -0.00891 -0.02293
O6 -0.00750 0.04566 -0.03015
O7 -0.00007 0.00080 0.00079
O8 0.00021 -0.00106 -0.00268
O9 0.00451 -0.00228 0.00269
O10 0.00200 0.00132 -0.00242
O11 -0.00237 0.00152 0.00181
O12 -0.00774 0.00479 -0.00759
O13 -0.00178 -0.01183 0.00862
O14 -0.00002 -0.00815 -0.00523
O15 0.00126 -0.00099 0.00344
O16 -0.00289 -0.00365 -0.00218
O17 -0.00058 0.00169 0.00621
O18 -0.00038 0.00159 -0.00373
O19 0.00306 -0.00227 -0.00059
O20 0.00165 -0.00077 0.00087
O21 -0.00998 -0.00612 -0.00006
O22 -0.00229 -0.00716 0.00184
O23 0.00180 0.00049 0.00092
O24 0.00120 -0.00377 0.00075
O25 -0.00014 0.00314 -0.00231
O26 -0.00369 0.00409 0.00499
O27 0.00012 -0.00209 -0.00294
O28 0.00183 -0.00517 0.00227
O29 -0.00065 -0.01269 -0.00959
O30 -0.00238 0.00076 -0.00149
O31 -0.00593 0.00449 -0.00753
O32 -0.00859 0.00469 0.00770
O33 0.00335 0.00244 -0.00225
O34 -0.00054 0.00040 0.00186
O35 0.00023 0.00171 -0.00165
O36 0.00288 -0.00380 0.00448
Si1 0.01295 0.01060 0.00923
Si2 0.00110 -0.00486 0.00326
Si3 -0.00453 0.00585 -0.00579
Ti1 -0.00792 0.01054 0.01222
Ti2 0.00306 -0.00499 -0.00483
Ge1 -0.05282 -0.44027 0.13172
Ge2 0.00067 0.00167 0.00111
Ge3 0.00307 -0.00336 0.00360
Zr1 0.05388 0.03261 -0.00424
Zr2 -0.00553 0.00614 0.01557
Ba1 -0.00996 -0.00372 0.00236
Ba2 0.00676 -0.01252 -0.00069
Ba3 0.00933 0.00270 -0.01526
Ba4 0.00199 -0.01209 0.01374
Ba5 0.00126 0.00234 -0.00234
Ba6 -0.00137 0.00096 0.00168
Ba7 -0.00692 0.03406 -0.00171
Ba8 0.00000 0.02978 0.00019
Ba9 0.00053 0.00226 0.00144
Ba10 -0.00022 0.00139 -0.00053
Ba11 0.00455 -0.00102 0.01079
Ba12 -0.00014 -0.00536 -0.01603
Pb1 0.00022 0.00479 -0.00325
Pb2 0.00111 -0.00534 -0.00234

Ge1 moved by -0.00477 -0.01422 0.00000
O1 0.06007 -0.21180 0.10208
O2 0.00594 -0.04616 -0.02137
O3 0.02079 0.01108 0.00659
O4 -0.11813 -0.11123 0.01219
O5 -0.00900 0.00364 0.01962
O6 0.00519 -0.04681 0.02597
O7 0.00149 -0.00044 -0.00217
O8 -0.00071 -0.00192 0.00335
O9 -0.00482 0.00047 -0.00872
O10 -0.00296 -0.00080 0.00208
O11 0.00156 -0.00623 -0.00061
O12 0.00646 -0.00373 0.00731
O13 0.00058 0.01341 -0.00931
O14 0.00067 0.00757 0.00399
O15 -0.00379 -0.00018 -0.00435
O16 0.00459 0.00466 0.00260
O17 0.00031 -0.00077 -0.00410
O18 0.00157 -0.00338 0.00503
O19 -0.00197 0.00274 0.00100
O20 -0.00216 0.00842 0.00040
O21 0.01144 0.00717 0.00013
O22 0.00332 0.00820 0.00316
O23 -0.00060 0.00348 -0.00323
O24 -0.00488 0.00530 -0.00127
O25 0.00108 0.00102 0.00399
O26 -0.00508 0.00430 0.00251
O27 0.00113 0.00392 0.00525
O28 0.00007 0.00455 -0.00751
O29 0.00446 0.00995 0.00632
O30 -0.00094 0.01364 -0.00217
O31 0.00306 -0.00141 0.00386
O32 0.01138 -0.01130 -0.01212
O33 -0.00509 -0.00457 0.00082
O34 0.00209 0.00202 -0.00019
O35 -0.00260 0.00496 0.00537
O36 0.00097 0.00069 -0.00222
Si1 -0.01106 -0.01173 -0.01536
Si2 -0.00164 0.00952 -0.00469
Si3 0.00055 -0.00367 0.01339
Ti1 0.00601 -0.00857 -0.00697
Ti2 0.00378 -0.00140 -0.00214
Ge1 0.06925 0.45334 -0.12435
Ge2 -0.00003 -0.01345 0.00204
Ge3 0.00326 -0.01770 -0.00745
Zr1 -0.05683 -0.02708 0.00353
Zr2 0.00864 -0.01002 -0.01562
Ba1 0.01060 0.00622 -0.00268
Ba2 -0.00724 0.01256 0.00098
Ba3 -0.00935 -0.00208 0.01843
Ba4 -0.00349 0.01395 -0.01442
Ba5 -0.00052 -0.00166 0.00164
Ba6 0.00088 -0.00147 -0.00048
Ba7 0.00893 -0.03741 0.00329
Ba8 -0.00041 -0.03072 -0.00408
Ba9 -0.00016 -0.00298 -0.00215
Ba10 0.00037 -0.00343 0.00158
Ba11 -0.00388 0.00103 -0.01023
Ba12 -0.00074 0.00630 0.01516
Pb1 -0.00046 -0.00528 0.00355
Pb2 -0.00193 0.00524 0.00275

Ge1 moved by 0.00236 0.00695 0.01308
O1 0.01659 -0.01509 0.04501
O2 -0.05178 0.05571 0.10639
O3 -0.00993 -0.00686 0.00852
O4 0.04750 0.04386 0.02651
O5 0.02178 -0.02893 -0.02561
O6 0.09037 -0.03261 0.16270
O7 -0.00234 0.00612 -0.00497
O8 -0.00053 -0.00145 -0.00509
O9 0.00079 0.00128 -0.00223
O10 0.00962 0.00153 -0.00362
O11 -0.00012 0.00023 0.00152
O12 -0.00426 0.00157 -0.00050
O13 -0.00029 -0.00436 0.00567
O14 -0.00006 -0.00433 -0.00167
O15 0.00447 0.00779 -0.00171
O16 -0.00533 -0.00685 -0.00540
O17 -0.00011 0.00301 -0.00081
O18 -0.00175 0.00387 -0.01420
O19 0.00746 -0.00969 0.00455
O20 0.00091 0.00139 0.00250
O21 -0.00323 -0.00178 0.00201
O22 -0.00137 -0.00292 0.00292
O23 -0.00104 0.00503 0.00296
O24 0.00249 -0.00604 0.00352
O25 -0.00119 0.00140 -0.00566
O26 -0.00523 0.00599 -0.00297
O27 -0.00637 -0.00977 -0.00642
O28 0.00074 -0.00091 -0.00251
O29 -0.00011 -0.00507 -0.00339
O30 -0.00196 0.00489 -0.00140
O31 -0.00427 0.00194 -0.00315
O32 -0.00262 0.00111 0.00482
O33 0.00696 0.00229 -0.00355
O34 -0.00806 -0.00065 -0.00156
O35 0.00333 -0.00572 -0.00955
O36 0.00274 -0.00138 -0.00035
Si1 0.00721 0.00607 0.00133
Si2 -0.00394 -0.00372 0.00097
Si3 -0.00233 -0.00029 0.00387
Ti1 -0.01278 0.02043 0.01824
Ti2 0.01441 -0.02274 0.01537
Ge1 -0.12894 -0.05574 -0.39392
Ge2 -0.00129 -0.00098 -0.00690
Ge3 0.00903 -0.00383 0.00331
Zr1 0.02075 0.01421 -0.00666
Zr2 -0.02095 0.03494 0.04781
Ba1 -0.00196 -0.00156 -0.00473
Ba2 0.00702 -0.00660 -0.01814
Ba3 -0.00487 -0.01181 0.00457
Ba4 0.02417 -0.00008 0.03271
Ba5 0.00202 0.00107 0.00009
Ba6 -0.00258 -0.00064 0.00348
Ba7 -0.00227 0.01332 -0.01176
Ba8 -0.00050 0.00991 -0.00690
Ba9 -0.00121 0.00174 0.00214
Ba10 0.00043 0.00083 0.00187
Ba11 0.01120 0.01140 0.02102
Ba12 -0.01626 -0.00946 0.01346
Pb1 0.00019 -0.00090 0.00350
Pb2 -0.00036 -0.00015 0.00199

Ge1 moved by -0.00236 -0.00695 -0.01308
O1 -0.01252 -0.00049 -0.03945
O2 0.05497 -0.05662 -0.11003
O3 0.00834 0.00653 -0.00349
O4 -0.04951 -0.04587 -0.02746
O5 -0.01557 0.02301 0.02195
O6 -0.08545 0.02531 -0.15733
O7 0.00383 -0.00584 0.00363
O8 0.00011 -0.00156 0.00573
O9 -0.00102 -0.00314 -0.00378
O10 -0.01056 -0.00100 0.00326
O11 -0.00064 -0.00499 -0.00035
O12 0.00299 -0.00050 0.00016
O13 -0.00097 0.00592 -0.00631
O14 0.00069 0.00380 0.00054
O15 -0.00702 -0.00897 0.00086
O16 0.00691 0.00776 0.00586
O17 -0.00020 -0.00209 0.00296
O18 0.00289 -0.00567 0.01557
O19 -0.00635 0.01022 -0.00417
O20 -0.00141 0.00627 -0.00123
O21 0.00474 0.00285 -0.00194
O22 0.00249 0.00396 0.00210
O23 0.00231 -0.00110 -0.00526
O24 -0.00609 0.00743 -0.00394
O25 0.00212 0.00281 0.00727
O26 -0.00357 0.00249 0.01049
O27 0.00761 0.01170 0.00873
O28 0.00111 0.00025 -0.00275
O29 0.00388 0.00234 0.00007
O30 -0.00138 0.00955 -0.00233
O31 0.00147 0.00110 -0.00042
O32 0.00538 -0.00773 -0.00921
O33 -0.00854 -0.00435 0.00210
O34 0.00966 0.00309 0.00324
O35 -0.00569 0.01239 0.01325
O36 0.00114 -0.00176 0.00263
Si1 -0.00551 -0.00735 -0.00773
Si2 0.00334 0.00843 -0.00233
Si3 -0.00163 0.00254 0.00368
Ti1 0.01062 -0.01817 -0.01275
Ti2 -0.00765 0.01644 -0.02251
Ge1 0.11060 0.08501 0.39189
Ge2 0.00187 -0.01079 0.01006
Ge3 -0.00270 -0.01732 -0.00707
Zr1 -0.02338 -0.00856 0.00597
Zr2 0.02424 -0.03899 -0.04801
Ba1 0.00256 0.00403 0.00439
Ba2 -0.00756 0.00676 0.01843
Ba3 0.00486 0.01246 -0.00113
Ba4 -0.02629 0.00181 -0.03408
Ba5 -0.00130 -0.00034 -0.00080
Ba6 0.00204 0.00016 -0.00230
Ba7 0.00417 -0.01604 0.01344
Ba8 0.00026 -0.01111 0.00296
Ba9 0.00157 -0.00247 -0.00282
Ba10 -0.00033 -0.00288 -0.00079
Ba11 -0.01030 -0.01131 -0.02028
Ba12 0.01523 0.01011 -0.01419
Pb1 -0.00031 0.00047 -0.00334
Pb2 -0.00054 0.00003 -0.00164

Ge2 moved by 0.01500 0.00001 0.00000
O1 -0.00137 -0.00368 0.00312
O2 -0.00806 0.01002 0.00526
O3 -0.00574 -0.00316 0.00278
O4 -0.01537 -0.00533 -0.00036
O5 0.00014 0.00053 -0.00066
O6 -0.00425 0.00323 -0.00175
O7 0.00162 0.00165 0.00447
O8 0.00317 -0.00214 0.00109
O9 -0.00005 0.00070 -0.00121
O10 0.00944 0.00556 -0.00095
O11 0.00318 -0.00573 0.00149
O12 -0.00043 -0.01029 0.01003
O13 -0.01422 0.00711 -0.01098
O14 -0.00608 0.00005 0.00236
O15 -0.00727 -0.00012 0.00211
O16 -0.00327 0.00039 -0.00131
O17 -0.00218 0.00200 0.00163
O18 -0.00369 0.00487 -0.00496
O19 0.07679 -0.02842 0.04878
O20 0.07462 -0.08871 -0.05371
O21 0.14827 0.08114 0.01561
O22 -0.00901 -0.01644 0.00342
O23 0.10423 -0.03264 -0.10568
O24 0.00268 0.01067 -0.01405
O25 -0.00325 0.00341 0.00091
O26 -0.00771 0.00847 0.00604
O27 -0.00931 -0.00016 -0.00084
O28 -0.00056 0.00173 -0.00064
O29 -0.01106 0.00266 0.00707
O30 -0.00703 0.00778 -0.00266
O31 0.00030 -0.00367 0.00118
O32 0.00176 -0.01512 -0.01174
O33 0.00295 -0.00116 -0.00018
O34 0.00752 0.00462 0.00083
O35 0.00233 -0.00026 -0.00600
O36 0.00358 -0.00192 0.00200
Si1 0.01246 0.00764 -0.01164
Si2 -0.01223 0.00593 -0.00760
Si3 -0.00070 -0.00121 0.00067
Ti1 0.00414 -0.00589 0.00778
Ti2 0.01164 -0.01872 -0.01619
Ge1 0.00810 0.00507 -0.00236
Ge2 -0.48143 0.07471 0.10608
Ge3 0.01491 -0.01331 -0.00626
Zr1 0.06474 0.03596 0.00159
Zr2 0.01501 -0.02645 0.03099
Ba1 -0.00614 0.00015 0.00077
Ba2 -0.01612 0.00098 -0.00078
Ba3 0.00234 -0.00093 0.00100
Ba4 0.00338 0.00017 -0.00156
Ba5 -0.00817 0.00254 0.01607
Ba6 -0.00286 0.00831 -0.00890
Ba7 0.04849 -0.01004 -0.00140
Ba8 0.01710 -0.01476 -0.00348
Ba9 -0.00072 0.00448 -0.02700
Ba10 -0.00364 0.00795 0.00808
Ba11 0.00347 -0.00078 0.00134
Ba12 0.00370 -0.00066 0.00084
Pb1 0.01143 -0.00465 0.00392
Pb2 -0.01159 0.00590 0.00550

Ge2 moved by -0.01500 -0.00001 0.00000
O1 0.00441 -0.00974 0.00086
O2 0.00353 -0.00619 -0.00036
O3 0.00426 0.00290 0.00215
O4 0.01456 0.00380 -0.00147
O5 0.00555 -0.00583 -0.00244
O6 0.00290 -0.00526 -0.00084
O7 -0.00020 -0.00126 -0.00581
O8 -0.00367 -0.00083 -0.00040
O9 -0.00018 -0.00255 -0.00479
O10 -0.01042 -0.00503 0.00063
O11 -0.00395 0.00099 -0.00030
O12 -0.00087 0.01132 -0.01031
O13 0.01294 -0.00555 0.01025
O14 0.00678 -0.00056 -0.00359
O15 0.00474 -0.00105 -0.00302
O16 0.00496 0.00064 0.00176
O17 0.00188 -0.00105 0.00054
O18 0.00483 -0.00663 0.00627
O19 -0.07758 0.03163 -0.05280
O20 -0.07624 0.09489 0.05391
O21 -0.13410 -0.06983 -0.01379
O22 0.01033 0.01784 0.00153
O23 -0.10474 0.03893 0.10951
O24 -0.00624 -0.00907 0.01348
O25 0.00419 0.00075 0.00080
O26 -0.00111 0.00000 0.00147
O27 0.01057 0.00202 0.00316
O28 0.00243 -0.00239 -0.00457
O29 0.01479 -0.00542 -0.01031
O30 0.00371 0.00665 -0.00101
O31 -0.00308 0.00678 -0.00484
O32 0.00100 0.00848 0.00732
O33 -0.00470 -0.00099 -0.00122
O34 -0.00596 -0.00217 0.00083
O35 -0.00471 0.00697 0.00977
O36 0.00029 -0.00120 0.00027
Si1 -0.01105 -0.00910 0.00540
Si2 0.01167 -0.00122 0.00615
Si3 -0.00332 0.00343 0.00685
Ti1 -0.00597 0.00776 -0.00258
Ti2 -0.00470 0.01206 0.00917
Ge1 -0.01250 0.01122 0.00170
Ge2 0.47448 -0.10061 -0.10521
Ge3 -0.00854 -0.00776 0.00238
Zr1 -0.06748 -0.03026 -0.00227
Zr2 -0.01180 0.02228 -0.03117
Ba1 0.00673 0.00246 -0.00105
Ba2 0.01583 -0.00100 0.00109
Ba3 -0.00236 0.00156 0.00236
Ba4 -0.00498 0.00157 0.00077
Ba5 0.00881 -0.00186 -0.01672
Ba6 0.00241 -0.00877 0.01009
Ba7 -0.04754 0.00757 0.00300
Ba8 -0.01714 0.01331 -0.00035
Ba9 0.00100 -0.00516 0.02609
Ba10 0.00381 -0.01000 -0.00709
Ba11 -0.00280 0.00084 -0.00085
Ba12 -0.00461 0.00154 -0.00167
Pb1 -0.01162 0.00414 -0.00364
Pb2 0.01076 -0.00597 -0.00510

Ge2 moved by 0.00477 0.01422 0.00000
O1 0.00348 -0.01134 0.00172
O2 0.00022 -0.00081 0.00317
O3 -0.00374 -0.00803 0.00305
O4 -0.01095 -0.00752 -0.00052
O5 0.00582 -0.00702 -0.00262
O6 0.00061 -0.00238 -0.00344
O7 0.00111 0.00012 -0.00198
O8 -0.00062 -0.00107 0.00352
O9 0.00128 -0.00575 -0.00822
O10 -0.00086 -0.00272 0.00384
O11 -0.00110 -0.00930 0.00011
O12 -0.00320 -0.00989 0.00814
O13 -0.01115 0.00856 -0.01102
O14 -0.00428 0.00294 0.00489
O15 -0.00301 -0.00146 -0.00138
O16 0.00489 0.00384 0.00178
O17 0.00109 -0.00174 -0.00213
O18 0.00205 -0.00285 0.00456
O19 -0.00897 0.05104 -0.02629
O20 -0.05899 0.20442 0.10102
O21 0.12506 0.11471 0.01852
O22 -0.02116 -0.01139 0.00659
O23 -0.00347 0.04633 0.02257
O24 0.00974 -0.00563 0.02031
O25 0.00115 0.00202 0.00395
O26 -0.00515 0.00516 0.00275
O27 0.00369 0.00200 0.00359
O28 0.00548 -0.00101 -0.00784
O29 -0.00583 0.00422 0.00697
O30 -0.00382 0.01082 -0.00292
O31 -0.00176 -0.00618 0.00313
O32 -0.00011 -0.01632 -0.01029
O33 -0.00477 -0.00533 0.00142
O34 0.00364 0.00107 -0.00321
O35 -0.00236 0.00605 0.00647
O36 0.00143 -0.00031 -0.00364
Si1 0.01439 0.00975 -0.01512
Si2 -0.00121 0.01002 -0.00632
Si3 -0.00523 0.00536 0.01320
Ti1 -0.00776 0.01101 -0.00654
Ti2 0.00372 -0.00654 -0.00272
Ge1 -0.00193 0.01571 0.00033
Ge2 -0.07886 -0.45187 -0.12091
Ge3 0.00400 -0.01762 -0.00632
Zr1 0.05618 0.03193 0.00123
Zr2 -0.00568 0.00641 -0.01650
Ba1 0.00002 0.03099 -0.00216
Ba2 -0.00843 0.03716 0.00249
Ba3 -0.00006 0.00278 0.00259
Ba4 -0.00044 0.00360 -0.00209
Ba5 -0.00009 -0.00572 0.01445
Ba6 0.00416 -0.00076 -0.01042
Ba7 0.00844 -0.01394 0.00218
Ba8 -0.01039 -0.00561 -0.00443
Ba9 0.00300 -0.01309 -0.01398
Ba10 0.00918 0.00207 0.01731
Ba11 -0.00074 0.00121 -0.00079
Ba12 0.00056 0.00250 0.00170
Pb1 0.00172 -0.00559 0.00256
Pb2 0.00002 0.00500 0.00365

Ge2 moved by -0.00477 -0.01422 0.00000
O1 -0.00045 -0.00210 0.00227
O2 -0.00471 0.00469 0.00173
O3 0.00235 0.00773 0.00187
O4 0.01012 0.00603 -0.00131
O5 -0.00016 0.00173 -0.00046
O6 -0.00191 0.00038 0.00086
O7 0.00031 0.00028 0.00062
O8 0.00012 -0.00190 -0.00284
O9 -0.00157 0.00385 0.00223
O10 -0.00010 0.00329 -0.00412
O11 0.00032 0.00459 0.00112
O12 0.00186 0.01096 -0.00841
O13 0.00988 -0.00698 0.01033
O14 0.00504 -0.00351 -0.00612
O15 0.00050 0.00031 0.00054
O16 -0.00323 -0.00283 -0.00135
O17 -0.00138 0.00267 0.00427
O18 -0.00088 0.00108 -0.00324
O19 0.00985 -0.05098 0.02649
O20 0.06496 -0.20543 -0.10721
O21 -0.11028 -0.10631 -0.01676
O22 0.02284 0.01272 -0.00169
O23 0.00581 -0.04316 -0.02663
O24 -0.01362 0.00715 -0.02105
O25 -0.00021 0.00215 -0.00228
O26 -0.00362 0.00326 0.00473
O27 -0.00242 -0.00013 -0.00133
O28 -0.00355 0.00032 0.00256
O29 0.00958 -0.00694 -0.01023
O30 0.00053 0.00357 -0.00078
O31 -0.00100 0.00927 -0.00681
O32 0.00282 0.00973 0.00587
O33 0.00301 0.00319 -0.00286
O34 -0.00208 0.00136 0.00480
O35 -0.00003 0.00064 -0.00276
O36 0.00239 -0.00279 0.00586
Si1 -0.01307 -0.01124 0.00899
Si2 0.00068 -0.00534 0.00484
Si3 0.00125 -0.00308 -0.00560
Ti1 0.00598 -0.00922 0.01179
Ti2 0.00308 -0.00008 -0.00425
Ge1 -0.00250 0.00055 -0.00102
Ge2 0.05847 0.44238 0.13198
Ge3 0.00235 -0.00343 0.00252
Zr1 -0.05893 -0.02646 -0.00194
Zr2 0.00886 -0.01072 0.01645
Ba1 0.00070 -0.02872 0.00180
Ba2 0.00799 -0.03635 -0.00216
Ba3 0.00001 -0.00213 0.00076
Ba4 -0.00116 -0.00188 0.00131
Ba5 0.00080 0.00632 -0.01520
Ba6 -0.00466 0.00032 0.01168
Ba7 -0.00638 0.01134 -0.00065
Ba8 0.01005 0.00444 0.00057
Ba9 -0.00272 0.01222 0.01337
Ba10 -0.00907 -0.00409 -0.01644
Ba11 0.00139 -0.00114 0.00130
Ba12 -0.00147 -0.00164 -0.00252
Pb1 -0.00193 0.00512 -0.00231
Pb2 -0.00080 -0.00507 -0.00320

Ge2 moved by 0.00236 0.00695 0.01308
O1 0.00223 -0.00889 0.00361
O2 -0.00686 0.00942 0.00698
O3 -0.00173 -0.00428 0.00349
O4 -0.00738 -0.00529 0.00133
O5 0.00160 -0.00060 0.00123
O6 0.00214 -0.00547 0.00093
O7 0.00225 -0.00231 -0.00844
O8 0.00110 0.00026 -0.00292
O9 0.00139 -0.00496 -0.00798
O10 0.00542 0.00738 -0.00345
O11 -0.00051 -0.00648 0.00053
O12 -0.00069 -0.00612 0.00648
O13 -0.00687 0.00423 -0.00375
O14 -0.00134 0.00230 0.00358
O15 0.00601 0.00041 -0.00378
O16 -0.00253 0.00091 -0.00099
O17 0.00051 -0.00187 -0.00337
O18 -0.00192 0.00613 -0.00713
O19 0.04209 -0.00801 0.08046
O20 -0.07327 0.20768 0.14494
O21 0.06997 0.06556 0.04142
O22 -0.01188 -0.00418 0.01246
O23 -0.10018 0.07464 0.19368
O24 -0.00858 0.02017 -0.00262
O25 0.00143 0.00276 -0.00198
O26 -0.00184 -0.00111 -0.00153
O27 -0.00714 0.00029 -0.00052
O28 0.00480 -0.00336 -0.00724
O29 -0.00163 0.00268 0.00609
O30 -0.00403 0.00843 -0.00216
O31 -0.00129 -0.00191 0.00177
O32 -0.00023 -0.01094 -0.00455
O33 0.00161 0.00222 -0.00394
O34 -0.00244 -0.00747 -0.00436
O35 0.00024 0.00085 -0.00868
O36 0.00132 -0.00299 -0.00539
Si1 0.00708 0.00326 -0.01058
Si2 -0.00757 0.00327 -0.00154
Si3 -0.00440 0.00679 0.01319
Ti1 0.00365 -0.00919 0.00824
Ti2 -0.00763 0.01367 0.01556
Ge1 0.00000 0.01073 -0.00827
Ge2 0.05854 -0.36840 -0.52085
Ge3 0.00722 -0.01128 -0.00346
Zr1 0.03299 0.02060 -0.00438
Zr2 0.01712 -0.02900 0.03260
Ba1 0.00059 0.02055 -0.00714
Ba2 -0.00511 0.02078 -0.01050
Ba3 -0.00052 0.00071 0.00411
Ba4 0.00093 0.00142 0.00042
Ba5 0.01538 0.00374 0.02879
Ba6 -0.00673 -0.01276 0.01115
Ba7 0.00168 -0.00696 -0.01660
Ba8 -0.00798 -0.00278 -0.00889
Ba9 -0.02172 -0.01225 0.01906
Ba10 0.01328 0.01360 0.01984
Ba11 0.00145 0.00168 0.00192
Ba12 -0.00118 0.00181 0.00191
Pb1 0.00147 -0.00568 0.00423
Pb2 -0.00032 0.00563 0.00696

Ge2 moved by -0.00236 -0.00695 -0.01308
O1 0.00079 -0.00456 0.00036
O2 0.00237 -0.00558 -0.00210
O3 0.00023 0.00396 0.00145
O4 0.00651 0.00377 -0.00317
O5 0.00406 -0.00469 -0.00431
O6 -0.00347 0.00344 -0.00349
O7 -0.00076 0.00268 0.00708
O8 -0.00160 -0.00321 0.00359
O9 -0.00167 0.00315 0.00198
O10 -0.00638 -0.00684 0.00312
O11 -0.00026 0.00176 0.00064
O12 -0.00060 0.00720 -0.00680
O13 0.00561 -0.00262 0.00308
O14 0.00202 -0.00284 -0.00475
O15 -0.00855 -0.00155 0.00296
O16 0.00418 0.00011 0.00145
O17 -0.00086 0.00284 0.00555
O18 0.00309 -0.00791 0.00846
O19 -0.04381 0.01153 -0.08324
O20 0.08058 -0.21477 -0.15024
O21 -0.06460 -0.06228 -0.04205
O22 0.01313 0.00527 -0.00759
O23 0.09148 -0.06696 -0.18404
O24 0.00485 -0.01845 0.00212
O25 -0.00053 0.00141 0.00366
O26 -0.00694 0.00955 0.00903
O27 0.00841 0.00157 0.00278
O28 -0.00297 0.00270 0.00198
O29 0.00538 -0.00541 -0.00938
O30 0.00072 0.00598 -0.00157
O31 -0.00147 0.00494 -0.00534
O32 0.00297 0.00431 0.00016
O33 -0.00338 -0.00437 0.00254
O34 0.00400 0.00982 0.00596
O35 -0.00261 0.00581 0.01248
O36 0.00251 -0.00014 0.00767
Si1 -0.00552 -0.00459 0.00418
Si2 0.00703 0.00141 0.00013
Si3 0.00049 -0.00459 -0.00567
Ti1 -0.00544 0.01104 -0.00302
Ti2 0.01435 -0.02029 -0.02256
Ge1 -0.00441 0.00556 0.00760
Ge2 -0.05713 0.36240 0.52259
Ge3 -0.00085 -0.00978 -0.00033
Zr1 -0.03594 -0.01518 0.00364
Zr2 -0.01400 0.02490 -0.03274
Ba1 0.00001 -0.01804 0.00690
Ba2 0.00479 -0.02051 0.01067
Ba3 0.00048 -0.00007 -0.00072
Ba4 -0.00252 0.00029 -0.00120
Ba5 -0.01435 -0.00305 -0.02902
Ba6 0.00617 0.01224 -0.00999
Ba7 0.00041 0.00422 0.01818
Ba8 0.00768 0.00159 0.00509
Ba9 0.02235 0.01169 -0.01990
Ba10 -0.01342 -0.01586 -0.01902
Ba11 -0.00079 -0.00159 -0.00145
Ba12 0.00028 -0.00094 -0.00276
Pb1 -0.00163 0.00518 -0.00403
Pb2 -0.00047 -0.00563 -0.00663

Ge3 moved by 0.01500 0.00001 0.00000
O1 0.00475 -0.01008 0.00114
O2 -0.00244 -0.00923 -0.00765
O3 -0.00061 0.00138 0.00050
O4 0.00958 0.00483 -0.00006
O5 0.00432 -0.00181 -0.00668
O6 0.00243 -0.00189 -0.00137
O7 -0.00196 0.00350 -0.00144
O8 -0.00391 0.00221 0.00068
O9 -0.00541 -0.00403 -0.00330
O10 -0.01503 -0.00343 -0.00096
O11 -0.00369 0.00102 -0.00040
O12 -0.00678 0.00827 -0.00268
O13 0.00242 -0.00255 0.00772
O14 0.00248 -0.00075 -0.00164
O15 0.00289 -0.00053 -0.00108
O16 0.00775 0.00420 -0.00003
O17 0.00220 -0.00528 -0.00204
O18 0.00060 -0.01220 0.01082
O19 -0.01207 0.00430 -0.00846
O20 -0.00568 0.00446 0.00144
O21 -0.00913 -0.00052 0.00194
O22 -0.00096 0.00252 0.00065
O23 -0.00308 0.00341 -0.00117
O24 -0.00527 0.00526 -0.00259
O25 0.10094 -0.03496 0.09869
O26 0.00070 0.01494 0.01890
O27 0.13689 0.07768 -0.00986
O28 -0.00990 -0.01860 -0.00401
O29 0.07593 -0.02603 -0.04852
O30 0.07505 -0.08702 0.05192
O31 -0.00334 0.00296 -0.00239
O32 -0.00294 0.00269 0.00320
O33 -0.00698 -0.00072 -0.00315
O34 -0.00361 0.00102 0.00246
O35 -0.01476 0.00958 0.01176
O36 -0.00431 -0.00124 -0.00231
Si1 0.00212 -0.00271 0.00018
Si2 0.01008 -0.00098 0.00141
Si3 0.00965 0.01094 0.01298
Ti1 0.00735 -0.01435 0.01617
Ti2 0.00881 -0.01048 -0.00928
Ge1 -0.01375 0.01193 0.00648
Ge2 0.01203 -0.00898 0.00575
Ge3 -0.46274 0.07487 -0.10563
Zr1 0.01225 -0.02218 -0.03109
Zr2 0.06657 0.02942 -0.00252
Ba1 0.00270 0.00006 0.00061
Ba2 0.00428 -0.00074 0.00134
Ba3 -0.00642 -0.00112 0.00071
Ba4 -0.01612 0.00106 -0.00007
Ba5 0.00370 -0.00066 -0.00146
Ba6 0.00402 -0.00151 -0.00068
Ba7 0.00000 0.00336 0.02842
Ba8 -0.00353 0.00904 -0.01018
Ba9 0.04707 -0.00943 0.00180
Ba10 0.01658 -0.01456 0.00188
Ba11 -0.00768 0.00288 -0.01744
Ba12 -0.00332 0.00900 0.00900
Pb1 -0.01180 0.00582 -0.00472
Pb2 0.01111 -0.00399 -0.00372

Ge3 moved by -0.01500 -0.00001 0.00000
O1 -0.00173 -0.00335 0.00281
O2 -0.00209 0.01304 0.01254
O3 -0.00091 -0.00174 0.00444
O4 -0.01051 -0.00640 -0.00178
O5 0.00137 -0.00350 0.00352
O6 -0.00377 -0.00014 -0.00121
O7 0.00339 -0.00310 0.00005
O8 0.00341 -0.00518 0.00002
O9 0.00521 0.00226 -0.00267
O10 0.01416 0.00399 0.00065
O11 0.00293 -0.00574 0.00157
O12 0.00548 -0.00721 0.00239
O13 -0.00365 0.00416 -0.00838
O14 -0.00184 0.00026 0.00052
O15 -0.00538 -0.00062 0.00021
O16 -0.00602 -0.00314 0.00048
O17 -0.00252 0.00631 0.00427
O18 0.00059 0.01039 -0.00945
O19 0.01316 -0.00382 0.00882
O20 0.00520 0.00321 -0.00024
O21 0.01068 0.00164 -0.00189
O22 0.00213 -0.00143 0.00432
O23 0.00433 0.00058 -0.00116
O24 0.00151 -0.00363 0.00201
O25 -0.10179 0.04163 -0.10291
O26 -0.00930 -0.00649 -0.01140
O27 -0.12393 -0.06600 0.01081
O28 0.01197 0.01831 -0.00114
O29 -0.07410 0.02577 0.04968
O30 -0.07937 0.09966 -0.05444
O31 0.00058 0.00006 -0.00118
O32 0.00566 -0.00927 -0.00757
O33 0.00517 -0.00145 0.00179
O34 0.00513 0.00140 -0.00079
O35 0.01233 -0.00293 -0.00794
O36 0.00822 -0.00188 0.00467
Si1 -0.00055 0.00139 -0.00662
Si2 -0.01063 0.00567 -0.00285
Si3 -0.01383 -0.00887 -0.00568
Ti1 -0.00907 0.01606 -0.01088
Ti2 -0.00197 0.00397 0.00234
Ge1 0.00935 0.00438 -0.00713
Ge2 -0.01142 -0.00284 -0.00252
Ge3 0.46238 -0.10937 0.10330
Zr1 -0.01503 0.02759 0.03031
Zr2 -0.06333 -0.03331 0.00224
Ba1 -0.00214 0.00248 -0.00085
Ba2 -0.00458 0.00094 -0.00103
Ba3 0.00644 0.00183 0.00269
Ba4 0.01455 0.00047 -0.00072
Ba5 -0.00296 0.00130 0.00073
Ba6 -0.00451 0.00100 0.00185
Ba7 0.00178 -0.00606 -0.02667
Ba8 0.00336 -0.01028 0.00649
Ba9 -0.04759 0.00898 -0.00257
Ba10 -0.01630 0.01231 -0.00077
Ba11 0.00823 -0.00278 0.01785
Ba12 0.00246 -0.00808 -0.00986
Pb1 0.01159 -0.00638 0.00490
Pb2 -0.01191 0.00397 0.00400

Ge3 moved by 0.00477 0.01422 0.00000
O1 0.00079 -0.01324 0.00243
O2 -0.00476 -0.00956 -0.00603
O3 0.00014 -0.00489 0.00736
O4 -0.00074 -0.00362 -0.00502
O5 0.00349 -0.00275 -0.00005
O6 -0.00117 0.00011 -0.00457
O7 0.00370 -0.00416 -0.00005
O8 0.00105 -0.00323 0.00215
O9 -0.00293 -0.00898 -0.00355
O10 -0.01070 -0.00581 -0.00073
O11 0.00119 -0.00727 0.00073
O12 0.00163 -0.00169 -0.00105
O13 -0.00165 0.00319 -0.00475
O14 -0.00016 0.00097 0.00449
O15 -0.00499 -0.00485 -0.00272
O16 0.00339 -0.00004 0.00415
O17 -0.00048 -0.00776 -0.00388
O18 -0.00087 -0.01381 0.00971
O19 -0.00717 0.00586 -0.00872
O20 -0.00232 0.00736 0.00187
O21 0.00331 0.00163 -0.00230
O22 0.00496 -0.00058 0.00799
O23 0.00126 0.00193 -0.00429
O24 -0.00239 0.00129 0.00109
O25 -0.00673 0.04860 -0.02754
O26 0.00783 -0.00176 -0.01829
O27 0.11665 0.11416 -0.01301
O28 -0.02222 -0.01265 -0.00687
O29 -0.00415 0.04563 0.02016
O30 -0.06140 0.20475 -0.09792
O31 -0.00050 -0.00068 0.00160
O32 0.00272 -0.00494 -0.00570
O33 -0.00203 -0.00184 0.00037
O34 0.00494 0.00468 -0.00073
O35 -0.01142 0.01137 0.01201
O36 -0.00297 0.00152 -0.00471
Si1 -0.00157 0.00381 -0.01261
Si2 0.00019 0.00941 -0.00062
Si3 0.01117 0.01275 0.01646
Ti1 -0.00143 -0.00055 0.00108
Ti2 -0.00358 0.00679 0.00638
Ge1 -0.00259 0.01542 0.00537
Ge2 0.00140 -0.01308 0.00586
Ge3 -0.06684 -0.44899 0.12418
Zr1 -0.00827 0.01022 0.01479
Zr2 0.05915 0.02661 -0.00179
Ba1 -0.00009 0.00370 -0.00120
Ba2 0.00029 0.00259 0.00201
Ba3 -0.00026 0.02947 0.00371
Ba4 -0.00941 0.03702 -0.00268
Ba5 -0.00075 0.00178 0.00073
Ba6 0.00077 0.00199 -0.00148
Ba7 0.00357 -0.01434 0.01481
Ba8 0.00905 0.00212 -0.01899
Ba9 0.00760 -0.01330 -0.00117
Ba10 -0.01002 -0.00482 0.00264
Ba11 0.00084 -0.00638 -0.01603
Ba12 0.00401 -0.00074 0.01046
Pb1 0.00016 0.00522 -0.00322
Pb2 0.00133 -0.00561 -0.00235

Ge3 moved by -0.00477 -0.01422 0.00000
O1 0.00223 -0.00019 0.00148
O2 0.00019 0.01341 0.01091
O3 -0.00170 0.00452 -0.00243
O4 -0.00015 0.00210 0.00316
O5 0.00220 -0.00255 -0.00309
O6 -0.00018 -0.00214 0.00200
O7 -0.00231 0.00457 -0.00136
O8 -0.00150 0.00028 -0.00146
O9 0.00281 0.00717 -0.00241
O10 0.00983 0.00641 0.00042
O11 -0.00196 0.00254 0.00043
O12 -0.00289 0.00280 0.00076
O13 0.00041 -0.00159 0.00413
O14 0.00078 -0.00146 -0.00558
O15 0.00250 0.00371 0.00189
O16 -0.00167 0.00108 -0.00363
O17 0.00017 0.00878 0.00615
O18 0.00202 0.01204 -0.00834
O19 0.00828 -0.00535 0.00911
O20 0.00186 0.00026 -0.00064
O21 -0.00176 -0.00050 0.00240
O22 -0.00375 0.00162 -0.00293
O23 0.00000 0.00207 0.00200
O24 -0.00132 0.00030 -0.00164
O25 0.00854 -0.04530 0.03066
O26 -0.01678 0.01010 0.02597
O27 -0.10233 -0.10463 0.01391
O28 0.02466 0.01226 0.00175
O29 0.00788 -0.04883 -0.02347
O30 0.06460 -0.19887 0.10129
O31 -0.00226 0.00369 -0.00516
O32 0.00001 -0.00166 0.00133
O33 0.00024 -0.00031 -0.00180
O34 -0.00344 -0.00228 0.00240
O35 0.00900 -0.00469 -0.00823
O36 0.00694 -0.00471 0.00710
Si1 0.00319 -0.00507 0.00611
Si2 -0.00077 -0.00474 -0.00079
Si3 -0.01544 -0.01073 -0.00926
Ti1 -0.00043 0.00230 0.00416
Ti2 0.01046 -0.01339 -0.01337
Ge1 -0.00177 0.00086 -0.00599
Ge2 -0.00081 0.00129 -0.00269
Ge3 0.05229 0.42984 -0.13527
Zr1 0.00546 -0.00495 -0.01570
Zr2 -0.05590 -0.03072 0.00154
Ba1 0.00061 -0.00115 0.00097
Ba2 -0.00059 -0.00241 -0.00172
Ba3 0.00041 -0.02910 -0.00024
Ba4 0.00767 -0.03470 0.00187
Ba5 0.00147 -0.00113 -0.00147
Ba6 -0.00127 -0.00252 0.00263
Ba7 -0.00179 0.01144 -0.01337
Ba8 -0.00929 -0.00332 0.01541
Ba9 -0.00704 0.01273 0.00048
Ba10 0.01004 0.00284 -0.00151
Ba11 -0.00021 0.00639 0.01654
Ba12 -0.00492 0.00170 -0.01139
Pb1 -0.00033 -0.00577 0.00333
Pb2 -0.00215 0.00564 0.00267

Ge3 moved by 0.00236 0.00695 0.01308
O1 0.00124 -0.00897 0.00260
O2 -0.00422 -0.00188 0.00058
O3 -0.00098 -0.00067 0.00263
O4 -0.00715 -0.01155 -0.00826
O5 0.00220 -0.00103 -0.00815
O6 -0.00227 -0.00168 -0.00789
O7 0.00507 -0.00659 0.00319
O8 -0.00176 0.00076 0.00473
O9 -0.00214 -0.00446 -0.00259
O10 -0.00402 -0.00184 0.00174
O11 0.00077 -0.00515 0.00270
O12 0.00657 -0.00858 0.00415
O13 -0.00313 0.00574 -0.01563
O14 0.00035 0.00239 -0.00257
O15 -0.00757 -0.00827 -0.00609
O16 0.00682 0.00888 -0.00104
O17 -0.00052 -0.00371 -0.00022
O18 0.00081 -0.00625 0.00675
O19 -0.00373 0.00170 -0.00072
O20 0.00001 0.00617 0.00156
O21 0.01137 0.00223 -0.00404
O22 0.00122 0.00267 0.00321
O23 0.00030 0.00127 -0.00721
O24 -0.00497 0.00687 -0.00447
O25 0.08219 -0.02433 0.14877
O26 0.01486 -0.02274 -0.02194
O27 0.04791 0.04669 0.02711
O28 -0.00888 -0.00759 0.00368
O29 -0.05006 0.05350 0.10637
O30 0.01314 0.00064 0.04001
O31 -0.00069 0.00176 -0.00328
O32 0.00572 -0.01259 -0.01355
O33 -0.00982 -0.00307 -0.00316
O34 0.00847 0.00432 -0.00202
O35 -0.00521 0.00777 0.00893
O36 -0.00113 -0.00110 -0.00026
Si1 0.00060 -0.00217 -0.00305
Si2 -0.00192 0.00708 -0.00920
Si3 0.00497 0.00812 0.00856
Ti1 0.00974 -0.01788 0.02152
Ti2 -0.00861 0.01774 0.01250
Ge1 0.00366 0.01479 0.00491
Ge2 -0.00288 -0.01224 0.00425
Ge3 -0.11135 -0.08132 -0.38163
Zr1 -0.02444 0.03870 0.04765
Zr2 0.02442 0.00905 -0.00581
Ba1 0.00060 0.00319 0.00111
Ba2 -0.00152 0.00214 0.00272
Ba3 -0.00048 0.01048 -0.00340
Ba4 -0.00443 0.01577 -0.01299
Ba5 -0.00189 -0.00002 0.00240
Ba6 0.00148 0.00054 0.00086
Ba7 0.02667 -0.00203 0.03562
Ba8 -0.00512 -0.01316 0.00077
Ba9 0.00693 -0.00705 -0.01858
Ba10 -0.00227 -0.00355 -0.00404
Ba11 -0.01554 -0.01035 0.01394
Ba12 0.01067 0.01180 0.02037
Pb1 0.00008 -0.00076 0.00378
Pb2 -0.00013 -0.00019 0.00213

Ge3 moved by -0.00236 -0.00695 -0.01308
O1 0.00179 -0.00450 0.00138
O2 -0.00031 0.00573 0.00437
O3 -0.00054 0.00033 0.00232
O4 0.00627 0.00993 0.00641
O5 0.00353 -0.00435 0.00500
O6 0.00093 -0.00039 0.00539
O7 -0.00376 0.00714 -0.00469
O8 0.00124 -0.00368 -0.00403
O9 0.00192 0.00265 -0.00340
O10 0.00310 0.00242 -0.00205
O11 -0.00154 0.00040 -0.00154
O12 -0.00784 0.00964 -0.00442
O13 0.00194 -0.00413 0.01495
O14 0.00030 -0.00287 0.00143
O15 0.00519 0.00724 0.00524
O16 -0.00507 -0.00781 0.00149
O17 0.00024 0.00467 0.00237
O18 0.00040 0.00451 -0.00542
O19 0.00485 -0.00120 0.00118
O20 -0.00053 0.00149 -0.00031
O21 -0.00984 -0.00110 0.00414
O22 -0.00008 -0.00157 0.00183
O23 0.00085 0.00278 0.00497
O24 0.00119 -0.00520 0.00389
O25 -0.08717 0.03361 -0.15431
O26 -0.02418 0.03177 0.03001
O27 -0.04555 -0.04434 -0.02570
O28 0.01082 0.00694 -0.00902
O29 0.04638 -0.05162 -0.10104
O30 -0.01753 0.01578 -0.04527
O31 -0.00210 0.00128 -0.00030
O32 -0.00299 0.00600 0.00922
O33 0.00798 0.00089 0.00172
O34 -0.00712 -0.00198 0.00372
O35 0.00282 -0.00108 -0.00519
O36 0.00502 -0.00205 0.00253
Si1 0.00101 0.00084 -0.00342
Si2 0.00138 -0.00242 0.00776
Si3 -0.00903 -0.00594 -0.00108
Ti1 -0.01152 0.01956 -0.01611
Ti2 0.01575 -0.02468 -0.01975
Ge1 -0.00803 0.00158 -0.00562
Ge2 0.00353 0.00041 -0.00115
Ge3 0.13107 0.04764 0.37829
Zr1 0.02144 -0.03326 -0.04839
Zr2 -0.02152 -0.01330 0.00553
Ba1 -0.00004 -0.00062 -0.00137
Ba2 0.00124 -0.00195 -0.00245
Ba3 0.00046 -0.00986 0.00693
Ba4 0.00282 -0.01408 0.01208
Ba5 0.00267 0.00064 -0.00311
Ba6 -0.00196 -0.00112 0.00030
Ba7 -0.02427 -0.00072 -0.03346
Ba8 0.00488 0.01193 -0.00462
Ba9 -0.00632 0.00635 0.01788
Ba10 0.00234 0.00160 0.00520
Ba11 0.01633 0.01067 -0.01356
Ba12 -0.01185 -0.01094 -0.02148
Pb1 -0.00036 0.00013 -0.00353
Pb2 -0.00060 0.00024 -0.00175

Zr1 moved by 0.01500 0.00001 0.00000
O1 -0.00471 -0.02468 0.00863
O2 -0.02266 0.00500 0.01387
O3 -0.00595 0.00382 0.00196
O4 0.06510 0.02303 -0.00252
O5 0.00689 -0.01192 -0.00788
O6 -0.02269 -0.00246 -0.01041
O7 -0.00413 0.00291 -0.00194
O8 0.00249 -0.00165 -0.00820
O9 0.00526 -0.00375 -0.00351
O10 -0.01148 0.00005 -0.00552
O11 -0.00559 0.00597 -0.00272
O12 0.02934 -0.00613 0.00901
O13 0.02866 -0.00871 0.00866
O14 -0.00449 0.00674 0.00045
O15 -0.01217 -0.00150 -0.00503
O16 0.00745 0.00507 0.00049
O17 0.00347 -0.00284 -0.00311
O18 -0.00280 0.00131 -0.00037
O19 -0.02059 0.00346 -0.01188
O20 -0.00663 -0.01462 -0.00673
O21 0.06853 0.02470 -0.00040
O22 -0.00455 0.00392 0.00287
O23 -0.02159 0.00030 0.00793
O24 0.00238 -0.00879 0.00611
O25 0.00385 0.00043 0.00800
O26 -0.00926 0.00710 0.00516
O27 -0.00985 0.00050 0.00594
O28 0.00663 -0.00233 -0.00181
O29 0.03223 -0.01113 -0.01354
O30 -0.00635 0.01431 0.00108
O31 -0.00621 0.00821 -0.00298
O32 0.02857 -0.01169 -0.00853
O33 0.00635 0.00360 -0.00063
O34 -0.01041 0.00033 0.00568
O35 -0.00436 0.00558 0.00282
O36 0.00661 -0.00534 0.00554
Si1 0.00725 -0.00827 -0.00292
Si2 0.01582 -0.01094 0.02332
Si3 -0.01214 0.00780 0.00349
Ti1 -0.01903 0.00938 0.00234
Ti2 0.02355 -0.00812 -0.00339
Ge1 0.06175 0.04550 -0.00622
Ge2 0.06606 0.03231 0.00869
Ge3 0.01671 -0.02234 -0.02437
Zr1 -0.36329 -0.01492 -0.00009
Zr2 0.02475 -0.01193 0.00038
Ba1 -0.01107 0.00535 -0.00066
Ba2 0.03938 -0.02375 -0.00025
Ba3 0.00503 -0.00096 0.00100
Ba4 -0.00954 0.00991 -0.02006
Ba5 -0.00255 0.00956 -0.02105
Ba6 0.00403 -0.00065 0.00001
Ba7 0.04043 -0.02437 0.00132
Ba8 -0.01152 0.00337 -0.00093
Ba9 -0.00782 0.00953 0.01983
Ba10 0.00491 -0.00220 0.00138
Ba11 0.00471 -0.00050 0.00063
Ba12 -0.00260 0.01060 0.02174
Pb1 0.00949 -0.01200 0.01563
Pb2 0.00840 -0.01115 -0.01629

Zr1 moved by -0.01500 -0.00001 0.00000
O1 0.00771 0.01118 -0.00467
O2 0.01812 -0.00121 -0.00893
O3 0.00443 -0.00421 0.00297
O4 -0.05813 -0.02011 0.00047
O5 -0.00119 0.00657 0.00475
O6 0.02138 0.00037 0.00780
O7 0.00555 -0.00252 0.00053
O8 -0.00301 -0.00131 0.00883
O9 -0.00550 0.00192 -0.00246
O10 0.01042 0.00044 0.00523
O11 0.00476 -0.01071 0.00390
O12 -0.03071 0.00758 -0.00983
O13 -0.02980 0.00988 -0.00891
O14 0.00520 -0.00728 -0.00164
O15 0.00978 0.00041 0.00413
O16 -0.00582 -0.00412 0.00002
O17 -0.00378 0.00380 0.00533
O18 0.00403 -0.00317 0.00181
O19 0.02175 -0.00290 0.01234
O20 0.00615 0.02234 0.00797
O21 -0.07561 -0.02843 0.00058
O22 0.00569 -0.00280 0.00214
O23 0.02282 0.00376 -0.01027
O24 -0.00611 0.01040 -0.00668
O25 -0.00291 0.00372 -0.00639
O26 0.00050 0.00129 0.00229
O27 0.01123 0.00142 -0.00362
O28 -0.00479 0.00164 -0.00343
O29 -0.02847 0.00796 0.00979
O30 0.00309 0.00010 -0.00479
O31 0.00340 -0.00516 -0.00063
O32 -0.02592 0.00546 0.00447
O33 -0.00806 -0.00568 -0.00073
O34 0.01185 0.00204 -0.00408
O35 0.00193 0.00118 0.00102
O36 -0.00275 0.00219 -0.00321
Si1 -0.00564 0.00696 -0.00345
Si2 -0.01619 0.01566 -0.02474
Si3 0.00818 -0.00557 0.00399
Ti1 0.01720 -0.00750 0.00291
Ti2 -0.01674 0.00161 -0.00347
Ge1 -0.06551 -0.02861 0.00551
Ge2 -0.06615 -0.04477 -0.00556
Ge3 -0.01055 0.00126 0.02060
Zr1 0.36137 0.02089 -0.00013
Zr2 -0.02161 0.00784 -0.00082
Ba1 0.01158 -0.00291 0.00041
Ba2 -0.04015 0.02435 0.00057
Ba3 -0.00505 0.00164 0.00237
Ba4 0.00780 -0.00817 0.01916
Ba5 0.00340 -0.00893 0.02050
Ba6 -0.00452 0.00012 0.00117
Ba7 -0.03811 0.02124 0.00025
Ba8 0.01132 -0.00447 -0.00286
Ba9 0.00835 -0.01028 -0.02067
Ba10 -0.00480 0.00014 -0.00032
Ba11 -0.00404 0.00061 -0.00014
Ba12 0.00155 -0.00971 -0.02242
Pb1 -0.00987 0.01158 -0.01556
Pb2 -0.00905 0.01102 0.01655

Zr1 moved by 0.00477 0.01422 0.00000
O1 -0.00661 -0.02558 0.00658
O2 -0.01490 0.00609 0.01352
O3 0.00016 -0.00410 0.00238
O4 0.04299 0.04011 -0.00278
O5 0.00138 -0.01241 -0.00785
O6 -0.01440 -0.00139 -0.00996
O7 -0.00092 0.00176 0.00116
O8 -0.00033 -0.00384 0.01263
O9 -0.00227 -0.00466 0.00061
O10 0.00897 0.00534 0.00442
O11 0.00591 -0.01051 0.00436
O12 0.00736 0.02630 -0.00139
O13 -0.00258 0.04292 -0.02016
O14 0.00730 -0.00824 -0.00205
O15 0.00946 0.00829 0.00189
O16 -0.00518 -0.00738 0.00629
O17 -0.00262 0.00339 0.00925
O18 0.00053 -0.00098 0.00247
O19 -0.01224 0.00476 -0.01101
O20 -0.00844 -0.01477 -0.00429
O21 0.04756 0.04304 -0.00006
O22 0.00174 -0.00361 0.00298
O23 -0.01307 0.00140 0.00744
O24 -0.00331 -0.00920 0.00573
O25 -0.00046 0.00161 -0.01160
O26 -0.00587 0.00524 0.00103
O27 0.00998 0.00689 -0.00299
O28 -0.00196 -0.00473 -0.00705
O29 0.00746 0.02777 0.00379
O30 0.00508 -0.00116 -0.00537
O31 0.00560 -0.00680 0.00023
O32 0.00000 0.03695 0.01405
O33 -0.00811 -0.01007 -0.00706
O34 0.01260 0.01042 -0.00151
O35 -0.00144 0.00313 -0.00022
O36 -0.00113 0.00261 -0.00811
Si1 -0.00614 0.00827 -0.00405
Si2 -0.01965 0.01414 -0.02645
Si3 0.00659 -0.00061 0.00463
Ti1 0.00539 0.01194 0.00315
Ti2 -0.00082 -0.01803 -0.00319
Ge1 0.04961 0.03934 -0.00574
Ge2 0.05245 0.02496 0.00772
Ge3 -0.01610 0.00124 0.02613
Zr1 -0.13327 -0.30301 -0.00333
Zr2 0.00021 -0.01570 0.00002
Ba1 -0.00021 0.03756 -0.00517
Ba2 -0.00544 -0.01311 -0.00058
Ba3 -0.00034 0.00498 0.00008
Ba4 0.00761 -0.00040 -0.02569
Ba5 0.01043 -0.00152 -0.02292
Ba6 -0.00116 0.00414 -0.00256
Ba7 -0.00409 -0.01439 0.00078
Ba8 -0.00073 0.03642 0.00171
Ba9 0.00977 -0.00261 0.02486
Ba10 -0.00049 0.00348 0.00234
Ba11 -0.00089 0.00421 0.00343
Ba12 0.01094 -0.00200 0.02386
Pb1 -0.01526 0.01571 -0.02410
Pb2 -0.01666 0.01638 0.02767

Zr1 moved by -0.00477 -0.01422 0.00000
O1 0.00956 0.01215 -0.00257
O2 0.01037 -0.00224 -0.00864
O3 -0.00172 0.00379 0.00255
O4 -0.03868 -0.03921 0.00079
O5 0.00428 0.00706 0.00468
O6 0.01304 -0.00062 0.00740
O7 0.00235 -0.00139 -0.00255
O8 -0.00015 0.00088 -0.01201
O9 0.00202 0.00282 -0.00653
O10 -0.01003 -0.00482 -0.00478
O11 -0.00669 0.00582 -0.00318
O12 -0.00892 -0.02478 0.00057
O13 0.00228 -0.04276 0.02140
O14 -0.00665 0.00769 0.00086
O15 -0.01184 -0.00936 -0.00274
O16 0.00680 0.00837 -0.00585
O17 0.00227 -0.00240 -0.00700
O18 0.00066 -0.00086 -0.00107
O19 0.01336 -0.00424 0.01139
O20 0.00799 0.02239 0.00557
O21 -0.05173 -0.04445 0.00020
O22 -0.00056 0.00465 0.00203
O23 0.01430 0.00256 -0.00972
O24 -0.00038 0.01078 -0.00632
O25 0.00136 0.00255 0.01318
O26 -0.00292 0.00318 0.00643
O27 -0.00859 -0.00499 0.00524
O28 0.00381 0.00405 0.00186
O29 -0.00316 -0.03131 -0.00807
O30 -0.00839 0.01551 0.00166
O31 -0.00837 0.00986 -0.00385
O32 0.00178 -0.04186 -0.01659
O33 0.00643 0.00795 0.00562
O34 -0.01118 -0.00808 0.00315
O35 -0.00095 0.00361 0.00403
O36 0.00503 -0.00579 0.01045
Si1 0.00775 -0.00959 -0.00236
Si2 0.01913 -0.00950 0.02509
Si3 -0.01054 0.00283 0.00283
Ti1 -0.00723 -0.01006 0.00214
Ti2 0.00763 0.01151 -0.00375
Ge1 -0.05345 -0.02291 0.00509
Ge2 -0.05236 -0.03688 -0.00454
Ge3 0.02243 -0.02224 -0.02986
Zr1 0.13071 0.30864 0.00031
Zr2 0.00292 0.01159 -0.00031
Ba1 0.00070 -0.03453 0.00479
Ba2 0.00524 0.01322 0.00086
Ba3 0.00035 -0.00432 0.00328
Ba4 -0.00922 0.00204 0.02475
Ba5 -0.00973 0.00223 0.02234
Ba6 0.00064 -0.00463 0.00374
Ba7 0.00585 0.01170 0.00077
Ba8 0.00055 -0.03811 -0.00560
Ba9 -0.00939 0.00197 -0.02570
Ba10 0.00057 -0.00552 -0.00127
Ba11 0.00158 -0.00414 -0.00294
Ba12 -0.01178 0.00281 -0.02453
Pb1 0.01516 -0.01616 0.02439
Pb2 0.01568 -0.01643 -0.02712

Zr1 moved by 0.00236 0.00695 0.01308
O1 -0.00143 -0.01376 0.00573
O2 -0.00747 0.00520 0.01026
O3 0.00055 -0.00097 0.00649
O4 0.02070 0.01845 0.01886
O5 0.00045 -0.00855 -0.00386
O6 -0.00686 -0.00238 -0.00130
O7 0.00005 0.00370 -0.00468
O8 -0.00039 0.00167 -0.01418
O9 0.00120 0.00231 -0.00523
O10 -0.01041 0.00154 -0.00557
O11 -0.00708 0.00922 -0.00088
O12 0.00838 0.00408 0.02915
O13 0.00818 0.00210 0.03377
O14 -0.00145 0.00237 0.00338
O15 -0.00844 0.00059 -0.00087
O16 0.00406 0.00546 -0.00517
O17 0.00066 0.00094 -0.00767
O18 -0.00049 0.00241 -0.00424
O19 -0.00630 0.00107 -0.00245
O20 -0.00528 -0.00701 0.00025
O21 0.02316 0.02135 0.02070
O22 0.00027 -0.00250 0.00671
O23 -0.00606 0.00290 0.00693
O24 -0.00109 -0.00261 0.00329
O25 -0.00054 -0.00027 -0.02411
O26 -0.00520 0.00132 -0.00292
O27 0.01808 0.00575 -0.00747
O28 -0.00368 -0.00915 -0.00954
O29 -0.00220 0.02534 0.03506
O30 0.01054 -0.00980 -0.00631
O31 0.00666 -0.00834 0.00286
O32 -0.00801 0.03498 0.04452
O33 -0.01043 -0.01376 -0.01203
O34 0.01791 0.00840 -0.00173
O35 -0.00072 -0.00009 -0.00497
O36 -0.00170 0.00095 -0.01605
Si1 -0.00217 0.00341 -0.01365
Si2 0.02079 -0.01696 0.02909
Si3 0.00255 0.00110 0.01564
Ti1 0.00258 0.00497 0.00915
Ti2 0.00163 -0.00994 -0.00139
Ge1 0.01917 0.02113 -0.00742
Ge2 0.02777 0.01023 -0.00013
Ge3 -0.03273 0.01794 0.05210
Zr1 -0.06636 -0.14912 -0.28195
Zr2 0.00106 -0.00850 0.00557
Ba1 -0.00003 0.01703 -0.01428
Ba2 -0.00105 -0.00760 -0.01550
Ba3 0.00225 0.00355 0.00445
Ba4 -0.01539 -0.01630 0.01032
Ba5 -0.01340 -0.01349 0.00722
Ba6 0.00093 0.00174 0.00278
Ba7 -0.00349 -0.00641 -0.01461
Ba8 -0.00016 0.01990 -0.01250
Ba9 0.02400 0.01516 0.03545
Ba10 -0.00256 0.00007 0.00476
Ba11 -0.00191 0.00207 0.00527
Ba12 0.02508 0.01389 0.03113
Pb1 0.01043 -0.01497 0.01849
Pb2 -0.02461 0.02822 0.04325

Zr1 moved by -0.00236 -0.00695 -0.01308
O1 0.00447 0.00038 -0.00178
O2 0.00303 -0.00139 -0.00546
O3 -0.00207 0.00065 -0.00158
O4 -0.02130 -0.01995 -0.02087
O5 0.00521 0.00318 0.00077
O6 0.00552 0.00037 -0.00124
O7 0.00137 -0.00330 0.00329
O8 -0.00010 -0.00468 0.01489
O9 -0.00144 -0.00412 -0.00075
O10 0.00945 -0.00105 0.00525
O11 0.00629 -0.01395 0.00204
O12 -0.01006 -0.00222 -0.03028
O13 -0.00904 -0.00129 -0.03363
O14 0.00215 -0.00295 -0.00456
O15 0.00603 -0.00165 0.00004
O16 -0.00246 -0.00454 0.00569
O17 -0.00099 0.00008 0.00992
O18 0.00169 -0.00426 0.00566
O19 0.00740 -0.00053 0.00276
O20 0.00478 0.01461 0.00095
O21 -0.02221 -0.02035 -0.02033
O22 0.00089 0.00355 -0.00172
O23 0.00722 0.00107 -0.00920
O24 -0.00261 0.00411 -0.00380
O25 0.00140 0.00443 0.02586
O26 -0.00365 0.00714 0.01042
O27 -0.01686 -0.00389 0.00976
O28 0.00556 0.00857 0.00431
O29 0.00875 -0.03227 -0.04364
O30 -0.01390 0.02423 0.00260
O31 -0.00945 0.01141 -0.00648
O32 0.00793 -0.03592 -0.04364
O33 0.00877 0.01162 0.01069
O34 -0.01644 -0.00605 0.00337
O35 -0.00166 0.00681 0.00879
O36 0.00562 -0.00408 0.01833
Si1 0.00376 -0.00470 0.00725
Si2 -0.02143 0.02188 -0.03054
Si3 -0.00651 0.00102 -0.00812
Ti1 -0.00438 -0.00294 -0.00400
Ti2 0.00519 0.00335 -0.00559
Ge1 -0.02368 -0.00490 0.00671
Ge2 -0.02707 -0.02194 0.00344
Ge3 0.03959 -0.03947 -0.05643
Zr1 0.06393 0.15317 0.28138
Zr2 0.00209 0.00446 -0.00577
Ba1 0.00060 -0.01439 0.01392
Ba2 0.00081 0.00769 0.01578
Ba3 -0.00226 -0.00293 -0.00105
Ba4 0.01386 0.01816 -0.01109
Ba5 0.01410 0.01404 -0.00798
Ba6 -0.00145 -0.00223 -0.00164
Ba7 0.00527 0.00375 0.01627
Ba8 -0.00010 -0.02123 0.00883
Ba9 -0.02406 -0.01610 -0.03667
Ba10 0.00267 -0.00213 -0.00366
Ba11 0.00261 -0.00197 -0.00483
Ba12 -0.02553 -0.01289 -0.03154
Pb1 -0.01072 0.01450 -0.01850
Pb2 0.02344 -0.02794 -0.04258

Zr2 moved by 0.01500 0.00001 0.00000
O1 -0.00315 0.00032 0.00476
O2 0.02817 -0.00905 -0.01018
O3 0.00488 -0.00232 0.00343
O4 -0.01086 -0.00125 0.00394
O5 -0.00189 0.00008 -0.00017
O6 0.00254 -0.00253 0.00571
O7 0.00489 -0.00767 0.00422
O8 -0.02492 -0.00545 0.01029
O9 -0.00498 0.00301 -0.00272
O10 0.05783 0.01982 0.00042
O11 -0.00903 -0.02288 -0.00726
O12 -0.02374 0.00258 -0.01293
O13 -0.00382 0.00303 -0.00141
O14 0.00403 -0.00350 -0.00450
O15 0.00473 0.00360 -0.00031
O16 -0.00915 -0.00009 -0.00442
O17 -0.00469 0.00714 0.00206
O18 0.02869 -0.00922 0.00801
O19 0.03047 -0.00803 0.01056
O20 -0.00479 0.01089 -0.00227
O21 -0.00953 0.00011 -0.00454
O22 0.00606 -0.00122 0.00197
O23 0.00383 0.00064 -0.00812
O24 -0.00662 0.00354 -0.00172
O25 -0.02185 0.00073 -0.00836
O26 -0.00054 -0.00543 -0.00274
O27 0.06650 0.02309 0.00019
O28 -0.00452 0.00348 -0.00313
O29 -0.01859 0.00151 0.01010
O30 -0.00769 -0.01120 0.00511
O31 0.00317 -0.00220 0.00290
O32 -0.00174 -0.00112 -0.00140
O33 -0.01281 -0.00248 0.00421
O34 0.00815 0.00611 0.00093
O35 0.02649 -0.00578 -0.00574
O36 -0.00308 0.00524 -0.00005
Si1 -0.00922 0.00578 -0.00380
Si2 0.07111 0.04129 0.00850
Si3 0.00435 -0.00645 0.00435
Ti1 0.01881 -0.00291 0.00335
Ti2 -0.01422 0.00526 -0.00300
Ge1 0.01149 -0.00388 -0.02232
Ge2 0.01360 -0.01807 0.02342
Ge3 0.06779 0.02806 -0.00793
Zr1 0.02176 -0.00647 -0.00013
Zr2 -0.34880 -0.01068 0.00181
Ba1 0.00528 0.00026 0.00080
Ba2 -0.00839 0.00974 0.02033
Ba3 -0.01102 0.00473 0.00268
Ba4 0.03611 -0.02148 0.00020
Ba5 0.00444 -0.00023 -0.00105
Ba6 -0.00254 0.01022 -0.02138
Ba7 -0.00692 0.00790 -0.01921
Ba8 0.00486 -0.00179 -0.00260
Ba9 0.04030 -0.02440 -0.00086
Ba10 -0.01052 0.00256 -0.00001
Ba11 -0.00226 0.01000 0.02276
Ba12 0.00407 -0.00001 -0.00002
Pb1 0.00860 -0.01133 0.01426
Pb2 0.00888 -0.01159 -0.01699

Zr2 moved by -0.01500 -0.00001 0.00000
O1 0.00611 -0.01376 -0.00079
O2 -0.03268 0.01329 0.01552
O3 -0.00639 0.00201 0.00151
O4 0.00983 -0.00036 -0.00580
O5 0.00756 -0.00538 -0.00291
O6 -0.00390 0.00052 -0.00821
O7 -0.00345 0.00801 -0.00559
O8 0.02435 0.00241 -0.00952
O9 0.00474 -0.00490 -0.00325
O10 -0.05130 -0.01523 -0.00049
O11 0.00821 0.01797 0.00839
O12 0.02235 -0.00155 0.01254
O13 0.00254 -0.00137 0.00065
O14 -0.00338 0.00298 0.00329
O15 -0.00718 -0.00469 -0.00059
O16 0.01074 0.00106 0.00492
O17 0.00433 -0.00616 0.00014
O18 -0.02761 0.00773 -0.00696
O19 -0.02941 0.00819 -0.00977
O20 0.00435 -0.00324 0.00352
O21 0.01120 0.00106 0.00459
O22 -0.00492 0.00227 0.00304
O23 -0.00258 0.00334 0.00589
O24 0.00292 -0.00199 0.00120
O25 0.02275 0.00351 0.01007
O26 -0.00824 0.01388 0.01024
O27 -0.07395 -0.02594 0.00214
O28 0.00637 -0.00409 -0.00210
O29 0.02236 -0.00418 -0.01342
O30 0.00438 0.02569 -0.00882
O31 -0.00594 0.00523 -0.00653
O32 0.00454 -0.00557 -0.00309
O33 0.01113 0.00039 -0.00556
O34 -0.00667 -0.00376 0.00068
O35 -0.02883 0.01202 0.00913
O36 0.00698 -0.00839 0.00236
Si1 0.01083 -0.00710 -0.00259
Si2 -0.07079 -0.03591 -0.00983
Si3 -0.00832 0.00867 0.00311
Ti1 -0.02064 0.00479 0.00176
Ti2 0.02105 -0.01177 -0.00398
Ge1 -0.01568 0.02017 0.02160
Ge2 -0.01320 0.00625 -0.02030
Ge3 -0.06210 -0.04974 0.00416
Zr1 -0.02460 0.01196 -0.00037
Zr2 0.35327 0.00742 -0.00261
Ba1 -0.00472 0.00233 -0.00105
Ba2 0.00792 -0.00954 -0.01991
Ba3 0.01095 -0.00422 0.00069
Ba4 -0.03811 0.02358 -0.00100
Ba5 -0.00370 0.00092 0.00031
Ba6 0.00190 -0.01070 0.02239
Ba7 0.00895 -0.01067 0.02089
Ba8 -0.00510 0.00052 -0.00119
Ba9 -0.03947 0.02327 0.00014
Ba10 0.01066 -0.00447 0.00108
Ba11 0.00306 -0.00994 -0.02244
Ba12 -0.00498 0.00086 -0.00083
Pb1 -0.00862 0.01069 -0.01393
Pb2 -0.00987 0.01164 0.01747

Zr2 moved by 0.00477 0.01422 0.00000
O1 0.00851 -0.01561 -0.00166
O2 0.00156 0.03262 0.01042
O3 -0.00386 -0.00480 -0.00189
O4 0.00954 0.00524 -0.00510
O5 0.00169 -0.00197 -0.00426
O6 -0.00145 -0.00170 -0.01410
O7 -0.00126 -0.00849 0.00448
O8 -0.01606 -0.00403 0.00917
O9 0.00140 -0.00482 -0.00274
O10 0.03558 0.03831 0.00029
O11 -0.00996 -0.02198 -0.00483
O12 -0.01534 0.00428 -0.01152
O13 -0.00063 0.00065 0.00166
O14 -0.00239 0.00264 0.00795
O15 -0.00774 -0.00904 0.00564
O16 0.01215 0.00912 0.00230
O17 0.00696 -0.00786 -0.00049
O18 0.00110 0.03655 -0.01402
O19 0.00557 0.02986 -0.00646
O20 0.00619 -0.00447 0.00396
O21 0.01036 0.00631 0.00412
O22 -0.00218 -0.00347 0.00632
O23 -0.00021 0.00066 0.01099
O24 -0.00345 0.00204 0.00197
O25 -0.01280 0.00184 -0.00762
O26 -0.00608 -0.00527 -0.00249
O27 0.04504 0.04222 0.00034
O28 0.00181 -0.00442 -0.00291
O29 -0.01033 0.00252 0.00914
O30 -0.00941 -0.01114 0.00254
O31 -0.00436 0.00544 -0.01061
O32 0.00113 -0.00350 -0.00429
O33 0.01039 0.00785 -0.00317
O34 -0.00603 -0.00716 -0.00582
O35 -0.00226 0.04257 0.01831
O36 0.00872 -0.00950 0.00297
Si1 0.00994 -0.00209 -0.00291
Si2 0.05614 0.03324 0.00752
Si3 -0.00908 0.01010 0.00361
Ti1 -0.00544 -0.01262 0.00352
Ti2 0.01068 0.00613 -0.00294
Ge1 -0.02297 0.02078 0.02863
Ge2 -0.01854 0.00657 -0.02526
Ge3 0.05331 0.02048 -0.00699
Zr1 -0.00342 -0.01068 -0.00007
Zr2 -0.11803 -0.30082 -0.00517
Ba1 -0.00026 0.00605 0.00161
Ba2 0.00959 -0.00217 0.02588
Ba3 0.00007 0.03767 0.00494
Ba4 -0.00570 -0.01176 -0.00057
Ba5 -0.00065 0.00473 -0.00351
Ba6 0.01160 -0.00158 -0.02365
Ba7 0.01047 -0.00305 -0.02425
Ba8 -0.00069 0.00427 -0.00347
Ba9 -0.00537 -0.01361 -0.00112
Ba10 -0.00049 0.03264 -0.00251
Ba11 0.01098 -0.00240 0.02423
Ba12 -0.00171 0.00458 0.00274
Pb1 -0.01638 0.01640 -0.02516
Pb2 -0.01594 0.01567 0.02627

Zr2 moved by -0.00477 -0.01422 0.00000
O1 -0.00548 0.00221 0.00562
O2 -0.00662 -0.02803 -0.00456
O3 0.00233 0.00447 0.00676
O4 -0.01056 -0.00683 0.00330
O5 0.00401 -0.00336 0.00115
O6 0.00012 -0.00032 0.01160
O7 0.00266 0.00884 -0.00581
O8 0.01551 0.00109 -0.00847
O9 -0.00168 0.00300 -0.00323
O10 -0.03187 -0.03566 -0.00045
O11 0.00911 0.01722 0.00595
O12 0.01401 -0.00320 0.01123
O13 -0.00061 0.00099 -0.00238
O14 0.00307 -0.00319 -0.00917
O15 0.00531 0.00793 -0.00647
O16 -0.01057 -0.00815 -0.00184
O17 -0.00726 0.00884 0.00269
O18 -0.00075 -0.03691 0.01365
O19 -0.00399 -0.03008 0.00780
O20 -0.00668 0.01208 -0.00272
O21 -0.00870 -0.00515 -0.00401
O22 0.00333 0.00454 -0.00136
O23 0.00144 0.00332 -0.01321
O24 -0.00027 -0.00047 -0.00250
O25 0.01372 0.00231 0.00929
O26 -0.00267 0.01369 0.01001
O27 -0.04923 -0.04270 0.00197
O28 0.00009 0.00374 -0.00232
O29 0.01408 -0.00525 -0.01238
O30 0.00614 0.02552 -0.00629
O31 0.00155 -0.00237 0.00696
O32 0.00163 -0.00317 -0.00016
O33 -0.01203 -0.00992 0.00176
O34 0.00747 0.00953 0.00748
O35 0.00082 -0.03748 -0.01637
O36 -0.00485 0.00633 -0.00065
Si1 -0.00832 0.00077 -0.00346
Si2 -0.05608 -0.02840 -0.00894
Si3 0.00511 -0.00787 0.00389
Ti1 0.00359 0.01450 0.00167
Ti2 -0.00386 -0.01263 -0.00408
Ge1 0.01855 -0.00454 -0.02931
Ge2 0.01913 -0.01832 0.02838
Ge3 -0.04744 -0.04165 0.00317
Zr1 0.00057 0.01617 -0.00059
Zr2 0.12196 0.29704 0.00647
Ba1 0.00084 -0.00349 -0.00186
Ba2 -0.00989 0.00227 -0.02543
Ba3 -0.00015 -0.03654 -0.00147
Ba4 0.00420 0.01343 -0.00021
Ba5 0.00142 -0.00408 0.00278
Ba6 -0.01204 0.00101 0.02465
Ba7 -0.00859 0.00037 0.02594
Ba8 0.00042 -0.00550 -0.00031
Ba9 0.00563 0.01294 0.00041
Ba10 0.00067 -0.03509 0.00367
Ba11 -0.01035 0.00254 -0.02389
Ba12 0.00077 -0.00369 -0.00359
Pb1 0.01606 -0.01698 0.02526
Pb2 0.01524 -0.01566 -0.02601

Zr2 moved by 0.00236 0.00695 0.01308
O1 0.01373 -0.02422 -0.00246
O2 -0.01082 0.03570 0.04687
O3 -0.00530 -0.00893 -0.00436
O4 0.01748 0.00393 -0.00942
O5 0.00248 -0.00572 -0.00836
O6 -0.00147 -0.00382 -0.02657
O7 0.00117 -0.00241 0.00224
O8 -0.00850 -0.00198 0.00909
O9 -0.00031 -0.00370 0.00146
O10 0.01740 0.01911 0.02182
O11 -0.00618 -0.01374 -0.00015
O12 -0.00883 0.00123 -0.00316
O13 -0.00164 0.00415 -0.00538
O14 0.00130 0.00039 -0.00942
O15 0.00176 0.00418 -0.00579
O16 -0.00572 0.00186 -0.00007
O17 -0.00178 0.00309 0.00496
O18 0.00775 0.00269 0.03093
O19 0.01064 0.00093 0.03216
O20 -0.00606 0.01314 -0.00013
O21 -0.00784 0.00164 -0.00467
O22 0.00233 0.00443 -0.00014
O23 0.00088 0.00422 -0.01440
O24 -0.00259 0.00463 -0.00460
O25 -0.00596 0.00060 0.00070
O26 -0.00680 -0.00214 0.00106
O27 0.02348 0.02142 0.02245
O28 0.00212 -0.00127 0.00140
O29 -0.00355 0.00190 0.00667
O30 -0.00445 -0.00022 0.00229
O31 -0.00498 0.00437 -0.01931
O32 0.00189 -0.00683 -0.00918
O33 0.01667 0.00631 -0.00358
O34 -0.00897 -0.01161 -0.01104
O35 -0.00851 0.03693 0.04508
O36 0.01013 -0.01146 0.00597
Si1 0.00499 -0.00107 0.00889
Si2 0.03093 0.01919 -0.00132
Si3 -0.00504 0.00525 -0.00682
Ti1 -0.00343 -0.00531 0.00546
Ti2 0.00691 0.00138 0.00390
Ge1 -0.03998 0.03807 0.05440
Ge2 0.01826 -0.02420 0.02915
Ge3 0.02592 0.00393 -0.00923
Zr1 -0.00184 -0.00389 0.00534
Zr2 -0.05597 -0.15340 -0.29050
Ba1 -0.00239 0.00248 0.00420
Ba2 0.02412 0.01509 0.03686
Ba3 0.00021 0.02068 -0.00936
Ba4 -0.00479 -0.00451 -0.01516
Ba5 0.00145 0.00236 0.00145
Ba6 -0.01480 -0.01514 0.00795
Ba7 -0.01421 -0.01838 0.01158
Ba8 0.00219 0.00294 0.00084
Ba9 -0.00083 -0.00799 -0.01608
Ba10 -0.00053 0.01392 -0.01255
Ba11 0.02541 0.01339 0.03205
Ba12 -0.00274 0.00250 0.00473
Pb1 0.00993 -0.01455 0.01783
Pb2 -0.02470 0.02850 0.04339

Zr2 moved by -0.00236 -0.00695 -0.01308
O1 -0.01068 0.01075 0.00641
O2 0.00342 -0.02747 -0.03653
O3 0.00376 0.00851 0.00928
O4 -0.01833 -0.00548 0.00758
O5 0.00328 0.00035 0.00523
O6 0.00020 0.00178 0.02394
O7 0.00024 0.00284 -0.00366
O8 0.00808 -0.00095 -0.00843
O9 0.00006 0.00188 -0.00742
O10 -0.01766 -0.01836 -0.02233
O11 0.00541 0.00905 0.00138
O12 0.00755 -0.00017 0.00295
O13 0.00038 -0.00249 0.00464
O14 -0.00063 -0.00097 0.00821
O15 -0.00417 -0.00523 0.00489
O16 0.00733 -0.00090 0.00051
O17 0.00144 -0.00208 -0.00277
O18 -0.00685 -0.00384 -0.03024
O19 -0.00920 -0.00121 -0.03104
O20 0.00560 -0.00553 0.00140
O21 0.00943 -0.00046 0.00476
O22 -0.00120 -0.00340 0.00517
O23 0.00036 -0.00018 0.01210
O24 -0.00111 -0.00308 0.00406
O25 0.00688 0.00355 0.00094
O26 -0.00194 0.01060 0.00638
O27 -0.02273 -0.01970 -0.01997
O28 -0.00026 0.00058 -0.00662
O29 0.00722 -0.00459 -0.00986
O30 0.00110 0.01456 -0.00598
O31 0.00214 -0.00134 0.01572
O32 0.00086 0.00018 0.00471
O33 -0.01836 -0.00837 0.00218
O34 0.01038 0.01400 0.01262
O35 0.00912 -0.03595 -0.04687
O36 -0.00624 0.00827 -0.00364
Si1 -0.00337 -0.00014 -0.01533
Si2 -0.03153 -0.01460 -0.00027
Si3 0.00109 -0.00304 0.01431
Ti1 0.00158 0.00726 -0.00022
Ti2 -0.00012 -0.00801 -0.01079
Ge1 0.03505 -0.02131 -0.05452
Ge2 -0.01762 0.01221 -0.02603
Ge3 -0.01943 -0.02492 0.00547
Zr1 -0.00103 0.00932 -0.00608
Zr2 0.05873 0.15076 0.29012
Ba1 0.00295 0.00010 -0.00449
Ba2 -0.02398 -0.01470 -0.03605
Ba3 -0.00022 -0.01993 0.01263
Ba4 0.00327 0.00615 0.01427
Ba5 -0.00069 -0.00172 -0.00213
Ba6 0.01434 0.01475 -0.00672
Ba7 0.01603 0.01549 -0.01006
Ba8 -0.00245 -0.00413 -0.00465
Ba9 0.00114 0.00735 0.01541
Ba10 0.00063 -0.01603 0.01373
Ba11 -0.02521 -0.01343 -0.03201
Ba12 0.00180 -0.00164 -0.00552
Pb1 -0.01005 0.01397 -0.01744
Pb2 0.02424 -0.02885 -0.04332

Ba1 moved by 0.01500 0.00001 0.00000
O1 0.00205 -0.00475 0.00053
O2 -0.00838 0.00712 0.00581
O3 -0.01092 -0.00146 0.00099
O4 0.00213 0.00897 -0.00209
O5 0.00182 -0.00596 -0.01297
O6 -0.00539 0.00207 -0.00368
O7 -0.00020 0.00140 -0.00310
O8 0.00339 -0.00341 -0.00343
O9 0.00735 -0.00090 -0.00364
O10 -0.00332 -0.00404 -0.00170
O11 -0.00036 -0.00658 -0.00641
O12 0.00456 -0.00583 -0.00036
O13 -0.00055 -0.00018 -0.00037
O14 -0.00721 0.00395 0.00306
O15 -0.00259 0.00010 -0.00033
O16 -0.00246 -0.00164 -0.00019
O17 -0.00121 0.00092 0.00283
O18 -0.00096 -0.00031 0.00119
O19 0.00176 -0.00025 0.00081
O20 0.00670 0.00889 -0.00173
O21 0.00165 -0.00206 0.00011
O22 -0.00128 0.00671 0.00248
O23 0.00236 0.00219 -0.00134
O24 0.00313 -0.00351 -0.00291
O25 -0.00027 0.00276 -0.00077
O26 -0.00618 0.00509 0.00363
O27 -0.00083 0.00183 0.00118
O28 -0.00006 -0.00252 0.00066
O29 0.00227 -0.00196 -0.00144
O30 -0.00488 0.00811 -0.00252
O31 -0.00536 -0.00170 0.00763
O32 0.00657 -0.00664 -0.00194
O33 0.00690 0.00124 -0.00066
O34 -0.00087 -0.00091 0.00177
O35 -0.00153 0.00445 0.00377
O36 0.00419 -0.00403 0.00356
Si1 0.03111 -0.00641 -0.00987
Si2 -0.00298 0.01508 0.00975
Si3 -0.00131 0.00484 -0.00582
Ti1 -0.00547 0.00868 0.01947
Ti2 0.00727 -0.00494 -0.00174
Ge1 0.01534 -0.00868 0.00281
Ge2 -0.00610 -0.00418 0.00210
Ge3 0.00558 -0.01171 -0.00135
Zr1 -0.01279 0.00617 -0.00043
Zr2 0.00658 -0.00433 -0.00289
Ba1 -0.06561 -0.00600 0.01063
Ba2 0.00977 0.00857 -0.00086
Ba3 0.00684 0.00020 0.00146
Ba4 -0.00222 -0.00521 -0.00687
Ba5 -0.00140 0.00260 -0.00015
Ba6 -0.00244 -0.00387 -0.00386
Ba7 0.00388 -0.00723 0.00079
Ba8 0.01815 0.01382 -0.00115
Ba9 -0.00117 0.00229 -0.00078
Ba10 -0.00028 -0.00955 0.01336
Ba11 0.00608 -0.00023 0.00046
Ba12 -0.00054 -0.00292 0.00270
Pb1 0.00419 -0.00175 -0.00239
Pb2 -0.00449 0.00768 -0.01380

Ba1 moved by -0.01500 -0.00001 0.00000
O1 0.00189 -0.00891 0.00319
O2 0.00385 -0.00326 -0.00092
O3 0.00943 0.00114 0.00394
O4 -0.00294 -0.01052 0.00025
O5 0.00413 0.00062 0.00992
O6 0.00404 -0.00406 0.00107
O7 0.00160 -0.00100 0.00170
O8 -0.00391 0.00045 0.00412
O9 -0.00752 -0.00091 -0.00248
O10 0.00230 0.00457 0.00139
O11 -0.00075 0.00176 0.00735
O12 -0.00591 0.00686 0.00007
O13 -0.00068 0.00179 -0.00035
O14 0.00788 -0.00448 -0.00423
O15 0.00010 -0.00126 -0.00053
O16 0.00418 0.00267 0.00064
O17 0.00097 0.00000 -0.00071
O18 0.00217 -0.00152 0.00021
O19 -0.00071 0.00084 -0.00046
O20 -0.00731 -0.00116 0.00301
O21 -0.00003 0.00325 -0.00002
O22 0.00186 -0.00540 0.00257
O23 -0.00115 0.00182 -0.00096
O24 -0.00672 0.00505 0.00251
O25 0.00122 0.00140 0.00246
O26 -0.00258 0.00331 0.00383
O27 0.00215 0.00006 0.00111
O28 0.00196 0.00184 -0.00585
O29 0.00150 -0.00077 -0.00181
O30 0.00155 0.00630 -0.00119
O31 0.00225 0.00481 -0.01117
O32 -0.00383 -0.00004 -0.00250
O33 -0.00867 -0.00338 -0.00070
O34 0.00239 0.00335 -0.00014
O35 -0.00089 0.00229 0.00003
O36 -0.00033 0.00095 -0.00133
Si1 -0.02996 0.00531 0.00363
Si2 0.00253 -0.01043 -0.01120
Si3 -0.00285 -0.00267 0.01335
Ti1 0.00347 -0.00668 -0.01426
Ti2 -0.00043 -0.00159 -0.00516
Ge1 -0.01954 0.02472 -0.00345
Ge2 0.00677 -0.00782 0.00102
Ge3 0.00075 -0.00936 -0.00247
Zr1 0.00986 -0.00051 -0.00028
Zr2 -0.00342 0.00019 0.00264
Ba1 0.06626 0.00825 -0.01074
Ba2 -0.01013 -0.00853 0.00117
Ba3 -0.00685 0.00045 0.00189
Ba4 0.00053 0.00696 0.00607
Ba5 0.00215 -0.00194 -0.00054
Ba6 0.00201 0.00336 0.00502
Ba7 -0.00199 0.00451 0.00076
Ba8 -0.01824 -0.01478 -0.00266
Ba9 0.00154 -0.00303 0.00008
Ba10 0.00053 0.00754 -0.01233
Ba11 -0.00542 0.00031 0.00004
Ba12 -0.00042 0.00380 -0.00352
Pb1 -0.00442 0.00126 0.00263
Pb2 0.00381 -0.00778 0.01424

Ba1 moved by 0.00477 0.01422 0.00000
O1 0.00579 -0.00077 0.00088
O2 -0.00186 0.00159 0.00132
O3 -0.00231 0.00327 0.00208
O4 0.00771 -0.00537 -0.00099
O5 0.00110 0.00415 -0.00127
O6 -0.00041 -0.00023 -0.00022
O7 0.00080 0.00010 -0.00191
O8 0.00063 -0.00196 -0.00595
O9 0.00259 0.00626 -0.00358
O10 -0.00507 -0.00318 -0.00276
O11 -0.00426 0.00263 -0.00466
O12 -0.00362 -0.00895 -0.00649
O13 0.00056 -0.00482 0.00241
O14 0.00024 0.00046 -0.00250
O15 -0.00077 -0.00142 -0.00064
O16 -0.00188 -0.00085 -0.00204
O17 -0.00097 0.00141 0.00223
O18 0.00070 -0.00107 -0.00012
O19 0.00484 -0.00810 0.00438
O20 0.00489 0.02636 -0.00820
O21 -0.00813 -0.01227 -0.00147
O22 0.00427 0.00892 0.00103
O23 0.00284 -0.00351 -0.00439
O24 -0.00577 0.00471 -0.01262
O25 -0.00002 0.00225 -0.00004
O26 -0.00395 0.00424 0.00472
O27 0.00098 -0.00006 0.00116
O28 -0.00093 -0.00005 0.00149
O29 0.00306 -0.00645 -0.00391
O30 -0.00137 0.00629 -0.00104
O31 -0.00453 0.00808 -0.00102
O32 0.00013 -0.00551 0.00366
O33 0.00446 0.00508 0.00069
O34 -0.00299 -0.00134 0.00260
O35 -0.00130 0.00315 0.00307
O36 0.00283 -0.00316 0.00554
Si1 0.00114 -0.01138 0.00157
Si2 0.00803 0.00697 0.01630
Si3 -0.00030 0.00033 -0.00562
Ti1 0.00521 -0.00831 0.01742
Ti2 0.00426 0.00001 -0.00259
Ge1 -0.01010 0.00249 0.00028
Ge2 -0.00293 0.02514 0.00690
Ge3 0.00280 -0.00812 -0.00096
Zr1 -0.00105 0.03832 -0.00243
Zr2 0.00216 0.00235 -0.00226
Ba1 -0.02751 -0.08627 0.01955
Ba2 0.01126 0.00623 -0.00088
Ba3 0.00206 -0.00154 0.00187
Ba4 -0.00612 0.00210 0.00751
Ba5 0.00135 0.00413 0.00079
Ba6 -0.00366 -0.00027 0.00638
Ba7 -0.00232 0.00205 0.00097
Ba8 0.01928 0.00435 -0.00144
Ba9 0.00246 0.00560 -0.00340
Ba10 -0.00804 -0.00373 -0.00852
Ba11 0.00221 -0.00102 0.00004
Ba12 -0.00419 0.00080 -0.00537
Pb1 0.00014 0.00160 -0.00043
Pb2 0.00559 -0.00165 -0.01715

Ba1 moved by -0.00477 -0.01422 0.00000
O1 -0.00262 -0.01279 0.00309
O2 -0.00260 0.00216 0.00353
O3 0.00079 -0.00359 0.00285
O4 -0.00879 0.00369 -0.00082
O5 0.00462 -0.00936 -0.00168
O6 -0.00092 -0.00184 -0.00235
O7 0.00061 0.00030 0.00047
O8 -0.00115 -0.00103 0.00668
O9 -0.00277 -0.00803 -0.00256
O10 0.00408 0.00367 0.00247
O11 0.00340 -0.00754 0.00572
O12 0.00228 0.00981 0.00625
O13 -0.00184 0.00649 -0.00319
O14 0.00036 -0.00093 0.00139
O15 -0.00172 0.00026 -0.00023
O16 0.00360 0.00190 0.00249
O17 0.00074 -0.00049 -0.00014
O18 0.00052 -0.00077 0.00153
O19 -0.00368 0.00856 -0.00395
O20 -0.00502 -0.01644 0.00866
O21 0.00971 0.01336 0.00153
O22 -0.00331 -0.00766 0.00397
O23 -0.00154 0.00746 0.00203
O24 0.00217 -0.00281 0.01220
O25 0.00095 0.00191 0.00175
O26 -0.00480 0.00414 0.00273
O27 0.00035 0.00195 0.00114
O28 0.00278 -0.00057 -0.00669
O29 0.00066 0.00377 0.00069
O30 -0.00198 0.00816 -0.00269
O31 0.00170 -0.00513 -0.00246
O32 0.00253 -0.00173 -0.00793
O33 -0.00625 -0.00725 -0.00204
O34 0.00455 0.00377 -0.00097
O35 -0.00110 0.00359 0.00076
O36 0.00102 0.00011 -0.00333
Si1 0.00066 0.01006 -0.00805
Si2 -0.00869 -0.00216 -0.01792
Si3 -0.00380 0.00170 0.01318
Ti1 -0.00701 0.01001 -0.01227
Ti2 0.00253 -0.00649 -0.00429
Ge1 0.00566 0.01404 -0.00098
Ge2 0.00339 -0.03646 -0.00369
Ge3 0.00356 -0.01299 -0.00288
Zr1 -0.00164 -0.03327 0.00179
Zr2 0.00094 -0.00641 0.00197
Ba1 0.02786 0.08718 -0.01932
Ba2 -0.01173 -0.00603 0.00119
Ba3 -0.00209 0.00218 0.00155
Ba4 0.00454 -0.00027 -0.00829
Ba5 -0.00059 -0.00347 -0.00143
Ba6 0.00314 -0.00029 -0.00522
Ba7 0.00420 -0.00482 0.00058
Ba8 -0.01929 -0.00566 -0.00236
Ba9 -0.00206 -0.00630 0.00261
Ba10 0.00814 0.00153 0.00966
Ba11 -0.00155 0.00111 0.00042
Ba12 0.00329 0.00011 0.00455
Pb1 -0.00034 -0.00214 0.00066
Pb2 -0.00643 0.00173 0.01762

Ba1 moved by 0.00236 0.00695 0.01308
O1 0.00313 -0.00440 0.00875
O2 -0.00135 0.00056 0.00193
O3 0.00004 0.00203 0.00572
O4 0.00190 -0.00275 0.00272
O5 -0.00513 0.00063 -0.00382
O6 -0.00093 -0.00034 0.00074
O7 -0.00045 -0.00012 -0.00442
O8 -0.00019 -0.00581 -0.00860
O9 0.00109 0.00271 0.00996
O10 -0.00541 -0.00483 -0.00356
O11 -0.00782 -0.00277 -0.00143
O12 -0.00170 -0.01033 0.00135
O13 -0.00030 -0.00166 0.00122
O14 0.00120 -0.00140 -0.00063
O15 -0.00065 -0.00074 -0.00106
O16 -0.00560 -0.00445 -0.00437
O17 0.00468 -0.00107 -0.00503
O18 0.00103 -0.00135 -0.00163
O19 0.00159 -0.00174 0.00175
O20 0.00054 0.00821 0.00528
O21 -0.00163 -0.00328 0.00138
O22 0.00321 0.00227 0.00894
O23 0.00145 -0.00111 -0.00092
O24 -0.00722 -0.00384 -0.00911
O25 -0.00090 0.00316 -0.00310
O26 -0.00508 0.00517 0.00307
O27 0.00071 -0.00022 0.00032
O28 0.00444 0.00378 -0.00215
O29 0.00244 -0.00378 -0.00186
O30 -0.00227 0.00763 -0.00093
O31 0.00338 0.00403 -0.00027
O32 0.00089 0.00163 0.00413
O33 0.00319 0.00386 -0.01176
O34 0.00096 0.00198 0.00074
O35 0.00034 0.00313 -0.00155
O36 0.00145 0.00494 -0.00543
Si1 -0.00527 -0.00126 -0.00862
Si2 0.00916 0.01788 0.01736
Si3 -0.01504 -0.01036 0.01686
Ti1 0.01652 0.00514 0.03185
Ti2 0.00349 -0.00348 -0.00176
Ge1 -0.00454 0.00715 -0.00582
Ge2 -0.00047 0.00702 -0.00195
Ge3 0.00364 -0.01058 0.00035
Zr1 -0.00176 0.01586 -0.01297
Zr2 0.00268 0.00140 0.00236
Ba1 -0.00425 -0.02637 -0.06043
Ba2 0.00476 0.00232 -0.00516
Ba3 0.00160 -0.00082 0.00223
Ba4 -0.00919 0.01224 0.01006
Ba5 0.00147 0.00446 0.00525
Ba6 -0.00620 0.00693 0.01012
Ba7 -0.00027 0.00053 -0.00013
Ba8 0.00882 0.00178 -0.00871
Ba9 0.00075 0.00097 0.00205
Ba10 0.00735 -0.01451 0.00553
Ba11 0.00208 -0.00141 0.00187
Ba12 0.00080 -0.00567 0.00208
Pb1 0.00031 0.00403 0.00284
Pb2 -0.00742 -0.01292 0.00834

Ba1 moved by -0.00236 -0.00695 -0.01308
O1 -0.00003 -0.00908 -0.00481
O2 -0.00313 0.00323 0.00289
O3 -0.00157 -0.00236 -0.00080
O4 -0.00286 0.00110 -0.00458
O5 0.01083 -0.00580 0.00093
O6 -0.00042 -0.00169 -0.00329
O7 0.00188 0.00048 0.00303
O8 -0.00030 0.00287 0.00930
O9 -0.00102 -0.00439 -0.01736
O10 0.00444 0.00537 0.00324
O11 0.00687 -0.00217 0.00224
O12 0.00032 0.01127 -0.00185
O13 -0.00096 0.00328 -0.00192
O14 -0.00060 0.00093 -0.00045
O15 -0.00185 -0.00042 0.00021
O16 0.00724 0.00546 0.00483
O17 -0.00500 0.00200 0.00721
O18 0.00017 -0.00047 0.00302
O19 -0.00051 0.00233 -0.00141
O20 -0.00104 -0.00053 -0.00405
O21 0.00325 0.00445 -0.00131
O22 -0.00217 -0.00115 -0.00392
O23 -0.00020 0.00510 -0.00134
O24 0.00363 0.00563 0.00884
O25 0.00182 0.00103 0.00477
O26 -0.00368 0.00322 0.00438
O27 0.00059 0.00212 0.00195
O28 -0.00263 -0.00448 -0.00312
O29 0.00131 0.00108 -0.00141
O30 -0.00107 0.00681 -0.00281
O31 -0.00623 -0.00101 -0.00316
O32 0.00188 -0.00840 -0.00856
O33 -0.00489 -0.00591 0.01029
O34 0.00054 0.00042 0.00092
O35 -0.00273 0.00360 0.00536
O36 0.00240 -0.00808 0.00773
Si1 0.00707 -0.00009 0.00213
Si2 -0.00996 -0.01341 -0.01898
Si3 0.01120 0.01271 -0.00945
Ti1 -0.01796 -0.00325 -0.02617
Ti2 0.00334 -0.00299 -0.00518
Ge1 0.00006 0.00924 0.00514
Ge2 0.00106 -0.01892 0.00498
Ge3 0.00272 -0.01053 -0.00414
Zr1 -0.00107 -0.01030 0.01242
Zr2 0.00045 -0.00552 -0.00254
Ba1 0.00449 0.02886 0.06157
Ba2 -0.00506 -0.00211 0.00551
Ba3 -0.00164 0.00148 0.00119
Ba4 0.00773 -0.01065 -0.01092
Ba5 -0.00072 -0.00374 -0.00599
Ba6 0.00558 -0.00737 -0.00889
Ba7 0.00217 -0.00330 0.00168
Ba8 -0.00911 -0.00308 0.00481
Ba9 -0.00038 -0.00173 -0.00271
Ba10 -0.00727 0.01259 -0.00433
Ba11 -0.00138 0.00148 -0.00142
Ba12 -0.00172 0.00652 -0.00294
Pb1 -0.00047 -0.00455 -0.00268
Pb2 0.00653 0.01282 -0.00811

Ba2 moved by 0.01500 0.00001 0.00000
O1 -0.00468 -0.00272 0.00110
O2 0.00536 -0.00198 -0.00259
O3 0.01007 -0.00169 0.00389
O4 -0.01612 -0.00506 -0.00110
O5 -0.00146 0.00065 0.00091
O6 0.00764 -0.00139 -0.00239
O7 0.00357 -0.00216 0.00162
O8 -0.00058 -0.00116 0.00490
O9 -0.00234 -0.00105 -0.00243
O10 0.01184 0.00338 0.00181
O11 0.00504 -0.00783 0.00533
O12 -0.00558 0.00204 0.00556
O13 -0.00503 0.00521 -0.00385
O14 0.00114 0.00099 0.00153
O15 -0.00254 -0.00202 0.00083
O16 -0.00055 0.00139 0.00014
O17 -0.00184 0.00117 0.00091
O18 0.00064 -0.00038 -0.00200
O19 0.00713 -0.00459 0.00049
O20 0.00171 0.00391 0.00160
O21 0.00729 0.00454 -0.00002
O22 0.00407 -0.00094 0.00301
O23 0.00633 -0.00171 -0.00103
O24 -0.00243 0.00164 -0.00097
O25 -0.00137 0.00272 0.00139
O26 -0.00364 0.00297 0.00525
O27 -0.00189 -0.00115 0.00014
O28 -0.00070 0.00068 -0.00324
O29 -0.00286 0.00217 0.00121
O30 -0.00250 0.00861 -0.00215
O31 0.00693 -0.00148 -0.00077
O32 -0.00399 -0.00388 -0.01029
O33 -0.00339 -0.00357 -0.00147
O34 0.01269 0.00311 0.00063
O35 0.00158 0.00084 -0.00088
O36 0.00113 -0.00075 -0.00053
Si1 -0.01356 -0.00090 -0.01033
Si2 -0.00117 0.00507 -0.03062
Si3 0.00105 0.00003 0.00446
Ti1 0.00402 -0.00112 0.00072
Ti2 -0.00311 0.00548 -0.01699
Ge1 0.04446 -0.00019 0.00396
Ge2 -0.01573 -0.00909 0.00056
Ge3 0.00761 -0.01158 -0.00375
Zr1 0.03858 -0.01645 0.00150
Zr2 -0.00649 0.01088 0.02196
Ba1 0.01024 0.01015 -0.00098
Ba2 -0.11414 0.01344 0.00153
Ba3 -0.00128 -0.00465 0.00824
Ba4 0.00633 0.00077 -0.00001
Ba5 -0.00047 -0.00252 0.00281
Ba6 -0.00177 0.00143 0.00030
Ba7 0.00592 0.00577 0.00058
Ba8 0.00276 -0.00510 -0.00226
Ba9 -0.00012 -0.00380 -0.00349
Ba10 -0.00138 0.00200 -0.00003
Ba11 0.00023 -0.00519 -0.00724
Ba12 0.00626 0.00028 -0.00151
Pb1 0.00385 -0.00227 0.00186
Pb2 -0.00279 0.00707 0.02215

Ba2 moved by -0.01500 -0.00001 0.00000
O1 0.00772 -0.01079 0.00289
O2 -0.01094 0.00575 0.00698
O3 -0.01177 0.00173 0.00101
O4 0.01523 0.00351 -0.00073
O5 0.00715 -0.00599 -0.00403
O6 -0.01036 -0.00060 0.00042
O7 -0.00218 0.00256 -0.00304
O8 0.00011 -0.00184 -0.00418
O9 0.00212 -0.00078 -0.00354
O10 -0.01285 -0.00287 -0.00217
O11 -0.00563 0.00309 -0.00430
O12 0.00475 -0.00105 -0.00595
O13 0.00376 -0.00352 0.00309
O14 -0.00053 -0.00143 -0.00264
O15 0.00002 0.00088 -0.00171
O16 0.00224 -0.00036 0.00032
O17 0.00154 -0.00024 0.00124
O18 0.00055 -0.00145 0.00342
O19 -0.00610 0.00507 -0.00019
O20 -0.00220 0.00374 -0.00034
O21 -0.00539 -0.00358 0.00009
O22 -0.00292 0.00203 0.00199
O23 -0.00512 0.00562 -0.00125
O24 -0.00126 -0.00012 0.00046
O25 0.00231 0.00145 0.00031
O26 -0.00516 0.00545 0.00220
O27 0.00319 0.00305 0.00216
O28 0.00255 -0.00137 -0.00200
O29 0.00659 -0.00483 -0.00442
O30 -0.00085 0.00584 -0.00158
O31 -0.00961 0.00463 -0.00267
O32 0.00720 -0.00286 0.00589
O33 0.00163 0.00139 0.00005
O34 -0.01119 -0.00071 0.00108
O35 -0.00400 0.00593 0.00473
O36 0.00274 -0.00237 0.00279
Si1 0.01519 -0.00070 0.00388
Si2 0.00040 -0.00022 0.02894
Si3 -0.00503 0.00221 0.00304
Ti1 -0.00589 0.00303 0.00446
Ti2 0.01016 -0.01203 0.01016
Ge1 -0.04981 0.01670 -0.00471
Ge2 0.01621 -0.00254 0.00263
Ge3 -0.00125 -0.00954 -0.00008
Zr1 -0.04096 0.02152 -0.00218
Zr2 0.00983 -0.01511 -0.02233
Ba1 -0.00965 -0.00743 0.00069
Ba2 0.11566 -0.01318 -0.00102
Ba3 0.00134 0.00531 -0.00483
Ba4 -0.00794 0.00095 -0.00082
Ba5 0.00115 0.00320 -0.00351
Ba6 0.00126 -0.00195 0.00085
Ba7 -0.00404 -0.00864 0.00098
Ba8 -0.00298 0.00388 -0.00155
Ba9 0.00046 0.00307 0.00277
Ba10 0.00148 -0.00405 0.00112
Ba11 0.00052 0.00529 0.00774
Ba12 -0.00718 0.00059 0.00072
Pb1 -0.00402 0.00172 -0.00165
Pb2 0.00173 -0.00703 -0.02169

Ba2 moved by 0.00477 0.01422 0.00000
O1 0.00155 -0.00315 0.00201
O2 -0.00052 0.00847 0.00210
O3 0.00220 0.00765 0.00310
O4 -0.00259 0.00035 -0.00098
O5 0.00281 -0.00202 -0.00195
O6 0.00225 0.00628 -0.00249
O7 0.00081 -0.00110 0.00317
O8 -0.00091 0.00012 0.00244
O9 -0.00175 -0.00179 -0.00165
O10 0.00498 0.00838 -0.00005
O11 -0.00226 0.00143 0.00674
O12 -0.00216 0.00870 -0.00155
O13 0.00086 -0.00002 0.00119
O14 0.00338 -0.00893 -0.00499
O15 -0.00287 -0.00151 0.00122
O16 0.00119 -0.00014 -0.00017
O17 -0.00004 0.00089 0.00215
O18 -0.00044 0.00125 -0.00276
O19 -0.00318 -0.00573 -0.00850
O20 0.00093 -0.00311 -0.00024
O21 0.00822 0.00515 -0.00040
O22 -0.00346 -0.00892 0.00383
O23 -0.00215 -0.00900 0.00470
O24 -0.00108 -0.00228 0.00092
O25 0.00071 0.00204 0.00008
O26 -0.00534 0.00547 0.00552
O27 -0.00205 -0.00048 -0.00058
O28 0.00179 -0.00130 -0.00241
O29 0.00254 -0.00169 -0.00278
O30 -0.00153 0.00401 -0.00083
O31 -0.00525 0.00603 -0.01046
O32 -0.00005 0.00464 -0.00192
O33 -0.00328 -0.00200 -0.00261
O34 0.00537 0.00919 0.00000
O35 -0.00018 0.00202 -0.00345
O36 0.00224 -0.00180 0.00126
Si1 0.00133 0.04001 0.00498
Si2 0.00390 -0.01243 -0.01589
Si3 -0.00165 0.00187 0.00314
Ti1 -0.00038 0.00260 0.00191
Ti2 0.00828 -0.00297 -0.01840
Ge1 0.00398 -0.00410 0.00049
Ge2 -0.00377 0.02914 0.00415
Ge3 0.00378 -0.00809 -0.00160
Zr1 -0.01163 -0.00872 -0.00104
Zr2 0.00812 -0.00311 0.02423
Ba1 0.01162 0.00749 -0.00128
Ba2 -0.02396 -0.08481 -0.00525
Ba3 -0.00579 0.00191 -0.00771
Ba4 0.00112 -0.00007 -0.00002
Ba5 -0.00225 0.00233 -0.00598
Ba6 0.00146 0.00441 0.00072
Ba7 0.00928 0.00568 0.00036
Ba8 -0.00476 0.00338 -0.00233
Ba9 -0.00295 0.00092 0.00453
Ba10 0.00204 0.00478 -0.00153
Ba11 -0.00454 -0.00130 0.00630
Ba12 0.00104 -0.00008 -0.00101
Pb1 -0.00062 0.00252 0.00183
Pb2 0.00557 -0.00844 0.01971

Ba2 moved by -0.00477 -0.01422 0.00000
O1 0.00147 -0.01028 0.00197
O2 -0.00414 -0.00471 0.00263
O3 -0.00398 -0.00708 0.00182
O4 0.00160 -0.00195 -0.00086
O5 0.00286 -0.00326 -0.00114
O6 -0.00376 -0.00829 -0.00003
O7 0.00060 0.00146 -0.00458
O8 0.00042 -0.00307 -0.00177
O9 0.00151 -0.00002 -0.00431
O10 -0.00600 -0.00787 -0.00036
O11 0.00164 -0.00588 -0.00586
O12 0.00093 -0.00762 0.00127
O13 -0.00210 0.00163 -0.00190
O14 -0.00271 0.00837 0.00381
O15 0.00036 0.00032 -0.00210
O16 0.00051 0.00118 0.00061
O17 -0.00026 0.00005 0.00000
O18 0.00164 -0.00308 0.00414
O19 0.00423 0.00602 0.00887
O20 -0.00147 0.01079 0.00151
O21 -0.00649 -0.00447 0.00047
O22 0.00458 0.00989 0.00119
O23 0.00338 0.01295 -0.00706
O24 -0.00264 0.00385 -0.00147
O25 0.00022 0.00213 0.00161
O26 -0.00343 0.00291 0.00196
O27 0.00337 0.00235 0.00287
O28 0.00006 0.00062 -0.00282
O29 0.00122 -0.00104 -0.00047
O30 -0.00179 0.01040 -0.00287
O31 0.00256 -0.00228 0.00714
O32 0.00292 -0.01126 -0.00250
O33 0.00150 -0.00014 0.00119
O34 -0.00385 -0.00677 0.00174
O35 -0.00222 0.00472 0.00727
O36 0.00163 -0.00133 0.00104
Si1 0.00018 -0.04051 -0.01116
Si2 -0.00453 0.01697 0.01455
Si3 -0.00233 0.00037 0.00436
Ti1 -0.00145 -0.00073 0.00328
Ti2 -0.00142 -0.00336 0.01156
Ge1 -0.00816 0.02036 -0.00109
Ge2 0.00455 -0.04165 -0.00102
Ge3 0.00256 -0.01298 -0.00222
Zr1 0.00866 0.01439 0.00033
Zr2 -0.00500 -0.00080 -0.02459
Ba1 -0.01092 -0.00492 0.00099
Ba2 0.02381 0.08381 0.00546
Ba3 0.00574 -0.00130 0.01104
Ba4 -0.00273 0.00179 -0.00075
Ba5 0.00301 -0.00164 0.00531
Ba6 -0.00195 -0.00492 0.00050
Ba7 -0.00753 -0.00844 0.00119
Ba8 0.00449 -0.00460 -0.00149
Ba9 0.00335 -0.00162 -0.00527
Ba10 -0.00193 -0.00683 0.00255
Ba11 0.00520 0.00129 -0.00584
Ba12 -0.00195 0.00095 0.00016
Pb1 0.00040 -0.00302 -0.00160
Pb2 -0.00642 0.00816 -0.01930

Ba2 moved by 0.00236 0.00695 0.01308
O1 0.00036 -0.00355 0.00440
O2 -0.00393 0.00549 0.01050
O3 0.00235 0.00318 0.01081
O4 -0.00114 0.00017 0.00314
O5 0.00421 -0.00399 -0.00183
O6 -0.00012 0.00095 0.00957
O7 0.00049 0.00497 -0.00476
O8 0.00361 -0.00070 -0.00480
O9 0.00065 0.00039 -0.00356
O10 0.00070 0.00004 -0.00669
O11 0.00328 0.00729 0.00139
O12 0.00732 0.00054 0.00518
O13 0.00019 0.00044 0.00191
O14 0.00299 -0.00579 -0.00176
O15 0.00128 0.00208 0.00007
O16 0.00044 -0.00090 -0.00113
O17 -0.00070 0.00149 0.00017
O18 -0.00225 0.00154 -0.00616
O19 -0.00240 -0.01011 -0.00101
O20 0.00099 -0.00052 0.00155
O21 0.00494 0.00246 0.00557
O22 -0.00153 -0.00478 0.00649
O23 -0.00019 0.00279 0.00573
O24 -0.00149 -0.00033 0.00044
O25 0.00101 0.00143 -0.00128
O26 -0.00171 0.00461 0.00088
O27 -0.00397 -0.00241 -0.00149
O28 0.00061 -0.00080 -0.00348
O29 0.00234 -0.00197 -0.00072
O30 -0.00170 0.00620 -0.00148
O31 -0.00317 0.00006 -0.00110
O32 -0.00566 0.00339 0.00434
O33 -0.00360 -0.00327 -0.00343
O34 0.00229 0.00398 0.01389
O35 0.00040 -0.00464 -0.00987
O36 -0.00064 0.00005 -0.00299
Si1 -0.00369 0.02620 -0.00983
Si2 -0.02427 -0.00845 0.02068
Si3 -0.00074 -0.00079 0.00640
Ti1 -0.00038 0.00426 0.00434
Ti2 -0.01048 -0.01808 0.00374
Ge1 0.00360 0.00053 -0.01774
Ge2 -0.00255 0.01376 -0.00876
Ge3 0.00450 -0.00799 -0.00008
Zr1 -0.00676 -0.00343 -0.01598
Zr2 0.02208 0.01502 0.03549
Ba1 0.00491 0.00366 -0.00554
Ba2 -0.01099 -0.04650 -0.10339
Ba3 0.00250 -0.00778 0.00381
Ba4 -0.00044 0.00006 0.00140
Ba5 0.00205 -0.00561 0.00080
Ba6 0.00075 0.00206 0.00523
Ba7 0.00538 0.00240 -0.00302
Ba8 -0.00234 0.00108 -0.00314
Ba9 -0.00403 0.00595 0.00540
Ba10 0.00057 -0.00120 0.00356
Ba11 -0.00795 0.00712 0.01025
Ba12 -0.00003 -0.00001 0.00062
Pb1 -0.00022 -0.00030 0.00356
Pb2 0.02227 0.00828 0.03369

Ba2 moved by -0.00236 -0.00695 -0.01308
O1 0.00266 -0.00992 -0.00044
O2 -0.00103 -0.00182 -0.00610
O3 -0.00385 -0.00333 -0.00580
O4 0.00017 -0.00176 -0.00499
O5 0.00147 -0.00129 -0.00123
O6 -0.00139 -0.00301 -0.01207
O7 0.00092 -0.00459 0.00334
O8 -0.00415 -0.00231 0.00549
O9 -0.00087 -0.00220 -0.00244
O10 -0.00176 0.00032 0.00577
O11 -0.00401 -0.01210 -0.00041
O12 -0.00856 0.00046 -0.00556
O13 -0.00144 0.00119 -0.00261
O14 -0.00234 0.00529 0.00067
O15 -0.00378 -0.00325 -0.00091
O16 0.00127 0.00193 0.00159
O17 0.00040 -0.00055 0.00197
O18 0.00349 -0.00342 0.00760
O19 0.00344 0.01056 0.00115
O20 -0.00151 0.00821 -0.00032
O21 -0.00332 -0.00139 -0.00554
O22 0.00269 0.00583 -0.00143
O23 0.00143 0.00112 -0.00804
O24 -0.00221 0.00187 -0.00095
O25 -0.00007 0.00274 0.00297
O26 -0.00703 0.00380 0.00657
O27 0.00534 0.00432 0.00376
O28 0.00123 0.00013 -0.00177
O29 0.00141 -0.00074 -0.00254
O30 -0.00163 0.00824 -0.00226
O31 0.00061 0.00365 -0.00197
O32 0.00863 -0.01000 -0.00857
O33 0.00179 0.00110 0.00204
O34 -0.00079 -0.00178 -0.01090
O35 -0.00280 0.01138 0.01367
O36 0.00447 -0.00314 0.00523
Si1 0.00517 -0.02734 0.00318
Si2 0.02411 0.01349 -0.02219
Si3 -0.00322 0.00300 0.00114
Ti1 -0.00144 -0.00236 0.00081
Ti2 0.01720 0.01150 -0.01071
Ge1 -0.00776 0.01580 0.01724
Ge2 0.00322 -0.02565 0.01215
Ge3 0.00182 -0.01312 -0.00371
Zr1 0.00372 0.00901 0.01526
Zr2 -0.01939 -0.01932 -0.03621
Ba1 -0.00437 -0.00114 0.00522
Ba2 0.01066 0.04636 0.10301
Ba3 -0.00249 0.00846 -0.00034
Ba4 -0.00117 0.00167 -0.00217
Ba5 -0.00131 0.00625 -0.00153
Ba6 -0.00124 -0.00254 -0.00410
Ba7 -0.00350 -0.00514 0.00462
Ba8 0.00211 -0.00233 -0.00068
Ba9 0.00449 -0.00674 -0.00614
Ba10 -0.00048 -0.00089 -0.00245
Ba11 0.00848 -0.00697 -0.00972
Ba12 -0.00087 0.00088 -0.00148
Pb1 0.00001 -0.00020 -0.00338
Pb2 -0.02259 -0.00823 -0.03280

Ba3 moved by 0.01500 0.00001 0.00000
O1 0.00035 -0.01009 0.00947
O2 0.00347 -0.00324 0.00245
O3 0.00695 -0.00004 0.00305
O4 -0.00318 -0.00470 0.00036
O5 0.00207 -0.00143 0.00098
O6 0.00271 -0.00296 0.00212
O7 0.00164 -0.00392 0.01009
O8 -0.00524 0.00162 0.00314
O9 -0.00983 -0.00165 -0.00127
O10 0.00184 0.01019 0.00076
O11 -0.00437 0.00096 -0.00002
O12 -0.00645 0.00600 -0.00306
O13 -0.00113 0.00193 -0.00260
O14 0.00277 -0.00267 -0.00285
O15 0.00684 0.00188 -0.00076
O16 -0.00092 -0.00189 -0.00085
O17 -0.00035 -0.00294 -0.00643
O18 0.00575 -0.00475 -0.00015
O19 0.00106 -0.00044 0.00021
O20 -0.00343 0.00444 0.00104
O21 -0.00084 0.00129 -0.00001
O22 -0.00030 -0.00163 -0.00123
O23 -0.00010 0.00254 0.00051
O24 -0.00373 0.00174 -0.00037
O25 0.00212 0.00207 0.00102
O26 0.00093 -0.00085 0.00602
O27 0.00134 -0.00167 0.00106
O28 -0.00265 0.00761 -0.00205
O29 0.00313 -0.00173 -0.00236
O30 0.00502 0.01190 0.00039
O31 -0.00205 0.00200 -0.00336
O32 -0.00020 -0.00263 -0.00262
O33 -0.00231 -0.00045 -0.00074
O34 -0.00254 -0.00106 0.00146
O35 -0.00119 0.00215 0.00195
O36 -0.00518 0.00258 -0.00272
Si1 0.00049 0.00274 0.00622
Si2 0.01504 -0.01533 -0.00388
Si3 0.02774 -0.00548 0.00957
Ti1 0.00296 -0.00033 0.00129
Ti2 -0.00214 0.00620 -0.02111
Ge1 -0.00518 0.01901 -0.01114
Ge2 0.00264 -0.00673 0.00103
Ge3 -0.00321 -0.00881 -0.00221
Zr1 0.00362 0.00068 0.00241
Zr2 -0.00945 0.00185 0.00010
Ba1 0.00712 0.00117 0.00056
Ba2 -0.00151 -0.00553 0.00625
Ba3 -0.06354 -0.01061 -0.00782
Ba4 0.00889 0.00877 0.00010
Ba5 0.00635 -0.00011 -0.00088
Ba6 -0.00026 -0.00408 -0.00295
Ba7 -0.00044 0.00116 0.00133
Ba8 -0.00023 -0.00824 -0.01320
Ba9 0.00315 -0.00613 -0.00049
Ba10 0.01974 0.01408 0.00013
Ba11 -0.00124 0.00246 0.00013
Ba12 -0.00252 -0.00337 0.00405
Pb1 -0.00393 0.00790 0.01540
Pb2 0.00393 -0.00140 0.00245

Ba3 moved by -0.01500 -0.00001 0.00000
O1 0.00235 -0.00340 -0.00533
O2 -0.00805 0.00701 0.00244
O3 -0.00841 -0.00027 0.00203
O4 0.00221 0.00314 -0.00220
O5 0.00360 -0.00387 -0.00408
O6 -0.00408 0.00094 -0.00470
O7 0.00013 0.00428 -0.01163
O8 0.00473 -0.00455 -0.00242
O9 0.00962 -0.00018 -0.00471
O10 -0.00271 -0.00963 -0.00106
O11 0.00428 -0.00591 0.00132
O12 0.00515 -0.00491 0.00277
O13 -0.00014 -0.00029 0.00190
O14 -0.00213 0.00222 0.00175
O15 -0.00935 -0.00303 -0.00014
O16 0.00261 0.00295 0.00132
O17 -0.00052 0.00398 0.00842
O18 -0.00459 0.00291 0.00153
O19 0.00007 0.00095 0.00016
O20 0.00292 0.00322 0.00020
O21 0.00245 -0.00015 0.00008
O22 0.00149 0.00268 0.00620
O23 0.00137 0.00144 -0.00282
O24 0.00003 -0.00019 -0.00015
O25 -0.00121 0.00211 0.00066
O26 -0.00958 0.00922 0.00132
O27 0.00000 0.00361 0.00121
O28 0.00405 -0.00815 -0.00322
O29 0.00055 -0.00091 -0.00085
O30 -0.00846 0.00261 -0.00415
O31 -0.00065 0.00100 -0.00016
O32 0.00298 -0.00403 -0.00183
O33 0.00055 -0.00170 -0.00066
O34 0.00410 0.00349 0.00020
O35 -0.00120 0.00456 0.00186
O36 0.00906 -0.00573 0.00502
Si1 0.00094 -0.00415 -0.01268
Si2 -0.01542 0.01977 0.00245
Si3 -0.03219 0.00794 -0.00223
Ti1 -0.00479 0.00218 0.00388
Ti2 0.00881 -0.01259 0.01415
Ge1 0.00091 -0.00276 0.01050
Ge2 -0.00206 -0.00508 0.00215
Ge3 0.00965 -0.01245 -0.00155
Zr1 -0.00645 0.00478 -0.00312
Zr2 0.01251 -0.00579 -0.00032
Ba1 -0.00656 0.00138 -0.00079
Ba2 0.00111 0.00576 -0.00593
Ba3 0.06393 0.01099 0.01143
Ba4 -0.01056 -0.00719 -0.00089
Ba5 -0.00562 0.00077 0.00015
Ba6 -0.00028 0.00357 0.00411
Ba7 0.00231 -0.00392 0.00020
Ba8 0.00011 0.00703 0.00944
Ba9 -0.00277 0.00542 -0.00023
Ba10 -0.01945 -0.01582 0.00096
Ba11 0.00192 -0.00238 0.00033
Ba12 0.00167 0.00425 -0.00489
Pb1 0.00386 -0.00851 -0.01530
Pb2 -0.00478 0.00139 -0.00211

Ba3 moved by 0.00477 0.01422 0.00000
O1 -0.00220 -0.00164 0.00715
O2 -0.00465 -0.00510 0.00838
O3 0.00226 0.00719 0.00328
O4 -0.00463 -0.00393 0.00134
O5 0.00281 -0.00270 -0.00012
O6 0.00021 -0.00193 0.00484
O7 -0.00058 0.00698 -0.00072
O8 0.00046 -0.00048 -0.00075
O9 -0.00195 0.00264 -0.00252
O10 0.00752 -0.00459 0.00023
O11 0.00285 0.00405 0.00134
O12 0.00041 0.00014 0.00129
O13 -0.00071 0.00069 -0.00155
O14 0.00117 -0.00136 -0.00477
O15 0.00391 0.00566 -0.00163
O16 -0.00265 -0.00190 -0.00139
O17 -0.00205 0.00728 0.00082
O18 -0.00127 -0.00508 -0.00686
O19 0.00172 -0.00499 0.00265
O20 -0.00009 0.00288 -0.00031
O21 0.00107 -0.00049 0.00006
O22 -0.00115 0.00104 -0.00188
O23 0.00010 0.00224 -0.00023
O24 -0.00141 0.00086 -0.00128
O25 0.00263 -0.00336 0.00386
O26 -0.00843 0.00666 0.01672
O27 -0.00833 -0.01181 0.00247
O28 0.00624 0.00663 -0.00120
O29 0.00627 -0.00938 -0.00590
O30 0.00291 0.02851 0.00686
O31 -0.00184 0.00232 -0.00282
O32 0.00154 -0.00356 -0.00135
O33 -0.00035 -0.00186 -0.00049
O34 -0.00213 -0.00033 0.00310
O35 0.00000 -0.00238 -0.00067
O36 0.00196 -0.00070 0.00292
Si1 0.00131 -0.00228 0.00576
Si2 -0.00884 -0.00275 -0.00222
Si3 -0.00149 -0.01014 -0.00128
Ti1 -0.00014 0.00395 0.00165
Ti2 0.00974 -0.01123 -0.01987
Ge1 0.00593 0.01100 -0.01816
Ge2 -0.00013 -0.00333 0.00055
Ge3 -0.00035 0.02004 -0.00653
Zr1 -0.00107 0.00718 0.00160
Zr2 0.00237 0.03461 0.00227
Ba1 0.00233 -0.00059 -0.00019
Ba2 -0.00528 0.00154 -0.00758
Ba3 -0.03059 -0.08480 -0.01445
Ba4 0.00974 0.00644 0.00042
Ba5 0.00231 -0.00091 -0.00026
Ba6 -0.00433 -0.00003 0.00599
Ba7 0.00323 0.00430 0.00393
Ba8 -0.00737 -0.00292 0.00635
Ba9 -0.00309 0.00333 -0.00054
Ba10 0.02061 0.00363 0.00041
Ba11 0.00157 0.00431 -0.00089
Ba12 -0.00408 0.00057 -0.00605
Pb1 0.00610 -0.00205 0.01751
Pb2 -0.00009 0.00195 0.00069

Ba3 moved by -0.00477 -0.01422 0.00000
O1 0.00515 -0.01193 -0.00310
O2 0.00004 0.00853 -0.00346
O3 -0.00374 -0.00747 0.00178
O4 0.00369 0.00233 -0.00319
O5 0.00286 -0.00260 -0.00295
O6 -0.00157 -0.00012 -0.00745
O7 0.00203 -0.00648 -0.00084
O8 -0.00094 -0.00253 0.00143
O9 0.00170 -0.00446 -0.00346
O10 -0.00864 0.00502 -0.00056
O11 -0.00348 -0.00890 -0.00017
O12 -0.00165 0.00085 -0.00155
O13 -0.00055 0.00095 0.00079
O14 -0.00053 0.00093 0.00368
O15 -0.00642 -0.00683 0.00071
O16 0.00437 0.00292 0.00187
O17 0.00167 -0.00638 0.00124
O18 0.00238 0.00279 0.00819
O19 -0.00063 0.00554 -0.00231
O20 -0.00043 0.00480 0.00157
O21 0.00054 0.00163 0.00000
O22 0.00229 0.00008 0.00686
O23 0.00115 0.00175 -0.00210
O24 -0.00229 0.00068 0.00076
O25 -0.00164 0.00748 -0.00212
O26 -0.00024 0.00208 -0.00934
O27 0.00963 0.01365 -0.00017
O28 -0.00452 -0.00711 -0.00402
O29 -0.00247 0.00660 0.00260
O30 -0.00591 -0.01192 -0.00982
O31 -0.00087 0.00069 -0.00068
O32 0.00124 -0.00311 -0.00312
O33 -0.00142 -0.00029 -0.00091
O34 0.00368 0.00278 -0.00145
O35 -0.00243 0.00914 0.00452
O36 0.00186 -0.00239 -0.00067
Si1 0.00017 0.00075 -0.01224
Si2 0.00826 0.00768 0.00084
Si3 -0.00231 0.01235 0.00883
Ti1 -0.00173 -0.00205 0.00349
Ti2 -0.00286 0.00452 0.01297
Ge1 -0.01040 0.00543 0.01768
Ge2 0.00073 -0.00851 0.00265
Ge3 0.00657 -0.04064 0.00268
Zr1 -0.00182 -0.00164 -0.00227
Zr2 0.00091 -0.03919 -0.00257
Ba1 -0.00179 0.00313 -0.00011
Ba2 0.00500 -0.00125 0.00789
Ba3 0.03037 0.08392 0.01725
Ba4 -0.01149 -0.00470 -0.00122
Ba5 -0.00158 0.00158 -0.00043
Ba6 0.00385 -0.00044 -0.00483
Ba7 -0.00133 -0.00702 -0.00230
Ba8 0.00712 0.00156 -0.01019
Ba9 0.00346 -0.00408 -0.00017
Ba10 -0.02025 -0.00576 0.00068
Ba11 -0.00088 -0.00423 0.00130
Ba12 0.00315 0.00026 0.00523
Pb1 -0.00633 0.00166 -0.01738
Pb2 -0.00073 -0.00199 -0.00035

Ba3 moved by 0.00236 0.00695 0.01308
O1 0.00551 -0.00165 0.00443
O2 -0.00382 0.00393 0.01099
O3 0.00117 0.00329 0.01828
O4 0.00003 0.00072 -0.00173
O5 0.00412 -0.00255 -0.00403
O6 0.00016 0.00289 -0.00408
O7 0.00614 0.00484 -0.00346
O8 0.00041 -0.00129 0.00161
O9 -0.00272 0.00047 0.00077
O10 0.00452 -0.00211 0.00370
O11 -0.00014 0.00185 0.00783
O12 -0.00080 0.00150 0.00081
O13 -0.00233 0.00106 -0.00509
O14 0.00199 -0.00842 -0.01124
O15 -0.00059 0.00068 -0.01303
O16 -0.00279 -0.00271 -0.00149
O17 -0.00598 0.00444 0.00330
O18 -0.00064 -0.00984 0.00013
O19 0.00106 -0.00210 0.00203
O20 0.00041 0.00258 0.00064
O21 0.00101 0.00072 -0.00081
O22 -0.00487 -0.00356 -0.00148
O23 0.00148 0.00116 -0.00426
O24 -0.00073 -0.00010 -0.00196
O25 0.00169 -0.00017 0.00408
O26 -0.00329 0.01296 0.00776
O27 -0.00536 -0.00746 0.00383
O28 0.00316 0.00529 0.00517
O29 0.00504 -0.00734 -0.00423
O30 0.00219 0.02391 0.01146
O31 -0.00660 0.00370 -0.00944
O32 0.00106 -0.00306 -0.00373
O33 -0.00100 -0.00167 -0.00107
O34 0.00450 0.00477 -0.00142
O35 -0.00048 0.00059 0.00125
O36 0.00083 0.00056 0.00276
Si1 0.01432 0.01063 0.02030
Si2 -0.00491 -0.00288 -0.00671
Si3 0.00459 -0.00959 -0.00656
Ti1 -0.00023 0.00423 0.00340
Ti2 -0.00684 -0.01830 0.01161
Ge1 -0.00544 -0.00353 0.00191
Ge2 -0.00050 -0.00361 0.00303
Ge3 0.00059 0.00642 -0.01030
Zr1 -0.00183 0.00366 0.00411
Zr2 0.00280 0.01863 -0.01139
Ba1 0.00112 0.00057 0.00027
Ba2 0.00304 -0.00980 0.00299
Ba3 -0.02354 -0.05315 -0.08095
Ba4 0.00482 0.00445 -0.00454
Ba5 0.00028 0.00064 0.00134
Ba6 -0.00571 0.00666 0.00857
Ba7 0.00252 0.00306 0.00632
Ba8 -0.01374 0.00938 0.01040
Ba9 -0.00170 0.00117 -0.00147
Ba10 0.01067 0.00140 -0.00719
Ba11 0.00029 0.00001 0.00443
Ba12 0.00217 -0.00659 0.00312
Pb1 0.01321 0.01123 0.02568
Pb2 -0.00035 -0.00253 0.00334

Ba3 moved by -0.00236 -0.00695 -0.01308
O1 -0.00257 -0.01182 -0.00027
O2 -0.00072 -0.00027 -0.00612
O3 -0.00232 -0.00351 -0.01141
O4 -0.00102 -0.00234 -0.00008
O5 0.00157 -0.00274 0.00095
O6 -0.00150 -0.00492 0.00152
O7 -0.00465 -0.00446 0.00188
O8 -0.00091 -0.00170 -0.00094
O9 0.00248 -0.00230 -0.00677
O10 -0.00555 0.00255 -0.00408
O11 -0.00044 -0.00669 -0.00659
O12 -0.00044 -0.00050 -0.00104
O13 0.00110 0.00054 0.00438
O14 -0.00136 0.00789 0.01005
O15 -0.00196 -0.00193 0.01223
O16 0.00453 0.00376 0.00193
O17 0.00545 -0.00359 -0.00139
O18 0.00174 0.00770 0.00100
O19 0.00005 0.00262 -0.00165
O20 -0.00092 0.00510 0.00064
O21 0.00059 0.00042 0.00088
O22 0.00590 0.00457 0.00648
O23 -0.00025 0.00282 0.00195
O24 -0.00297 0.00165 0.00143
O25 -0.00074 0.00434 -0.00238
O26 -0.00540 -0.00453 -0.00043
O27 0.00668 0.00933 -0.00157
O28 -0.00145 -0.00585 -0.01042
O29 -0.00129 0.00462 0.00100
O30 -0.00527 -0.00802 -0.01479
O31 0.00380 -0.00064 0.00582
O32 0.00171 -0.00360 -0.00072
O33 -0.00077 -0.00046 -0.00035
O34 -0.00295 -0.00233 0.00306
O35 -0.00193 0.00616 0.00255
O36 0.00299 -0.00367 -0.00053
Si1 -0.01246 -0.01190 -0.02636
Si2 0.00429 0.00773 0.00533
Si3 -0.00841 0.01188 0.01422
Ti1 -0.00163 -0.00237 0.00178
Ti2 0.01380 0.01198 -0.01850
Ge1 0.00104 0.01984 -0.00272
Ge2 0.00110 -0.00821 0.00012
Ge3 0.00573 -0.02745 0.00645
Zr1 -0.00102 0.00190 -0.00486
Zr2 0.00040 -0.02277 0.01137
Ba1 -0.00054 0.00196 -0.00058
Ba2 -0.00334 0.00993 -0.00276
Ba3 0.02331 0.05280 0.08252
Ba4 -0.00643 -0.00269 0.00381
Ba5 0.00045 0.00004 -0.00202
Ba6 0.00533 -0.00723 -0.00745
Ba7 -0.00063 -0.00574 -0.00479
Ba8 0.01326 -0.01055 -0.01418
Ba9 0.00209 -0.00192 0.00075
Ba10 -0.01060 -0.00354 0.00819
Ba11 0.00037 0.00002 -0.00393
Ba12 -0.00308 0.00749 -0.00391
Pb1 -0.01372 -0.01183 -0.02577
Pb2 -0.00045 0.00245 -0.00294

Ba4 moved by 0.01500 0.00001 0.00000
O1 0.00700 -0.01067 -0.00205
O2 -0.00882 0.00327 -0.00361
O3 -0.00303 -0.00050 0.00170
O4 0.01102 0.00211 -0.00205
O5 0.00570 -0.00514 -0.00414
O6 -0.00133 -0.00023 -0.00501
O7 -0.00338 0.00330 -0.00276
O8 0.00569 -0.00261 -0.00178
O9 0.01029 -0.00231 -0.00390
O10 -0.01634 -0.00364 0.00022
O11 -0.00789 0.00288 0.00259
O12 0.00627 -0.00409 0.00727
O13 0.00211 -0.00161 0.00255
O14 -0.00023 0.00030 0.00076
O15 -0.00351 -0.00275 0.00025
O16 0.01215 0.00249 0.00017
O17 0.00790 -0.00200 0.00044
O18 -0.00749 -0.00084 0.00951
O19 -0.00401 0.00366 -0.00265
O20 -0.00101 0.00518 0.00099
O21 -0.00133 -0.00145 0.00112
O22 -0.00109 0.00140 0.00308
O23 -0.00115 0.00264 -0.00174
O24 -0.00083 -0.00065 -0.00150
O25 0.00654 -0.00144 0.00097
O26 -0.00485 0.00510 0.00431
O27 0.00704 0.00469 0.00136
O28 0.00419 -0.00213 -0.00326
O29 0.00801 -0.00599 -0.00160
O30 0.00010 0.00751 -0.00277
O31 -0.00303 0.00212 -0.00171
O32 0.00127 -0.00281 0.00034
O33 -0.00199 -0.00262 -0.00207
O34 -0.00067 0.00217 0.00096
O35 -0.00545 0.00743 0.00493
O36 0.00325 -0.00086 -0.00064
Si1 0.00385 -0.00136 -0.00361
Si2 0.04755 -0.00278 -0.00730
Si3 -0.01658 0.00323 0.01022
Ti1 -0.00772 0.00939 0.01526
Ti2 0.00821 -0.00556 -0.00151
Ge1 -0.00229 0.01108 0.02717
Ge2 0.00448 -0.00695 0.00335
Ge3 -0.01221 -0.01429 -0.00125
Zr1 -0.00999 0.01449 -0.02178
Zr2 0.03889 -0.01992 -0.00206
Ba1 -0.00105 -0.00387 -0.00686
Ba2 0.00698 -0.00028 -0.00050
Ba3 0.00974 0.00834 0.00218
Ba4 -0.10448 0.00963 -0.00124
Ba5 0.00021 -0.00557 0.00790
Ba6 0.00665 -0.00033 0.00222
Ba7 0.00078 -0.00454 0.00379
Ba8 -0.00143 0.00230 -0.00134
Ba9 0.00500 0.00729 -0.00002
Ba10 0.00303 -0.00552 0.00082
Ba11 -0.00032 -0.00310 -0.00324
Ba12 -0.00186 0.00222 -0.00024
Pb1 -0.00184 0.00598 -0.02068
Pb2 0.00332 -0.00177 -0.00159

Ba4 moved by -0.01500 -0.00001 0.00000
O1 -0.00382 -0.00272 0.00617
O2 0.00469 0.00049 0.00854
O3 0.00153 0.00017 0.00322
O4 -0.01200 -0.00370 0.00027
O5 -0.00004 -0.00016 0.00106
O6 0.00001 -0.00182 0.00240
O7 0.00481 -0.00295 0.00139
O8 -0.00756 -0.00028 0.00204
O9 -0.01068 0.00083 -0.00207
O10 0.01539 0.00418 -0.00055
O11 0.00718 -0.00773 -0.00146
O12 -0.00861 0.00507 -0.00721
O13 -0.00338 0.00329 -0.00331
O14 0.00089 -0.00081 -0.00189
O15 0.00102 0.00158 -0.00110
O16 -0.01050 -0.00148 0.00026
O17 -0.00809 0.00310 0.00157
O18 0.00893 -0.00105 -0.00806
O19 0.00511 -0.00309 0.00299
O20 0.00049 0.00251 0.00027
O21 0.00292 0.00261 -0.00106
O22 0.00223 -0.00034 0.00193
O23 0.00239 0.00135 -0.00057
O24 -0.00292 0.00222 0.00099
O25 -0.00565 0.00551 0.00069
O26 -0.00389 0.00327 0.00314
O27 -0.00542 -0.00301 0.00093
O28 -0.00233 0.00148 -0.00197
O29 -0.00434 0.00325 -0.00159
O30 -0.00342 0.00690 -0.00096
O31 0.00027 0.00089 -0.00185
O32 0.00148 -0.00384 -0.00481
O33 0.00020 0.00048 0.00069
O34 0.00220 0.00025 0.00069
O35 0.00304 -0.00065 -0.00108
O36 0.00058 -0.00221 0.00287
Si1 -0.00223 0.00006 -0.00281
Si2 -0.04914 0.00761 0.00599
Si3 0.01260 -0.00126 -0.00267
Ti1 0.00611 -0.00756 -0.01015
Ti2 -0.00142 -0.00091 -0.00542
Ge1 -0.00230 0.00534 -0.02761
Ge2 -0.00388 -0.00491 -0.00017
Ge3 0.01845 -0.00661 -0.00258
Zr1 0.00735 -0.00911 0.02120
Zr2 -0.03533 0.01544 0.00180
Ba1 0.00170 0.00644 0.00657
Ba2 -0.00729 0.00046 0.00085
Ba3 -0.00972 -0.00754 0.00122
Ba4 0.10502 -0.00783 0.00021
Ba5 0.00062 0.00626 -0.00864
Ba6 -0.00716 -0.00018 -0.00110
Ba7 0.00106 0.00179 -0.00223
Ba8 0.00118 -0.00355 -0.00247
Ba9 -0.00462 -0.00815 -0.00070
Ba10 -0.00290 0.00350 0.00027
Ba11 0.00094 0.00320 0.00371
Ba12 0.00093 -0.00135 -0.00057
Pb1 0.00141 -0.00644 0.02081
Pb2 -0.00412 0.00171 0.00196

Ba4 moved by 0.00477 0.01422 0.00000
O1 0.00035 -0.00209 -0.00329
O2 -0.00409 0.01004 0.00423
O3 -0.00262 -0.00105 0.00105
O4 0.00525 0.00739 -0.00046
O5 0.00325 -0.00424 -0.00599
O6 -0.00139 0.00054 -0.00315
O7 0.00065 0.00070 -0.00015
O8 0.00133 0.00598 0.00015
O9 0.00348 0.00497 -0.00401
O10 -0.00319 0.00128 -0.00019
O11 -0.00045 0.00212 0.00081
O12 0.00033 0.00610 0.00156
O13 0.00053 -0.00081 0.00548
O14 0.00074 -0.00069 -0.00084
O15 -0.00379 -0.00157 0.00165
O16 0.00568 0.00879 0.00088
O17 -0.00403 0.00743 0.00851
O18 -0.00154 0.00651 0.00063
O19 0.00126 -0.00012 0.00138
O20 -0.00017 0.00051 -0.00049
O21 -0.00185 -0.00108 0.00182
O22 0.00158 -0.00050 0.00218
O23 0.00090 0.00189 -0.00042
O24 -0.00282 0.00203 -0.00205
O25 -0.00198 -0.00876 -0.00493
O26 -0.00346 0.00092 0.00226
O27 0.00840 0.00511 0.00157
O28 -0.00328 -0.00966 -0.00402
O29 -0.00181 -0.00828 0.00751
O30 -0.00035 0.00045 -0.00111
O31 -0.00129 0.00192 -0.00291
O32 0.00035 -0.00097 0.00112
O33 -0.00254 -0.00205 -0.00245
O34 0.00103 0.00048 0.00123
O35 0.00010 0.00245 0.00042
O36 0.00466 -0.01028 0.00615
Si1 0.00107 0.00020 -0.00231
Si2 0.00934 -0.00908 -0.00154
Si3 0.00040 0.04166 -0.00448
Ti1 0.00351 0.00133 0.01797
Ti2 0.00399 -0.00154 -0.00256
Ge1 0.00204 -0.00547 0.01424
Ge2 0.00095 -0.00327 0.00131
Ge3 -0.00135 0.02369 -0.00451
Zr1 0.00437 0.00249 -0.02522
Zr2 -0.00803 -0.01302 0.00021
Ba1 -0.00595 0.00273 0.00959
Ba2 0.00203 -0.00093 -0.00045
Ba3 0.01072 0.00589 0.00276
Ba4 -0.02579 -0.08492 0.00470
Ba5 -0.00471 -0.00109 -0.00650
Ba6 0.00132 -0.00081 0.00139
Ba7 -0.00214 -0.00004 -0.00413
Ba8 0.00196 0.00529 0.00004
Ba9 0.00865 0.00718 0.00006
Ba10 -0.00487 0.00292 0.00094
Ba11 -0.00264 0.00214 0.00602
Ba12 0.00124 0.00517 -0.00065
Pb1 0.00562 -0.00888 -0.01943
Pb2 -0.00093 0.00291 -0.00156

Ba4 moved by -0.00477 -0.01422 0.00000
O1 0.00286 -0.01097 0.00760
O2 -0.00036 -0.00619 0.00067
O3 0.00109 0.00072 0.00386
O4 -0.00622 -0.00898 -0.00128
O5 0.00243 -0.00111 0.00289
O6 0.00005 -0.00255 0.00059
O7 0.00075 -0.00028 -0.00126
O8 -0.00200 -0.00895 0.00049
O9 -0.00393 -0.00593 -0.00197
O10 0.00214 -0.00079 -0.00011
O11 -0.00033 -0.00683 0.00037
O12 -0.00183 -0.00513 -0.00166
O13 -0.00178 0.00246 -0.00620
O14 -0.00009 0.00019 -0.00032
O15 0.00127 0.00042 -0.00249
O16 -0.00398 -0.00775 -0.00052
O17 0.00388 -0.00566 -0.00666
O18 0.00283 -0.00830 0.00074
O19 -0.00014 0.00063 -0.00100
O20 -0.00032 0.00714 0.00173
O21 0.00345 0.00221 -0.00175
O22 -0.00043 0.00157 0.00282
O23 0.00035 0.00210 -0.00189
O24 -0.00090 -0.00049 0.00150
O25 0.00289 0.01284 0.00665
O26 -0.00532 0.00749 0.00523
O27 -0.00694 -0.00367 0.00072
O28 0.00513 0.00892 -0.00122
O29 0.00552 0.00541 -0.01079
O30 -0.00301 0.01399 -0.00262
O31 -0.00146 0.00108 -0.00064
O32 0.00241 -0.00570 -0.00555
O33 0.00076 -0.00014 0.00106
O34 0.00051 0.00194 0.00043
O35 -0.00249 0.00425 0.00338
O36 -0.00079 0.00711 -0.00385
Si1 0.00055 -0.00151 -0.00410
Si2 -0.00967 0.01378 0.00003
Si3 -0.00444 -0.03858 0.01174
Ti1 -0.00530 0.00073 -0.01286
Ti2 0.00285 -0.00497 -0.00436
Ge1 -0.00651 0.02160 -0.01497
Ge2 -0.00038 -0.00854 0.00187
Ge3 0.00790 -0.04540 0.00073
Zr1 -0.00723 0.00319 0.02463
Zr2 0.01106 0.00908 -0.00044
Ba1 0.00647 -0.00022 -0.00979
Ba2 -0.00234 0.00111 0.00074
Ba3 -0.01060 -0.00523 0.00065
Ba4 0.02420 0.08519 -0.00536
Ba5 0.00544 0.00165 0.00581
Ba6 -0.00181 0.00030 -0.00020
Ba7 0.00405 -0.00269 0.00571
Ba8 -0.00220 -0.00653 -0.00379
Ba9 -0.00840 -0.00792 -0.00077
Ba10 0.00495 -0.00494 0.00016
Ba11 0.00332 -0.00202 -0.00558
Ba12 -0.00215 -0.00429 -0.00023
Pb1 -0.00586 0.00811 0.01957
Pb2 0.00010 -0.00292 0.00190

Ba4 moved by 0.00236 0.00695 0.01308
O1 -0.00269 -0.01044 -0.00166
O2 -0.01117 0.00954 0.00893
O3 -0.00332 -0.00240 0.00056
O4 0.00310 0.00678 -0.00611
O5 0.00380 -0.00938 -0.01026
O6 -0.00464 0.00030 -0.00772
O7 -0.00070 0.00205 -0.00047
O8 0.00053 0.00285 0.01155
O9 0.00024 0.00217 0.00428
O10 -0.00212 0.00038 0.00415
O11 0.00071 -0.00147 0.00369
O12 0.00227 0.00291 0.00898
O13 -0.00120 0.00737 -0.00665
O14 0.00318 -0.00211 -0.00483
O15 -0.00098 0.00067 -0.00120
O16 0.00404 0.00522 0.01434
O17 -0.00210 0.00631 0.01018
O18 0.00690 -0.00026 0.00594
O19 0.00078 0.00051 0.00203
O20 -0.00015 0.00161 0.00006
O21 0.00263 0.00227 -0.00083
O22 0.00198 -0.00021 0.00143
O23 0.00034 0.00259 -0.00253
O24 -0.00546 0.00140 -0.00498
O25 -0.00106 -0.00952 0.00224
O26 -0.00381 0.00205 0.00290
O27 0.00415 0.00383 0.00692
O28 -0.00101 -0.00397 -0.00006
O29 0.00114 0.00264 0.00560
O30 -0.00156 0.00484 -0.00020
O31 -0.00075 0.00093 -0.00377
O32 0.00331 -0.00371 -0.00566
O33 -0.00523 -0.00472 -0.00190
O34 0.00133 0.00199 -0.00016
O35 -0.00080 0.00302 0.00285
O36 0.00210 -0.00423 0.00422
Si1 -0.00020 0.00212 0.00009
Si2 0.00183 -0.00106 -0.01945
Si3 0.00368 0.01319 -0.00994
Ti1 0.01678 0.01710 0.02512
Ti2 0.00353 -0.00519 -0.00059
Ge1 0.02426 0.00636 0.03364
Ge2 -0.00039 -0.00584 0.00309
Ge3 0.00120 0.00418 -0.01452
Zr1 -0.01575 -0.01489 0.01039
Zr2 -0.00259 -0.00780 -0.01460
Ba1 -0.00848 0.01120 0.01125
Ba2 0.00130 -0.00019 0.00145
Ba3 0.00565 0.00366 -0.00239
Ba4 -0.01395 -0.03590 -0.09766
Ba5 0.00401 -0.00853 0.00379
Ba6 0.00097 -0.00039 0.00234
Ba7 0.00203 -0.00606 0.00152
Ba8 0.00143 0.00497 0.00293
Ba9 0.00424 0.00294 -0.00377
Ba10 -0.00235 0.00109 -0.00034
Ba11 -0.00439 0.00805 0.00685
Ba12 0.00023 0.00266 0.00388
Pb1 -0.01615 -0.01625 0.01295
Pb2 -0.00064 0.00278 0.00207

Ba4 moved by -0.00236 -0.00695 -0.01308
O1 0.00595 -0.00261 0.00615
O2 0.00674 -0.00564 -0.00388
O3 0.00178 0.00208 0.00439
O4 -0.00398 -0.00831 0.00477
O5 0.00188 0.00408 0.00716
O6 0.00325 -0.00229 0.00512
O7 0.00210 -0.00164 -0.00095
O8 -0.00153 -0.00583 -0.01117
O9 -0.00056 -0.00366 -0.01023
O10 0.00107 0.00013 -0.00447
O11 -0.00150 -0.00326 -0.00251
O12 -0.00368 -0.00193 -0.00910
O13 -0.00004 -0.00579 0.00597
O14 -0.00256 0.00161 0.00372
O15 -0.00151 -0.00181 0.00033
O16 -0.00242 -0.00448 -0.01570
O17 0.00186 -0.00533 -0.00813
O18 -0.00565 -0.00159 -0.00467
O19 0.00034 0.00002 -0.00165
O20 -0.00036 0.00604 0.00122
O21 -0.00103 -0.00115 0.00093
O22 -0.00084 0.00126 0.00360
O23 0.00092 0.00140 0.00023
O24 0.00180 0.00011 0.00448
O25 0.00196 0.01365 -0.00073
O26 -0.00495 0.00636 0.00454
O27 -0.00275 -0.00208 -0.00466
O28 0.00288 0.00329 -0.00515
O29 0.00259 -0.00542 -0.00880
O30 -0.00178 0.00956 -0.00353
O31 -0.00202 0.00210 0.00020
O32 -0.00053 -0.00293 0.00123
O33 0.00351 0.00259 0.00047
O34 0.00020 0.00044 0.00181
O35 -0.00159 0.00371 0.00093
O36 0.00173 0.00115 -0.00198
Si1 0.00184 -0.00345 -0.00654
Si2 -0.00209 0.00571 0.01804
Si3 -0.00769 -0.01110 0.01735
Ti1 -0.01899 -0.01543 -0.02031
Ti2 0.00330 -0.00135 -0.00630
Ge1 -0.02807 0.00985 -0.03367
Ge2 0.00098 -0.00596 0.00007
Ge3 0.00521 -0.02520 0.01089
Zr1 0.01278 0.02034 -0.01130
Zr2 0.00556 0.00374 0.01435
Ba1 0.00888 -0.00854 -0.01147
Ba2 -0.00157 0.00037 -0.00117
Ba3 -0.00566 -0.00302 0.00573
Ba4 0.01222 0.03742 0.09774
Ba5 -0.00329 0.00925 -0.00445
Ba6 -0.00147 -0.00011 -0.00115
Ba7 -0.00015 0.00332 -0.00001
Ba8 -0.00166 -0.00614 -0.00675
Ba9 -0.00385 -0.00364 0.00309
Ba10 0.00246 -0.00314 0.00142
Ba11 0.00515 -0.00807 -0.00642
Ba12 -0.00116 -0.00183 -0.00468
Pb1 0.01616 0.01598 -0.01270
Pb2 -0.00018 -0.00284 -0.00167

Ba5 moved by 0.01500 0.00001 0.00000
O1 0.00033 -0.00604 0.00114
O2 -0.00392 0.00261 0.00228
O3 -0.00208 0.00080 0.00275
O4 -0.00338 -0.00244 -0.00031
O5 0.00366 -0.00279 -0.00145
O6 -0.00381 0.00105 -0.00349
O7 0.00505 0.00538 -0.00850
O8 0.00778 -0.00150 -0.00037
O9 0.00506 -0.00160 -0.00943
O10 -0.00131 -0.00116 0.00096
O11 0.00046 -0.00316 0.00363
O12 0.00232 -0.00161 0.00400
O13 -0.00175 -0.00129 0.00447
O14 -0.00398 0.00256 0.00119
O15 -0.01475 -0.00480 -0.00157
O16 0.00298 0.01103 -0.00048
O17 -0.00695 0.00057 -0.00432
O18 -0.00408 0.00138 -0.00069
O19 0.00033 0.00161 -0.00393
O20 0.00221 0.00266 -0.00091
O21 0.01222 0.00242 0.00141
O22 -0.00107 -0.00032 0.00267
O23 0.00087 -0.00024 -0.00959
O24 0.00792 0.00188 0.00464
O25 -0.00001 0.00293 0.00088
O26 -0.01154 0.01176 0.00754
O27 -0.00104 0.00173 0.00119
O28 -0.00049 -0.00334 -0.00541
O29 0.00083 -0.00055 0.00117
O30 -0.00333 0.00795 -0.00077
O31 -0.00173 0.00208 -0.00301
O32 0.00570 -0.01052 -0.00162
O33 0.00007 -0.00397 -0.00099
O34 0.01318 0.00853 -0.00011
O35 -0.00087 0.00453 0.00351
O36 0.00845 -0.00729 0.00230
Si1 0.00434 -0.00228 -0.00443
Si2 -0.00146 0.00714 -0.00918
Si3 0.00179 0.01514 0.02548
Ti1 -0.01498 -0.00062 -0.00004
Ti2 0.04404 -0.02989 0.00447
Ge1 0.00184 0.00775 0.00107
Ge2 -0.00810 -0.00355 0.01889
Ge3 0.00650 -0.01282 -0.00390
Zr1 -0.00450 0.01444 -0.02187
Zr2 0.00566 -0.00452 0.00169
Ba1 -0.00148 0.00290 0.00058
Ba2 -0.00095 -0.00241 0.00355
Ba3 0.00597 0.00037 0.00052
Ba4 -0.00106 -0.00442 0.00664
Ba5 -0.10168 -0.00689 -0.00168
Ba6 0.01490 0.01662 0.00039
Ba7 0.00729 -0.00198 0.00119
Ba8 -0.00013 -0.00431 -0.00532
Ba9 -0.00125 0.00212 -0.00015
Ba10 -0.00238 -0.00457 -0.00528
Ba11 0.00308 -0.00499 0.00051
Ba12 0.00762 0.00610 -0.00020
Pb1 0.03562 -0.01286 -0.00024
Pb2 -0.01399 0.00275 -0.00147

Ba5 moved by -0.01500 -0.00001 0.00000
O1 0.00271 -0.00743 0.00283
O2 -0.00058 0.00121 0.00258
O3 0.00057 -0.00110 0.00219
O4 0.00243 0.00084 -0.00151
O5 0.00207 -0.00258 -0.00167
O6 0.00247 -0.00311 0.00094
O7 -0.00502 -0.00483 0.00770
O8 -0.00837 -0.00159 0.00124
O9 -0.00519 -0.00020 0.00350
O10 0.00023 0.00168 -0.00128
O11 -0.00127 -0.00158 -0.00247
O12 -0.00358 0.00265 -0.00420
O13 0.00108 0.00291 -0.00548
O14 0.00461 -0.00303 -0.00230
O15 0.01226 0.00364 0.00073
O16 -0.00102 -0.01007 0.00095
O17 0.00698 0.00039 0.00655
O18 0.00529 -0.00318 0.00206
O19 0.00076 -0.00107 0.00432
O20 -0.00274 0.00501 0.00215
O21 -0.01058 -0.00125 -0.00141
O22 0.00220 0.00139 0.00236
O23 -0.00015 0.00425 0.00708
O24 -0.01157 -0.00056 -0.00517
O25 0.00097 0.00121 0.00082
O26 0.00281 -0.00345 -0.00013
O27 0.00237 0.00015 0.00110
O28 0.00237 0.00264 0.00014
O29 0.00293 -0.00216 -0.00441
O30 0.00000 0.00647 -0.00296
O31 -0.00104 0.00097 -0.00055
O32 -0.00285 0.00385 -0.00285
O33 -0.00189 0.00179 -0.00041
O34 -0.01205 -0.00586 0.00176
O35 -0.00155 0.00222 0.00030
O36 -0.00451 0.00422 0.00002
Si1 -0.00271 0.00093 -0.00203
Si2 0.00108 -0.00249 0.00767
Si3 -0.00591 -0.01275 -0.01770
Ti1 0.01294 0.00283 0.00514
Ti2 -0.03790 0.02398 -0.01148
Ge1 -0.00624 0.00858 -0.00173
Ge2 0.00888 -0.00829 -0.01575
Ge3 -0.00017 -0.00825 0.00010
Zr1 0.00146 -0.00884 0.02098
Zr2 -0.00249 0.00040 -0.00191
Ba1 0.00206 -0.00033 -0.00085
Ba2 0.00068 0.00258 -0.00324
Ba3 -0.00600 0.00028 0.00292
Ba4 -0.00064 0.00615 -0.00741
Ba5 0.10373 0.00715 0.00072
Ba6 -0.01548 -0.01743 0.00077
Ba7 -0.00541 -0.00077 0.00033
Ba8 -0.00017 0.00306 0.00152
Ba9 0.00163 -0.00282 -0.00056
Ba10 0.00256 0.00252 0.00638
Ba11 -0.00242 0.00508 -0.00006
Ba12 -0.00850 -0.00511 -0.00063
Pb1 -0.03532 0.01202 0.00046
Pb2 0.01321 -0.00292 0.00185

Ba5 moved by 0.00477 0.01422 0.00000
O1 0.00150 -0.00710 0.00082
O2 -0.00184 0.00189 0.00328
O3 -0.00033 -0.00110 0.00248
O4 -0.00274 -0.00177 0.00081
O5 0.00716 -0.01213 -0.00593
O6 0.00037 -0.00179 -0.00070
O7 0.00399 0.01011 -0.00591
O8 0.00122 0.00744 0.00199
O9 0.00097 0.00517 -0.00981
O10 -0.00514 -0.00185 0.00326
O11 -0.00166 0.00000 0.00341
O12 0.00026 -0.00168 0.00837
O13 -0.00260 0.00766 -0.00037
O14 0.00075 -0.00048 -0.00180
O15 -0.00336 0.00084 0.00001
O16 0.01455 0.00286 0.00155
O17 -0.00599 0.00828 -0.00007
O18 0.00075 -0.00084 0.00272
O19 0.00067 0.00039 -0.00122
O20 -0.00034 0.00447 -0.00295
O21 0.00489 0.00648 0.00283
O22 0.00014 -0.00014 0.00118
O23 -0.00001 0.00849 -0.00368
O24 0.00488 0.00754 0.00894
O25 0.00128 -0.00124 0.00316
O26 -0.00365 0.00473 0.00322
O27 0.00093 0.00016 0.00152
O28 -0.00274 -0.00115 -0.00706
O29 0.00073 -0.00048 0.00096
O30 -0.00133 0.00692 -0.00215
O31 -0.00056 -0.00272 -0.00073
O32 -0.00295 -0.01087 0.00621
O33 -0.00929 -0.01247 0.00069
O34 0.00895 0.00360 0.00184
O35 -0.00002 -0.00186 -0.00034
O36 0.00108 -0.00275 -0.00096
Si1 0.00003 0.00158 -0.00379
Si2 0.00764 0.00175 -0.01779
Si3 0.01394 -0.00097 0.02741
Ti1 -0.01132 0.04731 -0.00376
Ti2 -0.00552 -0.01686 -0.00054
Ge1 -0.00215 0.01044 -0.00018
Ge2 -0.00028 -0.01179 0.01403
Ge3 0.00331 -0.00951 -0.00366
Zr1 0.00636 0.00152 -0.02119
Zr2 0.00230 0.00175 0.00036
Ba1 0.00186 0.00487 0.00249
Ba2 -0.00313 0.00217 -0.00626
Ba3 0.00149 -0.00076 0.00229
Ba4 -0.00647 -0.00027 -0.00709
Ba5 -0.03865 -0.10027 -0.00851
Ba6 0.02092 0.00926 -0.00001
Ba7 0.00283 -0.00200 0.00110
Ba8 -0.00324 -0.00076 0.00372
Ba9 0.00138 0.00484 -0.00012
Ba10 -0.00475 -0.00062 0.00763
Ba11 -0.00360 0.00434 -0.00011
Ba12 0.00761 0.00626 -0.00135
Pb1 -0.00160 -0.01364 0.00075
Pb2 0.00053 0.03678 -0.00101

Ba5 moved by -0.00477 -0.01422 0.00000
O1 0.00153 -0.00636 0.00317
O2 -0.00266 0.00192 0.00157
O3 -0.00118 0.00078 0.00247
O4 0.00178 0.00021 -0.00264
O5 -0.00153 0.00689 0.00289
O6 -0.00174 -0.00022 -0.00189
O7 -0.00275 -0.00961 0.00451
O8 -0.00197 -0.01119 -0.00067
O9 -0.00116 -0.00691 0.00388
O10 0.00414 0.00238 -0.00361
O11 0.00090 -0.00480 -0.00223
O12 -0.00153 0.00276 -0.00865
O13 0.00143 -0.00598 -0.00040
O14 -0.00009 -0.00004 0.00067
O15 0.00084 -0.00200 -0.00087
O16 -0.01292 -0.00213 -0.00111
O17 0.00576 -0.00725 0.00227
O18 0.00047 -0.00101 -0.00132
O19 0.00043 0.00016 0.00154
O20 -0.00016 0.00316 0.00423
O21 -0.00324 -0.00528 -0.00291
O22 0.00100 0.00118 0.00385
O23 0.00111 -0.00459 0.00125
O24 -0.00889 -0.00756 -0.01022
O25 -0.00037 0.00542 -0.00151
O26 -0.00516 0.00373 0.00427
O27 0.00039 0.00174 0.00076
O28 0.00457 0.00049 0.00180
O29 0.00302 -0.00222 -0.00422
O30 -0.00201 0.00752 -0.00158
O31 -0.00217 0.00573 -0.00280
O32 0.00573 0.00427 -0.01058
O33 0.00753 0.01035 -0.00212
O34 -0.00756 -0.00070 -0.00023
O35 -0.00235 0.00858 0.00412
O36 0.00304 0.00023 0.00356
Si1 0.00156 -0.00288 -0.00267
Si2 -0.00822 0.00298 0.01646
Si3 -0.01779 0.00300 -0.01963
Ti1 0.00977 -0.04624 0.00897
Ti2 0.01255 0.01008 -0.00630
Ge1 -0.00223 0.00586 -0.00049
Ge2 0.00092 0.00014 -0.01077
Ge3 0.00305 -0.01159 -0.00013
Zr1 -0.00926 0.00375 0.02040
Zr2 0.00081 -0.00585 -0.00055
Ba1 -0.00131 -0.00232 -0.00283
Ba2 0.00280 -0.00202 0.00655
Ba3 -0.00149 0.00142 0.00108
Ba4 0.00487 0.00206 0.00628
Ba5 0.03991 0.10268 0.00746
Ba6 -0.02174 -0.00977 0.00118
Ba7 -0.00093 -0.00074 0.00047
Ba8 0.00302 -0.00043 -0.00755
Ba9 -0.00099 -0.00556 -0.00053
Ba10 0.00483 -0.00148 -0.00656
Ba11 0.00427 -0.00428 0.00059
Ba12 -0.00841 -0.00540 0.00053
Pb1 0.00124 0.01324 -0.00057
Pb2 -0.00148 -0.03630 0.00135

Ba5 moved by 0.00236 0.00695 0.01308
O1 0.00068 -0.00698 -0.00087
O2 -0.00240 0.00250 0.00157
O3 -0.00049 -0.00069 0.00143
O4 0.00161 0.00125 -0.00155
O5 0.00600 -0.00911 -0.00428
O6 -0.00022 -0.00105 -0.00018
O7 0.00330 0.00124 0.00724
O8 -0.00008 0.00332 0.00606
O9 -0.00405 -0.00111 -0.01704
O10 0.00140 0.00184 -0.00068
O11 0.00145 -0.00025 -0.00252
O12 -0.00059 0.00418 -0.00398
O13 0.00238 0.00255 0.00553
O14 0.00142 -0.00149 -0.00094
O15 -0.00004 0.00159 0.00268
O16 0.00820 0.00290 0.00701
O17 -0.00990 0.00645 0.00526
O18 -0.00014 0.00031 0.00174
O19 -0.00237 0.00155 -0.00596
O20 -0.00142 -0.00004 -0.00543
O21 0.00426 0.00557 -0.00487
O22 0.00011 -0.00106 0.00003
O23 -0.00601 0.00475 -0.00099
O24 0.00467 0.00368 0.01560
O25 0.00090 0.00053 0.00239
O26 -0.00300 0.00292 0.00366
O27 0.00084 0.00125 0.00060
O28 -0.00386 -0.00354 -0.00730
O29 0.00320 -0.00164 -0.00428
O30 -0.00062 0.00591 -0.00330
O31 -0.00117 0.00001 -0.00125
O32 0.00056 0.00056 0.00386
O33 -0.00631 -0.00768 0.00205
O34 0.00364 0.00062 0.00796
O35 -0.00013 -0.00006 0.00098
O36 0.00232 -0.00707 0.00599
Si1 0.00007 0.00105 -0.00260
Si2 -0.00405 -0.00473 0.00619
Si3 0.02563 0.01398 0.02738
Ti1 -0.00946 0.02752 -0.01245
Ti2 -0.00226 -0.00578 -0.01474
Ge1 -0.00321 0.00778 0.00118
Ge2 0.01411 0.00002 0.02907
Ge3 0.00229 -0.00871 -0.00056
Zr1 -0.01567 -0.01247 0.00819
Zr2 0.00135 -0.00287 0.00342
Ba1 0.00121 0.00398 0.00626
Ba2 0.00116 -0.00500 0.00097
Ba3 0.00029 0.00002 0.00362
Ba4 0.00364 -0.00784 0.00344
Ba5 -0.02013 -0.05601 -0.06725
Ba6 0.01003 0.00396 -0.00711
Ba7 0.00285 -0.00144 0.00240
Ba8 -0.00430 0.00456 0.00581
Ba9 0.00063 0.00222 0.00400
Ba10 -0.00721 0.00699 0.01167
Ba11 -0.00185 0.00256 -0.00079
Ba12 0.00320 0.00381 -0.00400
Pb1 -0.00214 -0.00696 -0.01067
Pb2 -0.00028 0.01965 -0.00967

Ba5 moved by -0.00236 -0.00695 -0.01308
O1 0.00234 -0.00646 0.00484
O2 -0.00211 0.00132 0.00329
O3 -0.00104 0.00037 0.00349
O4 -0.00257 -0.00283 -0.00030
O5 -0.00034 0.00383 0.00119
O6 -0.00114 -0.00097 -0.00242
O7 -0.00205 -0.00079 -0.00866
O8 -0.00045 -0.00636 -0.00526
O9 0.00383 -0.00062 0.01107
O10 -0.00246 -0.00134 0.00039
O11 -0.00219 -0.00447 0.00370
O12 -0.00068 -0.00313 0.00377
O13 -0.00358 -0.00088 -0.00637
O14 -0.00078 0.00099 -0.00020
O15 -0.00249 -0.00277 -0.00355
O16 -0.00653 -0.00195 -0.00662
O17 0.00969 -0.00542 -0.00293
O18 0.00135 -0.00216 -0.00032
O19 0.00352 -0.00105 0.00635
O20 0.00093 0.00770 0.00671
O21 -0.00270 -0.00447 0.00445
O22 0.00107 0.00214 0.00496
O23 0.00704 -0.00087 -0.00163
O24 -0.00870 -0.00336 -0.01675
O25 0.00003 0.00363 -0.00070
O26 -0.00580 0.00553 0.00384
O27 0.00048 0.00064 0.00169
O28 0.00567 0.00286 0.00207
O29 0.00054 -0.00108 0.00103
O30 -0.00270 0.00852 -0.00042
O31 -0.00159 0.00302 -0.00232
O32 0.00225 -0.00716 -0.00837
O33 0.00455 0.00553 -0.00346
O34 -0.00213 0.00194 -0.00629
O35 -0.00226 0.00679 0.00285
O36 0.00180 0.00438 -0.00330
Si1 0.00154 -0.00238 -0.00381
Si2 0.00355 0.00936 -0.00775
Si3 -0.02898 -0.01150 -0.01941
Ti1 0.00773 -0.02578 0.01784
Ti2 0.00935 -0.00086 0.00791
Ge1 -0.00117 0.00851 -0.00182
Ge2 -0.01386 -0.01182 -0.02638
Ge3 0.00406 -0.01238 -0.00327
Zr1 0.01292 0.01807 -0.00880
Zr2 0.00179 -0.00119 -0.00369
Ba1 -0.00067 -0.00147 -0.00650
Ba2 -0.00146 0.00520 -0.00062
Ba3 -0.00029 0.00063 -0.00025
Ba4 -0.00526 0.00950 -0.00428
Ba5 0.02080 0.05713 0.06719
Ba6 -0.01052 -0.00438 0.00838
Ba7 -0.00099 -0.00130 -0.00083
Ba8 0.00414 -0.00585 -0.00968
Ba9 -0.00023 -0.00289 -0.00472
Ba10 0.00717 -0.00896 -0.01049
Ba11 0.00252 -0.00250 0.00127
Ba12 -0.00410 -0.00295 0.00315
Pb1 0.00180 0.00648 0.01086
Pb2 -0.00063 -0.01970 0.00986

Ba6 moved by 0.01500 0.00001 0.00000
O1 -0.00016 -0.00602 0.00312
O2 -0.00329 0.00272 0.00542
O3 -0.00191 -0.00296 -0.00010
O4 -0.00220 -0.00006 -0.00089
O5 -0.00435 0.00488 0.00267
O6 -0.00120 -0.00019 -0.00128
O7 0.01008 0.00154 0.00357
O8 0.00209 -0.00278 -0.00692
O9 -0.00182 -0.00169 -0.00292
O10 0.01163 0.00238 0.00070
O11 0.00261 -0.00414 -0.00176
O12 -0.00050 0.00181 -0.00484
O13 -0.00507 0.00305 -0.00178
O14 -0.00633 -0.00035 -0.00661
O15 0.00029 0.01059 -0.00167
O16 -0.01311 -0.00376 -0.00093
O17 -0.00464 0.00347 0.00287
O18 0.00199 -0.00287 0.00302
O19 0.00362 -0.00200 0.00417
O20 0.00081 0.00301 0.00327
O21 0.00009 -0.00088 0.00117
O22 0.00571 0.00004 -0.00322
O23 0.00857 0.00215 -0.00203
O24 0.00529 0.00518 -0.00844
O25 -0.00283 0.00427 -0.00145
O26 -0.00372 0.00412 0.00390
O27 -0.00269 -0.00093 0.00191
O28 -0.00047 0.00068 -0.00235
O29 0.00015 -0.00063 -0.00176
O30 -0.00280 0.00793 -0.00259
O31 0.00484 -0.00437 -0.00114
O32 0.00171 -0.00210 -0.00061
O33 0.01237 0.00587 -0.00167
O34 0.00181 -0.00158 0.00054
O35 0.00355 -0.00424 0.00223
O36 0.00151 -0.00107 -0.00011
Si1 0.00293 0.01183 0.01686
Si2 -0.00994 0.00348 0.01842
Si3 0.00167 -0.00059 0.00250
Ti1 0.04150 -0.02686 0.00846
Ti2 -0.00996 -0.00526 -0.00571
Ge1 0.00116 0.00584 -0.00236
Ge2 -0.00242 -0.00034 -0.00826
Ge3 0.00745 -0.01091 -0.00051
Zr1 0.00283 0.00038 0.00150
Zr2 -0.00056 0.01111 -0.02336
Ba1 -0.00198 -0.00156 -0.00498
Ba2 -0.00167 0.00239 0.00034
Ba3 0.00003 -0.00398 -0.00234
Ba4 0.00611 0.00020 0.00014
Ba5 0.01560 0.01789 -0.00055
Ba6 -0.11107 -0.00634 0.00731
Ba7 0.00087 -0.00598 0.00700
Ba8 0.00564 -0.00055 -0.00299
Ba9 -0.00068 -0.00324 0.00321
Ba10 -0.00173 0.00081 0.00122
Ba11 0.00844 0.00581 0.00067
Ba12 0.00243 -0.00467 -0.00012
Pb1 0.03591 -0.01299 0.00119
Pb2 -0.01419 0.00248 -0.00115

Ba6 moved by -0.01500 -0.00001 0.00000
O1 0.00318 -0.00744 0.00087
O2 -0.00123 0.00110 -0.00057
O3 0.00036 0.00266 0.00506
O4 0.00123 -0.00152 -0.00094
O5 0.01000 -0.01011 -0.00571
O6 -0.00017 -0.00181 -0.00131
O7 -0.00872 -0.00091 -0.00499
O8 -0.00200 -0.00017 0.00792
O9 0.00159 -0.00015 -0.00308
O10 -0.01264 -0.00188 -0.00096
O11 -0.00335 -0.00063 0.00293
O12 -0.00075 -0.00077 0.00456
O13 0.00382 -0.00145 0.00109
O14 0.00668 -0.00017 0.00542
O15 -0.00304 -0.01171 0.00081
O16 0.01479 0.00481 0.00138
O17 0.00436 -0.00257 -0.00075
O18 -0.00158 0.00106 -0.00118
O19 -0.00252 0.00255 -0.00387
O20 -0.00128 0.00464 -0.00199
O21 0.00157 0.00202 -0.00110
O22 -0.00466 0.00100 0.00819
O23 -0.00726 0.00195 -0.00043
O24 -0.00756 -0.00380 0.00725
O25 0.00377 -0.00007 0.00312
O26 -0.00509 0.00435 0.00359
O27 0.00400 0.00283 0.00036
O28 0.00232 -0.00137 -0.00290
O29 0.00359 -0.00207 -0.00148
O30 -0.00055 0.00651 -0.00113
O31 -0.00769 0.00735 -0.00247
O32 0.00108 -0.00458 -0.00384
O33 -0.01371 -0.00830 0.00025
O34 -0.00023 0.00403 0.00110
O35 -0.00603 0.01098 0.00160
O36 0.00236 -0.00208 0.00237
Si1 -0.00114 -0.01328 -0.02351
Si2 0.00922 0.00123 -0.01981
Si3 -0.00566 0.00286 0.00505
Ti1 -0.04266 0.02814 -0.00325
Ti2 0.01698 -0.00157 -0.00112
Ge1 -0.00552 0.01045 0.00169
Ge2 0.00284 -0.01142 0.01149
Ge3 -0.00108 -0.01020 -0.00330
Zr1 -0.00572 0.00515 -0.00223
Zr2 0.00388 -0.01534 0.02333
Ba1 0.00247 0.00412 0.00470
Ba2 0.00136 -0.00222 -0.00003
Ba3 0.00002 0.00465 0.00574
Ba4 -0.00771 0.00153 -0.00088
Ba5 -0.01477 -0.01693 -0.00014
Ba6 0.10929 0.00624 -0.00610
Ba7 0.00110 0.00323 -0.00546
Ba8 -0.00587 -0.00069 -0.00086
Ba9 0.00102 0.00253 -0.00392
Ba10 0.00181 -0.00286 -0.00013
Ba11 -0.00781 -0.00586 -0.00020
Ba12 -0.00334 0.00555 -0.00070
Pb1 -0.03663 0.01279 -0.00103
Pb2 0.01334 -0.00238 0.00150

Ba6 moved by 0.00477 0.01422 0.00000
O1 0.00179 -0.00693 0.00171
O2 -0.00345 0.00298 0.00517
O3 -0.00424 -0.00086 -0.00199
O4 -0.00035 -0.00157 -0.00055
O5 0.00359 -0.00218 -0.00214
O6 0.00007 -0.00417 0.00098
O7 0.00784 0.00717 0.00950
O8 -0.00009 0.00542 -0.00161
O9 -0.00057 -0.00148 -0.00413
O10 0.00409 0.00618 0.00285
O11 -0.00025 -0.00168 -0.00323
O12 -0.00018 0.00081 -0.00162
O13 -0.00036 0.00092 0.00152
O14 -0.00538 0.00701 -0.00221
O15 0.01240 0.00118 0.00118
O16 -0.00138 0.00200 0.00064
O17 0.00013 0.00038 -0.00003
O18 -0.00065 0.00596 -0.00011
O19 0.00184 -0.00231 0.00891
O20 -0.00114 0.00540 0.00253
O21 -0.00396 -0.00164 0.00310
O22 0.00197 0.00626 -0.00380
O23 0.00238 0.01419 -0.00124
O24 0.00162 0.01107 -0.00608
O25 0.00156 0.00123 0.00146
O26 -0.00009 -0.00559 -0.00036
O27 -0.00195 -0.00020 0.00286
O28 0.00138 -0.00131 -0.00256
O29 0.00227 -0.00134 -0.00072
O30 -0.00165 0.00672 -0.00298
O31 -0.00287 -0.00085 -0.00511
O32 0.00257 -0.00831 -0.00443
O33 0.00764 0.00152 -0.00022
O34 -0.00752 -0.00996 0.00210
O35 -0.00556 -0.00464 0.01004
O36 0.00281 -0.00587 0.00218
Si1 0.01471 -0.00322 0.01917
Si2 -0.00274 -0.00376 0.01047
Si3 -0.00268 0.00333 0.00301
Ti1 -0.01016 -0.01301 0.00601
Ti2 -0.00693 0.04265 -0.01191
Ge1 -0.00196 0.00892 -0.00206
Ge2 0.00757 -0.00743 -0.01491
Ge3 0.00334 -0.00800 -0.00175
Zr1 -0.00042 0.00650 0.00004
Zr2 0.01079 -0.00234 -0.02307
Ba1 -0.00385 0.00156 0.00611
Ba2 0.00096 0.00495 0.00020
Ba3 -0.00365 0.00035 0.00788
Ba4 0.00132 0.00012 -0.00010
Ba5 0.02149 0.00997 -0.00099
Ba6 -0.04149 -0.09989 0.00004
Ba7 -0.00394 -0.00259 -0.00516
Ba8 0.00139 -0.00159 -0.00120
Ba9 -0.00302 0.00203 -0.00684
Ba10 0.00176 0.00288 0.00342
Ba11 0.00845 0.00608 -0.00050
Ba12 -0.00439 0.00466 -0.00075
Pb1 -0.00102 -0.01369 0.00109
Pb2 0.00019 0.03607 0.00018

Ba6 moved by -0.00477 -0.01422 0.00000
O1 0.00124 -0.00653 0.00226
O2 -0.00106 0.00083 -0.00029
O3 0.00274 0.00053 0.00695
O4 -0.00062 -0.00002 -0.00127
O5 0.00213 -0.00319 -0.00098
O6 -0.00139 0.00213 -0.00352
O7 -0.00613 -0.00523 -0.01021
O8 -0.00024 -0.00830 0.00245
O9 0.00033 -0.00032 -0.00187
O10 -0.00513 -0.00573 -0.00301
O11 -0.00053 -0.00304 0.00438
O12 -0.00107 0.00023 0.00142
O13 -0.00091 0.00074 -0.00224
O14 0.00596 -0.00760 0.00103
O15 -0.01481 -0.00207 -0.00201
O16 0.00310 -0.00096 -0.00018
O17 -0.00044 0.00058 0.00218
O18 0.00177 -0.00784 0.00157
O19 -0.00073 0.00281 -0.00852
O20 0.00063 0.00229 -0.00128
O21 0.00554 0.00277 -0.00300
O22 -0.00087 -0.00527 0.00876
O23 -0.00092 -0.00932 -0.00172
O24 -0.00516 -0.00962 0.00553
O25 -0.00061 0.00291 0.00024
O26 -0.00862 0.01393 0.00777
O27 0.00327 0.00207 -0.00058
O28 0.00046 0.00063 -0.00269
O29 0.00148 -0.00136 -0.00251
O30 -0.00168 0.00771 -0.00076
O31 -0.00011 0.00334 0.00125
O32 0.00017 0.00166 0.00001
O33 -0.00926 -0.00417 -0.00114
O34 0.00904 0.01235 -0.00043
O35 0.00314 0.01127 -0.00628
O36 0.00102 0.00276 0.00005
Si1 -0.01318 0.00209 -0.02581
Si2 0.00215 0.00832 -0.01205
Si3 -0.00127 -0.00112 0.00454
Ti1 0.00810 0.01517 -0.00089
Ti2 0.01346 -0.04835 0.00488
Ge1 -0.00244 0.00740 0.00138
Ge2 -0.00694 -0.00445 0.01799
Ge3 0.00300 -0.01308 -0.00205
Zr1 -0.00241 -0.00099 -0.00081
Zr2 -0.00762 -0.00151 0.02292
Ba1 0.00442 0.00105 -0.00637
Ba2 -0.00127 -0.00477 0.00004
Ba3 0.00361 0.00025 -0.00446
Ba4 -0.00294 0.00161 -0.00071
Ba5 -0.02043 -0.00931 0.00027
Ba6 0.04043 0.09759 0.00149
Ba7 0.00581 -0.00021 0.00673
Ba8 -0.00164 0.00035 -0.00258
Ba9 0.00343 -0.00272 0.00615
Ba10 -0.00165 -0.00492 -0.00226
Ba11 -0.00790 -0.00599 0.00096
Ba12 0.00347 -0.00376 -0.00008
Pb1 0.00098 0.01305 -0.00086
Pb2 -0.00088 -0.03662 0.00019

Ba6 moved by 0.00236 0.00695 0.01308
O1 0.00244 -0.00799 0.00050
O2 -0.00088 0.00175 -0.00012
O3 -0.00536 -0.00328 -0.00247
O4 -0.00020 -0.00051 -0.00158
O5 0.00440 -0.00413 -0.00195
O6 -0.00027 -0.00247 0.00003
O7 0.00737 0.00381 0.01560
O8 -0.00684 0.00171 0.00215
O9 -0.00061 -0.00254 -0.00520
O10 0.00365 0.00630 -0.00462
O11 -0.00165 -0.00719 -0.00639
O12 -0.00398 0.00196 -0.00703
O13 -0.00131 0.00211 0.00049
O14 -0.00971 0.00523 0.00254
O15 0.00551 0.00173 0.00612
O16 0.00238 0.00283 0.00341
O17 0.00087 -0.00073 0.00088
O18 0.00187 0.00074 0.00794
O19 0.00077 0.00397 -0.00337
O20 0.00103 0.00573 -0.00184
O21 0.00251 0.00217 -0.00048
O22 -0.00283 0.00030 -0.01147
O23 0.00045 0.00673 0.00464
O24 0.00089 0.00186 0.00762
O25 0.00098 0.00203 0.00218
O26 -0.00137 -0.00217 0.00147
O27 0.00270 0.00294 0.00072
O28 0.00124 -0.00087 -0.00358
O29 0.00167 -0.00073 -0.00252
O30 -0.00240 0.00686 -0.00457
O31 -0.00180 -0.00493 0.00160
O32 0.00248 -0.00676 -0.00337
O33 0.00194 -0.00199 0.00634
O34 -0.00428 -0.00491 0.00331
O35 -0.00223 0.00694 0.00864
O36 0.00222 -0.00320 0.00184
Si1 0.02565 0.01088 0.01996
Si2 0.01320 0.00670 0.02811
Si3 -0.00273 0.00289 0.00421
Ti1 -0.00837 -0.00065 -0.00853
Ti2 -0.00460 0.02086 -0.01983
Ge1 -0.00310 0.00986 0.00120
Ge2 -0.00444 -0.01398 0.00957
Ge3 0.00216 -0.01081 -0.00055
Zr1 -0.00144 0.00183 0.00362
Zr2 -0.01306 -0.01810 0.00772
Ba1 -0.00556 0.00800 0.00955
Ba2 0.00014 0.00263 0.00481
Ba3 -0.00491 0.00638 0.01010
Ba4 0.00171 0.00074 0.00111
Ba5 0.01047 0.00455 -0.00817
Ba6 -0.01469 -0.05133 -0.06753
Ba7 0.00488 -0.00907 0.00462
Ba8 0.00025 -0.00086 0.00022
Ba9 0.00153 -0.00582 0.00013
Ba10 0.00109 0.00216 0.00661
Ba11 0.00416 0.00360 -0.00328
Ba12 -0.00265 0.00294 -0.00144
Pb1 -0.00119 -0.00700 -0.01076
Pb2 -0.00017 0.02031 -0.00894

Ba6 moved by -0.00236 -0.00695 -0.01308
O1 0.00059 -0.00547 0.00346
O2 -0.00362 0.00207 0.00498
O3 0.00388 0.00297 0.00740
O4 -0.00075 -0.00106 -0.00026
O5 0.00131 -0.00122 -0.00119
O6 -0.00107 0.00045 -0.00261
O7 -0.00566 -0.00224 -0.01647
O8 0.00657 -0.00455 -0.00105
O9 0.00035 0.00071 -0.00076
O10 -0.00456 -0.00573 0.00481
O11 0.00085 0.00242 0.00751
O12 0.00268 -0.00089 0.00674
O13 0.00005 -0.00047 -0.00123
O14 0.01029 -0.00585 -0.00387
O15 -0.00799 -0.00279 -0.00692
O16 -0.00065 -0.00179 -0.00293
O17 -0.00118 0.00168 0.00129
O18 -0.00074 -0.00261 -0.00643
O19 0.00033 -0.00343 0.00371
O20 -0.00155 0.00191 0.00308
O21 -0.00086 -0.00100 0.00053
O22 0.00396 0.00068 0.01653
O23 0.00082 -0.00268 -0.00703
O24 -0.00445 -0.00036 -0.00815
O25 -0.00003 0.00213 -0.00046
O26 -0.00738 0.01053 0.00598
O27 -0.00139 -0.00106 0.00158
O28 0.00061 0.00019 -0.00166
O29 0.00207 -0.00197 -0.00072
O30 -0.00091 0.00754 0.00085
O31 -0.00121 0.00757 -0.00559
O32 0.00028 0.00011 -0.00110
O33 -0.00367 -0.00029 -0.00778
O34 0.00580 0.00733 -0.00166
O35 -0.00021 -0.00028 -0.00478
O36 0.00163 0.00005 0.00044
Si1 -0.02461 -0.01242 -0.02684
Si2 -0.01340 -0.00206 -0.02904
Si3 -0.00123 -0.00065 0.00329
Ti1 0.00627 0.00265 0.01366
Ti2 0.01131 -0.02728 0.01271
Ge1 -0.00129 0.00645 -0.00184
Ge2 0.00503 0.00224 -0.00629
Ge3 0.00418 -0.01025 -0.00327
Zr1 -0.00142 0.00363 -0.00430
Zr2 0.01610 0.01390 -0.00808
Ba1 0.00624 -0.00550 -0.00989
Ba2 -0.00046 -0.00250 -0.00449
Ba3 0.00480 -0.00566 -0.00665
Ba4 -0.00329 0.00098 -0.00190
Ba5 -0.00975 -0.00397 0.00735
Ba6 0.01415 0.05039 0.06792
Ba7 -0.00299 0.00638 -0.00303
Ba8 -0.00052 -0.00037 -0.00401
Ba9 -0.00115 0.00507 -0.00088
Ba10 -0.00097 -0.00415 -0.00554
Ba11 -0.00351 -0.00350 0.00378
Ba12 0.00173 -0.00205 0.00061
Pb1 0.00114 0.00644 0.01099
Pb2 -0.00055 -0.02036 0.00950

Ba7 moved by 0.01500 0.00001 0.00000
O1 0.00336 -0.00670 0.00105
O2 0.00384 -0.00322 0.00247
O3 0.00265 -0.00189 0.00185
O4 0.00557 0.00365 -0.00076
O5 0.00229 -0.00183 -0.00088
O6 0.00517 -0.00461 -0.00132
O7 0.00183 -0.00112 -0.00208
O8 -0.00216 -0.00090 -0.00020
O9 -0.00178 0.00005 -0.00231
O10 -0.00293 -0.00170 0.00082
O11 -0.00127 -0.00091 0.00087
O12 -0.00530 0.00356 -0.00276
O13 -0.00794 0.00090 0.00829
O14 0.00868 -0.00246 -0.00155
O15 0.01021 0.00144 -0.00037
O16 -0.00143 -0.00167 0.00088
O17 -0.00061 0.00100 0.00249
O18 0.00339 -0.00345 0.00375
O19 0.01062 -0.00335 0.00386
O20 -0.00653 0.00783 0.00161
O21 -0.01525 -0.00386 0.00027
O22 0.01090 0.00046 0.00138
O23 0.00910 0.00168 -0.00017
O24 -0.00610 0.00411 -0.00263
O25 -0.00010 0.00286 -0.00297
O26 -0.00149 0.00164 0.00107
O27 0.01255 0.00383 0.00013
O28 -0.00140 -0.00079 -0.00339
O29 -0.00345 -0.00026 -0.00736
O30 0.00418 0.00328 -0.00580
O31 -0.00008 0.00233 -0.00363
O32 -0.00278 0.00090 0.00074
O33 -0.00234 -0.00019 -0.00057
O34 -0.00043 -0.00025 -0.00044
O35 -0.00151 0.00401 0.00474
O36 0.00026 -0.00093 0.00123
Si1 -0.01428 0.00046 0.00361
Si2 0.00415 0.00127 0.00101
Si3 0.00111 0.00040 0.00320
Ti1 0.00393 -0.00141 0.00456
Ti2 -0.00355 0.00557 0.00954
Ge1 -0.01777 0.00496 0.00047
Ge2 0.04881 -0.01432 -0.00197
Ge3 0.00240 -0.00750 0.02570
Zr1 0.03761 -0.01547 -0.00266
Zr2 -0.00647 0.01074 -0.02287
Ba1 0.00320 -0.00315 0.00029
Ba2 0.00483 0.00735 0.00052
Ba3 -0.00138 0.00320 0.00223
Ba4 -0.00092 -0.00236 0.00259
Ba5 0.00672 0.00018 0.00080
Ba6 -0.00040 -0.00537 0.00783
Ba7 -0.11292 0.00688 0.00050
Ba8 0.00997 0.00820 -0.00120
Ba9 0.00737 -0.00056 -0.00082
Ba10 -0.00106 -0.00598 -0.00570
Ba11 -0.00107 0.00177 0.00037
Ba12 -0.00123 -0.00270 -0.00384
Pb1 -0.00221 0.00625 -0.02081
Pb2 0.00344 -0.00186 -0.00165

Ba7 moved by -0.01500 -0.00001 0.00000
O1 -0.00034 -0.00674 0.00293
O2 -0.00827 0.00707 0.00234
O3 -0.00418 0.00155 0.00308
O4 -0.00683 -0.00504 -0.00108
O5 0.00337 -0.00346 -0.00220
O6 -0.00647 0.00266 -0.00124
O7 -0.00037 0.00149 0.00067
O8 0.00166 -0.00207 0.00090
O9 0.00154 -0.00186 -0.00367
O10 0.00194 0.00221 -0.00113
O11 0.00051 -0.00387 0.00030
O12 0.00404 -0.00255 0.00252
O13 0.00638 0.00081 -0.00903
O14 -0.00814 0.00180 0.00056
O15 -0.01267 -0.00257 -0.00043
O16 0.00311 0.00273 -0.00044
O17 0.00029 -0.00006 -0.00035
O18 -0.00217 0.00158 -0.00230
O19 -0.00836 0.00396 -0.00400
O20 0.00600 -0.00011 -0.00033
O21 0.01678 0.00497 -0.00021
O22 -0.00957 0.00026 0.00361
O23 -0.00656 0.00227 -0.00155
O24 0.00238 -0.00253 0.00208
O25 0.00101 0.00132 0.00469
O26 -0.00725 0.00674 0.00637
O27 -0.01122 -0.00193 0.00211
O28 0.00323 0.00012 -0.00183
O29 0.00671 -0.00237 0.00401
O30 -0.00766 0.01109 0.00194
O31 -0.00265 0.00063 0.00010
O32 0.00557 -0.00761 -0.00522
O33 0.00057 -0.00196 -0.00083
O34 0.00199 0.00267 0.00208
O35 -0.00087 0.00271 -0.00091
O36 0.00359 -0.00218 0.00103
Si1 0.01588 -0.00151 -0.01006
Si2 -0.00471 0.00346 -0.00246
Si3 -0.00508 0.00182 0.00431
Ti1 -0.00575 0.00326 0.00062
Ti2 0.01015 -0.01203 -0.01637
Ge1 0.01348 0.01115 -0.00110
Ge2 -0.04722 0.00229 0.00508
Ge3 0.00417 -0.01371 -0.02971
Zr1 -0.04092 0.02138 0.00198
Zr2 0.00940 -0.01471 0.02248
Ba1 -0.00267 0.00569 -0.00056
Ba2 -0.00513 -0.00704 -0.00021
Ba3 0.00137 -0.00254 0.00116
Ba4 -0.00065 0.00408 -0.00338
Ba5 -0.00598 0.00048 -0.00147
Ba6 -0.00018 0.00484 -0.00664
Ba7 0.11280 -0.00969 0.00133
Ba8 -0.01026 -0.00959 -0.00263
Ba9 -0.00698 -0.00016 0.00006
Ba10 0.00109 0.00392 0.00680
Ba11 0.00175 -0.00168 0.00009
Ba12 0.00037 0.00356 0.00301
Pb1 0.00224 -0.00684 0.02108
Pb2 -0.00428 0.00185 0.00202

Ba7 moved by 0.00477 0.01422 0.00000
O1 0.00274 -0.01367 0.00277
O2 -0.00612 -0.00476 0.01148
O3 -0.00456 -0.00926 0.00099
O4 0.00690 0.00364 -0.00059
O5 0.00368 -0.00576 -0.00286
O6 -0.00329 -0.01176 -0.00705
O7 -0.00023 0.00126 -0.00254
O8 -0.00006 -0.00165 0.00110
O9 0.00081 -0.00192 -0.00319
O10 -0.00289 -0.00104 0.00141
O11 -0.00036 -0.00550 -0.00043
O12 -0.00027 0.00043 0.00076
O13 -0.00260 0.00841 -0.00048
O14 -0.00314 0.00720 0.00610
O15 0.00353 0.00768 -0.00004
O16 -0.00166 -0.00042 0.00226
O17 0.00025 0.00004 0.00084
O18 0.00172 -0.00246 0.00638
O19 0.00280 0.00673 0.00030
O20 -0.00043 0.00750 0.00066
O21 -0.00160 0.00159 0.00002
O22 0.00566 0.00394 0.00138
O23 0.00291 0.00939 -0.00046
O24 -0.00199 0.00143 0.00011
O25 -0.00020 0.00360 -0.00104
O26 -0.00399 0.00264 -0.00074
O27 0.00647 0.00900 0.00191
O28 -0.00106 -0.00128 -0.00410
O29 0.00022 0.00682 0.00016
O30 -0.00257 0.01201 -0.00683
O31 0.00132 -0.00690 0.00301
O32 0.00265 -0.00413 -0.00363
O33 -0.00074 -0.00176 -0.00035
O34 -0.00072 0.00040 -0.00084
O35 -0.00232 0.00558 0.00531
O36 0.00193 -0.00112 0.00003
Si1 0.00164 0.03879 -0.01084
Si2 0.00053 0.00494 -0.00087
Si3 -0.00152 0.00203 0.00458
Ti1 -0.00024 0.00250 0.00352
Ti2 0.00788 -0.00292 0.01169
Ge1 -0.00659 0.04300 -0.00313
Ge2 0.00712 -0.01837 0.00114
Ge3 0.00742 -0.02385 0.01308
Zr1 -0.01049 -0.00898 0.00035
Zr2 0.00785 -0.00276 -0.02491
Ba1 -0.00435 0.00517 0.00026
Ba2 0.00832 0.00716 0.00060
Ba3 0.00196 0.00609 0.00361
Ba4 -0.00386 0.00216 -0.00525
Ba5 0.00181 -0.00016 0.00026
Ba6 -0.00465 -0.00156 -0.00488
Ba7 -0.02703 -0.08551 0.00697
Ba8 0.01129 0.00571 -0.00063
Ba9 0.00237 -0.00135 -0.00079
Ba10 -0.00558 0.00070 0.00917
Ba11 0.00200 0.00470 0.00001
Ba12 -0.00342 0.00250 0.00543
Pb1 0.00563 -0.00859 -0.01966
Pb2 -0.00086 0.00272 -0.00156

Ba7 moved by -0.00477 -0.01422 0.00000
O1 0.00032 0.00020 0.00122
O2 0.00165 0.00874 -0.00659
O3 0.00305 0.00901 0.00395
O4 -0.00799 -0.00478 -0.00125
O5 0.00202 0.00045 -0.00026
O6 0.00196 0.00979 0.00444
O7 0.00166 -0.00086 0.00116
O8 -0.00044 -0.00132 -0.00040
O9 -0.00105 0.00010 -0.00278
O10 0.00188 0.00159 -0.00172
O11 -0.00042 0.00074 0.00162
O12 -0.00102 0.00065 -0.00103
O13 0.00125 -0.00681 -0.00021
O14 0.00364 -0.00861 -0.00688
O15 -0.00601 -0.00882 -0.00071
O16 0.00337 0.00144 -0.00181
O17 -0.00057 0.00091 0.00134
O18 -0.00052 0.00062 -0.00497
O19 -0.00149 -0.00613 -0.00008
O20 -0.00007 0.00013 0.00059
O21 0.00323 -0.00042 0.00003
O22 -0.00436 -0.00363 0.00364
O23 -0.00151 -0.00541 -0.00179
O24 -0.00169 0.00009 -0.00063
O25 0.00113 0.00056 0.00271
O26 -0.00477 0.00579 0.00820
O27 -0.00514 -0.00710 0.00027
O28 0.00292 0.00060 -0.00112
O29 0.00347 -0.00955 -0.00344
O30 -0.00093 0.00201 0.00274
O31 -0.00411 0.00997 -0.00662
O32 0.00011 -0.00250 -0.00081
O33 -0.00103 -0.00040 -0.00107
O34 0.00226 0.00205 0.00247
O35 -0.00008 0.00116 -0.00152
O36 0.00192 -0.00200 0.00224
Si1 0.00009 -0.04094 0.00465
Si2 -0.00106 -0.00025 -0.00057
Si3 -0.00245 0.00019 0.00292
Ti1 -0.00162 -0.00061 0.00166
Ti2 -0.00111 -0.00376 -0.01853
Ge1 0.00202 -0.02605 0.00243
Ge2 -0.00674 0.00659 0.00208
Ge3 -0.00099 0.00295 -0.01681
Zr1 0.00776 0.01432 -0.00107
Zr2 -0.00469 -0.00153 0.02455
Ba1 0.00492 -0.00263 -0.00054
Ba2 -0.00850 -0.00696 -0.00030
Ba3 -0.00198 -0.00544 -0.00028
Ba4 0.00223 -0.00046 0.00444
Ba5 -0.00108 0.00082 -0.00099
Ba6 0.00416 0.00113 0.00603
Ba7 0.02895 0.08418 -0.00558
Ba8 -0.01170 -0.00696 -0.00320
Ba9 -0.00199 0.00062 0.00009
Ba10 0.00572 -0.00271 -0.00813
Ba11 -0.00134 -0.00462 0.00052
Ba12 0.00249 -0.00166 -0.00623
Pb1 -0.00581 0.00831 0.01993
Pb2 0.00005 -0.00278 0.00195

Ba7 moved by 0.00236 0.00695 0.01308
O1 0.00154 -0.00914 0.00363
O2 -0.00300 0.00606 0.00956
O3 -0.00252 -0.00372 0.00502
O4 0.00269 0.00199 0.00498
O5 0.00330 -0.00462 -0.00217
O6 -0.00241 -0.01247 0.00007
O7 -0.00278 0.00061 -0.00540
O8 -0.00051 -0.00089 -0.00105
O9 0.00126 -0.00152 -0.00404
O10 0.00129 0.00198 -0.00093
O11 -0.00027 -0.00428 0.00001
O12 -0.00059 0.00097 0.00150
O13 0.00562 0.00142 0.00527
O14 -0.00165 0.00553 0.00842
O15 0.00175 0.00406 0.01282
O16 0.00115 0.00186 -0.00058
O17 0.00273 -0.00148 -0.00328
O18 0.00003 0.00557 -0.00554
O19 0.00341 0.00270 0.00924
O20 0.00073 0.00419 0.00310
O21 -0.00100 0.00060 0.00416
O22 0.00165 0.00232 0.00985
O23 0.00246 0.00711 0.01048
O24 -0.00338 0.00291 -0.00025
O25 -0.00342 0.00342 -0.00561
O26 -0.00353 -0.00258 -0.00491
O27 0.00439 0.00864 -0.00573
O28 -0.00186 -0.00270 -0.00465
O29 -0.00671 0.00624 0.00527
O30 -0.00559 0.00363 -0.00552
O31 -0.00128 -0.00104 0.00115
O32 0.00181 -0.00366 -0.00125
O33 -0.00033 -0.00032 -0.00171
O34 -0.00333 -0.00223 -0.00037
O35 0.00069 0.00284 -0.00154
O36 0.00250 -0.00216 -0.00083
Si1 0.00593 0.01114 -0.01673
Si2 -0.00117 0.00251 0.00054
Si3 -0.00280 0.00402 0.00710
Ti1 -0.00066 -0.00129 0.00544
Ti2 0.02146 0.01242 0.01885
Ge1 -0.00392 0.02254 -0.01315
Ge2 0.00172 -0.01005 -0.01676
Ge3 0.02896 -0.01214 0.03272
Zr1 -0.00524 -0.00315 -0.01546
Zr2 -0.01279 -0.01952 0.01097
Ba1 -0.00197 0.00335 -0.00094
Ba2 0.00379 0.00323 -0.00327
Ba3 0.00144 0.00582 0.00669
Ba4 0.00034 -0.00391 0.00043
Ba5 0.00147 0.00025 0.00140
Ba6 0.00305 -0.00825 0.00462
Ba7 -0.01330 -0.03678 -0.09382
Ba8 0.00605 0.00320 -0.00602
Ba9 0.00168 -0.00055 0.00096
Ba10 -0.00783 0.00827 0.01073
Ba11 0.00101 0.00224 0.00454
Ba12 -0.00523 0.00871 0.00640
Pb1 -0.01611 -0.01660 0.01358
Pb2 -0.00070 0.00272 0.00198

Ba7 moved by -0.00236 -0.00695 -0.01308
O1 0.00149 -0.00429 0.00035
O2 -0.00148 -0.00217 -0.00475
O3 0.00098 0.00340 -0.00012
O4 -0.00373 -0.00344 -0.00678
O5 0.00238 -0.00070 -0.00091
O6 0.00109 0.01046 -0.00248
O7 0.00415 -0.00019 0.00397
O8 0.00000 -0.00208 0.00174
O9 -0.00149 -0.00029 -0.00197
O10 -0.00229 -0.00144 0.00059
O11 -0.00050 -0.00046 0.00114
O12 -0.00069 0.00009 -0.00178
O13 -0.00693 0.00024 -0.00585
O14 0.00224 -0.00607 -0.00945
O15 -0.00414 -0.00491 -0.01197
O16 0.00053 -0.00084 0.00105
O17 -0.00300 0.00241 0.00541
O18 0.00116 -0.00735 0.00690
O19 -0.00215 -0.00210 -0.00901
O20 -0.00122 0.00346 -0.00185
O21 0.00262 0.00055 -0.00408
O22 -0.00042 -0.00156 -0.00488
O23 -0.00069 -0.00310 -0.01240
O24 -0.00032 -0.00138 -0.00026
O25 0.00439 0.00070 0.00733
O26 -0.00524 0.01097 0.01238
O27 -0.00314 -0.00682 0.00760
O28 0.00374 0.00203 -0.00060
O29 0.01034 -0.00903 -0.00874
O30 0.00200 0.01034 0.00122
O31 -0.00147 0.00401 -0.00469
O32 0.00095 -0.00299 -0.00317
O33 -0.00143 -0.00183 0.00030
O34 0.00481 0.00463 0.00204
O35 -0.00310 0.00388 0.00534
O36 0.00137 -0.00097 0.00310
Si1 -0.00427 -0.01231 0.01041
Si2 0.00062 0.00217 -0.00196
Si3 -0.00119 -0.00177 0.00043
Ti1 -0.00120 0.00320 -0.00029
Ti2 -0.01427 -0.01874 -0.02541
Ge1 -0.00053 -0.00631 0.01232
Ge2 -0.00140 -0.00172 0.01987
Ge3 -0.02319 -0.00884 -0.03719
Zr1 0.00258 0.00860 0.01475
Zr2 0.01605 0.01548 -0.01101
Ba1 0.00252 -0.00079 0.00067
Ba2 -0.00410 -0.00306 0.00353
Ba3 -0.00147 -0.00523 -0.00328
Ba4 -0.00194 0.00564 -0.00117
Ba5 -0.00072 0.00040 -0.00213
Ba6 -0.00353 0.00768 -0.00350
Ba7 0.01530 0.03425 0.09463
Ba8 -0.00630 -0.00442 0.00227
Ba9 -0.00133 -0.00016 -0.00164
Ba10 0.00808 -0.01040 -0.00969
Ba11 -0.00032 -0.00212 -0.00410
Ba12 0.00422 -0.00772 -0.00718
Pb1 0.01569 0.01581 -0.01342
Pb2 -0.00012 -0.00274 -0.00164

Ba8 moved by 0.01500 0.00001 0.00000
O1 0.00842 -0.00153 0.00447
O2 -0.00083 0.00130 0.00161
O3 -0.00416 0.00754 0.00308
O4 0.00026 -0.00354 -0.00093
O5 0.00761 -0.00674 0.00104
O6 0.00110 -0.00110 -0.00095
O7 -0.00114 0.00104 -0.00064
O8 -0.00100 -0.00111 0.00176
O9 -0.00094 -0.00296 -0.00670
O10 -0.00207 0.00101 -0.00016
O11 -0.00352 -0.00164 0.00110
O12 -0.00019 0.00024 -0.00019
O13 0.00450 -0.00328 -0.00115
O14 0.00133 -0.00393 -0.00764
O15 -0.00301 -0.00304 -0.00146
O16 0.00863 0.00278 0.00012
O17 0.00226 -0.00189 -0.00119
O18 -0.00001 0.00025 -0.00158
O19 -0.00543 0.00548 -0.00306
O20 -0.00122 0.00610 0.00146
O21 0.00337 0.01026 0.00113
O22 -0.00955 -0.00066 0.00425
O23 -0.00401 0.00497 0.00116
O24 -0.00321 -0.00257 0.01123
O25 0.00382 0.00018 0.00414
O26 -0.00506 0.00556 0.00638
O27 -0.00202 -0.00303 0.00235
O28 0.00859 -0.00006 -0.00252
O29 0.00776 -0.00633 -0.00182
O30 -0.00228 0.00376 0.00539
O31 -0.00845 0.00574 -0.00586
O32 0.00129 -0.00444 -0.00201
O33 -0.00420 -0.00334 -0.00011
O34 -0.00062 0.00188 0.00074
O35 -0.00279 0.00402 0.00144
O36 0.00125 -0.00108 -0.00048
Si1 0.03114 -0.00694 0.00306
Si2 0.00178 0.00132 -0.00145
Si3 -0.00226 0.00446 0.01351
Ti1 -0.00527 0.00940 -0.01411
Ti2 0.00733 -0.00484 -0.00508
Ge1 -0.00858 0.01061 -0.00089
Ge2 0.01732 -0.02231 -0.00170
Ge3 -0.00033 0.00032 -0.01279
Zr1 -0.01281 0.00585 -0.00001
Zr2 0.00654 -0.00428 0.00284
Ba1 0.01839 0.01538 -0.00070
Ba2 0.00272 -0.00576 0.00019
Ba3 -0.00024 -0.00727 -0.00974
Ba4 -0.00210 0.00350 0.00022
Ba5 0.00041 -0.00298 -0.00343
Ba6 0.00551 -0.00059 0.00017
Ba7 0.01108 0.00744 0.00140
Ba8 -0.06667 -0.01111 -0.01466
Ba9 -0.00087 -0.00628 0.00582
Ba10 0.00677 -0.00119 0.00104
Ba11 -0.00183 -0.00379 0.00473
Ba12 -0.00211 0.00282 -0.00051
Pb1 -0.00436 0.00791 0.01516
Pb2 0.00397 -0.00153 0.00253

Ba8 moved by -0.01500 -0.00001 0.00000
O1 -0.00529 -0.01201 -0.00047
O2 -0.00362 0.00245 0.00322
O3 0.00310 -0.00799 0.00189
O4 -0.00124 0.00191 -0.00088
O5 -0.00204 0.00145 -0.00400
O6 -0.00242 -0.00095 -0.00161
O7 0.00256 -0.00066 -0.00077
O8 0.00048 -0.00185 -0.00106
O9 0.00066 0.00114 0.00077
O10 0.00106 -0.00049 -0.00016
O11 0.00275 -0.00311 0.00009
O12 -0.00111 0.00084 -0.00008
O13 -0.00571 0.00493 0.00044
O14 -0.00010 0.00333 0.00668
O15 0.00052 0.00186 0.00059
O16 -0.00693 -0.00175 0.00038
O17 -0.00256 0.00278 0.00330
O18 0.00123 -0.00209 0.00297
O19 0.00656 -0.00499 0.00346
O20 -0.00016 0.00176 -0.00045
O21 -0.00191 -0.00915 -0.00107
O22 0.01066 0.00172 0.00077
O23 0.00526 -0.00101 -0.00350
O24 -0.00075 0.00415 -0.01171
O25 -0.00287 0.00398 -0.00245
O26 -0.00368 0.00283 0.00108
O27 0.00335 0.00490 -0.00005
O28 -0.00680 -0.00063 -0.00286
O29 -0.00394 0.00367 -0.00145
O30 -0.00072 0.01070 -0.00929
O31 0.00566 -0.00269 0.00226
O32 0.00146 -0.00220 -0.00244
O33 0.00241 0.00119 -0.00130
O34 0.00215 0.00054 0.00091
O35 0.00038 0.00272 0.00237
O36 0.00254 -0.00203 0.00272
Si1 -0.02904 0.00540 -0.00931
Si2 -0.00230 0.00337 0.00001
Si3 -0.00151 -0.00214 -0.00597
Ti1 0.00357 -0.00764 0.01933
Ti2 -0.00052 -0.00163 -0.00183
Ge1 0.00411 0.00588 0.00018
Ge2 -0.01692 0.01074 0.00489
Ge3 0.00656 -0.02135 0.00897
Zr1 0.01004 -0.00051 -0.00072
Zr2 -0.00342 0.00022 -0.00308
Ba1 -0.01799 -0.01310 0.00043
Ba2 -0.00303 0.00592 0.00012
Ba3 0.00010 0.00790 0.01309
Ba4 0.00051 -0.00177 -0.00099
Ba5 0.00037 0.00364 0.00273
Ba6 -0.00600 0.00008 0.00102
Ba7 -0.00914 -0.01003 0.00016
Ba8 0.06610 0.01009 0.01079
Ba9 0.00134 0.00552 -0.00655
Ba10 -0.00667 -0.00085 0.00001
Ba11 0.00244 0.00386 -0.00426
Ba12 0.00118 -0.00194 -0.00030
Pb1 0.00402 -0.00835 -0.01486
Pb2 -0.00476 0.00146 -0.00213

Ba8 moved by 0.00477 0.01422 0.00000
O1 0.00636 0.01481 0.01091
O2 0.00220 -0.00635 -0.00185
O3 0.00447 0.00684 0.00396
O4 -0.00945 -0.01379 0.00052
O5 -0.00132 0.00093 0.01107
O6 0.00151 -0.00663 0.00190
O7 0.00119 0.00028 -0.00173
O8 -0.00068 -0.00148 0.00123
O9 -0.00193 -0.00021 -0.00744
O10 -0.00011 -0.00082 -0.00011
O11 -0.00015 -0.00361 -0.00034
O12 0.00077 -0.00433 0.00220
O13 -0.00241 -0.00359 -0.00807
O14 -0.00143 0.00642 -0.00074
O15 -0.00471 -0.00305 -0.00216
O16 0.00602 0.00654 -0.00085
O17 0.00067 -0.00057 -0.00311
O18 0.00047 -0.00107 -0.00050
O19 0.00091 -0.00002 0.00133
O20 0.00343 0.00984 0.00146
O21 0.00929 -0.00388 -0.00008
O22 -0.00121 0.00402 0.00304
O23 0.00089 0.00286 -0.00223
O24 -0.00383 0.00764 -0.00017
O25 0.00141 0.00107 0.00704
O26 -0.00448 0.00414 0.00533
O27 -0.00364 -0.00232 0.00348
O28 0.00403 0.00717 -0.00201
O29 -0.00025 -0.00766 0.00403
O30 -0.00552 0.01236 0.00342
O31 -0.00139 0.00242 -0.00003
O32 0.00256 -0.00920 -0.00476
O33 -0.00384 -0.00270 0.00154
O34 0.00127 0.00047 0.00103
O35 -0.00105 0.00314 0.00274
O36 0.00151 -0.00072 0.00014
Si1 0.00157 -0.01187 -0.00828
Si2 -0.00117 0.00501 -0.00200
Si3 -0.00144 -0.00071 0.01299
Ti1 0.00568 -0.00720 -0.01339
Ti2 0.00433 -0.00029 -0.00442
Ge1 -0.00526 0.03927 -0.00513
Ge2 -0.00753 -0.01184 0.00083
Ge3 0.01127 -0.00751 -0.02055
Zr1 -0.00144 0.04003 0.00234
Zr2 0.00208 0.00246 0.00205
Ba1 0.01950 0.00630 -0.00036
Ba2 -0.00350 0.00366 -0.00010
Ba3 -0.00730 -0.00183 0.01012
Ba4 0.00154 0.00666 0.00265
Ba5 -0.00313 0.00027 0.00442
Ba6 0.00165 -0.00136 0.00069
Ba7 0.01267 0.00490 0.00174
Ba8 -0.03114 -0.08770 -0.01754
Ba9 -0.00525 0.00105 -0.00801
Ba10 0.00214 -0.00291 0.00055
Ba11 -0.00319 0.00019 -0.00548
Ba12 0.00072 0.00454 -0.00150
Pb1 0.00575 -0.00199 0.01744
Pb2 -0.00008 0.00190 0.00074

Ba8 moved by -0.00477 -0.01422 0.00000
O1 -0.00372 -0.03058 -0.00777
O2 -0.00676 0.01024 0.00677
O3 -0.00585 -0.00735 0.00095
O4 0.00852 0.01226 -0.00236
O5 0.00688 -0.00661 -0.01404
O6 -0.00291 0.00465 -0.00454
O7 0.00022 0.00012 0.00032
O8 0.00018 -0.00149 -0.00051
O9 0.00170 -0.00167 0.00150
O10 -0.00090 0.00135 -0.00020
O11 -0.00060 -0.00117 0.00151
O12 -0.00202 0.00536 -0.00244
O13 0.00122 0.00565 0.00740
O14 0.00216 -0.00688 -0.00030
O15 0.00220 0.00190 0.00129
O16 -0.00432 -0.00549 0.00138
O17 -0.00097 0.00144 0.00522
O18 0.00074 -0.00077 0.00193
O19 0.00016 0.00062 -0.00098
O20 -0.00407 -0.00209 -0.00021
O21 -0.00756 0.00512 0.00015
O22 0.00236 -0.00296 0.00198
O23 0.00034 0.00117 -0.00008
O24 0.00010 -0.00619 -0.00021
O25 -0.00046 0.00311 -0.00532
O26 -0.00428 0.00424 0.00210
O27 0.00494 0.00423 -0.00117
O28 -0.00223 -0.00789 -0.00336
O29 0.00411 0.00538 -0.00735
O30 0.00227 0.00218 -0.00722
O31 -0.00134 0.00057 -0.00352
O32 0.00024 0.00250 0.00026
O33 0.00205 0.00053 -0.00295
O34 0.00025 0.00195 0.00061
O35 -0.00137 0.00361 0.00108
O36 0.00229 -0.00240 0.00207
Si1 -0.00012 0.01057 0.00181
Si2 0.00062 -0.00028 0.00054
Si3 -0.00240 0.00315 -0.00543
Ti1 -0.00757 0.00927 0.01856
Ti2 0.00252 -0.00624 -0.00246
Ge1 0.00100 -0.02348 0.00450
Ge2 0.00818 -0.00021 0.00229
Ge3 -0.00483 -0.01370 0.01656
Zr1 -0.00157 -0.03404 -0.00297
Zr2 0.00110 -0.00660 -0.00234
Ba1 -0.01918 -0.00367 0.00010
Ba2 0.00320 -0.00346 0.00040
Ba3 0.00729 0.00262 -0.00670
Ba4 -0.00317 -0.00497 -0.00352
Ba5 0.00385 0.00035 -0.00513
Ba6 -0.00215 0.00084 0.00046
Ba7 -0.01062 -0.00766 -0.00018
Ba8 0.03112 0.08820 0.01444
Ba9 0.00560 -0.00188 0.00730
Ba10 -0.00202 0.00088 0.00056
Ba11 0.00387 -0.00006 0.00595
Ba12 -0.00165 -0.00366 0.00074
Pb1 -0.00592 0.00134 -0.01716
Pb2 -0.00074 -0.00192 -0.00034

Ba8 moved by 0.00236 0.00695 0.01308
O1 0.00566 0.01106 0.01568
O2 0.00094 -0.00419 -0.00018
O3 0.00121 0.00564 0.01033
O4 -0.00654 -0.00933 0.00179
O5 0.00416 0.00549 0.00237
O6 0.00065 -0.00337 0.00206
O7 0.00183 -0.00055 -0.00249
O8 0.00050 -0.00211 -0.00238
O9 -0.00523 -0.00449 -0.00698
O10 -0.00029 0.00038 -0.00091
O11 0.00022 -0.00377 0.00050
O12 0.00006 -0.00161 0.00170
O13 -0.00174 -0.00843 -0.00098
O14 -0.00497 0.00356 0.00188
O15 -0.00492 -0.00387 -0.00224
O16 0.00200 0.00166 -0.01213
O17 0.00132 -0.00754 -0.00930
O18 -0.00105 -0.00070 -0.00400
O19 -0.00006 0.00136 0.00079
O20 0.00158 0.00732 0.00810
O21 0.00632 -0.00190 0.00366
O22 -0.00221 0.00185 0.00627
O23 0.00106 0.00214 -0.00014
O24 0.00435 0.00447 -0.00295
O25 0.00126 0.00597 -0.00187
O26 -0.00314 0.00445 0.00138
O27 0.00102 0.00235 0.00032
O28 0.00234 0.00326 0.01085
O29 0.00026 0.00052 0.00719
O30 0.00215 0.01224 0.00083
O31 -0.00255 0.00371 -0.00022
O32 0.00209 -0.00618 -0.00290
O33 0.00281 0.00243 -0.00294
O34 0.00065 0.00072 0.00044
O35 -0.00148 0.00360 0.00038
O36 -0.00324 0.00057 -0.00617
Si1 0.00787 -0.01139 -0.01354
Si2 -0.00151 0.00437 0.00051
Si3 0.01152 0.01182 0.02679
Ti1 -0.01140 -0.01337 0.01649
Ti2 0.00433 -0.00016 -0.00266
Ge1 -0.00454 0.02569 -0.00863
Ge2 -0.00483 -0.01070 -0.00457
Ge3 -0.00014 -0.02240 0.00020
Zr1 -0.00061 0.02396 -0.01162
Zr2 0.00121 -0.00112 0.00450
Ba1 0.01043 0.00400 -0.00719
Ba2 -0.00210 0.00155 -0.00099
Ba3 -0.01334 0.01011 0.01404
Ba4 0.00083 0.00527 0.00503
Ba5 -0.00437 0.00651 0.00699
Ba6 -0.00024 0.00015 0.00240
Ba7 0.00728 0.00267 -0.00356
Ba8 -0.02647 -0.05399 -0.08211
Ba9 0.00340 -0.01009 0.00229
Ba10 0.00078 -0.00166 0.00098
Ba11 0.00283 -0.00716 0.00396
Ba12 -0.00042 0.00048 0.00374
Pb1 0.01291 0.01130 0.02590
Pb2 -0.00041 -0.00253 0.00329

Ba8 moved by -0.00236 -0.00695 -0.01308
O1 -0.00292 -0.02610 -0.01211
O2 -0.00545 0.00803 0.00504
O3 -0.00257 -0.00607 -0.00538
O4 0.00558 0.00776 -0.00359
O5 0.00145 -0.01082 -0.00533
O6 -0.00201 0.00134 -0.00465
O7 -0.00041 0.00094 0.00109
O8 -0.00099 -0.00084 0.00308
O9 0.00510 0.00271 0.00102
O10 -0.00071 0.00014 0.00058
O11 -0.00098 -0.00100 0.00064
O12 -0.00133 0.00268 -0.00197
O13 0.00057 0.01033 0.00051
O14 0.00585 -0.00398 -0.00277
O15 0.00238 0.00270 0.00139
O16 -0.00026 -0.00054 0.01253
O17 -0.00160 0.00850 0.01149
O18 0.00224 -0.00109 0.00539
O19 0.00114 -0.00077 -0.00044
O20 -0.00231 0.00043 -0.00692
O21 -0.00469 0.00311 -0.00353
O22 0.00335 -0.00077 -0.00124
O23 0.00018 0.00187 -0.00213
O24 -0.00809 -0.00289 0.00256
O25 -0.00034 -0.00182 0.00355
O26 -0.00562 0.00393 0.00606
O27 0.00034 -0.00043 0.00195
O28 -0.00085 -0.00401 -0.01798
O29 0.00351 -0.00306 -0.01044
O30 -0.00539 0.00221 -0.00474
O31 -0.00019 -0.00071 -0.00331
O32 0.00069 -0.00049 -0.00154
O33 -0.00459 -0.00459 0.00154
O34 0.00088 0.00169 0.00122
O35 -0.00092 0.00314 0.00343
O36 0.00712 -0.00373 0.00848
Si1 -0.00640 0.01001 0.00696
Si2 0.00097 0.00034 -0.00192
Si3 -0.01572 -0.00963 -0.01965
Ti1 0.00942 0.01505 -0.01135
Ti2 0.00251 -0.00633 -0.00426
Ge1 0.00018 -0.00945 0.00802
Ge2 0.00551 -0.00127 0.00768
Ge3 0.00652 0.00131 -0.00386
Zr1 -0.00230 -0.01841 0.01069
Zr2 0.00193 -0.00304 -0.00470
Ba1 -0.00985 -0.00135 0.00701
Ba2 0.00178 -0.00134 0.00130
Ba3 0.01355 -0.00953 -0.01068
Ba4 -0.00245 -0.00361 -0.00579
Ba5 0.00501 -0.00581 -0.00766
Ba6 -0.00025 -0.00067 -0.00126
Ba7 -0.00539 -0.00546 0.00505
Ba8 0.02644 0.05391 0.08019
Ba9 -0.00302 0.00941 -0.00293
Ba10 -0.00069 -0.00035 0.00015
Ba11 -0.00217 0.00720 -0.00353
Ba12 -0.00049 0.00045 -0.00460
Pb1 -0.01281 -0.01174 -0.02539
Pb2 -0.00042 0.00254 -0.00295

Ba9 moved by 0.01500 0.00001 0.00000
O1 0.00076 -0.00528 0.00169
O2 -0.00688 0.00545 0.00526
O3 -0.00240 0.00086 0.00183
O4 -0.00286 -0.00289 -0.00195
O5 0.00370 -0.00384 -0.00017
O6 -0.00248 -0.00039 -0.00075
O7 -0.00007 0.00101 -0.00136
O8 0.00607 -0.00447 0.00020
O9 0.00345 -0.00246 -0.00252
O10 0.00617 0.00341 0.00001
O11 0.00213 -0.00218 0.00160
O12 0.00718 -0.00313 0.00105
O13 -0.00067 0.00137 -0.00309
O14 -0.00139 0.00046 -0.00072
O15 -0.00271 0.00032 -0.00051
O16 -0.00038 -0.00093 0.00160
O17 0.00072 0.00183 0.00320
O18 -0.00365 0.00331 -0.00260
O19 -0.00565 0.00141 0.00671
O20 0.00532 -0.00020 0.00453
O21 0.01241 0.00343 0.00119
O22 -0.00168 0.00021 0.00313
O23 0.00001 0.00267 0.00259
O24 0.00106 -0.00172 0.00217
O25 0.00985 0.00177 -0.00060
O26 -0.00878 0.00763 0.00637
O27 -0.01532 -0.00350 0.00090
O28 0.01240 -0.00283 -0.00119
O29 0.01001 -0.00496 -0.00633
O30 -0.00789 0.01110 -0.00268
O31 -0.00214 0.00228 -0.00346
O32 0.00406 -0.00592 -0.00488
O33 0.01104 0.00105 -0.00114
O34 -0.00172 -0.00122 0.00003
O35 -0.00691 0.00311 -0.00614
O36 0.01039 -0.00443 0.00227
Si1 0.00389 -0.00169 -0.00258
Si2 -0.01788 -0.00177 -0.00222
Si3 -0.01705 0.00054 -0.00331
Ti1 -0.00794 0.00934 -0.01034
Ti2 0.00849 -0.00568 -0.00543
Ge1 0.00217 0.00707 -0.00212
Ge2 -0.00046 -0.00266 -0.02520
Ge3 0.05099 -0.01881 0.00152
Zr1 -0.00962 0.01562 0.02191
Zr2 0.04122 -0.02103 0.00173
Ba1 -0.00108 0.00413 -0.00076
Ba2 -0.00042 -0.00313 -0.00296
Ba3 0.00294 -0.00413 0.00136
Ba4 0.00401 0.00831 -0.00055
Ba5 -0.00106 0.00207 -0.00052
Ba6 -0.00107 -0.00338 0.00392
Ba7 0.00812 -0.00148 0.00128
Ba8 -0.00127 -0.00597 0.00481
Ba9 -0.11392 0.01321 -0.00181
Ba10 0.00932 0.00750 0.00007
Ba11 0.00694 -0.00010 -0.00082
Ba12 -0.00055 -0.00476 -0.00786
Pb1 0.00385 -0.00223 0.00180
Pb2 -0.00279 0.00675 0.02178

Ba9 moved by -0.01500 -0.00001 0.00000
O1 0.00228 -0.00821 0.00228
O2 0.00239 -0.00167 -0.00043
O3 0.00089 -0.00116 0.00310
O4 0.00192 0.00129 0.00011
O5 0.00202 -0.00149 -0.00291
O6 0.00113 -0.00164 -0.00184
O7 0.00146 -0.00059 -0.00006
O8 -0.00654 0.00159 0.00047
O9 -0.00370 0.00062 -0.00345
O10 -0.00748 -0.00267 -0.00033
O11 -0.00293 -0.00256 -0.00044
O12 -0.00837 0.00424 -0.00123
O13 -0.00056 0.00026 0.00235
O14 0.00204 -0.00096 -0.00041
O15 0.00022 -0.00147 -0.00035
O16 0.00210 0.00195 -0.00112
O17 -0.00099 -0.00095 -0.00108
O18 0.00486 -0.00519 0.00404
O19 0.00634 -0.00081 -0.00627
O20 -0.00597 0.00781 -0.00313
O21 -0.01080 -0.00227 -0.00106
O22 0.00280 0.00086 0.00187
O23 0.00121 0.00135 -0.00492
O24 -0.00474 0.00326 -0.00268
O25 -0.00758 0.00239 0.00168
O26 0.00001 0.00079 0.00111
O27 0.01658 0.00535 0.00139
O28 -0.01034 0.00175 -0.00402
O29 -0.00519 0.00230 0.00354
O30 0.00454 0.00337 -0.00107
O31 -0.00064 0.00075 -0.00010
O32 -0.00127 -0.00078 0.00039
O33 -0.01277 -0.00318 -0.00033
O34 0.00324 0.00367 0.00163
O35 0.00407 0.00371 0.00989
O36 -0.00662 0.00118 -0.00013
Si1 -0.00226 0.00035 -0.00384
Si2 0.01746 0.00625 0.00075
Si3 0.01305 0.00197 0.01085
Ti1 0.00587 -0.00741 0.01543
Ti2 -0.00165 -0.00086 -0.00149
Ge1 -0.00658 0.00927 0.00148
Ge2 0.00127 -0.00929 0.02857
Ge3 -0.04367 -0.00248 -0.00526
Zr1 0.00656 -0.00999 -0.02250
Zr2 -0.03855 0.01735 -0.00200
Ba1 0.00164 -0.00156 0.00049
Ba2 0.00015 0.00332 0.00327
Ba3 -0.00298 0.00477 0.00203
Ba4 -0.00561 -0.00646 -0.00024
Ba5 0.00182 -0.00140 -0.00018
Ba6 0.00063 0.00285 -0.00276
Ba7 -0.00623 -0.00126 0.00032
Ba8 0.00094 0.00472 -0.00863
Ba9 0.11241 -0.01402 0.00097
Ba10 -0.00925 -0.00969 0.00103
Ba11 -0.00627 0.00019 0.00125
Ba12 -0.00044 0.00562 0.00701
Pb1 -0.00408 0.00173 -0.00159
Pb2 0.00221 -0.00686 -0.02149

Ba9 moved by 0.00477 0.01422 0.00000
O1 0.00159 -0.00992 0.00297
O2 -0.00149 0.00168 0.00129
O3 0.00004 -0.00121 0.00269
O4 -0.00308 -0.00220 -0.00265
O5 0.00186 -0.00151 0.00024
O6 -0.00037 -0.00106 -0.00209
O7 0.00137 -0.00262 0.00023
O8 -0.00327 -0.01354 0.00713
O9 -0.00367 -0.01013 -0.00169
O10 0.00787 0.00623 -0.00019
O11 0.00112 -0.01082 -0.00063
O12 -0.00430 -0.00339 -0.00926
O13 -0.00177 0.00312 -0.00398
O14 0.00040 0.00016 0.00056
O15 -0.00100 -0.00125 -0.00082
O16 -0.00074 -0.00048 0.00194
O17 0.00277 -0.00816 -0.00327
O18 0.00201 -0.00164 0.00212
O19 -0.00129 0.00846 -0.00134
O20 -0.00155 0.00812 0.00573
O21 0.00653 0.00874 -0.00084
O22 -0.00133 -0.00039 0.00395
O23 -0.00015 0.00348 0.00086
O24 -0.00155 -0.00076 0.00385
O25 0.00339 0.00970 -0.00047
O26 -0.00443 0.00504 0.00349
O27 -0.00162 0.00201 0.00105
O28 0.00427 0.00669 -0.00180
O29 0.00327 0.00567 -0.00205
O30 -0.00166 0.01083 -0.00180
O31 -0.00104 0.00120 -0.00159
O32 0.00233 -0.00477 -0.00762
O33 0.00372 0.00711 -0.00130
O34 -0.00156 0.00041 -0.00119
O35 -0.00264 0.01137 0.00222
O36 -0.00191 0.00301 -0.00736
Si1 0.00132 0.00024 -0.00407
Si2 -0.00641 0.04235 0.00326
Si3 -0.00217 0.04230 0.01212
Ti1 0.00368 0.00160 -0.01185
Ti2 0.00409 -0.00203 -0.00425
Ge1 -0.00154 0.01067 0.00000
Ge2 0.00462 -0.01896 -0.01329
Ge3 0.00941 -0.02320 -0.00121
Zr1 0.00541 0.00129 0.02497
Zr2 -0.00827 -0.01394 -0.00077
Ba1 0.00236 0.00729 -0.00200
Ba2 -0.00352 0.00142 0.00541
Ba3 -0.00454 0.00444 0.00132
Ba4 0.00811 0.00831 -0.00090
Ba5 0.00225 0.00529 -0.00042
Ba6 -0.00327 0.00203 -0.00555
Ba7 0.00303 -0.00233 0.00124
Ba8 -0.00605 0.00105 -0.01110
Ba9 -0.02293 -0.09494 -0.00759
Ba10 0.01085 0.00543 -0.00027
Ba11 0.00184 -0.00049 -0.00038
Ba12 -0.00529 -0.00094 0.00558
Pb1 -0.00048 0.00251 0.00185
Pb2 0.00538 -0.00855 0.01952

Ba9 moved by -0.00477 -0.01422 0.00000
O1 0.00142 -0.00353 0.00098
O2 -0.00303 0.00216 0.00357
O3 -0.00157 0.00089 0.00223
O4 0.00211 0.00064 0.00081
O5 0.00384 -0.00378 -0.00336
O6 -0.00098 -0.00097 -0.00050
O7 0.00006 0.00301 -0.00162
O8 0.00278 0.01057 -0.00636
O9 0.00343 0.00838 -0.00429
O10 -0.00900 -0.00521 -0.00011
O11 -0.00186 0.00604 0.00179
O12 0.00311 0.00482 0.00907
O13 0.00052 -0.00148 0.00328
O14 0.00023 -0.00065 -0.00168
O15 -0.00150 0.00009 -0.00003
O16 0.00245 0.00155 -0.00146
O17 -0.00309 0.00914 0.00545
O18 -0.00081 -0.00016 -0.00073
O19 0.00234 -0.00796 0.00175
O20 0.00087 -0.00085 -0.00411
O21 -0.00491 -0.00758 0.00099
O22 0.00249 0.00145 0.00104
O23 0.00139 0.00051 -0.00315
O24 -0.00215 0.00235 -0.00438
O25 -0.00227 -0.00554 0.00209
O26 -0.00431 0.00333 0.00397
O27 0.00297 -0.00010 0.00125
O28 -0.00213 -0.00821 -0.00343
O29 0.00064 -0.00830 -0.00106
O30 -0.00167 0.00356 -0.00193
O31 -0.00173 0.00182 -0.00198
O32 0.00044 -0.00190 0.00317
O33 -0.00547 -0.00924 -0.00023
O34 0.00311 0.00200 0.00285
O35 0.00014 -0.00467 0.00155
O36 0.00567 -0.00689 0.00933
Si1 0.00030 -0.00157 -0.00234
Si2 0.00564 -0.03680 -0.00462
Si3 -0.00166 -0.04092 -0.00487
Ti1 -0.00558 0.00010 0.01696
Ti2 0.00272 -0.00446 -0.00267
Ge1 -0.00283 0.00563 -0.00065
Ge2 -0.00396 0.00730 0.01639
Ge3 -0.00326 0.00217 -0.00266
Zr1 -0.00825 0.00403 -0.02555
Zr2 0.01153 0.00966 0.00053
Ba1 -0.00181 -0.00473 0.00179
Ba2 0.00318 -0.00125 -0.00507
Ba3 0.00454 -0.00381 0.00208
Ba4 -0.00958 -0.00657 0.00011
Ba5 -0.00151 -0.00463 -0.00034
Ba6 0.00275 -0.00258 0.00667
Ba7 -0.00115 -0.00042 0.00030
Ba8 0.00584 -0.00224 0.00735
Ba9 0.02314 0.09514 0.00686
Ba10 -0.01090 -0.00748 0.00137
Ba11 -0.00118 0.00057 0.00087
Ba12 0.00438 0.00190 -0.00639
Pb1 0.00030 -0.00305 -0.00167
Pb2 -0.00616 0.00876 -0.01918

Ba9 moved by 0.00236 0.00695 0.01308
O1 0.00148 -0.00774 0.00245
O2 -0.00177 0.00143 0.00328
O3 -0.00106 -0.00064 0.00166
O4 -0.00497 -0.00413 -0.00342
O5 0.00540 -0.00240 -0.00447
O6 -0.00009 -0.00168 -0.00338
O7 0.00105 -0.00085 -0.00015
O8 -0.00143 -0.00188 0.00828
O9 -0.00211 -0.00620 0.00096
O10 0.00479 0.00261 0.00565
O11 0.00114 -0.00783 0.00170
O12 -0.00317 -0.00789 -0.00087
O13 -0.00370 0.00356 -0.00745
O14 -0.00021 0.00077 -0.00144
O15 -0.00154 -0.00210 -0.00182
O16 0.00350 0.00317 0.00076
O17 0.00249 -0.00525 -0.00031
O18 0.00139 -0.00124 0.00294
O19 0.00731 0.00069 0.00515
O20 0.00265 0.01171 0.00219
O21 0.00289 0.00102 -0.00786
O22 0.00132 0.00183 0.00200
O23 0.00372 0.00227 -0.00561
O24 -0.00228 0.00585 -0.00441
O25 0.00119 0.00402 0.01152
O26 -0.00288 0.00274 0.00334
O27 0.00018 0.00192 0.00519
O28 0.00419 0.00277 0.00557
O29 0.00036 0.00281 0.00665
O30 -0.00276 0.01043 0.00057
O31 -0.00377 0.00305 -0.00575
O32 0.00292 -0.01118 -0.01382
O33 0.00111 0.00235 0.00982
O34 -0.00196 -0.00095 -0.00203
O35 -0.00839 0.01021 0.00812
O36 0.00007 -0.00253 0.00161
Si1 0.00198 -0.00248 -0.00067
Si2 -0.00451 0.02554 -0.01179
Si3 -0.00656 0.02919 -0.00230
Ti1 -0.01439 -0.01318 0.00970
Ti2 0.00383 0.00035 -0.00148
Ge1 -0.00081 0.01070 0.00142
Ge2 -0.02089 -0.01730 0.02050
Ge3 0.00815 -0.01816 -0.01945
Zr1 0.01977 0.01953 0.03595
Zr2 -0.00354 -0.00845 -0.01579
Ba1 0.00093 0.00161 0.00278
Ba2 -0.00456 0.00619 0.00610
Ba3 -0.00234 0.00221 0.00049
Ba4 0.00383 0.00479 -0.00429
Ba5 0.00146 0.00287 0.00390
Ba6 0.00139 -0.00615 0.00129
Ba7 0.00160 -0.00212 0.00251
Ba8 0.00236 -0.00869 -0.00010
Ba9 -0.01258 -0.05287 -0.09872
Ba10 0.00483 0.00169 -0.00444
Ba11 0.00073 -0.00039 0.00129
Ba12 -0.00862 0.00732 0.00951
Pb1 -0.00026 -0.00031 0.00374
Pb2 0.02117 0.00740 0.03325

Ba9 moved by -0.00236 -0.00695 -0.01308
O1 0.00155 -0.00574 0.00155
O2 -0.00274 0.00239 0.00160
O3 -0.00045 0.00031 0.00328
O4 0.00396 0.00253 0.00160
O5 0.00026 -0.00292 0.00138
O6 -0.00126 -0.00036 0.00080
O7 0.00037 0.00125 -0.00127
O8 0.00094 -0.00102 -0.00756
O9 0.00185 0.00439 -0.00698
O10 -0.00580 -0.00200 -0.00592
O11 -0.00189 0.00305 -0.00050
O12 0.00201 0.00916 0.00089
O13 0.00241 -0.00188 0.00669
O14 0.00085 -0.00127 0.00031
O15 -0.00097 0.00095 0.00096
O16 -0.00179 -0.00213 -0.00032
O17 -0.00280 0.00618 0.00241
O18 -0.00020 -0.00058 -0.00155
O19 -0.00626 -0.00010 -0.00468
O20 -0.00320 -0.00404 -0.00075
O21 -0.00120 0.00028 0.00838
O22 -0.00020 -0.00078 0.00303
O23 -0.00244 0.00175 0.00331
O24 -0.00142 -0.00429 0.00390
O25 -0.00011 0.00017 -0.00990
O26 -0.00587 0.00563 0.00409
O27 0.00115 -0.00002 -0.00288
O28 -0.00234 -0.00363 -0.01088
O29 0.00382 -0.00535 -0.00945
O30 -0.00056 0.00401 -0.00428
O31 0.00103 -0.00007 0.00221
O32 -0.00016 0.00451 0.00938
O33 -0.00285 -0.00429 -0.01249
O34 0.00353 0.00339 0.00367
O35 0.00579 -0.00353 -0.00453
O36 0.00357 -0.00134 0.00012
Si1 -0.00037 0.00119 -0.00578
Si2 0.00387 -0.02071 0.01010
Si3 0.00273 -0.02716 0.01004
Ti1 0.01264 0.01512 -0.00448
Ti2 0.00297 -0.00686 -0.00541
Ge1 -0.00355 0.00564 -0.00210
Ge2 0.02119 0.00517 -0.01732
Ge3 -0.00203 -0.00295 0.01549
Zr1 -0.02218 -0.01382 -0.03617
Zr2 0.00685 0.00426 0.01557
Ba1 -0.00036 0.00101 -0.00307
Ba2 0.00418 -0.00594 -0.00578
Ba3 0.00231 -0.00154 0.00291
Ba4 -0.00543 -0.00308 0.00347
Ba5 -0.00073 -0.00224 -0.00458
Ba6 -0.00189 0.00565 -0.00010
Ba7 0.00030 -0.00064 -0.00098
Ba8 -0.00263 0.00743 -0.00379
Ba9 0.01287 0.05236 0.09885
Ba10 -0.00470 -0.00370 0.00558
Ba11 -0.00008 0.00048 -0.00080
Ba12 0.00784 -0.00650 -0.01040
Pb1 0.00007 -0.00024 -0.00351
Pb2 -0.02246 -0.00751 -0.03340

Ba10 moved by 0.01500 0.00001 0.00000
O1 -0.00190 -0.00586 0.00126
O2 -0.00204 0.00125 0.00263
O3 -0.00189 -0.00230 0.00622
O4 -0.00204 0.00007 -0.00097
O5 0.00103 -0.00175 -0.00160
O6 -0.00154 -0.00032 -0.00303
O7 0.00544 -0.00290 -0.00361
O8 0.00176 -0.00115 0.00007
O9 -0.00128 0.00388 -0.00315
O10 0.00061 -0.00205 -0.00012
O11 0.00677 0.00036 -0.00101
O12 0.00046 -0.00031 0.00027
O13 -0.00224 0.00146 0.00011
O14 -0.00068 0.00032 0.00113
O15 -0.00482 -0.00284 -0.00105
O16 -0.00055 0.00126 0.00041
O17 -0.00796 0.00466 0.00494
O18 0.00056 -0.00196 0.00062
O19 0.00615 -0.00508 0.00016
O20 0.00036 0.00028 -0.00577
O21 -0.00191 -0.00348 -0.00115
O22 0.00823 0.00078 0.00209
O23 0.00406 0.00002 -0.00446
O24 -0.00259 0.00220 -0.00274
O25 -0.00405 0.00513 -0.00134
O26 -0.00714 0.00178 -0.00801
O27 0.00289 0.01031 0.00017
O28 -0.00929 -0.00197 -0.00412
O29 -0.00401 0.00368 0.00173
O30 -0.00195 0.00932 -0.00301
O31 0.00089 -0.00085 0.00056
O32 0.00115 -0.00222 -0.00050
O33 -0.00243 -0.00320 0.00017
O34 0.00864 0.00334 0.00083
O35 0.00386 -0.00013 0.00248
O36 -0.00147 -0.00529 0.01051
Si1 0.00108 0.00241 -0.01285
Si2 -0.00538 0.00520 0.00045
Si3 0.02932 -0.00348 -0.00327
Ti1 0.00283 -0.00091 0.00416
Ti2 0.00024 0.00397 0.01436
Ge1 0.00036 0.00698 0.00027
Ge2 -0.00348 0.00498 0.01180
Ge3 0.01953 -0.02652 0.00103
Zr1 0.00341 0.00059 -0.00307
Zr2 -0.00898 0.00084 -0.00043
Ba1 -0.00020 -0.00714 0.01281
Ba2 -0.00158 0.00268 -0.00037
Ba3 0.01950 0.01516 0.00240
Ba4 0.00216 -0.00532 -0.00041
Ba5 -0.00214 -0.00389 -0.00590
Ba6 -0.00202 0.00214 0.00080
Ba7 -0.00009 -0.00699 -0.00516
Ba8 0.00659 -0.00068 -0.00222
Ba9 0.00951 0.00807 -0.00101
Ba10 -0.06699 -0.00728 0.00835
Ba11 0.00029 -0.00343 0.00321
Ba12 0.00550 0.00013 -0.00013
Pb1 0.00438 -0.00177 -0.00237
Pb2 -0.00490 0.00786 -0.01319

Ba10 moved by -0.01500 -0.00001 0.00000
O1 0.00492 -0.00758 0.00269
O2 -0.00249 0.00259 0.00223
O3 0.00031 0.00199 -0.00134
O4 0.00107 -0.00165 -0.00087
O5 0.00465 -0.00356 -0.00150
O6 0.00017 -0.00169 0.00044
O7 -0.00415 0.00328 0.00204
O8 -0.00221 -0.00185 0.00059
O9 0.00166 -0.00598 -0.00284
O10 -0.00165 0.00251 -0.00022
O11 -0.00746 -0.00518 0.00216
O12 -0.00168 0.00129 -0.00051
O13 0.00099 0.00018 -0.00084
O14 0.00125 -0.00079 -0.00222
O15 0.00229 0.00168 0.00020
O16 0.00225 -0.00022 0.00005
O17 0.00763 -0.00370 -0.00276
O18 0.00063 0.00016 0.00079
O19 -0.00497 0.00565 0.00024
O20 -0.00051 0.00743 0.00724
O21 0.00353 0.00461 0.00121
O22 -0.00713 0.00028 0.00306
O23 -0.00279 0.00397 0.00215
O24 -0.00110 -0.00065 0.00221
O25 0.00499 -0.00100 0.00306
O26 -0.00185 0.00665 0.01548
O27 -0.00169 -0.00846 0.00213
O28 0.01113 0.00130 -0.00111
O29 0.00778 -0.00642 -0.00500
O30 -0.00227 0.00534 -0.00046
O31 -0.00365 0.00381 -0.00407
O32 0.00164 -0.00445 -0.00394
O33 0.00068 0.00103 -0.00157
O34 -0.00710 -0.00091 0.00077
O35 -0.00622 0.00689 0.00131
O36 0.00566 0.00209 -0.00828
Si1 0.00074 -0.00366 0.00640
Si2 0.00476 -0.00030 -0.00184
Si3 -0.03279 0.00552 0.01060
Ti1 -0.00469 0.00282 0.00100
Ti2 0.00674 -0.01061 -0.02132
Ge1 -0.00473 0.00931 -0.00092
Ge2 0.00396 -0.01676 -0.00862
Ge3 -0.01335 0.00568 -0.00485
Zr1 -0.00629 0.00495 0.00236
Zr2 0.01220 -0.00509 0.00020
Ba1 0.00061 0.00967 -0.01302
Ba2 0.00129 -0.00248 0.00066
Ba3 -0.01969 -0.01480 0.00099
Ba4 -0.00377 0.00702 -0.00038
Ba5 0.00280 0.00455 0.00520
Ba6 0.00151 -0.00265 0.00034
Ba7 0.00206 0.00421 0.00673
Ba8 -0.00684 -0.00055 -0.00155
Ba9 -0.00907 -0.00865 0.00029
Ba10 0.06682 0.00560 -0.00740
Ba11 0.00042 0.00351 -0.00275
Ba12 -0.00640 0.00075 -0.00073
Pb1 -0.00455 0.00122 0.00254
Pb2 0.00394 -0.00783 0.01349

Ba10 moved by 0.00477 0.01422 0.00000
O1 0.00173 -0.00759 0.00282
O2 -0.00114 -0.00323 0.00015
O3 -0.00265 0.00043 0.00694
O4 -0.00028 -0.00186 -0.00091
O5 0.00319 -0.00245 -0.00045
O6 -0.00126 -0.00082 -0.00217
O7 -0.00258 0.00648 -0.01171
O8 0.00232 -0.00779 -0.00366
O9 0.00258 0.00756 -0.00434
O10 -0.00874 -0.01243 -0.00200
O11 0.00303 0.01302 -0.00509
O12 0.00349 -0.00829 0.00349
O13 -0.00058 0.00074 -0.00132
O14 -0.00024 0.00071 0.00034
O15 -0.00403 -0.00197 -0.00269
O16 0.00125 -0.00033 -0.00002
O17 -0.00035 0.00120 -0.00079
O18 0.00168 -0.00644 0.00329
O19 -0.00186 -0.00828 -0.00624
O20 -0.00365 0.00873 -0.00446
O21 -0.00328 -0.00270 -0.00216
O22 0.00364 0.00809 0.00151
O23 0.00155 0.00115 -0.00701
O24 -0.00185 0.00060 -0.00165
O25 0.00070 0.00272 0.00193
O26 -0.00650 0.01157 0.00439
O27 0.00841 -0.00354 0.00118
O28 -0.00059 0.00298 -0.00299
O29 0.00239 -0.00187 -0.00270
O30 0.00277 0.01264 -0.00277
O31 -0.00049 0.00033 0.00229
O32 0.00131 -0.00362 -0.00103
O33 -0.00445 -0.00356 0.00097
O34 0.00611 0.00737 0.00246
O35 -0.00297 -0.00090 0.00876
O36 -0.00107 0.00473 0.00204
Si1 0.00151 -0.00244 -0.01204
Si2 -0.00314 0.03337 0.00508
Si3 -0.00076 -0.00934 0.00807
Ti1 0.00007 0.00366 0.00314
Ti2 0.01002 -0.01319 0.01193
Ge1 -0.00250 0.01057 0.00062
Ge2 0.00767 -0.00229 0.01928
Ge3 -0.00430 -0.01533 -0.00168
Zr1 -0.00097 0.00691 -0.00238
Zr2 0.00144 0.03185 -0.00197
Ba1 -0.00795 -0.00123 -0.00936
Ba2 0.00225 0.00574 -0.00323
Ba3 0.02027 0.00508 0.00208
Ba4 -0.00413 0.00427 -0.00018
Ba5 -0.00376 0.00058 0.00634
Ba6 0.00092 0.00382 0.00197
Ba7 -0.00411 0.00008 0.00814
Ba8 0.00186 -0.00247 -0.00173
Ba9 0.01137 0.00601 -0.00109
Ba10 -0.02720 -0.07913 0.01279
Ba11 -0.00321 0.00032 -0.00452
Ba12 0.00145 -0.00059 -0.00062
Pb1 0.00021 0.00165 -0.00023
Pb2 0.00543 -0.00124 -0.01684

Ba10 moved by -0.00477 -0.01422 0.00000
O1 0.00132 -0.00589 0.00115
O2 -0.00333 0.00702 0.00468
O3 0.00114 -0.00081 -0.00206
O4 -0.00069 0.00028 -0.00093
O5 0.00249 -0.00285 -0.00263
O6 -0.00008 -0.00121 -0.00043
O7 0.00382 -0.00652 0.01007
O8 -0.00288 0.00489 0.00443
O9 -0.00266 -0.00954 -0.00162
O10 0.00775 0.01302 0.00170
O11 -0.00408 -0.01991 0.00691
O12 -0.00482 0.00942 -0.00381
O13 -0.00069 0.00091 0.00059
O14 0.00081 -0.00119 -0.00141
O15 0.00151 0.00079 0.00184
O16 0.00044 0.00136 0.00049
O17 0.00010 -0.00031 0.00290
O18 -0.00045 0.00458 -0.00183
O19 0.00303 0.00906 0.00660
O20 0.00325 -0.00094 0.00581
O21 0.00487 0.00387 0.00220
O22 -0.00254 -0.00707 0.00364
O23 -0.00029 0.00287 0.00467
O24 -0.00185 0.00094 0.00114
O25 0.00022 0.00149 -0.00025
O26 -0.00229 -0.00326 0.00294
O27 -0.00696 0.00550 0.00110
O28 0.00245 -0.00364 -0.00224
O29 0.00131 -0.00077 -0.00052
O30 -0.00622 0.00189 -0.00095
O31 -0.00227 0.00261 -0.00580
O32 0.00146 -0.00305 -0.00345
O33 0.00265 0.00140 -0.00236
O34 -0.00456 -0.00492 -0.00087
O35 0.00065 0.00807 -0.00503
O36 0.00499 -0.00778 0.00013
Si1 0.00025 0.00132 0.00555
Si2 0.00271 -0.02919 -0.00655
Si3 -0.00338 0.01157 -0.00050
Ti1 -0.00189 -0.00180 0.00200
Ti2 -0.00324 0.00686 -0.01881
Ge1 -0.00190 0.00576 -0.00125
Ge2 -0.00699 -0.00966 -0.01594
Ge3 0.01070 -0.00597 -0.00208
Zr1 -0.00184 -0.00145 0.00172
Zr2 0.00155 -0.03554 0.00167
Ba1 0.00851 0.00394 0.00905
Ba2 -0.00258 -0.00558 0.00361
Ba3 -0.02054 -0.00433 0.00131
Ba4 0.00254 -0.00252 -0.00061
Ba5 0.00453 0.00015 -0.00704
Ba6 -0.00144 -0.00433 -0.00088
Ba7 0.00596 -0.00292 -0.00658
Ba8 -0.00209 0.00125 -0.00211
Ba9 -0.01083 -0.00675 0.00037
Ba10 0.02750 0.07877 -0.01206
Ba11 0.00386 -0.00027 0.00498
Ba12 -0.00236 0.00146 -0.00019
Pb1 -0.00041 -0.00216 0.00040
Pb2 -0.00622 0.00109 0.01711

Ba10 moved by 0.00236 0.00695 0.01308
O1 0.00091 -0.00630 0.00293
O2 -0.00167 -0.00066 0.00205
O3 0.00302 0.00419 0.00297
O4 -0.00052 -0.00188 -0.00172
O5 0.00218 -0.00176 -0.00222
O6 -0.00204 0.00011 -0.00518
O7 -0.00478 -0.00104 -0.00885
O8 0.00066 -0.00523 0.00044
O9 0.00222 0.00098 0.00347
O10 -0.00322 -0.00397 0.00092
O11 0.00026 0.00152 0.00632
O12 0.00063 -0.00193 0.00150
O13 -0.00025 0.00042 -0.00279
O14 0.00528 -0.00183 -0.00670
O15 -0.00776 -0.00549 -0.00487
O16 0.00151 0.00017 -0.00043
O17 0.00066 -0.00061 0.00107
O18 0.00094 -0.00359 0.00235
O19 -0.00036 -0.01001 0.00180
O20 -0.00704 0.00354 -0.00138
O21 -0.00379 -0.00420 -0.00314
O22 0.00193 0.00440 0.01539
O23 0.00076 -0.00276 -0.00985
O24 -0.00315 0.00030 -0.00422
O25 0.00023 0.00271 0.00285
O26 -0.01325 0.00867 0.00174
O27 0.00319 -0.00120 0.00451
O28 0.00176 0.00184 0.00057
O29 0.00290 -0.00279 -0.00216
O30 -0.00001 0.00946 0.00493
O31 -0.00171 0.00826 -0.00841
O32 0.00295 -0.00346 -0.00571
O33 -0.00078 -0.00042 -0.00081
O34 0.00505 0.00670 -0.01028
O35 -0.00185 0.00799 0.00859
O36 0.00650 0.00106 0.00287
Si1 -0.01314 -0.01237 0.01076
Si2 -0.00046 0.01405 -0.00316
Si3 -0.00742 0.00028 -0.00171
Ti1 -0.00082 0.00077 0.00421
Ti2 0.02171 -0.00064 0.02687
Ge1 -0.00173 0.00817 0.00196
Ge2 0.01061 0.00932 0.02149
Ge3 0.00074 -0.01138 -0.00743
Zr1 -0.00046 0.00621 0.00193
Zr2 0.00104 0.01172 -0.01271
Ba1 0.00748 -0.01218 0.00468
Ba2 0.00053 0.00117 0.00245
Ba3 0.00966 0.00269 -0.00569
Ba4 -0.00219 0.00281 -0.00136
Ba5 -0.00667 0.00861 0.01049
Ba6 0.00091 0.00413 0.00597
Ba7 -0.00704 0.00920 0.01039
Ba8 0.00131 -0.00168 -0.00141
Ba9 0.00521 0.00214 -0.00535
Ba10 -0.00642 -0.03036 -0.06512
Ba11 0.00126 -0.00597 0.00247
Ba12 0.00139 -0.00100 0.00119
Pb1 0.00025 0.00414 0.00288
Pb2 -0.00709 -0.01299 0.00758

Ba10 moved by -0.00236 -0.00695 -0.01308
O1 0.00213 -0.00717 0.00107
O2 -0.00283 0.00447 0.00283
O3 -0.00451 -0.00448 0.00199
O4 -0.00043 0.00028 -0.00010
O5 0.00350 -0.00354 -0.00087
O6 0.00070 -0.00216 0.00263
O7 0.00599 0.00102 0.00703
O8 -0.00116 0.00226 0.00019
O9 -0.00237 -0.00286 -0.00945
O10 0.00218 0.00444 -0.00125
O11 -0.00105 -0.00636 -0.00512
O12 -0.00187 0.00292 -0.00173
O13 -0.00100 0.00121 0.00208
O14 -0.00463 0.00135 0.00555
O15 0.00532 0.00436 0.00401
O16 0.00019 0.00087 0.00087
O17 -0.00090 0.00149 0.00100
O18 0.00026 0.00177 -0.00097
O19 0.00156 0.01072 -0.00119
O20 0.00673 0.00425 0.00297
O21 0.00536 0.00533 0.00322
O22 -0.00107 -0.00341 -0.00895
O23 0.00048 0.00674 0.00755
O24 -0.00057 0.00128 0.00367
O25 0.00071 0.00146 -0.00118
O26 0.00450 -0.00042 0.00554
O27 -0.00187 0.00314 -0.00219
O28 0.00012 -0.00249 -0.00579
O29 0.00083 0.00012 -0.00104
O30 -0.00339 0.00500 -0.00863
O31 -0.00105 -0.00523 0.00482
O32 -0.00019 -0.00320 0.00126
O33 -0.00096 -0.00171 -0.00062
O34 -0.00361 -0.00439 0.01197
O35 -0.00055 -0.00115 -0.00481
O36 -0.00256 -0.00416 -0.00076
Si1 0.01462 0.01093 -0.01706
Si2 -0.00010 -0.00924 0.00186
Si3 0.00326 0.00198 0.00929
Ti1 -0.00103 0.00107 0.00099
Ti2 -0.01531 -0.00583 -0.03433
Ge1 -0.00266 0.00816 -0.00264
Ge2 -0.00976 -0.02093 -0.01810
Ge3 0.00569 -0.00979 0.00364
Zr1 -0.00238 -0.00069 -0.00270
Zr2 0.00208 -0.01585 0.01232
Ba1 -0.00690 0.01463 -0.00507
Ba2 -0.00082 -0.00096 -0.00220
Ba3 -0.00963 -0.00197 0.00918
Ba4 0.00057 -0.00105 0.00058
Ba5 0.00756 -0.00804 -0.01128
Ba6 -0.00142 -0.00469 -0.00479
Ba7 0.00879 -0.01182 -0.00878
Ba8 -0.00154 0.00044 -0.00243
Ba9 -0.00484 -0.00290 0.00458
Ba10 0.00689 0.02851 0.06497
Ba11 -0.00058 0.00607 -0.00197
Ba12 -0.00233 0.00189 -0.00200
Pb1 -0.00049 -0.00467 -0.00262
Pb2 0.00635 0.01300 -0.00706

Ba11 moved by 0.01500 0.00001 0.00000
O1 0.00251 -0.00747 -0.00061
O2 0.00087 -0.00026 -0.00165
O3 0.00470 -0.00075 0.00851
O4 -0.00137 -0.00218 -0.00190
O5 0.00652 0.00163 0.00508
O6 0.00684 -0.00145 -0.00135
O7 0.00196 -0.00040 -0.00058
O8 -0.00333 0.00005 0.00224
O9 -0.00147 0.00004 -0.00327
O10 -0.00333 -0.00120 -0.00082
O11 -0.00163 -0.00171 0.00142
O12 -0.00245 0.00124 0.00001
O13 -0.00055 0.00206 -0.00202
O14 0.00688 -0.00721 -0.00054
O15 -0.00059 -0.00358 -0.00020
O16 0.01277 0.00808 0.00123
O17 -0.00017 0.00108 0.00209
O18 0.00545 -0.00830 0.00019
O19 -0.00030 0.00107 -0.00260
O20 -0.00186 0.00453 -0.00039
O21 -0.00092 0.00137 0.00000
O22 -0.00069 -0.00274 0.00563
O23 0.00023 0.00265 -0.00123
O24 -0.00890 0.00809 -0.00404
O25 0.00009 -0.00024 0.00954
O26 0.00606 0.00547 -0.00162
O27 0.01254 0.00295 0.00004
O28 -0.00075 -0.00121 -0.00274
O29 0.00153 -0.00012 0.00261
O30 0.00066 0.00600 -0.00027
O31 -0.00385 0.00167 0.00193
O32 -0.00318 -0.00081 -0.00060
O33 -0.01473 -0.00545 0.00040
O34 0.00325 0.01211 0.00173
O35 -0.00312 0.00170 -0.00297
O36 -0.00242 0.00121 -0.00050
Si1 0.00219 0.01394 -0.02549
Si2 0.00376 0.00207 -0.00219
Si3 0.00132 -0.00026 0.00529
Ti1 0.04161 -0.02436 -0.00342
Ti2 -0.01137 -0.00321 -0.00071
Ge1 -0.00452 0.01337 0.00966
Ge2 0.00342 -0.00808 0.00345
Ge3 -0.00467 -0.00732 -0.02045
Zr1 0.00296 -0.00003 -0.00228
Zr2 -0.00120 0.01014 0.02303
Ba1 0.00602 0.00133 0.00076
Ba2 -0.00034 -0.00500 -0.00654
Ba3 -0.00157 0.00216 0.00096
Ba4 -0.00141 -0.00207 -0.00419
Ba5 0.00311 -0.00474 -0.00065
Ba6 0.00789 0.00571 0.00038
Ba7 -0.00047 0.00087 0.00060
Ba8 -0.00223 -0.00363 0.00293
Ba9 0.00680 -0.00099 -0.00073
Ba10 -0.00004 -0.00473 0.00358
Ba11 -0.10484 -0.00724 0.00190
Ba12 0.01365 0.01581 0.00000
Pb1 -0.01380 0.00199 0.00136
Pb2 0.03651 -0.01365 -0.00003

Ba11 moved by -0.01500 -0.00001 0.00000
O1 0.00049 -0.00598 0.00460
O2 -0.00535 0.00406 0.00646
O3 -0.00612 0.00045 -0.00362
O4 0.00035 0.00060 0.00007
O5 -0.00214 -0.00680 -0.00876
O6 -0.00826 -0.00068 -0.00137
O7 -0.00049 0.00071 -0.00080
O8 0.00283 -0.00305 -0.00157
O9 0.00124 -0.00185 -0.00272
O10 0.00234 0.00171 0.00049
O11 0.00087 -0.00306 -0.00024
O12 0.00117 -0.00020 -0.00028
O13 -0.00072 -0.00040 0.00129
O14 -0.00615 0.00672 -0.00061
O15 -0.00195 0.00240 -0.00066
O16 -0.01149 -0.00678 -0.00077
O17 -0.00014 -0.00012 0.00006
O18 -0.00416 0.00648 0.00124
O19 0.00143 -0.00054 0.00296
O20 0.00136 0.00314 0.00165
O21 0.00253 -0.00023 0.00007
O22 0.00186 0.00378 -0.00058
O23 0.00104 0.00132 -0.00108
O24 0.00523 -0.00662 0.00357
O25 0.00031 0.00441 -0.00765
O26 -0.01478 0.00267 0.00910
O27 -0.01121 -0.00104 0.00233
O28 0.00259 0.00055 -0.00252
O29 0.00219 -0.00258 -0.00587
O30 -0.00402 0.00842 -0.00344
O31 0.00164 0.00139 -0.00572
O32 0.00596 -0.00582 -0.00383
O33 0.01297 0.00328 -0.00182
O34 -0.00146 -0.00974 -0.00009
O35 0.00129 0.00500 0.00705
O36 0.00627 -0.00430 0.00273
Si1 -0.00073 -0.01511 0.01881
Si2 -0.00431 0.00266 0.00076
Si3 -0.00527 0.00246 0.00225
Ti1 -0.04417 0.02681 0.00864
Ti2 0.01801 -0.00296 -0.00612
Ge1 0.00028 0.00287 -0.01028
Ge2 -0.00285 -0.00373 -0.00029
Ge3 0.01123 -0.01378 0.01668
Zr1 -0.00579 0.00551 0.00155
Zr2 0.00413 -0.01412 -0.02309
Ba1 -0.00548 0.00123 -0.00107
Ba2 -0.00005 0.00518 0.00683
Ba3 0.00158 -0.00149 0.00243
Ba4 -0.00015 0.00379 0.00340
Ba5 -0.00238 0.00540 -0.00004
Ba6 -0.00835 -0.00610 0.00079
Ba7 0.00235 -0.00360 0.00095
Ba8 0.00205 0.00239 -0.00675
Ba9 -0.00642 0.00026 0.00006
Ba10 0.00009 0.00268 -0.00249
Ba11 0.10655 0.00696 -0.00108
Ba12 -0.01465 -0.01521 -0.00083
Pb1 0.01364 -0.00266 -0.00116
Pb2 -0.03680 0.01327 0.00037

Ba11 moved by 0.00477 0.01422 0.00000
O1 0.00075 -0.00512 0.00018
O2 -0.00086 -0.00034 -0.00613
O3 0.00072 0.00551 0.00859
O4 -0.00501 -0.00280 -0.00392
O5 0.00564 0.00758 0.00386
O6 0.00029 0.00832 -0.00386
O7 0.00474 -0.00926 0.00345
O8 0.00062 -0.00219 -0.00021
O9 0.00036 -0.00194 -0.00307
O10 -0.00286 -0.00057 -0.00191
O11 -0.00040 -0.00299 0.00155
O12 -0.00032 0.00049 -0.00101
O13 0.00046 -0.00405 0.00166
O14 -0.00102 -0.00411 0.00368
O15 -0.00964 -0.01203 -0.00174
O16 0.00949 0.00342 -0.00050
O17 0.00081 -0.00381 -0.00023
O18 -0.00388 -0.00797 -0.00753
O19 -0.00061 0.00129 -0.00248
O20 0.00004 0.00362 0.00089
O21 0.00096 -0.00016 -0.00035
O22 -0.00288 -0.00030 0.00686
O23 0.00130 -0.00115 -0.00331
O24 -0.00119 0.00154 0.00026
O25 -0.00040 0.00863 0.00331
O26 0.00262 0.01300 -0.00638
O27 0.00526 0.00744 -0.00160
O28 0.00037 -0.00108 -0.00144
O29 0.00191 -0.00122 -0.00017
O30 -0.00175 0.00789 0.00194
O31 -0.00609 0.00972 -0.00120
O32 0.00167 -0.00296 -0.00403
O33 -0.00305 0.00029 -0.00118
O34 0.01473 0.00300 -0.00086
O35 -0.00365 0.01079 0.00179
O36 0.00213 -0.00189 0.00250
Si1 0.01505 -0.00220 -0.02680
Si2 0.00029 0.00425 -0.00022
Si3 -0.00293 0.00362 0.00440
Ti1 -0.00888 -0.01370 -0.00056
Ti2 -0.00606 0.04439 0.00434
Ge1 0.00482 0.00621 0.01567
Ge2 0.00053 -0.00518 0.00332
Ge3 0.00334 -0.01670 -0.01587
Zr1 -0.00057 0.00622 -0.00101
Zr2 0.01017 -0.00396 0.02314
Ba1 0.00186 0.00032 -0.00084
Ba2 -0.00516 -0.00113 0.00640
Ba3 0.00178 0.00440 -0.00078
Ba4 -0.00400 0.00300 0.00607
Ba5 -0.00353 0.00462 0.00002
Ba6 0.00792 0.00580 0.00115
Ba7 0.00213 0.00346 0.00058
Ba8 -0.00444 -0.00026 -0.00822
Ba9 0.00216 -0.00104 -0.00068
Ba10 -0.00325 -0.00078 -0.00517
Ba11 -0.03966 -0.10063 0.00687
Ba12 0.01894 0.00923 0.00062
Pb1 0.00011 0.03730 0.00024
Pb2 -0.00187 -0.01380 -0.00012

Ba11 moved by -0.00477 -0.01422 0.00000
O1 0.00228 -0.00836 0.00379
O2 -0.00365 0.00419 0.01101
O3 -0.00220 -0.00576 -0.00372
O4 0.00406 0.00122 0.00212
O5 -0.00014 -0.01280 -0.00697
O6 -0.00186 -0.01115 0.00072
O7 -0.00337 0.00970 -0.00491
O8 -0.00114 -0.00076 0.00091
O9 -0.00059 0.00012 -0.00292
O10 0.00186 0.00111 0.00159
O11 -0.00037 -0.00177 -0.00040
O12 -0.00096 0.00056 0.00076
O13 -0.00168 0.00568 -0.00235
O14 0.00183 0.00405 -0.00504
O15 0.00715 0.01091 0.00091
O16 -0.00794 -0.00192 0.00100
O17 -0.00107 0.00473 0.00235
O18 0.00513 0.00631 0.00892
O19 0.00173 -0.00075 0.00288
O20 -0.00055 0.00406 0.00037
O21 0.00064 0.00131 0.00043
O22 0.00401 0.00139 -0.00183
O23 -0.00007 0.00516 0.00104
O24 -0.00255 0.00007 -0.00081
O25 0.00120 -0.00456 -0.00151
O26 -0.01177 -0.00631 0.01461
O27 -0.00389 -0.00549 0.00405
O28 0.00149 0.00038 -0.00382
O29 0.00182 -0.00147 -0.00302
O30 -0.00158 0.00651 -0.00569
O31 0.00344 -0.00661 -0.00244
O32 0.00111 -0.00372 -0.00041
O33 0.00126 -0.00245 -0.00022
O34 -0.01327 -0.00087 0.00253
O35 0.00132 -0.00400 0.00206
O36 0.00174 -0.00125 -0.00024
Si1 -0.01333 0.00067 0.02015
Si2 -0.00082 0.00046 -0.00121
Si3 -0.00107 -0.00137 0.00314
Ti1 0.00725 0.01532 0.00567
Ti2 0.01317 -0.05177 -0.01135
Ge1 -0.00925 0.01015 -0.01642
Ge2 0.00007 -0.00666 -0.00018
Ge3 0.00305 -0.00419 0.01200
Zr1 -0.00230 -0.00072 0.00025
Zr2 -0.00707 -0.00039 -0.02329
Ba1 -0.00129 0.00224 0.00059
Ba2 0.00486 0.00137 -0.00608
Ba3 -0.00180 -0.00376 0.00424
Ba4 0.00237 -0.00130 -0.00684
Ba5 0.00428 -0.00398 -0.00073
Ba6 -0.00830 -0.00632 0.00000
Ba7 -0.00024 -0.00620 0.00091
Ba8 0.00417 -0.00103 0.00442
Ba9 -0.00177 0.00032 -0.00005
Ba10 0.00338 -0.00122 0.00629
Ba11 0.04094 0.10267 -0.00627
Ba12 -0.02015 -0.00835 -0.00147
Pb1 -0.00045 -0.03728 -0.00003
Pb2 0.00089 0.01389 0.00051

Ba11 moved by 0.00236 0.00695 0.01308
O1 -0.00054 -0.00711 -0.00211
O2 -0.00109 -0.00411 -0.00955
O3 0.00395 0.00545 -0.00576
O4 -0.00637 -0.00424 -0.00436
O5 0.00254 0.00602 0.01158
O6 0.00010 0.00294 0.00171
O7 0.00177 -0.00282 0.00102
O8 0.00025 -0.00224 0.00083
O9 -0.00005 -0.00139 -0.00402
O10 -0.00473 -0.00247 -0.00244
O11 0.00032 -0.00285 -0.00108
O12 -0.00015 -0.00007 -0.00190
O13 -0.00058 -0.00070 0.00065
O14 -0.00096 0.00400 0.00602
O15 -0.00427 -0.00541 0.00086
O16 0.00635 0.00388 0.00666
O17 0.00054 -0.00227 0.00044
O18 -0.00279 -0.01186 0.00024
O19 -0.00195 0.00152 -0.00508
O20 -0.00086 0.00485 -0.00052
O21 0.00073 -0.00046 -0.00092
O22 0.00175 0.00301 0.00193
O23 0.00091 0.00041 -0.00193
O24 -0.00261 0.00278 0.00007
O25 0.00628 0.00549 0.00415
O26 -0.00434 0.00828 0.01054
O27 0.00169 0.00240 -0.00433
O28 0.00105 0.00060 -0.00365
O29 0.00502 -0.00233 -0.00640
O30 -0.00058 0.01180 -0.00404
O31 0.00178 0.00323 0.00440
O32 0.00255 -0.00458 -0.00325
O33 -0.00421 -0.00192 0.00202
O34 0.00725 0.00054 0.00596
O35 -0.00654 0.00884 0.00819
O36 0.00130 -0.00077 0.00222
Si1 -0.01061 -0.01563 -0.00106
Si2 0.00104 0.00495 0.00085
Si3 -0.00229 0.00179 0.00486
Ti1 -0.00220 -0.01077 -0.01194
Ti2 0.00212 0.01776 -0.01197
Ge1 0.00913 0.01412 0.02286
Ge2 0.00137 -0.00686 0.00465
Ge3 -0.01227 -0.02351 0.01301
Zr1 -0.00068 0.00725 0.00285
Zr2 0.02573 0.01270 0.03171
Ba1 0.00123 0.00058 0.00127
Ba2 -0.00905 0.00721 0.01018
Ba3 0.00079 0.00136 0.00517
Ba4 -0.00544 0.00830 0.00658
Ba5 -0.00129 0.00202 -0.00103
Ba6 0.00411 0.00191 -0.00233
Ba7 0.00164 0.00069 0.00515
Ba8 0.00170 -0.00699 0.00157
Ba9 0.00026 -0.00097 0.00083
Ba10 0.00103 -0.00618 0.00228
Ba11 -0.01816 -0.04363 -0.06618
Ba12 0.00936 0.00556 -0.00641
Pb1 -0.00016 0.01586 -0.00952
Pb2 -0.00089 -0.00592 -0.01156

Ba11 moved by -0.00236 -0.00695 -0.01308
O1 0.00360 -0.00638 0.00612
O2 -0.00342 0.00793 0.01444
O3 -0.00551 -0.00586 0.01059
O4 0.00549 0.00270 0.00254
O5 0.00270 -0.01133 -0.01488
O6 -0.00181 -0.00597 -0.00517
O7 -0.00034 0.00317 -0.00242
O8 -0.00076 -0.00073 -0.00011
O9 -0.00017 -0.00045 -0.00196
O10 0.00368 0.00298 0.00214
O11 -0.00109 -0.00193 0.00225
O12 -0.00113 0.00112 0.00163
O13 -0.00069 0.00237 -0.00140
O14 0.00161 -0.00445 -0.00718
O15 0.00173 0.00424 -0.00173
O16 -0.00476 -0.00263 -0.00613
O17 -0.00083 0.00319 0.00171
O18 0.00405 0.01006 0.00138
O19 0.00303 -0.00094 0.00542
O20 0.00035 0.00283 0.00178
O21 0.00087 0.00162 0.00098
O22 -0.00060 -0.00193 0.00305
O23 0.00034 0.00359 -0.00041
O24 -0.00111 -0.00120 -0.00061
O25 -0.00539 -0.00131 -0.00232
O26 -0.00438 0.00005 -0.00317
O27 -0.00031 -0.00038 0.00727
O28 0.00080 -0.00129 -0.00159
O29 -0.00124 -0.00036 0.00315
O30 -0.00274 0.00267 0.00031
O31 -0.00443 -0.00022 -0.00806
O32 0.00024 -0.00211 -0.00123
O33 0.00242 -0.00025 -0.00341
O34 -0.00565 0.00176 -0.00440
O35 0.00434 -0.00201 -0.00407
O36 0.00256 -0.00235 0.00005
Si1 0.01228 0.01437 -0.00515
Si2 -0.00155 -0.00022 -0.00231
Si3 -0.00169 0.00046 0.00265
Ti1 0.00056 0.01256 0.01709
Ti2 0.00473 -0.02425 0.00532
Ge1 -0.01375 0.00207 -0.02385
Ge2 -0.00077 -0.00501 -0.00146
Ge3 0.01838 0.00224 -0.01678
Zr1 -0.00221 -0.00177 -0.00351
Zr2 -0.02210 -0.01664 -0.03152
Ba1 -0.00070 0.00200 -0.00152
Ba2 0.00891 -0.00709 -0.00996
Ba3 -0.00078 -0.00067 -0.00181
Ba4 0.00374 -0.00649 -0.00734
Ba5 0.00202 -0.00136 0.00033
Ba6 -0.00461 -0.00243 0.00345
Ba7 0.00024 -0.00349 -0.00357
Ba8 -0.00194 0.00580 -0.00534
Ba9 0.00013 0.00024 -0.00156
Ba10 -0.00093 0.00411 -0.00121
Ba11 0.01909 0.04448 0.06632
Ba12 -0.01027 -0.00464 0.00569
Pb1 -0.00008 -0.01641 0.00957
Pb2 -0.00012 0.00594 0.01187

Ba12 moved by 0.01500 0.00001 0.00000
O1 0.00395 -0.00800 0.00356
O2 -0.00263 0.00320 0.00673
O3 -0.00242 -0.00095 0.00227
O4 0.01104 0.00104 -0.00219
O5 0.01290 -0.00157 -0.00644
O6 0.00017 -0.00338 0.00697
O7 -0.00638 0.00758 -0.00474
O8 -0.00087 -0.00074 0.00034
O9 -0.00122 -0.00415 0.00015
O10 -0.00231 0.00099 -0.00020
O11 -0.00209 -0.00152 -0.00045
O12 -0.00158 0.00123 -0.00262
O13 0.00442 -0.00680 -0.00075
O14 0.00024 0.00042 0.00054
O15 0.01261 0.00590 0.00060
O16 0.00176 -0.00223 0.00052
O17 0.00653 -0.00666 0.00104
O18 0.00062 0.00042 -0.00102
O19 -0.00121 0.00098 0.00039
O20 -0.00143 0.00449 0.00141
O21 -0.00231 -0.00115 -0.00061
O22 -0.00081 0.00147 0.00224
O23 -0.00259 0.00407 0.00100
O24 -0.00099 0.00063 -0.00043
O25 0.00837 0.00160 0.00115
O26 0.00362 0.00787 0.01231
O27 -0.00008 -0.00054 0.00003
O28 0.00669 -0.00089 0.00345
O29 0.00501 -0.00347 -0.00558
O30 -0.00055 0.00645 -0.00467
O31 -0.00573 0.00431 -0.00338
O32 -0.00104 -0.00482 -0.00729
O33 0.00160 0.00995 0.00017
O34 -0.01309 -0.00297 0.00185
O35 -0.00586 0.00590 0.00355
O36 -0.00065 -0.00141 0.00482
Si1 0.00416 -0.00208 -0.00169
Si2 0.00257 0.00035 0.00065
Si3 -0.00080 0.01586 -0.01893
Ti1 -0.01543 -0.00035 0.00516
Ti2 0.04791 -0.03084 -0.00982
Ge1 -0.01056 0.01126 -0.01857
Ge2 0.00445 -0.00625 0.00017
Ge3 0.00020 -0.00483 0.00850
Zr1 -0.00340 0.01536 0.02222
Zr2 0.00609 -0.00486 -0.00203
Ba1 0.00025 -0.00264 0.00340
Ba2 0.00657 -0.00059 -0.00024
Ba3 -0.00214 -0.00278 0.00674
Ba4 -0.00220 0.00312 -0.00055
Ba5 0.00841 0.00602 -0.00068
Ba6 0.00264 -0.00537 0.00026
Ba7 0.00012 -0.00422 -0.00298
Ba8 -0.00178 0.00118 -0.00252
Ba9 0.00018 -0.00545 -0.00707
Ba10 0.00601 -0.00101 0.00162
Ba11 0.01453 0.01605 0.00050
Ba12 -0.11388 -0.00344 -0.00019
Pb1 -0.01409 0.00187 0.00137
Pb2 0.03650 -0.01361 -0.00008

Ba12 moved by -0.01500 -0.00001 0.00000
O1 -0.00090 -0.00546 0.00041
O2 -0.00185 0.00061 -0.00186
O3 0.00091 0.00062 0.00268
O4 -0.01201 -0.00264 0.00027
O5 -0.00727 -0.00348 0.00334
O6 -0.00095 0.00134 -0.00976
O7 0.00777 -0.00712 0.00328
O8 0.00034 -0.00221 0.00036
O9 0.00096 0.00235 -0.00616
O10 0.00130 -0.00047 -0.00012
O11 0.00131 -0.00323 0.00161
O12 0.00028 -0.00017 0.00237
O13 -0.00576 0.00842 -0.00001
O14 0.00041 -0.00095 -0.00167
O15 -0.01466 -0.00737 -0.00145
O16 -0.00002 0.00329 -0.00006
O17 -0.00692 0.00758 0.00113
O18 0.00059 -0.00227 0.00243
O19 0.00232 -0.00044 -0.00002
O20 0.00090 0.00318 -0.00016
O21 0.00389 0.00231 0.00069
O22 0.00195 -0.00042 0.00278
O23 0.00383 -0.00005 -0.00329
O24 -0.00277 0.00100 -0.00012
O25 -0.00735 0.00267 0.00068
O26 -0.01089 0.00038 -0.00417
O27 0.00146 0.00242 0.00225
O28 -0.00494 0.00020 -0.00864
O29 -0.00128 0.00078 0.00239
O30 -0.00275 0.00796 0.00091
O31 0.00297 -0.00133 -0.00015
O32 0.00324 -0.00181 0.00257
O33 -0.00363 -0.01206 -0.00156
O34 0.01461 0.00540 -0.00019
O35 0.00346 0.00080 0.00023
O36 0.00392 -0.00176 -0.00230
Si1 -0.00256 0.00079 -0.00477
Si2 -0.00309 0.00435 -0.00209
Si3 -0.00299 -0.01377 0.02669
Ti1 0.01377 0.00191 -0.00007
Ti2 -0.04033 0.02373 0.00285
Ge1 0.00597 0.00506 0.01787
Ge2 -0.00385 -0.00561 0.00299
Ge3 0.00598 -0.01618 -0.01234
Zr1 0.00075 -0.00997 -0.02311
Zr2 -0.00297 0.00079 0.00181
Ba1 0.00036 0.00521 -0.00367
Ba2 -0.00687 0.00077 0.00050
Ba3 0.00206 0.00344 -0.00334
Ba4 0.00059 -0.00141 -0.00024
Ba5 -0.00771 -0.00548 -0.00003
Ba6 -0.00313 0.00485 0.00089
Ba7 0.00172 0.00148 0.00454
Ba8 0.00151 -0.00242 -0.00128
Ba9 0.00029 0.00472 0.00637
Ba10 -0.00589 -0.00103 -0.00048
Ba11 -0.01377 -0.01569 -0.00004
Ba12 0.11169 0.00475 -0.00110
Pb1 0.01385 -0.00225 -0.00115
Pb2 -0.03785 0.01391 0.00047

Ba12 moved by 0.00477 0.01422 0.00000
O1 0.00144 -0.00612 0.00560
O2 -0.00225 0.00203 0.00390
O3 -0.00122 -0.00087 0.00358
O4 0.00392 0.00547 -0.00363
O5 0.00949 0.00474 -0.01075
O6 -0.00119 0.00542 0.00110
O7 0.00137 0.00118 -0.00034
O8 0.00026 -0.00412 -0.00157
O9 -0.00349 -0.00169 0.00140
O10 -0.00044 -0.00043 -0.00058
O11 -0.00013 -0.00265 0.00077
O12 -0.00175 0.00127 -0.00258
O13 -0.00503 -0.00615 -0.00875
O14 0.00129 -0.00449 -0.00187
O15 0.00670 0.00324 -0.00102
O16 -0.00745 -0.01074 -0.00110
O17 -0.00167 -0.00374 0.00552
O18 0.00178 -0.00584 0.00276
O19 0.00091 0.00031 -0.00074
O20 -0.00025 0.00337 0.00166
O21 -0.00180 -0.00041 -0.00163
O22 0.00106 -0.00044 0.00246
O23 0.00167 0.00125 -0.00167
O24 0.00231 -0.00883 0.00381
O25 0.00154 0.01184 -0.00142
O26 -0.00067 0.01484 0.00979
O27 -0.00396 -0.00114 -0.00188
O28 0.00257 0.00555 0.00351
O29 0.00323 -0.00351 -0.01013
O30 -0.00241 0.00874 -0.00368
O31 -0.00114 0.00118 -0.00043
O32 -0.00096 0.00400 -0.00224
O33 0.01286 0.00086 -0.00235
O34 -0.00146 0.00254 0.00041
O35 -0.00087 0.00371 0.00017
O36 -0.00250 0.00654 0.00155
Si1 -0.00024 0.00180 -0.00262
Si2 -0.00010 0.00286 0.00111
Si3 0.01217 -0.00029 -0.02024
Ti1 -0.01044 0.04845 0.00977
Ti2 -0.00506 -0.01833 -0.00672
Ge1 -0.00238 0.00239 -0.01362
Ge2 0.00057 -0.00359 0.00153
Ge3 0.01038 -0.01271 0.01444
Zr1 0.00757 0.00127 0.02262
Zr2 0.00260 0.00133 -0.00065
Ba1 -0.00294 0.00142 -0.00582
Ba2 0.00183 -0.00059 -0.00016
Ba3 -0.00428 0.00073 -0.00443
Ba4 0.00044 0.00574 -0.00049
Ba5 0.00819 0.00621 0.00012
Ba6 -0.00418 0.00396 0.00097
Ba7 -0.00227 0.00081 0.00740
Ba8 0.00161 0.00331 -0.00430
Ba9 -0.00475 -0.00178 0.00578
Ba10 0.00165 -0.00195 -0.00016
Ba11 0.01968 0.00895 0.00117
Ba12 -0.04045 -0.09942 0.00462
Pb1 0.00041 0.03622 0.00021
Pb2 -0.00175 -0.01375 -0.00020

Ba12 moved by -0.00477 -0.01422 0.00000
O1 0.00158 -0.00730 -0.00160
O2 -0.00224 0.00177 0.00091
O3 -0.00030 0.00057 0.00137
O4 -0.00492 -0.00711 0.00165
O5 -0.00348 -0.00853 0.00698
O6 -0.00002 -0.00736 -0.00379
O7 0.00009 -0.00086 -0.00104
O8 -0.00075 0.00114 0.00223
O9 0.00328 -0.00016 -0.00741
O10 -0.00057 0.00094 0.00025
O11 -0.00064 -0.00212 0.00040
O12 0.00047 -0.00023 0.00229
O13 0.00373 0.00761 0.00804
O14 -0.00068 0.00399 0.00077
O15 -0.00902 -0.00492 0.00012
O16 0.00914 0.01174 0.00154
O17 0.00121 0.00422 -0.00315
O18 -0.00060 0.00402 -0.00139
O19 0.00019 0.00023 0.00110
O20 -0.00025 0.00430 -0.00039
O21 0.00340 0.00153 0.00170
O22 0.00008 0.00150 0.00257
O23 -0.00041 0.00272 -0.00064
O24 -0.00596 0.01032 -0.00428
O25 -0.00039 -0.00688 0.00366
O26 -0.00791 -0.00654 -0.00230
O27 0.00526 0.00302 0.00414
O28 -0.00075 -0.00629 -0.00869
O29 0.00051 0.00077 0.00687
O30 -0.00093 0.00571 -0.00003
O31 -0.00164 0.00186 -0.00313
O32 0.00366 -0.01072 -0.00226
O33 -0.01455 -0.00273 0.00092
O34 0.00300 -0.00012 0.00124
O35 -0.00154 0.00304 0.00364
O36 0.00624 -0.00975 0.00080
Si1 0.00188 -0.00314 -0.00384
Si2 -0.00045 0.00186 -0.00252
Si3 -0.01624 0.00273 0.02798
Ti1 0.00831 -0.04572 -0.00452
Ti2 0.01166 0.01209 -0.00014
Ge1 -0.00205 0.01373 0.01304
Ge2 0.00001 -0.00823 0.00163
Ge3 -0.00398 -0.00844 -0.01817
Zr1 -0.01039 0.00448 -0.02343
Zr2 0.00055 -0.00543 0.00046
Ba1 0.00347 0.00110 0.00553
Ba2 -0.00215 0.00077 0.00048
Ba3 0.00428 -0.00003 0.00781
Ba4 -0.00205 -0.00402 -0.00024
Ba5 -0.00756 -0.00554 -0.00081
Ba6 0.00367 -0.00445 0.00020
Ba7 0.00417 -0.00353 -0.00587
Ba8 -0.00185 -0.00453 0.00042
Ba9 0.00513 0.00099 -0.00650
Ba10 -0.00155 -0.00010 0.00122
Ba11 -0.01872 -0.00886 -0.00068
Ba12 0.03897 0.09861 -0.00568
Pb1 -0.00048 -0.03728 -0.00002
Pb2 0.00110 0.01359 0.00054

Ba12 moved by 0.00236 0.00695 0.01308
O1 0.00260 -0.00227 -0.00024
O2 0.00083 0.00080 -0.00229
O3 -0.00063 0.00076 0.00139
O4 0.00039 0.00042 -0.00792
O5 0.00278 0.00111 0.00547
O6 0.00500 0.00240 0.00194
O7 -0.00005 0.00225 -0.00039
O8 0.00000 -0.00281 -0.00051
O9 0.00102 0.00150 -0.00357
O10 -0.00060 -0.00076 -0.00118
O11 -0.00096 -0.00147 -0.00062
O12 -0.00297 0.00124 -0.00491
O13 -0.00392 -0.01014 -0.00125
O14 0.00101 -0.00299 -0.00121
O15 0.00401 0.00338 0.00614
O16 -0.00218 -0.00427 0.00154
O17 -0.00136 0.00489 0.00784
O18 0.00069 -0.00253 0.00180
O19 0.00112 -0.00026 -0.00158
O20 0.00049 0.00368 -0.00103
O21 -0.00382 -0.00243 -0.00205
O22 0.00068 0.00017 0.00151
O23 0.00116 0.00129 -0.00046
O24 -0.00080 -0.00228 0.00143
O25 0.00173 0.00681 0.00479
O26 -0.00263 0.01298 0.01805
O27 -0.00534 -0.00260 -0.00227
O28 0.00562 0.00543 -0.01079
O29 0.00298 -0.00724 -0.01346
O30 -0.00375 0.00679 -0.00597
O31 -0.00204 0.00233 -0.00072
O32 -0.00376 0.00200 0.00369
O33 0.00529 -0.00165 0.00445
O34 -0.00259 0.00041 0.00352
O35 -0.00006 0.00216 0.00092
O36 0.00482 0.00011 0.00767
Si1 0.00048 -0.00002 -0.00210
Si2 0.00082 0.00157 0.00226
Si3 -0.01411 -0.01446 0.00605
Ti1 -0.00218 0.02173 -0.00646
Ti2 0.00157 -0.01551 -0.01827
Ge1 -0.01694 -0.00392 0.01458
Ge2 0.00152 -0.00322 0.00287
Ge3 0.01502 -0.00422 0.02182
Zr1 0.02197 0.01770 0.03020
Zr2 0.00245 0.00240 0.00316
Ba1 0.00143 -0.00411 0.00204
Ba2 -0.00014 -0.00045 0.00134
Ba3 0.00179 -0.00602 0.00496
Ba4 -0.00005 0.00304 0.00391
Ba5 0.00443 0.00229 -0.00322
Ba6 -0.00190 0.00140 -0.00009
Ba7 -0.00358 0.00600 0.00794
Ba8 0.00062 0.00029 0.00167
Ba9 -0.00879 0.00666 0.00972
Ba10 0.00112 -0.00177 0.00190
Ba11 0.01010 0.00524 -0.00592
Ba12 -0.01987 -0.04370 -0.06719
Pb1 0.00001 0.01576 -0.00937
Pb2 -0.00057 -0.00590 -0.01155

Ba12 moved by -0.00236 -0.00695 -0.01308
O1 0.00041 -0.01123 0.00421
O2 -0.00536 0.00300 0.00715
O3 -0.00089 -0.00107 0.00354
O4 -0.00140 -0.00212 0.00552
O5 0.00286 -0.00633 -0.00848
O6 -0.00630 -0.00445 -0.00466
O7 0.00148 -0.00189 -0.00100
O8 -0.00050 -0.00018 0.00122
O9 -0.00126 -0.00334 -0.00237
O10 -0.00040 0.00126 0.00087
O11 0.00019 -0.00331 0.00179
O12 0.00172 -0.00022 0.00467
O13 0.00261 0.01174 0.00031
O14 -0.00037 0.00250 0.00007
O15 -0.00641 -0.00478 -0.00706
O16 0.00391 0.00532 -0.00107
O17 0.00105 -0.00401 -0.00567
O18 0.00052 0.00067 -0.00036
O19 0.00000 0.00080 0.00195
O20 -0.00099 0.00400 0.00228
O21 0.00547 0.00359 0.00211
O22 0.00045 0.00090 0.00350
O23 0.00009 0.00270 -0.00187
O24 -0.00291 0.00386 -0.00197
O25 -0.00045 -0.00165 -0.00222
O26 -0.00564 -0.00459 -0.01037
O27 0.00658 0.00444 0.00455
O28 -0.00374 -0.00602 0.00569
O29 0.00077 0.00453 0.01019
O30 0.00038 0.00767 0.00222
O31 -0.00073 0.00069 -0.00285
O32 0.00633 -0.00875 -0.00844
O33 -0.00712 -0.00038 -0.00578
O34 0.00415 0.00203 -0.00189
O35 -0.00236 0.00460 0.00293
O36 -0.00109 -0.00323 -0.00531
Si1 0.00114 -0.00131 -0.00432
Si2 -0.00137 0.00317 -0.00372
Si3 0.01008 0.01662 0.00125
Ti1 0.00030 -0.01986 0.01137
Ti2 0.00504 0.00911 0.01138
Ge1 0.01278 0.02041 -0.01528
Ge2 -0.00095 -0.00863 0.00032
Ge3 -0.00843 -0.01674 -0.02529
Zr1 -0.02530 -0.01237 -0.03133
Zr2 0.00073 -0.00648 -0.00345
Ba1 -0.00087 0.00669 -0.00229
Ba2 -0.00017 0.00064 -0.00102
Ba3 -0.00182 0.00663 -0.00161
Ba4 -0.00155 -0.00126 -0.00473
Ba5 -0.00368 -0.00162 0.00255
Ba6 0.00141 -0.00190 0.00125
Ba7 0.00556 -0.00884 -0.00642
Ba8 -0.00088 -0.00155 -0.00545
Ba9 0.00900 -0.00732 -0.01035
Ba10 -0.00099 -0.00029 -0.00083
Ba11 -0.00944 -0.00521 0.00629
Ba12 0.01864 0.04383 0.06654
Pb1 -0.00016 -0.01626 0.00974
Pb2 -0.00007 0.00579 0.01198

Pb1 moved by 0.01500 0.00001 0.00000
O1 0.00538 -0.00881 0.00235
O2 0.00165 -0.00023 -0.00304
O3 0.00090 0.00637 0.00713
O4 0.00748 0.00157 -0.00094
O5 0.00439 -0.01339 -0.00744
O6 0.00135 -0.00757 0.00203
O7 -0.01286 0.00213 -0.00577
O8 -0.00980 -0.00081 0.00353
O9 -0.00553 0.00134 0.00127
O10 -0.00918 -0.00022 -0.00247
O11 -0.00428 -0.00068 0.00021
O12 -0.00620 0.00393 -0.00428
O13 0.03640 -0.01476 0.02356
O14 0.01829 -0.01599 -0.01774
O15 0.05413 0.03138 -0.01120
O16 0.04848 0.02366 -0.00894
O17 0.01876 -0.01660 -0.01754
O18 0.03808 -0.01735 0.02623
O19 -0.00467 0.00400 -0.00407
O20 -0.00397 0.00536 0.00014
O21 -0.00858 -0.00033 -0.00228
O22 -0.00494 0.00254 0.00658
O23 -0.00887 0.00314 0.00245
O24 -0.01600 0.00354 -0.00556
O25 0.00255 -0.00478 0.00432
O26 -0.00290 -0.00683 -0.00194
O27 0.00903 0.00340 0.00102
O28 0.00285 0.00626 0.00213
O29 0.00592 -0.00359 -0.00702
O30 0.00221 0.00512 -0.00152
O31 -0.00634 0.00834 -0.00279
O32 -0.00318 0.00318 0.00014
O33 -0.01215 -0.00502 0.00083
O34 -0.00994 -0.00230 0.00197
O35 -0.00590 0.00994 0.00425
O36 -0.00293 0.00523 0.00016
Si1 0.01569 -0.01595 -0.01476
Si2 0.01060 0.00065 -0.00080
Si3 0.01242 -0.01446 -0.00795
Ti1 0.03831 0.02677 0.00973
Ti2 0.04243 0.02176 0.00304
Ge1 -0.01365 0.01237 -0.00022
Ge2 0.01182 -0.00786 0.00227
Ge3 -0.00852 -0.00636 -0.00176
Zr1 0.00829 -0.01657 0.02030
Zr2 0.01015 -0.02201 0.02035
Ba1 0.00458 0.00009 0.00016
Ba2 0.00378 -0.00176 0.00029
Ba3 -0.00394 0.00819 0.01371
Ba4 -0.00238 0.00746 -0.02209
Ba5 0.03558 -0.01295 -0.00189
Ba6 0.03629 -0.01362 -0.00027
Ba7 -0.00134 0.00542 -0.02073
Ba8 -0.00428 0.00693 0.00955
Ba9 0.00416 -0.00211 -0.00033
Ba10 0.00452 -0.00218 0.00080
Ba11 -0.01337 0.00502 0.00006
Ba12 -0.01444 0.00555 -0.00053
Pb1 -0.30749 0.00958 0.00413
Pb2 0.01119 -0.00511 0.00116

Pb1 moved by -0.01500 -0.00001 0.00000
O1 -0.00236 -0.00465 0.00164
O2 -0.00616 0.00405 0.00793
O3 -0.00242 -0.00673 -0.00223
O4 -0.00842 -0.00314 -0.00089
O5 0.00130 0.00812 0.00435
O6 -0.00269 0.00553 -0.00460
O7 0.01431 -0.00188 0.00439
O8 0.00932 -0.00214 -0.00291
O9 0.00523 -0.00317 -0.00724
O10 0.00822 0.00076 0.00213
O11 0.00351 -0.00409 0.00094
O12 0.00490 -0.00285 0.00394
O13 -0.03820 0.01775 -0.02613
O14 -0.01767 0.01494 0.01598
O15 -0.05236 -0.02819 0.00926
O16 -0.05113 -0.02677 0.01046
O17 -0.01899 0.01809 0.02031
O18 -0.03627 0.01415 -0.02295
O19 0.00581 -0.00350 0.00451
O20 0.00347 0.00230 0.00112
O21 0.01013 0.00145 0.00238
O22 0.00613 -0.00147 -0.00158
O23 0.01009 0.00084 -0.00467
O24 0.01227 -0.00186 0.00502
O25 -0.00162 0.00896 -0.00264
O26 -0.00587 0.01518 0.00940
O27 -0.00773 -0.00153 0.00127
O28 -0.00100 -0.00688 -0.00733
O29 -0.00217 0.00088 0.00375
O30 -0.00554 0.00930 -0.00221
O31 0.00361 -0.00534 -0.00075
O32 0.00594 -0.00983 -0.00457
O33 0.01037 0.00291 -0.00224
O34 0.01149 0.00468 -0.00031
O35 0.00351 -0.00322 -0.00047
O36 0.00674 -0.00833 0.00208
Si1 -0.01419 0.01470 0.00835
Si2 -0.01116 0.00407 -0.00056
Si3 -0.01626 0.01662 0.01544
Ti1 -0.04018 -0.02510 -0.00444
Ti2 -0.03558 -0.02805 -0.01007
Ge1 0.00928 0.00395 -0.00046
Ge2 -0.01122 -0.00397 0.00082
Ge3 0.01486 -0.01473 -0.00204
Zr1 -0.01107 0.02201 -0.02094
Zr2 -0.00708 0.01798 -0.02067
Ba1 -0.00403 0.00246 -0.00044
Ba2 -0.00409 0.00196 0.00000
Ba3 0.00385 -0.00752 -0.01023
Ba4 0.00087 -0.00575 0.02142
Ba5 -0.03536 0.01386 0.00120
Ba6 -0.03626 0.01285 0.00144
Ba7 0.00312 -0.00815 0.02217
Ba8 0.00410 -0.00817 -0.01343
Ba9 -0.00377 0.00137 -0.00037
Ba10 -0.00441 0.00015 0.00031
Ba11 0.01406 -0.00481 0.00040
Ba12 0.01351 -0.00480 -0.00029
Pb1 0.30726 -0.01031 -0.00398
Pb2 -0.01201 0.00507 -0.00079

Pb1 moved by 0.00477 0.01422 0.00000
O1 0.00156 -0.00756 0.00013
O2 -0.00332 0.00320 0.00817
O3 -0.00166 -0.00701 -0.00495
O4 -0.00279 -0.00503 0.00373
O5 0.00128 -0.01763 -0.00772
O6 -0.00267 -0.00933 0.00227
O7 -0.00910 0.00538 -0.00699
O8 -0.00541 0.00191 0.00491
O9 0.00794 -0.00010 -0.01071
O10 0.00325 0.00079 0.00256
O11 -0.00065 -0.00094 -0.00053
O12 0.00047 -0.00125 0.00453
O13 -0.00856 0.02783 -0.01572
O14 -0.00554 0.02536 0.01827
O15 0.04583 0.05220 -0.01153
O16 0.03653 0.04345 -0.00819
O17 -0.00879 0.02942 0.02455
O18 -0.00595 0.02565 -0.01330
O19 0.00165 -0.00191 0.00521
O20 -0.00057 0.00504 -0.00074
O21 0.00475 0.00126 0.00267
O22 0.00853 0.00134 -0.00500
O23 -0.00513 0.00623 0.00383
O24 -0.01172 0.00658 -0.00676
O25 -0.00135 -0.00650 0.00451
O26 -0.00638 -0.01156 -0.00225
O27 -0.00168 -0.00338 0.00573
O28 -0.00001 -0.00727 -0.01000
O29 0.00078 -0.00004 0.00414
O30 -0.00163 0.00642 -0.00367
O31 0.00429 -0.00584 -0.00112
O32 0.00417 -0.00829 -0.00208
O33 -0.00944 -0.00946 0.00129
O34 -0.00751 -0.00675 0.00257
O35 0.00154 -0.00154 0.00207
O36 0.00778 -0.00886 0.00176
Si1 -0.01265 0.02017 0.01221
Si2 -0.00093 -0.00123 -0.00433
Si3 -0.01540 0.02227 0.01957
Ti1 0.03853 0.03013 0.01014
Ti2 0.04408 0.02542 0.00357
Ge1 -0.00016 0.01262 -0.00375
Ge2 -0.00019 -0.01048 -0.00124
Ge3 0.00523 -0.00566 -0.00524
Zr1 -0.00952 0.01621 -0.01817
Zr2 -0.00614 0.01188 -0.01800
Ba1 0.00021 0.00325 0.00362
Ba2 -0.00078 0.00290 -0.00134
Ba3 0.00654 -0.00168 0.01906
Ba4 0.00457 -0.00745 -0.02030
Ba5 -0.00006 -0.01342 -0.00100
Ba6 -0.00099 -0.01374 0.00014
Ba7 0.00642 -0.00981 -0.01920
Ba8 0.00626 -0.00243 0.01510
Ba9 -0.00043 0.00250 -0.00185
Ba10 0.00006 0.00099 0.00441
Ba11 -0.00181 0.03786 -0.00208
Ba12 -0.00301 0.03847 -0.00259
Pb1 -0.08849 -0.29273 0.01966
Pb2 -0.00181 0.01214 -0.00005

Pb1 moved by -0.00477 -0.01422 0.00000
O1 0.00147 -0.00590 0.00386
O2 -0.00121 0.00063 -0.00324
O3 0.00011 0.00664 0.00986
O4 0.00189 0.00347 -0.00553
O5 0.00450 0.01226 0.00462
O6 0.00131 0.00730 -0.00478
O7 0.01045 -0.00500 0.00559
O8 0.00494 -0.00488 -0.00424
O9 -0.00820 -0.00173 0.00474
O10 -0.00420 -0.00026 -0.00287
O11 -0.00012 -0.00381 0.00170
O12 -0.00176 0.00233 -0.00484
O13 0.00677 -0.02615 0.01441
O14 0.00694 -0.02634 -0.02050
O15 -0.04220 -0.04892 0.00936
O16 -0.04055 -0.04634 0.00984
O17 0.00765 -0.02793 -0.02118
O18 0.00767 -0.02751 0.01526
O19 -0.00053 0.00241 -0.00479
O20 0.00007 0.00262 0.00199
O21 -0.00320 -0.00012 -0.00261
O22 -0.00737 -0.00028 0.01000
O23 0.00633 -0.00223 -0.00610
O24 0.00808 -0.00502 0.00623
O25 0.00230 0.01066 -0.00288
O26 -0.00248 0.02002 0.00972
O27 0.00293 0.00523 -0.00348
O28 0.00189 0.00664 0.00478
O29 0.00299 -0.00268 -0.00745
O30 -0.00170 0.00801 -0.00008
O31 -0.00706 0.00884 -0.00242
O32 -0.00138 0.00168 -0.00234
O33 0.00771 0.00729 -0.00271
O34 0.00901 0.00919 -0.00091
O35 -0.00396 0.00823 0.00171
O36 -0.00392 0.00576 0.00049
Si1 0.01425 -0.02142 -0.01865
Si2 0.00037 0.00592 0.00292
Si3 0.01144 -0.02011 -0.01203
Ti1 -0.04060 -0.02829 -0.00485
Ti2 -0.03702 -0.03187 -0.01060
Ge1 -0.00422 0.00369 0.00302
Ge2 0.00080 -0.00133 0.00438
Ge3 0.00112 -0.01543 0.00150
Zr1 0.00669 -0.01089 0.01761
Zr2 0.00928 -0.01579 0.01761
Ba1 0.00033 -0.00069 -0.00391
Ba2 0.00049 -0.00273 0.00162
Ba3 -0.00656 0.00225 -0.01556
Ba4 -0.00615 0.00928 0.01956
Ba5 0.00094 0.01408 0.00027
Ba6 0.00035 0.01323 0.00104
Ba7 -0.00456 0.00695 0.02070
Ba8 -0.00651 0.00127 -0.01901
Ba9 0.00080 -0.00322 0.00116
Ba10 0.00006 -0.00303 -0.00330
Ba11 0.00254 -0.03836 0.00258
Ba12 0.00202 -0.03702 0.00174
Pb1 0.08798 0.29162 -0.01943
Pb2 0.00099 -0.01218 0.00042

Pb1 moved by 0.00236 0.00695 0.01308
O1 0.00160 -0.00928 -0.00405
O2 -0.00103 0.00192 -0.00440
O3 -0.00281 -0.01330 -0.01178
O4 0.00432 0.00456 -0.00294
O5 0.00115 -0.00903 -0.00218
O6 -0.00138 -0.00420 -0.00004
O7 -0.00376 0.00078 -0.00049
O8 -0.00136 0.00025 0.00323
O9 0.01278 -0.00322 -0.01503
O10 -0.00604 -0.00008 -0.00229
O11 -0.00143 -0.00200 -0.00220
O12 -0.00281 0.00449 -0.00655
O13 0.01846 -0.00344 0.03880
O14 -0.01302 0.03204 0.04465
O15 0.01366 0.01895 0.01267
O16 0.01338 0.01832 0.01436
O17 -0.01925 0.04135 0.05553
O18 0.02034 -0.00625 0.04069
O19 -0.00114 0.00467 -0.00648
O20 -0.00137 0.00414 -0.00226
O21 -0.00576 -0.00023 -0.00203
O22 0.01338 -0.00150 -0.00911
O23 -0.00056 0.00410 0.00226
O24 -0.00640 0.00182 -0.00021
O25 -0.00015 -0.00122 0.00215
O26 -0.00615 -0.00248 0.00316
O27 0.00557 0.00626 -0.00074
O28 -0.00133 -0.01378 -0.01677
O29 0.00313 -0.00156 -0.00871
O30 -0.00159 0.00465 -0.00782
O31 0.00851 -0.01154 0.00251
O32 -0.00008 0.00110 0.00150
O33 -0.00346 -0.00397 0.00147
O34 -0.00164 -0.00161 0.00301
O35 -0.00270 0.00768 0.00554
O36 0.01208 -0.01477 0.00540
Si1 -0.02425 0.03496 0.02502
Si2 0.00327 0.00167 0.00087
Si3 -0.02693 0.03762 0.03288
Ti1 0.01314 0.01183 0.00438
Ti2 0.01758 0.00744 -0.00217
Ge1 -0.00552 0.00862 0.00314
Ge2 0.00337 -0.00701 0.00316
Ge3 -0.00003 -0.00972 0.00168
Zr1 0.00827 -0.01758 0.02133
Zr2 0.01012 -0.02263 0.02108
Ba1 -0.00193 0.00246 0.00475
Ba2 0.00108 0.00250 0.00207
Ba3 0.01670 0.01099 0.02750
Ba4 -0.01632 -0.01517 0.01221
Ba5 -0.00006 -0.00574 -0.01177
Ba6 0.00040 -0.00626 -0.01098
Ba7 -0.01457 -0.01746 0.01420
Ba8 0.01595 0.00995 0.02346
Ba9 0.00137 0.00218 0.00166
Ba10 -0.00208 0.00039 0.00533
Ba11 0.00033 0.01841 -0.01045
Ba12 -0.00060 0.01865 -0.01114
Pb1 -0.04017 -0.12636 -0.27696
Pb2 -0.00229 0.00663 -0.01212

Pb1 moved by -0.00236 -0.00695 -0.01308
O1 0.00144 -0.00411 0.00798
O2 -0.00350 0.00195 0.00928
O3 0.00125 0.01303 0.01670
O4 -0.00523 -0.00611 0.00108
O5 0.00458 0.00366 -0.00100
O6 0.00003 0.00222 -0.00258
O7 0.00520 -0.00041 -0.00084
O8 0.00085 -0.00321 -0.00251
O9 -0.01295 0.00139 0.00900
O10 0.00506 0.00062 0.00200
O11 0.00063 -0.00273 0.00339
O12 0.00151 -0.00340 0.00623
O13 -0.02068 0.00653 -0.04055
O14 0.01643 -0.03631 -0.04989
O15 -0.01584 -0.01995 -0.01387
O16 -0.01197 -0.01742 -0.01360
O17 0.01599 -0.03631 -0.04900
O18 -0.01816 0.00300 -0.03825
O19 0.00226 -0.00417 0.00690
O20 0.00089 0.00350 0.00350
O21 0.00733 0.00135 0.00208
O22 -0.01230 0.00256 0.01417
O23 0.00182 -0.00012 -0.00460
O24 0.00267 -0.00024 -0.00038
O25 0.00108 0.00534 -0.00043
O26 -0.00266 0.01094 0.00437
O27 -0.00429 -0.00440 0.00305
O28 0.00323 0.01305 0.01155
O29 0.00064 -0.00119 0.00545
O30 -0.00176 0.00971 0.00414
O31 -0.01135 0.01466 -0.00610
O32 0.00284 -0.00773 -0.00594
O33 0.00165 0.00177 -0.00287
O34 0.00321 0.00407 -0.00137
O35 0.00031 -0.00098 -0.00174
O36 -0.00814 0.01156 -0.00310
Si1 0.02610 -0.03653 -0.03170
Si2 -0.00381 0.00300 -0.00234
Si3 0.02273 -0.03514 -0.02512
Ti1 -0.01483 -0.00980 0.00091
Ti2 -0.01093 -0.01410 -0.00486
Ge1 0.00113 0.00763 -0.00374
Ge2 -0.00278 -0.00478 0.00004
Ge3 0.00638 -0.01130 -0.00555
Zr1 -0.01109 0.02302 -0.02190
Zr2 -0.00701 0.01860 -0.02146
Ba1 0.00248 0.00008 -0.00500
Ba2 -0.00137 -0.00236 -0.00175
Ba3 -0.01645 -0.01022 -0.02380
Ba4 0.01460 0.01673 -0.01302
Ba5 0.00091 0.00632 0.01103
Ba6 -0.00102 0.00582 0.01218
Ba7 0.01658 0.01488 -0.01264
Ba8 -0.01645 -0.01131 -0.02758
Ba9 -0.00100 -0.00286 -0.00238
Ba10 0.00218 -0.00242 -0.00426
Ba11 0.00032 -0.01837 0.01105
Ba12 -0.00029 -0.01774 0.01019
Pb1 0.04011 0.12545 0.27693
Pb2 0.00148 -0.00667 0.01249

Pb2 moved by 0.01500 0.00001 0.00000
O1 -0.00228 -0.00514 0.00250
O2 -0.00721 0.00552 0.00644
O3 -0.00687 0.00189 -0.00235
O4 -0.00903 -0.00142 0.00135
O5 -0.01102 0.00041 0.00413
O6 -0.01022 0.00024 -0.00486
O7 0.00102 -0.01030 0.00485
O8 0.00218 -0.00726 -0.00274
O9 0.00201 0.00585 -0.00852
O10 0.00721 0.00228 -0.00011
O11 0.00387 -0.00481 0.00021
O12 0.00321 -0.00128 0.00467
O13 -0.00499 0.00734 -0.00263
O14 -0.00548 0.00694 0.00023
O15 -0.01213 -0.00406 -0.00165
O16 -0.01019 -0.00341 -0.00110
O17 -0.00581 0.00760 0.00185
O18 -0.00365 0.00564 -0.00163
O19 0.00415 -0.00177 0.00558
O20 0.00368 0.00170 0.00039
O21 0.00873 0.00280 0.00001
O22 0.00297 0.00725 -0.00303
O23 0.00250 -0.00451 -0.00427
O24 -0.00061 -0.01055 0.00556
O25 -0.00918 0.00347 -0.00304
O26 -0.01872 0.00707 0.00896
O27 -0.00834 0.00015 0.00339
O28 -0.00516 0.00161 -0.00737
O29 -0.00305 0.00202 0.00226
O30 -0.00545 0.00875 -0.00136
O31 0.01794 -0.01460 0.01338
O32 0.03935 -0.01938 -0.03289
O33 0.05182 0.02886 0.00968
O34 0.05272 0.02943 0.00971
O35 0.03661 -0.01196 -0.02706
O36 0.02116 -0.01779 0.01661
Si1 0.01603 -0.01707 0.01051
Si2 -0.01115 0.00614 0.00006
Si3 0.01346 -0.01509 0.01744
Ti1 0.03982 0.02538 -0.00454
Ti2 0.04365 0.02050 -0.00958
Ge1 0.00913 0.00596 -0.00114
Ge2 -0.01088 -0.00173 0.00146
Ge3 0.01469 -0.01258 -0.00260
Zr1 0.00726 -0.01718 -0.01882
Zr2 0.01100 -0.02168 -0.01950
Ba1 -0.00390 0.00902 -0.01154
Ba2 -0.00236 0.00715 0.02246
Ba3 0.00435 -0.00080 0.00157
Ba4 0.00292 -0.00092 -0.00037
Ba5 -0.01322 0.00603 -0.00068
Ba6 -0.01402 0.00488 0.00053
Ba7 0.00480 -0.00315 0.00068
Ba8 0.00424 -0.00173 -0.00210
Ba9 -0.00236 0.00656 0.02149
Ba10 -0.00433 0.00661 -0.01039
Ba11 0.03672 -0.01359 0.00049
Ba12 0.03700 -0.01369 0.00001
Pb1 0.01150 -0.00562 -0.00130
Pb2 -0.31607 0.00804 0.00866

Pb2 moved by -0.01500 -0.00001 0.00000
O1 0.00530 -0.00832 0.00148
O2 0.00267 -0.00167 -0.00151
O3 0.00530 -0.00222 0.00727
O4 0.00812 -0.00014 -0.00316
O5 0.01673 -0.00584 -0.00724
O6 0.00890 -0.00225 0.00235
O7 0.00041 0.01073 -0.00625
O8 -0.00268 0.00428 0.00342
O9 -0.00225 -0.00770 0.00257
O10 -0.00819 -0.00175 -0.00020
O11 -0.00464 0.00006 0.00096
O12 -0.00450 0.00233 -0.00497
O13 0.00375 -0.00572 0.00194
O14 0.00608 -0.00742 -0.00135
O15 0.00961 0.00295 0.00080
O16 0.01189 0.00440 0.00155
O17 0.00554 -0.00668 0.00028
O18 0.00483 -0.00746 0.00301
O19 -0.00303 0.00230 -0.00517
O20 -0.00418 0.00596 0.00087
O21 -0.00715 -0.00167 0.00005
O22 -0.00182 -0.00615 0.00801
O23 -0.00126 0.00851 0.00197
O24 -0.00311 0.01207 -0.00609
O25 0.01009 0.00067 0.00465
O26 0.00993 0.00145 -0.00149
O27 0.00961 0.00172 -0.00113
O28 0.00706 -0.00227 0.00214
O29 0.00683 -0.00476 -0.00557
O30 0.00212 0.00567 -0.00238
O31 -0.02082 0.01839 -0.01773
O32 -0.03613 0.01150 0.02653
O33 -0.04925 -0.02678 -0.01003
O34 -0.05574 -0.03140 -0.00912
O35 -0.03945 0.01993 0.03278
O36 -0.01717 0.01390 -0.01355
Si1 -0.01433 0.01571 -0.01692
Si2 0.01061 -0.00143 -0.00147
Si3 -0.01751 0.01736 -0.00994
Ti1 -0.04162 -0.02330 0.00983
Ti2 -0.03685 -0.02720 0.00254
Ge1 -0.01353 0.01036 0.00041
Ge2 0.01147 -0.01010 0.00169
Ge3 -0.00833 -0.00851 -0.00114
Zr1 -0.01020 0.02278 0.01819
Zr2 -0.00777 0.01749 0.01918
Ba1 0.00439 -0.00645 0.01120
Ba2 0.00216 -0.00699 -0.02227
Ba3 -0.00437 0.00144 0.00184
Ba4 -0.00452 0.00266 -0.00041
Ba5 0.01398 -0.00525 -0.00003
Ba6 0.01351 -0.00552 0.00062
Ba7 -0.00292 0.00040 0.00086
Ba8 -0.00448 0.00051 -0.00172
Ba9 0.00263 -0.00726 -0.02209
Ba10 0.00451 -0.00866 0.01155
Ba11 -0.03659 0.01394 -0.00001
Ba12 -0.03735 0.01429 -0.00085
Pb1 -0.01170 0.00510 0.00150
Pb2 0.31542 -0.00794 -0.00829

Pb2 moved by 0.00477 0.01422 0.00000
O1 0.00125 -0.00556 0.00350
O2 -0.00138 0.00006 -0.00213
O3 0.00699 0.00115 0.01070
O4 0.00294 -0.00031 -0.00349
O5 -0.00697 0.00380 0.00537
O6 -0.00636 0.00317 -0.00631
O7 -0.00183 -0.01442 0.00498
O8 -0.00237 -0.00902 -0.00306
O9 -0.00095 -0.00788 0.00476
O10 -0.00251 -0.00336 -0.00485
O11 -0.00038 -0.00342 0.00187
O12 -0.00169 0.00103 -0.00555
O13 0.00214 -0.00384 -0.00070
O14 0.00594 -0.00778 -0.00099
O15 -0.00940 -0.00866 -0.00229
O16 -0.00763 -0.00797 -0.00187
O17 0.00540 -0.00711 0.00056
O18 0.00351 -0.00545 0.00019
O19 -0.00047 0.00120 -0.00544
O20 -0.00018 0.00314 0.00226
O21 -0.00118 -0.00350 -0.00439
O22 -0.00052 -0.00636 0.01025
O23 -0.00136 -0.00637 -0.00442
O24 -0.00378 -0.01477 0.00569
O25 -0.00546 0.00654 -0.00449
O26 -0.01414 0.01054 0.01020
O27 0.00397 0.00137 -0.00133
O28 0.00868 0.00101 0.00537
O29 0.00275 -0.00311 -0.00607
O30 -0.00193 0.00842 -0.00036
O31 -0.00925 0.02869 -0.01932
O32 -0.00512 0.02175 0.01365
O33 0.04244 0.04877 0.01024
O34 0.04156 0.04944 0.00969
O35 -0.00861 0.02951 0.01949
O36 -0.00416 0.02350 -0.01385
Si1 -0.01219 0.01995 -0.02057
Si2 0.00201 0.00568 0.00384
Si3 -0.01524 0.02147 -0.01321
Ti1 0.04113 0.02864 -0.00510
Ti2 0.04415 0.02401 -0.01005
Ge1 -0.00234 0.00341 0.00213
Ge2 0.00237 -0.00144 0.00494
Ge3 0.00308 -0.01554 0.00064
Zr1 -0.00918 0.01645 0.01568
Zr2 -0.00645 0.01098 0.01654
Ba1 0.00628 -0.00045 -0.01690
Ba2 0.00585 -0.00815 0.02062
Ba3 0.00005 0.00238 -0.00209
Ba4 -0.00126 0.00376 0.00113
Ba5 -0.00126 0.03749 0.00151
Ba6 -0.00238 0.03724 0.00337
Ba7 0.00040 0.00141 0.00225
Ba8 -0.00015 0.00141 -0.00574
Ba9 0.00584 -0.00904 0.01929
Ba10 0.00607 -0.00222 -0.01641
Ba11 -0.00069 -0.01391 0.00126
Ba12 -0.00175 -0.01330 0.00065
Pb1 -0.00124 0.01181 0.00043
Pb2 -0.09303 -0.28625 -0.03211

Pb2 moved by -0.00477 -0.01422 0.00000
O1 0.00177 -0.00789 0.00048
O2 -0.00314 0.00379 0.00704
O3 -0.00852 -0.00147 -0.00578
O4 -0.00384 -0.00127 0.00164
O5 0.01259 -0.00912 -0.00846
O6 0.00505 -0.00521 0.00377
O7 0.00335 0.01473 -0.00637
O8 0.00186 0.00606 0.00368
O9 0.00068 0.00602 -0.01072
O10 0.00156 0.00391 0.00450
O11 -0.00039 -0.00134 -0.00072
O12 0.00039 0.00003 0.00521
O13 -0.00341 0.00543 0.00002
O14 -0.00529 0.00730 -0.00014
O15 0.00694 0.00750 0.00144
O16 0.00928 0.00901 0.00232
O17 -0.00571 0.00803 0.00158
O18 -0.00229 0.00366 0.00117
O19 0.00160 -0.00068 0.00589
O20 -0.00032 0.00453 -0.00099
O21 0.00271 0.00461 0.00450
O22 0.00169 0.00745 -0.00525
O23 0.00262 0.01035 0.00218
O24 -0.00003 0.01638 -0.00623
O25 0.00635 -0.00236 0.00614
O26 0.00544 -0.00214 -0.00274
O27 -0.00271 0.00051 0.00363
O28 -0.00681 -0.00168 -0.01060
O29 0.00102 0.00038 0.00277
O30 -0.00139 0.00599 -0.00336
O31 0.00563 -0.02507 0.01466
O32 0.00828 -0.02832 -0.01850
O33 -0.03831 -0.04678 -0.01044
O34 -0.04614 -0.05123 -0.00924
O35 0.00577 -0.02287 -0.01524
O36 0.00884 -0.02718 0.01715
Si1 0.01381 -0.02130 0.01413
Si2 -0.00255 -0.00097 -0.00519
Si3 0.01127 -0.01920 0.02073
Ti1 -0.04271 -0.02671 0.01038
Ti2 -0.03756 -0.03054 0.00302
Ge1 -0.00206 0.01288 -0.00282
Ge2 -0.00178 -0.01039 -0.00186
Ge3 0.00329 -0.00552 -0.00442
Zr1 0.00631 -0.01071 -0.01624
Zr2 0.00962 -0.01529 -0.01693
Ba1 -0.00572 0.00293 0.01653
Ba2 -0.00612 0.00844 -0.02036
Ba3 -0.00008 -0.00173 0.00550
Ba4 -0.00032 -0.00205 -0.00189
Ba5 0.00206 -0.03737 -0.00222
Ba6 0.00181 -0.03720 -0.00218
Ba7 0.00147 -0.00414 -0.00072
Ba8 -0.00008 -0.00265 0.00191
Ba9 -0.00550 0.00820 -0.01996
Ba10 -0.00598 0.00025 0.01761
Ba11 0.00150 0.01398 -0.00077
Ba12 0.00068 0.01418 -0.00150
Pb1 0.00105 -0.01233 -0.00023
Pb2 0.09250 0.28623 0.03246

Pb2 moved by 0.00236 0.00695 0.01308
O1 0.00245 -0.00598 0.00059
O2 0.00082 -0.00479 -0.00937
O3 -0.00505 0.00256 -0.00153
O4 0.00977 0.00034 -0.00571
O5 -0.00234 0.00239 0.00503
O6 -0.00514 0.00090 -0.00291
O7 0.00017 -0.00794 0.00455
O8 -0.00174 -0.00590 -0.00201
O9 0.00108 0.00446 -0.00937
O10 -0.00729 -0.00865 -0.00706
O11 -0.00070 -0.00135 -0.00372
O12 -0.00333 0.00060 -0.01235
O13 0.00380 -0.00831 0.00404
O14 -0.00418 0.00533 0.00177
O15 -0.00679 -0.00563 -0.00006
O16 -0.00494 -0.00476 0.00040
O17 -0.00444 0.00590 0.00339
O18 0.00501 -0.01003 0.00487
O19 -0.00171 0.00139 -0.01262
O20 -0.00033 0.00563 -0.00352
O21 -0.00639 -0.00910 -0.00622
O22 0.00185 0.00607 -0.00374
O23 -0.00064 -0.00287 -0.00317
O24 -0.00198 -0.00782 0.00518
O25 -0.00409 0.00412 -0.00091
O26 -0.00956 0.00907 0.00991
O27 0.01096 0.00216 -0.00339
O28 -0.00340 0.00235 -0.00647
O29 0.00495 -0.00784 -0.01343
O30 -0.00081 0.00798 -0.00328
O31 0.00657 -0.00490 0.02135
O32 -0.02625 0.02626 0.05966
O33 0.02613 0.02827 0.02232
O34 0.02748 0.03013 0.02338
O35 -0.03356 0.03806 0.06983
O36 0.00993 -0.00788 0.02404
Si1 0.01070 -0.01374 0.01068
Si2 0.00621 0.00604 0.00701
Si3 0.00781 -0.01170 0.01752
Ti1 0.02517 0.01768 -0.00325
Ti2 0.02882 0.01336 -0.00845
Ge1 -0.00577 0.00469 0.00396
Ge2 0.00589 -0.00215 0.00838
Ge3 -0.00021 -0.01419 0.00249
Zr1 -0.01943 0.03929 0.03693
Zr2 -0.01746 0.03348 0.03868
Ba1 -0.00900 -0.01139 0.00842
Ba2 0.02166 0.00754 0.03362
Ba3 0.00201 0.00115 0.00272
Ba4 -0.00257 0.00121 0.00305
Ba5 -0.00192 0.01802 -0.00857
Ba6 -0.00245 0.01836 -0.00734
Ba7 -0.00092 -0.00111 0.00419
Ba8 0.00191 0.00018 -0.00092
Ba9 0.02205 0.00693 0.03336
Ba10 -0.00865 -0.01336 0.00784
Ba11 -0.00024 -0.00705 -0.01084
Ba12 -0.00128 -0.00654 -0.01146
Pb1 0.00021 0.00513 -0.01193
Pb2 -0.03885 -0.17206 -0.30560

Pb2 moved by -0.00236 -0.00695 -0.01308
O1 0.00058 -0.00748 0.00338
O2 -0.00529 0.00861 0.01427
O3 0.00350 -0.00292 0.00641
O4 -0.01074 -0.00193 0.00388
O5 0.00803 -0.00773 -0.00816
O6 0.00382 -0.00294 0.00030
O7 0.00126 0.00828 -0.00592
O8 0.00122 0.00292 0.00273
O9 -0.00134 -0.00633 0.00344
O10 0.00631 0.00912 0.00674
O11 -0.00008 -0.00345 0.00491
O12 0.00201 0.00045 0.01209
O13 -0.00509 0.01000 -0.00479
O14 0.00479 -0.00580 -0.00291
O15 0.00425 0.00444 -0.00081
O16 0.00668 0.00582 0.00007
O17 0.00416 -0.00500 -0.00123
O18 -0.00377 0.00815 -0.00344
O19 0.00287 -0.00086 0.01298
O20 -0.00017 0.00207 0.00475
O21 0.00796 0.01030 0.00630
O22 -0.00069 -0.00496 0.00869
O23 0.00191 0.00686 0.00084
O24 -0.00175 0.00942 -0.00575
O25 0.00499 0.00004 0.00264
O26 0.00078 -0.00065 -0.00242
O27 -0.00963 -0.00027 0.00569
O28 0.00528 -0.00298 0.00127
O29 -0.00124 0.00513 0.01014
O30 -0.00252 0.00645 -0.00044
O31 -0.00956 0.00845 -0.02502
O32 0.03316 -0.03617 -0.06934
O33 -0.02553 -0.02872 -0.02378
O34 -0.02834 -0.02938 -0.02164
O35 0.02696 -0.02797 -0.06078
O36 -0.00585 0.00422 -0.02165
Si1 -0.00901 0.01235 -0.01701
Si2 -0.00670 -0.00128 -0.00848
Si3 -0.01186 0.01400 -0.01010
Ti1 -0.02708 -0.01586 0.00846
Ti2 -0.02192 -0.01979 0.00150
Ge1 0.00137 0.01165 -0.00459
Ge2 -0.00534 -0.00974 -0.00516
Ge3 0.00658 -0.00693 -0.00633
Zr1 0.01676 -0.03390 -0.03772
Zr2 0.02043 -0.03745 -0.03884
Ba1 0.00959 0.01402 -0.00868
Ba2 -0.02242 -0.00742 -0.03384
Ba3 -0.00204 -0.00048 0.00066
Ba4 0.00097 0.00053 -0.00386
Ba5 0.00266 -0.01740 0.00798
Ba6 0.00196 -0.01881 0.00838
Ba7 0.00279 -0.00165 -0.00262
Ba8 -0.00214 -0.00143 -0.00288
Ba9 -0.02122 -0.00759 -0.03355
Ba10 0.00873 0.01125 -0.00677
Ba11 0.00104 0.00709 0.01129
Ba12 0.00024 0.00746 0.01065
Pb1 -0.00041 -0.00566 0.01214
Pb2 0.03809 0.17187 0.30591
```

### The modes' shifts

Each relaxed mode's eigenvector was applied to the two cells' dynamical matrices, which gives its frequency in each to first order and keeps the modes paired. The bulk modulus from the two cells is 2.1943/0.02400 = 91.4 GPa. For the highest mode the slope is (1026.47 − 1018.22)/2.1943 = 3.76 cm⁻¹ per GPa, and its Grüneisen parameter, the modulus times the slope over the frequency, is 91.4 × 3.76/1022.6 = 0.34. An error bar is half the difference between the slopes from squeezing and from stretching, so it holds both the noise and the curvature.

| cm⁻¹ | Symmetry | Squeezed | Stretched | Slope (cm⁻¹ per GPa) | Grüneisen parameter | Kinetic energy and motion |
| --- | --- | --- | --- | --- | --- | --- |
| 51.42 | A | 54.39 | 48.97 | 2.47 ± 0.18 | 4.39 | O 65%, Ba 25% |
| 54.27 | A | 58.86 | 49.80 | 4.13 ± 0.05 | 6.95 | Ba 84% |
| 58.74 | A | 62.73 | 54.88 | 3.58 ± 0.03 | 5.57 | Ba 83% |
| 65.33 | A | 66.79 | 64.00 | 1.27 ± 0.03 | 1.78 | Ba 75% |
| 66.06 | A | 68.29 | 64.04 | 1.94 ± 0.05 | 2.68 | Ba 85% |
| 67.91 | A | 69.85 | 66.18 | 1.67 ± 0.06 | 2.25 | Ba 76% |
| 73.60 | A | 76.45 | 70.92 | 2.52 ± 0.02 | 3.13 | Ba 88% |
| 76.69 | A | 79.07 | 74.41 | 2.12 ± 0.01 | 2.53 | Ba 84% |
| 78.57 | A | 80.62 | 76.61 | 1.83 ± 0.01 | 2.12 | Ba 75%, O 15% |
| 78.95 | A | 80.87 | 77.12 | 1.71 ± 0.01 | 1.98 | Ba 77% |
| 79.71 | A | 81.74 | 77.78 | 1.80 ± 0.01 | 2.07 | Ba 75% |
| 83.04 | A | 85.24 | 80.91 | 1.97 ± 0.02 | 2.17 | Ba 85% |
| 84.42 | A | 86.85 | 82.07 | 2.18 ± 0.03 | 2.36 | Ba 87% |
| 85.84 | A | 87.92 | 83.84 | 1.86 ± 0.02 | 1.98 | Ba 84% |
| 86.22 | A | 88.49 | 84.06 | 2.02 ± 0.01 | 2.14 | Ba 92% |
| 87.33 | A | 89.82 | 84.93 | 2.23 ± 0.02 | 2.34 | Ba 71%, Pb 17% |
| 88.26 | A | 90.06 | 86.55 | 1.60 ± 0.01 | 1.66 | Ba 85% |
| 90.13 | A | 92.81 | 87.57 | 2.39 ± 0.01 | 2.42 | Ba 83% |
| 92.75 | A | 94.71 | 90.86 | 1.75 ± 0.02 | 1.73 | Ba 64%, Pb 22% |
| 95.77 | A | 97.66 | 94.05 | 1.64 ± 0.04 | 1.57 | Ba 73%, O 19% |
| 97.07 | A | 99.10 | 95.11 | 1.82 ± 0.01 | 1.71 | Ba 80% |
| 97.76 | A | 100.07 | 95.55 | 2.06 ± 0.01 | 1.93 | Ba 72%, Pb 17% |
| 98.79 | A | 100.47 | 97.21 | 1.48 ± 0.01 | 1.37 | Ba 80% |
| 99.64 | A | 101.69 | 97.67 | 1.83 ± 0.01 | 1.68 | Ba 87% |
| 100.56 | A | 102.83 | 98.38 | 2.02 ± 0.02 | 1.84 | Ba 79% |
| 103.89 | A | 106.35 | 101.63 | 2.15 ± 0.04 | 1.89 | Ba 84% |
| 106.11 | A | 109.28 | 103.18 | 2.78 ± 0.05 | 2.40 | Ba 62%, O 30% |
| 107.64 | A | 109.71 | 105.65 | 1.85 ± 0.01 | 1.57 | Ba 84% |
| 108.64 | A | 110.74 | 106.64 | 1.87 ± 0.01 | 1.57 | Ba 82% |
| 110.96 | A | 113.75 | 108.24 | 2.51 ± 0.04 | 2.07 | Ba 91% |
| 112.86 | A | 115.84 | 110.01 | 2.66 ± 0.01 | 2.15 | Ba 63% |
| 114.08 | A | 117.05 | 111.24 | 2.65 ± 0.01 | 2.12 | Ba 64% |
| 115.55 | A | 117.19 | 113.96 | 1.47 ± 0.02 | 1.16 | Ba 72% |
| 116.45 | A | 118.86 | 114.13 | 2.15 ± 0.01 | 1.69 | Ba 44%, Pb 37% |
| 119.20 | A | 121.30 | 117.17 | 1.88 ± 0.02 | 1.45 | Ba 83% |
| 122.62 | A | 125.49 | 119.89 | 2.55 ± 0.01 | 1.90 | Ba 52%, O 32% |
| 123.85 | A | 127.16 | 120.83 | 2.88 ± 0.07 | 2.13 | O 53%, Zr 18%, Ba 17% |
| 124.90 | A | 126.49 | 123.37 | 1.42 ± 0.01 | 1.04 | Ba 57%, O 24% |
| 125.00 | A | 128.04 | 122.07 | 2.72 ± 0.02 | 1.99 | O 28%, Ba 24%, Pb 20% |
| 128.10 | A | 130.87 | 125.49 | 2.45 ± 0.02 | 1.75 | O 34%, Ba 32%, Pb 18% |
| 128.44 | A | 130.75 | 126.29 | 2.04 ± 0.02 | 1.45 | Ba 44%, O 30%, Pb 17% |
| 130.89 | A | 133.13 | 128.83 | 1.96 ± 0.04 | 1.37 | Ba 47%, O 31% |
| 136.51 | A | 139.84 | 133.35 | 2.96 ± 0.01 | 1.98 | O 57%, Ba 24% |
| 141.78 | A | 144.61 | 139.07 | 2.52 ± 0.01 | 1.63 | Ba 49%, O 23%, Pb 22% |
| 144.46 | A | 147.57 | 141.53 | 2.75 ± 0.02 | 1.74 | O 38%, Ba 35% |
| 144.87 | A | 148.34 | 141.63 | 3.06 ± 0.03 | 1.93 | O 52%, Ba 25% |
| 148.23 | A | 151.67 | 145.12 | 2.98 ± 0.08 | 1.84 | O 65% |
| 150.54 | A | 153.59 | 147.66 | 2.70 ± 0.01 | 1.64 | O 41%, Ge 24%, Ba 18% |
| 153.61 | A | 157.10 | 150.34 | 3.08 ± 0.03 | 1.83 | O 62%, Ba 23% |
| 156.24 | A | 159.67 | 152.97 | 3.05 ± 0.01 | 1.79 | O 38%, Ba 28%, Pb 20% |
| 157.44 | A | 160.58 | 154.45 | 2.79 ± 0.01 | 1.62 | O 49%, Ba 25%, Ge 16% |
| 160.98 | A | 164.15 | 157.95 | 2.83 ± 0.01 | 1.61 | O 54% |
| 162.52 | A | 165.86 | 159.33 | 2.98 ± 0.01 | 1.67 | O 52%, Ba 16% |
| 165.12 | A | 168.27 | 162.15 | 2.79 ± 0.01 | 1.54 | O 62% |
| 170.02 | A | 173.82 | 166.37 | 3.39 ± 0.03 | 1.83 | O 56% |
| 170.83 | A | 173.88 | 167.92 | 2.72 ± 0.01 | 1.45 | O 60% |
| 173.01 | A | 176.33 | 169.85 | 2.95 ± 0.01 | 1.56 | O 57%, Ge 23% |
| 175.70 | A | 178.93 | 172.61 | 2.88 ± 0.01 | 1.50 | O 73% |
| 176.24 | A | 180.02 | 172.58 | 3.39 ± 0.03 | 1.76 | O 47%, Ti 17% |
| 177.37 | A | 180.90 | 173.99 | 3.15 ± 0.02 | 1.62 | O 66% |
| 179.68 | A | 183.23 | 176.27 | 3.17 ± 0.02 | 1.62 | O 63% |
| 181.68 | A | 185.54 | 177.97 | 3.45 ± 0.02 | 1.73 | O 74% |
| 183.44 | A | 186.57 | 180.41 | 2.81 ± 0.03 | 1.40 | O 58% |
| 186.16 | A | 188.96 | 183.49 | 2.50 ± 0.01 | 1.23 | O 70% |
| 186.86 | A | 190.01 | 183.85 | 2.81 ± 0.01 | 1.37 | O 70% |
| 191.31 | A | 194.21 | 188.58 | 2.57 ± 0.02 | 1.23 | O 75% |
| 194.33 | A | 197.92 | 190.93 | 3.18 ± 0.02 | 1.50 | O 74% |
| 194.53 | A | 197.94 | 191.29 | 3.03 ± 0.01 | 1.42 | O 78% |
| 198.91 | A | 202.58 | 195.36 | 3.29 ± 0.03 | 1.51 | O 65% |
| 199.61 | A | 203.02 | 196.34 | 3.05 ± 0.02 | 1.40 | O 74% |
| 203.17 | A | 206.67 | 199.80 | 3.13 ± 0.02 | 1.41 | O 72% |
| 203.97 | A | 207.96 | 200.15 | 3.56 ± 0.01 | 1.60 | O 71% |
| 209.77 | A | 213.03 | 206.73 | 2.87 ± 0.03 | 1.25 | O 71% |
| 212.26 | A | 216.41 | 208.29 | 3.70 ± 0.02 | 1.59 | O 81% |
| 219.78 | A | 222.78 | 216.96 | 2.66 ± 0.02 | 1.10 | O 73% |
| 219.95 | A | 223.12 | 216.91 | 2.83 ± 0.02 | 1.18 | O 67%, Ge 22% |
| 224.47 | A | 228.72 | 220.44 | 3.77 ± 0.01 | 1.54 | O 76% |
| 228.39 | A | 232.08 | 224.95 | 3.25 ± 0.04 | 1.30 | O 78% |
| 229.86 | A | 233.19 | 226.64 | 2.99 ± 0.03 | 1.19 | O 74% |
| 231.41 | A | 235.01 | 228.05 | 3.17 ± 0.03 | 1.25 | O 77% |
| 233.23 | A | 238.05 | 228.59 | 4.31 ± 0.03 | 1.69 | O 76% |
| 236.06 | A | 240.34 | 231.95 | 3.82 ± 0.02 | 1.48 | O 75% |
| 238.91 | A | 243.12 | 234.91 | 3.74 ± 0.01 | 1.43 | O 81% |
| 241.81 | A | 246.19 | 237.59 | 3.92 ± 0.03 | 1.48 | O 76% |
| 243.86 | A | 248.50 | 239.44 | 4.13 ± 0.01 | 1.55 | O 72% |
| 249.71 | A | 253.93 | 245.56 | 3.82 ± 0.06 | 1.40 | O 61%, Zr 20% |
| 252.39 | A | 256.13 | 248.78 | 3.35 ± 0.03 | 1.21 | O 63%, Zr 31% |
| 256.45 | A | 260.88 | 252.19 | 3.96 ± 0.03 | 1.41 | O 66% |
| 261.60 | A | 264.16 | 259.12 | 2.30 ± 0.03 | 0.80 | O 85% |
| 265.37 | A | 269.47 | 261.45 | 3.65 ± 0.01 | 1.26 | O 78% |
| 265.97 | A | 269.17 | 262.89 | 2.86 ± 0.02 | 0.98 | O 83% |
| 267.47 | A | 270.59 | 264.50 | 2.78 ± 0.01 | 0.95 | O 78% |
| 269.05 | A | 272.40 | 265.85 | 2.99 ± 0.01 | 1.02 | O 76%, Zr 17% |
| 274.28 | A | 278.09 | 270.52 | 3.45 ± 0.07 | 1.15 | O 57%, Zr 26% |
| 278.38 | A | 281.74 | 275.15 | 3.00 ± 0.02 | 0.99 | O 75% |
| 281.81 | A | 284.52 | 279.15 | 2.45 ± 0.04 | 0.79 | O 69%, Zr 22% |
| 282.44 | A | 285.52 | 279.48 | 2.75 ± 0.02 | 0.89 | O 76%, Zr 18% |
| 284.01 | A | 287.07 | 281.09 | 2.73 ± 0.01 | 0.88 | O 80% |
| 288.67 | A | 290.92 | 286.46 | 2.03 ± 0.03 | 0.64 | O 84% |
| 291.38 | A | 295.06 | 287.81 | 3.30 ± 0.03 | 1.04 | O 76%, Zr 18% |
| 297.93 | A | 300.91 | 295.19 | 2.61 ± 0.05 | 0.80 | O 85% |
| 305.33 | A | 307.24 | 303.49 | 1.71 ± 0.02 | 0.51 | O 82% |
| 305.60 | A | 308.47 | 302.85 | 2.56 ± 0.01 | 0.77 | O 79% |
| 310.93 | A | 313.82 | 308.12 | 2.60 ± 0.04 | 0.76 | O 86% |
| 312.65 | A | 317.49 | 307.93 | 4.36 ± 0.05 | 1.27 | O 65%, Ti 24% |
| 316.81 | A | 320.91 | 312.79 | 3.70 ± 0.06 | 1.07 | O 60%, Ti 22% |
| 318.08 | A | 320.56 | 315.77 | 2.18 ± 0.02 | 0.63 | O 83% |
| 324.83 | A | 327.34 | 322.45 | 2.23 ± 0.01 | 0.63 | O 84% |
| 326.54 | A | 329.25 | 323.94 | 2.42 ± 0.02 | 0.68 | O 88% |
| 328.40 | A | 330.73 | 326.14 | 2.09 ± 0.02 | 0.58 | O 90% |
| 331.17 | A | 333.45 | 329.03 | 2.01 ± 0.02 | 0.56 | O 86% |
| 332.15 | A | 334.77 | 329.60 | 2.35 ± 0.03 | 0.65 | O 75% |
| 336.43 | A | 339.59 | 333.50 | 2.78 ± 0.04 | 0.75 | O 81% |
| 347.45 | A | 350.82 | 344.21 | 3.01 ± 0.02 | 0.79 | O 76% |
| 352.83 | A | 355.65 | 350.09 | 2.53 ± 0.03 | 0.66 | O 76% |
| 353.76 | A | 357.42 | 350.22 | 3.28 ± 0.03 | 0.85 | O 75% |
| 361.93 | A | 365.42 | 358.58 | 3.11 ± 0.02 | 0.79 | O 89% |
| 366.04 | A | 369.40 | 362.81 | 3.00 ± 0.02 | 0.75 | O 83% |
| 369.03 | A | 372.27 | 365.89 | 2.90 ± 0.03 | 0.72 | O 87% |
| 375.05 | A | 378.71 | 371.46 | 3.30 ± 0.05 | 0.81 | O 84% |
| 376.55 | A | 379.50 | 373.67 | 2.66 ± 0.04 | 0.65 | O 89% |
| 383.89 | A | 386.70 | 381.15 | 2.53 ± 0.03 | 0.60 | O 82% |
| 388.41 | A | 391.91 | 384.99 | 3.16 ± 0.05 | 0.74 | O 85% |
| 390.71 | A | 394.25 | 387.30 | 3.17 ± 0.03 | 0.74 | O 79% |
| 397.47 | A | 401.49 | 393.52 | 3.63 ± 0.06 | 0.84 | O 88% |
| 403.03 | A | 406.55 | 399.56 | 3.19 ± 0.06 | 0.72 | O 76% |
| 406.63 | A | 410.58 | 402.77 | 3.56 ± 0.06 | 0.80 | O 81% |
| 414.41 | A | 417.50 | 411.40 | 2.78 ± 0.04 | 0.61 | O 77% |
| 416.29 | A | 419.59 | 413.07 | 2.97 ± 0.04 | 0.65 | O 78% |
| 421.07 | A | 424.33 | 417.88 | 2.94 ± 0.04 | 0.64 | O 83% |
| 424.53 | A | 428.79 | 420.37 | 3.84 ± 0.05 | 0.83 | O 91% |
| 432.96 | A | 441.28 | 424.78 | 7.52 ± 0.12 | 1.59 | O 94% |
| 439.98 | A | 444.00 | 436.06 | 3.62 ± 0.05 | 0.75 | O 87% |
| 458.26 | A | 459.16 | 457.39 | 0.81 ± 0.01 | 0.16 | O 70%, Si 28% |
| 463.25 | A | 464.23 | 462.34 | 0.86 ± 0.01 | 0.17 | O 67%, Si 30% |
| 468.18 | A | 471.11 | 465.34 | 2.63 ± 0.03 | 0.51 | O 75%, Si 24% |
| 476.14 | A | 478.87 | 473.49 | 2.45 ± 0.04 | 0.47 | O 74%, Si 22% |
| 477.90 | A | 479.82 | 476.01 | 1.74 ± 0.03 | 0.33 | O 71%, Si 24% |
| 496.77 | A | 510.38 | 483.29 | 12.35 ± 0.26 | 2.27 | O 96% |
| 507.43 | A | 510.20 | 504.70 | 2.51 ± 0.05 | 0.45 | O 78%, Si 21% |
| 521.76 | A | 531.46 | 512.22 | 8.77 ± 0.15 | 1.54 | O 87% |
| 524.27 | A | 526.46 | 522.07 | 2.00 ± 0.05 | 0.35 | O 59%, Si 40% |
| 529.33 | A | 532.15 | 526.54 | 2.55 ± 0.06 | 0.44 | O 63%, Si 34% |
| 542.40 | A | 544.48 | 540.31 | 1.90 ± 0.06 | 0.32 | O 57%, Si 38% |
| 561.43 | A | 576.90 | 546.08 | 14.05 ± 0.30 | 2.29 | O 97% |
| 568.18 | A | 579.36 | 557.22 | 10.09 ± 0.15 | 1.62 | O 88% |
| 581.32 | A | 594.81 | 567.92 | 12.25 ± 0.27 | 1.93 | O 96% |
| 601.15 | A | 615.11 | 587.29 | 12.68 ± 0.27 | 1.93 | O 93% |
| 624.66 | A | 634.19 | 615.18 | 8.66 ± 0.19 | 1.27 | O 92% |
| 646.15 | A | 646.96 | 644.96 | 0.91 ± 0.20 | 0.13 | O 91% |
| 648.05 | A | 649.48 | 646.24 | 1.48 ± 0.21 | 0.21 | O 92% |
| 669.72 | A | 674.29 | 664.89 | 4.28 ± 0.23 | 0.58 | O 93% |
| 675.92 | A | 678.80 | 672.88 | 2.70 ± 0.14 | 0.37 | O 92% |
| 679.90 | A | 678.90 | 680.74 | -0.84 ± 0.06 | -0.11 | O 83% |
| 702.55 | A | 702.08 | 702.77 | -0.32 ± 0.11 | -0.04 | O 84% |
| 718.05 | A | 714.28 | 721.68 | -3.37 ± 0.03 | -0.43 | O 75%, Ti 22% |
| 748.43 | A | 753.93 | 742.73 | 5.10 ± 0.22 | 0.62 | O 84% |
| 760.46 | A | 760.60 | 759.72 | 0.40 ± 0.29 | 0.05 | O 81% |
| 769.10 | A | 771.99 | 765.65 | 2.89 ± 0.33 | 0.34 | O 83% |
| 775.34 | A | 777.71 | 772.63 | 2.31 ± 0.22 | 0.27 | O 84% |
| 785.63 | A | 786.56 | 784.17 | 1.09 ± 0.28 | 0.13 | O 87% |
| 798.61 | A | 800.27 | 795.96 | 1.97 ± 0.50 | 0.23 | O 86% |
| 803.58 | A | 806.20 | 800.82 | 2.45 ± 0.13 | 0.28 | O 87% |
| 806.66 | A | 809.36 | 803.26 | 2.78 ± 0.39 | 0.32 | O 89% |
| 812.99 | A | 820.14 | 805.84 | 6.52 ± 0.16 | 0.73 | O 70%, Si 30%; stretches Si–O |
| 821.99 | A | 824.88 | 818.76 | 2.79 ± 0.24 | 0.31 | O 82% |
| 843.31 | A | 850.34 | 836.25 | 6.42 ± 0.17 | 0.70 | O 78%, Si 21%; stretches Si–O |
| 845.36 | A | 847.42 | 843.11 | 1.97 ± 0.14 | 0.21 | O 84%; stretches Si–O |
| 856.42 | A | 864.26 | 848.58 | 7.15 ± 0.18 | 0.76 | O 76%, Si 22%; stretches Si–O |
| 862.31 | A | 870.46 | 854.17 | 7.42 ± 0.18 | 0.79 | O 87%; stretches Si–O |
| 872.58 | A | 878.24 | 866.78 | 5.22 ± 0.19 | 0.55 | O 89%; stretches Si–O |
| 879.96 | A | 884.34 | 875.39 | 4.08 ± 0.19 | 0.42 | O 84%; stretches Si–O |
| 881.13 | A | 882.05 | 879.95 | 0.96 ± 0.15 | 0.10 | O 83%, Si 16%; stretches Si–O |
| 891.86 | A | 894.38 | 889.11 | 2.40 ± 0.17 | 0.25 | O 76%, Si 23%; stretches Si–O |
| 991.88 | A | 995.70 | 987.65 | 3.67 ± 0.28 | 0.34 | O 52%, Si 47%; stretches Si–O |
| 1007.82 | A | 1011.19 | 1004.00 | 3.28 ± 0.29 | 0.30 | O 52%, Si 48%; stretches Si–O |
| 1022.58 | A | 1026.47 | 1018.22 | 3.76 ± 0.31 | 0.34 | O 52%, Si 48%; stretches Si–O |

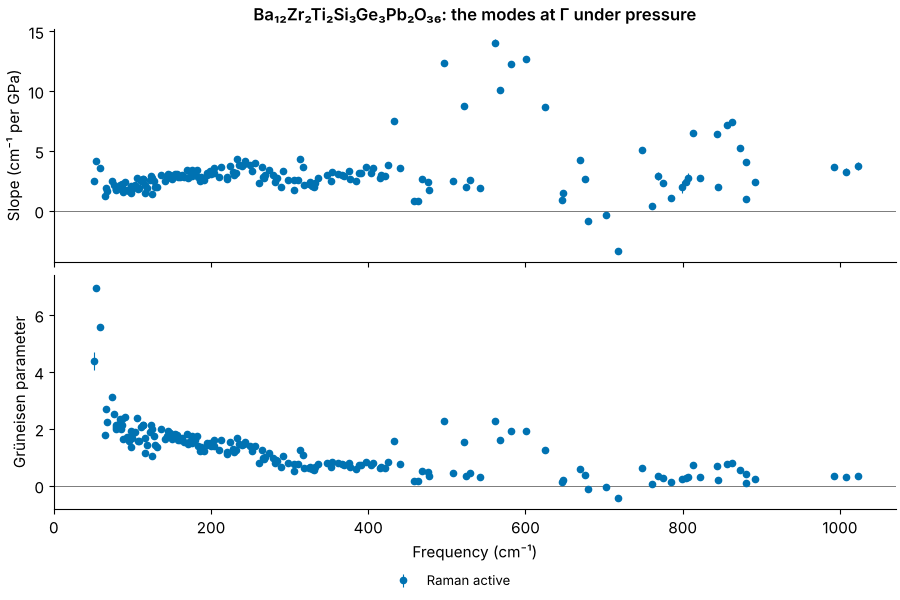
The slope with pressure (top) and the Grüneisen parameter (bottom) of each mode at Γ of polymorph F1 of Ba12Zr2Ti2Si3Ge3Pb2O36. An error bar is half the difference between the slopes from squeezing and from stretching.

The error bars are numerical, and rounded up. They leave out the functional's own error, which is usually the larger, and all effects of temperature.


```
Our DFT code, r²SCAN+rVV10, the forces in the squeezed cell: 60 atoms (P1 at rest), 3×3×3 k-points, 500 eV, 5 s (median of 361 runs) on one NVIDIA H100 GPU
Our DFT code, r²SCAN+rVV10, the forces in the stretched cell: 60 atoms (P1 at rest), 3×3×3 k-points, 500 eV, 5 s (median of 361 runs) on one NVIDIA H100 GPU
```

## Optical properties of Ba12Zr2Ti2Si3Ge3Pb2O36 in polymorph F1

Values are for ordering F1-1 (P1) alone. It stands for 100% of this polymorph's weight at 300 K, which includes any orderings that have no DFT of their own.

#### Set-up

The cell has 60 atoms, and these vectors in Å, which fix the axes x, y and z and all fractional coordinates: a₁ = (10.0231, -0.0142, 0.0021); a₂ = (3.2452, 9.6208, -0.0032); a₃ = (1.6236, 4.7528, 8.9498). The ground state is that of r²SCAN+rVV10 in VASP, at 600 eV on a 2×2×2 mesh, with 470 valence electrons.

```
       N       E                     dE             d eps       ncg     rms          rms(c)
DAV:   1    -0.968479881102E+03   -0.96848E+03   -0.16276E+01  8128   0.183E+01    0.494E+00
DAV:   2    -0.968367346290E+03    0.11253E+00   -0.13322E+00  9000   0.811E+00    0.383E+00
DAV:   3    -0.968324912328E+03    0.42434E-01   -0.21552E-01  9016   0.303E+00    0.233E+00
DAV:   4    -0.968323117908E+03    0.17944E-02   -0.13607E-01  8328   0.144E+00    0.586E-01
DAV:   5    -0.968318678395E+03    0.44395E-02   -0.52615E-02  8880   0.105E+00    0.361E-01
DAV:   6    -0.968318415539E+03    0.26286E-03   -0.40731E-03  8136   0.303E-01    0.129E-01
DAV:   7    -0.968318382418E+03    0.33122E-04   -0.94842E-04  8736   0.139E-01    0.759E-02
DAV:   8    -0.968318408953E+03   -0.26535E-04   -0.12635E-04  5688   0.599E-02    0.199E-02
DAV:   9    -0.968318403653E+03    0.53003E-05   -0.27334E-05  4008   0.523E-02
   1 F= -.96831840E+03 E0= -.96831840E+03  d E =-.111806E-19
```

Its density was then held while many empty bands were found on other meshes. ε₂ is the sum of the squared dipoles of all the vertical transitions at each energy, broadened by Gaussians of 0.1 eV, since tetrahedra need too much memory in so large a cell. This treats electrons and holes as independent, so it has no excitons, no local fields and no transitions that need a phonon. These are the optical run's main settings.

```
ENCUT = 600
NBANDS = 480
ISMEAR = 0
SIGMA = 0.1
METAGGA = R2SCAN
LUSE_VDW = True
BPARAM = 11.95
CPARAM = 0.0093
ICHARG = 11
LOPTICS = True
OMEGAMAX = 120
NEDOS = 12001
CSHIFT = 1e-06
```

#### Convergence

On the 1×2×2 mesh VASP's real part begins with the static tensor:

```
  frequency dependent      REAL DIELECTRIC FUNCTION (independent particle, no local field effects) density-density
     E(ev)        X           Y           Z
    0.000000    3.955191    3.960307    3.897489
```

On the 2×3×3 mesh VASP's real part begins with the static tensor:

```
  frequency dependent      REAL DIELECTRIC FUNCTION (independent particle, no local field effects) density-density
     E(ev)        X           Y           Z
    0.000000    3.927839    3.951183    3.892248
```

| Mesh | Distinct points | Bands | Complete to (eV) | Least direct gap (eV) | ε₁(0) along x | Along y | Along z | Mean |
| --- | --- | --- | --- | --- | --- | --- | --- | --- |
| 1×2×2 | 4 | 480 | 17.84 | 2.702 | 3.955 | 3.960 | 3.897 | 3.937 |
| 2×3×3 | 10 | 480 | 17.73 | 2.702 | 3.928 | 3.951 | 3.892 | 3.923 |

A run is complete up to its top band's lowest level, measured from the valence top. VASP rounds the number of bands up to suit its processors, so two meshes can have unlike numbers. The finer mesh is the one used from here on. As a check, the static limit was also summed directly from the dipoles at the mesh's points, as ε = 1 + (8π e²/V) Σ w r²/ΔE, where r² is the squared dipole as a mean over x, y and z, with e² = 14.400 eV Å, V = 863.59 Å³ and w each point's weight with its spins. That gives 3.923, against 3.924 from VASP. Up to 15 eV, where both runs are complete, this sum is 3.411 on the coarser mesh and 3.398 on the finer. The table shows how this sum and the oscillator strengths build up with the transitions' energy.

| Up to (eV) | ε₁(0) so far | Electrons' worth of strength |
| --- | --- | --- |
| 3 | 1.006 | 0.03 |
| 4 | 1.140 | 1.12 |
| 5 | 1.253 | 2.58 |
| 6 | 1.520 | 7.75 |
| 7 | 1.902 | 17.82 |
| 8 | 2.199 | 28.31 |
| 9 | 2.519 | 42.76 |
| 10 | 2.787 | 57.85 |
| 12 | 3.151 | 84.99 |
| 14 | 3.343 | 104.91 |
| 16 | 3.452 | 120.31 |
| 18 | 3.621 | 151.19 |
| 20 | 3.813 | 194.39 |
| 22 | 3.861 | 207.42 |
| 24 | 3.885 | 215.17 |
| 26 | 3.892 | 218.15 |
| 28 | 3.898 | 220.89 |
| 30 | 3.901 | 222.31 |
| all | 3.923 | 239.81 |

A complete set of bands would give about the cell's 470 electrons, so 230 are missing, all in transitions above 17.73 eV. One electron's strength at the energy ΔE adds (4π e² ħ²/mV)/ΔE² = 1.60 eV²/ΔE² to the static permittivity. So the permittivity here is too low, by at most 230 × 1.60/17.73² = 1.17, and by less as far as those transitions lie higher.

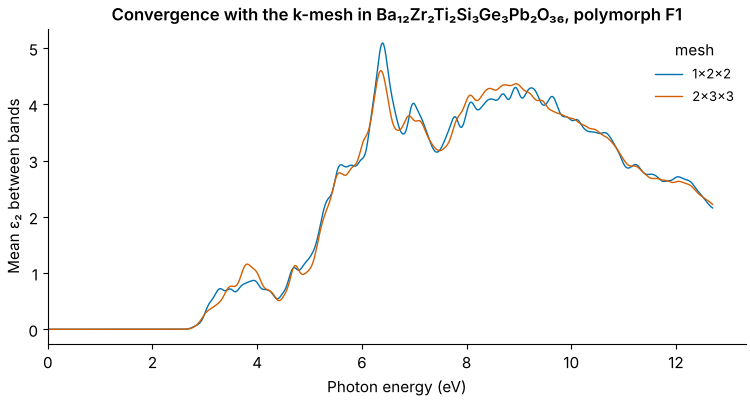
The mean ε₂ of transitions between bands on each k-mesh, as calculated, with no shift and no further smoothing.

#### The gap

The band edges were sought on the finer mesh and in a further run at the held density, at Γ and at the band edges' own points. These are VASP's levels in eV round the gap, where the edges and the least direct gap lie.

```
 k-point     2 :      -0.3333   -0.3333    0.3333
  band No.  band energies     occupation
    234       4.1848      2.00000
    235       4.3082      2.00000
    236       7.1012      0.00000
    237       7.1377      0.00000
 k-point     1 :       0.0000    0.0000    0.0000
  band No.  band energies     occupation
    234       4.2050      2.00000
    235       4.2940      2.00000
    236       6.9956      0.00000
    237       7.2258      0.00000
```

So r²SCAN+rVV10 has the valence top at (-0.333, -0.333, 0.333) and the conduction bottom at Γ, and its gap is 6.9956 − 4.3082 = 2.687 eV. The least direct gap is 2.702 eV, at Γ.

A semilocal functional tends to make gaps too narrow, so the levels were calculated again in the hybrid HSE06. A gap needs fewer k-points than a spectrum does. It was run at 500 eV on a 2×2×2 mesh, with the band edges' own points added at no weight where the mesh lacks them. r²SCAN was run first with the same settings and no rVV10, to give the starting orbitals and a gap to compare with.

```
 k-point     9 :      -0.3333   -0.3333    0.3333
  band No.  band energies     occupation
    234       4.2046      2.00000
    235       4.3272      2.00000
    236       7.1200      0.00000
    237       7.1558      0.00000
 k-point     1 :       0.0000    0.0000    0.0000
  band No.  band energies     occupation
    234       4.2249      2.00000
    235       4.3134      2.00000
    236       7.0159      0.00000
    237       7.2437      0.00000
```

Its gap is 7.0159 − 4.3272 = 2.689 eV, and its least direct gap among these few points 2.703 eV. The hybrid then took these settings and cycles.

```
ENCUT = 500
NBANDS = 256
GGA = PE
LHFCALC = True
HFSCREEN = 0.20787
PRECFOCK = Fast
```

```
       N       E                     dE             d eps       ncg     rms          rms(c)
DAV:   1    -0.550445015669E+03   -0.55045E+03   -0.17829E+01  8048   0.330E+01    0.655E+00
DAV:   2    -0.550534391007E+03   -0.89375E-01   -0.13367E+00  8464   0.651E+00    0.424E+00
DAV:   3    -0.550495023981E+03    0.39367E-01   -0.19413E-01  8624   0.371E+00    0.323E+00
DAV:   4    -0.550489016066E+03    0.60079E-02   -0.55868E-02  8320   0.188E+00    0.246E+00
DAV:   5    -0.550487193456E+03    0.18226E-02   -0.14157E-02  7072   0.955E-01    0.185E+00
DAV:   6    -0.550486937830E+03    0.25563E-03   -0.48280E-03  4736   0.558E-01    0.139E+00
DAV:   7    -0.550487170993E+03   -0.23316E-03   -0.25645E-03  4256   0.349E-01
   1 F= -.55048717E+03 E0= -.55048717E+03  d E =-.815323E-47
```

These are its levels at every point that was run.

```
 k-point     1 :       0.0000    0.0000    0.0000
  band No.  band energies     occupation
    234       3.4325      2.00000
    235       3.5314      2.00000
    236       7.2567      0.00000
    237       7.5280      0.00000
 k-point     2 :       0.5000    0.0000    0.0000
  band No.  band energies     occupation
    234       3.3537      2.00000
    235       3.3844      2.00000
    236       7.3674      0.00000
    237       7.3996      0.00000
 k-point     3 :       0.0000    0.5000    0.0000
  band No.  band energies     occupation
    234       3.4234      2.00000
    235       3.4754      2.00000
    236       7.4036      0.00000
    237       7.4363      0.00000
 k-point     4 :       0.5000    0.5000    0.0000
  band No.  band energies     occupation
    234       3.4246      2.00000
    235       3.5359      2.00000
    236       7.3762      0.00000
    237       7.4180      0.00000
 k-point     5 :       0.0000    0.0000    0.5000
  band No.  band energies     occupation
    234       3.4207      2.00000
    235       3.5393      2.00000
    236       7.3101      0.00000
    237       7.5300      0.00000
 k-point     6 :       0.5000    0.0000    0.5000
  band No.  band energies     occupation
    234       3.3826      2.00000
    235       3.4288      2.00000
    236       7.3634      0.00000
    237       7.3948      0.00000
 k-point     7 :       0.0000    0.5000    0.5000
  band No.  band energies     occupation
    234       3.4167      2.00000
    235       3.4561      2.00000
    236       7.3951      0.00000
    237       7.4479      0.00000
 k-point     8 :       0.5000    0.5000    0.5000
  band No.  band energies     occupation
    234       3.4213      2.00000
    235       3.5350      2.00000
    236       7.3718      0.00000
    237       7.4291      0.00000
 k-point     9 :      -0.3333   -0.3333    0.3333
  band No.  band energies     occupation
    234       3.4151      2.00000
    235       3.5422      2.00000
    236       7.3854      0.00000
    237       7.4247      0.00000
```

The valence top lies at (-0.333, -0.333, 0.333) and the conduction bottom at Γ, so the gap is 7.2567 − 3.5422 = 3.715 eV. Among these points the least direct gap is 3.725 eV, at Γ. At the same settings the hybrid thus changes the gap by +1.026 eV. Those settings, with no rVV10, a lower cutoff and fewer points, take the gap from r²SCAN+rVV10's 2.687 to 2.689 eV, which no error bar here covers. Against the gap of the spectrum's own bands, HSE06's lies 3.7145 − 2.6874 = 1.0271 eV higher. Moving all their empty levels up by that puts their least direct gap at 2.702 + 1.027 = 3.73 eV.

For an error bar both were run again on a 1×1×1 mesh. First r²SCAN, then HSE06:

```
 k-point     2 :      -0.3333   -0.3333    0.3333
  band No.  band energies     occupation
    234       4.2115      2.00000
    235       4.3336      2.00000
    236       7.1265      0.00000
    237       7.1619      0.00000
 k-point     1 :       0.0000    0.0000    0.0000
  band No.  band energies     occupation
    234       4.2316      2.00000
    235       4.3197      2.00000
    236       7.0220      0.00000
    237       7.2502      0.00000
```

```
 k-point     2 :      -0.3333   -0.3333    0.3333
  band No.  band energies     occupation
    234       3.4234      2.00000
    235       3.5496      2.00000
    236       7.3879      0.00000
    237       7.4248      0.00000
 k-point     1 :       0.0000    0.0000    0.0000
  band No.  band energies     occupation
    234       3.4303      2.00000
    235       3.5306      2.00000
    236       7.2755      0.00000
    237       7.5407      0.00000
```

Here the gaps are 7.0220 − 4.3336 = 2.688 eV and 7.2755 − 3.5496 = 3.726 eV, so the hybrid's change is +1.038 eV. HSE06's gaps on the two meshes differ by |3.7145 − 3.7259| = 0.0114 eV.

Spin–orbit coupling was left out, since no p, d or f shell of arsenic or a heavier element makes up 5% of either band edge.

#### Which transitions are allowed

A transition's oscillator strength along an axis is f = ΔE |r|² / (ħ²/2m), with r the dipole between its two states, read from VASP's file WAVEDER. It is added up over degenerate levels, for one spin. ħ²/2m is 3.810 eV Å². Here and below, physical constants are CODATA's. V1 is the highest filled band and C1 the lowest empty one. Here a transition counts as allowed if f reaches 0.05 along some axis, as forbidden if it stays under 0.001, and as weak in between. These are the lowest at the points of the further run, among those from at most the 11 highest filled bands to at most the 7 lowest empty ones, with r²SCAN+rVV10's own energies.

At Γ:

| ΔE (eV) | From | To | r² along x, y, z (Å²) | f along x | f along y | f along z | Kind |
| --- | --- | --- | --- | --- | --- | --- | --- |
| 2.702 | V1 (O p 97%) | C1 (Pb s 40% and O p 37%) | 0.0002, 0.0015, 0.0004 | 0.0001 | 0.0011 | 0.0003 | weak |
| 2.791 | V2 (O p 97%) | C1 (Pb s 40% and O p 37%) | 0.0198, 0.0173, 0.0003 | 0.0145 | 0.0126 | 0.0002 | weak |
| 2.816 | V3 (O p 97%) | C1 (Pb s 40% and O p 37%) | 0.0039, 0.0028, 0.0000 | 0.0029 | 0.0021 | 0.0000 | weak |
| 2.874 | V4 (O p 97%) | C1 (Pb s 40% and O p 37%) | 0.0120, 0.0001, 0.0004 | 0.0091 | 0.0000 | 0.0003 | weak |
| 2.921 | V5 (O p 97%) | C1 (Pb s 40% and O p 37%) | 0.0030, 0.0032, 0.0022 | 0.0023 | 0.0024 | 0.0017 | weak |
| 2.932 | V1 (O p 97%) | C2 (Pb s 38%, O p 37% and Ti d 11%) | 0.0003, 0.0002, 0.0006 | 0.0002 | 0.0002 | 0.0005 | forbidden |
| 3.021 | V2 (O p 97%) | C2 (Pb s 38%, O p 37% and Ti d 11%) | 0.0000, 0.0000, 0.0035 | 0.0000 | 0.0000 | 0.0028 | weak |
| 3.041 | V6 (O p 91%) | C1 (Pb s 40% and O p 37%) | 0.0002, 0.0002, 0.1451 | 0.0001 | 0.0002 | 0.1158 | allowed |
| 3.046 | V3 (O p 97%) | C2 (Pb s 38%, O p 37% and Ti d 11%) | 0.0004, 0.0000, 0.0001 | 0.0003 | 0.0000 | 0.0001 | forbidden |
| 3.104 | V4 (O p 97%) | C2 (Pb s 38%, O p 37% and Ti d 11%) | 0.0013, 0.0006, 0.0131 | 0.0011 | 0.0005 | 0.0107 | weak |
| 3.113 | V7 (O p 95%) | C1 (Pb s 40% and O p 37%) | 0.0392, 0.0017, 0.0002 | 0.0321 | 0.0014 | 0.0001 | weak |
| 3.139 | V8 (O p 92%) | C1 (Pb s 40% and O p 37%) | 0.0007, 0.0027, 0.0369 | 0.0006 | 0.0023 | 0.0304 | weak |

At (-0.333, -0.333, 0.333):

| ΔE (eV) | From | To | r² along x, y, z (Å²) | f along x | f along y | f along z | Kind |
| --- | --- | --- | --- | --- | --- | --- | --- |
| 2.793 | V1 (O p 97%) | C1 (Pb s 38% and O p 37%) | 0.0014, 0.0004, 0.0016 | 0.0010 | 0.0003 | 0.0011 | weak |
| 2.829 | V1 (O p 97%) | C2 (Pb s 40% and O p 38%) | 0.0044, 0.0050, 0.0046 | 0.0033 | 0.0037 | 0.0034 | weak |
| 2.916 | V2 (O p 97%) | C1 (Pb s 38% and O p 37%) | 0.0064, 0.0037, 0.0029 | 0.0049 | 0.0028 | 0.0022 | weak |
| 2.953 | V2 (O p 97%) | C2 (Pb s 40% and O p 38%) | 0.0133, 0.0015, 0.0106 | 0.0103 | 0.0012 | 0.0083 | weak |
| 2.957 | V3 (O p 97%) | C1 (Pb s 38% and O p 37%) | 0.0052, 0.0253, 0.0101 | 0.0040 | 0.0197 | 0.0078 | weak |
| 2.993 | V3 (O p 97%) | C2 (Pb s 40% and O p 38%) | 0.0048, 0.0021, 0.0340 | 0.0038 | 0.0016 | 0.0267 | weak |
| 3.025 | V4 (O p 97%) | C1 (Pb s 38% and O p 37%) | 0.0002, 0.0012, 0.0007 | 0.0001 | 0.0009 | 0.0005 | forbidden |
| 3.061 | V4 (O p 97%) | C2 (Pb s 40% and O p 38%) | 0.0164, 0.0360, 0.0021 | 0.0132 | 0.0289 | 0.0016 | weak |
| 3.064 | V5 (O p 97%) | C1 (Pb s 38% and O p 37%) | 0.0147, 0.0167, 0.0014 | 0.0118 | 0.0134 | 0.0011 | weak |
| 3.099 | V6 (O p 96%) | C1 (Pb s 38% and O p 37%) | 0.0190, 0.0000, 0.0024 | 0.0154 | 0.0000 | 0.0020 | weak |
| 3.100 | V5 (O p 97%) | C2 (Pb s 40% and O p 38%) | 0.0022, 0.0033, 0.0079 | 0.0018 | 0.0027 | 0.0064 | weak |
| 3.135 | V6 (O p 96%) | C2 (Pb s 40% and O p 38%) | 0.0015, 0.0005, 0.0063 | 0.0012 | 0.0004 | 0.0052 | weak |

The lowest transition, at Γ, goes from O p 97% to Pb s 40% and O p 37%. It is weak, with f = 0.001 along y. The lowest allowed one at the points listed lies 0.339 eV higher, at Γ.

#### The spectrum

These are rows of VASP's imaginary part, every 0.1 eV and then every 0.5, on the 2×3×3 mesh, from just under the gap, before any shift.

```
  frequency dependent IMAGINARY DIELECTRIC FUNCTION (independent particle, no local field effects) density-density
     E(ev)      X         Y         Z
    2.500000    0.000004    0.000015    0.000008
    2.600000    0.000362    0.000700    0.000451
    2.700000    0.007491    0.010521    0.007670
    2.800000    0.044889    0.047128    0.046950
    2.900000    0.154945    0.114558    0.136928
    3.000000    0.291246    0.258507    0.263946
    3.100000    0.391091    0.357222    0.325271
    3.200000    0.454629    0.462812    0.337180
    3.300000    0.468628    0.515906    0.521195
    3.400000    0.677226    0.589598    0.746669
    3.500000    0.931700    0.645784    0.723088
    3.600000    0.930602    0.633468    0.759887
    3.700000    1.133850    0.765072    1.037972
    3.800000    1.339521    0.896368    1.213524
    3.900000    1.477102    0.866796    0.983414
    4.000000    1.391302    0.821841    0.799473
    4.100000    0.903172    0.761487    0.708500
    4.200000    0.569680    0.873244    0.647905
    4.300000    0.505843    0.745350    0.635809
    4.400000    0.457700    0.621506    0.488982
    4.500000    0.577212    0.748353    0.434256
    4.600000    0.788337    1.037440    0.537534
    4.700000    1.001797    1.615202    0.725007
    4.800000    0.962590    1.319683    0.844541
    4.900000    1.035126    1.008838    0.915407
    5.000000    1.166980    0.993617    1.030785
    5.100000    1.332314    1.333557    1.214100
    5.200000    1.705785    2.042372    1.410802
    5.300000    2.074499    2.491108    1.637616
    5.400000    2.463243    2.662422    1.849846
    5.500000    2.868355    2.991505    2.167582
    5.600000    2.997569    2.965471    2.338467
    5.700000    2.968739    2.787602    2.447475
    5.800000    3.135823    2.580966    2.895753
    5.900000    3.172876    2.786722    2.943345
    6.000000    3.500771    3.194483    3.106234
    6.100000    3.533859    3.671435    3.238744
    6.200000    3.734533    3.952639    3.967194
    6.300000    4.158036    4.358766    4.835801
    6.400000    3.957139    4.848595    4.826521
    6.500000    3.778886    4.326510    4.133753
    6.600000    3.584554    3.827486    3.505053
    6.700000    3.313633    3.930102    3.364969
    6.800000    3.097739    4.131829    3.756072
    6.900000    3.164433    4.137820    4.068438
    7.000000    3.220738    3.799233    4.127704
    7.100000    3.359506    3.772867    4.029873
    7.200000    3.359236    3.493402    3.782864
    7.300000    3.398040    3.143049    3.514755
    7.400000    3.203557    3.041032    3.425356
    7.500000    3.092563    3.014939    3.400124
    7.600000    3.159002    3.074841    3.488864
    7.700000    3.367677    3.269348    3.647159
    7.800000    3.518062    3.633915    3.977331
    7.900000    3.591405    3.901760    4.059647
    8.000000    3.790065    4.253648    4.164520
    8.100000    3.980619    4.243498    4.219339
    8.200000    3.921290    4.001279    4.263141
    8.300000    3.958317    4.233960    4.306363
    8.400000    4.146665    4.362872    4.312649
    8.500000    4.209711    4.279584    4.328657
    8.600000    4.190261    4.310404    4.332253
    8.700000    4.313034    4.435915    4.316997
    8.800000    4.278230    4.509925    4.203936
    8.900000    4.251677    4.506597    4.285722
    9.000000    4.271273    4.413165    4.327816
    9.100000    4.136330    4.344078    4.220050
    9.200000    4.047260    4.284533    4.270569
    9.300000    4.045765    4.188043    4.087218
    9.400000    4.079369    4.087312    4.041881
    9.500000    4.066696    4.045675    3.929904
    9.600000    4.040808    4.004230    3.662827
    9.700000    3.963600    3.851886    3.771075
    9.800000    3.797678    3.695547    3.975810
    9.900000    3.828403    3.586234    3.894843
   10.000000    3.926142    3.551425    3.768128
   10.100000    3.857635    3.559422    3.734922
   10.200000    3.694957    3.593612    3.654550
   10.300000    3.584749    3.529994    3.693451
   10.400000    3.518106    3.461193    3.718420
   10.500000    3.610879    3.419963    3.543955
   10.600000    3.590241    3.407593    3.343475
   10.700000    3.482573    3.404583    3.301169
   10.800000    3.283760    3.331767    3.278114
   10.900000    3.090259    3.179896    3.240770
   11.000000    3.008219    2.971982    3.080391
   11.100000    2.964278    2.829387    2.960277
   11.200000    2.980010    2.804517    2.924459
   11.300000    2.938264    2.761941    2.861352
   11.400000    2.846612    2.669587    2.786438
   11.500000    2.785269    2.627110    2.689563
   11.600000    2.719717    2.692717    2.633616
   11.700000    2.699217    2.663001    2.634240
   11.800000    2.720519    2.622503    2.595236
   11.900000    2.708099    2.615814    2.527406
   12.000000    2.692554    2.667853    2.497081
   12.100000    2.755378    2.676957    2.444710
   12.200000    2.727953    2.626412    2.415761
   12.300000    2.659408    2.611971    2.352505
   12.400000    2.565954    2.486374    2.275781
   12.500000    2.439082    2.409419    2.230183
   12.600000    2.316460    2.362713    2.193489
   12.700000    2.228758    2.316272    2.123220
   13.000000    1.985801    1.884096    1.890940
   13.500000    1.550360    1.500146    1.437275
   14.000000    1.353738    1.293794    1.274083
   14.500000    1.199582    1.148950    1.200092
   15.000000    1.348311    1.352624    1.269982
   15.500000    1.530519    1.260714    1.223031
   16.000000    1.447228    1.415236    1.242352
   16.500000    1.712192    1.662580    1.751148
   17.000000    2.113454    2.305512    2.341215
   17.500000    2.725520    2.740292    3.106521
```

Every transition under 30 eV was moved up by the 1.027 eV that brings the gap to HSE06's, with its dipole kept, and ε₁ was found again. That takes the mean static permittivity from 3.92 to 3.60, with principal values from 3.57 to 3.66.

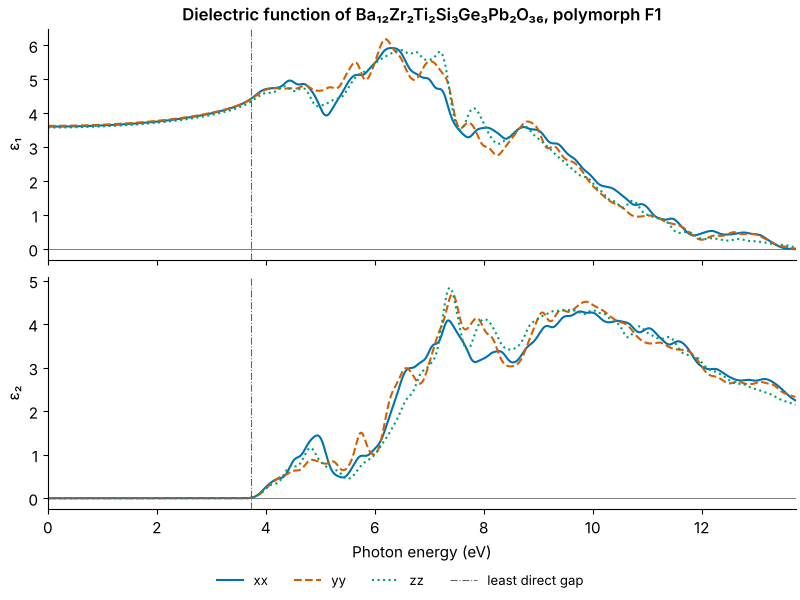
The real (top) and imaginary (bottom) diagonal parts of the dielectric tensor from independent transitions in r²SCAN+rVV10, moved up by 1.03 eV to HSE06's gap, smoothed by 0.05 eV.

The table gives the tensor that results, in the axes above, each value as a mean over 0.02 eV. The complex index is n + ik = √ε, the absorption coefficient is α = 4πk/λ, and the reflectance face on is |(√ε − 1)/(√ε + 1)|². In the table n, k and α are those of the mean of the tensor's diagonal, and R is the mean over its three principal polarisations.

| Energy (eV) | ε₁ xx | ε₁ yy | ε₁ zz | ε₁ xy | ε₁ xz | ε₁ yz | ε₂ xx | ε₂ yy | ε₂ zz | ε₂ xy | ε₂ xz | ε₂ yz | n | k | α (1/µm) | R (%) |
| --- | --- | --- | --- | --- | --- | --- | --- | --- | --- | --- | --- | --- | --- | --- | --- | --- |
| 0.0 | 3.61 | 3.63 | 3.58 | -0.04 | 0.00 | -0.01 | 0.00 | 0.00 | 0.00 | 0.00 | 0.00 | 0.00 | 1.899 | 0.000 | 0.00 | 9.6 |
| 0.5 | 3.61 | 3.64 | 3.59 | -0.04 | 0.00 | -0.01 | 0.00 | 0.00 | 0.00 | 0.00 | 0.00 | 0.00 | 1.901 | 0.000 | 0.00 | 9.6 |
| 1.0 | 3.64 | 3.66 | 3.61 | -0.04 | 0.00 | -0.01 | 0.00 | 0.00 | 0.00 | 0.00 | 0.00 | 0.00 | 1.907 | 0.000 | 0.00 | 9.7 |
| 1.5 | 3.69 | 3.71 | 3.66 | -0.04 | 0.00 | -0.01 | 0.00 | 0.00 | 0.00 | 0.00 | 0.00 | 0.00 | 1.919 | 0.000 | 0.00 | 9.9 |
| 2.0 | 3.75 | 3.78 | 3.72 | -0.04 | 0.00 | -0.01 | 0.00 | 0.00 | 0.00 | 0.00 | 0.00 | 0.00 | 1.936 | 0.000 | 0.00 | 10.2 |
| 2.5 | 3.85 | 3.87 | 3.81 | -0.04 | 0.00 | -0.01 | 0.00 | 0.00 | 0.00 | 0.00 | 0.00 | 0.00 | 1.961 | 0.000 | 0.00 | 10.5 |
| 2.8 | 3.93 | 3.95 | 3.89 | -0.04 | 0.00 | 0.00 | 0.00 | 0.00 | 0.00 | 0.00 | 0.00 | 0.00 | 1.981 | 0.000 | 0.00 | 10.8 |
| 2.9 | 3.96 | 3.98 | 3.92 | -0.04 | 0.00 | 0.00 | 0.00 | 0.00 | 0.00 | 0.00 | 0.00 | 0.00 | 1.988 | 0.000 | 0.00 | 10.9 |
| 3.0 | 4.00 | 4.01 | 3.95 | -0.04 | 0.00 | 0.00 | 0.00 | 0.00 | 0.00 | 0.00 | 0.00 | 0.00 | 1.997 | 0.000 | 0.00 | 11.1 |
| 3.1 | 4.03 | 4.05 | 3.98 | -0.04 | 0.00 | 0.00 | 0.00 | 0.00 | 0.00 | 0.00 | 0.00 | 0.00 | 2.006 | 0.000 | 0.00 | 11.2 |
| 3.2 | 4.08 | 4.09 | 4.02 | -0.03 | 0.00 | 0.00 | 0.00 | 0.00 | 0.00 | 0.00 | 0.00 | 0.00 | 2.015 | 0.000 | 0.00 | 11.3 |
| 3.3 | 4.12 | 4.13 | 4.06 | -0.03 | 0.00 | 0.00 | 0.00 | 0.00 | 0.00 | 0.00 | 0.00 | 0.00 | 2.026 | 0.000 | 0.00 | 11.5 |
| 3.4 | 4.17 | 4.18 | 4.11 | -0.03 | 0.00 | 0.00 | 0.00 | 0.00 | 0.00 | 0.00 | 0.00 | 0.00 | 2.038 | 0.000 | 0.00 | 11.7 |
| 3.5 | 4.23 | 4.24 | 4.16 | -0.02 | 0.00 | 0.00 | 0.00 | 0.00 | 0.00 | 0.00 | 0.00 | 0.00 | 2.052 | 0.000 | 0.00 | 11.9 |
| 3.6 | 4.30 | 4.30 | 4.23 | -0.02 | 0.00 | 0.00 | 0.00 | 0.00 | 0.00 | 0.00 | 0.00 | 0.00 | 2.068 | 0.000 | 0.00 | 12.1 |
| 3.7 | 4.39 | 4.39 | 4.31 | -0.01 | 0.00 | 0.00 | 0.00 | 0.00 | 0.00 | 0.00 | 0.00 | 0.00 | 2.089 | 0.000 | 0.00 | 12.4 |
| 3.8 | 4.51 | 4.49 | 4.42 | 0.00 | 0.00 | 0.00 | 0.03 | 0.03 | 0.03 | -0.01 | 0.00 | 0.01 | 2.116 | 0.008 | 0.29 | 12.8 |
| 3.9 | 4.65 | 4.60 | 4.53 | 0.04 | 0.00 | 0.01 | 0.12 | 0.09 | 0.11 | 0.00 | 0.01 | 0.01 | 2.144 | 0.024 | 0.97 | 13.2 |
| 4.0 | 4.72 | 4.71 | 4.61 | 0.07 | -0.01 | 0.01 | 0.26 | 0.22 | 0.23 | 0.05 | 0.00 | 0.02 | 2.163 | 0.054 | 2.21 | 13.6 |
| 4.1 | 4.74 | 4.72 | 4.60 | 0.05 | -0.01 | -0.02 | 0.37 | 0.34 | 0.32 | 0.11 | -0.02 | 0.02 | 2.166 | 0.079 | 3.27 | 13.6 |
| 4.2 | 4.74 | 4.75 | 4.66 | 0.02 | 0.00 | -0.01 | 0.45 | 0.44 | 0.32 | 0.13 | -0.02 | -0.01 | 2.173 | 0.093 | 3.94 | 13.8 |
| 4.3 | 4.79 | 4.71 | 4.81 | -0.01 | 0.01 | 0.02 | 0.46 | 0.51 | 0.46 | 0.12 | -0.01 | 0.00 | 2.187 | 0.109 | 4.75 | 14.0 |
| 4.4 | 4.97 | 4.74 | 4.77 | 0.03 | -0.01 | 0.03 | 0.59 | 0.55 | 0.70 | 0.13 | -0.01 | 0.02 | 2.202 | 0.140 | 6.23 | 14.3 |
| 4.5 | 4.94 | 4.73 | 4.63 | 0.02 | -0.02 | 0.02 | 0.89 | 0.64 | 0.75 | 0.23 | -0.03 | 0.05 | 2.190 | 0.173 | 7.88 | 14.2 |
| 4.6 | 4.82 | 4.73 | 4.70 | -0.04 | 0.02 | 0.00 | 0.93 | 0.63 | 0.73 | 0.22 | -0.06 | 0.04 | 2.186 | 0.175 | 8.14 | 14.1 |
| 4.7 | 4.89 | 4.84 | 4.77 | 0.00 | 0.05 | 0.01 | 1.07 | 0.71 | 0.94 | 0.30 | 0.00 | 0.05 | 2.209 | 0.205 | 9.79 | 14.6 |
| 4.8 | 4.75 | 4.77 | 4.54 | -0.17 | -0.01 | -0.02 | 1.31 | 0.89 | 1.20 | 0.43 | 0.03 | 0.09 | 2.181 | 0.261 | 12.69 | 14.5 |
| 4.9 | 4.53 | 4.67 | 4.20 | -0.33 | -0.04 | -0.08 | 1.43 | 0.87 | 1.07 | 0.36 | -0.06 | 0.06 | 2.130 | 0.263 | 13.09 | 13.7 |
| 5.0 | 4.16 | 4.66 | 4.21 | -0.42 | 0.05 | -0.06 | 1.45 | 0.84 | 0.83 | 0.30 | -0.07 | 0.01 | 2.099 | 0.248 | 12.55 | 13.3 |
| 5.1 | 3.87 | 4.71 | 4.27 | -0.55 | 0.05 | -0.04 | 1.04 | 0.77 | 0.74 | 0.22 | -0.03 | 0.01 | 2.080 | 0.205 | 10.57 | 12.7 |
| 5.2 | 4.06 | 4.79 | 4.36 | -0.62 | 0.06 | -0.04 | 0.63 | 0.86 | 0.65 | 0.02 | -0.03 | 0.04 | 2.106 | 0.170 | 8.95 | 12.9 |
| 5.3 | 4.35 | 4.69 | 4.43 | -0.54 | 0.06 | -0.08 | 0.52 | 0.80 | 0.66 | -0.14 | -0.01 | 0.04 | 2.125 | 0.155 | 8.33 | 13.1 |
| 5.4 | 4.58 | 4.89 | 4.45 | -0.45 | 0.07 | -0.09 | 0.46 | 0.61 | 0.53 | -0.16 | 0.00 | 0.01 | 2.158 | 0.124 | 6.80 | 13.6 |
| 5.5 | 4.90 | 5.21 | 4.71 | -0.48 | 0.06 | -0.09 | 0.52 | 0.69 | 0.42 | -0.22 | 0.02 | -0.02 | 2.227 | 0.123 | 6.83 | 14.5 |
| 5.6 | 5.10 | 5.49 | 4.97 | -0.47 | 0.04 | -0.06 | 0.73 | 0.92 | 0.50 | -0.36 | 0.03 | -0.05 | 2.283 | 0.157 | 8.92 | 15.4 |
| 5.7 | 5.14 | 5.49 | 5.15 | -0.30 | 0.04 | -0.03 | 0.96 | 1.50 | 0.67 | -0.61 | 0.02 | -0.04 | 2.305 | 0.227 | 13.10 | 16.1 |
| 5.8 | 5.11 | 4.92 | 5.21 | 0.11 | 0.03 | -0.01 | 0.97 | 1.47 | 0.82 | -0.49 | 0.02 | 0.00 | 2.267 | 0.240 | 14.09 | 15.6 |
| 5.9 | 5.31 | 5.07 | 5.30 | 0.11 | 0.05 | -0.05 | 0.99 | 1.05 | 0.89 | -0.20 | 0.01 | 0.02 | 2.296 | 0.213 | 12.72 | 15.8 |
| 6.0 | 5.47 | 5.46 | 5.45 | 0.00 | 0.06 | -0.07 | 1.14 | 0.98 | 0.99 | -0.09 | 0.03 | -0.01 | 2.348 | 0.221 | 13.42 | 16.6 |
| 6.1 | 5.68 | 5.99 | 5.59 | -0.12 | 0.02 | -0.04 | 1.27 | 1.19 | 1.18 | -0.16 | 0.04 | 0.00 | 2.412 | 0.251 | 15.53 | 17.6 |
| 6.2 | 5.90 | 6.25 | 5.67 | 0.01 | 0.04 | -0.10 | 1.61 | 1.86 | 1.36 | -0.27 | 0.01 | 0.03 | 2.460 | 0.328 | 20.60 | 18.5 |
| 6.3 | 5.93 | 5.99 | 5.77 | 0.14 | 0.05 | -0.12 | 1.98 | 2.41 | 1.56 | -0.12 | 0.01 | -0.06 | 2.461 | 0.403 | 25.74 | 18.9 |
| 6.4 | 5.92 | 5.78 | 5.82 | 0.13 | 0.08 | -0.03 | 2.34 | 2.60 | 1.79 | 0.01 | 0.02 | -0.08 | 2.459 | 0.455 | 29.55 | 19.2 |
| 6.5 | 5.77 | 5.60 | 5.89 | 0.00 | 0.10 | -0.03 | 2.77 | 2.92 | 2.07 | 0.21 | 0.06 | 0.02 | 2.456 | 0.527 | 34.69 | 19.7 |
| 6.6 | 5.40 | 5.17 | 5.75 | -0.27 | 0.10 | -0.14 | 3.00 | 3.02 | 2.33 | 0.08 | 0.12 | 0.01 | 2.404 | 0.579 | 38.72 | 19.4 |
| 6.7 | 5.20 | 4.96 | 5.78 | -0.12 | 0.01 | -0.15 | 2.98 | 2.84 | 2.40 | -0.04 | 0.18 | -0.09 | 2.376 | 0.576 | 39.14 | 19.0 |
| 6.8 | 5.14 | 5.04 | 5.82 | -0.21 | -0.07 | -0.11 | 3.10 | 2.61 | 2.79 | 0.15 | 0.13 | -0.15 | 2.384 | 0.594 | 40.94 | 19.2 |
| 6.9 | 5.02 | 5.40 | 5.56 | -0.39 | -0.09 | -0.07 | 3.15 | 2.69 | 2.94 | 0.03 | 0.05 | -0.15 | 2.388 | 0.613 | 42.87 | 19.4 |
| 7.0 | 5.06 | 5.55 | 5.58 | -0.39 | -0.05 | -0.06 | 3.38 | 3.10 | 3.05 | -0.08 | 0.00 | -0.17 | 2.414 | 0.658 | 46.65 | 20.1 |
| 7.1 | 4.72 | 5.50 | 5.62 | -0.47 | 0.01 | -0.01 | 3.57 | 3.53 | 3.18 | -0.12 | -0.01 | -0.24 | 2.406 | 0.712 | 51.24 | 20.6 |
| 7.2 | 4.75 | 5.25 | 5.91 | -0.59 | 0.03 | 0.12 | 3.58 | 3.90 | 3.70 | -0.35 | 0.07 | -0.22 | 2.427 | 0.768 | 56.02 | 21.3 |
| 7.3 | 4.50 | 5.12 | 5.47 | -0.42 | -0.03 | 0.18 | 4.10 | 4.19 | 4.65 | -0.68 | 0.07 | -0.11 | 2.414 | 0.893 | 66.07 | 22.4 |
| 7.4 | 3.87 | 4.56 | 4.33 | -0.01 | -0.03 | 0.14 | 4.06 | 4.78 | 4.94 | -0.80 | 0.03 | 0.00 | 2.292 | 1.002 | 75.13 | 22.5 |
| 7.5 | 3.59 | 3.63 | 3.57 | 0.30 | -0.01 | 0.05 | 3.83 | 4.54 | 4.33 | -0.53 | 0.06 | -0.02 | 2.139 | 0.989 | 75.20 | 21.1 |
| 7.6 | 3.41 | 3.53 | 3.48 | 0.31 | -0.06 | 0.07 | 3.63 | 3.90 | 3.66 | -0.22 | 0.05 | -0.04 | 2.070 | 0.901 | 69.39 | 19.2 |
| 7.7 | 3.26 | 3.76 | 3.90 | 0.04 | -0.04 | 0.08 | 3.42 | 3.88 | 3.33 | -0.06 | 0.03 | -0.01 | 2.087 | 0.849 | 66.22 | 18.6 |
| 7.8 | 3.38 | 3.67 | 4.20 | -0.04 | -0.05 | 0.03 | 3.10 | 4.07 | 3.63 | -0.28 | 0.03 | 0.01 | 2.115 | 0.851 | 67.29 | 18.9 |
| 7.9 | 3.55 | 3.30 | 4.06 | 0.12 | -0.04 | 0.05 | 3.16 | 4.19 | 4.00 | -0.32 | 0.00 | -0.04 | 2.107 | 0.897 | 71.84 | 19.5 |
| 8.0 | 3.57 | 3.00 | 3.69 | 0.21 | -0.02 | 0.10 | 3.20 | 3.87 | 4.14 | -0.20 | 0.01 | -0.03 | 2.059 | 0.908 | 73.59 | 19.2 |
| 8.1 | 3.59 | 3.01 | 3.37 | 0.18 | -0.01 | 0.12 | 3.30 | 3.76 | 4.07 | -0.07 | 0.03 | 0.06 | 2.037 | 0.910 | 74.72 | 19.0 |
| 8.2 | 3.47 | 2.76 | 3.14 | 0.08 | -0.05 | 0.02 | 3.37 | 3.62 | 3.86 | -0.01 | 0.03 | 0.11 | 1.987 | 0.910 | 75.61 | 18.5 |
| 8.3 | 3.37 | 2.78 | 3.08 | 0.04 | -0.02 | -0.05 | 3.40 | 3.22 | 3.59 | -0.01 | -0.02 | 0.06 | 1.958 | 0.869 | 73.07 | 17.6 |
| 8.4 | 3.21 | 3.02 | 3.23 | -0.05 | 0.00 | -0.06 | 3.27 | 3.05 | 3.43 | 0.02 | 0.03 | -0.01 | 1.960 | 0.829 | 70.59 | 17.0 |
| 8.5 | 3.33 | 3.22 | 3.34 | -0.15 | -0.03 | -0.04 | 3.11 | 3.02 | 3.41 | -0.05 | 0.04 | -0.04 | 1.985 | 0.801 | 68.98 | 16.9 |
| 8.6 | 3.49 | 3.42 | 3.47 | -0.15 | -0.05 | 0.03 | 3.13 | 3.06 | 3.46 | -0.13 | 0.04 | -0.07 | 2.024 | 0.796 | 69.34 | 17.2 |
| 8.7 | 3.61 | 3.65 | 3.59 | -0.17 | -0.07 | 0.05 | 3.30 | 3.19 | 3.58 | -0.19 | -0.01 | 0.04 | 2.068 | 0.811 | 71.50 | 17.8 |
| 8.8 | 3.56 | 3.78 | 3.62 | -0.12 | 0.01 | -0.07 | 3.49 | 3.53 | 3.89 | -0.31 | -0.02 | 0.03 | 2.099 | 0.867 | 77.33 | 18.9 |
| 8.9 | 3.52 | 3.70 | 3.38 | 0.01 | -0.03 | -0.05 | 3.57 | 3.83 | 4.06 | -0.32 | 0.08 | -0.10 | 2.090 | 0.914 | 82.45 | 19.5 |
| 9.0 | 3.51 | 3.56 | 3.27 | 0.05 | -0.11 | 0.07 | 3.73 | 4.17 | 4.12 | -0.21 | 0.00 | -0.07 | 2.090 | 0.958 | 87.42 | 20.1 |
| 9.1 | 3.37 | 3.07 | 3.11 | -0.02 | -0.05 | 0.02 | 3.95 | 4.32 | 4.21 | -0.20 | -0.06 | -0.01 | 2.052 | 1.014 | 93.51 | 20.6 |
| 9.2 | 3.12 | 2.94 | 2.99 | -0.02 | 0.00 | 0.02 | 3.96 | 4.02 | 4.25 | -0.23 | -0.04 | -0.05 | 2.010 | 1.014 | 94.55 | 20.3 |
| 9.3 | 3.12 | 3.08 | 2.81 | -0.02 | -0.02 | 0.05 | 3.92 | 4.15 | 4.32 | -0.28 | 0.00 | -0.04 | 2.013 | 1.025 | 96.66 | 20.5 |
| 9.4 | 3.08 | 2.84 | 2.67 | 0.04 | -0.04 | 0.06 | 4.10 | 4.36 | 4.30 | -0.32 | -0.04 | -0.02 | 1.999 | 1.064 | 101.34 | 21.0 |
| 9.5 | 2.86 | 2.63 | 2.53 | 0.12 | 0.01 | 0.07 | 4.20 | 4.30 | 4.34 | -0.33 | -0.08 | 0.00 | 1.964 | 1.089 | 104.86 | 21.2 |
| 9.6 | 2.72 | 2.60 | 2.40 | 0.18 | 0.09 | 0.06 | 4.18 | 4.28 | 4.32 | -0.22 | -0.03 | 0.06 | 1.942 | 1.096 | 106.62 | 21.2 |
| 9.7 | 2.62 | 2.50 | 2.24 | 0.09 | 0.08 | -0.06 | 4.27 | 4.40 | 4.31 | -0.19 | 0.06 | 0.06 | 1.928 | 1.123 | 110.39 | 21.6 |
| 9.8 | 2.39 | 2.32 | 2.13 | 0.12 | 0.00 | -0.02 | 4.30 | 4.49 | 4.23 | -0.27 | 0.12 | -0.08 | 1.896 | 1.145 | 113.75 | 21.8 |
| 9.9 | 2.27 | 2.06 | 2.13 | 0.23 | -0.09 | 0.10 | 4.25 | 4.53 | 4.25 | -0.22 | 0.05 | 0.00 | 1.871 | 1.160 | 116.43 | 22.0 |
| 10.0 | 2.11 | 1.85 | 1.94 | 0.18 | -0.02 | 0.01 | 4.28 | 4.44 | 4.35 | -0.10 | -0.03 | 0.08 | 1.837 | 1.187 | 120.28 | 22.3 |
| 10.1 | 1.91 | 1.71 | 1.76 | 0.08 | 0.02 | -0.04 | 4.19 | 4.38 | 4.25 | -0.13 | 0.05 | 0.05 | 1.793 | 1.192 | 121.99 | 22.2 |
| 10.2 | 1.84 | 1.56 | 1.65 | 0.09 | -0.04 | -0.09 | 4.07 | 4.31 | 4.27 | -0.19 | 0.06 | 0.02 | 1.764 | 1.195 | 123.51 | 22.2 |
| 10.3 | 1.82 | 1.42 | 1.43 | 0.08 | -0.03 | -0.08 | 4.03 | 4.21 | 4.14 | -0.23 | 0.05 | -0.08 | 1.727 | 1.195 | 124.71 | 22.1 |
| 10.4 | 1.77 | 1.34 | 1.43 | 0.19 | -0.08 | 0.00 | 4.07 | 4.10 | 4.03 | -0.30 | 0.07 | -0.11 | 1.710 | 1.189 | 125.37 | 21.9 |
| 10.5 | 1.62 | 1.27 | 1.24 | 0.31 | -0.12 | 0.04 | 4.08 | 4.05 | 4.00 | -0.21 | 0.02 | -0.05 | 1.680 | 1.203 | 128.06 | 22.2 |
| 10.6 | 1.51 | 1.15 | 1.22 | 0.27 | -0.10 | -0.01 | 4.04 | 4.02 | 3.70 | -0.08 | -0.03 | -0.06 | 1.647 | 1.190 | 127.89 | 21.9 |
| 10.7 | 1.34 | 0.99 | 1.44 | 0.20 | -0.08 | 0.05 | 4.00 | 3.90 | 3.71 | -0.09 | -0.04 | -0.11 | 1.632 | 1.185 | 128.54 | 21.7 |
| 10.8 | 1.28 | 0.95 | 1.39 | 0.19 | -0.06 | 0.12 | 3.82 | 3.73 | 3.94 | -0.09 | -0.06 | -0.05 | 1.616 | 1.186 | 129.81 | 21.7 |
| 10.9 | 1.34 | 0.96 | 1.10 | 0.19 | -0.02 | 0.09 | 3.81 | 3.62 | 3.95 | -0.11 | -0.04 | 0.03 | 1.595 | 1.188 | 131.28 | 21.7 |
| 11.0 | 1.24 | 0.98 | 1.00 | 0.19 | -0.03 | 0.05 | 3.92 | 3.56 | 3.79 | -0.09 | -0.02 | 0.01 | 1.579 | 1.190 | 132.66 | 21.7 |
| 11.1 | 1.02 | 0.99 | 0.95 | 0.18 | -0.05 | 0.06 | 3.89 | 3.55 | 3.74 | -0.15 | 0.01 | 0.04 | 1.556 | 1.198 | 134.74 | 21.9 |
| 11.2 | 0.91 | 0.95 | 0.89 | 0.28 | -0.10 | 0.01 | 3.73 | 3.59 | 3.66 | -0.17 | -0.03 | 0.03 | 1.531 | 1.195 | 135.64 | 21.9 |
| 11.3 | 0.85 | 0.82 | 0.89 | 0.35 | -0.07 | 0.02 | 3.62 | 3.56 | 3.67 | -0.08 | -0.07 | -0.01 | 1.511 | 1.196 | 136.98 | 22.0 |
| 11.4 | 0.89 | 0.77 | 0.75 | 0.34 | -0.05 | 0.05 | 3.50 | 3.47 | 3.73 | 0.04 | -0.09 | -0.01 | 1.493 | 1.195 | 138.06 | 22.0 |
| 11.5 | 0.89 | 0.73 | 0.51 | 0.26 | -0.01 | 0.06 | 3.59 | 3.43 | 3.62 | 0.09 | -0.09 | 0.03 | 1.471 | 1.205 | 140.45 | 22.2 |
| 11.6 | 0.72 | 0.69 | 0.46 | 0.18 | 0.01 | 0.03 | 3.62 | 3.41 | 3.38 | 0.08 | -0.06 | 0.07 | 1.440 | 1.205 | 141.65 | 22.3 |
| 11.7 | 0.54 | 0.59 | 0.51 | 0.18 | -0.02 | -0.04 | 3.52 | 3.41 | 3.31 | 0.01 | -0.04 | 0.05 | 1.415 | 1.206 | 143.05 | 22.4 |
| 11.8 | 0.41 | 0.45 | 0.49 | 0.22 | -0.03 | -0.03 | 3.35 | 3.36 | 3.28 | 0.06 | -0.09 | -0.01 | 1.379 | 1.206 | 144.27 | 22.5 |
| 11.9 | 0.40 | 0.32 | 0.39 | 0.14 | 0.03 | 0.01 | 3.13 | 3.23 | 3.27 | 0.07 | -0.10 | -0.02 | 1.341 | 1.196 | 144.25 | 22.4 |
| 12.0 | 0.47 | 0.26 | 0.28 | 0.15 | 0.04 | 0.02 | 3.02 | 3.03 | 3.12 | 0.01 | -0.05 | -0.01 | 1.306 | 1.171 | 142.37 | 21.9 |
| 12.1 | 0.51 | 0.31 | 0.30 | 0.21 | 0.04 | 0.03 | 2.97 | 2.86 | 2.98 | -0.01 | -0.05 | 0.00 | 1.291 | 1.136 | 139.38 | 21.1 |
| 12.2 | 0.54 | 0.40 | 0.33 | 0.25 | 0.05 | 0.01 | 2.97 | 2.81 | 2.93 | 0.05 | -0.04 | 0.02 | 1.296 | 1.120 | 138.51 | 20.7 |
| 12.3 | 0.47 | 0.39 | 0.29 | 0.24 | 0.04 | 0.00 | 2.97 | 2.79 | 2.88 | 0.12 | -0.01 | 0.00 | 1.282 | 1.123 | 140.02 | 20.9 |
| 12.4 | 0.42 | 0.39 | 0.26 | 0.18 | 0.01 | 0.02 | 2.87 | 2.70 | 2.81 | 0.17 | -0.01 | -0.02 | 1.259 | 1.109 | 139.41 | 20.6 |
| 12.5 | 0.43 | 0.45 | 0.24 | 0.11 | 0.02 | 0.04 | 2.79 | 2.63 | 2.71 | 0.16 | -0.02 | 0.00 | 1.247 | 1.087 | 137.78 | 20.0 |
| 12.6 | 0.44 | 0.51 | 0.28 | 0.10 | 0.03 | 0.02 | 2.73 | 2.67 | 2.64 | 0.13 | -0.02 | 0.02 | 1.250 | 1.072 | 136.93 | 19.6 |
| 12.7 | 0.48 | 0.44 | 0.30 | 0.12 | 0.03 | 0.00 | 2.70 | 2.68 | 2.63 | 0.13 | 0.00 | 0.00 | 1.247 | 1.072 | 138.01 | 19.6 |
| 12.8 | 0.49 | 0.44 | 0.26 | 0.11 | 0.00 | 0.03 | 2.71 | 2.62 | 2.61 | 0.17 | 0.01 | -0.01 | 1.240 | 1.069 | 138.63 | 19.5 |
| 12.9 | 0.45 | 0.44 | 0.23 | 0.03 | -0.01 | 0.02 | 2.72 | 2.62 | 2.54 | 0.21 | -0.03 | 0.01 | 1.230 | 1.068 | 139.69 | 19.6 |
| 13.0 | 0.43 | 0.45 | 0.23 | -0.05 | 0.02 | 0.01 | 2.69 | 2.65 | 2.50 | 0.13 | -0.04 | -0.01 | 1.227 | 1.065 | 140.35 | 19.5 |
| 13.1 | 0.40 | 0.35 | 0.20 | -0.02 | 0.03 | 0.03 | 2.74 | 2.68 | 2.46 | 0.04 | -0.02 | -0.02 | 1.218 | 1.080 | 143.34 | 20.0 |
| 13.2 | 0.29 | 0.28 | 0.18 | 0.03 | 0.01 | 0.05 | 2.74 | 2.63 | 2.42 | 0.04 | -0.01 | 0.00 | 1.195 | 1.087 | 145.37 | 20.3 |
| 13.3 | 0.17 | 0.20 | 0.14 | 0.03 | 0.03 | 0.04 | 2.68 | 2.62 | 2.38 | 0.04 | -0.03 | 0.01 | 1.170 | 1.094 | 147.49 | 20.8 |
| 13.4 | 0.09 | 0.08 | 0.12 | 0.05 | 0.05 | 0.04 | 2.59 | 2.53 | 2.29 | 0.05 | -0.01 | 0.01 | 1.133 | 1.090 | 147.98 | 21.0 |
| 13.5 | 0.02 | 0.08 | 0.12 | 0.04 | 0.04 | 0.05 | 2.47 | 2.42 | 2.24 | 0.05 | 0.01 | 0.02 | 1.107 | 1.074 | 146.92 | 20.8 |
| 13.6 | 0.00 | 0.05 | 0.10 | 0.07 | 0.02 | 0.05 | 2.35 | 2.38 | 2.20 | 0.05 | 0.02 | 0.04 | 1.087 | 1.063 | 146.59 | 20.8 |
| 13.7 | 0.01 | -0.02 | 0.04 | 0.07 | 0.00 | 0.03 | 2.25 | 2.33 | 2.15 | 0.10 | 0.02 | 0.05 | 1.062 | 1.057 | 146.74 | 20.9 |
| 14.0 | -0.07 | -0.08 | 0.08 | 0.00 | 0.00 | -0.01 | 2.02 | 1.90 | 1.90 | 0.05 | -0.01 | 0.04 | 0.979 | 0.990 | 140.50 | 20.0 |
| 14.5 | 0.12 | 0.10 | 0.18 | 0.03 | 0.00 | -0.02 | 1.58 | 1.53 | 1.45 | 0.04 | 0.00 | 0.04 | 0.911 | 0.834 | 122.52 | 16.2 |
| 15.0 | 0.43 | 0.42 | 0.46 | 0.01 | 0.02 | -0.01 | 1.36 | 1.31 | 1.29 | 0.04 | -0.01 | 0.02 | 0.955 | 0.690 | 104.93 | 11.1 |
| 15.5 | 0.77 | 0.75 | 0.73 | 0.02 | 0.02 | -0.01 | 1.19 | 1.15 | 1.20 | 0.00 | -0.01 | -0.01 | 1.036 | 0.570 | 89.54 | 7.3 |
| 16.0 | 0.92 | 0.89 | 0.87 | 0.03 | 0.01 | 0.00 | 1.36 | 1.36 | 1.27 | 0.03 | 0.00 | 0.01 | 1.116 | 0.595 | 96.48 | 7.6 |
| 16.5 | 1.13 | 1.08 | 1.18 | 0.10 | 0.02 | 0.00 | 1.53 | 1.26 | 1.20 | 0.05 | 0.03 | 0.00 | 1.199 | 0.554 | 92.64 | 6.8 |
| 17.0 | 1.33 | 1.43 | 1.42 | 0.16 | -0.01 | 0.03 | 1.44 | 1.40 | 1.24 | 0.18 | 0.01 | 0.03 | 1.293 | 0.526 | 90.63 | 6.6 |
| 17.5 | 1.06 | 1.35 | 1.54 | -0.27 | 0.00 | -0.05 | 1.76 | 1.67 | 1.79 | 0.04 | 0.03 | -0.01 | 1.323 | 0.658 | 116.67 | 9.5 |
| 18.0 | 1.58 | 1.59 | 1.98 | -0.04 | 0.01 | -0.05 | 2.06 | 2.29 | 2.24 | -0.03 | 0.03 | -0.08 | 1.500 | 0.733 | 133.70 | 11.6 |
| 18.5 | 1.29 | 1.31 | 1.50 | -0.02 | 0.00 | -0.03 | 2.71 | 2.69 | 3.06 | 0.01 | 0.01 | -0.02 | 1.500 | 0.940 | 176.33 | 15.9 |

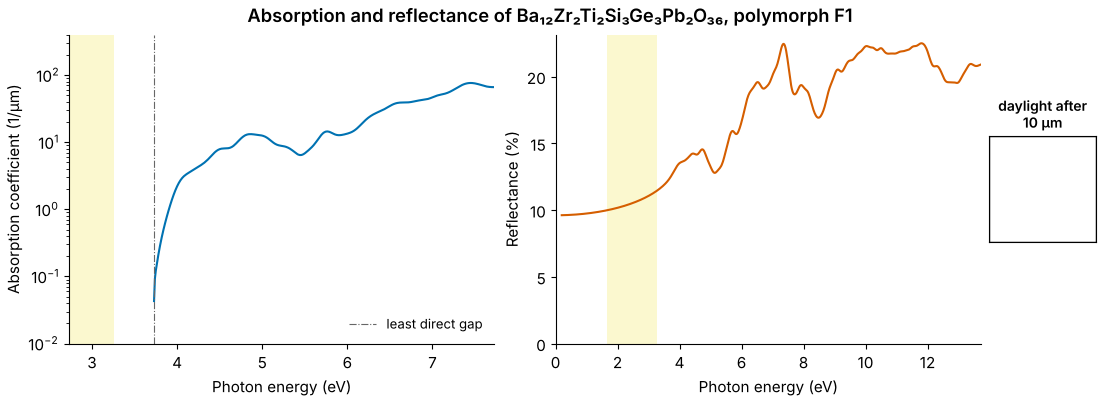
The absorption coefficient of the mean permittivity (left), and the reflectance face on as a mean over polarisations, smoothed by 0.05 eV (middle), moved up by 1.03 eV to HSE06's gap. Yellow marks the visible range. The square is the colour of daylight after 10 µm of the crystal, with no loss to reflection.

Daylight that has passed 10 µm of the crystal has the CIELAB coordinates L* 100, a* 0, b* 0, which is colourless. With no shift it has L* 100, a* -18, b* 41, which is yellow-green. Daylight and the eye are the CIE's standards, D65 and the observer of 1931. Excitons, which are left out, absorb below the gap, and so could colour it.

These are the most prominent peaks of the mean ε₂ between bands below 14 eV, after smoothing by 0.1 eV. The shares are those of the transitions within 0.25 eV of each, by the shells on which they start and end.

| Energy (eV) | ε₂ | Largest shares |
| --- | --- | --- |
| 4.88 | 1.08 | O p → Pb s 36% and O p → O p 35% |
| 7.40 | 4.33 | O p → Zr d 23%, O p → O p 21% and O p → Ti d 17% |
| 9.88 | 4.34 | O p → Ba d 37%, O p → O p 19% and O p → Ti d 8% |

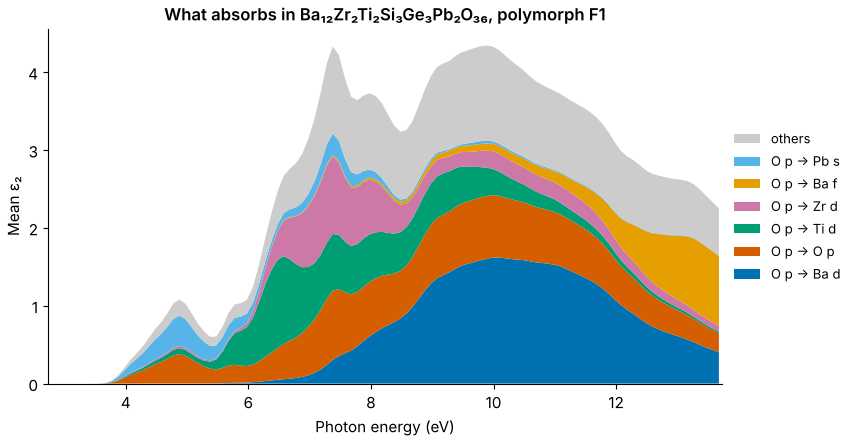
The mean ε₂, moved up by 1.03 eV to HSE06's gap, smoothed by 0.1 eV and split by the shells on which its transitions start and end. The shares are those at the coarser mesh's points, by the states' weights in the atoms' spheres.

#### Energy loss and films

A fast electron loses energy in proportion to −Im(1/ε), which peaks at a plasmon, where ε₁ passes through zero. A peak at which ε₁ stays far from zero comes from transitions between bands, and the main plasmon can lie above the range shown. Local fields, which are left out, move such peaks, and transitions above 30 eV count here only by their static part.

A free-standing film of thickness d passes the share |(1 − r²) e^(iδ) / (1 − r² e^(2iδ))|² of the light, with r = (√ε − 1)/(√ε + 1) and δ = 2π √ε d/λ. The table gives it in %, for the mean permittivity.

| Wavelength (nm) | 50 nm | 200 nm | 1000 nm |
| --- | --- | --- | --- |
| 193 | 14.0 | 0.1 | 0.0 |
| 248 | 45.6 | 6.1 | 0.0 |
| 355 | 63.5 | 70.5 | 62.7 |
| 405 | 63.9 | 99.7 | 93.5 |
| 486 | 67.4 | 68.4 | 96.6 |
| 589 | 72.7 | 73.5 | 68.1 |
| 656 | 75.8 | 87.6 | 94.6 |
| 1064 | 87.9 | 77.6 | 69.3 |
| 1550 | 93.7 | 67.8 | 68.2 |
| 2500 | 97.4 | 76.0 | 68.0 |

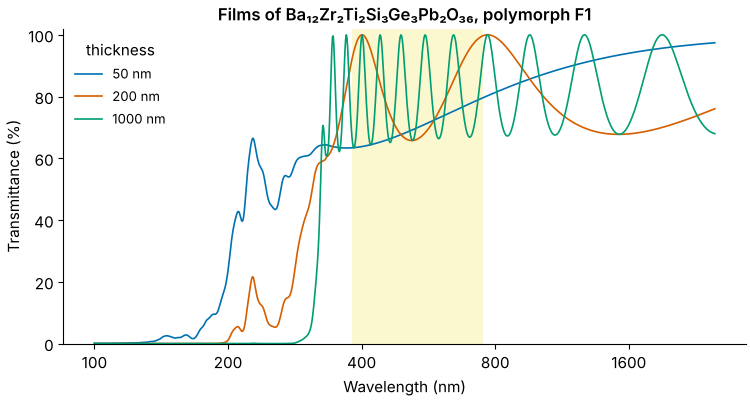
The transmittance of free-standing films of fine grains, with their interference fringes, moved up by 1.03 eV to HSE06's gap. Yellow marks the visible range.

#### Refractive index

Under the gap the principal indices are the roots of the tensor's eigenvalues, and the birefringence is the greatest less the least. The lattice's part, which lowers the index in the infrared, is left out.

| Wavelength (nm) | Least | Middle | Greatest | Mean | Birefringence |
| --- | --- | --- | --- | --- | --- |
| 355 | 2.040 | 2.050 | 2.062 | 2.051 | 0.023 |
| 405 | 1.992 | 1.998 | 2.016 | 2.002 | 0.024 |
| 486 | 1.956 | 1.958 | 1.979 | 1.964 | 0.024 |
| 589 | 1.933 | 1.934 | 1.956 | 1.941 | 0.023 |
| 656 | 1.924 | 1.925 | 1.947 | 1.932 | 0.023 |
| 1064 | 1.903 | 1.904 | 1.926 | 1.911 | 0.023 |
| 1550 | 1.896 | 1.897 | 1.919 | 1.904 | 0.023 |
| 2500 | 1.892 | 1.894 | 1.916 | 1.901 | 0.023 |
| 5000 | 1.891 | 1.892 | 1.914 | 1.899 | 0.024 |

The Abbe number is (n₅₈₉ − 1)/(n₄₈₆ − n₆₅₆) = 0.9410/0.03219 = 29. Infrared phonons and excitons, which are missing, would both lower it.

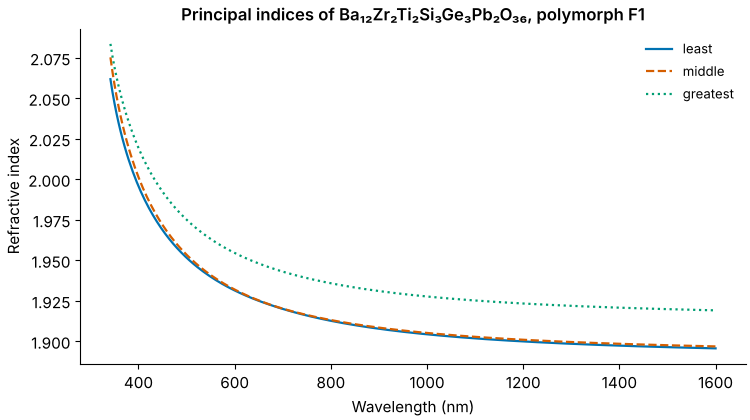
The three principal refractive indices where the crystal doesn't absorb by direct transitions, moved up by 1.03 eV to HSE06's gap. The lattice's part is left out.

Up to 2.80 eV the mean permittivity fits Sellmeier's form n² = 2.2911 + 1.3136 λ²/(λ² − 0.03825), with λ in µm, and misses by 1.7e-04 as a root mean square. From it come the group index, n − λ dn/dλ, and the dispersion of the group velocity, λ³/(2πc²) d²n/dλ². The lattice's part, which turns the dispersion negative in the infrared, is left out.

| Wavelength (nm) | Index | Group index | Dispersion (fs²/mm) |
| --- | --- | --- | --- |
| 486 | 1.964 | 2.119 | 490 |
| 589 | 1.941 | 2.035 | 339 |
| 656 | 1.932 | 2.005 | 283 |
| 1064 | 1.911 | 1.936 | 147 |
| 1550 | 1.904 | 1.916 | 95 |
| 2500 | 1.901 | 1.905 | 57 |

#### Excitons

The gap is indirect, so this is the exciton between the two band edges, and not the one that light makes directly. The band structure's run gave the edges' curvatures along x, y and z, as inverse masses in units of the free electron's: 0.168, 0.436, 0.147 for holes and 0.399, 0.577, 0.315 for electrons. Their means are 0.250 and 0.430, so the reduced mass is μ = 1/(0.250 + 0.430) = 1.469. With the electronic permittivity ε = 3.60, the hydrogen model binds an exciton by 13.606 eV × μ/ε² = 1538 meV, at a radius of 0.529 Å × ε/μ = 1.3 Å. That radius is under 8 Å, the least at which the model is trusted here, so the number only says that the exciton is tightly bound.

#### As a solar absorber

A film of thickness d with a mirror behind it absorbs the share 1 − exp(−2αd) of each energy in the standard spectrum AM1.5G (ASTM G173, 1000 W/m²), which gives its short-circuit current J. Its dark current is taken as the emission of a perfect absorber with its gap of 3.7145 eV, without spin–orbit coupling, at 300 K: J₀ = 2πq (kT)³ (x² + 2x + 2) exp(−x)/(h³c²) = 2.28e-56 mA/cm², with q the electron's charge and x the gap over kT. So a weak edge lowers the current, and isn't allowed to raise the open-circuit voltage, V = kT ln(J/J₀ + 1)/q. The efficiency is the greatest power on the diode's curve, J × V × the fill factor, over the sunlight's. All the sunlight above the gap would give 0.2 mA/cm² and 0.5%, which is Shockley and Queisser's limit. Defects, reflection and transport are left out.

| Thickness (nm) | J (mA/cm²) | Share of the light above the gap (%) | V (V) | Fill factor | Efficiency (%) |
| --- | --- | --- | --- | --- | --- |
| 50 | 0.01 | 5 | 3.188 | 0.953 | 0.0 |
| 100 | 0.02 | 9 | 3.205 | 0.953 | 0.0 |
| 200 | 0.03 | 17 | 3.220 | 0.954 | 0.1 |
| 500 | 0.05 | 33 | 3.237 | 0.954 | 0.2 |
| 1000 | 0.08 | 48 | 3.247 | 0.954 | 0.2 |
| 2000 | 0.11 | 64 | 3.254 | 0.954 | 0.3 |
| 5000 | 0.13 | 81 | 3.260 | 0.954 | 0.4 |

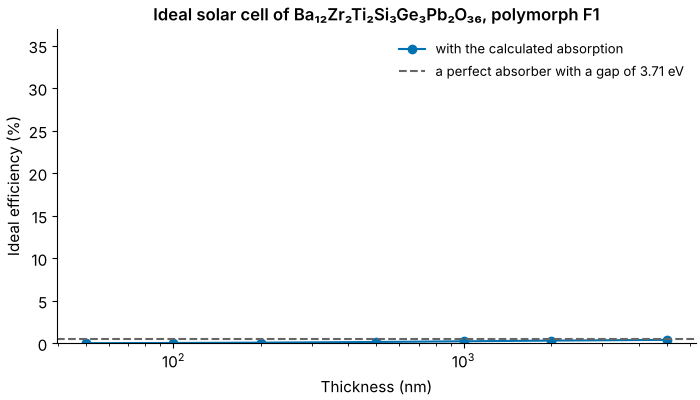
An ideal solar cell's efficiency against the film's thickness, with two passes of the light and a perfect absorber's dark current.

#### Error bars

Each value was found again from the coarser mesh's spectrum, and with the gap raised by its own error bar. Its error bar is the root of the sum of the two changes' squares. That covers the sampling of the Brillouin zone alone. The last column has each value with r²SCAN+rVV10's own gap, and so shows how much it hangs on the functional. Neither covers excitons, local fields or the lattice's motion.

|  | Finer mesh | Coarser mesh | Gap raised by its error bar | ± | With no shift |
| --- | --- | --- | --- | --- | --- |
| Mean electronic permittivity after the shift | 3.605 | 3.616 | 3.601 | 0.011 | 3.923 |
| Least principal permittivity | 3.573 | 3.582 | 3.570 | 0.009 | 3.891 |
| Greatest principal permittivity | 3.662 | 3.678 | 3.659 | 0.016 | 3.988 |
| Mean index at 589 nm | 1.9410 | 1.9442 | 1.9399 | 0.0034 | 2.0531 |
| Birefringence at 589 nm without local fields | 0.0232 | 0.0262 | 0.0232 | 0.0030 | 0.0248 |
| Abbe number | 29.2 | 29.1 | 29.4 | 0.2 | 15.5 |
| Energy at which absorption first reaches 1 per µm (eV) | 3.903 | 3.924 | 3.914 | 0.024 | 2.910 |
| Absorption 0.5 eV above the least direct gap (1/µm) | 4.15 | 6.13 | 4.16 | 1.98 | 3.09 |
| Absorption 1 eV above the least direct gap (1/µm) | 10.70 | 8.60 | 10.72 | 2.09 | 8.26 |
| Ideal solar efficiency of a 500 nm film (%) | 0.17 | 0.17 | 0.15 | 0.02 | 5.67 |
| Ideal solar efficiency of a 2 µm film (%) | 0.33 | 0.35 | 0.29 | 0.04 | 7.40 |
| Solar limit of a perfect absorber with the same gap (%) | 0.51 | 0.51 | 0.48 | 0.04 | 9.06 |
| Reflectance at 589 nm (%) | 10.24 | 10.28 | 10.22 | 0.05 | 11.90 |

The error bar of HSE06's gaps is the 0.0114 eV between its two meshes, and covers the mesh alone.

#### Limits

The shift rests on HSE06. Another hybrid can give another gap, which the error bars don't cover.

The exciton's radius is too small for the hydrogen model, so its binding is only a rough size.

Local fields differ between the axes, so they can change the birefringence by far more than its error bar here. A self-consistent response to a field includes them, and this spectrum doesn't.

Gaussians at a few k-points give the absorption just above the edge as separate bumps, and what they spill under the least direct gap is cut from ε₂ but kept in ε₁. So the onset and any thin film's efficiency are rough.



Further known sources of error: the limited number of empty bands.

## The gap against temperature of Ba12Zr2Ti2Si3Ge3Pb2O36 in polymorph F1

Structure: F1-1 (P1), 60 atoms; these results are for that ordering alone

Atoms move even at 0 K, and that moves the band edges. The shift is found here by freezing the motion. In a supercell every phonon is given its root mean square amplitude at a temperature, with a random sign, and DFT gives the levels of that one arrangement. Each pattern of signs is calculated forward and reversed, which cancels every term that is odd in the displacements, and several patterns show how much is left of the cross terms between modes. The same signs serve at every temperature. Freezing the atoms is sound between levels that lie far more than a phonon's energy apart, and is rough for closer ones.

The levels are from VASP with r²SCAN+rVV10 at a cutoff of 500 eV. The density is summed at the one wave vector (¼, ¼, ¼) of the supercell, which can split degenerate levels a little, and the wave vectors of the band edges are added with no weight. The weighted point alone sets the Fermi level, so the occupations that VASP prints at the others mean nothing, and the edges are found by counting bands. Only differences from the same supercell at rest are used. A single edge's shift is measured from the cell's mean electrostatic potential, and only the gap's is free of that reference.

### The supercells and their phonons

A displaced supercell samples only the phonons whose waves fit it, so it should be wide in every direction. Among the multiples of the cell of its size, the roundest was taken. There is no smaller one to check it against.

| Supercell | Atoms | Rows, in the cell's vectors | Lengths (Å) | Volume (Å³) |
| --- | --- | --- | --- | --- |
| Main | 60 | 1 0 0; 0 1 0; 0 0 1 | 10.02, 10.15, 10.26 | 864 |

The phonons come from PET-MAD, a potential learned from r²SCAN, which is the one meant here unless another is named, by displacements of 0.02 Å at DFT's lattice. Its atoms were first relaxed, and moved by at most 0.021 Å. The modes are then laid on DFT's own positions. The main supercell has 177 modes besides the translations, all real. Their frequencies in THz are:

```
1.47 1.66 1.79 1.91 1.95 2.00 2.19 2.31 2.34 2.35 2.37 2.45 2.52 2.55 2.56 2.58
2.63 2.65 2.76 2.85 2.88 2.89 2.93 2.99 3.00 3.12 3.15 3.22 3.24 3.29 3.37 3.42
3.45 3.52 3.62 3.64 3.67 3.71 3.76 3.85 3.85 3.93 4.13 4.29 4.31 4.31 4.38 4.48
4.57 4.65 4.71 4.79 4.84 4.92 5.06 5.07 5.17 5.23 5.25 5.31 5.34 5.41 5.48 5.56
5.61 5.73 5.79 5.85 5.94 5.99 6.12 6.15 6.31 6.32 6.49 6.57 6.74 6.85 6.90 6.94
6.98 7.10 7.15 7.28 7.33 7.44 7.54 7.71 7.86 7.95 7.99 8.01 8.14 8.23 8.34 8.40
8.47 8.52 8.76 8.78 8.83 9.16 9.24 9.35 9.44 9.48 9.58 9.75 9.85 9.90 9.96 10.00
10.08 10.43 10.56 10.61 10.83 10.96 11.04 11.22 11.28 11.51 11.67 11.70 11.88 12.09 12.20 12.41
12.47 12.63 12.71 12.99 13.16 13.85 14.03 14.10 14.29 14.34 14.75 15.13 15.68 15.71 15.86 16.11
16.62 17.04 17.23 18.50 19.09 19.41 19.54 19.98 20.20 20.52 21.16 21.74 22.21 22.82 23.02 23.25
23.71 24.02 24.10 24.22 24.37 24.72 25.36 25.41 25.97 26.10 26.29 26.41 26.69 27.10 29.88 30.35
30.86
```

A mode of angular frequency ω has the mean square amplitude σ² = (ħ/2ω) coth(ħω/2kT), in coordinates weighted by the square root of the mass. Summed over the modes, that gives each element's root mean square displacement along one axis, in pm:

| T (K) | O | Si | Ti | Ge | Zr | Ba | Pb |
| --- | --- | --- | --- | --- | --- | --- | --- |
| 0 | 6.2 | 4.0 | 3.9 | 3.3 | 3.0 | 3.5 | 2.4 |
| 75 | 6.6 | 4.2 | 4.2 | 3.6 | 3.2 | 4.3 | 2.7 |
| 150 | 7.6 | 4.7 | 5.0 | 4.3 | 3.8 | 5.6 | 3.4 |
| 300 | 9.8 | 5.9 | 6.6 | 5.7 | 5.0 | 7.7 | 4.6 |
| 600 | 13.4 | 7.9 | 9.2 | 8.0 | 7.0 | 10.9 | 6.4 |

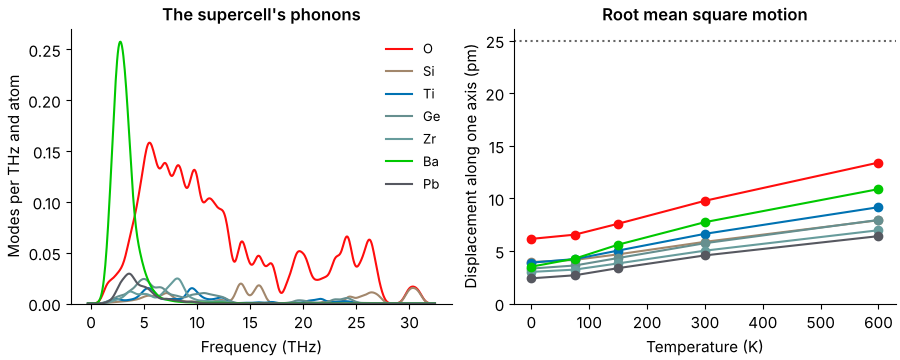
The phonons from which the supercell of 60 atoms is displaced, divided among the elements by their shares of each mode's kinetic energy (left), and each element's harmonic motion (right). Temperatures at which any element passes the dotted line aren't used.

Harmonic motion is taken as a guide only up to 25 pm, and the supercells are displaced as at 0, 300 and 600 K.

### The main supercell, of 60 atoms

At rest its 470 electrons fill 235 bands. VASP's settings, its cycles and its levels round the gap were:

```
ENCUT = 500
EDIFF = 1.8e-05
NBANDS = 289
ISMEAR = 0
SIGMA = 0.02
METAGGA = R2SCAN
LUSE_VDW = True
BPARAM = 11.95
CPARAM = 0.0093
ISYM = -1
```

```
       N       E                     dE             d eps       ncg     rms          rms(c)
DAV:   1    -0.968239677558E+03   -0.96824E+03   -0.15880E+01  2760   0.170E+01    0.489E+00
DAV:   2    -0.968195594618E+03    0.44083E-01   -0.12194E+00  3405   0.653E+00    0.368E+00
DAV:   3    -0.968159065146E+03    0.36529E-01   -0.19345E-01  3405   0.268E+00    0.206E+00
DAV:   4    -0.968156358568E+03    0.27066E-02   -0.10943E-01  3225   0.132E+00    0.599E-01
DAV:   5    -0.968150633241E+03    0.57253E-02   -0.40598E-02  3225   0.877E-01    0.281E-01
DAV:   6    -0.968150599600E+03    0.33641E-04   -0.39660E-03  3030   0.261E-01    0.137E-01
DAV:   7    -0.968150608859E+03   -0.92588E-05   -0.41080E-04  3270   0.102E-01    0.753E-02
DAV:   8    -0.968150611935E+03   -0.30764E-05   -0.18101E-04  2850   0.541E-02    0.174E-02
DAV:   9    -0.968150624369E+03   -0.12434E-04   -0.14063E-05  1575   0.306E-02    0.972E-03
DAV:  10    -0.968150620910E+03    0.34594E-05   -0.99493E-06  1575   0.213E-02    0.394E-03
DAV:  11    -0.968150618748E+03    0.21622E-05   -0.45694E-06  1575   0.190E-02    0.241E-03
DAV:  12    -0.968150618390E+03    0.35802E-06   -0.24788E-06  1575   0.126E-02
   1 F= -.96815062E+03 E0= -.96815062E+03  d E =-.259262-103
```

```
 k-point     2 :      -0.3333   -0.3333    0.3333
  band No.  band energies     occupation
    230       4.0070      2.00000
    231       4.0408      2.00000
    232       4.0802      2.00000
    233       4.1473      2.00000
    234       4.1887      2.00000
    235       4.3103      2.00000
    236       7.1043      0.00000
    237       7.1422      0.00000
    238       8.8035      0.00000
    239       8.8331      0.00000
    240       8.8882      0.00000
    241       8.9156      0.00000
 k-point     3 :       0.0000    0.0000    0.0000
  band No.  band energies     occupation
    230       3.9568      2.00000
    231       4.0782      2.00000
    232       4.1247      2.00000
    233       4.1838      2.00000
    234       4.2087      2.00000
    235       4.2962      2.00000
    236       6.9993      0.00000
    237       7.2298      0.00000
    238       8.7671      0.00000
    239       8.7959      0.00000
    240       8.8022      0.00000
    241       8.9396      0.00000
```

In the supercell's zone the valence edge lies at (−0.333, −0.333, 0.333), and the conduction edge at Γ. The gap at rest is 6.9993 − 4.3103 = 2.6890 eV, the energy is −968.1506 eV, and the root mean square force 0.010 eV/Å.

Vibrations mix levels that are closer than a phonon's energy, which here reaches 128 meV. So each edge is followed as the mean of a group of levels, cut off at the widest spacing that starts within 100 meV of the edge and ends beyond 35 meV. That is one level for the valence edge, at 4.3103 eV, and one level for the conduction edge, at 6.9993 eV. Their separation at rest is 2.6890 eV, and its change is taken as the gap's shift.

#### Main supercell at 0 K

Pattern 1, forward: 12 cycles, energy −966.3121 eV, root mean square force 0.748 eV/Å.

```
 k-point     2 :      -0.3333   -0.3333    0.3333
  band No.  band energies     occupation
    230       4.1010      2.00000
    231       4.1378      2.00000
    232       4.1662      2.00000
    233       4.3087      2.00000
    234       4.3788      2.00000
    235       4.4353      2.00000
    236       6.9937      0.00000
    237       7.3529      0.00000
    238       8.8056      0.00000
    239       8.8787      0.00000
    240       8.9089      0.00000
    241       9.0194      0.00000
 k-point     3 :       0.0000    0.0000    0.0000
  band No.  band energies     occupation
    230       4.0718      2.00000
    231       4.1132      2.00000
    232       4.1936      2.00000
    233       4.3288      2.00000
    234       4.3553      2.00000
    235       4.4628      2.00000
    236       6.9565      0.00000
    237       7.3592      0.00000
    238       8.7366      0.00000
    239       8.8464      0.00000
    240       8.8886      0.00000
    241       8.9777      0.00000
```

Pattern 1, reversed: 12 cycles, energy −966.3149 eV, root mean square force 0.764 eV/Å.

```
 k-point     2 :      -0.3333   -0.3333    0.3333
  band No.  band energies     occupation
    230       4.0537      2.00000
    231       4.1130      2.00000
    232       4.2315      2.00000
    233       4.3050      2.00000
    234       4.3490      2.00000
    235       4.4723      2.00000
    236       6.8429      0.00000
    237       7.2635      0.00000
    238       8.6263      0.00000
    239       8.7115      0.00000
    240       8.7459      0.00000
    241       8.7936      0.00000
 k-point     3 :       0.0000    0.0000    0.0000
  band No.  band energies     occupation
    230       4.0648      2.00000
    231       4.1165      2.00000
    232       4.2785      2.00000
    233       4.2960      2.00000
    234       4.3927      2.00000
    235       4.4422      2.00000
    236       6.8006      0.00000
    237       7.2904      0.00000
    238       8.5848      0.00000
    239       8.6487      0.00000
    240       8.7381      0.00000
    241       8.8316      0.00000
```

Pattern 2, forward: 12 cycles, energy −966.3063 eV, root mean square force 0.734 eV/Å.

```
 k-point     2 :      -0.3333   -0.3333    0.3333
  band No.  band energies     occupation
    230       3.9973      2.00000
    231       4.0311      2.00000
    232       4.1152      2.00000
    233       4.1644      2.00000
    234       4.2513      2.00000
    235       4.3650      2.00000
    236       6.9017      0.00000
    237       7.2992      0.00000
    238       8.5691      0.00000
    239       8.6627      0.00000
    240       8.7157      0.00000
    241       8.7524      0.00000
 k-point     3 :       0.0000    0.0000    0.0000
  band No.  band energies     occupation
    230       3.9600      2.00000
    231       4.0778      2.00000
    232       4.1276      2.00000
    233       4.1946      2.00000
    234       4.2613      2.00000
    235       4.3483      2.00000
    236       6.8609      0.00000
    237       7.3177      0.00000
    238       8.5513      0.00000
    239       8.6251      0.00000
    240       8.6651      0.00000
    241       8.8063      0.00000
```

Pattern 2, reversed: 12 cycles, energy −966.3209 eV, root mean square force 0.733 eV/Å.

```
 k-point     2 :      -0.3333   -0.3333    0.3333
  band No.  band energies     occupation
    230       4.0973      2.00000
    231       4.1196      2.00000
    232       4.1396      2.00000
    233       4.2519      2.00000
    234       4.3944      2.00000
    235       4.5228      2.00000
    236       6.9341      0.00000
    237       7.2719      0.00000
    238       8.7388      0.00000
    239       8.8884      0.00000
    240       8.9785      0.00000
    241       9.0223      0.00000
 k-point     3 :       0.0000    0.0000    0.0000
  band No.  band energies     occupation
    230       4.0867      2.00000
    231       4.1181      2.00000
    232       4.1809      2.00000
    233       4.2560      2.00000
    234       4.3948      2.00000
    235       4.5439      2.00000
    236       6.8909      0.00000
    237       7.2984      0.00000
    238       8.7121      0.00000
    239       8.8293      0.00000
    240       8.9361      0.00000
    241       8.9925      0.00000
```

Pattern 3, forward: 12 cycles, energy −966.2687 eV, root mean square force 0.808 eV/Å.

```
 k-point     2 :      -0.3333   -0.3333    0.3333
  band No.  band energies     occupation
    230       4.1075      2.00000
    231       4.1705      2.00000
    232       4.1831      2.00000
    233       4.2067      2.00000
    234       4.3019      2.00000
    235       4.3538      2.00000
    236       6.9737      0.00000
    237       7.3708      0.00000
    238       8.6549      0.00000
    239       8.7417      0.00000
    240       8.8697      0.00000
    241       8.9878      0.00000
 k-point     3 :       0.0000    0.0000    0.0000
  band No.  band energies     occupation
    230       4.0262      2.00000
    231       4.1628      2.00000
    232       4.2184      2.00000
    233       4.2888      2.00000
    234       4.3006      2.00000
    235       4.3612      2.00000
    236       6.9207      0.00000
    237       7.4041      0.00000
    238       8.6443      0.00000
    239       8.6823      0.00000
    240       8.8199      0.00000
    241       8.9567      0.00000
```

Pattern 3, reversed: 12 cycles, energy −966.3584 eV, root mean square force 0.703 eV/Å.

```
 k-point     2 :      -0.3333   -0.3333    0.3333
  band No.  band energies     occupation
    230       3.9640      2.00000
    231       4.0515      2.00000
    232       4.0958      2.00000
    233       4.1556      2.00000
    234       4.2232      2.00000
    235       4.3864      2.00000
    236       6.7841      0.00000
    237       7.2463      0.00000
    238       8.6105      0.00000
    239       8.6516      0.00000
    240       8.7873      0.00000
    241       8.8506      0.00000
 k-point     3 :       0.0000    0.0000    0.0000
  band No.  band energies     occupation
    230       3.9610      2.00000
    231       4.0595      2.00000
    232       4.0841      2.00000
    233       4.2034      2.00000
    234       4.2388      2.00000
    235       4.3746      2.00000
    236       6.7615      0.00000
    237       7.2551      0.00000
    238       8.5854      0.00000
    239       8.6188      0.00000
    240       8.7339      0.00000
    241       8.8827      0.00000
```

| Pattern | Separation, forward (eV) | Reversed (eV) | Their mean (eV) | Less that at rest (meV) | Valence edge's shift (meV) | Conduction edge's shift (meV) |
| --- | --- | --- | --- | --- | --- | --- |
| 1 | 2.5212 | 2.3283 | 2.4248 | −264.2 | +143.5 | −120.7 |
| 2 | 2.4959 | 2.3681 | 2.4320 | −257.0 | +133.6 | −123.4 |
| 3 | 2.5669 | 2.3751 | 2.4710 | −218.0 | +59.8 | −158.2 |

The mean shift of the gap is −246.4 meV, with a standard error of 14.4 meV over the 3 patterns.

#### Main supercell at 300 K

Pattern 1, forward: 12 cycles, energy −965.1741 eV, root mean square force 0.801 eV/Å.

```
 k-point     2 :      -0.3333   -0.3333    0.3333
  band No.  band energies     occupation
    230       4.1231      2.00000
    231       4.1910      2.00000
    232       4.2361      2.00000
    233       4.3679      2.00000
    234       4.4333      2.00000
    235       4.4839      2.00000
    236       6.9218      0.00000
    237       7.2317      0.00000
    238       8.6753      0.00000
    239       8.7963      0.00000
    240       8.8649      0.00000
    241       8.9227      0.00000
 k-point     3 :       0.0000    0.0000    0.0000
  band No.  band energies     occupation
    230       4.1302      2.00000
    231       4.1718      2.00000
    232       4.2297      2.00000
    233       4.3820      2.00000
    234       4.4197      2.00000
    235       4.5094      2.00000
    236       6.8840      0.00000
    237       7.2322      0.00000
    238       8.6163      0.00000
    239       8.7860      0.00000
    240       8.8132      0.00000
    241       8.8966      0.00000
```

Pattern 1, reversed: 12 cycles, energy −965.1568 eV, root mean square force 0.843 eV/Å.

```
 k-point     2 :      -0.3333   -0.3333    0.3333
  band No.  band energies     occupation
    230       4.0934      2.00000
    231       4.1445      2.00000
    232       4.2505      2.00000
    233       4.3578      2.00000
    234       4.3841      2.00000
    235       4.5147      2.00000
    236       6.7549      0.00000
    237       7.2065      0.00000
    238       8.5901      0.00000
    239       8.6888      0.00000
    240       8.7238      0.00000
    241       8.7646      0.00000
 k-point     3 :       0.0000    0.0000    0.0000
  band No.  band energies     occupation
    230       4.1092      2.00000
    231       4.1382      2.00000
    232       4.2943      2.00000
    233       4.3649      2.00000
    234       4.4288      2.00000
    235       4.4810      2.00000
    236       6.7149      0.00000
    237       7.2287      0.00000
    238       8.5467      0.00000
    239       8.6378      0.00000
    240       8.7235      0.00000
    241       8.8081      0.00000
```

Pattern 2, forward: 12 cycles, energy −965.1437 eV, root mean square force 0.786 eV/Å.

```
 k-point     2 :      -0.3333   -0.3333    0.3333
  band No.  band energies     occupation
    230       3.9773      2.00000
    231       4.0582      2.00000
    232       4.0977      2.00000
    233       4.1711      2.00000
    234       4.2921      2.00000
    235       4.3917      2.00000
    236       6.7160      0.00000
    237       7.3122      0.00000
    238       8.4606      0.00000
    239       8.6128      0.00000
    240       8.6674      0.00000
    241       8.6978      0.00000
 k-point     3 :       0.0000    0.0000    0.0000
  band No.  band energies     occupation
    230       3.9885      2.00000
    231       4.0612      2.00000
    232       4.1231      2.00000
    233       4.1848      2.00000
    234       4.3166      2.00000
    235       4.3577      2.00000
    236       6.6872      0.00000
    237       7.3196      0.00000
    238       8.4495      0.00000
    239       8.5630      0.00000
    240       8.6544      0.00000
    241       8.7419      0.00000
```

Pattern 2, reversed: 12 cycles, energy −965.2010 eV, root mean square force 0.791 eV/Å.

```
 k-point     2 :      -0.3333   -0.3333    0.3333
  band No.  band energies     occupation
    230       4.1441      2.00000
    231       4.1587      2.00000
    232       4.1932      2.00000
    233       4.3082      2.00000
    234       4.4449      2.00000
    235       4.6635      2.00000
    236       6.8726      0.00000
    237       7.2499      0.00000
    238       8.7013      0.00000
    239       8.8668      0.00000
    240       8.9140      0.00000
    241       8.9720      0.00000
 k-point     3 :       0.0000    0.0000    0.0000
  band No.  band energies     occupation
    230       4.1127      2.00000
    231       4.1684      2.00000
    232       4.2168      2.00000
    233       4.3137      2.00000
    234       4.4329      2.00000
    235       4.6887      2.00000
    236       6.8347      0.00000
    237       7.2731      0.00000
    238       8.6827      0.00000
    239       8.8001      0.00000
    240       8.8613      0.00000
    241       8.9615      0.00000
```

Pattern 3, forward: 12 cycles, energy −965.1177 eV, root mean square force 0.854 eV/Å.

```
 k-point     2 :      -0.3333   -0.3333    0.3333
  band No.  band energies     occupation
    230       4.1241      2.00000
    231       4.1906      2.00000
    232       4.2363      2.00000
    233       4.2479      2.00000
    234       4.3257      2.00000
    235       4.3904      2.00000
    236       6.8252      0.00000
    237       7.3292      0.00000
    238       8.5215      0.00000
    239       8.6725      0.00000
    240       8.8131      0.00000
    241       8.8839      0.00000
 k-point     3 :       0.0000    0.0000    0.0000
  band No.  band energies     occupation
    230       4.0385      2.00000
    231       4.1935      2.00000
    232       4.2563      2.00000
    233       4.2970      2.00000
    234       4.3305      2.00000
    235       4.4133      2.00000
    236       6.7888      0.00000
    237       7.3502      0.00000
    238       8.4877      0.00000
    239       8.6235      0.00000
    240       8.7762      0.00000
    241       8.8242      0.00000
```

Pattern 3, reversed: 12 cycles, energy −965.1528 eV, root mean square force 0.780 eV/Å.

```
 k-point     2 :      -0.3333   -0.3333    0.3333
  band No.  band energies     occupation
    230       3.9844      2.00000
    231       4.0188      2.00000
    232       4.1016      2.00000
    233       4.1616      2.00000
    234       4.2605      2.00000
    235       4.4071      2.00000
    236       6.6672      0.00000
    237       7.1982      0.00000
    238       8.5703      0.00000
    239       8.6097      0.00000
    240       8.7595      0.00000
    241       8.8055      0.00000
 k-point     3 :       0.0000    0.0000    0.0000
  band No.  band energies     occupation
    230       3.9774      2.00000
    231       4.0321      2.00000
    232       4.0433      2.00000
    233       4.2171      2.00000
    234       4.2764      2.00000
    235       4.3895      2.00000
    236       6.6501      0.00000
    237       7.2052      0.00000
    238       8.5411      0.00000
    239       8.5858      0.00000
    240       8.7190      0.00000
    241       8.8240      0.00000
```

| Pattern | Separation, forward (eV) | Reversed (eV) | Their mean (eV) | Less that at rest (meV) | Valence edge's shift (meV) | Conduction edge's shift (meV) |
| --- | --- | --- | --- | --- | --- | --- |
| 1 | 2.4001 | 2.2002 | 2.3001 | −388.9 | +189.0 | −199.8 |
| 2 | 2.2955 | 2.1712 | 2.2333 | −455.7 | +217.3 | −238.4 |
| 3 | 2.3984 | 2.2430 | 2.3207 | −368.3 | +88.4 | −279.8 |

The mean shift of the gap is −404.3 meV, with a standard error of 26.4 meV over the 3 patterns.

#### Main supercell at 600 K

Pattern 1, forward: 12 cycles, energy −963.0230 eV, root mean square force 0.962 eV/Å.

```
 k-point     2 :      -0.3333   -0.3333    0.3333
  band No.  band energies     occupation
    230       4.2275      2.00000
    231       4.2913      2.00000
    232       4.3642      2.00000
    233       4.4673      2.00000
    234       4.5149      2.00000
    235       4.6048      2.00000
    236       6.8365      0.00000
    237       7.1202      0.00000
    238       8.4200      0.00000
    239       8.6560      0.00000
    240       8.7869      0.00000
    241       8.8422      0.00000
 k-point     3 :       0.0000    0.0000    0.0000
  band No.  band energies     occupation
    230       4.2380      2.00000
    231       4.2835      2.00000
    232       4.3461      2.00000
    233       4.4791      2.00000
    234       4.5366      2.00000
    235       4.6046      2.00000
    236       6.7945      0.00000
    237       7.1159      0.00000
    238       8.3772      0.00000
    239       8.6336      0.00000
    240       8.7588      0.00000
    241       8.8450      0.00000
```

Pattern 1, reversed: 12 cycles, energy −962.9854 eV, root mean square force 1.035 eV/Å.

```
 k-point     2 :      -0.3333   -0.3333    0.3333
  band No.  band energies     occupation
    230       4.1856      2.00000
    231       4.2263      2.00000
    232       4.3144      2.00000
    233       4.4280      2.00000
    234       4.4801      2.00000
    235       4.5933      2.00000
    236       6.6326      0.00000
    237       7.1402      0.00000
    238       8.5102      0.00000
    239       8.6257      0.00000
    240       8.6746      0.00000
    241       8.7100      0.00000
 k-point     3 :       0.0000    0.0000    0.0000
  band No.  band energies     occupation
    230       4.1916      2.00000
    231       4.2181      2.00000
    232       4.3634      2.00000
    233       4.4507      2.00000
    234       4.5249      2.00000
    235       4.5509      2.00000
    236       6.5955      0.00000
    237       7.1555      0.00000
    238       8.4681      0.00000
    239       8.5900      0.00000
    240       8.6864      0.00000
    241       8.7500      0.00000
```

Pattern 2, forward: 12 cycles, energy −962.9614 eV, root mean square force 0.949 eV/Å.

```
 k-point     2 :      -0.3333   -0.3333    0.3333
  band No.  band energies     occupation
    230       4.0244      2.00000
    231       4.0725      2.00000
    232       4.1269      2.00000
    233       4.2137      2.00000
    234       4.3541      2.00000
    235       4.4533      2.00000
    236       6.4979      0.00000
    237       7.3443      0.00000
    238       8.3149      0.00000
    239       8.5176      0.00000
    240       8.5719      0.00000
    241       8.6319      0.00000
 k-point     3 :       0.0000    0.0000    0.0000
  band No.  band energies     occupation
    230       4.0343      2.00000
    231       4.0911      2.00000
    232       4.1540      2.00000
    233       4.2040      2.00000
    234       4.3790      2.00000
    235       4.4151      2.00000
    236       6.4750      0.00000
    237       7.3442      0.00000
    238       8.3115      0.00000
    239       8.4674      0.00000
    240       8.5995      0.00000
    241       8.6394      0.00000
```

Pattern 2, reversed: 12 cycles, energy −963.1267 eV, root mean square force 0.952 eV/Å.

```
 k-point     2 :      -0.3333   -0.3333    0.3333
  band No.  band energies     occupation
    230       4.1882      2.00000
    231       4.2362      2.00000
    232       4.2783      2.00000
    233       4.3860      2.00000
    234       4.4981      2.00000
    235       4.8198      2.00000
    236       6.7897      0.00000
    237       7.2014      0.00000
    238       8.6183      0.00000
    239       8.7291      0.00000
    240       8.8718      0.00000
    241       8.9195      0.00000
 k-point     3 :       0.0000    0.0000    0.0000
  band No.  band energies     occupation
    230       4.1658      2.00000
    231       4.2610      2.00000
    232       4.2710      2.00000
    233       4.3935      2.00000
    234       4.4796      2.00000
    235       4.8447      2.00000
    236       6.7572      0.00000
    237       7.2219      0.00000
    238       8.6068      0.00000
    239       8.7240      0.00000
    240       8.7473      0.00000
    241       8.9151      0.00000
```

Pattern 3, forward: 12 cycles, energy −962.8825 eV, root mean square force 1.030 eV/Å.

```
 k-point     2 :      -0.3333   -0.3333    0.3333
  band No.  band energies     occupation
    230       4.1512      2.00000
    231       4.2221      2.00000
    232       4.2904      2.00000
    233       4.3176      2.00000
    234       4.3739      2.00000
    235       4.4536      2.00000
    236       6.6550      0.00000
    237       7.2906      0.00000
    238       8.2271      0.00000
    239       8.5756      0.00000
    240       8.7103      0.00000
    241       8.7653      0.00000
 k-point     3 :       0.0000    0.0000    0.0000
  band No.  band energies     occupation
    230       4.1048      2.00000
    231       4.2420      2.00000
    232       4.2931      2.00000
    233       4.3376      2.00000
    234       4.3862      2.00000
    235       4.4878      2.00000
    236       6.6313      0.00000
    237       7.3035      0.00000
    238       8.1853      0.00000
    239       8.5407      0.00000
    240       8.6683      0.00000
    241       8.7091      0.00000
```

Pattern 3, reversed: 12 cycles, energy −962.8768 eV, root mean square force 0.968 eV/Å.

```
 k-point     2 :      -0.3333   -0.3333    0.3333
  band No.  band energies     occupation
    230       4.0261      2.00000
    231       4.0415      2.00000
    232       4.1246      2.00000
    233       4.1803      2.00000
    234       4.3348      2.00000
    235       4.4450      2.00000
    236       6.5087      0.00000
    237       7.1310      0.00000
    238       8.4784      0.00000
    239       8.5156      0.00000
    240       8.6863      0.00000
    241       8.7452      0.00000
 k-point     3 :       0.0000    0.0000    0.0000
  band No.  band energies     occupation
    230       4.0043      2.00000
    231       4.0498      2.00000
    232       4.0667      2.00000
    233       4.2440      2.00000
    234       4.3452      2.00000
    235       4.4291      2.00000
    236       6.4949      0.00000
    237       7.1373      0.00000
    238       8.4548      0.00000
    239       8.4932      0.00000
    240       8.6633      0.00000
    241       8.7430      0.00000
```

| Pattern | Separation, forward (eV) | Reversed (eV) | Their mean (eV) | Less that at rest (meV) | Valence edge's shift (meV) | Conduction edge's shift (meV) |
| --- | --- | --- | --- | --- | --- | --- |
| 1 | 2.1897 | 2.0022 | 2.0960 | −593.0 | +288.8 | −304.3 |
| 2 | 2.0217 | 1.9374 | 1.9796 | −709.4 | +326.2 | −383.2 |
| 3 | 2.1777 | 2.0499 | 2.1138 | −575.2 | +139.0 | −436.2 |

The mean shift of the gap is −625.9 meV, with a standard error of 42.1 meV over the 3 patterns.

### Wider groups of levels

Displacements also make the edge's levels repel those a little further out. That narrows the gap in the real crystal too, but a supercell holds only a few of those levels, and one that happens to lie close can push far too hard. In a flat band the outermost level is also just that of the site which the displacements favour most. The mean of a wider group, cut off at the widest spacing between 0.15 and 0.35 eV from the edge, has none of these effects among its own levels, real or not, though it keeps those with deeper ones, and may take in other bands that move differently. Its difference from the edge's own shift is counted as an error. In the main supercell the wide groups have 3 and 2 of the valence and conduction levels, whose means lie 2.8991 eV apart at rest.

| Supercell | T (K) | Pattern | Separation, forward (eV) | Reversed (eV) | Their mean less that at rest (meV) |
| --- | --- | --- | --- | --- | --- |
| Main | 0 | 1 | 2.7836 | 2.6701 | −172.3 |
| Main | 0 | 2 | 2.8291 | 2.7049 | −132.1 |
| Main | 0 | 3 | 2.8749 | 2.7532 | −85.0 |
| Main | 300 | 1 | 2.6297 | 2.5529 | −307.8 |
| Main | 300 | 2 | 2.7184 | 2.5817 | −249.0 |
| Main | 300 | 3 | 2.7482 | 2.6513 | −199.4 |
| Main | 600 | 1 | 2.4262 | 2.3750 | −498.5 |
| Main | 600 | 2 | 2.5692 | 2.4216 | −403.7 |
| Main | 600 | 3 | 2.5857 | 2.4961 | −358.2 |

### The amplitudes against DFT's forces

The displaced supercells also test the amplitudes. DFT's forces F do the work W = −F·u against the displacements u, which for harmonic motion is twice the energy E above rest. So 2E − W/2 is the quadratic part of DFT's energy, which should equal the potential's harmonic energy, and W/2 − E is the quartic part.

| T (K) | Pattern | Potential's harmonic energy (eV) | E, mean of the pair (eV) | W, mean of the pair (eV) | Quadratic part (eV) | Quartic part (eV) |
| --- | --- | --- | --- | --- | --- | --- |
| 0 | 1 | 1.837 | 1.837 | 3.680 | 1.834 | 0.003 |
| 0 | 2 | 1.837 | 1.837 | 3.672 | 1.838 | −0.001 |
| 0 | 3 | 1.837 | 1.837 | 3.686 | 1.831 | 0.006 |
| 300 | 1 | 2.939 | 2.985 | 6.075 | 2.933 | 0.052 |
| 300 | 2 | 2.939 | 2.978 | 6.021 | 2.946 | 0.032 |
| 300 | 3 | 2.939 | 3.015 | 6.182 | 2.940 | 0.076 |
| 600 | 1 | 4.938 | 5.146 | 10.741 | 4.923 | 0.224 |
| 600 | 2 | 4.938 | 5.107 | 10.519 | 4.954 | 0.153 |
| 600 | 3 | 4.938 | 5.271 | 11.196 | 4.944 | 0.327 |

The mean work over twice the potential's mean harmonic energy is r = 1.002 at 0 K, r = 1.037 at 300 K and r = 1.095 at 600 K. A ratio above 1, from either part, means that DFT's own amplitudes would be smaller. Their squares, and with them the shift, go as 1/√r at 0 K and nearer to 1/r when warm.

### Polar waves longer than the supercell

A periodic supercell holds no wave longer than itself, and so misses the long-range field of those longitudinal optical phonons, which binds a free electron and a free hole. That part is added by Fröhlich's model, to lowest order, over a sphere of wave vectors with the volume of the supercell's zone. Its radius is q = (6π²/864)^(1/3) = 0.4093 Å⁻¹. A phonon of energy ħω and strength s moves an edge of mass m into the gap by s (e²k/π) [(n + 1) arctan(q/k) + (n/2) ln|(q − k)/(q + k)|], where k = √(2mω/ħ), n is its Bose occupation and e² = 14.400 eV Å. The second term, for absorption, works against the first, so this part need not grow on warming. Its singularity at q = k is rounded off over a tenth of k.

The phonons and strengths are the poles of the inverse of the direction-averaged permittivity, from this structure's Born charges, modes at Γ and electronic permittivity, ε∞ = 4.064. Those three are taken from the calculation of the permittivity and Born charges, by perturbation theory and finite displacements. The strengths add up to 0.1895, which is 1/ε∞ less the inverse of the static permittivity. The bands' curvatures are second differences of VASP's r²SCAN levels in the relaxed structure, at each edge and 0.05 Å⁻¹ to either side of it:

| Inverse mass (1/mₑ) | Along x | Along y | Along z |
| --- | --- | --- | --- |
| Holes | 0.168 | 0.436 | 0.147 |
| Electrons | 0.399 | 0.577 | 0.315 |

The masses are the inverses of these. The formula is averaged over 400 directions d, along each of which the inverse mass is the sum of d²/m over x, y and z.

| Phonon (meV) | Strength s | Hole at 0 K (meV) | Electron at 0 K (meV) | Hole at 300 K (meV) | Electron at 300 K (meV) | Hole at 600 K (meV) | Electron at 600 K (meV) |
| --- | --- | --- | --- | --- | --- | --- | --- |
| 6.84 | 0.0016 | 0.9 | 0.7 | 3.2 | 2.6 | 5.9 | 4.8 |
| 7.30 | 0.0003 | 0.2 | 0.1 | 0.6 | 0.5 | 1.2 | 1.0 |
| 9.82 | 0.0003 | 0.2 | 0.1 | 0.5 | 0.4 | 0.9 | 0.7 |
| 10.67 | 0.0002 | 0.1 | 0.1 | 0.3 | 0.2 | 0.5 | 0.4 |
| 11.53 | 0.0002 | 0.2 | 0.1 | 0.4 | 0.3 | 0.6 | 0.5 |
| 12.14 | 0.0001 | 0.1 | 0.1 | 0.2 | 0.2 | 0.3 | 0.3 |
| 12.50 | 0.0003 | 0.2 | 0.1 | 0.4 | 0.3 | 0.7 | 0.6 |
| 14.03 | 0.0001 | 0.1 | 0.1 | 0.2 | 0.1 | 0.3 | 0.2 |
| 14.21 | 0.0002 | 0.2 | 0.1 | 0.4 | 0.3 | 0.6 | 0.5 |
| 14.37 | 0.0002 | 0.1 | 0.1 | 0.3 | 0.2 | 0.4 | 0.4 |
| 14.50 | 0.0005 | 0.3 | 0.3 | 0.7 | 0.6 | 1.1 | 1.0 |
| 15.24 | 0.0001 | 0.1 | 0.1 | 0.2 | 0.1 | 0.3 | 0.2 |
| 15.64 | 0.0006 | 0.5 | 0.4 | 0.8 | 0.7 | 1.4 | 1.2 |
| 15.98 | 0.0005 | 0.4 | 0.3 | 0.7 | 0.6 | 1.2 | 1.0 |
| 16.24 | 0.0001 | 0.1 | 0.1 | 0.1 | 0.1 | 0.2 | 0.2 |
| 18.18 | 0.0004 | 0.3 | 0.3 | 0.6 | 0.5 | 0.9 | 0.8 |
| 18.57 | 0.0006 | 0.5 | 0.4 | 0.8 | 0.7 | 1.3 | 1.1 |
| 18.70 | 0.0003 | 0.2 | 0.2 | 0.4 | 0.3 | 0.6 | 0.5 |
| 19.66 | 0.0003 | 0.2 | 0.2 | 0.4 | 0.3 | 0.6 | 0.5 |
| 20.35 | 0.0002 | 0.2 | 0.1 | 0.3 | 0.2 | 0.4 | 0.4 |
| 20.81 | 0.0009 | 0.7 | 0.6 | 1.1 | 0.9 | 1.7 | 1.5 |
| 21.38 | 0.0006 | 0.5 | 0.4 | 0.8 | 0.7 | 1.2 | 1.1 |
| 21.49 | 0.0004 | 0.3 | 0.3 | 0.5 | 0.4 | 0.8 | 0.7 |
| 22.12 | 0.0002 | 0.2 | 0.2 | 0.3 | 0.2 | 0.4 | 0.4 |
| 22.48 | 0.0001 | 0.1 | 0.1 | 0.2 | 0.1 | 0.3 | 0.2 |
| 22.65 | 0.0002 | 0.2 | 0.2 | 0.3 | 0.2 | 0.4 | 0.4 |
| 23.06 | 0.0002 | 0.1 | 0.1 | 0.2 | 0.2 | 0.3 | 0.3 |
| 23.12 | 0.0002 | 0.2 | 0.1 | 0.2 | 0.2 | 0.3 | 0.3 |
| 23.62 | 0.0013 | 1.2 | 0.9 | 1.6 | 1.4 | 2.4 | 2.1 |
| 23.90 | 0.0020 | 1.8 | 1.4 | 2.5 | 2.1 | 3.6 | 3.2 |
| 24.23 | 0.0013 | 1.2 | 0.9 | 1.6 | 1.4 | 2.4 | 2.1 |
| 24.99 | 0.0015 | 1.3 | 1.1 | 1.9 | 1.6 | 2.7 | 2.4 |
| 25.23 | 0.0002 | 0.1 | 0.1 | 0.2 | 0.2 | 0.3 | 0.3 |
| 25.46 | 0.0016 | 1.5 | 1.2 | 2.0 | 1.7 | 2.9 | 2.6 |
| 26.28 | 0.0002 | 0.2 | 0.2 | 0.3 | 0.2 | 0.4 | 0.3 |
| 26.72 | 0.0049 | 4.5 | 3.6 | 6.0 | 5.1 | 8.5 | 7.6 |
| 27.30 | 0.0005 | 0.4 | 0.3 | 0.6 | 0.5 | 0.8 | 0.7 |
| 27.89 | 0.0004 | 0.4 | 0.3 | 0.5 | 0.4 | 0.7 | 0.6 |
| 28.56 | 0.0002 | 0.2 | 0.1 | 0.2 | 0.2 | 0.3 | 0.3 |
| 28.73 | 0.0001 | 0.1 | 0.1 | 0.2 | 0.2 | 0.2 | 0.2 |
| 29.00 | 0.0003 | 0.2 | 0.2 | 0.3 | 0.3 | 0.4 | 0.4 |
| 29.48 | 0.0004 | 0.4 | 0.3 | 0.5 | 0.4 | 0.7 | 0.6 |
| 29.86 | 0.0008 | 0.8 | 0.6 | 1.0 | 0.9 | 1.4 | 1.2 |
| 30.03 | 0.0003 | 0.3 | 0.2 | 0.4 | 0.3 | 0.5 | 0.5 |
| 30.75 | 0.0038 | 3.7 | 3.0 | 4.6 | 4.0 | 6.3 | 5.7 |
| 30.97 | 0.0001 | 0.1 | 0.1 | 0.2 | 0.2 | 0.2 | 0.2 |
| 31.87 | 0.0004 | 0.4 | 0.4 | 0.5 | 0.5 | 0.7 | 0.7 |
| 33.12 | 0.0001 | 0.1 | 0.1 | 0.1 | 0.1 | 0.2 | 0.2 |
| 33.24 | 0.0002 | 0.2 | 0.2 | 0.3 | 0.2 | 0.4 | 0.3 |
| 33.58 | 0.0010 | 1.0 | 0.8 | 1.1 | 1.0 | 1.5 | 1.4 |
| 34.12 | 0.0004 | 0.4 | 0.3 | 0.4 | 0.4 | 0.6 | 0.5 |
| 34.64 | 0.0002 | 0.2 | 0.2 | 0.3 | 0.2 | 0.4 | 0.3 |
| 35.54 | 0.0006 | 0.6 | 0.5 | 0.7 | 0.6 | 0.9 | 0.8 |
| 36.90 | 0.0011 | 1.1 | 0.9 | 1.3 | 1.1 | 1.6 | 1.5 |
| 37.11 | 0.0042 | 4.3 | 3.5 | 5.0 | 4.3 | 6.3 | 5.8 |
| 38.09 | 0.0011 | 1.1 | 0.9 | 1.3 | 1.1 | 1.6 | 1.5 |
| 38.68 | 0.0002 | 0.2 | 0.2 | 0.3 | 0.2 | 0.3 | 0.3 |
| 38.97 | 0.0010 | 1.1 | 0.9 | 1.2 | 1.0 | 1.5 | 1.4 |
| 39.37 | 0.0002 | 0.2 | 0.1 | 0.2 | 0.2 | 0.2 | 0.2 |
| 39.70 | 0.0015 | 1.6 | 1.3 | 1.8 | 1.5 | 2.2 | 2.1 |
| 40.33 | 0.0001 | 0.1 | 0.1 | 0.1 | 0.1 | 0.2 | 0.1 |
| 40.68 | 0.0002 | 0.2 | 0.1 | 0.2 | 0.2 | 0.2 | 0.2 |
| 40.80 | 0.0004 | 0.4 | 0.4 | 0.5 | 0.4 | 0.6 | 0.6 |
| 41.56 | 0.0005 | 0.5 | 0.4 | 0.5 | 0.5 | 0.7 | 0.6 |
| 42.86 | 0.0025 | 2.7 | 2.2 | 3.0 | 2.6 | 3.6 | 3.4 |
| 43.43 | 0.0024 | 2.6 | 2.2 | 2.9 | 2.5 | 3.5 | 3.2 |
| 44.50 | 0.0058 | 6.3 | 5.2 | 6.9 | 6.0 | 8.2 | 7.7 |
| 45.05 | 0.0024 | 2.6 | 2.2 | 2.9 | 2.5 | 3.4 | 3.2 |
| 45.54 | 0.0016 | 1.8 | 1.5 | 1.9 | 1.7 | 2.3 | 2.1 |
| 45.87 | 0.0017 | 1.9 | 1.5 | 2.0 | 1.7 | 2.4 | 2.2 |
| 46.59 | 0.0003 | 0.3 | 0.2 | 0.3 | 0.3 | 0.4 | 0.3 |
| 46.93 | 0.0019 | 2.2 | 1.8 | 2.3 | 2.0 | 2.7 | 2.5 |
| 48.13 | 0.0005 | 0.5 | 0.4 | 0.6 | 0.5 | 0.6 | 0.6 |
| 48.35 | 0.0022 | 2.5 | 2.1 | 2.7 | 2.3 | 3.1 | 2.9 |
| 48.56 | 0.0031 | 3.5 | 2.9 | 3.7 | 3.2 | 4.2 | 4.0 |
| 49.56 | 0.0019 | 2.1 | 1.8 | 2.3 | 2.0 | 2.6 | 2.4 |
| 50.11 | 0.0008 | 0.9 | 0.8 | 1.0 | 0.8 | 1.1 | 1.1 |
| 50.81 | 0.0026 | 2.9 | 2.4 | 3.1 | 2.7 | 3.5 | 3.3 |
| 51.52 | 0.0002 | 0.3 | 0.2 | 0.3 | 0.2 | 0.3 | 0.3 |
| 52.11 | 0.0010 | 1.2 | 1.0 | 1.2 | 1.1 | 1.4 | 1.3 |
| 52.63 | 0.0002 | 0.3 | 0.2 | 0.3 | 0.3 | 0.3 | 0.3 |
| 53.06 | 0.0156 | 17.9 | 14.9 | 18.7 | 16.2 | 20.9 | 19.8 |
| 53.71 | 0.0010 | 1.2 | 1.0 | 1.2 | 1.0 | 1.3 | 1.3 |
| 54.70 | 0.0026 | 3.0 | 2.5 | 3.1 | 2.7 | 3.5 | 3.3 |
| 56.83 | 0.0001 | 0.1 | 0.1 | 0.1 | 0.1 | 0.2 | 0.1 |
| 57.52 | 0.0007 | 0.8 | 0.7 | 0.8 | 0.7 | 0.9 | 0.8 |
| 59.08 | 0.0002 | 0.3 | 0.2 | 0.3 | 0.2 | 0.3 | 0.3 |
| 59.32 | 0.0005 | 0.5 | 0.5 | 0.6 | 0.5 | 0.6 | 0.6 |
| 62.58 | 0.0020 | 2.4 | 2.0 | 2.4 | 2.1 | 2.6 | 2.5 |
| 63.63 | 0.0071 | 8.6 | 7.2 | 8.7 | 7.6 | 9.1 | 8.8 |
| 64.80 | 0.0010 | 1.3 | 1.1 | 1.3 | 1.1 | 1.3 | 1.3 |
| 65.87 | 0.0021 | 2.6 | 2.2 | 2.6 | 2.3 | 2.7 | 2.6 |
| 67.40 | 0.0010 | 1.2 | 1.0 | 1.2 | 1.1 | 1.2 | 1.2 |
| 70.16 | 0.0014 | 1.7 | 1.5 | 1.7 | 1.5 | 1.8 | 1.7 |
| 70.64 | 0.0015 | 1.8 | 1.6 | 1.8 | 1.6 | 1.9 | 1.8 |
| 73.81 | 0.0091 | 11.4 | 9.7 | 11.4 | 9.9 | 11.5 | 11.1 |
| 74.85 | 0.0055 | 7.0 | 5.9 | 7.0 | 6.1 | 7.0 | 6.8 |
| 77.48 | 0.0002 | 0.3 | 0.2 | 0.3 | 0.3 | 0.3 | 0.3 |
| 80.67 | 0.0016 | 2.0 | 1.7 | 2.0 | 1.7 | 2.0 | 1.9 |
| 84.09 | 0.0002 | 0.2 | 0.2 | 0.2 | 0.2 | 0.2 | 0.2 |
| 85.71 | 0.0054 | 7.0 | 6.0 | 7.0 | 6.1 | 6.8 | 6.6 |
| 88.24 | 0.0069 | 9.1 | 7.8 | 9.0 | 7.9 | 8.7 | 8.4 |
| 89.34 | 0.0042 | 5.6 | 4.8 | 5.6 | 4.9 | 5.3 | 5.2 |
| 93.08 | 0.0013 | 1.7 | 1.4 | 1.7 | 1.5 | 1.6 | 1.5 |
| 94.71 | 0.0016 | 2.1 | 1.8 | 2.1 | 1.9 | 2.0 | 2.0 |
| 95.79 | 0.0025 | 3.3 | 2.9 | 3.3 | 2.9 | 3.1 | 3.0 |
| 96.19 | 0.0007 | 0.9 | 0.8 | 0.9 | 0.8 | 0.9 | 0.8 |
| 97.78 | 0.0021 | 2.8 | 2.4 | 2.7 | 2.4 | 2.6 | 2.5 |
| 99.17 | 0.0007 | 0.9 | 0.8 | 0.9 | 0.8 | 0.8 | 0.8 |
| 99.71 | 0.0003 | 0.5 | 0.4 | 0.5 | 0.4 | 0.4 | 0.4 |
| 100.04 | 0.0001 | 0.2 | 0.1 | 0.2 | 0.1 | 0.2 | 0.1 |
| 101.65 | 0.0014 | 1.9 | 1.6 | 1.9 | 1.6 | 1.8 | 1.7 |
| 102.77 | 0.0079 | 10.7 | 9.3 | 10.6 | 9.3 | 10.0 | 9.7 |
| 105.27 | 0.0051 | 7.0 | 6.1 | 7.0 | 6.1 | 6.6 | 6.3 |
| 106.41 | 0.0023 | 3.1 | 2.7 | 3.1 | 2.7 | 2.9 | 2.8 |
| 107.02 | 0.0013 | 1.8 | 1.6 | 1.8 | 1.6 | 1.7 | 1.6 |
| 108.32 | 0.0009 | 1.2 | 1.0 | 1.2 | 1.0 | 1.1 | 1.1 |
| 109.99 | 0.0060 | 8.2 | 7.2 | 8.2 | 7.2 | 7.7 | 7.4 |
| 110.83 | 0.0048 | 6.6 | 5.8 | 6.6 | 5.8 | 6.2 | 5.9 |
| 123.26 | 0.0013 | 1.9 | 1.7 | 1.9 | 1.7 | 1.8 | 1.7 |
| 125.46 | 0.0029 | 4.2 | 3.7 | 4.1 | 3.7 | 3.9 | 3.7 |
| 127.04 | 0.0021 | 3.0 | 2.7 | 3.0 | 2.7 | 2.9 | 2.7 |
| Sum | 0.1895 | 222.3 | 187.3 | 241.3 | 209.2 | 271.6 | 254.0 |

Both edges move into the gap, so its shift is minus their sum. A band isn't parabolic over the whole sphere, so the sum is repeated with every mass halved and doubled, and the larger change is its error bar.

| T (K) | Shift of the gap (meV) | With the masses halved | Doubled | Error bar |
| --- | --- | --- | --- | --- |
| 0 | −409.6 | −328.0 | −490.7 | 81.6 |
| 300 | −450.6 | −369.1 | −514.1 | 81.5 |
| 600 | −525.6 | −456.2 | −533.1 | 69.4 |

Fröhlich's coupling constant, the sum of s e²k/2ħω averaged over directions, is 6.34 for holes and 4.69 for electrons with these masses. The carriers' calculation uses its own bands' thermally averaged masses and one effective phonon, so its constants differ.

### Thermal expansion

The supercells keep the static lattice. In the calculation of compression and biaxial strain, VASP's relaxations under pressure changed this polymorph's gap by dE/d ln V = −7.15 eV. The calculation of thermal expansion and heat capacity works to first order in the phonons' Grüneisen tensors, in the structure search's learned potential, which isn't PET-MAD. It gave the volume's expansion coefficient, in 10⁻⁶/K, as 22.2 at 100 K, 30.8 at 200 K, 34.3 at 300 K, 36.0 at 400 K and 37.5 at 600 K. That is joined by straight lines from zero at 0 K and integrated. This leaves out the expansion by zero-point motion, and takes the cell to swell in the shape in which it shrinks under pressure.

| T (K) | ΔV/V | Shift of the gap (meV) |
| --- | --- | --- |
| 300 | 0.00701 | −7.15 eV × 0.00701 = −50.1 |
| 600 | 0.01788 | −7.15 eV × 0.01788 = −127.8 |

### Error bars and the sum

The sampling error is the standard error over the patterns. The error from the choice of levels is the difference from the wide groups' mean shifts, of −129.8 meV at 0 K, −252.1 meV at 300 K and −420.1 meV at 600 K. The error from the amplitudes is the shift times |1/√r − 1| at 0 K, and times |1/r − 1| above.

| T (K) | Sampling (meV) | Choice of levels (meV) | Supercell's size, by the wider groups (meV) | Amplitudes (meV) | In quadrature (meV) | DFT's restoring work over the harmonic one |
| --- | --- | --- | --- | --- | --- | --- |
| 0 | 14.4 | 116.6 | not tested | 0.2 | 117.5 | 1.00 |
| 300 | 26.4 | 152.2 | not tested | 14.3 | 155.1 | 1.04 |
| 600 | 42.1 | 205.8 | not tested | 54.5 | 217.0 | 1.10 |

The parts add up as follows, and their bars in quadrature.

| T (K) | In the supercell (meV) | By longer polar waves (meV) | By expansion (meV) | In all (meV) |
| --- | --- | --- | --- | --- |
| 0 | −246 ± 117 | −410 ± 82 | 0 | −656 ± 143 |
| 300 | −404 ± 155 | −451 ± 81 | −50 | −905 ± 175 |
| 600 | −626 ± 217 | −526 ± 69 | −128 | −1280 ± 228 |

Between 300 and 600 K the slope is (−1280 − (−905))/300 = −1.250 meV/K. The patterns' own slopes in the supercell are −0.681, −0.846 and −0.690 meV/K, with a standard error of 0.054. The errors from the levels, the size and the amplitudes change between those temperatures by 0.179, 0.000 and 0.134 meV/K, and all four in quadrature give ±0.230 meV/K.

If one phonon of energy E did it all, the supercell's shift would be A coth(E/2kT). A least-squares fit to the three temperatures gives A = −259.4 meV and E = 44.5 meV, and misses by at most 32.0 meV. Fitted one at a time, the patterns give 51.0, 40.7 and 42.7 meV, a standard error of 3.2. Fitted in the same way, the wider groups of levels give 33.8. The supercell's mean phonon has 41.5 meV.

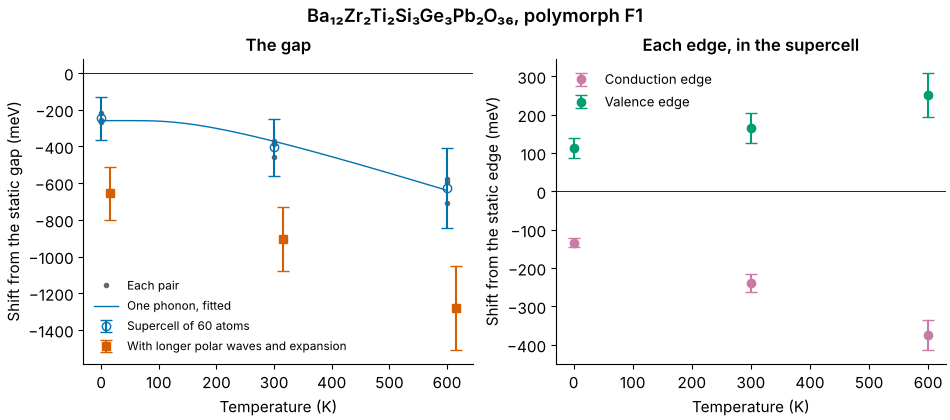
The gap's shift from its value with the atoms at rest, with its error bars (left), and each edge's shift in the main supercell, with its standard error (right). Points of one temperature are set a little apart.

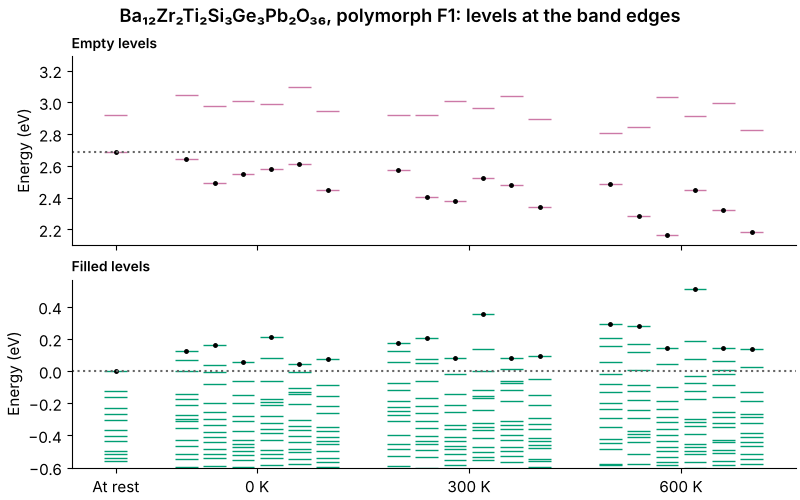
The levels at each band edge's wave vector in the main supercell, at rest and in each displaced arrangement that is used, measured from the highest filled level at rest. Black dots are the means that stand for the edges, and the dotted lines are those at rest.

### Limits

No bar covers the functional's error in the coupling, or the error of the expansion's part. Self-trapping and spin–orbit coupling are left out. Each edge is followed at one wave vector, and another may pass it.

Fröhlich's coupling constant is 6.3 for holes and 4.7 for electrons, from the masses at the very edges and summed over all polar phonons (thermally averaged masses and one effective phonon, as used for mobility, give other values). The longer polar waves are taken only to lowest order, which no bar covers.

The longer polar waves' part is for a free electron and a free hole, and would be smaller for a bound pair. Its bar is from halving and doubling the masses.

The expansion by zero-point motion is left out.

### Wall time and hardware

Phonons by finite displacements in PET-MAD, supercells of 60 atoms: 104 s of wall time on 16 virtual x86-64 CPUs (AMD EPYC), loading included
